# Simulated properties of CsRbZn3AuH9, polymorph S15 (part 2 of 4)

The nominal charges in CsRbZn3AuH9 are Cs +1, Rb +1, Zn +2, Au +1 and H -1. A structure search gave the polymorphs and their orderings their names. “The learned potential” is the interatomic potential of that search. Our DFT code, like VASP, is a plane-wave DFT code. These logs supplement a report on the compound, whose other calculations supply the inputs that aren't derived here.

S15, an ordered state, as relaxed in r²SCAN+rVV10 with no U, in fractional coordinates:
P1; a 7.076, b 7.803, c 17.865, α 91.6, β 97.6, γ 93.1
Cs 0.553 0.720 0.441
Cs 0.005 0.686 0.204
Cs 0.640 0.215 0.513
Cs 0.674 0.242 0.239
Rb 0.050 0.730 0.949
Rb 0.513 0.695 0.705
Rb 0.082 0.214 0.987
Rb 0.136 0.255 0.742
Zn 0.224 0.945 0.587
Zn 0.996 0.696 0.600
Zn 0.199 0.485 0.540
Zn 0.410 0.993 0.861
Zn 0.450 0.453 0.907
Zn 0.636 0.239 0.841
Zn 0.718 0.950 0.072
Zn 0.493 0.702 0.092
Zn 0.679 0.490 0.026
Zn 0.974 0.987 0.367
Zn 0.996 0.448 0.414
Zn 0.198 0.239 0.354
H 0.762 0.405 0.668
H 0.949 0.658 0.773
H 0.778 0.022 0.718
H 0.899 0.588 0.792
H 0.718 0.343 0.693
H 0.832 0.972 0.692
H 0.127 0.855 0.661
H 0.108 0.516 0.629
H 0.451 0.952 0.600
H 0.497 0.080 0.783
H 0.521 0.419 0.815
H 0.182 0.988 0.852
H 0.134 0.160 0.586
H 0.774 0.686 0.603
H 0.425 0.498 0.565
H 0.493 0.777 0.857
H 0.857 0.246 0.836
H 0.221 0.449 0.888
H 0.258 0.352 0.148
H 0.455 0.598 0.255
H 0.352 0.951 0.264
H 0.409 0.537 0.280
H 0.207 0.282 0.167
H 0.405 0.904 0.237
H 0.631 0.862 0.150
H 0.606 0.522 0.118
H 0.946 0.966 0.085
H 0.071 0.079 0.293
H 0.088 0.418 0.326
H 0.748 0.964 0.346
H 0.623 0.163 0.076
H 0.273 0.699 0.096
H 0.908 0.491 0.046
H 0.076 0.776 0.369
H 0.421 0.246 0.354
H 0.770 0.440 0.388
Au 0.573 0.170 0.978
Au 0.556 0.773 0.955
Au 0.109 0.166 0.488
Au 0.084 0.767 0.466
Cs has 6 to 14 H at 2.87–3.51 Å; Rb has 7 to 14 H at 2.75–3.30 Å (uncounted ones from 3.33); Zn has 2 or 3 H at 1.57–1.83 Å; Au has 1 H at 1.73–1.75 Å; H–H contacts of 0.75 Å.
By those neighbours, the Cs polyhedra share corners, edges and faces with one another and form sheets; the Rb polyhedra share corners, edges and faces with one another and form sheets; the Zn polyhedra share corners with one another and form isolated groups; no two Au share an anion. All the bonds between cations and anions together form a three-dimensional network.

A calculation below may use another cell or other axes, or relax the structure again.

## The vibrations under pressure: polymorph S15 of CsRbZn3AuH9

The modes are from r²SCAN+rVV10, in our DFT code.

Pressure shortens bonds and usually raises their frequencies, and a mode that falls instead may point to a coming distortion. The elastic constants and the atoms' shifts under strain, from strained cells, gave the cell and the atoms for a small pressure of each sign. Each of those cells then had its force constants calculated as the relaxed one had, by displacements of 0.015 Å in r²SCAN+rVV10, in our DFT code.

### The squeezed cell

Its vectors, as rows in Å, are:

```
 7.0334  -0.0119  -0.0023
-0.4328   7.7519  -0.0142
-2.3656  -0.6639  17.6200
```

It returned this stress in GPa, positive in tension:

```
-0.1909   0.0012   0.0012
 0.0012  -0.1935  -0.0011
 0.0012  -0.0011  -0.1934
```

So its pressure is +0.1928 GPa from the relaxed cell's -0.0002, at a volume -1.20% from it. The largest force left on an atom is 2.6 meV/Å. Its displaced cells returned these forces in eV/Å, with the shifts in Å:

```
at rest
H1 -0.00018 -0.00005 -0.00003
H2 -0.00051 -0.00071 0.00026
H3 0.00019 -0.00014 -0.00005
H4 0.00045 0.00092 -0.00023
H5 0.00005 0.00019 0.00050
H6 0.00006 0.00002 -0.00001
H7 -0.00007 0.00047 0.00031
H8 0.00010 0.00014 0.00009
H9 -0.00031 0.00029 -0.00019
H10 0.00016 -0.00024 -0.00044
H11 0.00029 -0.00034 0.00001
H12 0.00026 -0.00019 0.00019
H13 -0.00024 -0.00022 0.00040
H14 0.00016 -0.00014 0.00001
H15 -0.00091 0.00003 -0.00019
H16 -0.00020 0.00064 0.00010
H17 -0.00038 0.00018 0.00022
H18 0.00071 -0.00021 0.00002
H19 -0.00032 -0.00027 0.00018
H20 -0.00024 0.00009 0.00010
H21 0.00019 -0.00025 -0.00052
H22 -0.00008 -0.00001 -0.00020
H23 0.00005 0.00018 -0.00035
H24 -0.00096 0.00054 0.00030
H25 0.00025 0.00065 0.00032
H26 0.00009 0.00022 -0.00019
H27 -0.00094 0.00030 0.00002
H28 0.00015 -0.00034 -0.00014
H29 0.00011 -0.00036 0.00018
H30 0.00154 0.00001 0.00059
H31 -0.00032 -0.00016 0.00057
H32 0.00037 -0.00029 -0.00016
H33 -0.00095 0.00001 -0.00028
H34 -0.00027 0.00031 0.00052
H35 -0.00064 -0.00005 -0.00020
H36 0.00082 -0.00007 0.00028
Zn1 0.00017 -0.00073 0.00045
Zn2 0.00009 0.00074 -0.00004
Zn3 0.00058 0.00038 -0.00083
Zn4 -0.00053 0.00051 -0.00013
Zn5 -0.00006 -0.00037 0.00125
Zn6 -0.00008 -0.00076 0.00036
Zn7 0.00096 -0.00073 0.00059
Zn8 -0.00011 0.00031 -0.00027
Zn9 0.00042 0.00012 -0.00037
Zn10 -0.00114 0.00044 -0.00060
Zn11 -0.00039 -0.00002 0.00068
Zn12 0.00002 -0.00065 -0.00027
Rb1 0.00102 -0.00026 -0.00015
Rb2 0.00022 -0.00018 -0.00014
Rb3 -0.00071 0.00034 -0.00029
Rb4 -0.00030 -0.00009 -0.00008
Cs1 0.00046 -0.00011 0.00010
Cs2 0.00012 0.00036 -0.00021
Cs3 -0.00027 0.00004 -0.00042
Cs4 -0.00016 -0.00044 0.00062
Au1 0.00134 0.00099 -0.00200
Au2 -0.00067 -0.00075 0.00035
Au3 0.00169 0.00049 -0.00100
Au4 -0.00113 -0.00080 0.00044

H1 moved by 0.01500 -0.00003 0.00000
H1 -0.11957 -0.14928 0.13379
H2 -0.00042 -0.00042 0.00064
H3 0.00038 -0.00020 -0.00016
H4 0.00056 0.00104 -0.00017
H5 0.11660 0.15113 -0.13360
H6 -0.00004 -0.00012 0.00021
H7 -0.00010 0.00030 0.00025
H8 -0.00026 -0.00006 0.00044
H9 -0.00041 0.00025 -0.00021
H10 0.00021 -0.00020 -0.00038
H11 0.00047 -0.00041 -0.00050
H12 0.00030 -0.00022 0.00026
H13 -0.00033 -0.00017 0.00037
H14 0.00065 0.00008 -0.00026
H15 -0.00132 -0.00005 -0.00006
H16 -0.00019 0.00062 0.00018
H17 -0.00044 -0.00009 0.00097
H18 0.00078 -0.00017 0.00007
H19 -0.00032 -0.00027 0.00018
H20 -0.00024 0.00010 0.00010
H21 0.00019 -0.00025 -0.00052
H22 -0.00008 -0.00002 -0.00020
H23 0.00005 0.00019 -0.00035
H24 -0.00096 0.00053 0.00030
H25 0.00024 0.00069 0.00030
H26 0.00008 0.00022 -0.00016
H27 -0.00098 0.00032 0.00003
H28 0.00015 -0.00037 -0.00013
H29 0.00010 -0.00035 0.00017
H30 0.00158 -0.00002 0.00057
H31 -0.00039 -0.00008 0.00037
H32 0.00037 -0.00028 -0.00014
H33 -0.00096 0.00000 -0.00026
H34 -0.00024 0.00023 0.00069
H35 -0.00069 -0.00004 -0.00026
H36 0.00086 -0.00002 0.00024
Zn1 0.00032 -0.00062 0.00054
Zn2 -0.00013 0.00144 -0.00019
Zn3 0.00113 0.00020 -0.00133
Zn4 -0.00066 0.00045 -0.00022
Zn5 -0.00027 -0.00025 0.00142
Zn6 0.00069 -0.00062 -0.00065
Zn7 0.00098 -0.00083 0.00054
Zn8 -0.00013 0.00029 -0.00029
Zn9 0.00048 0.00018 -0.00033
Zn10 -0.00120 0.00053 -0.00058
Zn11 -0.00049 -0.00011 0.00063
Zn12 0.00009 -0.00064 -0.00026
Rb1 0.00100 -0.00027 -0.00028
Rb2 0.00183 -0.00139 -0.00084
Rb3 -0.00072 0.00035 -0.00040
Rb4 0.00049 -0.00121 0.00114
Cs1 0.00047 -0.00010 0.00015
Cs2 0.00012 0.00036 -0.00023
Cs3 -0.00060 0.00013 -0.00010
Cs4 -0.00017 -0.00044 0.00066
Au1 0.00146 0.00105 -0.00200
Au2 -0.00069 -0.00078 0.00032
Au3 0.00160 0.00057 -0.00089
Au4 -0.00125 -0.00091 0.00046

H1 moved by -0.01500 0.00003 0.00000
H1 0.11311 0.15394 -0.13821
H2 -0.00059 -0.00099 -0.00012
H3 0.00001 -0.00008 0.00006
H4 0.00034 0.00080 -0.00029
H5 -0.11049 -0.15550 0.13884
H6 0.00017 0.00014 -0.00022
H7 -0.00004 0.00064 0.00036
H8 0.00044 0.00032 -0.00024
H9 -0.00022 0.00032 -0.00017
H10 0.00012 -0.00029 -0.00050
H11 0.00010 -0.00027 0.00054
H12 0.00021 -0.00016 0.00012
H13 -0.00016 -0.00027 0.00044
H14 -0.00033 -0.00033 0.00025
H15 -0.00048 0.00010 -0.00031
H16 -0.00022 0.00067 0.00003
H17 -0.00033 0.00046 -0.00052
H18 0.00065 -0.00024 -0.00002
H19 -0.00032 -0.00027 0.00018
H20 -0.00024 0.00009 0.00010
H21 0.00019 -0.00026 -0.00052
H22 -0.00008 -0.00001 -0.00020
H23 0.00004 0.00018 -0.00035
H24 -0.00096 0.00054 0.00030
H25 0.00025 0.00061 0.00035
H26 0.00009 0.00023 -0.00022
H27 -0.00090 0.00027 0.00001
H28 0.00015 -0.00031 -0.00015
H29 0.00011 -0.00037 0.00019
H30 0.00151 0.00004 0.00061
H31 -0.00026 -0.00024 0.00076
H32 0.00036 -0.00029 -0.00017
H33 -0.00093 0.00001 -0.00030
H34 -0.00030 0.00039 0.00037
H35 -0.00059 -0.00007 -0.00013
H36 0.00079 -0.00010 0.00032
Zn1 0.00003 -0.00084 0.00037
Zn2 0.00026 0.00005 0.00011
Zn3 0.00004 0.00055 -0.00036
Zn4 -0.00040 0.00057 -0.00005
Zn5 0.00015 -0.00049 0.00108
Zn6 -0.00083 -0.00089 0.00132
Zn7 0.00093 -0.00062 0.00064
Zn8 -0.00009 0.00033 -0.00025
Zn9 0.00036 0.00005 -0.00041
Zn10 -0.00108 0.00035 -0.00062
Zn11 -0.00030 0.00008 0.00072
Zn12 -0.00005 -0.00067 -0.00028
Rb1 0.00103 -0.00026 -0.00003
Rb2 -0.00139 0.00109 0.00058
Rb3 -0.00070 0.00033 -0.00018
Rb4 -0.00100 0.00097 -0.00123
Cs1 0.00045 -0.00011 0.00006
Cs2 0.00012 0.00037 -0.00020
Cs3 0.00007 -0.00006 -0.00073
Cs4 -0.00015 -0.00045 0.00058
Au1 0.00124 0.00093 -0.00201
Au2 -0.00066 -0.00071 0.00038
Au3 0.00179 0.00042 -0.00110
Au4 -0.00102 -0.00069 0.00042

H1 moved by -0.00084 0.01498 -0.00003
H1 -0.14017 -0.21791 0.17666
H2 -0.00032 -0.00026 0.00092
H3 0.00004 0.00005 -0.00001
H4 0.00056 0.00119 -0.00011
H5 0.14145 0.21480 -0.17828
H6 0.00024 0.00002 -0.00016
H7 -0.00038 0.00032 0.00032
H8 0.00008 0.00059 -0.00006
H9 -0.00041 0.00009 -0.00023
H10 0.00018 -0.00023 -0.00043
H11 -0.00015 -0.00031 0.00082
H12 0.00025 -0.00021 0.00021
H13 -0.00016 -0.00023 0.00034
H14 -0.00064 -0.00086 0.00059
H15 -0.00115 0.00041 -0.00050
H16 -0.00022 0.00064 0.00012
H17 -0.00029 -0.00001 0.00025
H18 0.00072 -0.00021 0.00017
H19 -0.00032 -0.00027 0.00018
H20 -0.00023 0.00010 0.00009
H21 0.00019 -0.00025 -0.00051
H22 -0.00008 -0.00001 -0.00019
H23 0.00005 0.00018 -0.00035
H24 -0.00095 0.00053 0.00029
H25 0.00025 0.00067 0.00037
H26 0.00009 0.00022 -0.00013
H27 -0.00094 0.00030 0.00005
H28 0.00014 -0.00037 -0.00010
H29 0.00010 -0.00034 0.00019
H30 0.00159 -0.00005 0.00061
H31 -0.00036 -0.00016 0.00054
H32 0.00036 -0.00028 -0.00012
H33 -0.00094 0.00002 -0.00024
H34 -0.00014 0.00024 0.00079
H35 -0.00069 -0.00004 -0.00023
H36 0.00083 -0.00002 0.00026
Zn1 0.00012 -0.00032 0.00040
Zn2 0.00205 0.00069 -0.00004
Zn3 0.00081 0.00017 -0.00093
Zn4 -0.00055 0.00043 -0.00015
Zn5 0.00005 -0.00037 0.00079
Zn6 0.00012 -0.00020 -0.00092
Zn7 0.00095 -0.00075 0.00055
Zn8 -0.00010 0.00029 -0.00031
Zn9 0.00039 0.00010 -0.00040
Zn10 -0.00119 0.00064 -0.00063
Zn11 -0.00045 -0.00011 0.00059
Zn12 0.00008 -0.00063 -0.00029
Rb1 0.00101 -0.00030 -0.00025
Rb2 -0.00152 0.00063 0.00111
Rb3 -0.00071 0.00035 -0.00033
Rb4 -0.00088 0.00064 -0.00068
Cs1 0.00041 -0.00007 -0.00014
Cs2 0.00011 0.00036 -0.00033
Cs3 0.00002 0.00067 0.00136
Cs4 -0.00017 -0.00044 0.00055
Au1 0.00145 0.00098 -0.00195
Au2 -0.00067 -0.00071 0.00040
Au3 0.00174 0.00055 -0.00093
Au4 -0.00166 -0.00090 0.00042

H1 moved by 0.00084 -0.01498 0.00003
H1 0.15099 0.21969 -0.18986
H2 -0.00068 -0.00115 -0.00039
H3 0.00035 -0.00033 -0.00009
H4 0.00035 0.00065 -0.00034
H5 -0.15244 -0.21634 0.19232
H6 -0.00011 0.00001 0.00014
H7 0.00024 0.00062 0.00029
H8 0.00013 -0.00029 0.00022
H9 -0.00022 0.00047 -0.00016
H10 0.00015 -0.00026 -0.00044
H11 0.00072 -0.00037 -0.00077
H12 0.00026 -0.00017 0.00017
H13 -0.00034 -0.00020 0.00046
H14 0.00091 0.00053 -0.00053
H15 -0.00067 -0.00035 0.00010
H16 -0.00018 0.00065 0.00009
H17 -0.00047 0.00038 0.00021
H18 0.00071 -0.00020 -0.00012
H19 -0.00032 -0.00027 0.00018
H20 -0.00024 0.00008 0.00011
H21 0.00019 -0.00026 -0.00052
H22 -0.00008 -0.00001 -0.00021
H23 0.00005 0.00018 -0.00035
H24 -0.00096 0.00054 0.00031
H25 0.00024 0.00063 0.00028
H26 0.00009 0.00023 -0.00025
H27 -0.00094 0.00029 -0.00002
H28 0.00016 -0.00030 -0.00018
H29 0.00012 -0.00037 0.00016
H30 0.00149 0.00007 0.00058
H31 -0.00029 -0.00016 0.00060
H32 0.00038 -0.00029 -0.00019
H33 -0.00096 0.00000 -0.00033
H34 -0.00040 0.00038 0.00027
H35 -0.00059 -0.00006 -0.00016
H36 0.00081 -0.00011 0.00029
Zn1 0.00021 -0.00113 0.00050
Zn2 -0.00179 0.00075 -0.00002
Zn3 0.00036 0.00058 -0.00073
Zn4 -0.00051 0.00059 -0.00012
Zn5 -0.00017 -0.00037 0.00171
Zn6 -0.00026 -0.00130 0.00158
Zn7 0.00096 -0.00070 0.00063
Zn8 -0.00011 0.00033 -0.00023
Zn9 0.00045 0.00014 -0.00033
Zn10 -0.00109 0.00024 -0.00057
Zn11 -0.00034 0.00008 0.00076
Zn12 -0.00003 -0.00067 -0.00025
Rb1 0.00102 -0.00023 -0.00006
Rb2 0.00185 -0.00092 -0.00134
Rb3 -0.00071 0.00033 -0.00025
Rb4 0.00027 -0.00080 0.00052
Cs1 0.00051 -0.00014 0.00034
Cs2 0.00013 0.00037 -0.00011
Cs3 -0.00058 -0.00057 -0.00219
Cs4 -0.00015 -0.00045 0.00068
Au1 0.00124 0.00100 -0.00206
Au2 -0.00067 -0.00078 0.00029
Au3 0.00164 0.00043 -0.00107
Au4 -0.00064 -0.00070 0.00046

H1 moved by -0.00199 -0.00056 0.01486
H1 0.16111 0.22592 -0.20792
H2 -0.00050 -0.00072 0.00026
H3 0.00009 -0.00003 0.00020
H4 0.00056 0.00119 0.00033
H5 -0.16119 -0.22833 0.19909
H6 0.00011 0.00015 -0.00026
H7 0.00016 0.00064 0.00032
H8 0.00000 0.00002 0.00042
H9 -0.00012 0.00046 -0.00012
H10 0.00019 -0.00025 -0.00080
H11 0.00000 -0.00017 0.00028
H12 0.00018 -0.00022 -0.00001
H13 -0.00019 -0.00022 0.00051
H14 0.00049 0.00029 0.00044
H15 -0.00071 -0.00019 0.00020
H16 -0.00019 0.00069 0.00000
H17 -0.00034 0.00001 0.00077
H18 0.00066 -0.00016 -0.00011
H19 -0.00032 -0.00027 0.00019
H20 -0.00024 0.00009 0.00010
H21 0.00019 -0.00026 -0.00052
H22 -0.00007 0.00000 -0.00020
H23 0.00005 0.00019 -0.00036
H24 -0.00095 0.00054 0.00029
H25 0.00024 0.00060 0.00042
H26 0.00008 0.00022 -0.00017
H27 -0.00087 0.00022 0.00006
H28 0.00015 -0.00032 -0.00006
H29 0.00011 -0.00039 0.00024
H30 0.00152 0.00005 0.00067
H31 -0.00011 -0.00029 0.00092
H32 0.00035 -0.00029 -0.00013
H33 -0.00093 0.00003 -0.00027
H34 -0.00033 0.00031 0.00051
H35 -0.00057 -0.00008 -0.00006
H36 0.00083 -0.00010 0.00035
Zn1 -0.00001 -0.00095 0.00045
Zn2 -0.00080 0.00059 -0.00002
Zn3 0.00038 0.00046 -0.00076
Zn4 -0.00052 0.00066 0.00018
Zn5 0.00010 -0.00065 0.00117
Zn6 -0.00016 -0.00122 0.00223
Zn7 0.00092 -0.00050 0.00060
Zn8 -0.00007 0.00034 -0.00029
Zn9 0.00034 -0.00001 -0.00048
Zn10 -0.00112 0.00037 -0.00065
Zn11 -0.00034 0.00001 0.00067
Zn12 -0.00005 -0.00065 -0.00033
Rb1 0.00103 -0.00025 0.00001
Rb2 -0.00068 0.00063 0.00004
Rb3 -0.00074 0.00036 -0.00035
Rb4 0.00024 -0.00061 0.00075
Cs1 0.00050 -0.00018 0.00016
Cs2 0.00011 0.00037 -0.00035
Cs3 0.00068 0.00249 0.00318
Cs4 -0.00016 -0.00045 0.00041
Au1 0.00076 0.00085 -0.00198
Au2 -0.00065 -0.00068 0.00043
Au3 0.00172 0.00042 -0.00111
Au4 -0.00092 -0.00074 0.00047

H1 moved by 0.00199 0.00056 -0.01486
H1 -0.15141 -0.20956 0.20655
H2 -0.00051 -0.00070 0.00024
H3 0.00030 -0.00025 -0.00030
H4 0.00034 0.00065 -0.00078
H5 0.15123 0.21240 -0.19651
H6 0.00002 -0.00012 0.00025
H7 -0.00030 0.00030 0.00029
H8 0.00022 0.00026 -0.00026
H9 -0.00050 0.00010 -0.00027
H10 0.00013 -0.00024 -0.00007
H11 0.00056 -0.00051 -0.00023
H12 0.00033 -0.00015 0.00040
H13 -0.00029 -0.00022 0.00029
H14 -0.00019 -0.00058 -0.00045
H15 -0.00110 0.00025 -0.00059
H16 -0.00021 0.00060 0.00021
H17 -0.00042 0.00036 -0.00030
H18 0.00076 -0.00025 0.00016
H19 -0.00032 -0.00027 0.00017
H20 -0.00024 0.00010 0.00010
H21 0.00019 -0.00024 -0.00052
H22 -0.00008 -0.00003 -0.00020
H23 0.00005 0.00018 -0.00034
H24 -0.00097 0.00053 0.00031
H25 0.00025 0.00071 0.00022
H26 0.00009 0.00022 -0.00021
H27 -0.00101 0.00037 -0.00002
H28 0.00014 -0.00036 -0.00022
H29 0.00010 -0.00032 0.00011
H30 0.00156 -0.00003 0.00051
H31 -0.00054 -0.00003 0.00021
H32 0.00039 -0.00028 -0.00018
H33 -0.00097 -0.00002 -0.00030
H34 -0.00021 0.00031 0.00054
H35 -0.00071 -0.00002 -0.00034
H36 0.00082 -0.00003 0.00020
Zn1 0.00034 -0.00051 0.00045
Zn2 0.00099 0.00086 -0.00006
Zn3 0.00079 0.00030 -0.00091
Zn4 -0.00055 0.00035 -0.00045
Zn5 -0.00021 -0.00009 0.00133
Zn6 0.00001 -0.00028 -0.00157
Zn7 0.00100 -0.00095 0.00058
Zn8 -0.00015 0.00027 -0.00024
Zn9 0.00050 0.00024 -0.00025
Zn10 -0.00116 0.00051 -0.00056
Zn11 -0.00045 -0.00004 0.00068
Zn12 0.00009 -0.00065 -0.00021
Rb1 0.00101 -0.00027 -0.00032
Rb2 0.00113 -0.00101 -0.00035
Rb3 -0.00068 0.00033 -0.00023
Rb4 -0.00085 0.00044 -0.00094
Cs1 0.00042 -0.00003 0.00004
Cs2 0.00014 0.00036 -0.00007
Cs3 -0.00126 -0.00253 -0.00420
Cs4 -0.00016 -0.00044 0.00082
Au1 0.00194 0.00112 -0.00202
Au2 -0.00070 -0.00082 0.00027
Au3 0.00166 0.00057 -0.00089
Au4 -0.00135 -0.00086 0.00041

H2 moved by 0.01500 -0.00003 0.00000
H1 -0.00010 0.00014 -0.00001
H2 -0.13143 -0.18375 0.10686
H3 0.00033 -0.00013 -0.00017
H4 0.12868 0.18347 -0.10792
H5 0.00003 0.00016 0.00049
H6 -0.00003 0.00004 0.00009
H7 -0.00007 0.00029 0.00070
H8 0.00023 0.00016 0.00004
H9 -0.00038 0.00026 -0.00014
H10 0.00017 -0.00022 -0.00046
H11 0.00055 -0.00016 -0.00016
H12 0.00033 -0.00032 0.00003
H13 -0.00024 -0.00023 0.00042
H14 0.00025 -0.00012 -0.00035
H15 -0.00093 0.00002 -0.00021
H16 -0.00026 0.00072 0.00000
H17 -0.00044 0.00015 0.00028
H18 0.00168 -0.00047 0.00059
H19 -0.00032 -0.00027 0.00018
H20 -0.00024 0.00009 0.00010
H21 0.00019 -0.00025 -0.00052
H22 -0.00007 -0.00001 -0.00020
H23 0.00005 0.00018 -0.00035
H24 -0.00096 0.00054 0.00030
H25 0.00024 0.00064 0.00032
H26 0.00009 0.00021 -0.00018
H27 -0.00099 0.00031 0.00004
H28 0.00015 -0.00035 -0.00011
H29 0.00010 -0.00036 0.00021
H30 0.00156 0.00001 0.00060
H31 -0.00035 -0.00015 0.00050
H32 0.00041 -0.00029 -0.00010
H33 -0.00094 -0.00001 -0.00019
H34 -0.00029 0.00029 0.00061
H35 -0.00065 -0.00005 -0.00019
H36 0.00083 -0.00006 0.00028
Zn1 0.00036 -0.00058 0.00020
Zn2 -0.00038 0.00056 -0.00005
Zn3 0.00065 0.00036 -0.00083
Zn4 -0.00050 0.00050 -0.00012
Zn5 -0.00063 -0.00046 0.00145
Zn6 0.00023 -0.00065 0.00040
Zn7 0.00099 -0.00074 0.00062
Zn8 -0.00019 0.00029 -0.00026
Zn9 0.00060 0.00012 -0.00042
Zn10 -0.00116 0.00047 -0.00062
Zn11 -0.00041 -0.00001 0.00065
Zn12 0.00004 -0.00066 -0.00029
Rb1 0.00107 -0.00031 0.00015
Rb2 0.00210 0.00014 0.00005
Rb3 -0.00071 0.00040 -0.00036
Rb4 -0.00078 0.00032 0.00023
Cs1 0.00047 -0.00011 0.00013
Cs2 0.00013 0.00036 -0.00029
Cs3 -0.00026 0.00004 -0.00035
Cs4 -0.00016 -0.00044 0.00057
Au1 0.00141 0.00100 -0.00205
Au2 -0.00066 -0.00079 0.00035
Au3 0.00166 0.00050 -0.00098
Au4 -0.00105 -0.00078 0.00045

H2 moved by -0.01500 0.00003 0.00000
H1 -0.00027 -0.00023 -0.00005
H2 0.12486 0.18903 -0.11023
H3 0.00006 -0.00016 0.00007
H4 -0.12215 -0.18832 0.11137
H5 0.00007 0.00023 0.00050
H6 0.00016 -0.00002 -0.00011
H7 -0.00006 0.00065 -0.00008
H8 -0.00003 0.00012 0.00013
H9 -0.00024 0.00031 -0.00024
H10 0.00016 -0.00026 -0.00042
H11 0.00001 -0.00053 0.00019
H12 0.00019 -0.00005 0.00035
H13 -0.00025 -0.00021 0.00039
H14 0.00006 -0.00016 0.00036
H15 -0.00088 0.00004 -0.00018
H16 -0.00015 0.00057 0.00021
H17 -0.00032 0.00021 0.00017
H18 -0.00025 0.00005 -0.00054
H19 -0.00032 -0.00027 0.00017
H20 -0.00024 0.00009 0.00010
H21 0.00019 -0.00025 -0.00052
H22 -0.00008 -0.00001 -0.00020
H23 0.00004 0.00018 -0.00035
H24 -0.00096 0.00054 0.00030
H25 0.00025 0.00066 0.00032
H26 0.00009 0.00023 -0.00020
H27 -0.00089 0.00028 0.00000
H28 0.00015 -0.00032 -0.00018
H29 0.00011 -0.00036 0.00015
H30 0.00153 0.00002 0.00058
H31 -0.00029 -0.00017 0.00063
H32 0.00033 -0.00028 -0.00021
H33 -0.00096 0.00002 -0.00038
H34 -0.00025 0.00033 0.00044
H35 -0.00063 -0.00005 -0.00020
H36 0.00081 -0.00007 0.00027
Zn1 -0.00003 -0.00088 0.00070
Zn2 0.00056 0.00091 -0.00001
Zn3 0.00052 0.00040 -0.00084
Zn4 -0.00057 0.00052 -0.00015
Zn5 0.00051 -0.00028 0.00105
Zn6 -0.00038 -0.00086 0.00031
Zn7 0.00092 -0.00070 0.00057
Zn8 -0.00003 0.00033 -0.00028
Zn9 0.00025 0.00012 -0.00032
Zn10 -0.00112 0.00041 -0.00058
Zn11 -0.00038 -0.00002 0.00070
Zn12 0.00000 -0.00065 -0.00025
Rb1 0.00096 -0.00021 -0.00045
Rb2 -0.00174 -0.00050 -0.00038
Rb3 -0.00071 0.00029 -0.00022
Rb4 0.00017 -0.00051 -0.00039
Cs1 0.00044 -0.00010 0.00007
Cs2 0.00012 0.00037 -0.00013
Cs3 -0.00029 0.00004 -0.00049
Cs4 -0.00016 -0.00045 0.00066
Au1 0.00128 0.00098 -0.00196
Au2 -0.00069 -0.00070 0.00034
Au3 0.00172 0.00048 -0.00102
Au4 -0.00121 -0.00082 0.00043

H2 moved by -0.00084 0.01498 -0.00003
H1 0.00009 0.00040 0.00001
H2 -0.17211 -0.27878 0.15650
H3 0.00007 -0.00010 0.00010
H4 0.17253 0.27701 -0.15633
H5 0.00001 0.00018 0.00061
H6 0.00011 0.00007 -0.00027
H7 -0.00026 0.00059 0.00068
H8 0.00023 0.00008 -0.00034
H9 -0.00032 0.00032 -0.00012
H10 0.00031 -0.00014 -0.00057
H11 0.00038 -0.00048 0.00003
H12 0.00000 -0.00016 -0.00008
H13 -0.00025 -0.00023 0.00046
H14 0.00010 0.00004 -0.00020
H15 -0.00090 0.00000 -0.00027
H16 -0.00038 0.00066 0.00014
H17 0.00006 0.00084 -0.00003
H18 0.00047 -0.00025 -0.00010
H19 -0.00032 -0.00026 0.00018
H20 -0.00024 0.00009 0.00010
H21 0.00019 -0.00025 -0.00052
H22 -0.00008 -0.00001 -0.00020
H23 0.00005 0.00018 -0.00035
H24 -0.00096 0.00054 0.00030
H25 0.00026 0.00067 0.00033
H26 0.00010 0.00019 -0.00019
H27 -0.00099 0.00037 0.00005
H28 0.00015 -0.00034 -0.00014
H29 0.00010 -0.00036 0.00020
H30 0.00154 0.00002 0.00059
H31 -0.00039 -0.00014 0.00044
H32 0.00043 -0.00030 -0.00009
H33 -0.00099 -0.00003 -0.00027
H34 -0.00029 0.00032 0.00053
H35 -0.00064 -0.00005 -0.00019
H36 0.00082 -0.00008 0.00027
Zn1 0.00028 -0.00062 0.00022
Zn2 -0.00017 0.00030 0.00028
Zn3 0.00051 0.00043 -0.00056
Zn4 -0.00018 0.00009 -0.00008
Zn5 0.00000 -0.00014 0.00128
Zn6 -0.00063 -0.00021 0.00034
Zn7 0.00101 -0.00087 0.00062
Zn8 -0.00019 0.00032 -0.00027
Zn9 0.00052 0.00017 -0.00031
Zn10 -0.00114 0.00044 -0.00062
Zn11 -0.00038 0.00003 0.00070
Zn12 0.00003 -0.00066 -0.00028
Rb1 0.00106 -0.00012 0.00053
Rb2 -0.00037 -0.00037 -0.00013
Rb3 -0.00071 0.00035 -0.00021
Rb4 0.00009 0.00043 -0.00043
Cs1 0.00047 -0.00012 0.00012
Cs2 0.00013 0.00037 -0.00025
Cs3 -0.00028 0.00006 -0.00045
Cs4 -0.00016 -0.00044 0.00062
Au1 0.00149 0.00104 -0.00202
Au2 -0.00086 -0.00082 0.00027
Au3 0.00166 0.00046 -0.00105
Au4 -0.00106 -0.00072 0.00042

H2 moved by 0.00084 -0.01498 0.00003
H1 -0.00046 -0.00049 -0.00008
H2 0.18753 0.28654 -0.17007
H3 0.00031 -0.00017 -0.00020
H4 -0.18803 -0.28433 0.16996
H5 0.00009 0.00020 0.00038
H6 0.00002 -0.00004 0.00023
H7 0.00012 0.00036 -0.00007
H8 -0.00004 0.00019 0.00052
H9 -0.00030 0.00025 -0.00026
H10 0.00002 -0.00033 -0.00031
H11 0.00019 -0.00021 0.00000
H12 0.00050 -0.00021 0.00045
H13 -0.00024 -0.00020 0.00035
H14 0.00021 -0.00032 0.00020
H15 -0.00091 0.00005 -0.00011
H16 -0.00002 0.00063 0.00007
H17 -0.00083 -0.00048 0.00048
H18 0.00095 -0.00016 0.00014
H19 -0.00032 -0.00028 0.00018
H20 -0.00024 0.00009 0.00010
H21 0.00019 -0.00025 -0.00052
H22 -0.00008 -0.00001 -0.00020
H23 0.00005 0.00019 -0.00035
H24 -0.00096 0.00054 0.00030
H25 0.00023 0.00063 0.00031
H26 0.00008 0.00025 -0.00020
H27 -0.00090 0.00022 -0.00001
H28 0.00015 -0.00034 -0.00015
H29 0.00011 -0.00036 0.00016
H30 0.00154 0.00000 0.00059
H31 -0.00025 -0.00018 0.00069
H32 0.00031 -0.00027 -0.00022
H33 -0.00091 0.00005 -0.00030
H34 -0.00025 0.00030 0.00052
H35 -0.00064 -0.00005 -0.00020
H36 0.00083 -0.00005 0.00029
Zn1 0.00005 -0.00085 0.00069
Zn2 0.00034 0.00118 -0.00034
Zn3 0.00066 0.00033 -0.00111
Zn4 -0.00087 0.00092 -0.00019
Zn5 -0.00011 -0.00060 0.00123
Zn6 0.00047 -0.00130 0.00037
Zn7 0.00091 -0.00059 0.00056
Zn8 -0.00003 0.00030 -0.00027
Zn9 0.00033 0.00007 -0.00042
Zn10 -0.00114 0.00044 -0.00058
Zn11 -0.00041 -0.00006 0.00066
Zn12 0.00001 -0.00065 -0.00026
Rb1 0.00098 -0.00041 -0.00084
Rb2 0.00080 0.00000 -0.00015
Rb3 -0.00071 0.00034 -0.00037
Rb4 -0.00068 -0.00063 0.00026
Cs1 0.00045 -0.00010 0.00008
Cs2 0.00011 0.00036 -0.00018
Cs3 -0.00027 0.00001 -0.00039
Cs4 -0.00016 -0.00044 0.00061
Au1 0.00120 0.00094 -0.00198
Au2 -0.00050 -0.00067 0.00042
Au3 0.00172 0.00053 -0.00095
Au4 -0.00121 -0.00088 0.00046

H2 moved by -0.00199 -0.00056 0.01486
H1 0.00017 0.00058 0.00005
H2 0.13367 0.20719 -0.12257
H3 0.00018 -0.00009 -0.00004
H4 -0.13438 -0.20611 0.11990
H5 0.00003 0.00027 0.00109
H6 0.00015 -0.00012 0.00004
H7 0.00027 0.00084 0.00003
H8 0.00012 0.00000 0.00025
H9 -0.00022 0.00032 -0.00019
H10 0.00005 -0.00028 -0.00043
H11 0.00030 -0.00032 -0.00012
H12 -0.00012 -0.00054 0.00009
H13 -0.00025 -0.00020 0.00038
H14 0.00006 -0.00025 -0.00001
H15 -0.00080 -0.00001 -0.00009
H16 -0.00028 0.00060 -0.00003
H17 -0.00053 -0.00007 0.00010
H18 0.00092 -0.00029 0.00004
H19 -0.00032 -0.00028 0.00017
H20 -0.00024 0.00009 0.00011
H21 0.00019 -0.00025 -0.00053
H22 -0.00008 -0.00001 -0.00021
H23 0.00005 0.00018 -0.00034
H24 -0.00097 0.00054 0.00031
H25 0.00026 0.00066 0.00023
H26 0.00008 0.00023 -0.00026
H27 -0.00096 0.00029 -0.00001
H28 0.00016 -0.00031 -0.00022
H29 0.00012 -0.00036 0.00012
H30 0.00150 0.00004 0.00055
H31 -0.00031 -0.00017 0.00048
H32 0.00039 -0.00028 -0.00019
H33 -0.00095 0.00002 -0.00032
H34 -0.00031 0.00036 0.00032
H35 -0.00062 -0.00005 -0.00022
H36 0.00081 -0.00008 0.00025
Zn1 -0.00010 -0.00102 0.00080
Zn2 -0.00006 0.00080 0.00036
Zn3 0.00047 0.00048 -0.00083
Zn4 -0.00018 0.00056 -0.00008
Zn5 -0.00014 -0.00041 0.00135
Zn6 -0.00010 -0.00101 0.00052
Zn7 0.00101 -0.00072 0.00066
Zn8 -0.00014 0.00028 -0.00021
Zn9 0.00041 0.00012 -0.00034
Zn10 -0.00110 0.00034 -0.00056
Zn11 -0.00037 0.00001 0.00075
Zn12 -0.00003 -0.00066 -0.00023
Rb1 0.00084 -0.00062 0.00183
Rb2 0.00049 0.00011 -0.00037
Rb3 -0.00072 0.00038 -0.00020
Rb4 0.00013 -0.00059 -0.00024
Cs1 0.00046 -0.00010 0.00014
Cs2 0.00014 0.00037 -0.00007
Cs3 -0.00027 0.00001 -0.00057
Cs4 -0.00015 -0.00045 0.00074
Au1 0.00124 0.00101 -0.00202
Au2 -0.00073 -0.00071 0.00045
Au3 0.00174 0.00046 -0.00103
Au4 -0.00099 -0.00082 0.00043

H2 moved by 0.00199 0.00056 -0.01486
H1 -0.00054 -0.00068 -0.00012
H2 -0.12999 -0.19964 0.12807
H3 0.00021 -0.00020 -0.00006
H4 0.13061 0.19897 -0.12549
H5 0.00006 0.00011 -0.00010
H6 -0.00003 0.00016 -0.00006
H7 -0.00041 0.00009 0.00058
H8 0.00008 0.00028 -0.00009
H9 -0.00041 0.00025 -0.00020
H10 0.00028 -0.00020 -0.00045
H11 0.00027 -0.00037 0.00015
H12 0.00063 0.00017 0.00029
H13 -0.00024 -0.00023 0.00042
H14 0.00025 -0.00003 0.00002
H15 -0.00101 0.00007 -0.00030
H16 -0.00012 0.00069 0.00025
H17 -0.00023 0.00043 0.00034
H18 0.00050 -0.00012 0.00001
H19 -0.00032 -0.00027 0.00019
H20 -0.00024 0.00009 0.00009
H21 0.00019 -0.00025 -0.00051
H22 -0.00007 -0.00001 -0.00019
H23 0.00005 0.00018 -0.00035
H24 -0.00095 0.00053 0.00029
H25 0.00024 0.00064 0.00042
H26 0.00009 0.00021 -0.00012
H27 -0.00093 0.00030 0.00005
H28 0.00014 -0.00037 -0.00006
H29 0.00010 -0.00036 0.00024
H30 0.00158 -0.00002 0.00063
H31 -0.00034 -0.00016 0.00066
H32 0.00034 -0.00029 -0.00012
H33 -0.00095 -0.00001 -0.00024
H34 -0.00023 0.00025 0.00075
H35 -0.00066 -0.00005 -0.00017
H36 0.00084 -0.00005 0.00030
Zn1 0.00044 -0.00044 0.00011
Zn2 0.00025 0.00068 -0.00042
Zn3 0.00071 0.00027 -0.00084
Zn4 -0.00089 0.00045 -0.00019
Zn5 0.00002 -0.00033 0.00115
Zn6 -0.00004 -0.00050 0.00018
Zn7 0.00091 -0.00073 0.00052
Zn8 -0.00007 0.00035 -0.00033
Zn9 0.00044 0.00012 -0.00040
Zn10 -0.00118 0.00055 -0.00064
Zn11 -0.00042 -0.00005 0.00060
Zn12 0.00007 -0.00065 -0.00031
Rb1 0.00120 0.00010 -0.00203
Rb2 -0.00007 -0.00047 0.00011
Rb3 -0.00069 0.00030 -0.00039
Rb4 -0.00074 0.00043 0.00010
Cs1 0.00046 -0.00011 0.00006
Cs2 0.00011 0.00036 -0.00037
Cs3 -0.00028 0.00006 -0.00026
Cs4 -0.00017 -0.00044 0.00049
Au1 0.00146 0.00097 -0.00199
Au2 -0.00062 -0.00078 0.00024
Au3 0.00164 0.00053 -0.00097
Au4 -0.00129 -0.00079 0.00045

H3 moved by 0.01500 -0.00003 0.00000
H1 0.00000 -0.00019 -0.00012
H2 -0.00037 -0.00082 0.00025
H3 -0.19620 0.15400 0.19641
H4 0.00039 0.00100 -0.00023
H5 -0.00014 -0.00004 0.00064
H6 0.19077 -0.15466 -0.19568
H7 0.00117 -0.00030 -0.00058
H8 0.00014 0.00001 0.00003
H9 0.00095 0.00036 0.00003
H10 0.00010 -0.00020 0.00007
H11 0.00034 -0.00020 -0.00003
H12 -0.00003 -0.00021 0.00025
H13 -0.00016 -0.00021 0.00048
H14 0.00004 0.00019 0.00037
H15 -0.00083 0.00001 -0.00015
H16 -0.00024 0.00057 0.00019
H17 0.00011 -0.00016 -0.00034
H18 0.00067 -0.00022 -0.00005
H19 -0.00032 -0.00027 0.00018
H20 -0.00024 0.00009 0.00010
H21 0.00019 -0.00026 -0.00052
H22 -0.00008 -0.00001 -0.00020
H23 0.00005 0.00018 -0.00035
H24 -0.00096 0.00054 0.00030
H25 0.00024 0.00062 0.00037
H26 0.00008 0.00022 -0.00014
H27 -0.00091 0.00028 0.00002
H28 0.00015 -0.00032 -0.00010
H29 0.00011 -0.00037 0.00021
H30 0.00154 0.00002 0.00063
H31 -0.00028 -0.00021 0.00079
H32 0.00035 -0.00029 -0.00015
H33 -0.00092 0.00000 -0.00029
H34 -0.00030 0.00039 0.00039
H35 -0.00063 -0.00005 -0.00015
H36 0.00081 -0.00008 0.00032
Zn1 -0.00037 -0.00113 0.00094
Zn2 0.00105 0.00068 -0.00011
Zn3 0.00044 0.00042 -0.00090
Zn4 0.00004 0.00097 -0.00088
Zn5 0.00011 -0.00042 0.00134
Zn6 -0.00080 -0.00161 -0.00029
Zn7 0.00092 -0.00063 0.00058
Zn8 -0.00006 0.00029 -0.00028
Zn9 0.00040 0.00013 -0.00040
Zn10 -0.00109 0.00037 -0.00064
Zn11 -0.00038 0.00001 0.00067
Zn12 0.00000 -0.00065 -0.00031
Rb1 0.00107 -0.00029 0.00004
Rb2 0.00026 0.00098 0.00037
Rb3 -0.00069 0.00034 -0.00020
Rb4 0.00223 0.00115 0.00001
Cs1 0.00044 -0.00012 -0.00001
Cs2 0.00011 0.00036 -0.00027
Cs3 -0.00035 0.00032 -0.00097
Cs4 -0.00016 -0.00045 0.00053
Au1 0.00130 0.00106 -0.00190
Au2 -0.00078 -0.00074 0.00037
Au3 0.00176 0.00049 -0.00101
Au4 -0.00104 -0.00097 0.00035

H3 moved by -0.01500 0.00003 0.00000
H1 -0.00037 0.00010 0.00006
H2 -0.00064 -0.00060 0.00026
H3 0.19675 -0.14452 -0.18430
H4 0.00051 0.00083 -0.00023
H5 0.00025 0.00042 0.00035
H6 -0.19087 0.14493 0.18346
H7 -0.00129 0.00123 0.00118
H8 0.00006 0.00027 0.00015
H9 -0.00159 0.00021 -0.00042
H10 0.00025 -0.00029 -0.00100
H11 0.00022 -0.00049 0.00006
H12 0.00054 -0.00016 0.00012
H13 -0.00033 -0.00023 0.00032
H14 0.00027 -0.00048 -0.00037
H15 -0.00098 0.00005 -0.00023
H16 -0.00016 0.00072 0.00001
H17 -0.00088 0.00054 0.00081
H18 0.00075 -0.00019 0.00010
H19 -0.00032 -0.00027 0.00017
H20 -0.00024 0.00009 0.00010
H21 0.00019 -0.00025 -0.00052
H22 -0.00008 -0.00002 -0.00021
H23 0.00005 0.00018 -0.00034
H24 -0.00096 0.00053 0.00030
H25 0.00025 0.00068 0.00027
H26 0.00009 0.00022 -0.00025
H27 -0.00098 0.00031 0.00001
H28 0.00015 -0.00035 -0.00019
H29 0.00010 -0.00035 0.00015
H30 0.00155 0.00000 0.00055
H31 -0.00037 -0.00012 0.00033
H32 0.00038 -0.00028 -0.00016
H33 -0.00097 0.00001 -0.00028
H34 -0.00025 0.00023 0.00066
H35 -0.00065 -0.00005 -0.00024
H36 0.00084 -0.00005 0.00023
Zn1 0.00071 -0.00034 -0.00003
Zn2 -0.00088 0.00082 0.00003
Zn3 0.00073 0.00034 -0.00077
Zn4 -0.00112 0.00003 0.00065
Zn5 -0.00024 -0.00031 0.00117
Zn6 0.00070 0.00010 0.00100
Zn7 0.00100 -0.00082 0.00061
Zn8 -0.00016 0.00033 -0.00025
Zn9 0.00045 0.00010 -0.00033
Zn10 -0.00118 0.00051 -0.00056
Zn11 -0.00041 -0.00004 0.00069
Zn12 0.00004 -0.00066 -0.00023
Rb1 0.00096 -0.00024 -0.00036
Rb2 0.00016 -0.00141 -0.00067
Rb3 -0.00073 0.00035 -0.00038
Rb4 -0.00280 -0.00126 -0.00017
Cs1 0.00048 -0.00009 0.00022
Cs2 0.00013 0.00037 -0.00016
Cs3 -0.00019 -0.00025 0.00015
Cs4 -0.00016 -0.00044 0.00071
Au1 0.00139 0.00091 -0.00211
Au2 -0.00057 -0.00075 0.00033
Au3 0.00163 0.00050 -0.00099
Au4 -0.00123 -0.00063 0.00054

H3 moved by -0.00084 0.01498 -0.00003
H1 -0.00025 0.00016 0.00008
H2 -0.00050 -0.00067 0.00031
H3 0.15607 -0.14545 -0.16029
H4 0.00045 0.00088 -0.00023
H5 -0.00002 0.00108 0.00025
H6 -0.15623 0.13969 0.15794
H7 -0.00075 0.00032 0.00060
H8 -0.00010 0.00027 0.00016
H9 -0.00067 0.00013 -0.00035
H10 0.00008 0.00022 -0.00024
H11 0.00044 -0.00038 0.00009
H12 0.00033 -0.00015 0.00029
H13 -0.00014 -0.00024 0.00021
H14 -0.00020 0.00045 0.00059
H15 -0.00097 0.00015 -0.00018
H16 -0.00023 0.00066 0.00015
H17 -0.00037 0.00039 0.00002
H18 0.00072 -0.00024 0.00007
H19 -0.00032 -0.00027 0.00017
H20 -0.00023 0.00010 0.00010
H21 0.00019 -0.00025 -0.00052
H22 -0.00008 -0.00002 -0.00020
H23 0.00005 0.00018 -0.00034
H24 -0.00096 0.00053 0.00030
H25 0.00025 0.00068 0.00030
H26 0.00009 0.00021 -0.00020
H27 -0.00097 0.00032 0.00001
H28 0.00015 -0.00038 -0.00018
H29 0.00010 -0.00033 0.00013
H30 0.00156 -0.00004 0.00057
H31 -0.00041 -0.00014 0.00046
H32 0.00037 -0.00029 -0.00016
H33 -0.00095 0.00000 -0.00029
H34 -0.00021 0.00023 0.00065
H35 -0.00065 -0.00004 -0.00024
H36 0.00084 -0.00003 0.00026
Zn1 0.00051 -0.00034 0.00018
Zn2 0.00028 0.00148 0.00049
Zn3 0.00058 0.00017 -0.00090
Zn4 -0.00072 0.00035 -0.00005
Zn5 -0.00008 -0.00022 0.00125
Zn6 -0.00078 -0.00072 0.00051
Zn7 0.00096 -0.00081 0.00058
Zn8 -0.00012 0.00031 -0.00027
Zn9 0.00043 0.00014 -0.00033
Zn10 -0.00114 0.00059 -0.00054
Zn11 -0.00040 -0.00010 0.00063
Zn12 0.00001 -0.00067 -0.00022
Rb1 0.00100 -0.00020 -0.00025
Rb2 0.00081 0.00158 0.00050
Rb3 -0.00069 0.00031 -0.00025
Rb4 0.00137 0.00078 -0.00025
Cs1 0.00046 -0.00005 0.00009
Cs2 0.00013 0.00036 -0.00019
Cs3 -0.00009 -0.00032 0.00016
Cs4 -0.00016 -0.00044 0.00068
Au1 0.00161 0.00104 -0.00203
Au2 -0.00066 -0.00076 0.00032
Au3 0.00166 0.00052 -0.00086
Au4 -0.00145 -0.00073 0.00048

H3 moved by 0.00084 -0.01498 0.00003
H1 -0.00012 -0.00023 -0.00015
H2 -0.00051 -0.00075 0.00019
H3 -0.16247 0.14055 0.16774
H4 0.00045 0.00095 -0.00023
H5 0.00011 -0.00066 0.00074
H6 0.16315 -0.13508 -0.16549
H7 0.00062 0.00063 0.00001
H8 0.00030 0.00001 0.00002
H9 0.00004 0.00044 -0.00004
H10 0.00024 -0.00070 -0.00062
H11 0.00014 -0.00030 -0.00005
H12 0.00018 -0.00023 0.00009
H13 -0.00035 -0.00020 0.00059
H14 0.00051 -0.00074 -0.00058
H15 -0.00084 -0.00009 -0.00021
H16 -0.00017 0.00063 0.00006
H17 -0.00039 -0.00001 0.00042
H18 0.00070 -0.00017 -0.00002
H19 -0.00032 -0.00027 0.00018
H20 -0.00024 0.00009 0.00010
H21 0.00019 -0.00026 -0.00052
H22 -0.00007 0.00000 -0.00020
H23 0.00005 0.00019 -0.00035
H24 -0.00096 0.00054 0.00030
H25 0.00024 0.00062 0.00034
H26 0.00008 0.00023 -0.00018
H27 -0.00092 0.00027 0.00002
H28 0.00015 -0.00029 -0.00010
H29 0.00011 -0.00039 0.00023
H30 0.00153 0.00006 0.00061
H31 -0.00024 -0.00019 0.00067
H32 0.00036 -0.00028 -0.00016
H33 -0.00094 0.00002 -0.00028
H34 -0.00034 0.00039 0.00040
H35 -0.00063 -0.00006 -0.00015
H36 0.00081 -0.00010 0.00030
Zn1 -0.00017 -0.00112 0.00072
Zn2 -0.00011 0.00001 -0.00056
Zn3 0.00059 0.00059 -0.00077
Zn4 -0.00034 0.00067 -0.00023
Zn5 -0.00004 -0.00051 0.00126
Zn6 0.00062 -0.00082 0.00018
Zn7 0.00096 -0.00064 0.00061
Zn8 -0.00010 0.00031 -0.00026
Zn9 0.00042 0.00009 -0.00040
Zn10 -0.00113 0.00029 -0.00066
Zn11 -0.00039 0.00007 0.00072
Zn12 0.00004 -0.00064 -0.00032
Rb1 0.00104 -0.00033 -0.00006
Rb2 -0.00043 -0.00199 -0.00080
Rb3 -0.00073 0.00037 -0.00032
Rb4 -0.00189 -0.00092 0.00010
Cs1 0.00045 -0.00017 0.00012
Cs2 0.00012 0.00037 -0.00023
Cs3 -0.00046 0.00039 -0.00099
Cs4 -0.00016 -0.00045 0.00056
Au1 0.00108 0.00094 -0.00197
Au2 -0.00069 -0.00074 0.00038
Au3 0.00172 0.00047 -0.00114
Au4 -0.00083 -0.00086 0.00040

H3 moved by -0.00199 -0.00056 0.01486
H1 -0.00032 0.00000 0.00021
H2 -0.00064 -0.00055 0.00025
H3 0.20191 -0.16082 -0.21116
H4 0.00057 0.00089 -0.00027
H5 0.00024 -0.00005 0.00023
H6 -0.20056 0.15898 0.21006
H7 -0.00024 0.00068 0.00014
H8 -0.00007 0.00024 0.00006
H9 -0.00029 0.00027 -0.00023
H10 0.00019 -0.00017 -0.00019
H11 0.00050 -0.00051 0.00013
H12 0.00052 -0.00008 0.00036
H13 -0.00034 -0.00014 0.00028
H14 -0.00010 0.00028 -0.00004
H15 -0.00097 0.00012 -0.00024
H16 -0.00014 0.00069 0.00006
H17 -0.00038 0.00006 0.00040
H18 0.00076 -0.00029 0.00008
H19 -0.00032 -0.00027 0.00017
H20 -0.00024 0.00010 0.00010
H21 0.00019 -0.00025 -0.00052
H22 -0.00008 -0.00002 -0.00020
H23 0.00004 0.00018 -0.00034
H24 -0.00096 0.00054 0.00031
H25 0.00025 0.00066 0.00027
H26 0.00009 0.00022 -0.00025
H27 -0.00097 0.00032 -0.00001
H28 0.00015 -0.00033 -0.00021
H29 0.00012 -0.00036 0.00013
H30 0.00154 0.00000 0.00054
H31 -0.00039 -0.00014 0.00046
H32 0.00038 -0.00029 -0.00017
H33 -0.00096 -0.00001 -0.00031
H34 -0.00024 0.00029 0.00048
H35 -0.00064 -0.00005 -0.00024
H36 0.00083 -0.00005 0.00023
Zn1 0.00030 -0.00071 0.00051
Zn2 -0.00004 0.00130 0.00039
Zn3 0.00062 0.00034 -0.00081
Zn4 -0.00093 0.00024 0.00019
Zn5 -0.00011 -0.00026 0.00124
Zn6 -0.00086 -0.00015 0.00079
Zn7 0.00098 -0.00079 0.00063
Zn8 -0.00014 0.00032 -0.00024
Zn9 0.00043 0.00014 -0.00031
Zn10 -0.00114 0.00044 -0.00056
Zn11 -0.00041 -0.00002 0.00070
Zn12 0.00003 -0.00066 -0.00024
Rb1 0.00100 -0.00024 -0.00033
Rb2 0.00032 -0.00032 -0.00030
Rb3 -0.00068 0.00032 -0.00020
Rb4 -0.00033 0.00008 -0.00043
Cs1 0.00046 -0.00008 0.00016
Cs2 0.00013 0.00037 -0.00012
Cs3 -0.00033 0.00003 -0.00006
Cs4 -0.00016 -0.00045 0.00073
Au1 0.00157 0.00096 -0.00204
Au2 -0.00058 -0.00075 0.00027
Au3 0.00167 0.00049 -0.00095
Au4 -0.00124 -0.00075 0.00042

H3 moved by 0.00199 0.00056 -0.01486
H1 -0.00005 -0.00009 -0.00027
H2 -0.00037 -0.00086 0.00026
H3 -0.21569 0.17405 0.21368
H4 0.00033 0.00095 -0.00019
H5 -0.00014 0.00043 0.00077
H6 0.21485 -0.17242 -0.21271
H7 0.00011 0.00027 0.00047
H8 0.00026 0.00003 0.00011
H9 -0.00032 0.00031 -0.00015
H10 0.00014 -0.00031 -0.00067
H11 0.00008 -0.00018 -0.00010
H12 -0.00001 -0.00029 0.00002
H13 -0.00015 -0.00029 0.00052
H14 0.00041 -0.00057 0.00004
H15 -0.00085 -0.00006 -0.00015
H16 -0.00027 0.00060 0.00015
H17 -0.00038 0.00030 0.00006
H18 0.00066 -0.00013 -0.00003
H19 -0.00032 -0.00027 0.00019
H20 -0.00024 0.00009 0.00010
H21 0.00019 -0.00026 -0.00052
H22 -0.00007 0.00000 -0.00020
H23 0.00005 0.00019 -0.00035
H24 -0.00096 0.00054 0.00029
H25 0.00024 0.00064 0.00037
H26 0.00008 0.00022 -0.00014
H27 -0.00092 0.00027 0.00004
H28 0.00015 -0.00034 -0.00008
H29 0.00010 -0.00036 0.00022
H30 0.00155 0.00002 0.00064
H31 -0.00026 -0.00019 0.00067
H32 0.00035 -0.00029 -0.00014
H33 -0.00093 0.00002 -0.00026
H34 -0.00030 0.00033 0.00057
H35 -0.00064 -0.00006 -0.00015
H36 0.00082 -0.00008 0.00032
Zn1 0.00003 -0.00076 0.00040
Zn2 0.00021 0.00020 -0.00046
Zn3 0.00055 0.00042 -0.00085
Zn4 -0.00014 0.00077 -0.00045
Zn5 -0.00001 -0.00047 0.00127
Zn6 0.00069 -0.00138 -0.00010
Zn7 0.00093 -0.00066 0.00056
Zn8 -0.00008 0.00030 -0.00029
Zn9 0.00042 0.00010 -0.00042
Zn10 -0.00114 0.00044 -0.00064
Zn11 -0.00038 -0.00001 0.00066
Zn12 0.00001 -0.00065 -0.00030
Rb1 0.00104 -0.00029 0.00002
Rb2 0.00013 -0.00002 0.00002
Rb3 -0.00074 0.00036 -0.00037
Rb4 -0.00030 -0.00027 0.00025
Cs1 0.00046 -0.00013 0.00005
Cs2 0.00011 0.00036 -0.00030
Cs3 -0.00022 0.00005 -0.00078
Cs4 -0.00017 -0.00044 0.00051
Au1 0.00113 0.00102 -0.00197
Au2 -0.00077 -0.00074 0.00042
Au3 0.00172 0.00049 -0.00105
Au4 -0.00103 -0.00085 0.00046

H4 moved by 0.01500 -0.00003 0.00000
H1 -0.00008 0.00006 0.00010
H2 0.12209 0.18934 -0.11131
H3 0.00013 -0.00014 0.00006
H4 -0.12403 -0.18859 0.10979
H5 0.00017 0.00051 0.00089
H6 0.00016 -0.00001 -0.00007
H7 0.00002 0.00064 0.00008
H8 0.00011 0.00007 -0.00002
H9 -0.00027 0.00027 -0.00017
H10 0.00018 -0.00033 -0.00048
H11 -0.00009 -0.00057 0.00025
H12 0.00025 -0.00006 0.00029
H13 -0.00024 -0.00023 0.00044
H14 0.00016 -0.00017 0.00035
H15 -0.00087 0.00005 -0.00014
H16 -0.00023 0.00064 0.00011
H17 -0.00007 0.00026 0.00013
H18 0.00021 -0.00027 0.00006
H19 -0.00032 -0.00027 0.00018
H20 -0.00024 0.00009 0.00010
H21 0.00019 -0.00025 -0.00052
H22 -0.00008 -0.00001 -0.00020
H23 0.00004 0.00019 -0.00035
H24 -0.00096 0.00054 0.00030
H25 0.00025 0.00064 0.00032
H26 0.00008 0.00023 -0.00019
H27 -0.00089 0.00027 0.00000
H28 0.00015 -0.00030 -0.00017
H29 0.00011 -0.00036 0.00019
H30 0.00152 0.00003 0.00059
H31 -0.00029 -0.00020 0.00065
H32 0.00033 -0.00028 -0.00020
H33 -0.00091 0.00004 -0.00034
H34 -0.00028 0.00036 0.00037
H35 -0.00064 -0.00005 -0.00019
H36 0.00082 -0.00007 0.00029
Zn1 0.00002 -0.00083 0.00052
Zn2 0.00052 0.00087 -0.00058
Zn3 0.00047 0.00044 -0.00084
Zn4 -0.00053 0.00062 -0.00004
Zn5 0.00039 -0.00046 0.00102
Zn6 -0.00030 -0.00037 0.00035
Zn7 0.00091 -0.00068 0.00057
Zn8 -0.00005 0.00031 -0.00028
Zn9 0.00028 0.00005 -0.00035
Zn10 -0.00111 0.00036 -0.00062
Zn11 -0.00037 0.00001 0.00071
Zn12 0.00000 -0.00067 -0.00028
Rb1 0.00097 -0.00005 0.00025
Rb2 0.00127 -0.00110 0.00120
Rb3 -0.00069 0.00031 -0.00020
Rb4 0.00049 -0.00069 -0.00046
Cs1 0.00045 -0.00009 0.00004
Cs2 0.00012 0.00037 -0.00017
Cs3 -0.00028 0.00004 -0.00052
Cs4 -0.00016 -0.00045 0.00062
Au1 0.00132 0.00096 -0.00198
Au2 -0.00082 -0.00070 0.00044
Au3 0.00171 0.00047 -0.00101
Au4 -0.00110 -0.00079 0.00046

H4 moved by -0.01500 0.00003 0.00000
H1 -0.00029 -0.00016 -0.00016
H2 -0.12874 -0.18406 0.10784
H3 0.00026 -0.00014 -0.00016
H4 0.13068 0.18371 -0.10616
H5 -0.00007 -0.00013 0.00010
H6 -0.00003 0.00004 0.00005
H7 -0.00016 0.00031 0.00053
H8 0.00009 0.00020 0.00020
H9 -0.00035 0.00030 -0.00021
H10 0.00015 -0.00015 -0.00040
H11 0.00067 -0.00010 -0.00023
H12 0.00027 -0.00031 0.00009
H13 -0.00025 -0.00020 0.00037
H14 0.00016 -0.00011 -0.00034
H15 -0.00094 0.00000 -0.00025
H16 -0.00017 0.00065 0.00010
H17 -0.00071 0.00009 0.00032
H18 0.00120 -0.00014 -0.00002
H19 -0.00032 -0.00027 0.00018
H20 -0.00024 0.00009 0.00010
H21 0.00019 -0.00025 -0.00052
H22 -0.00008 -0.00001 -0.00020
H23 0.00005 0.00018 -0.00035
H24 -0.00096 0.00054 0.00030
H25 0.00024 0.00066 0.00032
H26 0.00009 0.00021 -0.00020
H27 -0.00099 0.00033 0.00004
H28 0.00015 -0.00037 -0.00012
H29 0.00011 -0.00035 0.00017
H30 0.00157 -0.00001 0.00059
H31 -0.00036 -0.00012 0.00049
H32 0.00040 -0.00029 -0.00011
H33 -0.00098 -0.00003 -0.00023
H34 -0.00027 0.00026 0.00068
H35 -0.00065 -0.00005 -0.00021
H36 0.00083 -0.00006 0.00026
Zn1 0.00031 -0.00064 0.00039
Zn2 -0.00034 0.00061 0.00053
Zn3 0.00070 0.00032 -0.00083
Zn4 -0.00054 0.00040 -0.00023
Zn5 -0.00050 -0.00028 0.00150
Zn6 0.00017 -0.00116 0.00035
Zn7 0.00101 -0.00077 0.00061
Zn8 -0.00017 0.00031 -0.00026
Zn9 0.00057 0.00019 -0.00038
Zn10 -0.00117 0.00052 -0.00058
Zn11 -0.00042 -0.00005 0.00065
Zn12 0.00004 -0.00064 -0.00026
Rb1 0.00105 -0.00048 -0.00057
Rb2 -0.00094 0.00079 -0.00157
Rb3 -0.00072 0.00037 -0.00038
Rb4 -0.00111 0.00049 0.00029
Cs1 0.00047 -0.00012 0.00016
Cs2 0.00013 0.00036 -0.00026
Cs3 -0.00027 0.00004 -0.00032
Cs4 -0.00016 -0.00044 0.00062
Au1 0.00137 0.00102 -0.00203
Au2 -0.00053 -0.00080 0.00025
Au3 0.00168 0.00051 -0.00099
Au4 -0.00117 -0.00081 0.00042

H4 moved by -0.00084 0.01498 -0.00003
H1 -0.00007 0.00023 0.00026
H2 0.18720 0.28451 -0.16930
H3 0.00028 -0.00017 -0.00008
H4 -0.18743 -0.28586 0.16810
H5 0.00032 0.00073 0.00119
H6 0.00002 0.00006 -0.00001
H7 0.00003 0.00047 0.00012
H8 -0.00008 0.00026 0.00055
H9 -0.00032 0.00024 -0.00021
H10 -0.00001 -0.00034 -0.00037
H11 0.00007 -0.00012 0.00006
H12 0.00052 -0.00012 0.00038
H13 -0.00025 -0.00022 0.00038
H14 0.00021 -0.00020 0.00015
H15 -0.00089 0.00004 -0.00010
H16 -0.00007 0.00064 0.00005
H17 -0.00090 -0.00047 0.00052
H18 0.00041 0.00022 -0.00030
H19 -0.00032 -0.00028 0.00018
H20 -0.00024 0.00009 0.00010
H21 0.00019 -0.00026 -0.00052
H22 -0.00008 -0.00001 -0.00020
H23 0.00005 0.00019 -0.00035
H24 -0.00096 0.00054 0.00030
H25 0.00023 0.00063 0.00034
H26 0.00008 0.00025 -0.00018
H27 -0.00089 0.00023 0.00001
H28 0.00015 -0.00033 -0.00012
H29 0.00011 -0.00036 0.00019
H30 0.00154 0.00001 0.00061
H31 -0.00022 -0.00019 0.00073
H32 0.00032 -0.00028 -0.00020
H33 -0.00094 0.00004 -0.00030
H34 -0.00027 0.00031 0.00051
H35 -0.00065 -0.00005 -0.00018
H36 0.00083 -0.00005 0.00030
Zn1 0.00012 -0.00078 0.00052
Zn2 0.00033 0.00103 -0.00072
Zn3 0.00066 0.00036 -0.00112
Zn4 -0.00082 0.00096 -0.00017
Zn5 0.00016 -0.00056 0.00109
Zn6 0.00107 -0.00089 0.00031
Zn7 0.00092 -0.00057 0.00056
Zn8 -0.00005 0.00032 -0.00026
Zn9 0.00033 0.00005 -0.00041
Zn10 -0.00114 0.00043 -0.00062
Zn11 -0.00041 -0.00004 0.00065
Zn12 0.00001 -0.00066 -0.00028
Rb1 0.00127 -0.00004 0.00059
Rb2 -0.00013 0.00023 -0.00066
Rb3 -0.00074 0.00035 -0.00048
Rb4 -0.00081 -0.00030 0.00047
Cs1 0.00045 -0.00010 0.00006
Cs2 0.00011 0.00036 -0.00023
Cs3 -0.00028 0.00001 -0.00045
Cs4 -0.00016 -0.00045 0.00056
Au1 0.00106 0.00089 -0.00197
Au2 -0.00050 -0.00067 0.00040
Au3 0.00171 0.00053 -0.00095
Au4 -0.00113 -0.00084 0.00049

H4 moved by 0.00084 -0.01498 0.00003
H1 -0.00030 -0.00032 -0.00033
H2 -0.17175 -0.27675 0.15567
H3 0.00011 -0.00011 -0.00003
H4 0.17183 0.27856 -0.15435
H5 -0.00023 -0.00036 -0.00022
H6 0.00011 -0.00003 -0.00001
H7 -0.00016 0.00048 0.00049
H8 0.00028 0.00002 -0.00038
H9 -0.00030 0.00033 -0.00018
H10 0.00035 -0.00013 -0.00051
H11 0.00050 -0.00058 -0.00003
H12 0.00000 -0.00025 0.00000
H13 -0.00024 -0.00021 0.00042
H14 0.00011 -0.00008 -0.00014
H15 -0.00092 0.00001 -0.00029
H16 -0.00033 0.00065 0.00016
H17 0.00017 0.00088 -0.00009
H18 0.00102 -0.00064 0.00036
H19 -0.00032 -0.00026 0.00017
H20 -0.00024 0.00009 0.00010
H21 0.00019 -0.00025 -0.00052
H22 -0.00008 -0.00001 -0.00020
H23 0.00004 0.00018 -0.00035
H24 -0.00096 0.00054 0.00030
H25 0.00026 0.00067 0.00031
H26 0.00009 0.00020 -0.00020
H27 -0.00099 0.00036 0.00003
H28 0.00015 -0.00035 -0.00016
H29 0.00010 -0.00035 0.00016
H30 0.00154 0.00001 0.00057
H31 -0.00043 -0.00014 0.00041
H32 0.00041 -0.00029 -0.00011
H33 -0.00095 -0.00003 -0.00027
H34 -0.00027 0.00031 0.00054
H35 -0.00064 -0.00005 -0.00021
H36 0.00081 -0.00008 0.00025
Zn1 0.00021 -0.00069 0.00039
Zn2 -0.00015 0.00044 0.00067
Zn3 0.00051 0.00040 -0.00055
Zn4 -0.00024 0.00005 -0.00010
Zn5 -0.00028 -0.00018 0.00142
Zn6 -0.00128 -0.00060 0.00040
Zn7 0.00100 -0.00089 0.00062
Zn8 -0.00017 0.00030 -0.00028
Zn9 0.00052 0.00018 -0.00032
Zn10 -0.00114 0.00045 -0.00058
Zn11 -0.00038 0.00001 0.00071
Zn12 0.00003 -0.00065 -0.00026
Rb1 0.00077 -0.00051 -0.00091
Rb2 0.00058 -0.00060 0.00038
Rb3 -0.00067 0.00033 -0.00010
Rb4 0.00025 0.00009 -0.00066
Cs1 0.00046 -0.00012 0.00014
Cs2 0.00013 0.00037 -0.00020
Cs3 -0.00027 0.00007 -0.00039
Cs4 -0.00016 -0.00044 0.00067
Au1 0.00165 0.00109 -0.00204
Au2 -0.00085 -0.00082 0.00029
Au3 0.00168 0.00046 -0.00105
Au4 -0.00114 -0.00076 0.00039

H4 moved by -0.00199 -0.00056 0.01486
H1 -0.00014 0.00004 0.00050
H2 -0.13071 -0.19954 0.12554
H3 0.00020 -0.00014 -0.00010
H4 0.12925 0.19769 -0.13237
H5 0.00015 0.00037 0.00053
H6 -0.00001 0.00010 0.00005
H7 -0.00030 0.00013 0.00046
H8 0.00005 0.00035 0.00014
H9 -0.00037 0.00029 -0.00028
H10 0.00030 -0.00018 -0.00045
H11 0.00024 -0.00041 0.00019
H12 0.00056 0.00008 0.00028
H13 -0.00024 -0.00020 0.00039
H14 0.00028 -0.00006 0.00017
H15 -0.00096 0.00005 -0.00031
H16 -0.00019 0.00068 0.00022
H17 -0.00026 0.00038 0.00050
H18 0.00089 -0.00036 0.00038
H19 -0.00032 -0.00026 0.00019
H20 -0.00024 0.00009 0.00009
H21 0.00020 -0.00025 -0.00051
H22 -0.00007 -0.00001 -0.00019
H23 0.00005 0.00018 -0.00036
H24 -0.00095 0.00053 0.00029
H25 0.00024 0.00064 0.00042
H26 0.00011 0.00019 -0.00016
H27 -0.00097 0.00033 0.00010
H28 0.00014 -0.00040 -0.00004
H29 0.00010 -0.00036 0.00022
H30 0.00160 -0.00004 0.00064
H31 -0.00035 -0.00019 0.00064
H32 0.00041 -0.00031 -0.00005
H33 -0.00094 -0.00002 -0.00023
H34 -0.00020 0.00020 0.00090
H35 -0.00067 -0.00005 -0.00017
H36 0.00084 -0.00004 0.00030
Zn1 0.00034 -0.00050 0.00036
Zn2 0.00003 0.00063 0.00080
Zn3 0.00070 0.00020 -0.00082
Zn4 -0.00084 0.00038 -0.00017
Zn5 -0.00013 -0.00036 0.00120
Zn6 -0.00033 -0.00081 0.00032
Zn7 0.00097 -0.00073 0.00055
Zn8 -0.00016 0.00036 -0.00032
Zn9 0.00052 0.00010 -0.00041
Zn10 -0.00120 0.00062 -0.00061
Zn11 -0.00044 -0.00009 0.00057
Zn12 0.00007 -0.00063 -0.00030
Rb1 0.00225 0.00160 0.00284
Rb2 0.00086 -0.00067 0.00070
Rb3 -0.00068 0.00023 -0.00031
Rb4 -0.00088 0.00047 0.00025
Cs1 0.00045 -0.00011 0.00006
Cs2 0.00012 0.00036 -0.00042
Cs3 -0.00028 0.00005 -0.00027
Cs4 -0.00017 -0.00044 0.00047
Au1 0.00146 0.00100 -0.00200
Au2 -0.00061 -0.00086 0.00017
Au3 0.00167 0.00055 -0.00097
Au4 -0.00147 -0.00085 0.00043

H4 moved by 0.00199 0.00056 -0.01486
H1 -0.00023 -0.00014 -0.00058
H2 0.13436 0.20708 -0.11979
H3 0.00019 -0.00014 0.00000
H4 -0.13304 -0.20488 0.12642
H5 -0.00006 0.00002 0.00048
H6 0.00014 -0.00007 -0.00007
H7 0.00017 0.00082 0.00015
H8 0.00014 -0.00007 0.00004
H9 -0.00025 0.00028 -0.00010
H10 0.00003 -0.00030 -0.00043
H11 0.00032 -0.00028 -0.00015
H12 -0.00005 -0.00045 0.00010
H13 -0.00025 -0.00023 0.00042
H14 0.00003 -0.00022 -0.00017
H15 -0.00086 0.00000 -0.00007
H16 -0.00021 0.00061 -0.00001
H17 -0.00051 -0.00003 -0.00004
H18 0.00054 -0.00005 -0.00032
H19 -0.00032 -0.00028 0.00017
H20 -0.00024 0.00009 0.00011
H21 0.00018 -0.00025 -0.00053
H22 -0.00008 -0.00001 -0.00021
H23 0.00004 0.00019 -0.00034
H24 -0.00096 0.00054 0.00031
H25 0.00025 0.00066 0.00023
H26 0.00007 0.00025 -0.00023
H27 -0.00092 0.00026 -0.00006
H28 0.00016 -0.00028 -0.00025
H29 0.00012 -0.00036 0.00014
H30 0.00148 0.00006 0.00054
H31 -0.00030 -0.00014 0.00050
H32 0.00033 -0.00026 -0.00026
H33 -0.00095 0.00003 -0.00033
H34 -0.00035 0.00042 0.00016
H35 -0.00062 -0.00005 -0.00022
H36 0.00080 -0.00009 0.00025
Zn1 -0.00001 -0.00096 0.00055
Zn2 0.00016 0.00085 -0.00086
Zn3 0.00047 0.00055 -0.00085
Zn4 -0.00023 0.00064 -0.00010
Zn5 0.00001 -0.00038 0.00130
Zn6 0.00018 -0.00069 0.00039
Zn7 0.00094 -0.00072 0.00063
Zn8 -0.00006 0.00026 -0.00021
Zn9 0.00033 0.00013 -0.00032
Zn10 -0.00108 0.00026 -0.00059
Zn11 -0.00035 0.00006 0.00078
Zn12 -0.00003 -0.00068 -0.00024
Rb1 -0.00016 -0.00204 -0.00296
Rb2 -0.00043 0.00031 -0.00096
Rb3 -0.00074 0.00046 -0.00026
Rb4 0.00027 -0.00064 -0.00040
Cs1 0.00046 -0.00011 0.00014
Cs2 0.00013 0.00037 -0.00002
Cs3 -0.00027 0.00002 -0.00058
Cs4 -0.00015 -0.00044 0.00076
Au1 0.00123 0.00098 -0.00201
Au2 -0.00074 -0.00063 0.00052
Au3 0.00172 0.00044 -0.00103
Au4 -0.00080 -0.00075 0.00045

H5 moved by 0.01500 -0.00003 0.00000
H1 0.11036 0.15515 -0.13839
H2 -0.00052 -0.00075 0.00024
H3 0.00000 -0.00021 0.00011
H4 0.00057 0.00120 -0.00010
H5 -0.11455 -0.15554 0.13860
H6 0.00023 0.00012 -0.00017
H7 -0.00001 0.00059 0.00028
H8 0.00077 0.00053 -0.00035
H9 -0.00024 0.00025 -0.00025
H10 0.00010 -0.00051 -0.00028
H11 0.00049 -0.00032 0.00006
H12 0.00020 -0.00018 0.00021
H13 -0.00026 -0.00019 0.00039
H14 0.00013 -0.00009 0.00006
H15 -0.00012 -0.00017 0.00029
H16 -0.00021 0.00065 0.00010
H17 -0.00014 0.00039 -0.00057
H18 0.00065 -0.00023 0.00002
H19 -0.00032 -0.00027 0.00018
H20 -0.00024 0.00009 0.00010
H21 0.00019 -0.00026 -0.00052
H22 -0.00008 -0.00001 -0.00020
H23 0.00004 0.00018 -0.00035
H24 -0.00096 0.00054 0.00030
H25 0.00025 0.00063 0.00037
H26 0.00009 0.00022 -0.00018
H27 -0.00092 0.00029 0.00002
H28 0.00015 -0.00031 -0.00013
H29 0.00010 -0.00037 0.00020
H30 0.00150 0.00004 0.00062
H31 -0.00032 -0.00020 0.00070
H32 0.00036 -0.00029 -0.00015
H33 -0.00093 0.00001 -0.00028
H34 -0.00032 0.00037 0.00037
H35 -0.00060 -0.00006 -0.00013
H36 0.00083 -0.00009 0.00036
Zn1 0.00009 -0.00085 0.00041
Zn2 0.00053 0.00105 -0.00019
Zn3 -0.00010 0.00042 -0.00047
Zn4 -0.00034 0.00063 -0.00030
Zn5 0.00011 -0.00044 0.00108
Zn6 -0.00086 -0.00062 0.00032
Zn7 0.00092 -0.00068 0.00059
Zn8 -0.00008 0.00032 -0.00028
Zn9 0.00039 0.00009 -0.00041
Zn10 -0.00109 0.00035 -0.00062
Zn11 -0.00026 0.00006 0.00068
Zn12 -0.00004 -0.00068 -0.00030
Rb1 0.00103 -0.00025 -0.00008
Rb2 0.00008 -0.00066 0.00012
Rb3 -0.00069 0.00033 -0.00021
Rb4 0.00233 -0.00014 0.00014
Cs1 0.00047 -0.00010 0.00007
Cs2 0.00012 0.00037 -0.00025
Cs3 -0.00020 0.00003 -0.00017
Cs4 -0.00016 -0.00045 0.00054
Au1 0.00141 0.00095 -0.00201
Au2 -0.00069 -0.00071 0.00041
Au3 0.00169 0.00049 -0.00099
Au4 -0.00093 -0.00070 0.00041

H5 moved by -0.01500 0.00003 0.00000
H1 -0.11673 -0.15051 0.13415
H2 -0.00049 -0.00067 0.00027
H3 0.00039 -0.00006 -0.00021
H4 0.00033 0.00064 -0.00036
H5 0.12055 0.15119 -0.13345
H6 -0.00010 -0.00009 0.00015
H7 -0.00013 0.00036 0.00033
H8 -0.00056 -0.00025 0.00052
H9 -0.00038 0.00032 -0.00014
H10 0.00022 0.00003 -0.00060
H11 0.00007 -0.00036 -0.00004
H12 0.00031 -0.00020 0.00017
H13 -0.00023 -0.00025 0.00042
H14 0.00018 -0.00020 -0.00005
H15 -0.00170 0.00022 -0.00067
H16 -0.00020 0.00064 0.00011
H17 -0.00062 -0.00003 0.00104
H18 0.00077 -0.00018 0.00002
H19 -0.00032 -0.00027 0.00018
H20 -0.00024 0.00009 0.00010
H21 0.00019 -0.00025 -0.00052
H22 -0.00008 -0.00002 -0.00020
H23 0.00005 0.00019 -0.00035
H24 -0.00096 0.00053 0.00030
H25 0.00024 0.00067 0.00028
H26 0.00009 0.00023 -0.00021
H27 -0.00097 0.00030 0.00001
H28 0.00015 -0.00036 -0.00015
H29 0.00011 -0.00034 0.00016
H30 0.00159 -0.00002 0.00056
H31 -0.00033 -0.00012 0.00044
H32 0.00037 -0.00028 -0.00016
H33 -0.00096 0.00000 -0.00029
H34 -0.00022 0.00025 0.00068
H35 -0.00068 -0.00004 -0.00026
H36 0.00082 -0.00004 0.00020
Zn1 0.00025 -0.00061 0.00050
Zn2 -0.00035 0.00041 0.00011
Zn3 0.00128 0.00033 -0.00120
Zn4 -0.00073 0.00039 0.00003
Zn5 -0.00023 -0.00030 0.00143
Zn6 0.00074 -0.00089 0.00033
Zn7 0.00099 -0.00077 0.00059
Zn8 -0.00013 0.00030 -0.00025
Zn9 0.00046 0.00015 -0.00032
Zn10 -0.00119 0.00053 -0.00058
Zn11 -0.00053 -0.00009 0.00067
Zn12 0.00009 -0.00063 -0.00024
Rb1 0.00100 -0.00027 -0.00023
Rb2 0.00035 0.00035 -0.00039
Rb3 -0.00073 0.00036 -0.00036
Rb4 -0.00283 -0.00007 -0.00026
Cs1 0.00045 -0.00011 0.00013
Cs2 0.00013 0.00036 -0.00018
Cs3 -0.00035 0.00004 -0.00066
Cs4 -0.00017 -0.00044 0.00070
Au1 0.00127 0.00103 -0.00200
Au2 -0.00066 -0.00078 0.00029
Au3 0.00170 0.00050 -0.00102
Au4 -0.00134 -0.00090 0.00047

H5 moved by -0.00084 0.01498 -0.00003
H1 0.15275 0.21649 -0.19227
H2 -0.00054 -0.00072 0.00034
H3 -0.00002 0.00071 -0.00029
H4 0.00076 0.00146 0.00001
H5 -0.15272 -0.22159 0.19374
H6 -0.00003 0.00018 -0.00006
H7 0.00017 0.00058 0.00016
H8 0.00015 -0.00008 0.00012
H9 -0.00033 0.00035 -0.00034
H10 -0.00014 -0.00037 -0.00019
H11 0.00062 -0.00029 -0.00080
H12 0.00024 -0.00017 0.00023
H13 -0.00030 -0.00021 0.00043
H14 0.00093 0.00119 -0.00087
H15 -0.00090 -0.00011 -0.00012
H16 -0.00018 0.00062 0.00015
H17 -0.00046 0.00064 -0.00002
H18 0.00072 -0.00020 -0.00009
H19 -0.00032 -0.00027 0.00018
H20 -0.00024 0.00008 0.00010
H21 0.00019 -0.00026 -0.00052
H22 -0.00008 0.00000 -0.00020
H23 0.00005 0.00018 -0.00035
H24 -0.00096 0.00054 0.00030
H25 0.00024 0.00063 0.00033
H26 0.00008 0.00022 -0.00019
H27 -0.00094 0.00030 0.00002
H28 0.00017 -0.00029 -0.00014
H29 0.00012 -0.00039 0.00020
H30 0.00149 0.00009 0.00062
H31 -0.00031 -0.00015 0.00061
H32 0.00037 -0.00029 -0.00015
H33 -0.00095 0.00000 -0.00029
H34 -0.00037 0.00038 0.00028
H35 -0.00055 -0.00008 -0.00008
H36 0.00079 -0.00012 0.00032
Zn1 0.00030 -0.00114 0.00055
Zn2 -0.00068 0.00176 -0.00040
Zn3 0.00045 0.00059 -0.00079
Zn4 -0.00042 0.00068 -0.00041
Zn5 -0.00020 -0.00033 0.00169
Zn6 0.00003 -0.00126 0.00065
Zn7 0.00095 -0.00070 0.00058
Zn8 -0.00010 0.00032 -0.00028
Zn9 0.00046 0.00015 -0.00037
Zn10 -0.00108 0.00026 -0.00059
Zn11 -0.00032 0.00007 0.00074
Zn12 -0.00009 -0.00068 -0.00027
Rb1 0.00101 -0.00024 -0.00015
Rb2 0.00028 0.00126 -0.00069
Rb3 -0.00071 0.00033 -0.00029
Rb4 -0.00099 -0.00029 -0.00006
Cs1 0.00048 -0.00010 0.00018
Cs2 0.00013 0.00037 -0.00021
Cs3 -0.00032 0.00036 0.00074
Cs4 -0.00015 -0.00044 0.00057
Au1 0.00131 0.00106 -0.00204
Au2 -0.00071 -0.00078 0.00029
Au3 0.00163 0.00044 -0.00106
Au4 -0.00075 -0.00072 0.00045

H5 moved by 0.00084 -0.01498 0.00003
H1 -0.14212 -0.21471 0.17926
H2 -0.00047 -0.00070 0.00018
H3 0.00041 -0.00102 0.00020
H4 0.00014 0.00038 -0.00046
H5 0.14181 0.22008 -0.17978
H6 0.00017 -0.00018 0.00003
H7 -0.00031 0.00036 0.00046
H8 0.00005 0.00036 0.00006
H9 -0.00029 0.00022 -0.00004
H10 0.00047 -0.00011 -0.00069
H11 -0.00006 -0.00039 0.00085
H12 0.00027 -0.00021 0.00015
H13 -0.00019 -0.00023 0.00038
H14 -0.00062 -0.00146 0.00088
H15 -0.00091 0.00016 -0.00026
H16 -0.00022 0.00067 0.00005
H17 -0.00030 -0.00028 0.00049
H18 0.00070 -0.00022 0.00014
H19 -0.00032 -0.00027 0.00018
H20 -0.00024 0.00010 0.00010
H21 0.00019 -0.00024 -0.00052
H22 -0.00008 -0.00002 -0.00020
H23 0.00005 0.00018 -0.00035
H24 -0.00096 0.00053 0.00030
H25 0.00025 0.00067 0.00031
H26 0.00009 0.00022 -0.00020
H27 -0.00095 0.00029 0.00002
H28 0.00013 -0.00038 -0.00014
H29 0.00009 -0.00033 0.00016
H30 0.00160 -0.00007 0.00056
H31 -0.00033 -0.00017 0.00052
H32 0.00036 -0.00028 -0.00016
H33 -0.00094 0.00002 -0.00028
H34 -0.00017 0.00024 0.00077
H35 -0.00073 -0.00002 -0.00031
H36 0.00085 -0.00001 0.00023
Zn1 0.00004 -0.00031 0.00035
Zn2 0.00086 -0.00029 0.00032
Zn3 0.00072 0.00017 -0.00087
Zn4 -0.00064 0.00034 0.00014
Zn5 0.00008 -0.00041 0.00081
Zn6 -0.00016 -0.00025 0.00000
Zn7 0.00096 -0.00075 0.00061
Zn8 -0.00012 0.00030 -0.00026
Zn9 0.00038 0.00009 -0.00037
Zn10 -0.00119 0.00062 -0.00061
Zn11 -0.00047 -0.00010 0.00061
Zn12 0.00013 -0.00062 -0.00027
Rb1 0.00102 -0.00029 -0.00016
Rb2 0.00011 -0.00156 0.00041
Rb3 -0.00070 0.00035 -0.00028
Rb4 0.00041 0.00012 -0.00010
Cs1 0.00044 -0.00011 0.00002
Cs2 0.00012 0.00036 -0.00022
Cs3 -0.00023 -0.00029 -0.00161
Cs4 -0.00017 -0.00045 0.00066
Au1 0.00138 0.00092 -0.00197
Au2 -0.00064 -0.00071 0.00041
Au3 0.00176 0.00055 -0.00094
Au4 -0.00152 -0.00088 0.00044

H5 moved by -0.00199 -0.00056 0.01486
H1 -0.15131 -0.21171 0.19693
H2 -0.00051 -0.00058 0.00086
H3 0.00038 -0.00040 -0.00033
H4 0.00082 0.00159 -0.00015
H5 0.15151 0.21356 -0.19988
H6 -0.00002 -0.00005 0.00030
H7 -0.00020 0.00040 0.00030
H8 0.00006 0.00005 -0.00012
H9 -0.00051 0.00007 -0.00031
H10 0.00044 0.00009 -0.00022
H11 0.00029 -0.00048 0.00043
H12 0.00036 -0.00011 0.00031
H13 -0.00025 -0.00022 0.00023
H14 -0.00029 -0.00083 -0.00003
H15 -0.00089 0.00007 -0.00032
H16 -0.00023 0.00065 0.00016
H17 -0.00045 0.00002 0.00047
H18 0.00085 -0.00029 0.00010
H19 -0.00032 -0.00027 0.00017
H20 -0.00024 0.00010 0.00011
H21 0.00018 -0.00024 -0.00052
H22 -0.00008 -0.00002 -0.00020
H23 0.00004 0.00018 -0.00034
H24 -0.00096 0.00053 0.00031
H25 0.00025 0.00068 0.00023
H26 0.00009 0.00022 -0.00025
H27 -0.00099 0.00035 -0.00002
H28 0.00016 -0.00036 -0.00025
H29 0.00011 -0.00033 0.00007
H30 0.00153 -0.00001 0.00053
H31 -0.00045 -0.00009 0.00035
H32 0.00039 -0.00028 -0.00019
H33 -0.00097 -0.00002 -0.00032
H34 -0.00022 0.00027 0.00053
H35 -0.00062 -0.00006 -0.00025
H36 0.00081 -0.00005 0.00020
Zn1 0.00033 -0.00057 0.00052
Zn2 0.00012 -0.00003 0.00040
Zn3 0.00074 0.00028 -0.00076
Zn4 -0.00067 0.00027 -0.00013
Zn5 -0.00018 -0.00015 0.00141
Zn6 -0.00080 -0.00124 0.00062
Zn7 0.00100 -0.00087 0.00063
Zn8 -0.00015 0.00029 -0.00021
Zn9 0.00046 0.00020 -0.00025
Zn10 -0.00111 0.00051 -0.00050
Zn11 -0.00042 -0.00006 0.00071
Zn12 -0.00001 -0.00066 -0.00018
Rb1 0.00101 -0.00027 -0.00034
Rb2 0.00054 -0.00049 -0.00019
Rb3 -0.00068 0.00033 -0.00020
Rb4 -0.00022 0.00012 -0.00062
Cs1 0.00043 -0.00012 0.00019
Cs2 0.00014 0.00036 -0.00006
Cs3 -0.00050 0.00017 0.00164
Cs4 -0.00015 -0.00044 0.00081
Au1 0.00167 0.00106 -0.00201
Au2 -0.00067 -0.00080 0.00025
Au3 0.00171 0.00049 -0.00097
Au4 -0.00139 -0.00082 0.00039

H5 moved by 0.00199 0.00056 -0.01486
H1 0.16104 0.22796 -0.19871
H2 -0.00050 -0.00083 -0.00034
H3 0.00001 0.00012 0.00022
H4 0.00009 0.00026 -0.00031
H5 -0.16153 -0.22951 0.20273
H6 0.00015 0.00008 -0.00031
H7 0.00007 0.00054 0.00031
H8 0.00015 0.00023 0.00029
H9 -0.00011 0.00050 -0.00008
H10 -0.00011 -0.00057 -0.00063
H11 0.00028 -0.00021 -0.00037
H12 0.00015 -0.00026 0.00008
H13 -0.00024 -0.00022 0.00056
H14 0.00061 0.00057 0.00004
H15 -0.00092 -0.00002 -0.00007
H16 -0.00018 0.00064 0.00006
H17 -0.00032 0.00035 -0.00001
H18 0.00058 -0.00013 -0.00005
H19 -0.00032 -0.00027 0.00019
H20 -0.00024 0.00009 0.00009
H21 0.00019 -0.00026 -0.00051
H22 -0.00007 0.00000 -0.00020
H23 0.00005 0.00019 -0.00036
H24 -0.00096 0.00054 0.00029
H25 0.00024 0.00062 0.00041
H26 0.00008 0.00022 -0.00014
H27 -0.00090 0.00025 0.00006
H28 0.00014 -0.00032 -0.00004
H29 0.00010 -0.00038 0.00027
H30 0.00155 0.00003 0.00065
H31 -0.00021 -0.00023 0.00077
H32 0.00034 -0.00029 -0.00012
H33 -0.00093 0.00003 -0.00025
H34 -0.00033 0.00035 0.00052
H35 -0.00066 -0.00005 -0.00014
H36 0.00083 -0.00008 0.00035
Zn1 0.00001 -0.00089 0.00039
Zn2 0.00005 0.00149 -0.00047
Zn3 0.00044 0.00048 -0.00089
Zn4 -0.00039 0.00074 -0.00015
Zn5 0.00006 -0.00058 0.00110
Zn6 0.00063 -0.00027 0.00001
Zn7 0.00092 -0.00059 0.00056
Zn8 -0.00007 0.00032 -0.00032
Zn9 0.00038 0.00004 -0.00048
Zn10 -0.00117 0.00037 -0.00070
Zn11 -0.00037 0.00003 0.00065
Zn12 0.00006 -0.00065 -0.00036
Rb1 0.00103 -0.00026 0.00002
Rb2 -0.00009 0.00010 -0.00011
Rb3 -0.00073 0.00035 -0.00037
Rb4 -0.00040 -0.00029 0.00042
Cs1 0.00048 -0.00009 0.00002
Cs2 0.00011 0.00037 -0.00036
Cs3 -0.00005 -0.00012 -0.00255
Cs4 -0.00017 -0.00045 0.00044
Au1 0.00105 0.00093 -0.00200
Au2 -0.00068 -0.00069 0.00044
Au3 0.00167 0.00049 -0.00103
Au4 -0.00088 -0.00078 0.00049

H6 moved by 0.01500 -0.00003 0.00000
H1 -0.00029 0.00012 0.00001
H2 -0.00061 -0.00067 0.00033
H3 0.19113 -0.14523 -0.18398
H4 0.00055 0.00088 -0.00029
H5 0.00021 0.00010 0.00043
H6 -0.19572 0.14384 0.18437
H7 0.00006 0.00056 0.00059
H8 0.00017 0.00032 0.00005
H9 -0.00038 0.00036 0.00028
H10 0.00114 -0.00064 -0.00139
H11 0.00031 -0.00041 0.00009
H12 0.00053 -0.00023 0.00011
H13 -0.00030 -0.00032 0.00056
H14 0.00069 -0.00048 -0.00036
H15 -0.00097 0.00004 -0.00027
H16 -0.00017 0.00066 0.00013
H17 -0.00058 0.00050 0.00071
H18 0.00075 -0.00020 0.00011
H19 -0.00032 -0.00027 0.00018
H20 -0.00024 0.00009 0.00010
H21 0.00019 -0.00025 -0.00052
H22 -0.00007 -0.00001 -0.00020
H23 0.00005 0.00018 -0.00035
H24 -0.00096 0.00054 0.00030
H25 0.00025 0.00068 0.00035
H26 0.00009 0.00021 -0.00017
H27 -0.00096 0.00030 0.00005
H28 0.00014 -0.00036 -0.00010
H29 0.00009 -0.00036 0.00023
H30 0.00158 0.00000 0.00060
H31 -0.00037 -0.00011 0.00043
H32 0.00036 -0.00028 -0.00013
H33 -0.00096 0.00001 -0.00025
H34 -0.00029 0.00026 0.00071
H35 -0.00067 -0.00005 -0.00022
H36 0.00086 -0.00005 0.00026
Zn1 0.00088 -0.00025 -0.00039
Zn2 -0.00048 -0.00041 -0.00087
Zn3 0.00077 0.00034 -0.00074
Zn4 -0.00092 0.00020 0.00032
Zn5 -0.00017 -0.00033 0.00111
Zn6 0.00086 -0.00073 -0.00001
Zn7 0.00098 -0.00081 0.00056
Zn8 -0.00012 0.00031 -0.00030
Zn9 0.00043 0.00011 -0.00037
Zn10 -0.00119 0.00051 -0.00064
Zn11 -0.00045 0.00000 0.00065
Zn12 0.00010 -0.00066 -0.00029
Rb1 0.00097 -0.00023 -0.00033
Rb2 0.00188 0.00057 -0.00043
Rb3 -0.00072 0.00034 -0.00041
Rb4 0.00030 0.00172 0.00081
Cs1 0.00050 -0.00009 0.00020
Cs2 0.00012 0.00036 -0.00028
Cs3 -0.00013 -0.00020 0.00017
Cs4 -0.00017 -0.00044 0.00059
Au1 0.00143 0.00089 -0.00207
Au2 -0.00062 -0.00073 0.00036
Au3 0.00159 0.00049 -0.00099
Au4 -0.00112 -0.00067 0.00057

H6 moved by -0.01500 0.00003 0.00000
H1 -0.00008 -0.00021 -0.00007
H2 -0.00041 -0.00075 0.00018
H3 -0.19051 0.15473 0.19610
H4 0.00035 0.00096 -0.00017
H5 -0.00011 0.00028 0.00056
H6 0.19561 -0.15364 -0.19666
H7 -0.00022 0.00041 0.00005
H8 0.00003 -0.00003 0.00013
H9 -0.00024 0.00021 -0.00065
H10 -0.00083 0.00015 0.00052
H11 0.00026 -0.00027 -0.00006
H12 -0.00001 -0.00015 0.00026
H13 -0.00018 -0.00012 0.00025
H14 -0.00037 0.00018 0.00035
H15 -0.00085 0.00002 -0.00012
H16 -0.00023 0.00062 0.00008
H17 -0.00019 -0.00013 -0.00025
H18 0.00067 -0.00021 -0.00006
H19 -0.00032 -0.00027 0.00017
H20 -0.00024 0.00009 0.00010
H21 0.00019 -0.00025 -0.00052
H22 -0.00008 -0.00001 -0.00020
H23 0.00004 0.00018 -0.00035
H24 -0.00096 0.00054 0.00030
H25 0.00025 0.00063 0.00030
H26 0.00009 0.00023 -0.00021
H27 -0.00092 0.00029 -0.00001
H28 0.00016 -0.00031 -0.00018
H29 0.00012 -0.00036 0.00013
H30 0.00151 0.00002 0.00058
H31 -0.00027 -0.00021 0.00071
H32 0.00037 -0.00029 -0.00018
H33 -0.00094 0.00001 -0.00032
H34 -0.00026 0.00036 0.00034
H35 -0.00061 -0.00005 -0.00017
H36 0.00079 -0.00008 0.00030
Zn1 -0.00053 -0.00119 0.00125
Zn2 0.00061 0.00187 0.00076
Zn3 0.00041 0.00042 -0.00093
Zn4 -0.00014 0.00083 -0.00060
Zn5 0.00005 -0.00041 0.00139
Zn6 -0.00100 -0.00080 0.00070
Zn7 0.00094 -0.00064 0.00063
Zn8 -0.00010 0.00031 -0.00024
Zn9 0.00041 0.00012 -0.00036
Zn10 -0.00109 0.00037 -0.00057
Zn11 -0.00034 -0.00003 0.00070
Zn12 -0.00005 -0.00064 -0.00026
Rb1 0.00106 -0.00029 0.00002
Rb2 -0.00145 -0.00097 0.00017
Rb3 -0.00070 0.00034 -0.00017
Rb4 -0.00086 -0.00181 -0.00094
Cs1 0.00042 -0.00012 0.00000
Cs2 0.00013 0.00037 -0.00016
Cs3 -0.00041 0.00027 -0.00099
Cs4 -0.00015 -0.00045 0.00064
Au1 0.00126 0.00108 -0.00194
Au2 -0.00073 -0.00076 0.00034
Au3 0.00179 0.00049 -0.00101
Au4 -0.00114 -0.00092 0.00032

H6 moved by -0.00084 0.01498 -0.00003
H1 -0.00031 -0.00006 0.00009
H2 -0.00047 -0.00066 0.00012
H3 -0.16273 0.13497 0.16568
H4 0.00042 0.00096 -0.00014
H5 0.00014 0.00039 0.00046
H6 0.16221 -0.13872 -0.16777
H7 -0.00008 0.00105 0.00044
H8 0.00035 0.00005 0.00011
H9 0.00002 0.00041 -0.00003
H10 0.00005 -0.00052 -0.00042
H11 0.00022 -0.00033 0.00000
H12 0.00013 -0.00019 0.00007
H13 -0.00035 -0.00017 0.00054
H14 0.00029 -0.00026 -0.00029
H15 -0.00089 -0.00006 -0.00019
H16 -0.00020 0.00064 0.00002
H17 -0.00052 0.00029 0.00068
H18 0.00068 -0.00016 0.00000
H19 -0.00032 -0.00028 0.00018
H20 -0.00024 0.00009 0.00011
H21 0.00019 -0.00025 -0.00052
H22 -0.00008 -0.00001 -0.00021
H23 0.00005 0.00019 -0.00035
H24 -0.00096 0.00054 0.00031
H25 0.00025 0.00063 0.00029
H26 0.00009 0.00024 -0.00024
H27 -0.00093 0.00027 -0.00001
H28 0.00015 -0.00030 -0.00016
H29 0.00011 -0.00038 0.00017
H30 0.00152 0.00005 0.00058
H31 -0.00026 -0.00019 0.00062
H32 0.00037 -0.00028 -0.00018
H33 -0.00095 0.00001 -0.00030
H34 -0.00034 0.00036 0.00038
H35 -0.00063 -0.00006 -0.00018
H36 0.00081 -0.00009 0.00026
Zn1 -0.00029 -0.00113 0.00082
Zn2 -0.00109 0.00109 0.00037
Zn3 0.00056 0.00060 -0.00075
Zn4 -0.00038 0.00063 -0.00008
Zn5 -0.00007 -0.00050 0.00126
Zn6 0.00000 -0.00021 0.00097
Zn7 0.00097 -0.00065 0.00065
Zn8 -0.00012 0.00030 -0.00022
Zn9 0.00043 0.00010 -0.00037
Zn10 -0.00113 0.00030 -0.00061
Zn11 -0.00039 0.00006 0.00075
Zn12 0.00002 -0.00064 -0.00029
Rb1 0.00106 -0.00036 0.00000
Rb2 0.00140 0.00029 -0.00075
Rb3 -0.00071 0.00038 -0.00027
Rb4 0.00055 0.00155 0.00079
Cs1 0.00048 -0.00015 0.00020
Cs2 0.00013 0.00037 -0.00014
Cs3 -0.00040 0.00037 -0.00076
Cs4 -0.00016 -0.00045 0.00065
Au1 0.00110 0.00096 -0.00199
Au2 -0.00068 -0.00075 0.00039
Au3 0.00173 0.00047 -0.00112
Au4 -0.00082 -0.00079 0.00039

H6 moved by 0.00084 -0.01498 0.00003
H1 -0.00006 -0.00003 -0.00015
H2 -0.00054 -0.00077 0.00040
H3 0.15628 -0.13982 -0.15824
H4 0.00048 0.00087 -0.00032
H5 -0.00004 0.00000 0.00054
H6 -0.15522 0.14335 0.16014
H7 -0.00005 -0.00013 0.00016
H8 -0.00016 0.00023 0.00007
H9 -0.00065 0.00016 -0.00035
H10 0.00028 0.00004 -0.00046
H11 0.00035 -0.00035 0.00003
H12 0.00038 -0.00018 0.00031
H13 -0.00015 -0.00027 0.00027
H14 0.00001 -0.00002 0.00032
H15 -0.00093 0.00012 -0.00019
H16 -0.00020 0.00065 0.00019
H17 -0.00024 0.00009 -0.00022
H18 0.00075 -0.00025 0.00005
H19 -0.00032 -0.00027 0.00018
H20 -0.00023 0.00010 0.00009
H21 0.00019 -0.00025 -0.00051
H22 -0.00008 -0.00001 -0.00019
H23 0.00005 0.00018 -0.00035
H24 -0.00095 0.00053 0.00029
H25 0.00025 0.00067 0.00036
H26 0.00009 0.00021 -0.00015
H27 -0.00095 0.00032 0.00004
H28 0.00015 -0.00037 -0.00012
H29 0.00010 -0.00034 0.00018
H30 0.00157 -0.00003 0.00061
H31 -0.00039 -0.00014 0.00052
H32 0.00036 -0.00029 -0.00013
H33 -0.00095 0.00000 -0.00027
H34 -0.00021 0.00026 0.00067
H35 -0.00066 -0.00005 -0.00021
H36 0.00084 -0.00004 0.00029
Zn1 0.00064 -0.00033 0.00008
Zn2 0.00130 0.00042 -0.00043
Zn3 0.00061 0.00016 -0.00092
Zn4 -0.00069 0.00039 -0.00019
Zn5 -0.00005 -0.00023 0.00124
Zn6 -0.00015 -0.00132 -0.00027
Zn7 0.00094 -0.00080 0.00053
Zn8 -0.00010 0.00032 -0.00032
Zn9 0.00041 0.00014 -0.00037
Zn10 -0.00115 0.00058 -0.00059
Zn11 -0.00040 -0.00009 0.00060
Zn12 0.00003 -0.00067 -0.00026
Rb1 0.00097 -0.00017 -0.00031
Rb2 -0.00105 -0.00070 0.00049
Rb3 -0.00071 0.00030 -0.00031
Rb4 -0.00111 -0.00170 -0.00092
Cs1 0.00044 -0.00006 0.00000
Cs2 0.00012 0.00036 -0.00029
Cs3 -0.00015 -0.00030 -0.00008
Cs4 -0.00016 -0.00044 0.00058
Au1 0.00159 0.00102 -0.00201
Au2 -0.00066 -0.00074 0.00031
Au3 0.00166 0.00052 -0.00088
Au4 -0.00146 -0.00080 0.00049

H6 moved by -0.00199 -0.00056 0.01486
H1 0.00005 -0.00020 -0.00027
H2 -0.00039 -0.00096 0.00031
H3 -0.21413 0.17209 0.21268
H4 0.00038 0.00092 -0.00018
H5 -0.00014 0.00015 0.00079
H6 0.21600 -0.17410 -0.21587
H7 -0.00040 0.00069 0.00077
H8 0.00027 0.00002 0.00017
H9 0.00070 0.00055 0.00048
H10 -0.00051 0.00002 -0.00012
H11 0.00011 -0.00022 -0.00004
H12 0.00012 -0.00019 0.00013
H13 -0.00012 -0.00022 0.00040
H14 0.00026 -0.00030 0.00028
H15 -0.00085 -0.00004 -0.00016
H16 -0.00022 0.00064 0.00004
H17 -0.00062 0.00072 0.00052
H18 0.00064 -0.00011 -0.00004
H19 -0.00032 -0.00027 0.00018
H20 -0.00024 0.00009 0.00010
H21 0.00019 -0.00026 -0.00052
H22 -0.00007 -0.00001 -0.00020
H23 0.00005 0.00019 -0.00035
H24 -0.00096 0.00054 0.00030
H25 0.00024 0.00063 0.00033
H26 0.00008 0.00022 -0.00018
H27 -0.00092 0.00026 0.00003
H28 0.00015 -0.00033 -0.00012
H29 0.00011 -0.00035 0.00020
H30 0.00155 0.00001 0.00062
H31 -0.00024 -0.00023 0.00068
H32 0.00036 -0.00028 -0.00015
H33 -0.00094 0.00002 -0.00027
H34 -0.00031 0.00029 0.00055
H35 -0.00063 -0.00006 -0.00016
H36 0.00081 -0.00008 0.00030
Zn1 -0.00051 -0.00072 0.00053
Zn2 -0.00067 0.00120 0.00021
Zn3 0.00051 0.00044 -0.00082
Zn4 -0.00028 0.00074 -0.00035
Zn5 -0.00006 -0.00047 0.00130
Zn6 -0.00019 -0.00028 0.00108
Zn7 0.00094 -0.00063 0.00059
Zn8 -0.00010 0.00031 -0.00028
Zn9 0.00041 0.00008 -0.00041
Zn10 -0.00112 0.00045 -0.00063
Zn11 -0.00040 -0.00002 0.00067
Zn12 0.00000 -0.00065 -0.00030
Rb1 0.00102 -0.00028 -0.00002
Rb2 -0.00036 -0.00051 -0.00002
Rb3 -0.00073 0.00037 -0.00031
Rb4 -0.00009 0.00011 0.00032
Cs1 0.00048 -0.00012 0.00014
Cs2 0.00012 0.00037 -0.00026
Cs3 -0.00021 0.00012 -0.00099
Cs4 -0.00016 -0.00044 0.00055
Au1 0.00110 0.00109 -0.00198
Au2 -0.00070 -0.00073 0.00039
Au3 0.00186 0.00052 -0.00107
Au4 -0.00091 -0.00079 0.00046

H6 moved by 0.00199 0.00056 -0.01486
H1 -0.00042 0.00011 0.00021
H2 -0.00062 -0.00046 0.00020
H3 0.20037 -0.15892 -0.21020
H4 0.00052 0.00092 -0.00028
H5 0.00024 0.00024 0.00020
H6 -0.20174 0.16065 0.21334
H7 0.00028 0.00024 -0.00017
H8 -0.00008 0.00026 0.00001
H9 -0.00133 0.00003 -0.00087
H10 0.00084 -0.00050 -0.00075
H11 0.00046 -0.00046 0.00007
H12 0.00038 -0.00018 0.00025
H13 -0.00037 -0.00022 0.00040
H14 0.00005 0.00002 -0.00029
H15 -0.00097 0.00010 -0.00023
H16 -0.00018 0.00064 0.00017
H17 -0.00015 -0.00034 -0.00006
H18 0.00078 -0.00030 0.00009
H19 -0.00032 -0.00027 0.00018
H20 -0.00024 0.00010 0.00010
H21 0.00019 -0.00025 -0.00052
H22 -0.00008 -0.00002 -0.00020
H23 0.00005 0.00018 -0.00035
H24 -0.00096 0.00053 0.00030
H25 0.00025 0.00067 0.00031
H26 0.00009 0.00022 -0.00020
H27 -0.00097 0.00033 0.00001
H28 0.00015 -0.00034 -0.00016
H29 0.00011 -0.00036 0.00016
H30 0.00154 0.00001 0.00056
H31 -0.00041 -0.00009 0.00046
H32 0.00037 -0.00029 -0.00016
H33 -0.00095 -0.00001 -0.00029
H34 -0.00023 0.00033 0.00050
H35 -0.00065 -0.00005 -0.00023
H36 0.00083 -0.00005 0.00025
Zn1 0.00085 -0.00075 0.00038
Zn2 0.00086 0.00030 -0.00028
Zn3 0.00066 0.00032 -0.00085
Zn4 -0.00078 0.00028 0.00008
Zn5 -0.00006 -0.00027 0.00120
Zn6 0.00005 -0.00125 -0.00039
Zn7 0.00097 -0.00082 0.00059
Zn8 -0.00012 0.00031 -0.00026
Zn9 0.00043 0.00016 -0.00032
Zn10 -0.00116 0.00043 -0.00058
Zn11 -0.00039 -0.00001 0.00068
Zn12 0.00005 -0.00066 -0.00024
Rb1 0.00101 -0.00025 -0.00028
Rb2 0.00081 0.00017 -0.00027
Rb3 -0.00069 0.00031 -0.00026
Rb4 -0.00052 -0.00030 -0.00050
Cs1 0.00044 -0.00009 0.00006
Cs2 0.00013 0.00036 -0.00017
Cs3 -0.00035 -0.00004 0.00015
Cs4 -0.00016 -0.00045 0.00068
Au1 0.00159 0.00089 -0.00202
Au2 -0.00065 -0.00076 0.00030
Au3 0.00153 0.00047 -0.00093
Au4 -0.00136 -0.00081 0.00043

H7 moved by 0.01500 -0.00003 0.00000
H1 -0.00021 -0.00035 0.00018
H2 -0.00051 -0.00090 0.00059
H3 0.00141 -0.00075 -0.00007
H4 0.00054 0.00102 -0.00045
H5 0.00011 0.00043 0.00038
H6 0.00021 0.00001 -0.00034
H7 -0.04058 -0.02110 0.01188
H8 -0.00006 0.00003 0.00073
H9 0.00605 0.00328 -0.00695
H10 0.00056 0.00008 -0.00020
H11 0.00033 -0.00036 0.00004
H12 0.00007 -0.00018 0.00019
H13 -0.00034 -0.00034 0.00027
H14 0.00435 0.00458 0.00516
H15 -0.00060 0.00013 -0.00012
H16 -0.00020 0.00061 0.00015
H17 -0.00031 0.00017 0.00012
H18 0.00065 -0.00020 -0.00002
H19 -0.00032 -0.00027 0.00017
H20 -0.00024 0.00011 0.00010
H21 0.00018 -0.00025 -0.00052
H22 -0.00008 -0.00002 -0.00020
H23 0.00004 0.00018 -0.00034
H24 -0.00096 0.00054 0.00030
H25 0.00025 0.00065 0.00030
H26 0.00009 0.00023 -0.00020
H27 -0.00094 0.00030 0.00000
H28 0.00020 -0.00017 -0.00031
H29 0.00012 -0.00019 0.00037
H30 0.00136 0.00004 0.00052
H31 -0.00034 -0.00017 0.00060
H32 0.00036 -0.00029 -0.00018
H33 -0.00094 0.00001 -0.00031
H34 -0.00036 0.00068 0.00042
H35 -0.00066 -0.00001 -0.00025
H36 0.00082 -0.00005 0.00021
Zn1 0.01587 0.00892 -0.01236
Zn2 0.01042 0.00721 0.00288
Zn3 0.00132 -0.00019 -0.00158
Zn4 -0.00040 0.00043 -0.00035
Zn5 0.00004 -0.00033 0.00127
Zn6 -0.00042 -0.00098 0.00019
Zn7 0.00094 -0.00073 0.00061
Zn8 -0.00009 0.00032 -0.00025
Zn9 0.00040 0.00013 -0.00034
Zn10 -0.00118 0.00059 -0.00093
Zn11 -0.00068 -0.00033 0.00065
Zn12 -0.00014 -0.00085 -0.00022
Rb1 0.00104 -0.00025 0.00003
Rb2 0.00076 0.00027 -0.00035
Rb3 -0.00070 0.00034 -0.00022
Rb4 0.00053 -0.00031 -0.00018
Cs1 0.00042 0.00026 -0.00005
Cs2 0.00011 0.00041 -0.00012
Cs3 -0.00039 -0.00044 -0.00064
Cs4 -0.00018 -0.00046 0.00068
Au1 0.00142 0.00105 -0.00196
Au2 -0.00069 -0.00076 0.00028
Au3 0.00279 -0.00039 0.00004
Au4 -0.00123 -0.00133 0.00067

H7 moved by -0.01500 0.00003 0.00000
H1 -0.00015 0.00027 -0.00025
H2 -0.00051 -0.00052 -0.00008
H3 -0.00106 0.00049 -0.00001
H4 0.00036 0.00082 -0.00001
H5 -0.00001 -0.00005 0.00062
H6 -0.00008 0.00003 0.00032
H7 0.04026 0.02194 -0.01026
H8 0.00025 0.00029 -0.00054
H9 -0.00654 -0.00264 0.00647
H10 -0.00023 -0.00055 -0.00067
H11 0.00024 -0.00033 -0.00001
H12 0.00044 -0.00019 0.00019
H13 -0.00015 -0.00012 0.00056
H14 -0.00414 -0.00495 -0.00522
H15 -0.00122 -0.00008 -0.00027
H16 -0.00020 0.00067 0.00006
H17 -0.00045 0.00020 0.00033
H18 0.00077 -0.00021 0.00007
H19 -0.00032 -0.00027 0.00019
H20 -0.00024 0.00008 0.00009
H21 0.00020 -0.00026 -0.00052
H22 -0.00008 0.00000 -0.00020
H23 0.00005 0.00019 -0.00035
H24 -0.00096 0.00054 0.00030
H25 0.00024 0.00065 0.00035
H26 0.00009 0.00021 -0.00018
H27 -0.00094 0.00029 0.00004
H28 0.00010 -0.00050 0.00003
H29 0.00009 -0.00052 -0.00001
H30 0.00173 -0.00002 0.00066
H31 -0.00031 -0.00015 0.00054
H32 0.00037 -0.00028 -0.00013
H33 -0.00095 0.00001 -0.00026
H34 -0.00019 -0.00006 0.00066
H35 -0.00062 -0.00009 -0.00014
H36 0.00082 -0.00008 0.00034
Zn1 -0.01549 -0.00997 0.01252
Zn2 -0.01019 -0.00601 -0.00325
Zn3 -0.00014 0.00096 -0.00007
Zn4 -0.00066 0.00059 0.00007
Zn5 -0.00016 -0.00040 0.00123
Zn6 0.00026 -0.00054 0.00051
Zn7 0.00098 -0.00072 0.00057
Zn8 -0.00012 0.00030 -0.00029
Zn9 0.00044 0.00011 -0.00039
Zn10 -0.00110 0.00030 -0.00028
Zn11 -0.00012 0.00030 0.00070
Zn12 0.00019 -0.00046 -0.00032
Rb1 0.00099 -0.00028 -0.00034
Rb2 -0.00021 -0.00067 0.00009
Rb3 -0.00072 0.00035 -0.00036
Rb4 -0.00114 0.00013 0.00002
Cs1 0.00050 -0.00047 0.00026
Cs2 0.00014 0.00032 -0.00032
Cs3 -0.00015 0.00052 -0.00019
Cs4 -0.00015 -0.00043 0.00054
Au1 0.00127 0.00093 -0.00205
Au2 -0.00066 -0.00073 0.00041
Au3 0.00061 0.00137 -0.00203
Au4 -0.00104 -0.00026 0.00024

H7 moved by -0.00084 0.01498 -0.00003
H1 -0.00035 -0.00019 0.00010
H2 -0.00069 -0.00059 0.00060
H3 -0.00064 -0.00031 0.00006
H4 0.00061 0.00092 -0.00054
H5 0.00016 0.00030 0.00045
H6 0.00014 0.00061 0.00026
H7 -0.01917 -0.04671 -0.00109
H8 -0.00012 0.00682 0.00595
H9 0.00106 0.00024 -0.00381
H10 0.00042 0.00003 0.00004
H11 0.00030 -0.00020 -0.00007
H12 0.00022 -0.00026 0.00040
H13 0.00037 0.00284 -0.00556
H14 0.00055 0.00138 0.00317
H15 -0.00106 0.00025 0.00011
H16 -0.00017 0.00062 0.00003
H17 -0.00040 0.00035 0.00027
H18 0.00067 -0.00011 0.00002
H19 -0.00030 -0.00026 0.00013
H20 -0.00021 0.00014 0.00008
H21 0.00017 -0.00021 -0.00052
H22 -0.00011 -0.00006 -0.00019
H23 0.00004 0.00018 -0.00032
H24 -0.00095 0.00049 0.00031
H25 0.00024 0.00063 0.00034
H26 0.00009 0.00023 -0.00017
H27 -0.00094 0.00027 0.00001
H28 0.00035 -0.00011 -0.00085
H29 0.00002 0.00019 -0.00001
H30 0.00146 -0.00027 0.00059
H31 -0.00032 -0.00019 0.00069
H32 0.00035 -0.00028 -0.00015
H33 -0.00094 0.00002 -0.00027
H34 -0.00051 -0.00034 0.00160
H35 -0.00064 -0.00003 -0.00025
H36 0.00075 0.00036 0.00027
Zn1 0.00728 0.01253 -0.00632
Zn2 0.00795 0.01903 0.00705
Zn3 0.00300 0.00066 -0.00265
Zn4 -0.00054 0.00075 -0.00038
Zn5 -0.00003 -0.00041 0.00134
Zn6 -0.00021 -0.00114 0.00016
Zn7 0.00096 -0.00063 0.00055
Zn8 -0.00010 0.00030 -0.00027
Zn9 0.00040 0.00009 -0.00039
Zn10 -0.00146 0.00200 -0.00072
Zn11 -0.00067 -0.00122 -0.00003
Zn12 -0.00058 -0.00087 -0.00035
Rb1 0.00103 -0.00021 0.00004
Rb2 -0.00059 0.00143 0.00001
Rb3 -0.00070 0.00032 -0.00031
Rb4 0.00010 -0.00200 -0.00080
Cs1 0.00028 0.00020 -0.00016
Cs2 0.00011 0.00044 -0.00034
Cs3 -0.00057 -0.00060 -0.00057
Cs4 -0.00015 -0.00045 0.00061
Au1 0.00141 0.00105 -0.00196
Au2 -0.00064 -0.00075 0.00040
Au3 0.00302 0.00159 0.00120
Au4 0.00027 0.00116 0.00221

H7 moved by 0.00084 -0.01498 0.00003
H1 -0.00001 0.00010 -0.00016
H2 -0.00032 -0.00083 -0.00009
H3 0.00102 0.00002 -0.00014
H4 0.00029 0.00092 0.00008
H5 -0.00006 0.00009 0.00055
H6 0.00000 -0.00058 -0.00029
H7 0.01951 0.04860 0.00342
H8 0.00032 -0.00672 -0.00588
H9 -0.00168 0.00030 0.00343
H10 -0.00009 -0.00051 -0.00092
H11 0.00027 -0.00049 0.00010
H12 0.00029 -0.00011 -0.00002
H13 -0.00085 -0.00320 0.00624
H14 -0.00024 -0.00165 -0.00317
H15 -0.00076 -0.00019 -0.00050
H16 -0.00023 0.00067 0.00018
H17 -0.00037 0.00002 0.00018
H18 0.00075 -0.00030 0.00004
H19 -0.00034 -0.00029 0.00023
H20 -0.00026 0.00005 0.00011
H21 0.00021 -0.00030 -0.00052
H22 -0.00004 0.00003 -0.00021
H23 0.00006 0.00019 -0.00038
H24 -0.00097 0.00058 0.00029
H25 0.00026 0.00067 0.00031
H26 0.00008 0.00021 -0.00021
H27 -0.00094 0.00032 0.00002
H28 -0.00005 -0.00057 0.00056
H29 0.00019 -0.00091 0.00036
H30 0.00163 0.00029 0.00059
H31 -0.00032 -0.00014 0.00045
H32 0.00038 -0.00029 -0.00016
H33 -0.00095 -0.00001 -0.00029
H34 -0.00004 0.00094 -0.00049
H35 -0.00064 -0.00008 -0.00014
H36 0.00089 -0.00048 0.00028
Zn1 -0.00665 -0.01398 0.00676
Zn2 -0.00856 -0.01841 -0.00828
Zn3 -0.00184 0.00004 0.00103
Zn4 -0.00052 0.00028 0.00011
Zn5 -0.00009 -0.00033 0.00117
Zn6 0.00005 -0.00038 0.00055
Zn7 0.00096 -0.00082 0.00063
Zn8 -0.00011 0.00032 -0.00026
Zn9 0.00044 0.00014 -0.00034
Zn10 -0.00083 -0.00108 -0.00048
Zn11 -0.00012 0.00119 0.00138
Zn12 0.00062 -0.00043 -0.00020
Rb1 0.00101 -0.00032 -0.00036
Rb2 0.00105 -0.00180 -0.00028
Rb3 -0.00072 0.00036 -0.00027
Rb4 -0.00070 0.00185 0.00063
Cs1 0.00064 -0.00041 0.00037
Cs2 0.00013 0.00029 -0.00009
Cs3 0.00003 0.00068 -0.00026
Cs4 -0.00017 -0.00044 0.00062
Au1 0.00128 0.00093 -0.00205
Au2 -0.00070 -0.00074 0.00029
Au3 0.00036 -0.00058 -0.00321
Au4 -0.00254 -0.00272 -0.00128

H7 moved by -0.00199 -0.00056 0.01486
H1 -0.00023 0.00001 -0.00006
H2 -0.00011 -0.00029 -0.00002
H3 -0.00083 0.00020 -0.00032
H4 0.00020 0.00070 -0.00007
H5 0.00001 0.00001 0.00050
H6 0.00032 0.00015 0.00054
H7 0.01638 0.00290 -0.08063
H8 0.00082 -0.00203 -0.00249
H9 0.00005 -0.00024 0.00080
H10 0.00041 0.00019 0.00001
H11 0.00024 -0.00036 0.00027
H12 0.00052 0.00024 0.00137
H13 -0.00065 0.00010 0.00069
H14 -0.00154 -0.00073 -0.00143
H15 -0.00112 -0.00024 -0.00117
H16 0.00002 0.00044 0.00076
H17 -0.00045 0.00029 0.00038
H18 0.00083 -0.00025 0.00026
H19 -0.00030 -0.00024 0.00026
H20 -0.00024 0.00007 0.00002
H21 0.00025 -0.00027 -0.00048
H22 -0.00003 0.00004 -0.00014
H23 0.00005 0.00018 -0.00040
H24 -0.00091 0.00051 0.00022
H25 0.00023 0.00067 0.00099
H26 0.00004 0.00016 0.00043
H27 -0.00081 0.00024 0.00046
H28 -0.00001 -0.00102 0.00050
H29 0.00001 -0.00019 0.00094
H30 0.00199 -0.00027 0.00076
H31 -0.00028 -0.00029 0.00131
H32 0.00023 -0.00031 0.00023
H33 -0.00085 0.00007 0.00011
H34 -0.00045 -0.00070 0.00531
H35 -0.00080 -0.00006 -0.00012
H36 0.00100 -0.00017 0.00040
Zn1 -0.02269 -0.02198 0.04213
Zn2 0.01033 0.02014 0.02544
Zn3 0.00101 0.00013 0.00252
Zn4 -0.00146 0.00045 -0.00082
Zn5 -0.00022 -0.00036 0.00097
Zn6 0.00008 -0.00101 -0.00007
Zn7 0.00074 -0.00051 -0.00001
Zn8 0.00012 0.00033 -0.00080
Zn9 0.00031 0.00001 -0.00083
Zn10 -0.00177 0.00261 -0.00089
Zn11 -0.00060 0.00014 -0.00002
Zn12 0.00038 -0.00104 -0.00026
Rb1 0.00105 -0.00019 -0.00089
Rb2 0.00020 0.00012 0.00105
Rb3 -0.00070 0.00027 -0.00084
Rb4 -0.00053 -0.00120 0.00039
Cs1 0.00070 -0.00026 0.00070
Cs2 -0.00002 0.00034 -0.00156
Cs3 -0.00016 0.00012 0.00058
Cs4 -0.00025 -0.00044 -0.00041
Au1 0.00164 0.00124 -0.00194
Au2 -0.00069 -0.00068 0.00039
Au3 -0.00006 0.00079 -0.00127
Au4 -0.00141 0.00146 0.00631

H7 moved by 0.00199 0.00056 -0.01486
H1 -0.00014 -0.00010 0.00000
H2 -0.00089 -0.00112 0.00052
H3 0.00119 -0.00046 0.00022
H4 0.00068 0.00112 -0.00038
H5 0.00009 0.00038 0.00050
H6 -0.00017 -0.00012 -0.00056
H7 -0.01789 -0.00301 0.08397
H8 -0.00062 0.00235 0.00266
H9 -0.00069 0.00083 -0.00119
H10 -0.00007 -0.00066 -0.00089
H11 0.00033 -0.00033 -0.00024
H12 -0.00001 -0.00060 -0.00096
H13 0.00017 -0.00054 0.00012
H14 0.00188 0.00047 0.00145
H15 -0.00070 0.00030 0.00078
H16 -0.00042 0.00085 -0.00054
H17 -0.00031 0.00008 0.00006
H18 0.00060 -0.00017 -0.00021
H19 -0.00034 -0.00030 0.00009
H20 -0.00023 0.00011 0.00018
H21 0.00013 -0.00024 -0.00055
H22 -0.00012 -0.00006 -0.00026
H23 0.00004 0.00019 -0.00029
H24 -0.00101 0.00056 0.00038
H25 0.00026 0.00063 -0.00033
H26 0.00013 0.00028 -0.00080
H27 -0.00108 0.00035 -0.00042
H28 0.00031 0.00035 -0.00078
H29 0.00020 -0.00053 -0.00057
H30 0.00109 0.00029 0.00043
H31 -0.00037 -0.00003 -0.00016
H32 0.00051 -0.00026 -0.00054
H33 -0.00104 -0.00005 -0.00067
H34 -0.00010 0.00134 -0.00428
H35 -0.00048 -0.00005 -0.00027
H36 0.00065 0.00004 0.00016
Zn1 0.02495 0.02240 -0.04357
Zn2 -0.01074 -0.01954 -0.02578
Zn3 0.00017 0.00061 -0.00420
Zn4 0.00038 0.00056 0.00054
Zn5 0.00010 -0.00037 0.00153
Zn6 -0.00024 -0.00051 0.00078
Zn7 0.00117 -0.00094 0.00119
Zn8 -0.00034 0.00029 0.00026
Zn9 0.00054 0.00023 0.00009
Zn10 -0.00050 -0.00174 -0.00032
Zn11 -0.00020 -0.00017 0.00138
Zn12 -0.00033 -0.00027 -0.00030
Rb1 0.00099 -0.00034 0.00057
Rb2 0.00024 -0.00047 -0.00129
Rb3 -0.00072 0.00041 0.00026
Rb4 -0.00008 0.00101 -0.00053
Cs1 0.00021 0.00004 -0.00051
Cs2 0.00027 0.00039 0.00111
Cs3 -0.00039 -0.00005 -0.00142
Cs4 -0.00007 -0.00045 0.00163
Au1 0.00105 0.00075 -0.00206
Au2 -0.00066 -0.00082 0.00031
Au3 0.00346 0.00021 -0.00074
Au4 -0.00085 -0.00312 -0.00557

H8 moved by 0.01500 -0.00003 0.00000
H1 -0.00053 -0.00010 -0.00019
H2 -0.00038 -0.00057 0.00030
H3 0.00024 -0.00034 -0.00022
H4 0.00046 0.00074 -0.00028
H5 0.00070 0.00028 0.00054
H6 0.00013 0.00027 0.00018
H7 -0.00023 0.00020 0.00101
H8 -0.04250 0.02630 0.00976
H9 -0.00001 0.00012 -0.00012
H10 0.00022 -0.00021 -0.00050
H11 0.00039 -0.00040 0.00003
H12 0.00022 -0.00020 0.00016
H13 -0.00032 -0.00069 0.00045
H14 0.00625 -0.00736 0.00346
H15 0.00646 0.00012 -0.00760
H16 -0.00022 0.00066 0.00007
H17 -0.00037 0.00021 0.00011
H18 0.00067 -0.00020 0.00000
H19 -0.00032 -0.00027 0.00017
H20 -0.00024 0.00010 0.00011
H21 0.00018 -0.00025 -0.00052
H22 -0.00008 -0.00002 -0.00020
H23 0.00004 0.00018 -0.00034
H24 -0.00095 0.00053 0.00031
H25 0.00025 0.00065 0.00025
H26 0.00009 0.00023 -0.00025
H27 -0.00096 0.00031 -0.00003
H28 0.00017 -0.00044 -0.00025
H29 0.00018 -0.00038 0.00040
H30 0.00157 0.00011 0.00054
H31 -0.00035 -0.00014 0.00049
H32 0.00038 -0.00028 -0.00020
H33 -0.00095 0.00000 -0.00033
H34 -0.00039 0.00039 -0.00024
H35 -0.00062 -0.00007 -0.00023
H36 0.00088 0.00004 0.00031
Zn1 0.00068 0.00041 -0.00001
Zn2 0.01604 -0.01534 0.00394
Zn3 0.01265 -0.00084 -0.00911
Zn4 -0.00049 0.00045 -0.00008
Zn5 -0.00001 -0.00034 0.00125
Zn6 -0.00026 -0.00069 0.00040
Zn7 0.00097 -0.00076 0.00065
Zn8 -0.00012 0.00031 -0.00021
Zn9 0.00043 0.00013 -0.00031
Zn10 -0.00119 0.00034 -0.00080
Zn11 0.00029 -0.00026 0.00148
Zn12 -0.00003 -0.00076 -0.00017
Rb1 0.00103 -0.00025 -0.00001
Rb2 -0.00039 -0.00098 -0.00073
Rb3 -0.00070 0.00034 -0.00022
Rb4 0.00021 -0.00015 -0.00032
Cs1 0.00065 -0.00011 -0.00034
Cs2 0.00012 0.00038 -0.00007
Cs3 -0.00086 0.00008 -0.00113
Cs4 -0.00013 -0.00045 0.00078
Au1 0.00140 0.00097 -0.00201
Au2 -0.00066 -0.00076 0.00031
Au3 0.00123 -0.00051 -0.00134
Au4 -0.00092 -0.00072 0.00090

H8 moved by -0.01500 0.00003 0.00000
H1 0.00016 0.00000 0.00013
H2 -0.00064 -0.00086 0.00021
H3 0.00015 0.00006 0.00012
H4 0.00044 0.00110 -0.00018
H5 -0.00062 0.00011 0.00046
H6 -0.00001 -0.00024 -0.00021
H7 0.00008 0.00069 -0.00039
H8 0.04254 -0.02684 -0.00854
H9 -0.00063 0.00046 -0.00026
H10 0.00011 -0.00027 -0.00038
H11 0.00018 -0.00028 0.00001
H12 0.00029 -0.00017 0.00022
H13 -0.00017 0.00026 0.00036
H14 -0.00607 0.00720 -0.00348
H15 -0.00813 -0.00007 0.00709
H16 -0.00018 0.00063 0.00014
H17 -0.00039 0.00016 0.00034
H18 0.00075 -0.00021 0.00005
H19 -0.00032 -0.00027 0.00019
H20 -0.00023 0.00008 0.00009
H21 0.00020 -0.00026 -0.00052
H22 -0.00007 0.00000 -0.00020
H23 0.00005 0.00019 -0.00036
H24 -0.00097 0.00054 0.00029
H25 0.00024 0.00065 0.00040
H26 0.00008 0.00021 -0.00013
H27 -0.00093 0.00028 0.00007
H28 0.00013 -0.00023 -0.00003
H29 0.00004 -0.00034 -0.00004
H30 0.00153 -0.00009 0.00064
H31 -0.00030 -0.00018 0.00065
H32 0.00035 -0.00029 -0.00011
H33 -0.00094 0.00001 -0.00024
H34 -0.00016 0.00022 0.00131
H35 -0.00066 -0.00003 -0.00016
H36 0.00077 -0.00017 0.00025
Zn1 -0.00033 -0.00188 0.00092
Zn2 -0.01584 0.01764 -0.00434
Zn3 -0.01137 0.00153 0.00679
Zn4 -0.00058 0.00057 -0.00019
Zn5 -0.00010 -0.00040 0.00125
Zn6 0.00010 -0.00082 0.00031
Zn7 0.00095 -0.00069 0.00053
Zn8 -0.00009 0.00031 -0.00032
Zn9 0.00041 0.00010 -0.00042
Zn10 -0.00109 0.00055 -0.00040
Zn11 -0.00108 0.00021 -0.00012
Zn12 0.00008 -0.00055 -0.00037
Rb1 0.00100 -0.00028 -0.00030
Rb2 0.00088 0.00064 0.00046
Rb3 -0.00072 0.00034 -0.00036
Rb4 -0.00082 0.00001 0.00013
Cs1 0.00027 -0.00010 0.00055
Cs2 0.00012 0.00035 -0.00036
Cs3 0.00032 0.00000 0.00030
Cs4 -0.00019 -0.00043 0.00045
Au1 0.00129 0.00101 -0.00199
Au2 -0.00068 -0.00073 0.00038
Au3 0.00215 0.00150 -0.00065
Au4 -0.00135 -0.00091 0.00000

H8 moved by -0.00084 0.01498 -0.00003
H1 -0.00035 0.00039 -0.00015
H2 -0.00049 -0.00077 0.00011
H3 0.00006 -0.00001 0.00005
H4 0.00039 0.00105 -0.00002
H5 0.00040 -0.00001 0.00046
H6 0.00024 -0.00008 -0.00012
H7 -0.00018 0.00732 -0.00170
H8 0.03009 -0.07296 0.02270
H9 -0.00024 0.00085 -0.00017
H10 0.00013 -0.00009 -0.00043
H11 0.00023 -0.00035 -0.00019
H12 0.00019 0.00008 0.00010
H13 -0.00116 0.00256 0.00073
H14 -0.00057 0.00284 -0.00245
H15 -0.00254 -0.00073 0.00231
H16 -0.00025 0.00067 0.00009
H17 -0.00028 0.00023 0.00013
H18 0.00068 -0.00029 -0.00012
H19 -0.00033 -0.00028 0.00018
H20 -0.00025 0.00007 0.00012
H21 0.00019 -0.00028 -0.00050
H22 -0.00007 0.00000 -0.00023
H23 0.00005 0.00019 -0.00035
H24 -0.00097 0.00056 0.00029
H25 0.00025 0.00066 0.00025
H26 0.00009 0.00023 -0.00027
H27 -0.00096 0.00032 -0.00002
H28 0.00029 0.00023 0.00007
H29 0.00005 -0.00009 0.00044
H30 0.00149 0.00018 0.00088
H31 -0.00035 -0.00014 0.00050
H32 0.00039 -0.00029 -0.00021
H33 -0.00097 -0.00001 -0.00035
H34 -0.00001 0.00129 -0.00070
H35 -0.00064 -0.00001 -0.00010
H36 0.00081 -0.00031 0.00019
Zn1 -0.00130 -0.00189 0.00125
Zn2 -0.02426 0.04445 -0.01153
Zn3 0.00187 0.00568 -0.00738
Zn4 -0.00046 0.00044 -0.00014
Zn5 -0.00001 -0.00030 0.00141
Zn6 -0.00018 -0.00090 0.00042
Zn7 0.00098 -0.00076 0.00065
Zn8 -0.00014 0.00031 -0.00021
Zn9 0.00043 0.00015 -0.00030
Zn10 -0.00039 0.00007 -0.00094
Zn11 -0.00129 0.00116 0.00102
Zn12 -0.00013 -0.00097 -0.00079
Rb1 0.00100 -0.00026 -0.00018
Rb2 0.00028 0.00102 -0.00030
Rb3 -0.00072 0.00033 -0.00018
Rb4 -0.00045 0.00233 -0.00202
Cs1 0.00055 0.00014 0.00007
Cs2 0.00015 0.00040 0.00015
Cs3 -0.00084 -0.00047 -0.00090
Cs4 -0.00016 -0.00039 0.00074
Au1 0.00138 0.00100 -0.00201
Au2 -0.00070 -0.00078 0.00028
Au3 0.00077 0.00409 0.00160
Au4 -0.00180 0.00212 -0.00224

H8 moved by 0.00084 -0.01498 0.00003
H1 -0.00001 -0.00048 0.00009
H2 -0.00052 -0.00065 0.00040
H3 0.00033 -0.00027 -0.00015
H4 0.00051 0.00079 -0.00044
H5 -0.00031 0.00040 0.00055
H6 -0.00011 0.00011 0.00010
H7 0.00004 -0.00620 0.00231
H8 -0.02750 0.07009 -0.02148
H9 -0.00038 -0.00029 -0.00022
H10 0.00020 -0.00039 -0.00044
H11 0.00034 -0.00034 0.00022
H12 0.00032 -0.00046 0.00028
H13 0.00070 -0.00306 0.00003
H14 0.00088 -0.00310 0.00244
H15 0.00070 0.00080 -0.00266
H16 -0.00015 0.00062 0.00012
H17 -0.00049 0.00013 0.00032
H18 0.00074 -0.00012 0.00017
H19 -0.00031 -0.00027 0.00018
H20 -0.00022 0.00012 0.00008
H21 0.00019 -0.00023 -0.00053
H22 -0.00008 -0.00002 -0.00017
H23 0.00005 0.00018 -0.00035
H24 -0.00095 0.00051 0.00031
H25 0.00024 0.00064 0.00040
H26 0.00009 0.00021 -0.00011
H27 -0.00092 0.00027 0.00006
H28 0.00001 -0.00091 -0.00035
H29 0.00016 -0.00063 -0.00009
H30 0.00160 -0.00016 0.00030
H31 -0.00030 -0.00018 0.00064
H32 0.00034 -0.00029 -0.00010
H33 -0.00092 0.00003 -0.00022
H34 -0.00053 -0.00068 0.00174
H35 -0.00064 -0.00009 -0.00030
H36 0.00084 0.00018 0.00037
Zn1 0.00162 0.00051 -0.00030
Zn2 0.02225 -0.03988 0.01005
Zn3 -0.00088 -0.00493 0.00598
Zn4 -0.00061 0.00058 -0.00013
Zn5 -0.00011 -0.00044 0.00110
Zn6 0.00002 -0.00062 0.00029
Zn7 0.00093 -0.00069 0.00053
Zn8 -0.00008 0.00031 -0.00033
Zn9 0.00041 0.00008 -0.00044
Zn10 -0.00189 0.00081 -0.00027
Zn11 0.00049 -0.00120 0.00031
Zn12 0.00018 -0.00034 0.00025
Rb1 0.00103 -0.00027 -0.00013
Rb2 0.00015 -0.00138 0.00002
Rb3 -0.00070 0.00035 -0.00040
Rb4 -0.00015 -0.00262 0.00199
Cs1 0.00037 -0.00035 0.00013
Cs2 0.00009 0.00033 -0.00058
Cs3 0.00030 0.00054 0.00008
Cs4 -0.00016 -0.00050 0.00048
Au1 0.00131 0.00098 -0.00199
Au2 -0.00065 -0.00071 0.00042
Au3 0.00263 -0.00314 -0.00363
Au4 -0.00049 -0.00371 0.00311

H8 moved by -0.00199 -0.00056 0.01486
H1 0.00022 -0.00018 0.00038
H2 -0.00057 -0.00116 0.00041
H3 0.00014 -0.00005 -0.00006
H4 0.00034 0.00140 -0.00017
H5 -0.00049 0.00019 0.00024
H6 0.00001 0.00000 0.00004
H7 0.00060 0.00613 -0.00199
H8 0.01293 0.02179 -0.06249
H9 -0.00047 0.00060 -0.00114
H10 0.00021 -0.00035 -0.00018
H11 0.00034 -0.00049 0.00059
H12 0.00048 -0.00042 0.00059
H13 -0.00063 0.00130 -0.00119
H14 -0.00195 0.00115 -0.00232
H15 -0.00207 -0.00031 0.00151
H16 -0.00002 0.00052 0.00066
H17 -0.00057 0.00004 0.00051
H18 0.00091 -0.00018 0.00052
H19 -0.00029 -0.00024 0.00021
H20 -0.00023 0.00010 0.00002
H21 0.00026 -0.00026 -0.00049
H22 -0.00006 0.00001 -0.00015
H23 0.00006 0.00019 -0.00038
H24 -0.00093 0.00051 0.00024
H25 0.00023 0.00066 0.00094
H26 0.00005 0.00014 0.00038
H27 -0.00082 0.00023 0.00040
H28 0.00033 -0.00050 0.00065
H29 0.00032 -0.00010 0.00049
H30 0.00195 -0.00036 0.00093
H31 -0.00023 -0.00028 0.00115
H32 0.00025 -0.00029 0.00020
H33 -0.00084 0.00008 0.00010
H34 -0.00025 -0.00109 0.00330
H35 -0.00082 0.00001 -0.00019
H36 0.00101 0.00029 0.00056
Zn1 -0.00010 -0.00133 0.00439
Zn2 0.00987 -0.02034 0.01607
Zn3 -0.01453 0.00169 0.03142
Zn4 -0.00088 0.00059 -0.00041
Zn5 -0.00033 -0.00048 0.00071
Zn6 0.00024 -0.00049 0.00002
Zn7 0.00078 -0.00056 0.00010
Zn8 0.00009 0.00030 -0.00075
Zn9 0.00036 0.00000 -0.00081
Zn10 -0.00174 0.00146 -0.00003
Zn11 -0.00259 -0.00200 -0.00016
Zn12 0.00010 -0.00065 -0.00015
Rb1 0.00103 -0.00032 -0.00078
Rb2 -0.00062 -0.00069 0.00071
Rb3 -0.00070 0.00036 -0.00082
Rb4 -0.00075 -0.00255 0.00291
Cs1 0.00042 -0.00029 0.00091
Cs2 0.00003 0.00025 -0.00136
Cs3 -0.00009 -0.00005 0.00079
Cs4 -0.00028 -0.00042 -0.00035
Au1 0.00133 0.00107 -0.00196
Au2 -0.00072 -0.00063 0.00049
Au3 0.00164 0.00161 0.00131
Au4 -0.00195 -0.00561 0.00352

H8 moved by 0.00199 0.00056 -0.01486
H1 -0.00057 0.00009 -0.00044
H2 -0.00045 -0.00027 0.00011
H3 0.00025 -0.00023 -0.00004
H4 0.00055 0.00045 -0.00028
H5 0.00057 0.00019 0.00076
H6 0.00012 0.00003 -0.00006
H7 -0.00073 -0.00522 0.00258
H8 -0.01460 -0.02096 0.06505
H9 -0.00015 -0.00003 0.00075
H10 0.00012 -0.00013 -0.00071
H11 0.00023 -0.00020 -0.00055
H12 0.00004 0.00005 -0.00020
H13 0.00014 -0.00175 0.00200
H14 0.00230 -0.00149 0.00233
H15 0.00024 0.00036 -0.00191
H16 -0.00038 0.00077 -0.00045
H17 -0.00020 0.00032 -0.00006
H18 0.00052 -0.00023 -0.00047
H19 -0.00035 -0.00030 0.00015
H20 -0.00025 0.00008 0.00018
H21 0.00012 -0.00025 -0.00054
H22 -0.00009 -0.00003 -0.00025
H23 0.00004 0.00018 -0.00031
H24 -0.00099 0.00057 0.00036
H25 0.00027 0.00064 -0.00029
H26 0.00012 0.00030 -0.00075
H27 -0.00106 0.00036 -0.00036
H28 -0.00004 -0.00017 -0.00092
H29 -0.00010 -0.00063 -0.00014
H30 0.00114 0.00038 0.00026
H31 -0.00042 -0.00004 -0.00001
H32 0.00048 -0.00028 -0.00050
H33 -0.00105 -0.00006 -0.00067
H34 -0.00030 0.00170 -0.00226
H35 -0.00046 -0.00012 -0.00020
H36 0.00064 -0.00042 0.00000
Zn1 0.00045 -0.00011 -0.00348
Zn2 -0.00973 0.02185 -0.01577
Zn3 0.01753 -0.00134 -0.03583
Zn4 -0.00019 0.00042 0.00014
Zn5 0.00021 -0.00026 0.00179
Zn6 -0.00039 -0.00102 0.00069
Zn7 0.00114 -0.00089 0.00108
Zn8 -0.00030 0.00032 0.00021
Zn9 0.00049 0.00024 0.00008
Zn10 -0.00055 -0.00058 -0.00118
Zn11 0.00182 0.00196 0.00145
Zn12 -0.00005 -0.00064 -0.00040
Rb1 0.00100 -0.00021 0.00046
Rb2 0.00106 0.00032 -0.00096
Rb3 -0.00072 0.00033 0.00024
Rb4 0.00014 0.00223 -0.00296
Cs1 0.00051 0.00008 -0.00073
Cs2 0.00021 0.00048 0.00092
Cs3 -0.00046 0.00013 -0.00162
Cs4 -0.00005 -0.00047 0.00157
Au1 0.00136 0.00091 -0.00205
Au2 -0.00063 -0.00086 0.00021
Au3 0.00176 -0.00062 -0.00332
Au4 -0.00031 0.00409 -0.00270

H9 moved by 0.01500 -0.00003 0.00000
H1 -0.00028 -0.00015 0.00014
H2 -0.00058 -0.00073 0.00034
H3 0.00148 -0.00043 0.00014
H4 0.00049 0.00091 -0.00028
H5 0.00012 0.00018 0.00031
H6 0.00000 0.00035 0.00103
H7 0.00618 0.00218 0.00160
H8 0.00041 0.00023 -0.00003
H9 -0.14481 -0.00400 -0.02013
H10 -0.00003 -0.00032 -0.00032
H11 0.00025 -0.00044 0.00023
H12 0.00025 -0.00021 0.00016
H13 0.00428 0.00001 0.00190
H14 0.00319 0.00090 0.00013
H15 -0.00134 -0.00014 -0.00037
H16 -0.00021 0.00063 0.00027
H17 -0.00036 0.00026 0.00036
H18 0.00068 -0.00020 0.00004
H19 -0.00033 -0.00027 0.00022
H20 -0.00029 0.00003 0.00008
H21 0.00023 -0.00028 -0.00051
H22 -0.00002 0.00005 -0.00022
H23 0.00005 0.00018 -0.00038
H24 -0.00098 0.00056 0.00029
H25 0.00025 0.00065 0.00045
H26 0.00008 0.00020 -0.00008
H27 -0.00090 0.00028 0.00010
H28 -0.00006 -0.00046 0.00026
H29 0.00011 -0.00042 0.00060
H30 0.00195 -0.00002 0.00076
H31 -0.00028 -0.00020 0.00072
H32 0.00034 -0.00029 -0.00009
H33 -0.00092 0.00002 -0.00021
H34 -0.00067 0.00051 0.00065
H35 -0.00099 -0.00008 -0.00014
H36 0.00140 0.00011 -0.00008
Zn1 0.12163 0.00168 0.01529
Zn2 0.00019 -0.00242 -0.00084
Zn3 0.00100 0.00058 -0.00040
Zn4 -0.00040 0.00061 -0.00028
Zn5 0.00000 -0.00041 0.00112
Zn6 -0.00002 -0.00076 0.00017
Zn7 0.00090 -0.00069 0.00050
Zn8 -0.00005 0.00031 -0.00036
Zn9 0.00039 0.00009 -0.00046
Zn10 -0.00117 0.00058 -0.00138
Zn11 -0.00152 -0.00002 0.00052
Zn12 0.00053 -0.00059 -0.00108
Rb1 0.00100 -0.00026 -0.00022
Rb2 0.00152 -0.00121 0.00096
Rb3 -0.00072 0.00034 -0.00038
Rb4 -0.00066 0.00018 0.00053
Cs1 0.00014 0.00036 0.00105
Cs2 0.00008 0.00034 -0.00040
Cs3 0.00138 0.00299 -0.00215
Cs4 -0.00023 -0.00040 0.00052
Au1 0.00128 0.00100 -0.00195
Au2 -0.00072 -0.00073 0.00035
Au3 0.00487 -0.00015 -0.00037
Au4 0.00190 -0.00102 0.00131

H9 moved by -0.01500 0.00003 0.00000
H1 -0.00009 0.00006 -0.00021
H2 -0.00043 -0.00070 0.00017
H3 -0.00106 0.00014 -0.00022
H4 0.00041 0.00093 -0.00018
H5 -0.00002 0.00021 0.00069
H6 0.00014 -0.00031 -0.00102
H7 -0.00640 -0.00128 -0.00097
H8 -0.00021 0.00005 0.00021
H9 0.15395 0.00468 0.02158
H10 0.00035 -0.00017 -0.00057
H11 0.00032 -0.00025 -0.00020
H12 0.00026 -0.00016 0.00022
H13 -0.00481 -0.00039 -0.00110
H14 -0.00288 -0.00121 -0.00012
H15 -0.00048 0.00020 -0.00001
H16 -0.00019 0.00066 -0.00006
H17 -0.00041 0.00011 0.00009
H18 0.00074 -0.00021 0.00001
H19 -0.00031 -0.00027 0.00013
H20 -0.00018 0.00016 0.00011
H21 0.00015 -0.00023 -0.00053
H22 -0.00013 -0.00007 -0.00018
H23 0.00004 0.00019 -0.00032
H24 -0.00094 0.00051 0.00031
H25 0.00025 0.00065 0.00019
H26 0.00009 0.00024 -0.00030
H27 -0.00099 0.00031 -0.00007
H28 0.00036 -0.00021 -0.00055
H29 0.00011 -0.00030 -0.00024
H30 0.00114 0.00005 0.00042
H31 -0.00037 -0.00013 0.00042
H32 0.00039 -0.00028 -0.00022
H33 -0.00097 -0.00001 -0.00035
H34 0.00012 0.00011 0.00041
H35 -0.00029 -0.00003 -0.00025
H36 0.00025 -0.00024 0.00062
Zn1 -0.13096 -0.00333 -0.01625
Zn2 -0.00008 0.00386 0.00078
Zn3 0.00018 0.00018 -0.00126
Zn4 -0.00066 0.00041 0.00001
Zn5 -0.00012 -0.00033 0.00138
Zn6 -0.00013 -0.00075 0.00054
Zn7 0.00102 -0.00076 0.00068
Zn8 -0.00016 0.00031 -0.00018
Zn9 0.00046 0.00015 -0.00028
Zn10 -0.00111 0.00030 0.00016
Zn11 0.00071 -0.00002 0.00083
Zn12 -0.00047 -0.00071 0.00053
Rb1 0.00103 -0.00027 -0.00009
Rb2 -0.00108 0.00089 -0.00127
Rb3 -0.00070 0.00034 -0.00019
Rb4 0.00004 -0.00036 -0.00069
Cs1 0.00079 -0.00057 -0.00084
Cs2 0.00017 0.00039 -0.00003
Cs3 -0.00191 -0.00284 0.00126
Cs4 -0.00009 -0.00049 0.00071
Au1 0.00140 0.00098 -0.00206
Au2 -0.00063 -0.00077 0.00035
Au3 -0.00148 0.00114 -0.00163
Au4 -0.00414 -0.00057 -0.00042

H9 moved by -0.00084 0.01498 -0.00003
H1 -0.00021 -0.00023 0.00013
H2 -0.00053 -0.00068 0.00028
H3 0.00020 -0.00027 -0.00007
H4 0.00043 0.00087 -0.00023
H5 0.00001 0.00026 0.00029
H6 0.00014 0.00013 0.00021
H7 0.00256 0.00052 0.00011
H8 -0.00009 0.00070 0.00041
H9 0.00303 -0.02083 0.00900
H10 0.00019 -0.00031 0.00011
H11 0.00029 -0.00006 -0.00023
H12 0.00023 -0.00026 0.00017
H13 -0.00633 0.00223 -0.00180
H14 0.00066 0.00077 -0.00028
H15 -0.00087 0.00091 0.00018
H16 -0.00019 0.00064 -0.00011
H17 -0.00039 0.00024 0.00025
H18 0.00072 -0.00017 -0.00001
H19 -0.00031 -0.00027 0.00014
H20 -0.00019 0.00018 0.00008
H21 0.00018 -0.00020 -0.00052
H22 -0.00012 -0.00009 -0.00017
H23 0.00004 0.00019 -0.00032
H24 -0.00094 0.00048 0.00029
H25 0.00024 0.00062 0.00025
H26 0.00010 0.00024 -0.00025
H27 -0.00096 0.00028 -0.00003
H28 0.00023 -0.00060 -0.00046
H29 0.00023 -0.00019 -0.00025
H30 0.00141 -0.00002 0.00062
H31 -0.00032 -0.00016 0.00057
H32 0.00037 -0.00028 -0.00019
H33 -0.00095 0.00001 -0.00031
H34 -0.00096 -0.00003 0.00161
H35 -0.00059 0.00001 -0.00066
H36 0.00089 0.00029 0.00015
Zn1 -0.00485 0.00529 0.00076
Zn2 0.00200 0.00119 -0.00029
Zn3 0.00062 -0.00049 -0.00142
Zn4 -0.00038 0.00076 -0.00028
Zn5 -0.00008 -0.00040 0.00139
Zn6 -0.00009 -0.00108 0.00028
Zn7 0.00099 -0.00066 0.00064
Zn8 -0.00014 0.00029 -0.00021
Zn9 0.00043 0.00012 -0.00033
Zn10 -0.00115 0.00145 -0.00057
Zn11 0.00004 -0.00064 0.00007
Zn12 -0.00006 -0.00069 0.00046
Rb1 0.00102 -0.00026 -0.00005
Rb2 -0.00042 0.00455 -0.00375
Rb3 -0.00070 0.00034 -0.00024
Rb4 0.00017 -0.00050 -0.00083
Cs1 0.00072 -0.00001 -0.00077
Cs2 0.00014 0.00035 -0.00016
Cs3 0.00227 0.00381 -0.00301
Cs4 -0.00015 -0.00045 0.00076
Au1 0.00132 0.00099 -0.00198
Au2 -0.00065 -0.00075 0.00042
Au3 -0.00076 0.00209 -0.00141
Au4 0.00150 -0.00024 0.00155

H9 moved by 0.00084 -0.01498 0.00003
H1 -0.00016 0.00014 -0.00019
H2 -0.00049 -0.00075 0.00023
H3 0.00019 -0.00001 -0.00003
H4 0.00047 0.00097 -0.00024
H5 0.00009 0.00013 0.00071
H6 -0.00002 -0.00010 -0.00023
H7 -0.00266 0.00044 0.00053
H8 0.00028 -0.00041 -0.00024
H9 -0.00495 0.02154 -0.00965
H10 0.00014 -0.00017 -0.00099
H11 0.00029 -0.00062 0.00026
H12 0.00028 -0.00011 0.00021
H13 0.00580 -0.00263 0.00258
H14 -0.00034 -0.00103 0.00030
H15 -0.00095 -0.00087 -0.00057
H16 -0.00021 0.00065 0.00032
H17 -0.00037 0.00013 0.00020
H18 0.00070 -0.00025 0.00006
H19 -0.00033 -0.00027 0.00022
H20 -0.00028 0.00001 0.00012
H21 0.00020 -0.00030 -0.00051
H22 -0.00003 0.00006 -0.00023
H23 0.00005 0.00018 -0.00038
H24 -0.00098 0.00059 0.00031
H25 0.00025 0.00068 0.00039
H26 0.00008 0.00020 -0.00013
H27 -0.00093 0.00031 0.00007
H28 0.00007 -0.00007 0.00017
H29 -0.00001 -0.00053 0.00061
H30 0.00168 0.00004 0.00056
H31 -0.00033 -0.00017 0.00057
H32 0.00036 -0.00029 -0.00012
H33 -0.00094 0.00000 -0.00026
H34 0.00042 0.00065 -0.00056
H35 -0.00069 -0.00012 0.00027
H36 0.00075 -0.00042 0.00040
Zn1 0.00630 -0.00681 0.00029
Zn2 -0.00182 0.00025 0.00020
Zn3 0.00055 0.00124 -0.00024
Zn4 -0.00069 0.00025 0.00001
Zn5 -0.00004 -0.00034 0.00111
Zn6 -0.00007 -0.00044 0.00044
Zn7 0.00093 -0.00079 0.00054
Zn8 -0.00008 0.00033 -0.00033
Zn9 0.00041 0.00011 -0.00040
Zn10 -0.00113 -0.00057 -0.00064
Zn11 -0.00084 0.00061 0.00128
Zn12 0.00011 -0.00062 -0.00101
Rb1 0.00101 -0.00027 -0.00026
Rb2 0.00089 -0.00509 0.00368
Rb3 -0.00071 0.00034 -0.00034
Rb4 -0.00077 0.00032 0.00067
Cs1 0.00020 -0.00021 0.00096
Cs2 0.00011 0.00038 -0.00026
Cs3 -0.00271 -0.00363 0.00206
Cs4 -0.00018 -0.00044 0.00047
Au1 0.00137 0.00099 -0.00203
Au2 -0.00069 -0.00074 0.00027
Au3 0.00416 -0.00110 -0.00058
Au4 -0.00374 -0.00136 -0.00066

H9 moved by -0.00199 -0.00056 0.01486
H1 -0.00019 -0.00006 0.00001
H2 -0.00045 -0.00064 0.00026
H3 0.00025 -0.00024 -0.00008
H4 0.00047 0.00091 -0.00031
H5 -0.00002 0.00004 0.00040
H6 0.00054 0.00015 0.00059
H7 -0.00767 -0.00374 0.00009
H8 0.00013 0.00014 -0.00085
H9 -0.00158 0.00978 -0.01926
H10 0.00022 -0.00003 0.00083
H11 0.00025 -0.00043 0.00037
H12 0.00023 -0.00021 0.00042
H13 -0.00057 0.00145 -0.00135
H14 -0.00040 -0.00056 -0.00183
H15 -0.00098 -0.00041 -0.00119
H16 -0.00013 0.00054 0.00056
H17 -0.00032 0.00031 0.00038
H18 0.00069 -0.00021 0.00011
H19 -0.00030 -0.00025 0.00021
H20 -0.00021 0.00013 0.00007
H21 0.00019 -0.00027 -0.00048
H22 -0.00009 0.00000 -0.00013
H23 0.00004 0.00018 -0.00037
H24 -0.00091 0.00053 0.00024
H25 0.00023 0.00064 0.00076
H26 0.00006 0.00018 0.00020
H27 -0.00085 0.00025 0.00025
H28 0.00013 -0.00032 -0.00007
H29 0.00007 -0.00012 0.00044
H30 0.00159 0.00004 0.00139
H31 -0.00023 -0.00026 0.00110
H32 0.00029 -0.00030 0.00006
H33 -0.00088 0.00004 -0.00008
H34 -0.00120 0.00066 0.00057
H35 -0.00068 0.00001 0.00001
H36 0.00045 -0.00013 0.00046
Zn1 0.00576 -0.00007 0.00869
Zn2 0.00046 0.00209 0.00418
Zn3 -0.00027 0.00052 0.00041
Zn4 -0.00036 0.00085 -0.00076
Zn5 0.00001 -0.00043 0.00102
Zn6 -0.00029 -0.00117 -0.00020
Zn7 0.00083 -0.00055 0.00026
Zn8 0.00004 0.00031 -0.00058
Zn9 0.00036 0.00005 -0.00066
Zn10 -0.00028 0.00106 -0.00187
Zn11 -0.00079 -0.00028 0.00063
Zn12 -0.00035 -0.00095 -0.00051
Rb1 0.00101 -0.00024 -0.00039
Rb2 0.00032 -0.00369 0.00424
Rb3 -0.00072 0.00032 -0.00055
Rb4 0.00024 -0.00073 -0.00002
Cs1 0.00038 -0.00058 0.00009
Cs2 0.00005 0.00037 -0.00088
Cs3 -0.00277 -0.00345 0.00258
Cs4 -0.00018 -0.00041 -0.00010
Au1 0.00130 0.00109 -0.00185
Au2 -0.00080 -0.00069 0.00038
Au3 0.00410 -0.00062 0.00099
Au4 0.00378 -0.00059 0.00114

H9 moved by 0.00199 0.00056 -0.01486
H1 -0.00018 -0.00003 -0.00007
H2 -0.00056 -0.00078 0.00025
H3 0.00015 -0.00004 -0.00001
H4 0.00043 0.00093 -0.00015
H5 0.00011 0.00035 0.00059
H6 -0.00040 -0.00012 -0.00061
H7 0.00753 0.00466 0.00052
H8 0.00007 0.00014 0.00102
H9 -0.00036 -0.00910 0.01859
H10 0.00011 -0.00045 -0.00170
H11 0.00032 -0.00025 -0.00034
H12 0.00028 -0.00016 -0.00004
H13 0.00011 -0.00188 0.00217
H14 0.00073 0.00029 0.00184
H15 -0.00083 0.00046 0.00081
H16 -0.00027 0.00075 -0.00035
H17 -0.00045 0.00006 0.00007
H18 0.00073 -0.00021 -0.00006
H19 -0.00034 -0.00030 0.00015
H20 -0.00027 0.00006 0.00013
H21 0.00019 -0.00024 -0.00056
H22 -0.00007 -0.00002 -0.00027
H23 0.00005 0.00019 -0.00033
H24 -0.00101 0.00055 0.00036
H25 0.00026 0.00066 -0.00011
H26 0.00012 0.00027 -0.00059
H27 -0.00104 0.00034 -0.00021
H28 0.00017 -0.00035 -0.00021
H29 0.00015 -0.00060 -0.00008
H30 0.00150 -0.00001 -0.00022
H31 -0.00042 -0.00006 0.00004
H32 0.00044 -0.00027 -0.00037
H33 -0.00101 -0.00002 -0.00049
H34 0.00065 -0.00004 0.00049
H35 -0.00060 -0.00011 -0.00040
H36 0.00120 -0.00001 0.00010
Zn1 -0.00433 -0.00137 -0.00757
Zn2 -0.00027 -0.00063 -0.00426
Zn3 0.00145 0.00024 -0.00208
Zn4 -0.00070 0.00018 0.00049
Zn5 -0.00013 -0.00031 0.00149
Zn6 0.00013 -0.00035 0.00090
Zn7 0.00109 -0.00089 0.00092
Zn8 -0.00026 0.00031 0.00005
Zn9 0.00049 0.00019 -0.00007
Zn10 -0.00201 -0.00018 0.00066
Zn11 -0.00001 0.00025 0.00073
Zn12 0.00040 -0.00036 -0.00004
Rb1 0.00102 -0.00029 0.00008
Rb2 0.00016 0.00315 -0.00440
Rb3 -0.00070 0.00036 -0.00003
Rb4 -0.00083 0.00055 -0.00014
Cs1 0.00056 0.00034 0.00007
Cs2 0.00020 0.00036 0.00045
Cs3 0.00229 0.00364 -0.00346
Cs4 -0.00014 -0.00048 0.00133
Au1 0.00139 0.00088 -0.00215
Au2 -0.00054 -0.00080 0.00031
Au3 -0.00070 0.00161 -0.00299
Au4 -0.00603 -0.00102 -0.00025

H10 moved by 0.01500 -0.00003 0.00000
H1 -0.00014 -0.00003 0.00001
H2 -0.00050 -0.00056 0.00015
H3 0.00012 -0.00023 -0.00004
H4 0.00046 0.00074 -0.00010
H5 -0.00001 -0.00012 0.00076
H6 0.00107 -0.00005 -0.00058
H7 0.00032 0.00074 0.00061
H8 0.00015 0.00011 0.00014
H9 -0.00050 0.00030 -0.00016
H10 -0.03936 -0.02096 0.00643
H11 0.00018 -0.00043 0.00079
H12 0.00563 0.00244 -0.00659
H13 -0.00024 -0.00025 0.00044
H14 0.00025 -0.00019 -0.00006
H15 -0.00096 0.00002 -0.00025
H16 -0.00041 0.00068 -0.00027
H17 0.00421 0.00500 0.00530
H18 0.00105 -0.00012 0.00010
H19 -0.00032 -0.00028 0.00017
H20 -0.00024 0.00009 0.00010
H21 0.00019 -0.00025 -0.00053
H22 -0.00008 -0.00001 -0.00020
H23 0.00004 0.00020 -0.00034
H24 -0.00097 0.00054 0.00031
H25 0.00030 0.00081 0.00016
H26 0.00007 0.00045 0.00007
H27 -0.00111 0.00032 -0.00008
H28 0.00015 -0.00034 -0.00016
H29 0.00011 -0.00035 0.00016
H30 0.00155 0.00001 0.00057
H31 -0.00045 0.00013 0.00063
H32 0.00033 -0.00023 -0.00022
H33 -0.00094 0.00001 -0.00033
H34 -0.00030 0.00030 0.00057
H35 -0.00065 -0.00005 -0.00022
H36 0.00083 -0.00006 0.00025
Zn1 0.00031 -0.00081 0.00023
Zn2 -0.00023 0.00055 -0.00023
Zn3 0.00069 0.00041 -0.00081
Zn4 0.01338 0.00774 -0.00988
Zn5 0.00079 -0.00097 0.00053
Zn6 0.01144 0.00743 0.00433
Zn7 0.00079 -0.00049 0.00028
Zn8 -0.00025 0.00006 -0.00019
Zn9 0.00012 -0.00022 -0.00044
Zn10 -0.00116 0.00045 -0.00059
Zn11 -0.00042 -0.00001 0.00069
Zn12 0.00004 -0.00064 -0.00025
Rb1 0.00091 -0.00077 -0.00023
Rb2 0.00108 -0.00044 -0.00031
Rb3 -0.00082 0.00085 -0.00055
Rb4 0.00126 -0.00038 -0.00008
Cs1 0.00047 -0.00011 0.00017
Cs2 0.00009 0.00034 -0.00015
Cs3 -0.00028 -0.00001 -0.00016
Cs4 -0.00018 -0.00039 0.00070
Au1 0.00125 0.00077 -0.00144
Au2 0.00024 -0.00147 0.00137
Au3 0.00169 0.00048 -0.00105
Au4 -0.00105 -0.00075 0.00051

H10 moved by -0.01500 0.00003 0.00000
H1 -0.00023 -0.00006 -0.00006
H2 -0.00051 -0.00086 0.00036
H3 0.00027 -0.00006 -0.00006
H4 0.00044 0.00109 -0.00036
H5 0.00011 0.00050 0.00024
H6 -0.00090 0.00007 0.00053
H7 -0.00046 0.00020 0.00000
H8 0.00004 0.00017 0.00004
H9 -0.00012 0.00027 -0.00022
H10 0.03978 0.02028 -0.00822
H11 0.00040 -0.00030 -0.00078
H12 -0.00524 -0.00287 0.00706
H13 -0.00025 -0.00019 0.00036
H14 0.00007 -0.00009 0.00007
H15 -0.00085 0.00004 -0.00013
H16 0.00000 0.00063 0.00045
H17 -0.00486 -0.00453 -0.00478
H18 0.00039 -0.00029 -0.00004
H19 -0.00032 -0.00026 0.00018
H20 -0.00024 0.00010 0.00010
H21 0.00019 -0.00025 -0.00051
H22 -0.00008 -0.00001 -0.00020
H23 0.00005 0.00017 -0.00036
H24 -0.00095 0.00054 0.00029
H25 0.00020 0.00050 0.00048
H26 0.00011 -0.00001 -0.00046
H27 -0.00078 0.00027 0.00012
H28 0.00015 -0.00033 -0.00013
H29 0.00011 -0.00037 0.00019
H30 0.00154 0.00001 0.00060
H31 -0.00020 -0.00045 0.00047
H32 0.00041 -0.00034 -0.00009
H33 -0.00096 0.00000 -0.00023
H34 -0.00025 0.00032 0.00047
H35 -0.00063 -0.00005 -0.00017
H36 0.00081 -0.00007 0.00030
Zn1 0.00003 -0.00066 0.00068
Zn2 0.00041 0.00093 0.00015
Zn3 0.00048 0.00035 -0.00085
Zn4 -0.01442 -0.00700 0.01018
Zn5 -0.00092 0.00022 0.00197
Zn6 -0.01160 -0.00854 -0.00324
Zn7 0.00114 -0.00097 0.00091
Zn8 0.00003 0.00056 -0.00035
Zn9 0.00074 0.00046 -0.00029
Zn10 -0.00112 0.00043 -0.00061
Zn11 -0.00036 -0.00002 0.00067
Zn12 0.00000 -0.00066 -0.00028
Rb1 0.00112 0.00024 -0.00009
Rb2 -0.00064 0.00009 0.00002
Rb3 -0.00060 -0.00017 -0.00003
Rb4 -0.00202 0.00028 -0.00012
Cs1 0.00045 -0.00010 0.00004
Cs2 0.00015 0.00039 -0.00028
Cs3 -0.00027 0.00008 -0.00067
Cs4 -0.00014 -0.00050 0.00055
Au1 0.00144 0.00120 -0.00259
Au2 -0.00160 -0.00001 -0.00068
Au3 0.00170 0.00051 -0.00095
Au4 -0.00121 -0.00085 0.00037

H10 moved by -0.00084 0.01498 -0.00003
H1 -0.00014 -0.00003 -0.00003
H2 -0.00048 -0.00062 0.00023
H3 0.00024 0.00033 0.00005
H4 0.00036 0.00082 -0.00019
H5 -0.00022 0.00006 0.00077
H6 -0.00038 -0.00028 0.00022
H7 0.00022 0.00075 0.00077
H8 0.00012 0.00029 -0.00002
H9 -0.00038 0.00021 0.00000
H10 -0.01863 -0.04926 -0.00423
H11 0.00012 0.00680 0.00603
H12 0.00126 -0.00020 -0.00309
H13 -0.00021 -0.00024 0.00032
H14 0.00015 0.00001 0.00002
H15 -0.00092 0.00012 -0.00019
H16 -0.00007 0.00367 -0.00574
H17 0.00000 0.00161 0.00330
H18 0.00053 0.00010 0.00038
H19 -0.00033 -0.00029 0.00016
H20 -0.00026 0.00007 0.00013
H21 0.00022 -0.00027 -0.00055
H22 -0.00004 0.00001 -0.00025
H23 0.00005 0.00020 -0.00034
H24 -0.00099 0.00056 0.00032
H25 0.00042 0.00086 -0.00037
H26 -0.00005 0.00080 -0.00031
H27 -0.00105 -0.00002 -0.00001
H28 0.00015 -0.00036 -0.00014
H29 0.00011 -0.00034 0.00019
H30 0.00154 -0.00001 0.00058
H31 -0.00037 -0.00086 0.00164
H32 0.00034 -0.00026 -0.00012
H33 -0.00104 0.00040 -0.00031
H34 -0.00030 0.00029 0.00063
H35 -0.00066 -0.00005 -0.00020
H36 0.00083 -0.00005 0.00029
Zn1 0.00015 -0.00053 0.00023
Zn2 -0.00004 0.00038 -0.00024
Zn3 0.00059 0.00035 -0.00074
Zn4 0.00534 0.01248 -0.00561
Zn5 0.00212 -0.00008 -0.00088
Zn6 0.00977 0.01926 0.00865
Zn7 0.00061 0.00085 0.00052
Zn8 -0.00074 0.00004 -0.00042
Zn9 -0.00007 -0.00105 -0.00100
Zn10 -0.00113 0.00052 -0.00064
Zn11 -0.00041 -0.00003 0.00066
Zn12 0.00002 -0.00067 -0.00027
Rb1 0.00084 -0.00074 -0.00026
Rb2 0.00073 -0.00158 -0.00084
Rb3 -0.00095 0.00078 -0.00055
Rb4 -0.00147 0.00186 0.00000
Cs1 0.00047 -0.00012 0.00010
Cs2 0.00011 0.00034 -0.00020
Cs3 -0.00031 0.00007 -0.00018
Cs4 -0.00017 -0.00035 0.00052
Au1 0.00275 0.00303 -0.00052
Au2 0.00099 0.00063 0.00218
Au3 0.00171 0.00049 -0.00094
Au4 -0.00104 -0.00074 0.00049

H10 moved by 0.00084 -0.01498 0.00003
H1 -0.00022 -0.00006 -0.00003
H2 -0.00053 -0.00080 0.00028
H3 0.00014 -0.00061 -0.00014
H4 0.00054 0.00102 -0.00027
H5 0.00032 0.00032 0.00022
H6 0.00051 0.00032 -0.00024
H7 -0.00036 0.00020 -0.00016
H8 0.00007 -0.00001 0.00019
H9 -0.00025 0.00037 -0.00039
H10 0.01834 0.04779 0.00172
H11 0.00044 -0.00730 -0.00589
H12 -0.00075 -0.00014 0.00346
H13 -0.00028 -0.00019 0.00049
H14 0.00017 -0.00029 -0.00001
H15 -0.00090 -0.00006 -0.00020
H16 -0.00034 -0.00247 0.00606
H17 -0.00077 -0.00125 -0.00284
H18 0.00089 -0.00051 -0.00033
H19 -0.00031 -0.00025 0.00019
H20 -0.00022 0.00011 0.00007
H21 0.00016 -0.00023 -0.00049
H22 -0.00011 -0.00003 -0.00015
H23 0.00005 0.00017 -0.00035
H24 -0.00093 0.00051 0.00028
H25 0.00007 0.00045 0.00102
H26 0.00023 -0.00036 -0.00006
H27 -0.00084 0.00062 0.00005
H28 0.00015 -0.00031 -0.00015
H29 0.00010 -0.00037 0.00016
H30 0.00154 0.00003 0.00059
H31 -0.00029 0.00055 -0.00056
H32 0.00039 -0.00031 -0.00019
H33 -0.00085 -0.00039 -0.00026
H34 -0.00025 0.00033 0.00042
H35 -0.00062 -0.00005 -0.00020
H36 0.00082 -0.00008 0.00026
Zn1 0.00019 -0.00094 0.00068
Zn2 0.00022 0.00110 0.00016
Zn3 0.00058 0.00041 -0.00093
Zn4 -0.00662 -0.01146 0.00575
Zn5 -0.00223 -0.00059 0.00334
Zn6 -0.00903 -0.01988 -0.00681
Zn7 0.00132 -0.00234 0.00067
Zn8 0.00052 0.00058 -0.00012
Zn9 0.00092 0.00128 0.00028
Zn10 -0.00115 0.00036 -0.00056
Zn11 -0.00037 0.00000 0.00070
Zn12 0.00002 -0.00064 -0.00027
Rb1 0.00119 0.00021 -0.00006
Rb2 -0.00029 0.00118 0.00055
Rb3 -0.00046 -0.00009 -0.00003
Rb4 0.00084 -0.00202 -0.00018
Cs1 0.00045 -0.00009 0.00011
Cs2 0.00013 0.00039 -0.00022
Cs3 -0.00024 0.00000 -0.00066
Cs4 -0.00015 -0.00054 0.00073
Au1 -0.00006 -0.00110 -0.00354
Au2 -0.00234 -0.00214 -0.00147
Au3 0.00168 0.00050 -0.00107
Au4 -0.00123 -0.00086 0.00040

H10 moved by -0.00199 -0.00056 0.01486
H1 -0.00013 -0.00004 -0.00039
H2 -0.00053 -0.00087 0.00027
H3 0.00072 0.00007 0.00027
H4 0.00041 0.00102 -0.00026
H5 0.00022 0.00050 0.00069
H6 -0.00097 0.00000 0.00023
H7 0.00010 0.00091 0.00074
H8 0.00003 0.00014 0.00034
H9 -0.00016 0.00083 0.00109
H10 0.01410 0.00229 -0.08413
H11 0.00100 -0.00262 -0.00263
H12 0.00070 -0.00068 0.00136
H13 -0.00014 -0.00042 0.00106
H14 0.00009 0.00002 0.00018
H15 -0.00082 0.00001 0.00005
H16 -0.00055 0.00088 0.00059
H17 -0.00236 -0.00063 -0.00142
H18 0.00045 -0.00036 -0.00088
H19 -0.00029 -0.00025 0.00026
H20 -0.00022 0.00009 0.00003
H21 0.00021 -0.00029 -0.00049
H22 -0.00007 0.00004 -0.00012
H23 0.00004 0.00019 -0.00042
H24 -0.00091 0.00053 0.00023
H25 0.00009 -0.00005 0.00100
H26 0.00001 0.00034 0.00057
H27 -0.00045 0.00000 0.00012
H28 0.00012 -0.00030 0.00049
H29 0.00004 -0.00044 0.00076
H30 0.00170 -0.00004 0.00106
H31 0.00071 -0.00110 0.00525
H32 0.00024 -0.00034 -0.00006
H33 -0.00072 -0.00011 -0.00017
H34 -0.00033 0.00018 0.00125
H35 -0.00078 -0.00007 0.00019
H36 0.00092 0.00000 0.00070
Zn1 -0.00079 -0.00077 -0.00026
Zn2 0.00025 0.00051 -0.00043
Zn3 0.00046 0.00039 -0.00113
Zn4 -0.02324 -0.02115 0.04421
Zn5 0.00051 -0.00062 0.00460
Zn6 0.01156 0.01962 0.02501
Zn7 0.00045 0.00147 0.00043
Zn8 0.00024 -0.00001 -0.00030
Zn9 0.00038 0.00029 -0.00109
Zn10 -0.00138 0.00063 -0.00122
Zn11 -0.00049 -0.00012 0.00022
Zn12 0.00024 -0.00062 -0.00076
Rb1 0.00119 -0.00003 0.00055
Rb2 0.00006 -0.00124 0.00048
Rb3 -0.00069 0.00013 0.00045
Rb4 -0.00013 -0.00010 0.00113
Cs1 0.00048 -0.00016 -0.00050
Cs2 0.00001 0.00036 -0.00127
Cs3 -0.00015 0.00019 -0.00120
Cs4 -0.00024 -0.00047 -0.00073
Au1 0.00041 0.00299 0.00396
Au2 -0.00260 -0.00071 0.00042
Au3 0.00175 0.00055 -0.00096
Au4 -0.00076 -0.00056 0.00053

H10 moved by 0.00199 0.00056 -0.01486
H1 -0.00023 -0.00004 0.00033
H2 -0.00048 -0.00056 0.00024
H3 -0.00036 -0.00035 -0.00036
H4 0.00049 0.00082 -0.00020
H5 -0.00013 -0.00012 0.00031
H6 0.00114 0.00002 -0.00027
H7 -0.00024 0.00002 -0.00014
H8 0.00016 0.00014 -0.00017
H9 -0.00046 -0.00027 -0.00150
H10 -0.01247 -0.00160 0.08043
H11 -0.00043 0.00189 0.00267
H12 -0.00017 0.00029 -0.00098
H13 -0.00035 -0.00002 -0.00026
H14 0.00022 -0.00030 -0.00017
H15 -0.00099 0.00005 -0.00043
H16 0.00014 0.00042 -0.00039
H17 0.00157 0.00096 0.00186
H18 0.00097 -0.00005 0.00092
H19 -0.00035 -0.00030 0.00010
H20 -0.00025 0.00010 0.00017
H21 0.00016 -0.00021 -0.00055
H22 -0.00009 -0.00007 -0.00028
H23 0.00005 0.00018 -0.00027
H24 -0.00100 0.00054 0.00037
H25 0.00040 0.00134 -0.00037
H26 0.00016 0.00010 -0.00096
H27 -0.00143 0.00059 -0.00010
H28 0.00018 -0.00037 -0.00079
H29 0.00017 -0.00028 -0.00041
H30 0.00139 0.00006 0.00011
H31 -0.00135 0.00076 -0.00409
H32 0.00050 -0.00023 -0.00026
H33 -0.00118 0.00012 -0.00040
H34 -0.00021 0.00044 -0.00021
H35 -0.00050 -0.00004 -0.00058
H36 0.00073 -0.00013 -0.00015
Zn1 0.00115 -0.00069 0.00118
Zn2 -0.00007 0.00098 0.00035
Zn3 0.00071 0.00037 -0.00054
Zn4 0.02035 0.02031 -0.04191
Zn5 -0.00064 -0.00010 -0.00208
Zn6 -0.01117 -0.02038 -0.02418
Zn7 0.00147 -0.00291 0.00077
Zn8 -0.00046 0.00063 -0.00023
Zn9 0.00047 -0.00006 0.00035
Zn10 -0.00090 0.00025 0.00003
Zn11 -0.00030 0.00009 0.00114
Zn12 -0.00020 -0.00069 0.00022
Rb1 0.00084 -0.00050 -0.00086
Rb2 0.00038 0.00089 -0.00079
Rb3 -0.00073 0.00056 -0.00101
Rb4 -0.00048 -0.00008 -0.00133
Cs1 0.00044 -0.00005 0.00071
Cs2 0.00024 0.00037 0.00086
Cs3 -0.00040 -0.00012 0.00038
Cs4 -0.00008 -0.00042 0.00198
Au1 0.00228 -0.00095 -0.00783
Au2 0.00124 -0.00080 0.00029
Au3 0.00163 0.00044 -0.00104
Au4 -0.00151 -0.00105 0.00035

H11 moved by 0.01500 -0.00003 0.00000
H1 0.00000 -0.00047 -0.00030
H2 -0.00023 -0.00059 0.00031
H3 0.00026 0.00001 0.00018
H4 0.00007 0.00068 -0.00033
H5 0.00026 0.00055 0.00054
H6 0.00009 -0.00005 -0.00019
H7 -0.00002 0.00048 0.00027
H8 0.00021 0.00009 0.00015
H9 -0.00035 0.00028 -0.00023
H10 0.00006 -0.00039 0.00026
H11 -0.04164 0.02737 0.00530
H12 0.00067 -0.00036 0.00027
H13 -0.00026 -0.00021 0.00041
H14 0.00020 -0.00008 -0.00008
H15 -0.00096 0.00004 -0.00021
H16 -0.00029 0.00023 0.00004
H17 0.00577 -0.00688 0.00343
H18 0.00691 -0.00039 -0.00719
H19 -0.00032 -0.00028 0.00019
H20 -0.00024 0.00009 0.00010
H21 0.00019 -0.00025 -0.00053
H22 -0.00008 -0.00001 -0.00020
H23 0.00005 0.00019 -0.00035
H24 -0.00097 0.00054 0.00031
H25 0.00023 0.00049 0.00022
H26 0.00018 0.00021 0.00007
H27 -0.00094 0.00037 -0.00002
H28 0.00015 -0.00034 -0.00020
H29 0.00011 -0.00035 0.00013
H30 0.00153 0.00002 0.00055
H31 -0.00062 -0.00013 -0.00009
H32 0.00034 -0.00033 -0.00022
H33 -0.00080 0.00015 -0.00026
H34 -0.00029 0.00032 0.00046
H35 -0.00064 -0.00005 -0.00024
H36 0.00082 -0.00007 0.00023
Zn1 0.00023 -0.00079 0.00049
Zn2 -0.00008 0.00083 -0.00004
Zn3 0.00064 0.00041 -0.00086
Zn4 -0.00002 0.00162 -0.00050
Zn5 0.01006 -0.00146 -0.00409
Zn6 0.01717 -0.01923 0.00481
Zn7 0.00085 -0.00081 0.00041
Zn8 -0.00011 0.00022 -0.00018
Zn9 0.00097 -0.00022 0.00030
Zn10 -0.00113 0.00041 -0.00055
Zn11 -0.00040 0.00000 0.00072
Zn12 0.00002 -0.00065 -0.00023
Rb1 0.00073 0.00004 -0.00051
Rb2 0.00078 -0.00007 -0.00050
Rb3 -0.00066 0.00015 -0.00081
Rb4 0.00033 -0.00021 -0.00009
Cs1 0.00047 -0.00010 0.00017
Cs2 0.00014 0.00036 -0.00006
Cs3 -0.00027 0.00006 -0.00024
Cs4 -0.00016 -0.00044 0.00073
Au1 0.00160 0.00095 -0.00148
Au2 -0.00121 -0.00162 0.00031
Au3 0.00169 0.00049 -0.00104
Au4 -0.00109 -0.00081 0.00045

H11 moved by -0.01500 0.00003 0.00000
H1 -0.00037 0.00038 0.00024
H2 -0.00077 -0.00082 0.00019
H3 0.00013 -0.00030 -0.00027
H4 0.00083 0.00116 -0.00013
H5 -0.00016 -0.00015 0.00045
H6 0.00004 0.00008 0.00017
H7 -0.00011 0.00046 0.00034
H8 -0.00001 0.00019 0.00002
H9 -0.00028 0.00029 -0.00015
H10 0.00028 -0.00003 -0.00115
H11 0.04222 -0.02707 -0.00599
H12 -0.00014 -0.00001 0.00010
H13 -0.00023 -0.00023 0.00039
H14 0.00011 -0.00019 0.00009
H15 -0.00085 0.00002 -0.00017
H16 -0.00011 0.00105 0.00017
H17 -0.00640 0.00713 -0.00295
H18 -0.00561 0.00000 0.00736
H19 -0.00032 -0.00027 0.00016
H20 -0.00024 0.00010 0.00010
H21 0.00019 -0.00025 -0.00051
H22 -0.00007 -0.00001 -0.00020
H23 0.00005 0.00018 -0.00034
H24 -0.00095 0.00054 0.00029
H25 0.00026 0.00081 0.00042
H26 -0.00001 0.00023 -0.00046
H27 -0.00095 0.00022 0.00006
H28 0.00015 -0.00033 -0.00009
H29 0.00010 -0.00036 0.00022
H30 0.00155 0.00000 0.00063
H31 -0.00004 -0.00018 0.00120
H32 0.00039 -0.00024 -0.00009
H33 -0.00110 -0.00014 -0.00032
H34 -0.00026 0.00030 0.00058
H35 -0.00064 -0.00005 -0.00016
H36 0.00082 -0.00006 0.00032
Zn1 0.00010 -0.00068 0.00042
Zn2 0.00026 0.00064 -0.00004
Zn3 0.00052 0.00035 -0.00081
Zn4 -0.00106 -0.00060 0.00023
Zn5 -0.01016 0.00076 0.00696
Zn6 -0.01728 0.01678 -0.00376
Zn7 0.00107 -0.00065 0.00077
Zn8 -0.00011 0.00040 -0.00036
Zn9 -0.00012 0.00047 -0.00103
Zn10 -0.00115 0.00047 -0.00065
Zn11 -0.00039 -0.00003 0.00064
Zn12 0.00002 -0.00066 -0.00031
Rb1 0.00130 -0.00056 0.00020
Rb2 -0.00034 -0.00032 0.00023
Rb3 -0.00076 0.00053 0.00023
Rb4 -0.00104 -0.00002 -0.00012
Cs1 0.00045 -0.00011 0.00004
Cs2 0.00011 0.00037 -0.00037
Cs3 -0.00028 0.00002 -0.00060
Cs4 -0.00016 -0.00045 0.00051
Au1 0.00110 0.00105 -0.00254
Au2 -0.00013 0.00012 0.00036
Au3 0.00170 0.00050 -0.00096
Au4 -0.00118 -0.00079 0.00043

H11 moved by -0.00084 0.01498 -0.00003
H1 -0.00026 0.00001 0.00015
H2 -0.00033 -0.00085 0.00029
H3 0.00034 -0.00018 -0.00021
H4 0.00023 0.00115 -0.00031
H5 0.00005 0.00023 0.00037
H6 -0.00001 0.00003 0.00011
H7 -0.00008 0.00062 0.00030
H8 0.00003 0.00013 -0.00008
H9 -0.00041 0.00056 -0.00029
H10 0.00012 0.00671 -0.00249
H11 0.02847 -0.07066 0.01904
H12 0.00035 0.00041 0.00019
H13 -0.00029 -0.00020 0.00039
H14 0.00024 -0.00013 -0.00008
H15 -0.00094 -0.00005 -0.00034
H16 -0.00101 0.00326 0.00042
H17 -0.00100 0.00307 -0.00213
H18 -0.00100 -0.00082 0.00271
H19 -0.00032 -0.00025 0.00016
H20 -0.00024 0.00009 0.00010
H21 0.00018 -0.00024 -0.00051
H22 -0.00008 -0.00002 -0.00019
H23 0.00004 0.00016 -0.00034
H24 -0.00095 0.00053 0.00030
H25 0.00047 0.00125 0.00049
H26 0.00005 0.00045 0.00014
H27 -0.00098 0.00047 0.00034
H28 0.00015 -0.00033 -0.00020
H29 0.00011 -0.00035 0.00011
H30 0.00152 0.00003 0.00055
H31 -0.00038 0.00089 -0.00074
H32 0.00036 -0.00020 -0.00004
H33 -0.00100 -0.00017 -0.00039
H34 -0.00028 0.00033 0.00046
H35 -0.00061 -0.00005 -0.00024
H36 0.00080 -0.00009 0.00021
Zn1 0.00023 -0.00079 0.00045
Zn2 0.00002 0.00060 0.00000
Zn3 0.00064 0.00043 -0.00070
Zn4 -0.00187 -0.00059 0.00076
Zn5 0.00059 0.00480 -0.00568
Zn6 -0.02335 0.04008 -0.00867
Zn7 0.00165 -0.00113 0.00012
Zn8 -0.00034 -0.00014 -0.00084
Zn9 -0.00042 0.00130 0.00012
Zn10 -0.00111 0.00041 -0.00055
Zn11 -0.00038 0.00001 0.00074
Zn12 -0.00001 -0.00065 -0.00022
Rb1 0.00094 -0.00052 -0.00038
Rb2 0.00020 0.00193 -0.00161
Rb3 -0.00045 0.00068 -0.00024
Rb4 0.00009 0.00143 0.00002
Cs1 0.00045 -0.00012 0.00019
Cs2 0.00014 0.00041 -0.00010
Cs3 -0.00028 0.00006 -0.00048
Cs4 -0.00016 -0.00042 0.00096
Au1 0.00102 0.00381 -0.00455
Au2 -0.00146 0.00293 0.00306
Au3 0.00168 0.00047 -0.00107
Au4 -0.00111 -0.00079 0.00044

H11 moved by 0.00084 -0.01498 0.00003
H1 -0.00010 -0.00009 -0.00021
H2 -0.00067 -0.00057 0.00022
H3 0.00005 -0.00010 0.00011
H4 0.00066 0.00069 -0.00015
H5 0.00004 0.00016 0.00063
H6 0.00014 0.00001 -0.00014
H7 -0.00005 0.00033 0.00031
H8 0.00016 0.00014 0.00025
H9 -0.00022 0.00001 -0.00010
H10 0.00021 -0.00737 0.00162
H11 -0.03037 0.07311 -0.01997
H12 0.00016 -0.00076 0.00020
H13 -0.00020 -0.00024 0.00041
H14 0.00008 -0.00015 0.00009
H15 -0.00088 0.00011 -0.00005
H16 0.00058 -0.00191 -0.00018
H17 0.00024 -0.00273 0.00260
H18 0.00244 0.00038 -0.00269
H19 -0.00032 -0.00029 0.00020
H20 -0.00024 0.00009 0.00010
H21 0.00020 -0.00026 -0.00052
H22 -0.00007 0.00000 -0.00021
H23 0.00006 0.00021 -0.00035
H24 -0.00097 0.00054 0.00030
H25 0.00003 0.00005 0.00015
H26 0.00012 -0.00001 -0.00053
H27 -0.00091 0.00012 -0.00030
H28 0.00014 -0.00034 -0.00009
H29 0.00010 -0.00037 0.00024
H30 0.00156 -0.00001 0.00063
H31 -0.00028 -0.00121 0.00189
H32 0.00037 -0.00037 -0.00027
H33 -0.00090 0.00018 -0.00018
H34 -0.00026 0.00029 0.00059
H35 -0.00067 -0.00005 -0.00016
H36 0.00085 -0.00004 0.00034
Zn1 0.00011 -0.00068 0.00046
Zn2 0.00016 0.00088 -0.00008
Zn3 0.00053 0.00033 -0.00097
Zn4 0.00082 0.00152 -0.00108
Zn5 -0.00056 -0.00553 0.00791
Zn6 0.02549 -0.04468 0.01068
Zn7 0.00028 -0.00032 0.00107
Zn8 0.00012 0.00076 0.00031
Zn9 0.00127 -0.00105 -0.00083
Zn10 -0.00116 0.00047 -0.00065
Zn11 -0.00040 -0.00004 0.00062
Zn12 0.00005 -0.00065 -0.00032
Rb1 0.00109 0.00000 0.00007
Rb2 0.00024 -0.00217 0.00122
Rb3 -0.00096 0.00000 -0.00034
Rb4 -0.00069 -0.00160 -0.00019
Cs1 0.00047 -0.00010 0.00002
Cs2 0.00011 0.00032 -0.00032
Cs3 -0.00027 0.00002 -0.00036
Cs4 -0.00016 -0.00046 0.00028
Au1 0.00170 -0.00184 0.00055
Au2 0.00010 -0.00440 -0.00234
Au3 0.00171 0.00052 -0.00093
Au4 -0.00115 -0.00081 0.00045

H11 moved by -0.00199 -0.00056 0.01486
H1 -0.00070 0.00077 0.00020
H2 -0.00072 -0.00072 0.00009
H3 0.00013 -0.00009 0.00003
H4 0.00074 0.00100 -0.00001
H5 0.00007 -0.00066 0.00087
H6 0.00014 0.00001 -0.00004
H7 -0.00005 0.00038 0.00056
H8 0.00010 -0.00005 0.00064
H9 -0.00009 0.00005 0.00019
H10 0.00097 0.00549 -0.00277
H11 0.01130 0.01786 -0.06555
H12 0.00000 0.00009 -0.00078
H13 -0.00015 -0.00035 0.00099
H14 -0.00001 -0.00033 0.00031
H15 -0.00071 0.00003 0.00037
H16 -0.00077 0.00213 -0.00143
H17 -0.00270 0.00174 -0.00214
H18 -0.00055 -0.00045 0.00209
H19 -0.00030 -0.00025 0.00020
H20 -0.00024 0.00008 0.00008
H21 0.00021 -0.00030 -0.00049
H22 -0.00003 0.00006 -0.00020
H23 0.00004 0.00019 -0.00040
H24 -0.00090 0.00055 0.00023
H25 0.00051 0.00053 0.00113
H26 0.00035 0.00057 0.00018
H27 -0.00040 -0.00013 0.00029
H28 0.00012 -0.00031 0.00048
H29 0.00006 -0.00045 0.00073
H30 0.00168 -0.00005 0.00101
H31 0.00045 -0.00158 0.00341
H32 0.00021 -0.00021 -0.00006
H33 -0.00081 0.00025 -0.00010
H34 -0.00026 0.00018 0.00114
H35 -0.00075 -0.00005 0.00017
H36 0.00094 0.00001 0.00071
Zn1 -0.00018 -0.00068 0.00016
Zn2 0.00040 0.00101 -0.00035
Zn3 0.00032 0.00026 -0.00142
Zn4 -0.00070 -0.00014 0.00390
Zn5 -0.01441 0.00155 0.03696
Zn6 0.00973 -0.02099 0.01529
Zn7 0.00058 0.00048 0.00119
Zn8 -0.00009 0.00022 -0.00019
Zn9 -0.00203 -0.00178 -0.00081
Zn10 -0.00136 0.00059 -0.00112
Zn11 -0.00044 -0.00013 0.00022
Zn12 0.00021 -0.00065 -0.00073
Rb1 0.00127 -0.00043 0.00082
Rb2 -0.00036 -0.00173 0.00206
Rb3 -0.00075 0.00029 0.00064
Rb4 -0.00061 -0.00015 0.00117
Cs1 0.00048 -0.00008 -0.00046
Cs2 -0.00003 0.00037 -0.00124
Cs3 -0.00022 -0.00006 -0.00111
Cs4 -0.00021 -0.00055 -0.00056
Au1 0.00019 -0.00377 0.00127
Au2 -0.00029 0.00050 0.00259
Au3 0.00171 0.00061 -0.00087
Au4 -0.00108 -0.00072 0.00048

H11 moved by 0.00199 0.00056 -0.01486
H1 0.00037 -0.00087 -0.00029
H2 -0.00029 -0.00071 0.00042
H3 0.00026 -0.00019 -0.00013
H4 0.00015 0.00084 -0.00045
H5 0.00003 0.00107 0.00012
H6 -0.00001 0.00002 0.00002
H7 -0.00008 0.00056 0.00005
H8 0.00010 0.00034 -0.00047
H9 -0.00054 0.00053 -0.00057
H10 -0.00065 -0.00593 0.00191
H11 -0.00907 -0.01922 0.06291
H12 0.00051 -0.00046 0.00117
H13 -0.00034 -0.00009 -0.00019
H14 0.00032 0.00005 -0.00030
H15 -0.00110 0.00002 -0.00076
H16 0.00036 -0.00083 0.00163
H17 0.00191 -0.00131 0.00259
H18 0.00197 0.00004 -0.00202
H19 -0.00034 -0.00029 0.00016
H20 -0.00023 0.00010 0.00012
H21 0.00017 -0.00021 -0.00055
H22 -0.00013 -0.00008 -0.00020
H23 0.00005 0.00018 -0.00030
H24 -0.00102 0.00052 0.00037
H25 -0.00001 0.00077 -0.00050
H26 -0.00017 -0.00012 -0.00055
H27 -0.00148 0.00072 -0.00025
H28 0.00018 -0.00036 -0.00077
H29 0.00016 -0.00026 -0.00038
H30 0.00140 0.00008 0.00017
H31 -0.00109 0.00127 -0.00227
H32 0.00052 -0.00036 -0.00026
H33 -0.00109 -0.00024 -0.00048
H34 -0.00029 0.00044 -0.00010
H35 -0.00053 -0.00005 -0.00056
H36 0.00071 -0.00014 -0.00016
Zn1 0.00052 -0.00079 0.00074
Zn2 -0.00022 0.00047 0.00026
Zn3 0.00085 0.00050 -0.00024
Zn4 -0.00038 0.00115 -0.00417
Zn5 0.01269 -0.00181 -0.03144
Zn6 -0.00989 0.01951 -0.01495
Zn7 0.00134 -0.00193 0.00000
Zn8 -0.00014 0.00039 -0.00035
Zn9 0.00287 0.00202 0.00013
Zn10 -0.00092 0.00029 -0.00008
Zn11 -0.00035 0.00010 0.00114
Zn12 -0.00017 -0.00065 0.00019
Rb1 0.00077 -0.00010 -0.00113
Rb2 0.00081 0.00147 -0.00243
Rb3 -0.00067 0.00039 -0.00121
Rb4 -0.00001 -0.00002 -0.00137
Cs1 0.00044 -0.00013 0.00067
Cs2 0.00028 0.00036 0.00083
Cs3 -0.00033 0.00014 0.00028
Cs4 -0.00011 -0.00034 0.00181
Au1 0.00249 0.00567 -0.00521
Au2 -0.00106 -0.00199 -0.00188
Au3 0.00168 0.00038 -0.00113
Au4 -0.00118 -0.00088 0.00040

H12 moved by 0.01500 -0.00003 0.00000
H1 -0.00014 -0.00005 -0.00010
H2 -0.00043 -0.00095 -0.00012
H3 -0.00009 -0.00009 0.00018
H4 0.00044 0.00118 0.00008
H5 -0.00001 0.00018 0.00060
H6 0.00033 -0.00009 -0.00011
H7 -0.00025 0.00042 0.00055
H8 0.00007 0.00008 0.00030
H9 -0.00032 0.00026 -0.00022
H10 0.00563 0.00109 0.00077
H11 0.00068 -0.00023 -0.00018
H12 -0.14615 -0.00278 -0.01227
H13 -0.00027 -0.00024 0.00056
H14 0.00019 -0.00010 0.00011
H15 -0.00093 0.00002 -0.00019
H16 0.00440 0.00078 0.00142
H17 0.00305 0.00107 0.00015
H18 0.00017 -0.00042 -0.00011
H19 -0.00026 -0.00022 0.00016
H20 -0.00022 0.00010 0.00006
H21 0.00017 -0.00025 -0.00049
H22 -0.00010 -0.00001 -0.00014
H23 -0.00001 0.00013 -0.00036
H24 -0.00093 0.00052 0.00027
H25 0.00006 0.00053 0.00080
H26 0.00007 0.00017 0.00037
H27 -0.00041 0.00027 0.00003
H28 0.00014 -0.00034 -0.00002
H29 0.00009 -0.00038 0.00028
H30 0.00159 0.00000 0.00068
H31 -0.00086 0.00003 0.00093
H32 0.00002 -0.00028 -0.00009
H33 -0.00029 0.00008 -0.00060
H34 -0.00026 0.00027 0.00069
H35 -0.00067 -0.00005 -0.00013
H36 0.00085 -0.00005 0.00036
Zn1 0.00032 -0.00061 0.00028
Zn2 0.00009 0.00072 -0.00024
Zn3 0.00066 0.00034 -0.00096
Zn4 0.12410 0.00257 0.00948
Zn5 0.00038 -0.00014 0.00184
Zn6 -0.00007 -0.00395 0.00003
Zn7 0.00071 -0.00055 -0.00027
Zn8 0.00045 0.00022 -0.00114
Zn9 -0.00093 0.00016 -0.00033
Zn10 -0.00121 0.00048 -0.00069
Zn11 -0.00043 -0.00005 0.00058
Zn12 0.00008 -0.00065 -0.00035
Rb1 0.00189 0.00131 -0.00104
Rb2 -0.00020 0.00008 0.00034
Rb3 -0.00074 0.00064 0.00015
Rb4 0.00103 -0.00050 0.00025
Cs1 0.00046 -0.00011 -0.00001
Cs2 0.00004 0.00039 -0.00028
Cs3 -0.00031 0.00005 -0.00051
Cs4 -0.00022 -0.00046 0.00043
Au1 0.00518 0.00075 -0.00152
Au2 0.00285 -0.00109 0.00023
Au3 0.00166 0.00052 -0.00100
Au4 -0.00117 -0.00078 0.00050

H12 moved by -0.01500 0.00003 0.00000
H1 -0.00023 -0.00004 0.00004
H2 -0.00058 -0.00046 0.00064
H3 0.00048 -0.00020 -0.00028
H4 0.00046 0.00065 -0.00055
H5 0.00011 0.00021 0.00040
H6 -0.00021 0.00013 0.00009
H7 0.00012 0.00052 0.00007
H8 0.00013 0.00020 -0.00013
H9 -0.00030 0.00031 -0.00016
H10 -0.00524 -0.00155 -0.00167
H11 -0.00012 -0.00046 0.00022
H12 0.13709 0.00230 0.01148
H13 -0.00022 -0.00020 0.00024
H14 0.00012 -0.00018 -0.00010
H15 -0.00088 0.00003 -0.00020
H16 -0.00476 0.00046 -0.00121
H17 -0.00382 -0.00067 0.00029
H18 0.00126 0.00001 0.00016
H19 -0.00038 -0.00033 0.00020
H20 -0.00025 0.00009 0.00014
H21 0.00021 -0.00026 -0.00055
H22 -0.00006 -0.00001 -0.00026
H23 0.00011 0.00024 -0.00033
H24 -0.00099 0.00055 0.00033
H25 0.00043 0.00077 -0.00016
H26 0.00010 0.00027 -0.00076
H27 -0.00148 0.00032 0.00000
H28 0.00015 -0.00034 -0.00026
H29 0.00012 -0.00034 0.00007
H30 0.00150 0.00003 0.00050
H31 0.00021 -0.00035 0.00018
H32 0.00071 -0.00029 -0.00022
H33 -0.00161 -0.00007 0.00004
H34 -0.00029 0.00035 0.00035
H35 -0.00061 -0.00005 -0.00026
H36 0.00079 -0.00008 0.00020
Zn1 0.00002 -0.00085 0.00062
Zn2 0.00009 0.00076 0.00016
Zn3 0.00051 0.00042 -0.00071
Zn4 -0.11572 -0.00142 -0.00858
Zn5 -0.00051 -0.00060 0.00066
Zn6 -0.00001 0.00248 0.00066
Zn7 0.00122 -0.00090 0.00146
Zn8 -0.00068 0.00040 0.00061
Zn9 0.00179 0.00007 -0.00040
Zn10 -0.00106 0.00040 -0.00051
Zn11 -0.00036 0.00001 0.00078
Zn12 -0.00004 -0.00066 -0.00019
Rb1 0.00014 -0.00188 0.00075
Rb2 0.00065 -0.00044 -0.00062
Rb3 -0.00069 0.00005 -0.00072
Rb4 -0.00165 0.00030 -0.00039
Cs1 0.00046 -0.00011 0.00021
Cs2 0.00021 0.00034 -0.00015
Cs3 -0.00024 0.00002 -0.00033
Cs4 -0.00010 -0.00043 0.00081
Au1 -0.00252 0.00122 -0.00249
Au2 -0.00418 -0.00041 0.00046
Au3 0.00173 0.00047 -0.00100
Au4 -0.00109 -0.00082 0.00039

H12 moved by -0.00084 0.01498 -0.00003
H1 -0.00022 -0.00007 -0.00007
H2 -0.00064 -0.00068 -0.00010
H3 0.00018 -0.00011 0.00005
H4 0.00057 0.00098 0.00003
H5 0.00006 0.00021 0.00057
H6 0.00001 0.00001 -0.00002
H7 -0.00005 0.00040 0.00071
H8 0.00009 0.00041 -0.00016
H9 -0.00034 0.00022 -0.00022
H10 0.00251 -0.00019 -0.00065
H11 0.00009 0.00022 0.00031
H12 0.00620 -0.02079 0.00644
H13 -0.00022 -0.00022 0.00020
H14 0.00015 -0.00009 0.00004
H15 -0.00089 0.00007 -0.00022
H16 -0.00652 0.00296 -0.00179
H17 -0.00003 0.00107 -0.00022
H18 0.00073 0.00064 0.00041
H19 -0.00036 -0.00035 0.00021
H20 -0.00024 0.00009 0.00015
H21 0.00020 -0.00027 -0.00056
H22 -0.00006 -0.00001 -0.00026
H23 0.00008 0.00027 -0.00035
H24 -0.00097 0.00055 0.00033
H25 0.00030 0.00034 -0.00002
H26 0.00018 0.00040 -0.00065
H27 -0.00104 0.00023 0.00002
H28 0.00015 -0.00036 -0.00021
H29 0.00012 -0.00033 0.00012
H30 0.00153 -0.00001 0.00054
H31 -0.00087 -0.00063 0.00193
H32 0.00036 -0.00021 -0.00066
H33 -0.00088 0.00042 -0.00031
H34 -0.00027 0.00032 0.00050
H35 -0.00064 -0.00005 -0.00023
H36 0.00082 -0.00006 0.00025
Zn1 0.00031 -0.00053 0.00035
Zn2 0.00011 0.00047 -0.00012
Zn3 0.00055 0.00036 -0.00071
Zn4 -0.00659 0.00742 -0.00017
Zn5 0.00015 -0.00124 0.00068
Zn6 0.00184 -0.00022 0.00016
Zn7 0.00090 0.00039 0.00065
Zn8 -0.00018 0.00028 0.00048
Zn9 0.00088 -0.00053 -0.00114
Zn10 -0.00110 0.00049 -0.00055
Zn11 -0.00039 0.00000 0.00072
Zn12 0.00000 -0.00068 -0.00022
Rb1 0.00243 0.00280 -0.00222
Rb2 0.00055 -0.00043 -0.00083
Rb3 -0.00071 0.00111 -0.00047
Rb4 -0.00043 0.00282 -0.00199
Cs1 0.00046 -0.00011 0.00016
Cs2 0.00013 0.00034 -0.00005
Cs3 -0.00027 0.00004 -0.00030
Cs4 -0.00014 -0.00046 0.00065
Au1 0.00413 0.00178 -0.00122
Au2 -0.00323 0.00079 0.00049
Au3 0.00169 0.00050 -0.00093
Au4 -0.00116 -0.00080 0.00046

H12 moved by 0.00084 -0.01498 0.00003
H1 -0.00015 -0.00002 0.00001
H2 -0.00037 -0.00074 0.00061
H3 0.00020 -0.00018 -0.00014
H4 0.00032 0.00086 -0.00050
H5 0.00004 0.00017 0.00042
H6 0.00012 0.00002 -0.00001
H7 -0.00008 0.00054 -0.00010
H8 0.00011 -0.00013 0.00033
H9 -0.00028 0.00036 -0.00016
H10 -0.00221 -0.00030 -0.00026
H11 0.00048 -0.00092 -0.00028
H12 -0.00449 0.02032 -0.00597
H13 -0.00027 -0.00021 0.00061
H14 0.00016 -0.00019 -0.00003
H15 -0.00092 -0.00001 -0.00016
H16 0.00616 -0.00171 0.00202
H17 -0.00075 -0.00072 0.00066
H18 0.00070 -0.00104 -0.00035
H19 -0.00028 -0.00020 0.00015
H20 -0.00023 0.00009 0.00005
H21 0.00018 -0.00024 -0.00048
H22 -0.00009 -0.00002 -0.00014
H23 0.00001 0.00010 -0.00035
H24 -0.00095 0.00052 0.00027
H25 0.00019 0.00096 0.00066
H26 0.00000 0.00004 0.00027
H27 -0.00085 0.00036 0.00001
H28 0.00014 -0.00031 -0.00008
H29 0.00009 -0.00038 0.00024
H30 0.00156 0.00003 0.00064
H31 0.00023 0.00030 -0.00079
H32 0.00037 -0.00037 0.00035
H33 -0.00102 -0.00040 -0.00026
H34 -0.00028 0.00030 0.00055
H35 -0.00064 -0.00006 -0.00016
H36 0.00083 -0.00007 0.00030
Zn1 0.00002 -0.00093 0.00055
Zn2 0.00007 0.00100 0.00004
Zn3 0.00062 0.00040 -0.00096
Zn4 0.00449 -0.00633 -0.00019
Zn5 -0.00028 0.00051 0.00182
Zn6 -0.00199 -0.00127 0.00055
Zn7 0.00101 -0.00184 0.00054
Zn8 -0.00004 0.00034 -0.00101
Zn9 -0.00003 0.00077 0.00040
Zn10 -0.00118 0.00039 -0.00065
Zn11 -0.00039 -0.00003 0.00064
Zn12 0.00005 -0.00063 -0.00033
Rb1 -0.00048 -0.00343 0.00202
Rb2 -0.00011 0.00007 0.00055
Rb3 -0.00072 -0.00040 -0.00007
Rb4 -0.00020 -0.00286 0.00168
Cs1 0.00046 -0.00011 0.00004
Cs2 0.00012 0.00039 -0.00037
Cs3 -0.00028 0.00004 -0.00054
Cs4 -0.00019 -0.00043 0.00059
Au1 -0.00147 0.00020 -0.00279
Au2 0.00187 -0.00228 0.00019
Au3 0.00170 0.00049 -0.00107
Au4 -0.00111 -0.00080 0.00042

H12 moved by -0.00199 -0.00056 0.01486
H1 -0.00012 -0.00002 -0.00021
H2 -0.00067 -0.00095 0.00018
H3 0.00030 -0.00005 0.00010
H4 0.00054 0.00108 -0.00017
H5 0.00007 0.00024 0.00060
H6 -0.00004 -0.00009 -0.00007
H7 -0.00004 0.00069 0.00142
H8 0.00007 0.00005 0.00045
H9 -0.00034 0.00027 0.00004
H10 -0.00742 -0.00403 -0.00047
H11 0.00032 -0.00039 -0.00093
H12 0.00804 0.00636 -0.01771
H13 -0.00024 -0.00031 0.00084
H14 0.00022 -0.00003 0.00016
H15 -0.00092 0.00002 -0.00011
H16 -0.00105 0.00222 -0.00169
H17 -0.00111 -0.00035 -0.00162
H18 0.00070 -0.00073 -0.00097
H19 -0.00033 -0.00028 0.00024
H20 -0.00024 0.00008 0.00008
H21 0.00022 -0.00028 -0.00051
H22 -0.00005 0.00003 -0.00018
H23 0.00006 0.00021 -0.00036
H24 -0.00096 0.00054 0.00027
H25 0.00018 0.00062 0.00036
H26 0.00006 0.00049 0.00001
H27 -0.00104 0.00029 0.00080
H28 0.00012 -0.00034 0.00026
H29 0.00007 -0.00041 0.00053
H30 0.00164 -0.00003 0.00082
H31 -0.00143 0.00007 0.00084
H32 0.00038 -0.00024 0.00012
H33 -0.00151 -0.00007 -0.00009
H34 -0.00027 0.00021 0.00102
H35 -0.00071 -0.00006 0.00000
H36 0.00088 -0.00003 0.00049
Zn1 0.00031 -0.00044 -0.00011
Zn2 -0.00009 0.00040 -0.00056
Zn3 0.00068 0.00033 -0.00106
Zn4 -0.00215 0.00053 0.00817
Zn5 -0.00087 -0.00022 0.00259
Zn6 0.00025 0.00063 0.00450
Zn7 0.00181 -0.00005 -0.00069
Zn8 -0.00058 0.00000 -0.00041
Zn9 0.00011 -0.00017 -0.00030
Zn10 -0.00127 0.00058 -0.00092
Zn11 -0.00045 -0.00007 0.00040
Zn12 0.00016 -0.00065 -0.00055
Rb1 -0.00067 -0.00319 0.00300
Rb2 0.00069 -0.00075 -0.00010
Rb3 -0.00109 0.00051 0.00107
Rb4 -0.00078 -0.00175 0.00263
Cs1 0.00047 -0.00012 -0.00017
Cs2 0.00010 0.00039 -0.00091
Cs3 -0.00029 0.00007 -0.00065
Cs4 -0.00022 -0.00043 -0.00002
Au1 0.00620 0.00134 -0.00194
Au2 0.00180 -0.00158 0.00189
Au3 0.00163 0.00055 -0.00099
Au4 -0.00111 -0.00069 0.00057

H12 moved by 0.00199 0.00056 -0.01486
H1 -0.00025 -0.00007 0.00015
H2 -0.00034 -0.00047 0.00032
H3 0.00009 -0.00023 -0.00020
H4 0.00036 0.00076 -0.00029
H5 0.00002 0.00015 0.00040
H6 0.00017 0.00012 0.00005
H7 -0.00010 0.00025 -0.00082
H8 0.00012 0.00023 -0.00028
H9 -0.00028 0.00030 -0.00042
H10 0.00776 0.00358 -0.00041
H11 0.00025 -0.00030 0.00096
H12 -0.00630 -0.00680 0.01809
H13 -0.00025 -0.00012 -0.00004
H14 0.00009 -0.00025 -0.00015
H15 -0.00089 0.00003 -0.00028
H16 0.00061 -0.00094 0.00189
H17 0.00033 0.00071 0.00207
H18 0.00072 0.00032 0.00102
H19 -0.00031 -0.00026 0.00012
H20 -0.00023 0.00010 0.00012
H21 0.00016 -0.00023 -0.00053
H22 -0.00010 -0.00005 -0.00022
H23 0.00003 0.00016 -0.00034
H24 -0.00096 0.00053 0.00033
H25 0.00032 0.00068 0.00028
H26 0.00012 -0.00005 -0.00040
H27 -0.00085 0.00030 -0.00076
H28 0.00017 -0.00033 -0.00054
H29 0.00015 -0.00031 -0.00018
H30 0.00145 0.00005 0.00036
H31 0.00079 -0.00040 0.00028
H32 0.00035 -0.00033 -0.00043
H33 -0.00039 0.00009 -0.00047
H34 -0.00027 0.00041 0.00002
H35 -0.00057 -0.00005 -0.00039
H36 0.00076 -0.00010 0.00006
Zn1 0.00002 -0.00103 0.00102
Zn2 0.00028 0.00108 0.00048
Zn3 0.00049 0.00043 -0.00061
Zn4 0.00006 0.00046 -0.00847
Zn5 0.00075 -0.00052 -0.00009
Zn6 -0.00040 -0.00213 -0.00380
Zn7 0.00012 -0.00141 0.00188
Zn8 0.00036 0.00062 -0.00011
Zn9 0.00075 0.00041 -0.00043
Zn10 -0.00100 0.00030 -0.00028
Zn11 -0.00034 0.00004 0.00096
Zn12 -0.00012 -0.00066 0.00001
Rb1 0.00263 0.00252 -0.00324
Rb2 -0.00026 0.00039 -0.00018
Rb3 -0.00037 0.00024 -0.00156
Rb4 0.00016 0.00171 -0.00289
Cs1 0.00045 -0.00009 0.00037
Cs2 0.00015 0.00034 0.00048
Cs3 -0.00026 0.00000 -0.00019
Cs4 -0.00010 -0.00045 0.00126
Au1 -0.00355 0.00064 -0.00208
Au2 -0.00317 0.00009 -0.00120
Au3 0.00176 0.00044 -0.00101
Au4 -0.00115 -0.00091 0.00031

H13 moved by 0.01500 -0.00003 0.00000
H1 -0.00027 0.00004 0.00001
H2 -0.00050 -0.00072 0.00025
H3 0.00028 -0.00003 -0.00013
H4 0.00045 0.00092 -0.00022
H5 0.00003 0.00013 0.00049
H6 0.00000 -0.00009 0.00011
H7 -0.00016 0.00108 -0.00010
H8 0.00002 -0.00080 -0.00035
H9 0.00426 -0.00557 -0.00014
H10 0.00017 -0.00020 -0.00033
H11 0.00027 -0.00039 0.00011
H12 0.00023 -0.00016 0.00019
H13 -0.01814 0.01373 0.00787
H14 0.00047 -0.00042 0.00016
H15 -0.00032 0.00130 -0.00050
H16 -0.00021 0.00064 0.00020
H17 -0.00037 0.00018 0.00024
H18 0.00068 -0.00025 -0.00002
H19 -0.00032 -0.00027 0.00024
H20 -0.00030 -0.00001 0.00014
H21 0.00019 -0.00032 -0.00055
H22 -0.00004 0.00011 -0.00025
H23 0.00003 0.00017 -0.00039
H24 -0.00100 0.00061 0.00033
H25 0.00023 0.00064 0.00034
H26 0.00007 0.00021 -0.00015
H27 -0.00092 0.00030 0.00005
H28 0.00004 -0.00049 0.00025
H29 -0.00009 -0.00021 0.00043
H30 0.00134 -0.00061 -0.00043
H31 -0.00031 -0.00018 0.00065
H32 0.00036 -0.00030 -0.00014
H33 -0.00093 0.00000 -0.00026
H34 -0.00001 0.00039 0.00112
H35 -0.00116 -0.00056 0.00104
H36 0.00068 0.00028 0.00005
Zn1 0.00968 -0.01088 0.00225
Zn2 -0.00029 0.00166 -0.00048
Zn3 0.00243 0.00033 -0.00089
Zn4 -0.00046 0.00052 -0.00022
Zn5 0.00001 -0.00037 0.00121
Zn6 -0.00016 -0.00080 0.00027
Zn7 0.00092 -0.00073 0.00057
Zn8 -0.00006 0.00033 -0.00029
Zn9 0.00039 0.00011 -0.00040
Zn10 -0.00379 0.00140 0.00070
Zn11 -0.00111 -0.00102 0.00097
Zn12 -0.00109 0.00059 -0.00279
Rb1 0.00101 -0.00026 -0.00018
Rb2 0.00037 -0.00004 -0.00059
Rb3 -0.00072 0.00033 -0.00032
Rb4 -0.00022 -0.00050 -0.00115
Cs1 0.00055 -0.00001 0.00052
Cs2 0.00002 0.00046 -0.00017
Cs3 -0.00072 -0.00024 0.00038
Cs4 -0.00004 -0.00054 0.00074
Au1 0.00134 0.00100 -0.00198
Au2 -0.00071 -0.00074 0.00032
Au3 0.00957 0.00024 -0.00905
Au4 -0.00169 -0.00003 0.00028

H13 moved by -0.01500 0.00003 0.00000
H1 -0.00010 -0.00013 -0.00007
H2 -0.00051 -0.00070 0.00026
H3 0.00011 -0.00026 0.00004
H4 0.00045 0.00092 -0.00024
H5 0.00007 0.00026 0.00051
H6 0.00012 0.00012 -0.00013
H7 0.00003 -0.00012 0.00071
H8 0.00018 0.00109 0.00052
H9 -0.00481 0.00608 -0.00023
H10 0.00016 -0.00027 -0.00055
H11 0.00030 -0.00030 -0.00007
H12 0.00028 -0.00021 0.00019
H13 0.01788 -0.01385 -0.00792
H14 -0.00015 0.00014 -0.00015
H15 -0.00150 -0.00124 0.00011
H16 -0.00019 0.00065 0.00001
H17 -0.00040 0.00018 0.00021
H18 0.00074 -0.00016 0.00007
H19 -0.00032 -0.00027 0.00012
H20 -0.00018 0.00020 0.00006
H21 0.00019 -0.00018 -0.00048
H22 -0.00011 -0.00014 -0.00015
H23 0.00006 0.00020 -0.00031
H24 -0.00092 0.00047 0.00027
H25 0.00026 0.00066 0.00031
H26 0.00010 0.00023 -0.00023
H27 -0.00097 0.00029 -0.00001
H28 0.00025 -0.00018 -0.00049
H29 0.00030 -0.00052 -0.00005
H30 0.00175 0.00064 0.00161
H31 -0.00034 -0.00015 0.00049
H32 0.00037 -0.00027 -0.00017
H33 -0.00096 0.00001 -0.00031
H34 -0.00053 0.00023 -0.00006
H35 -0.00012 0.00045 -0.00145
H36 0.00097 -0.00041 0.00050
Zn1 -0.00946 0.00916 -0.00138
Zn2 0.00046 -0.00018 0.00039
Zn3 -0.00126 0.00045 -0.00078
Zn4 -0.00061 0.00050 -0.00005
Zn5 -0.00013 -0.00037 0.00130
Zn6 0.00001 -0.00072 0.00044
Zn7 0.00100 -0.00072 0.00061
Zn8 -0.00015 0.00028 -0.00024
Zn9 0.00045 0.00012 -0.00033
Zn10 0.00149 -0.00056 -0.00189
Zn11 0.00032 0.00100 0.00041
Zn12 0.00119 -0.00187 0.00226
Rb1 0.00102 -0.00027 -0.00013
Rb2 0.00007 -0.00032 0.00030
Rb3 -0.00070 0.00035 -0.00026
Rb4 -0.00038 0.00032 0.00095
Cs1 0.00036 -0.00020 -0.00031
Cs2 0.00022 0.00027 -0.00026
Cs3 0.00013 0.00031 -0.00122
Cs4 -0.00029 -0.00035 0.00049
Au1 0.00135 0.00097 -0.00203
Au2 -0.00064 -0.00075 0.00037
Au3 -0.00637 0.00069 0.00785
Au4 -0.00057 -0.00154 0.00062

H13 moved by -0.00084 0.01498 -0.00003
H1 -0.00013 -0.00006 -0.00002
H2 -0.00052 -0.00073 0.00027
H3 0.00020 -0.00017 0.00003
H4 0.00044 0.00092 -0.00022
H5 0.00008 0.00021 0.00050
H6 -0.00003 0.00006 -0.00003
H7 -0.00016 0.00341 0.00075
H8 -0.00038 0.00302 0.00171
H9 -0.00035 0.00303 0.00160
H10 0.00013 -0.00027 -0.00065
H11 0.00030 -0.00032 -0.00012
H12 0.00024 -0.00019 0.00009
H13 0.01385 -0.03640 -0.01023
H14 0.00014 0.00000 0.00005
H15 -0.00112 -0.00026 -0.00046
H16 -0.00022 0.00068 -0.00007
H17 -0.00039 0.00017 0.00015
H18 0.00071 -0.00020 -0.00003
H19 -0.00030 -0.00027 0.00009
H20 -0.00016 0.00018 0.00006
H21 0.00015 -0.00020 -0.00054
H22 -0.00017 -0.00011 -0.00020
H23 0.00004 0.00020 -0.00030
H24 -0.00088 0.00045 0.00029
H25 0.00025 0.00065 0.00020
H26 0.00011 0.00024 -0.00032
H27 -0.00099 0.00031 -0.00008
H28 0.00060 -0.00087 -0.00100
H29 0.00024 0.00066 -0.00119
H30 0.00182 -0.00024 0.00110
H31 -0.00036 -0.00012 0.00040
H32 0.00039 -0.00027 -0.00022
H33 -0.00098 0.00000 -0.00036
H34 -0.00022 0.00141 0.00069
H35 -0.00043 0.00001 -0.00049
H36 0.00072 0.00065 0.00049
Zn1 -0.01091 0.02345 -0.00649
Zn2 -0.00103 0.00038 -0.00030
Zn3 0.00160 0.00102 0.00080
Zn4 -0.00052 0.00046 0.00002
Zn5 -0.00007 -0.00035 0.00134
Zn6 -0.00008 -0.00071 0.00049
Zn7 0.00104 -0.00076 0.00070
Zn8 -0.00017 0.00030 -0.00016
Zn9 0.00046 0.00014 -0.00026
Zn10 -0.00033 0.00365 -0.00048
Zn11 0.00008 -0.00022 -0.00190
Zn12 -0.00116 -0.00075 -0.00041
Rb1 0.00102 -0.00027 -0.00005
Rb2 0.00032 -0.00036 0.00027
Rb3 -0.00070 0.00035 -0.00017
Rb4 -0.00083 0.00034 0.00228
Cs1 0.00038 -0.00003 -0.00025
Cs2 0.00021 0.00035 -0.00001
Cs3 -0.00005 0.00005 -0.00075
Cs4 0.00005 -0.00047 0.00095
Au1 0.00135 0.00095 -0.00204
Au2 -0.00065 -0.00078 0.00034
Au3 0.00024 -0.00263 0.01102
Au4 -0.00287 0.00033 0.00310

H13 moved by 0.00084 -0.01498 0.00003
H1 -0.00024 -0.00003 -0.00004
H2 -0.00049 -0.00069 0.00024
H3 0.00019 -0.00011 -0.00013
H4 0.00046 0.00092 -0.00024
H5 0.00002 0.00018 0.00049
H6 0.00016 -0.00003 0.00001
H7 0.00004 -0.00258 -0.00013
H8 0.00055 -0.00266 -0.00151
H9 -0.00025 -0.00252 -0.00199
H10 0.00020 -0.00021 -0.00022
H11 0.00027 -0.00037 0.00015
H12 0.00027 -0.00018 0.00029
H13 -0.01558 0.03858 0.01021
H14 0.00017 -0.00027 -0.00005
H15 -0.00068 0.00034 0.00006
H16 -0.00018 0.00061 0.00028
H17 -0.00038 0.00020 0.00030
H18 0.00071 -0.00021 0.00008
H19 -0.00034 -0.00027 0.00027
H20 -0.00031 0.00001 0.00014
H21 0.00023 -0.00031 -0.00049
H22 0.00002 0.00008 -0.00020
H23 0.00005 0.00017 -0.00040
H24 -0.00104 0.00062 0.00031
H25 0.00024 0.00065 0.00045
H26 0.00007 0.00020 -0.00006
H27 -0.00089 0.00028 0.00012
H28 -0.00031 0.00020 0.00074
H29 -0.00002 -0.00138 0.00156
H30 0.00127 0.00026 0.00008
H31 -0.00029 -0.00020 0.00074
H32 0.00035 -0.00030 -0.00008
H33 -0.00092 0.00001 -0.00020
H34 -0.00033 -0.00077 0.00033
H35 -0.00085 -0.00012 0.00011
H36 0.00092 -0.00077 0.00007
Zn1 0.01245 -0.02729 0.00745
Zn2 0.00123 0.00106 0.00028
Zn3 -0.00043 -0.00033 -0.00233
Zn4 -0.00055 0.00056 -0.00029
Zn5 -0.00005 -0.00039 0.00116
Zn6 -0.00008 -0.00081 0.00022
Zn7 0.00088 -0.00069 0.00048
Zn8 -0.00004 0.00032 -0.00038
Zn9 0.00039 0.00009 -0.00048
Zn10 -0.00195 -0.00279 -0.00070
Zn11 -0.00089 0.00018 0.00325
Zn12 0.00123 -0.00055 -0.00015
Rb1 0.00102 -0.00026 -0.00027
Rb2 0.00011 0.00000 -0.00055
Rb3 -0.00071 0.00033 -0.00041
Rb4 0.00023 -0.00055 -0.00248
Cs1 0.00054 -0.00018 0.00046
Cs2 0.00004 0.00037 -0.00042
Cs3 -0.00050 0.00002 -0.00007
Cs4 -0.00037 -0.00042 0.00028
Au1 0.00134 0.00103 -0.00197
Au2 -0.00070 -0.00072 0.00035
Au3 0.00311 0.00366 -0.01246
Au4 0.00061 -0.00200 -0.00223

H13 moved by -0.00199 -0.00056 0.01486
H1 -0.00021 -0.00012 0.00007
H2 -0.00049 -0.00065 0.00024
H3 0.00026 -0.00034 -0.00015
H4 0.00049 0.00090 -0.00025
H5 0.00004 0.00023 0.00033
H6 0.00023 0.00017 0.00000
H7 -0.00021 -0.00562 0.00038
H8 0.00017 0.00050 -0.00151
H9 0.00057 -0.00112 -0.00191
H10 0.00021 -0.00033 0.00022
H11 0.00030 -0.00035 0.00060
H12 0.00042 -0.00038 0.00065
H13 0.00948 -0.01090 -0.11455
H14 -0.00002 -0.00041 -0.00064
H15 -0.00119 -0.00073 -0.00075
H16 -0.00001 0.00047 0.00074
H17 -0.00070 0.00017 0.00064
H18 0.00092 0.00002 0.00062
H19 -0.00036 -0.00029 0.00043
H20 -0.00038 -0.00013 0.00007
H21 0.00038 -0.00039 -0.00042
H22 0.00009 0.00022 -0.00018
H23 0.00008 0.00019 -0.00051
H24 -0.00110 0.00067 0.00021
H25 0.00024 0.00068 0.00102
H26 0.00003 0.00015 0.00041
H27 -0.00075 0.00026 0.00051
H28 -0.00025 0.00080 0.00453
H29 -0.00067 -0.00171 0.00268
H30 0.00157 0.00140 0.00113
H31 -0.00018 -0.00031 0.00127
H32 0.00025 -0.00031 0.00020
H33 -0.00081 0.00006 0.00014
H34 0.00016 0.00046 0.00090
H35 -0.00088 -0.00049 -0.00004
H36 0.00113 -0.00111 -0.00046
Zn1 -0.00693 0.01586 0.00820
Zn2 0.00079 0.00166 0.00279
Zn3 0.00008 0.00210 0.00008
Zn4 -0.00083 0.00083 -0.00075
Zn5 -0.00032 -0.00051 0.00076
Zn6 0.00026 -0.00079 -0.00019
Zn7 0.00067 -0.00050 0.00003
Zn8 0.00013 0.00027 -0.00080
Zn9 0.00032 -0.00002 -0.00088
Zn10 -0.00263 -0.00438 0.00227
Zn11 -0.00076 0.00278 0.00443
Zn12 0.00400 0.00139 0.00147
Rb1 0.00103 -0.00028 -0.00068
Rb2 0.00012 -0.00013 -0.00024
Rb3 -0.00070 0.00035 -0.00098
Rb4 -0.00131 0.00128 0.00538
Cs1 0.00029 -0.00006 0.00142
Cs2 -0.00013 0.00049 -0.00086
Cs3 0.00025 -0.00023 0.00160
Cs4 -0.00059 -0.00017 -0.00053
Au1 0.00130 0.00112 -0.00190
Au2 -0.00068 -0.00060 0.00051
Au3 -0.00194 -0.00441 0.08133
Au4 -0.00121 0.00227 0.00089

H13 moved by 0.00199 0.00056 -0.01486
H1 -0.00016 0.00003 -0.00013
H2 -0.00052 -0.00077 0.00027
H3 0.00013 0.00006 0.00006
H4 0.00042 0.00094 -0.00022
H5 0.00006 0.00016 0.00066
H6 -0.00010 -0.00013 -0.00002
H7 0.00006 0.00649 0.00021
H8 0.00003 -0.00023 0.00165
H9 -0.00118 0.00171 0.00151
H10 0.00012 -0.00015 -0.00109
H11 0.00028 -0.00034 -0.00057
H12 0.00009 0.00001 -0.00026
H13 -0.00980 0.00984 0.12311
H14 0.00034 0.00013 0.00064
H15 -0.00062 0.00078 0.00035
H16 -0.00039 0.00081 -0.00053
H17 -0.00008 0.00020 -0.00019
H18 0.00050 -0.00043 -0.00056
H19 -0.00027 -0.00026 -0.00008
H20 -0.00010 0.00031 0.00013
H21 -0.00001 -0.00012 -0.00062
H22 -0.00025 -0.00025 -0.00022
H23 0.00001 0.00018 -0.00018
H24 -0.00081 0.00040 0.00039
H25 0.00026 0.00062 -0.00037
H26 0.00015 0.00029 -0.00079
H27 -0.00114 0.00033 -0.00047
H28 0.00055 -0.00148 -0.00483
H29 0.00090 0.00101 -0.00234
H30 0.00152 -0.00138 0.00006
H31 -0.00046 -0.00002 -0.00013
H32 0.00048 -0.00027 -0.00051
H33 -0.00109 -0.00004 -0.00070
H34 -0.00070 0.00017 0.00015
H35 -0.00042 0.00038 -0.00033
H36 0.00052 0.00099 0.00102
Zn1 0.00714 -0.01708 -0.00708
Zn2 -0.00061 -0.00017 -0.00283
Zn3 0.00109 -0.00133 -0.00170
Zn4 -0.00023 0.00019 0.00048
Zn5 0.00019 -0.00023 0.00174
Zn6 -0.00041 -0.00073 0.00089
Zn7 0.00125 -0.00095 0.00115
Zn8 -0.00034 0.00035 0.00026
Zn9 0.00053 0.00026 0.00014
Zn10 0.00031 0.00519 -0.00364
Zn11 -0.00004 -0.00277 -0.00313
Zn12 -0.00393 -0.00263 -0.00222
Rb1 0.00101 -0.00025 0.00036
Rb2 0.00031 -0.00023 -0.00002
Rb3 -0.00072 0.00033 0.00039
Rb4 0.00065 -0.00135 -0.00518
Cs1 0.00063 -0.00015 -0.00121
Cs2 0.00038 0.00024 0.00041
Cs3 -0.00080 0.00031 -0.00241
Cs4 0.00027 -0.00072 0.00175
Au1 0.00138 0.00086 -0.00211
Au2 -0.00067 -0.00089 0.00018
Au3 0.00537 0.00571 -0.09127
Au4 -0.00108 -0.00389 -0.00001

H14 moved by 0.01500 -0.00003 0.00000
H1 0.00030 -0.00079 0.00034
H2 -0.00041 -0.00076 0.00017
H3 0.00008 -0.00050 -0.00033
H4 0.00045 0.00097 -0.00011
H5 0.00002 0.00097 0.00007
H6 0.00059 0.00019 0.00016
H7 0.00419 0.00110 -0.00082
H8 0.00630 -0.00027 -0.00124
H9 0.00272 0.00096 -0.00033
H10 0.00025 -0.00024 -0.00049
H11 0.00033 -0.00027 -0.00014
H12 0.00029 -0.00019 0.00026
H13 0.00006 -0.00022 0.00026
H14 -0.17492 -0.00640 0.00889
H15 0.00364 -0.00016 -0.00023
H16 -0.00021 0.00063 -0.00024
H17 -0.00043 0.00020 0.00012
H18 0.00075 -0.00020 0.00002
H19 -0.00032 -0.00028 0.00016
H20 -0.00020 0.00015 0.00013
H21 0.00016 -0.00024 -0.00052
H22 -0.00012 -0.00006 -0.00017
H23 0.00005 0.00019 -0.00033
H24 -0.00095 0.00053 0.00030
H25 0.00024 0.00064 0.00019
H26 0.00009 0.00025 -0.00030
H27 -0.00098 0.00030 -0.00005
H28 0.00013 -0.00034 -0.00029
H29 0.00012 -0.00035 0.00001
H30 0.00122 0.00005 0.00050
H31 -0.00036 -0.00014 0.00047
H32 0.00040 -0.00028 -0.00021
H33 -0.00098 0.00000 -0.00034
H34 -0.00083 0.00051 0.00010
H35 -0.00057 -0.00004 -0.00024
H36 0.00066 -0.00003 0.00031
Zn1 0.00039 -0.00271 0.00144
Zn2 0.14664 0.00654 -0.00318
Zn3 0.00018 0.00181 0.00123
Zn4 -0.00064 0.00058 -0.00008
Zn5 -0.00012 -0.00039 0.00139
Zn6 -0.00010 -0.00087 0.00047
Zn7 0.00101 -0.00070 0.00067
Zn8 -0.00017 0.00029 -0.00018
Zn9 0.00046 0.00010 -0.00031
Zn10 -0.00094 0.00003 -0.00036
Zn11 0.00008 0.00030 0.00104
Zn12 -0.00015 -0.00066 -0.00013
Rb1 0.00103 -0.00027 -0.00012
Rb2 0.00502 0.00016 -0.00504
Rb3 -0.00070 0.00034 -0.00023
Rb4 -0.00016 -0.00005 -0.00049
Cs1 0.00111 -0.00008 0.00118
Cs2 0.00013 0.00037 -0.00001
Cs3 -0.00010 -0.00031 -0.00100
Cs4 -0.00011 -0.00047 0.00079
Au1 0.00139 0.00098 -0.00204
Au2 -0.00061 -0.00078 0.00043
Au3 0.00214 0.00047 -0.00099
Au4 0.00248 -0.00056 -0.00060

H14 moved by -0.01500 0.00003 0.00000
H1 -0.00068 0.00071 -0.00041
H2 -0.00060 -0.00066 0.00034
H3 0.00031 0.00022 0.00024
H4 0.00045 0.00087 -0.00036
H5 0.00007 -0.00058 0.00093
H6 -0.00046 -0.00016 -0.00020
H7 -0.00428 -0.00015 0.00144
H8 -0.00604 0.00052 0.00142
H9 -0.00335 -0.00037 -0.00006
H10 0.00007 -0.00024 -0.00039
H11 0.00024 -0.00042 0.00017
H12 0.00022 -0.00018 0.00012
H13 -0.00056 -0.00022 0.00054
H14 0.16452 0.00552 -0.00865
H15 -0.00547 0.00021 -0.00016
H16 -0.00019 0.00066 0.00045
H17 -0.00033 0.00016 0.00032
H18 0.00067 -0.00022 0.00002
H19 -0.00032 -0.00027 0.00020
H20 -0.00027 0.00003 0.00007
H21 0.00022 -0.00026 -0.00052
H22 -0.00004 0.00004 -0.00023
H23 0.00005 0.00018 -0.00036
H24 -0.00097 0.00054 0.00030
H25 0.00025 0.00066 0.00046
H26 0.00008 0.00019 -0.00009
H27 -0.00091 0.00029 0.00009
H28 0.00017 -0.00033 0.00000
H29 0.00009 -0.00037 0.00034
H30 0.00187 -0.00002 0.00068
H31 -0.00029 -0.00018 0.00066
H32 0.00034 -0.00029 -0.00010
H33 -0.00092 0.00001 -0.00023
H34 0.00029 0.00010 0.00097
H35 -0.00071 -0.00006 -0.00015
H36 0.00098 -0.00010 0.00024
Zn1 0.00001 0.00128 -0.00054
Zn2 -0.13567 -0.00442 0.00263
Zn3 0.00104 -0.00109 -0.00291
Zn4 -0.00042 0.00043 -0.00018
Zn5 0.00000 -0.00034 0.00112
Zn6 -0.00006 -0.00065 0.00024
Zn7 0.00090 -0.00075 0.00052
Zn8 -0.00004 0.00033 -0.00036
Zn9 0.00039 0.00013 -0.00042
Zn10 -0.00134 0.00086 -0.00084
Zn11 -0.00087 -0.00034 0.00030
Zn12 0.00020 -0.00065 -0.00042
Rb1 0.00101 -0.00026 -0.00019
Rb2 -0.00480 -0.00052 0.00499
Rb3 -0.00072 0.00034 -0.00034
Rb4 -0.00044 -0.00012 0.00034
Cs1 -0.00020 -0.00013 -0.00100
Cs2 0.00012 0.00036 -0.00042
Cs3 -0.00046 0.00038 0.00017
Cs4 -0.00021 -0.00042 0.00045
Au1 0.00130 0.00100 -0.00197
Au2 -0.00074 -0.00071 0.00027
Au3 0.00124 0.00052 -0.00101
Au4 -0.00477 -0.00104 0.00149

H14 moved by -0.00084 0.01498 -0.00003
H1 0.00000 -0.00068 0.00038
H2 -0.00049 -0.00053 0.00016
H3 0.00053 0.00050 0.00047
H4 0.00042 0.00086 -0.00016
H5 0.00010 0.00145 -0.00011
H6 -0.00030 -0.00013 -0.00024
H7 0.00444 0.00221 0.00048
H8 -0.00750 0.00273 0.00062
H9 0.00057 0.00121 -0.00043
H10 0.00011 -0.00009 -0.00027
H11 0.00034 -0.00034 -0.00016
H12 0.00029 -0.00013 0.00031
H13 -0.00055 -0.00010 0.00011
H14 0.00426 -0.01263 0.00010
H15 -0.00155 0.00046 0.00097
H16 -0.00020 0.00063 0.00012
H17 -0.00038 0.00037 0.00013
H18 0.00069 -0.00020 -0.00003
H19 -0.00032 -0.00027 0.00018
H20 -0.00025 0.00007 0.00010
H21 0.00019 -0.00026 -0.00053
H22 -0.00007 0.00000 -0.00022
H23 0.00005 0.00018 -0.00035
H24 -0.00096 0.00055 0.00030
H25 0.00024 0.00066 0.00031
H26 0.00009 0.00022 -0.00019
H27 -0.00095 0.00031 0.00002
H28 0.00019 -0.00031 -0.00013
H29 0.00010 -0.00033 0.00023
H30 0.00153 0.00008 0.00065
H31 -0.00035 -0.00015 0.00055
H32 0.00037 -0.00029 -0.00016
H33 -0.00096 0.00000 -0.00030
H34 -0.00073 0.00037 -0.00014
H35 -0.00062 -0.00001 -0.00016
H36 0.00088 -0.00012 0.00045
Zn1 0.00208 -0.00054 0.00221
Zn2 -0.00274 0.00636 0.00034
Zn3 -0.00049 0.00090 -0.00363
Zn4 -0.00057 0.00052 -0.00027
Zn5 -0.00007 -0.00031 0.00138
Zn6 -0.00018 -0.00095 0.00034
Zn7 0.00096 -0.00074 0.00058
Zn8 -0.00011 0.00031 -0.00027
Zn9 0.00043 0.00014 -0.00035
Zn10 -0.00105 0.00010 -0.00053
Zn11 -0.00035 -0.00006 0.00042
Zn12 -0.00004 -0.00076 -0.00026
Rb1 0.00101 -0.00023 -0.00014
Rb2 -0.00004 0.00122 0.00014
Rb3 -0.00070 0.00033 -0.00028
Rb4 -0.00026 -0.00090 0.00019
Cs1 0.00033 0.00065 -0.00050
Cs2 0.00013 0.00036 -0.00021
Cs3 -0.00030 -0.00207 -0.00085
Cs4 -0.00016 -0.00046 0.00060
Au1 0.00143 0.00104 -0.00201
Au2 -0.00068 -0.00077 0.00031
Au3 0.00176 0.00059 -0.00047
Au4 0.00039 -0.00099 0.00016

H14 moved by 0.00084 -0.01498 0.00003
H1 -0.00036 0.00060 -0.00046
H2 -0.00052 -0.00089 0.00035
H3 -0.00015 -0.00076 -0.00055
H4 0.00048 0.00098 -0.00030
H5 -0.00002 -0.00112 0.00114
H6 0.00042 0.00017 0.00021
H7 -0.00459 -0.00127 0.00015
H8 0.00772 -0.00246 -0.00044
H9 -0.00120 -0.00064 0.00005
H10 0.00022 -0.00039 -0.00061
H11 0.00023 -0.00035 0.00019
H12 0.00022 -0.00024 0.00007
H13 0.00005 -0.00034 0.00070
H14 -0.00269 0.01242 -0.00017
H15 -0.00027 -0.00039 -0.00136
H16 -0.00021 0.00066 0.00008
H17 -0.00039 0.00000 0.00032
H18 0.00073 -0.00021 0.00008
H19 -0.00032 -0.00027 0.00018
H20 -0.00023 0.00011 0.00010
H21 0.00019 -0.00024 -0.00051
H22 -0.00009 -0.00002 -0.00018
H23 0.00005 0.00019 -0.00035
H24 -0.00096 0.00053 0.00030
H25 0.00025 0.00064 0.00034
H26 0.00009 0.00022 -0.00019
H27 -0.00094 0.00028 0.00002
H28 0.00010 -0.00036 -0.00015
H29 0.00012 -0.00039 0.00012
H30 0.00156 -0.00006 0.00053
H31 -0.00029 -0.00017 0.00059
H32 0.00036 -0.00028 -0.00015
H33 -0.00094 0.00002 -0.00027
H34 0.00019 0.00025 0.00119
H35 -0.00066 -0.00009 -0.00023
H36 0.00077 -0.00001 0.00010
Zn1 -0.00174 -0.00090 -0.00131
Zn2 0.00169 -0.00491 -0.00041
Zn3 0.00166 -0.00016 0.00195
Zn4 -0.00049 0.00050 0.00001
Zn5 -0.00005 -0.00043 0.00113
Zn6 0.00003 -0.00057 0.00037
Zn7 0.00095 -0.00070 0.00060
Zn8 -0.00010 0.00031 -0.00027
Zn9 0.00041 0.00010 -0.00039
Zn10 -0.00123 0.00079 -0.00068
Zn11 -0.00044 0.00003 0.00093
Zn12 0.00009 -0.00055 -0.00028
Rb1 0.00102 -0.00030 -0.00016
Rb2 0.00051 -0.00158 -0.00045
Rb3 -0.00071 0.00036 -0.00030
Rb4 -0.00035 0.00072 -0.00035
Cs1 0.00059 -0.00087 0.00070
Cs2 0.00011 0.00037 -0.00022
Cs3 -0.00024 0.00214 0.00002
Cs4 -0.00016 -0.00043 0.00063
Au1 0.00126 0.00094 -0.00200
Au2 -0.00067 -0.00072 0.00038
Au3 0.00162 0.00040 -0.00153
Au4 -0.00268 -0.00061 0.00073

H14 moved by -0.00199 -0.00056 0.01486
H1 -0.00051 0.00063 0.00033
H2 -0.00088 -0.00093 0.00020
H3 0.00056 0.00049 0.00000
H4 0.00079 0.00108 -0.00002
H5 0.00010 -0.00083 0.00052
H6 -0.00034 -0.00032 0.00020
H7 0.00432 0.00375 -0.00018
H8 0.00295 -0.00214 -0.00170
H9 -0.00064 -0.00013 -0.00199
H10 0.00009 -0.00023 -0.00027
H11 0.00020 -0.00044 0.00033
H12 0.00035 -0.00015 0.00034
H13 -0.00012 -0.00017 -0.00018
H14 0.03226 0.00173 -0.02049
H15 -0.00173 0.00097 -0.00149
H16 -0.00011 0.00058 0.00061
H17 -0.00043 0.00012 0.00047
H18 0.00079 -0.00023 0.00020
H19 -0.00030 -0.00025 0.00020
H20 -0.00020 0.00015 0.00007
H21 0.00018 -0.00024 -0.00048
H22 -0.00011 -0.00003 -0.00012
H23 0.00005 0.00018 -0.00036
H24 -0.00092 0.00051 0.00025
H25 0.00023 0.00066 0.00074
H26 0.00006 0.00017 0.00019
H27 -0.00087 0.00026 0.00025
H28 0.00010 -0.00044 -0.00004
H29 0.00008 -0.00029 0.00020
H30 0.00171 -0.00045 0.00080
H31 -0.00025 -0.00024 0.00094
H32 0.00030 -0.00030 0.00007
H33 -0.00089 0.00004 -0.00006
H34 0.00116 -0.00004 0.00138
H35 -0.00071 -0.00003 -0.00006
H36 0.00068 0.00010 0.00037
Zn1 -0.00106 -0.00029 0.00399
Zn2 -0.02580 -0.00040 0.00856
Zn3 -0.00105 -0.00083 0.00179
Zn4 -0.00066 0.00050 -0.00036
Zn5 -0.00013 -0.00040 0.00094
Zn6 0.00016 -0.00065 0.00012
Zn7 0.00085 -0.00064 0.00028
Zn8 0.00003 0.00032 -0.00059
Zn9 0.00038 0.00007 -0.00064
Zn10 -0.00097 0.00144 -0.00060
Zn11 -0.00043 -0.00060 0.00036
Zn12 -0.00007 -0.00064 -0.00032
Rb1 0.00099 -0.00028 -0.00060
Rb2 -0.00437 -0.00037 0.00533
Rb3 -0.00072 0.00034 -0.00058
Rb4 -0.00060 0.00003 0.00016
Cs1 0.00174 -0.00035 0.00297
Cs2 0.00006 0.00034 -0.00097
Cs3 -0.00033 -0.00008 0.00031
Cs4 -0.00017 -0.00044 -0.00004
Au1 0.00129 0.00105 -0.00196
Au2 -0.00077 -0.00067 0.00036
Au3 0.00168 0.00046 -0.00094
Au4 -0.00801 -0.00143 0.00122

H14 moved by 0.00199 0.00056 -0.01486
H1 0.00015 -0.00071 -0.00039
H2 -0.00014 -0.00049 0.00031
H3 -0.00018 -0.00076 -0.00010
H4 0.00011 0.00076 -0.00042
H5 -0.00001 0.00120 0.00048
H6 0.00047 0.00035 -0.00022
H7 -0.00449 -0.00281 0.00078
H8 -0.00281 0.00242 0.00188
H9 0.00001 0.00069 0.00161
H10 0.00024 -0.00025 -0.00061
H11 0.00037 -0.00025 -0.00030
H12 0.00016 -0.00022 0.00003
H13 -0.00037 -0.00027 0.00099
H14 -0.03062 -0.00198 0.02004
H15 -0.00009 -0.00091 0.00112
H16 -0.00029 0.00071 -0.00040
H17 -0.00034 0.00025 -0.00002
H18 0.00063 -0.00018 -0.00015
H19 -0.00034 -0.00029 0.00016
H20 -0.00028 0.00003 0.00013
H21 0.00020 -0.00026 -0.00056
H22 -0.00005 0.00001 -0.00028
H23 0.00005 0.00019 -0.00033
H24 -0.00100 0.00057 0.00035
H25 0.00027 0.00064 -0.00010
H26 0.00012 0.00027 -0.00057
H27 -0.00102 0.00033 -0.00021
H28 0.00020 -0.00024 -0.00024
H29 0.00014 -0.00043 0.00015
H30 0.00138 0.00048 0.00038
H31 -0.00040 -0.00009 0.00020
H32 0.00043 -0.00027 -0.00038
H33 -0.00101 -0.00002 -0.00051
H34 -0.00172 0.00065 -0.00032
H35 -0.00057 -0.00007 -0.00033
H36 0.00096 -0.00023 0.00019
Zn1 0.00140 -0.00115 -0.00311
Zn2 0.02507 0.00183 -0.00816
Zn3 0.00223 0.00157 -0.00349
Zn4 -0.00040 0.00051 0.00009
Zn5 0.00001 -0.00033 0.00156
Zn6 -0.00031 -0.00087 0.00059
Zn7 0.00106 -0.00081 0.00090
Zn8 -0.00025 0.00030 0.00005
Zn9 0.00047 0.00017 -0.00009
Zn10 -0.00131 -0.00056 -0.00061
Zn11 -0.00035 0.00057 0.00099
Zn12 0.00012 -0.00067 -0.00022
Rb1 0.00105 -0.00024 0.00029
Rb2 0.00457 0.00001 -0.00545
Rb3 -0.00070 0.00035 0.00000
Rb4 -0.00001 -0.00020 -0.00032
Cs1 -0.00092 0.00017 -0.00294
Cs2 0.00018 0.00039 0.00053
Cs3 -0.00022 0.00015 -0.00115
Cs4 -0.00016 -0.00044 0.00127
Au1 0.00140 0.00092 -0.00205
Au2 -0.00058 -0.00082 0.00033
Au3 0.00171 0.00053 -0.00105
Au4 0.00576 -0.00016 -0.00035

H15 moved by 0.01500 -0.00003 0.00000
H1 -0.00060 -0.00031 0.00010
H2 -0.00053 -0.00071 0.00036
H3 0.00027 -0.00020 -0.00010
H4 0.00049 0.00094 -0.00028
H5 0.00084 0.00024 0.00063
H6 0.00000 0.00003 0.00004
H7 0.00025 0.00034 0.00013
H8 0.00734 -0.00107 -0.00012
H9 -0.00074 0.00030 -0.00032
H10 0.00011 -0.00025 -0.00036
H11 0.00023 -0.00038 0.00020
H12 0.00023 -0.00017 0.00017
H13 0.00034 -0.00041 0.00019
H14 0.00472 -0.00052 -0.00022
H15 -0.13439 -0.00479 -0.02868
H16 -0.00022 0.00064 0.00031
H17 -0.00035 0.00015 0.00032
H18 0.00069 -0.00021 0.00003
H19 -0.00032 -0.00026 0.00019
H20 -0.00026 0.00006 0.00009
H21 0.00023 -0.00027 -0.00052
H22 -0.00003 0.00001 -0.00020
H23 0.00005 0.00018 -0.00036
H24 -0.00098 0.00055 0.00030
H25 0.00025 0.00066 0.00042
H26 0.00009 0.00020 -0.00010
H27 -0.00091 0.00029 0.00008
H28 0.00014 -0.00038 0.00005
H29 0.00015 -0.00036 0.00037
H30 0.00208 0.00012 0.00035
H31 -0.00029 -0.00019 0.00071
H32 0.00034 -0.00029 -0.00011
H33 -0.00093 0.00002 -0.00023
H34 -0.00047 0.00021 0.00073
H35 -0.00083 0.00000 -0.00040
H36 0.00251 0.00008 0.00176
Zn1 0.00114 -0.00083 0.00117
Zn2 -0.00010 0.00390 0.00061
Zn3 0.10903 0.00567 0.02719
Zn4 -0.00048 0.00052 -0.00019
Zn5 0.00000 -0.00038 0.00112
Zn6 -0.00004 -0.00068 0.00021
Zn7 0.00091 -0.00072 0.00053
Zn8 -0.00006 0.00033 -0.00034
Zn9 0.00039 0.00011 -0.00044
Zn10 -0.00181 0.00050 -0.00099
Zn11 0.00122 -0.00011 -0.00143
Zn12 0.00062 -0.00075 -0.00055
Rb1 0.00101 -0.00026 -0.00021
Rb2 0.00143 -0.00006 0.00027
Rb3 -0.00072 0.00034 -0.00035
Rb4 -0.00039 -0.00024 0.00026
Cs1 0.00101 0.00134 -0.00082
Cs2 0.00012 0.00041 -0.00039
Cs3 0.00222 -0.00433 -0.00135
Cs4 -0.00022 -0.00054 0.00048
Au1 0.00129 0.00100 -0.00198
Au2 -0.00072 -0.00072 0.00033
Au3 0.00389 0.00220 0.00047
Au4 0.00074 -0.00091 0.00087

H15 moved by -0.01500 0.00003 0.00000
H1 0.00024 0.00022 -0.00016
H2 -0.00048 -0.00072 0.00015
H3 0.00012 -0.00008 0.00001
H4 0.00041 0.00090 -0.00019
H5 -0.00073 0.00014 0.00038
H6 0.00012 0.00000 -0.00006
H7 -0.00037 0.00060 0.00048
H8 -0.00725 0.00136 0.00034
H9 0.00012 0.00027 -0.00006
H10 0.00022 -0.00023 -0.00052
H11 0.00034 -0.00031 -0.00017
H12 0.00028 -0.00020 0.00021
H13 -0.00084 -0.00004 0.00062
H14 -0.00439 0.00027 0.00024
H15 0.14093 0.00562 0.03125
H16 -0.00018 0.00065 -0.00011
H17 -0.00042 0.00022 0.00013
H18 0.00074 -0.00020 0.00002
H19 -0.00032 -0.00028 0.00016
H20 -0.00022 0.00012 0.00011
H21 0.00015 -0.00024 -0.00051
H22 -0.00012 -0.00003 -0.00020
H23 0.00004 0.00019 -0.00034
H24 -0.00094 0.00052 0.00030
H25 0.00024 0.00064 0.00023
H26 0.00009 0.00024 -0.00029
H27 -0.00097 0.00030 -0.00004
H28 0.00016 -0.00029 -0.00033
H29 0.00007 -0.00036 0.00000
H30 0.00101 -0.00010 0.00083
H31 -0.00036 -0.00013 0.00043
H32 0.00039 -0.00028 -0.00020
H33 -0.00097 0.00000 -0.00034
H34 -0.00008 0.00041 0.00032
H35 -0.00045 -0.00010 0.00000
H36 -0.00086 -0.00021 -0.00121
Zn1 -0.00080 -0.00063 -0.00025
Zn2 0.00021 -0.00239 -0.00065
Zn3 -0.11616 -0.00561 -0.03180
Zn4 -0.00059 0.00050 -0.00007
Zn5 -0.00012 -0.00036 0.00139
Zn6 -0.00011 -0.00084 0.00049
Zn7 0.00101 -0.00073 0.00065
Zn8 -0.00016 0.00029 -0.00020
Zn9 0.00045 0.00012 -0.00030
Zn10 -0.00048 0.00038 -0.00021
Zn11 -0.00204 0.00008 0.00275
Zn12 -0.00057 -0.00057 -0.00001
Rb1 0.00102 -0.00026 -0.00010
Rb2 -0.00099 -0.00032 -0.00059
Rb3 -0.00070 0.00034 -0.00023
Rb4 -0.00022 0.00006 -0.00042
Cs1 -0.00008 -0.00153 0.00101
Cs2 0.00012 0.00032 -0.00004
Cs3 -0.00270 0.00426 0.00046
Cs4 -0.00011 -0.00035 0.00075
Au1 0.00140 0.00098 -0.00203
Au2 -0.00063 -0.00077 0.00037
Au3 -0.00048 -0.00118 -0.00246
Au4 -0.00300 -0.00069 0.00001

H15 moved by -0.00084 0.01498 -0.00003
H1 -0.00023 0.00035 -0.00025
H2 -0.00052 -0.00074 0.00021
H3 0.00017 -0.00002 0.00005
H4 0.00047 0.00093 -0.00020
H5 -0.00019 0.00005 0.00050
H6 0.00008 -0.00007 -0.00009
H7 0.00002 0.00070 0.00007
H8 -0.00018 -0.00056 -0.00025
H9 -0.00046 0.00117 -0.00061
H10 0.00016 -0.00015 -0.00046
H11 0.00030 -0.00042 0.00001
H12 0.00025 -0.00015 0.00019
H13 0.00098 -0.00046 -0.00018
H14 -0.00028 0.00029 0.00096
H15 0.00093 -0.02053 -0.00390
H16 -0.00023 0.00065 0.00033
H17 -0.00037 0.00020 0.00019
H18 0.00070 -0.00024 0.00001
H19 -0.00032 -0.00026 0.00019
H20 -0.00027 0.00005 0.00011
H21 0.00020 -0.00028 -0.00053
H22 -0.00004 0.00003 -0.00022
H23 0.00005 0.00017 -0.00036
H24 -0.00098 0.00058 0.00031
H25 0.00025 0.00066 0.00037
H26 0.00008 0.00020 -0.00014
H27 -0.00093 0.00030 0.00005
H28 0.00018 0.00003 -0.00023
H29 0.00020 -0.00056 0.00047
H30 0.00177 0.00029 0.00052
H31 -0.00033 -0.00017 0.00060
H32 0.00036 -0.00029 -0.00013
H33 -0.00094 0.00000 -0.00027
H34 0.00008 0.00108 -0.00025
H35 -0.00058 -0.00011 -0.00003
H36 0.00087 -0.00099 0.00041
Zn1 0.00044 -0.00180 0.00141
Zn2 -0.00188 0.00093 -0.00045
Zn3 0.00264 0.00614 -0.00047
Zn4 -0.00053 0.00041 -0.00013
Zn5 -0.00006 -0.00032 0.00125
Zn6 -0.00013 -0.00077 0.00037
Zn7 0.00094 -0.00077 0.00056
Zn8 -0.00008 0.00033 -0.00031
Zn9 0.00042 0.00014 -0.00038
Zn10 -0.00118 -0.00032 -0.00097
Zn11 -0.00054 0.00183 0.00096
Zn12 0.00042 -0.00074 -0.00069
Rb1 0.00101 -0.00026 -0.00021
Rb2 0.00049 0.00173 0.00187
Rb3 -0.00071 0.00034 -0.00031
Rb4 -0.00052 -0.00016 0.00034
Cs1 0.00097 0.00148 -0.00138
Cs2 0.00013 0.00042 -0.00032
Cs3 -0.00352 0.00497 0.00131
Cs4 -0.00020 -0.00047 0.00041
Au1 0.00137 0.00102 -0.00201
Au2 -0.00072 -0.00074 0.00027
Au3 0.00575 0.00386 0.00199
Au4 -0.00581 0.00101 -0.00056

H15 moved by 0.00084 -0.01498 0.00003
H1 -0.00013 -0.00044 0.00019
H2 -0.00050 -0.00068 0.00030
H3 0.00022 -0.00026 -0.00015
H4 0.00043 0.00090 -0.00026
H5 0.00029 0.00034 0.00049
H6 0.00005 0.00010 0.00006
H7 -0.00016 0.00023 0.00054
H8 0.00042 0.00083 0.00043
H9 -0.00017 -0.00058 0.00023
H10 0.00017 -0.00033 -0.00042
H11 0.00027 -0.00026 0.00002
H12 0.00026 -0.00022 0.00019
H13 -0.00149 -0.00001 0.00099
H14 0.00060 -0.00058 -0.00095
H15 -0.00406 0.02061 0.00331
H16 -0.00017 0.00064 -0.00012
H17 -0.00040 0.00017 0.00026
H18 0.00072 -0.00017 0.00003
H19 -0.00032 -0.00028 0.00017
H20 -0.00021 0.00013 0.00009
H21 0.00018 -0.00022 -0.00051
H22 -0.00012 -0.00005 -0.00018
H23 0.00005 0.00019 -0.00034
H24 -0.00094 0.00050 0.00029
H25 0.00024 0.00064 0.00028
H26 0.00009 0.00024 -0.00024
H27 -0.00095 0.00029 -0.00001
H28 0.00012 -0.00070 -0.00005
H29 0.00002 -0.00016 -0.00011
H30 0.00132 -0.00027 0.00066
H31 -0.00032 -0.00016 0.00054
H32 0.00037 -0.00028 -0.00018
H33 -0.00095 0.00001 -0.00030
H34 -0.00062 -0.00046 0.00129
H35 -0.00071 0.00001 -0.00036
H36 0.00078 0.00086 0.00015
Zn1 -0.00010 0.00035 -0.00050
Zn2 0.00206 0.00058 0.00037
Zn3 -0.00044 -0.00530 -0.00089
Zn4 -0.00053 0.00061 -0.00014
Zn5 -0.00006 -0.00042 0.00125
Zn6 -0.00003 -0.00075 0.00034
Zn7 0.00098 -0.00068 0.00063
Zn8 -0.00014 0.00029 -0.00023
Zn9 0.00043 0.00010 -0.00035
Zn10 -0.00111 0.00120 -0.00023
Zn11 -0.00024 -0.00186 0.00037
Zn12 -0.00037 -0.00058 0.00014
Rb1 0.00102 -0.00027 -0.00010
Rb2 -0.00004 -0.00207 -0.00207
Rb3 -0.00071 0.00035 -0.00027
Rb4 -0.00008 -0.00001 -0.00050
Cs1 -0.00001 -0.00164 0.00150
Cs2 0.00011 0.00032 -0.00011
Cs3 0.00314 -0.00506 -0.00223
Cs4 -0.00013 -0.00042 0.00082
Au1 0.00132 0.00095 -0.00200
Au2 -0.00063 -0.00075 0.00042
Au3 -0.00235 -0.00285 -0.00399
Au4 0.00353 -0.00261 0.00143

H15 moved by -0.00199 -0.00056 0.01486
H1 0.00000 -0.00032 0.00037
H2 -0.00052 -0.00079 0.00034
H3 0.00022 -0.00012 -0.00008
H4 0.00050 0.00101 -0.00034
H5 0.00043 0.00029 0.00043
H6 0.00000 0.00002 0.00001
H7 -0.00004 0.00078 -0.00062
H8 -0.00815 0.00239 0.00093
H9 -0.00042 0.00061 -0.00117
H10 0.00011 -0.00024 -0.00022
H11 0.00027 -0.00048 0.00054
H12 0.00026 -0.00022 0.00028
H13 -0.00067 -0.00046 -0.00016
H14 -0.00047 0.00105 -0.00127
H15 -0.01253 -0.00394 -0.02641
H16 -0.00018 0.00057 0.00068
H17 -0.00039 0.00011 0.00041
H18 0.00072 -0.00021 0.00021
H19 -0.00030 -0.00024 0.00019
H20 -0.00019 0.00013 0.00006
H21 0.00016 -0.00027 -0.00049
H22 -0.00011 -0.00002 -0.00016
H23 0.00004 0.00017 -0.00036
H24 -0.00091 0.00053 0.00025
H25 0.00023 0.00067 0.00072
H26 0.00006 0.00016 0.00017
H27 -0.00087 0.00027 0.00022
H28 0.00008 -0.00035 -0.00009
H29 0.00014 -0.00042 0.00037
H30 0.00113 -0.00017 0.00075
H31 -0.00025 -0.00025 0.00097
H32 0.00031 -0.00030 0.00005
H33 -0.00089 0.00003 -0.00010
H34 -0.00039 0.00055 -0.00028
H35 -0.00060 0.00011 -0.00010
H36 0.00202 0.00016 0.00180
Zn1 0.00025 -0.00093 0.00189
Zn2 -0.00060 -0.00166 0.00339
Zn3 0.01703 0.00008 0.01166
Zn4 -0.00054 0.00052 -0.00033
Zn5 -0.00003 -0.00041 0.00087
Zn6 -0.00002 -0.00055 0.00004
Zn7 0.00086 -0.00066 0.00031
Zn8 0.00003 0.00033 -0.00056
Zn9 0.00037 0.00006 -0.00064
Zn10 -0.00099 0.00021 -0.00067
Zn11 0.00235 0.00024 0.00114
Zn12 -0.00018 -0.00096 -0.00038
Rb1 0.00101 -0.00028 -0.00041
Rb2 0.00054 0.00180 0.00446
Rb3 -0.00072 0.00034 -0.00054
Rb4 0.00012 0.00072 -0.00071
Cs1 -0.00064 -0.00224 0.00355
Cs2 0.00009 0.00040 -0.00087
Cs3 -0.00213 0.00224 0.00196
Cs4 -0.00012 -0.00051 -0.00012
Au1 0.00127 0.00105 -0.00195
Au2 -0.00079 -0.00068 0.00034
Au3 0.00323 0.00103 -0.00059
Au4 0.00079 -0.00095 0.00022

H15 moved by 0.00199 0.00056 -0.01486
H1 -0.00036 0.00022 -0.00042
H2 -0.00049 -0.00063 0.00017
H3 0.00017 -0.00016 -0.00001
H4 0.00040 0.00083 -0.00013
H5 -0.00032 0.00010 0.00057
H6 0.00013 0.00002 -0.00003
H7 -0.00010 0.00016 0.00123
H8 0.00834 -0.00210 -0.00078
H9 -0.00020 -0.00004 0.00079
H10 0.00022 -0.00024 -0.00066
H11 0.00030 -0.00021 -0.00051
H12 0.00024 -0.00015 0.00010
H13 0.00019 0.00002 0.00095
H14 0.00079 -0.00133 0.00127
H15 0.00980 0.00368 0.02536
H16 -0.00022 0.00072 -0.00047
H17 -0.00037 0.00026 0.00004
H18 0.00070 -0.00020 -0.00016
H19 -0.00034 -0.00030 0.00017
H20 -0.00029 0.00005 0.00014
H21 0.00022 -0.00024 -0.00055
H22 -0.00005 0.00000 -0.00024
H23 0.00005 0.00020 -0.00034
H24 -0.00101 0.00054 0.00035
H25 0.00026 0.00063 -0.00007
H26 0.00012 0.00028 -0.00055
H27 -0.00102 0.00032 -0.00019
H28 0.00022 -0.00032 -0.00020
H29 0.00007 -0.00030 -0.00001
H30 0.00196 0.00020 0.00043
H31 -0.00040 -0.00008 0.00017
H32 0.00042 -0.00027 -0.00035
H33 -0.00100 -0.00002 -0.00047
H34 -0.00016 0.00006 0.00133
H35 -0.00068 -0.00022 -0.00029
H36 -0.00038 -0.00028 -0.00124
Zn1 0.00010 -0.00053 -0.00099
Zn2 0.00078 0.00315 -0.00347
Zn3 -0.01512 0.00070 -0.01279
Zn4 -0.00053 0.00050 0.00006
Zn5 -0.00009 -0.00033 0.00164
Zn6 -0.00014 -0.00097 0.00067
Zn7 0.00106 -0.00079 0.00087
Zn8 -0.00024 0.00029 0.00003
Zn9 0.00047 0.00018 -0.00010
Zn10 -0.00129 0.00067 -0.00053
Zn11 -0.00314 -0.00028 0.00018
Zn12 0.00022 -0.00036 -0.00017
Rb1 0.00103 -0.00025 0.00010
Rb2 -0.00007 -0.00199 -0.00449
Rb3 -0.00070 0.00034 -0.00004
Rb4 -0.00072 -0.00089 0.00054
Cs1 0.00164 0.00217 -0.00348
Cs2 0.00016 0.00033 0.00044
Cs3 0.00160 -0.00219 -0.00278
Cs4 -0.00020 -0.00038 0.00135
Au1 0.00142 0.00093 -0.00206
Au2 -0.00056 -0.00082 0.00036
Au3 0.00016 -0.00003 -0.00139
Au4 -0.00305 -0.00064 0.00066

H16 moved by 0.01500 -0.00003 0.00000
H1 -0.00017 -0.00006 -0.00002
H2 -0.00056 -0.00089 0.00016
H3 0.00016 -0.00018 0.00001
H4 0.00042 0.00105 -0.00022
H5 0.00004 0.00021 0.00047
H6 0.00009 0.00002 -0.00003
H7 -0.00007 0.00050 0.00053
H8 0.00008 0.00009 0.00027
H9 -0.00032 0.00030 -0.00012
H10 -0.00004 -0.00013 -0.00081
H11 0.00019 -0.00115 -0.00060
H12 0.00479 -0.00625 -0.00027
H13 -0.00026 -0.00024 0.00059
H14 0.00015 -0.00014 0.00009
H15 -0.00092 -0.00001 -0.00018
H16 -0.01669 0.01219 -0.00468
H17 -0.00005 -0.00015 0.00038
H18 0.00135 0.00131 -0.00041
H19 -0.00028 -0.00016 0.00016
H20 -0.00024 0.00011 -0.00001
H21 0.00015 -0.00021 -0.00041
H22 -0.00010 -0.00003 -0.00004
H23 0.00001 0.00010 -0.00034
H24 -0.00091 0.00048 0.00022
H25 0.00010 0.00066 0.00161
H26 -0.00025 0.00009 0.00065
H27 -0.00135 -0.00020 -0.00114
H28 0.00013 -0.00033 -0.00005
H29 0.00008 -0.00038 0.00029
H30 0.00160 0.00002 0.00071
H31 0.00016 -0.00008 0.00113
H32 -0.00017 -0.00084 0.00107
H33 -0.00097 0.00024 -0.00069
H34 -0.00027 0.00027 0.00070
H35 -0.00066 -0.00007 -0.00013
H36 0.00086 -0.00006 0.00037
Zn1 0.00021 -0.00067 0.00028
Zn2 0.00005 0.00070 -0.00021
Zn3 0.00065 0.00036 -0.00095
Zn4 0.00815 -0.00648 0.00185
Zn5 0.00188 -0.00021 0.00115
Zn6 -0.00050 0.00024 0.00015
Zn7 -0.00213 -0.00058 0.00283
Zn8 -0.00031 0.00192 -0.00269
Zn9 -0.00050 -0.00038 0.00069
Zn10 -0.00124 0.00046 -0.00071
Zn11 -0.00044 -0.00004 0.00057
Zn12 0.00010 -0.00064 -0.00035
Rb1 -0.00011 -0.00055 0.00068
Rb2 0.00031 -0.00079 -0.00221
Rb3 -0.00072 0.00049 0.00037
Rb4 -0.00012 0.00006 -0.00066
Cs1 0.00046 -0.00011 -0.00005
Cs2 0.00015 0.00033 -0.00018
Cs3 -0.00029 0.00004 -0.00053
Cs4 -0.00031 -0.00032 0.00065
Au1 0.00063 0.00196 -0.00211
Au2 0.00745 -0.00162 0.00270
Au3 0.00167 0.00051 -0.00101
Au4 -0.00112 -0.00077 0.00048

H16 moved by -0.01500 0.00003 0.00000
H1 -0.00020 -0.00003 -0.00004
H2 -0.00045 -0.00053 0.00035
H3 0.00023 -0.00011 -0.00011
H4 0.00048 0.00079 -0.00024
H5 0.00005 0.00018 0.00052
H6 0.00004 0.00001 0.00000
H7 -0.00007 0.00044 0.00008
H8 0.00012 0.00019 -0.00009
H9 -0.00030 0.00028 -0.00026
H10 0.00037 -0.00037 -0.00006
H11 0.00038 0.00046 0.00063
H12 -0.00436 0.00596 0.00064
H13 -0.00023 -0.00019 0.00021
H14 0.00017 -0.00014 -0.00008
H15 -0.00089 0.00006 -0.00021
H16 0.01650 -0.01113 0.00564
H17 -0.00072 0.00052 0.00007
H18 0.00008 -0.00172 0.00046
H19 -0.00036 -0.00038 0.00019
H20 -0.00024 0.00008 0.00021
H21 0.00023 -0.00029 -0.00062
H22 -0.00005 0.00001 -0.00036
H23 0.00008 0.00027 -0.00036
H24 -0.00101 0.00059 0.00038
H25 0.00039 0.00063 -0.00100
H26 0.00042 0.00036 -0.00105
H27 -0.00054 0.00077 0.00116
H28 0.00017 -0.00034 -0.00024
H29 0.00014 -0.00033 0.00006
H30 0.00149 0.00000 0.00047
H31 -0.00081 -0.00024 -0.00001
H32 0.00089 0.00026 -0.00136
H33 -0.00093 -0.00022 0.00013
H34 -0.00028 0.00035 0.00034
H35 -0.00062 -0.00004 -0.00027
H36 0.00079 -0.00007 0.00018
Zn1 0.00012 -0.00079 0.00063
Zn2 0.00013 0.00078 0.00012
Zn3 0.00052 0.00041 -0.00072
Zn4 -0.00912 0.00768 -0.00207
Zn5 -0.00201 -0.00054 0.00136
Zn6 0.00035 -0.00177 0.00056
Zn7 0.00405 -0.00082 -0.00165
Zn8 0.00003 -0.00132 0.00214
Zn9 0.00134 0.00059 -0.00144
Zn10 -0.00103 0.00042 -0.00049
Zn11 -0.00034 0.00001 0.00079
Zn12 -0.00006 -0.00067 -0.00019
Rb1 0.00215 0.00003 -0.00101
Rb2 0.00010 0.00043 0.00196
Rb3 -0.00069 0.00020 -0.00095
Rb4 -0.00049 -0.00024 0.00050
Cs1 0.00046 -0.00010 0.00025
Cs2 0.00009 0.00039 -0.00024
Cs3 -0.00026 0.00003 -0.00031
Cs4 -0.00001 -0.00057 0.00059
Au1 0.00205 -0.00001 -0.00191
Au2 -0.00891 0.00018 -0.00272
Au3 0.00171 0.00047 -0.00099
Au4 -0.00114 -0.00083 0.00040

H16 moved by -0.00084 0.01498 -0.00003
H1 -0.00021 -0.00005 0.00001
H2 -0.00043 -0.00068 0.00023
H3 0.00012 -0.00013 -0.00001
H4 0.00045 0.00091 -0.00020
H5 0.00005 0.00016 0.00050
H6 0.00008 0.00001 -0.00001
H7 -0.00010 0.00044 0.00008
H8 0.00011 0.00017 -0.00005
H9 -0.00032 0.00028 -0.00031
H10 0.00020 0.00289 -0.00008
H11 -0.00010 0.00223 0.00158
H12 0.00015 0.00254 0.00192
H13 -0.00025 -0.00018 0.00022
H14 0.00014 -0.00016 -0.00007
H15 -0.00091 0.00003 -0.00027
H16 0.01299 -0.03846 -0.01168
H17 -0.00038 0.00029 0.00027
H18 0.00069 -0.00009 -0.00030
H19 -0.00038 -0.00032 0.00016
H20 -0.00026 0.00010 0.00018
H21 0.00022 -0.00026 -0.00060
H22 -0.00003 -0.00001 -0.00032
H23 0.00007 0.00023 -0.00036
H24 -0.00099 0.00055 0.00034
H25 0.00059 0.00001 -0.00058
H26 0.00016 0.00130 -0.00164
H27 -0.00066 -0.00011 0.00038
H28 0.00016 -0.00035 -0.00027
H29 0.00013 -0.00033 0.00005
H30 0.00149 0.00002 0.00047
H31 -0.00026 0.00106 0.00062
H32 0.00055 -0.00024 -0.00036
H33 -0.00102 0.00077 0.00001
H34 -0.00027 0.00035 0.00035
H35 -0.00062 -0.00005 -0.00027
H36 0.00079 -0.00007 0.00018
Zn1 0.00019 -0.00079 0.00062
Zn2 0.00009 0.00079 0.00010
Zn3 0.00057 0.00040 -0.00074
Zn4 -0.01305 0.02794 -0.00571
Zn5 0.00145 0.00021 0.00273
Zn6 -0.00128 -0.00105 0.00012
Zn7 0.00164 0.00269 0.00065
Zn8 -0.00150 0.00021 -0.00032
Zn9 0.00075 -0.00025 -0.00311
Zn10 -0.00105 0.00040 -0.00048
Zn11 -0.00036 0.00001 0.00079
Zn12 -0.00005 -0.00066 -0.00017
Rb1 0.00117 -0.00029 -0.00045
Rb2 -0.00049 0.00005 0.00246
Rb3 -0.00073 0.00038 -0.00062
Rb4 -0.00019 -0.00029 0.00031
Cs1 0.00045 -0.00010 0.00025
Cs2 0.00035 0.00028 0.00013
Cs3 -0.00028 0.00003 -0.00030
Cs4 -0.00010 -0.00048 0.00078
Au1 -0.00020 0.00213 0.00085
Au2 0.00013 -0.00406 0.01254
Au3 0.00170 0.00046 -0.00100
Au4 -0.00116 -0.00084 0.00041

H16 moved by 0.00084 -0.01498 0.00003
H1 -0.00015 -0.00004 -0.00008
H2 -0.00058 -0.00074 0.00028
H3 0.00027 -0.00015 -0.00008
H4 0.00045 0.00093 -0.00026
H5 0.00005 0.00022 0.00050
H6 0.00005 0.00002 -0.00001
H7 -0.00004 0.00050 0.00053
H8 0.00008 0.00011 0.00022
H9 -0.00030 0.00030 -0.00008
H10 0.00012 -0.00326 -0.00082
H11 0.00069 -0.00299 -0.00157
H12 0.00034 -0.00284 -0.00154
H13 -0.00024 -0.00025 0.00058
H14 0.00017 -0.00012 0.00008
H15 -0.00090 0.00003 -0.00012
H16 -0.01207 0.03708 0.01261
H17 -0.00039 0.00007 0.00019
H18 0.00071 -0.00035 0.00037
H19 -0.00026 -0.00022 0.00020
H20 -0.00021 0.00009 0.00002
H21 0.00016 -0.00024 -0.00043
H22 -0.00013 -0.00002 -0.00008
H23 0.00003 0.00014 -0.00034
H24 -0.00093 0.00052 0.00026
H25 -0.00010 0.00129 0.00120
H26 0.00002 -0.00085 0.00124
H27 -0.00123 0.00070 -0.00034
H28 0.00014 -0.00032 -0.00002
H29 0.00008 -0.00038 0.00030
H30 0.00160 0.00000 0.00070
H31 -0.00038 -0.00140 0.00054
H32 0.00018 -0.00034 0.00005
H33 -0.00088 -0.00076 -0.00058
H34 -0.00027 0.00027 0.00070
H35 -0.00066 -0.00006 -0.00012
H36 0.00085 -0.00006 0.00037
Zn1 0.00015 -0.00068 0.00029
Zn2 0.00009 0.00069 -0.00018
Zn3 0.00060 0.00036 -0.00093
Zn4 0.01081 -0.02447 0.00550
Zn5 -0.00159 -0.00088 -0.00036
Zn6 0.00111 -0.00043 0.00053
Zn7 0.00029 -0.00412 0.00051
Zn8 0.00125 0.00040 -0.00021
Zn9 0.00011 0.00049 0.00238
Zn10 -0.00123 0.00047 -0.00072
Zn11 -0.00043 -0.00004 0.00057
Zn12 0.00009 -0.00065 -0.00037
Rb1 0.00087 -0.00024 0.00013
Rb2 0.00091 -0.00038 -0.00269
Rb3 -0.00068 0.00031 0.00004
Rb4 -0.00041 0.00012 -0.00048
Cs1 0.00046 -0.00011 -0.00004
Cs2 -0.00011 0.00045 -0.00055
Cs3 -0.00027 0.00005 -0.00054
Cs4 -0.00022 -0.00040 0.00046
Au1 0.00288 -0.00008 -0.00484
Au2 -0.00152 0.00250 -0.01244
Au3 0.00169 0.00052 -0.00100
Au4 -0.00111 -0.00076 0.00047

H16 moved by -0.00199 -0.00056 0.01486
H1 -0.00011 -0.00002 -0.00013
H2 -0.00061 -0.00066 0.00012
H3 0.00029 -0.00009 -0.00009
H4 0.00046 0.00085 -0.00012
H5 0.00004 0.00024 0.00055
H6 0.00008 -0.00007 -0.00007
H7 -0.00002 0.00039 0.00094
H8 0.00007 0.00013 0.00061
H9 -0.00015 0.00008 0.00027
H10 -0.00017 -0.00620 -0.00017
H11 0.00025 -0.00004 -0.00147
H12 0.00094 -0.00130 -0.00149
H13 -0.00015 -0.00038 0.00102
H14 -0.00018 -0.00014 0.00046
H15 -0.00070 0.00027 0.00042
H16 -0.00446 -0.01182 -0.12662
H17 -0.00058 -0.00005 -0.00036
H18 0.00028 -0.00113 -0.00052
H19 -0.00022 -0.00012 0.00027
H20 -0.00016 0.00013 -0.00008
H21 0.00007 -0.00022 -0.00035
H22 -0.00015 -0.00003 0.00005
H23 -0.00002 0.00006 -0.00045
H24 -0.00074 0.00048 0.00014
H25 0.00020 0.00184 0.00474
H26 -0.00053 -0.00115 0.00229
H27 -0.00057 0.00193 0.00081
H28 0.00011 -0.00027 0.00051
H29 0.00003 -0.00044 0.00073
H30 0.00173 -0.00002 0.00110
H31 0.00009 -0.00016 0.00104
H32 0.00037 -0.00055 -0.00041
H33 -0.00066 -0.00106 -0.00099
H34 -0.00025 0.00017 0.00122
H35 -0.00074 -0.00006 0.00015
H36 0.00096 -0.00001 0.00072
Zn1 -0.00014 -0.00044 -0.00016
Zn2 0.00043 0.00071 -0.00053
Zn3 0.00035 0.00025 -0.00131
Zn4 -0.00703 0.01772 0.00739
Zn5 -0.00063 0.00122 0.00200
Zn6 0.00073 0.00015 0.00303
Zn7 0.00039 -0.00536 0.00346
Zn8 0.00425 0.00193 0.00207
Zn9 0.00071 0.00312 0.00322
Zn10 -0.00145 0.00064 -0.00117
Zn11 -0.00048 -0.00014 0.00018
Zn12 0.00024 -0.00070 -0.00075
Rb1 0.00077 -0.00045 0.00148
Rb2 -0.00132 0.00124 0.00676
Rb3 -0.00094 0.00038 0.00090
Rb4 -0.00047 -0.00014 -0.00016
Cs1 0.00050 -0.00009 -0.00058
Cs2 -0.00032 0.00067 -0.00132
Cs3 -0.00025 0.00003 -0.00094
Cs4 -0.00037 -0.00032 0.00002
Au1 0.00141 0.00383 -0.00154
Au2 0.00815 -0.00480 0.09345
Au3 0.00175 0.00063 -0.00084
Au4 -0.00109 -0.00067 0.00053

H16 moved by 0.00199 0.00056 -0.01486
H1 -0.00026 -0.00007 0.00007
H2 -0.00040 -0.00076 0.00039
H3 0.00009 -0.00019 -0.00001
H4 0.00044 0.00099 -0.00034
H5 0.00006 0.00014 0.00044
H6 0.00005 0.00010 0.00005
H7 -0.00011 0.00055 -0.00033
H8 0.00013 0.00015 -0.00044
H9 -0.00047 0.00050 -0.00065
H10 0.00051 0.00580 -0.00069
H11 0.00032 -0.00064 0.00154
H12 -0.00043 0.00090 0.00188
H13 -0.00034 -0.00005 -0.00022
H14 0.00050 -0.00014 -0.00045
H15 -0.00112 -0.00022 -0.00081
H16 0.00239 0.01361 0.11950
H17 -0.00019 0.00042 0.00082
H18 0.00115 0.00072 0.00058
H19 -0.00042 -0.00042 0.00009
H20 -0.00031 0.00005 0.00027
H21 0.00030 -0.00028 -0.00068
H22 -0.00001 0.00000 -0.00044
H23 0.00011 0.00031 -0.00025
H24 -0.00118 0.00060 0.00045
H25 0.00029 -0.00053 -0.00408
H26 0.00070 0.00157 -0.00266
H27 -0.00131 -0.00133 -0.00077
H28 0.00019 -0.00040 -0.00081
H29 0.00019 -0.00027 -0.00038
H30 0.00135 0.00004 0.00007
H31 -0.00074 -0.00018 0.00010
H32 0.00038 -0.00002 0.00008
H33 -0.00124 0.00107 0.00042
H34 -0.00030 0.00046 -0.00017
H35 -0.00054 -0.00005 -0.00054
H36 0.00068 -0.00012 -0.00017
Zn1 0.00048 -0.00103 0.00107
Zn2 -0.00025 0.00077 0.00045
Zn3 0.00083 0.00051 -0.00035
Zn4 0.00610 -0.01693 -0.00790
Zn5 0.00050 -0.00197 0.00046
Zn6 -0.00088 -0.00167 -0.00236
Zn7 0.00159 0.00398 -0.00212
Zn8 -0.00447 -0.00137 -0.00241
Zn9 0.00016 -0.00292 -0.00390
Zn10 -0.00083 0.00023 -0.00002
Zn11 -0.00031 0.00011 0.00118
Zn12 -0.00020 -0.00060 0.00021
Rb1 0.00125 -0.00008 -0.00181
Rb2 0.00186 -0.00171 -0.00749
Rb3 -0.00048 0.00031 -0.00148
Rb4 -0.00013 -0.00003 -0.00002
Cs1 0.00042 -0.00012 0.00079
Cs2 0.00056 0.00006 0.00090
Cs3 -0.00030 0.00005 0.00010
Cs4 0.00004 -0.00057 0.00123
Au1 0.00130 -0.00182 -0.00246
Au2 -0.00815 0.00309 -0.08510
Au3 0.00163 0.00035 -0.00116
Au4 -0.00117 -0.00093 0.00035

H17 moved by 0.01500 -0.00003 0.00000
H1 -0.00024 0.00004 0.00001
H2 -0.00056 -0.00027 0.00011
H3 0.00069 -0.00010 0.00002
H4 0.00077 0.00040 -0.00008
H5 0.00028 0.00012 0.00046
H6 -0.00013 -0.00014 -0.00028
H7 0.00000 0.00046 0.00024
H8 0.00011 0.00025 -0.00009
H9 -0.00028 0.00028 -0.00012
H10 0.00467 0.00039 -0.00179
H11 0.00635 -0.00061 -0.00151
H12 0.00370 0.00036 -0.00005
H13 -0.00023 -0.00022 0.00009
H14 0.00011 -0.00014 -0.00005
H15 -0.00087 0.00005 -0.00020
H16 0.00014 0.00067 -0.00005
H17 -0.16532 -0.00462 0.01236
H18 0.00503 -0.00053 -0.00012
H19 -0.00035 -0.00031 0.00020
H20 -0.00024 0.00010 0.00011
H21 0.00019 -0.00024 -0.00053
H22 -0.00008 -0.00002 -0.00021
H23 0.00008 0.00023 -0.00032
H24 -0.00097 0.00054 0.00031
H25 0.00021 0.00062 0.00020
H26 0.00006 0.00022 -0.00034
H27 -0.00128 0.00029 -0.00002
H28 0.00015 -0.00035 -0.00027
H29 0.00012 -0.00033 0.00007
H30 0.00151 0.00001 0.00052
H31 -0.00093 0.00001 0.00043
H32 0.00041 -0.00028 -0.00020
H33 -0.00114 0.00009 -0.00019
H34 -0.00028 0.00033 0.00043
H35 -0.00061 -0.00005 -0.00026
H36 0.00079 -0.00008 0.00021
Zn1 0.00005 -0.00066 0.00050
Zn2 0.00012 0.00061 0.00007
Zn3 0.00051 0.00034 -0.00070
Zn4 -0.00059 -0.00153 0.00107
Zn5 -0.00039 0.00098 0.00335
Zn6 0.13584 0.00362 -0.00497
Zn7 0.00117 -0.00110 0.00083
Zn8 -0.00023 0.00032 -0.00013
Zn9 0.00098 0.00041 -0.00008
Zn10 -0.00108 0.00046 -0.00052
Zn11 -0.00036 -0.00002 0.00074
Zn12 -0.00004 -0.00067 -0.00019
Rb1 0.00089 -0.00054 -0.00062
Rb2 0.00034 -0.00017 -0.00056
Rb3 0.00013 0.00035 0.00060
Rb4 0.00559 0.00047 -0.00532
Cs1 0.00046 -0.00011 0.00017
Cs2 0.00017 0.00034 -0.00005
Cs3 -0.00025 0.00002 -0.00037
Cs4 -0.00015 -0.00044 0.00083
Au1 0.00464 0.00127 -0.00357
Au2 -0.00025 -0.00076 0.00031
Au3 0.00172 0.00047 -0.00091
Au4 -0.00112 -0.00081 0.00041

H17 moved by -0.01500 0.00003 0.00000
H1 -0.00013 -0.00013 -0.00007
H2 -0.00045 -0.00115 0.00040
H3 -0.00030 -0.00018 -0.00012
H4 0.00013 0.00143 -0.00038
H5 -0.00019 0.00026 0.00054
H6 0.00026 0.00017 0.00026
H7 -0.00014 0.00049 0.00037
H8 0.00009 0.00003 0.00027
H9 -0.00034 0.00029 -0.00026
H10 -0.00438 -0.00087 0.00091
H11 -0.00584 -0.00004 0.00153
H12 -0.00318 -0.00075 0.00044
H13 -0.00026 -0.00021 0.00071
H14 0.00021 -0.00014 0.00006
H15 -0.00094 0.00001 -0.00019
H16 -0.00053 0.00062 0.00025
H17 0.17520 0.00549 -0.01246
H18 -0.00359 0.00013 0.00018
H19 -0.00029 -0.00023 0.00015
H20 -0.00024 0.00009 0.00009
H21 0.00019 -0.00026 -0.00051
H22 -0.00007 0.00000 -0.00019
H23 0.00001 0.00014 -0.00037
H24 -0.00095 0.00054 0.00029
H25 0.00029 0.00068 0.00044
H26 0.00012 0.00022 -0.00005
H27 -0.00061 0.00030 0.00006
H28 0.00015 -0.00032 -0.00002
H29 0.00010 -0.00038 0.00028
H30 0.00158 0.00001 0.00066
H31 0.00027 -0.00033 0.00068
H32 0.00032 -0.00029 -0.00011
H33 -0.00076 -0.00008 -0.00037
H34 -0.00026 0.00029 0.00062
H35 -0.00067 -0.00006 -0.00014
H36 0.00085 -0.00006 0.00034
Zn1 0.00028 -0.00080 0.00040
Zn2 0.00007 0.00086 -0.00016
Zn3 0.00066 0.00042 -0.00097
Zn4 -0.00053 0.00251 -0.00133
Zn5 0.00021 -0.00168 -0.00083
Zn6 -0.14679 -0.00568 0.00646
Zn7 0.00075 -0.00036 0.00035
Zn8 0.00001 0.00030 -0.00040
Zn9 -0.00012 -0.00016 -0.00064
Zn10 -0.00120 0.00042 -0.00068
Zn11 -0.00042 -0.00001 0.00062
Zn12 0.00008 -0.00063 -0.00035
Rb1 0.00114 0.00001 0.00030
Rb2 0.00009 -0.00020 0.00027
Rb3 -0.00152 0.00033 -0.00114
Rb4 -0.00592 -0.00062 0.00490
Cs1 0.00046 -0.00010 0.00004
Cs2 0.00008 0.00038 -0.00038
Cs3 -0.00030 0.00005 -0.00047
Cs4 -0.00017 -0.00045 0.00040
Au1 -0.00192 0.00071 -0.00045
Au2 -0.00109 -0.00074 0.00038
Au3 0.00167 0.00052 -0.00108
Au4 -0.00115 -0.00079 0.00047

H17 moved by -0.00084 0.01498 -0.00003
H1 -0.00046 -0.00026 -0.00026
H2 -0.00053 -0.00006 0.00002
H3 -0.00018 0.00003 -0.00021
H4 0.00051 0.00027 -0.00004
H5 0.00025 0.00067 0.00038
H6 0.00039 0.00014 0.00057
H7 -0.00009 0.00064 0.00042
H8 0.00012 0.00018 -0.00004
H9 -0.00024 0.00035 -0.00005
H10 0.00467 0.00142 -0.00047
H11 -0.00706 0.00219 0.00079
H12 0.00094 0.00073 -0.00018
H13 -0.00025 -0.00023 0.00041
H14 0.00018 0.00005 -0.00005
H15 -0.00095 0.00004 -0.00027
H16 -0.00055 0.00074 -0.00016
H17 0.00340 -0.01213 0.00041
H18 0.00014 0.00018 0.00124
H19 -0.00031 -0.00026 0.00016
H20 -0.00024 0.00009 0.00010
H21 0.00019 -0.00025 -0.00052
H22 -0.00007 -0.00001 -0.00020
H23 0.00004 0.00017 -0.00034
H24 -0.00096 0.00054 0.00030
H25 0.00030 0.00068 0.00030
H26 0.00005 0.00030 -0.00011
H27 -0.00094 0.00038 0.00008
H28 0.00015 -0.00033 -0.00016
H29 0.00011 -0.00036 0.00018
H30 0.00154 0.00002 0.00059
H31 -0.00088 -0.00013 0.00015
H32 0.00037 -0.00021 -0.00013
H33 -0.00094 -0.00006 -0.00008
H34 -0.00029 0.00032 0.00051
H35 -0.00064 -0.00005 -0.00020
H36 0.00081 -0.00007 0.00026
Zn1 0.00009 -0.00071 0.00034
Zn2 0.00002 0.00056 -0.00008
Zn3 0.00059 0.00043 -0.00073
Zn4 0.00153 0.00067 0.00148
Zn5 -0.00144 0.00017 -0.00133
Zn6 -0.00246 0.00475 0.00064
Zn7 0.00105 -0.00103 0.00067
Zn8 -0.00017 0.00015 -0.00022
Zn9 0.00047 0.00007 -0.00060
Zn10 -0.00113 0.00043 -0.00061
Zn11 -0.00039 0.00000 0.00069
Zn12 0.00002 -0.00065 -0.00027
Rb1 0.00091 -0.00179 -0.00048
Rb2 0.00030 -0.00108 0.00011
Rb3 -0.00093 0.00141 -0.00076
Rb4 -0.00022 0.00115 -0.00003
Cs1 0.00046 -0.00012 0.00010
Cs2 0.00012 0.00034 -0.00022
Cs3 -0.00029 0.00014 -0.00041
Cs4 -0.00016 -0.00044 0.00062
Au1 0.00284 0.00080 -0.00248
Au2 -0.00047 -0.00064 0.00078
Au3 0.00170 0.00048 -0.00102
Au4 -0.00106 -0.00076 0.00045

H17 moved by 0.00084 -0.01498 0.00003
H1 0.00009 0.00017 0.00019
H2 -0.00048 -0.00133 0.00047
H3 0.00057 -0.00032 0.00011
H4 0.00039 0.00155 -0.00041
H5 -0.00015 -0.00028 0.00062
H6 -0.00026 -0.00011 -0.00061
H7 -0.00005 0.00030 0.00019
H8 0.00007 0.00009 0.00021
H9 -0.00038 0.00023 -0.00033
H10 -0.00433 -0.00189 -0.00043
H11 0.00761 -0.00287 -0.00077
H12 -0.00042 -0.00109 0.00055
H13 -0.00024 -0.00021 0.00040
H14 0.00013 -0.00033 0.00006
H15 -0.00087 0.00001 -0.00011
H16 0.00015 0.00056 0.00037
H17 -0.00541 0.01247 0.00015
H18 0.00129 -0.00060 -0.00119
H19 -0.00033 -0.00028 0.00020
H20 -0.00024 0.00010 0.00010
H21 0.00019 -0.00025 -0.00052
H22 -0.00008 -0.00001 -0.00020
H23 0.00005 0.00020 -0.00035
H24 -0.00096 0.00054 0.00030
H25 0.00019 0.00062 0.00035
H26 0.00013 0.00014 -0.00028
H27 -0.00095 0.00021 -0.00004
H28 0.00015 -0.00034 -0.00013
H29 0.00011 -0.00036 0.00018
H30 0.00155 0.00000 0.00059
H31 0.00023 -0.00019 0.00099
H32 0.00036 -0.00036 -0.00018
H33 -0.00096 0.00008 -0.00049
H34 -0.00026 0.00030 0.00054
H35 -0.00064 -0.00005 -0.00019
H36 0.00083 -0.00006 0.00030
Zn1 0.00025 -0.00075 0.00056
Zn2 0.00016 0.00092 0.00000
Zn3 0.00058 0.00033 -0.00094
Zn4 -0.00260 0.00032 -0.00174
Zn5 0.00131 -0.00089 0.00384
Zn6 0.00355 -0.00627 0.00002
Zn7 0.00087 -0.00043 0.00052
Zn8 -0.00005 0.00047 -0.00031
Zn9 0.00038 0.00017 -0.00013
Zn10 -0.00115 0.00045 -0.00059
Zn11 -0.00039 -0.00003 0.00066
Zn12 0.00003 -0.00065 -0.00027
Rb1 0.00111 0.00126 0.00015
Rb2 0.00014 0.00072 -0.00039
Rb3 -0.00049 -0.00072 0.00018
Rb4 -0.00042 -0.00133 -0.00011
Cs1 0.00046 -0.00009 0.00010
Cs2 0.00012 0.00039 -0.00020
Cs3 -0.00026 -0.00006 -0.00043
Cs4 -0.00017 -0.00045 0.00061
Au1 -0.00012 0.00118 -0.00154
Au2 -0.00088 -0.00086 -0.00009
Au3 0.00169 0.00051 -0.00098
Au4 -0.00120 -0.00084 0.00043

H17 moved by -0.00199 -0.00056 0.01486
H1 0.00057 0.00002 0.00059
H2 -0.00045 -0.00104 0.00016
H3 -0.00042 -0.00038 0.00003
H4 0.00031 0.00131 0.00001
H5 -0.00078 -0.00011 0.00063
H6 0.00056 0.00049 0.00036
H7 -0.00018 0.00051 0.00046
H8 -0.00002 0.00003 0.00038
H9 -0.00019 0.00032 -0.00003
H10 0.00440 0.00294 -0.00109
H11 0.00292 -0.00258 -0.00184
H12 -0.00030 -0.00074 -0.00164
H13 -0.00023 -0.00029 0.00086
H14 0.00006 -0.00024 0.00024
H15 -0.00081 -0.00001 0.00001
H16 -0.00008 0.00068 -0.00044
H17 0.03409 0.00209 -0.02052
H18 -0.00009 0.00085 -0.00119
H19 -0.00034 -0.00030 0.00024
H20 -0.00024 0.00008 0.00008
H21 0.00022 -0.00028 -0.00050
H22 -0.00005 0.00003 -0.00018
H23 0.00007 0.00022 -0.00037
H24 -0.00095 0.00055 0.00027
H25 0.00018 0.00065 0.00046
H26 0.00004 0.00031 -0.00007
H27 -0.00078 -0.00021 0.00028
H28 0.00013 -0.00032 0.00027
H29 0.00007 -0.00042 0.00054
H30 0.00162 -0.00002 0.00085
H31 0.00116 -0.00037 0.00078
H32 0.00029 -0.00028 0.00002
H33 -0.00108 0.00017 -0.00013
H34 -0.00026 0.00024 0.00091
H35 -0.00069 -0.00006 0.00004
H36 0.00088 -0.00003 0.00053
Zn1 0.00001 -0.00073 0.00023
Zn2 0.00036 0.00084 -0.00023
Zn3 0.00052 0.00034 -0.00116
Zn4 -0.00187 0.00089 0.00342
Zn5 -0.00182 -0.00146 0.00398
Zn6 -0.02808 -0.00195 0.00886
Zn7 0.00126 0.00016 0.00045
Zn8 -0.00018 0.00031 -0.00039
Zn9 0.00033 -0.00037 -0.00064
Zn10 -0.00126 0.00051 -0.00093
Zn11 -0.00042 -0.00007 0.00040
Zn12 0.00014 -0.00064 -0.00057
Rb1 0.00096 -0.00034 0.00019
Rb2 -0.00009 -0.00010 0.00026
Rb3 0.00079 0.00010 0.00266
Rb4 -0.00473 -0.00045 0.00524
Cs1 0.00046 -0.00011 -0.00023
Cs2 0.00009 0.00036 -0.00095
Cs3 -0.00030 0.00002 -0.00096
Cs4 -0.00020 -0.00045 -0.00015
Au1 -0.00541 0.00030 -0.00040
Au2 -0.00068 -0.00079 0.00041
Au3 0.00166 0.00056 -0.00098
Au4 -0.00114 -0.00074 0.00047

H17 moved by 0.00199 0.00056 -0.01486
H1 -0.00094 -0.00010 -0.00069
H2 -0.00057 -0.00037 0.00035
H3 0.00082 0.00010 -0.00013
H4 0.00059 0.00052 -0.00047
H5 0.00089 0.00050 0.00037
H6 -0.00043 -0.00048 -0.00040
H7 0.00004 0.00043 0.00016
H8 0.00022 0.00025 -0.00020
H9 -0.00043 0.00025 -0.00035
H10 -0.00403 -0.00340 0.00022
H11 -0.00229 0.00189 0.00186
H12 0.00082 0.00037 0.00201
H13 -0.00026 -0.00015 -0.00006
H14 0.00025 -0.00004 -0.00023
H15 -0.00100 0.00006 -0.00040
H16 -0.00032 0.00061 0.00064
H17 -0.03607 -0.00175 0.02151
H18 0.00152 -0.00126 0.00123
H19 -0.00031 -0.00025 0.00011
H20 -0.00023 0.00010 0.00012
H21 0.00016 -0.00022 -0.00054
H22 -0.00010 -0.00005 -0.00022
H23 0.00002 0.00014 -0.00032
H24 -0.00097 0.00053 0.00033
H25 0.00031 0.00065 0.00018
H26 0.00013 0.00014 -0.00031
H27 -0.00110 0.00080 -0.00024
H28 0.00017 -0.00035 -0.00056
H29 0.00014 -0.00029 -0.00019
H30 0.00146 0.00004 0.00033
H31 -0.00180 0.00005 0.00035
H32 0.00044 -0.00029 -0.00034
H33 -0.00082 -0.00015 -0.00044
H34 -0.00029 0.00038 0.00014
H35 -0.00059 -0.00004 -0.00043
H36 0.00077 -0.00010 0.00002
Zn1 0.00033 -0.00074 0.00067
Zn2 -0.00018 0.00064 0.00015
Zn3 0.00065 0.00042 -0.00051
Zn4 0.00080 0.00010 -0.00367
Zn5 0.00168 0.00074 -0.00144
Zn6 0.02872 0.00047 -0.00870
Zn7 0.00067 -0.00162 0.00073
Zn8 -0.00004 0.00031 -0.00015
Zn9 0.00051 0.00061 -0.00008
Zn10 -0.00102 0.00036 -0.00027
Zn11 -0.00037 0.00004 0.00096
Zn12 -0.00010 -0.00067 0.00003
Rb1 0.00108 -0.00018 -0.00049
Rb2 0.00053 -0.00026 -0.00056
Rb3 -0.00210 0.00056 -0.00306
Rb4 0.00435 0.00029 -0.00554
Cs1 0.00046 -0.00011 0.00044
Cs2 0.00016 0.00037 0.00053
Cs3 -0.00024 0.00005 0.00013
Cs4 -0.00013 -0.00044 0.00139
Au1 0.00808 0.00167 -0.00360
Au2 -0.00067 -0.00071 0.00028
Au3 0.00173 0.00042 -0.00102
Au4 -0.00113 -0.00086 0.00041

H18 moved by 0.01500 -0.00003 0.00000
H1 -0.00012 -0.00004 -0.00007
H2 0.00045 -0.00089 0.00058
H3 0.00015 -0.00014 0.00000
H4 -0.00004 0.00059 -0.00013
H5 -0.00001 0.00020 0.00063
H6 0.00010 -0.00002 -0.00008
H7 -0.00013 0.00043 0.00041
H8 0.00005 0.00011 0.00028
H9 -0.00034 0.00029 -0.00021
H10 0.00049 -0.00040 -0.00066
H11 0.00658 -0.00173 -0.00049
H12 -0.00029 -0.00020 0.00011
H13 -0.00028 -0.00022 0.00061
H14 0.00020 -0.00016 0.00009
H15 -0.00093 0.00002 -0.00019
H16 0.00044 0.00068 -0.00025
H17 0.00392 -0.00017 -0.00003
H18 -0.14012 -0.00140 -0.02106
H19 -0.00028 -0.00026 0.00018
H20 -0.00023 0.00009 0.00009
H21 0.00018 -0.00025 -0.00051
H22 -0.00008 0.00000 -0.00018
H23 0.00004 0.00015 -0.00035
H24 -0.00094 0.00054 0.00029
H25 0.00025 0.00057 0.00057
H26 0.00022 0.00019 -0.00005
H27 -0.00031 0.00041 -0.00041
H28 0.00015 -0.00033 -0.00006
H29 0.00010 -0.00038 0.00026
H30 0.00157 0.00000 0.00065
H31 -0.00039 -0.00023 0.00081
H32 0.00015 -0.00029 -0.00034
H33 0.00130 0.00014 0.00111
H34 -0.00026 0.00028 0.00067
H35 -0.00067 -0.00006 -0.00015
H36 0.00084 -0.00005 0.00034
Zn1 0.00024 -0.00071 0.00038
Zn2 0.00011 0.00081 -0.00019
Zn3 0.00066 0.00037 -0.00096
Zn4 0.00057 0.00035 0.00066
Zn5 0.11590 -0.00013 0.02388
Zn6 -0.00029 0.00215 0.00123
Zn7 0.00003 -0.00064 0.00024
Zn8 0.00051 0.00030 -0.00064
Zn9 0.00182 -0.00014 -0.00286
Zn10 -0.00119 0.00044 -0.00066
Zn11 -0.00042 -0.00002 0.00061
Zn12 0.00007 -0.00064 -0.00033
Rb1 0.00275 -0.00373 -0.00088
Rb2 0.00012 -0.00028 0.00010
Rb3 0.00046 0.00299 -0.00199
Rb4 0.00103 -0.00019 -0.00009
Cs1 0.00046 -0.00011 0.00004
Cs2 0.00006 0.00028 -0.00032
Cs3 -0.00029 0.00003 -0.00047
Cs4 -0.00017 -0.00041 0.00044
Au1 0.00323 0.00089 -0.00175
Au2 0.00209 0.00119 0.00171
Au3 0.00167 0.00052 -0.00103
Au4 -0.00117 -0.00079 0.00046

H18 moved by -0.01500 0.00003 0.00000
H1 -0.00025 -0.00005 0.00001
H2 -0.00148 -0.00052 -0.00009
H3 0.00024 -0.00014 -0.00009
H4 0.00095 0.00126 -0.00033
H5 0.00011 0.00019 0.00037
H6 0.00002 0.00005 0.00006
H7 -0.00001 0.00052 0.00020
H8 0.00014 0.00017 -0.00010
H9 -0.00028 0.00028 -0.00017
H10 -0.00017 -0.00008 -0.00021
H11 -0.00593 0.00103 0.00048
H12 0.00080 -0.00017 0.00027
H13 -0.00021 -0.00021 0.00020
H14 0.00012 -0.00012 -0.00008
H15 -0.00088 0.00003 -0.00020
H16 -0.00083 0.00063 0.00046
H17 -0.00470 0.00051 0.00047
H18 0.13286 0.00075 0.01887
H19 -0.00036 -0.00029 0.00018
H20 -0.00025 0.00010 0.00011
H21 0.00020 -0.00025 -0.00053
H22 -0.00007 -0.00002 -0.00022
H23 0.00006 0.00022 -0.00035
H24 -0.00098 0.00054 0.00031
H25 0.00024 0.00073 0.00007
H26 -0.00005 0.00025 -0.00034
H27 -0.00159 0.00018 0.00045
H28 0.00015 -0.00034 -0.00023
H29 0.00011 -0.00034 0.00009
H30 0.00151 0.00002 0.00052
H31 -0.00026 -0.00009 0.00032
H32 0.00059 -0.00029 0.00003
H33 -0.00320 -0.00012 -0.00167
H34 -0.00029 0.00034 0.00038
H35 -0.00061 -0.00005 -0.00025
H36 0.00080 -0.00008 0.00022
Zn1 0.00009 -0.00075 0.00053
Zn2 0.00007 0.00067 0.00011
Zn3 0.00051 0.00039 -0.00071
Zn4 -0.00164 0.00066 -0.00094
Zn5 -0.10740 -0.00040 -0.01918
Zn6 0.00021 -0.00371 -0.00056
Zn7 0.00190 -0.00081 0.00095
Zn8 -0.00074 0.00032 0.00011
Zn9 -0.00093 0.00038 0.00217
Zn10 -0.00108 0.00043 -0.00054
Zn11 -0.00036 -0.00001 0.00075
Zn12 -0.00003 -0.00067 -0.00021
Rb1 -0.00076 0.00332 0.00062
Rb2 0.00032 -0.00008 -0.00038
Rb3 -0.00188 -0.00236 0.00145
Rb4 -0.00165 0.00003 -0.00005
Cs1 0.00046 -0.00011 0.00017
Cs2 0.00019 0.00045 -0.00011
Cs3 -0.00026 0.00004 -0.00037
Cs4 -0.00015 -0.00048 0.00080
Au1 -0.00055 0.00109 -0.00225
Au2 -0.00345 -0.00270 -0.00103
Au3 0.00172 0.00047 -0.00097
Au4 -0.00110 -0.00081 0.00042

H18 moved by -0.00084 0.01498 -0.00003
H1 -0.00015 -0.00005 0.00002
H2 -0.00082 -0.00076 0.00011
H3 0.00018 -0.00018 -0.00013
H4 0.00041 0.00136 -0.00039
H5 0.00003 0.00020 0.00041
H6 0.00006 0.00006 0.00009
H7 -0.00006 0.00056 0.00026
H8 0.00011 0.00005 0.00010
H9 -0.00031 0.00033 -0.00019
H10 0.00023 0.00008 -0.00056
H11 -0.00027 -0.00087 -0.00025
H12 0.00007 0.00064 -0.00033
H13 -0.00028 -0.00022 0.00061
H14 0.00017 -0.00014 -0.00002
H15 -0.00091 0.00000 -0.00020
H16 0.00129 0.00088 -0.00061
H17 -0.00096 0.00058 0.00127
H18 0.00791 -0.02307 -0.00014
H19 -0.00028 -0.00024 0.00016
H20 -0.00024 0.00008 0.00008
H21 0.00020 -0.00025 -0.00051
H22 -0.00008 0.00000 -0.00018
H23 0.00003 0.00015 -0.00033
H24 -0.00097 0.00054 0.00029
H25 0.00025 0.00101 0.00021
H26 0.00021 0.00009 0.00001
H27 -0.00084 0.00065 -0.00005
H28 0.00015 -0.00032 -0.00009
H29 0.00010 -0.00038 0.00023
H30 0.00155 0.00002 0.00062
H31 -0.00006 0.00062 -0.00030
H32 0.00048 -0.00035 0.00001
H33 -0.00095 -0.00105 -0.00013
H34 -0.00028 0.00031 0.00055
H35 -0.00064 -0.00006 -0.00017
H36 0.00083 -0.00007 0.00030
Zn1 0.00014 -0.00083 0.00047
Zn2 0.00006 0.00076 -0.00002
Zn3 0.00059 0.00042 -0.00085
Zn4 -0.00043 -0.00071 0.00072
Zn5 -0.00415 0.00580 0.00039
Zn6 -0.00205 -0.00066 -0.00009
Zn7 0.00092 -0.00141 0.00033
Zn8 0.00015 0.00031 -0.00059
Zn9 0.00047 0.00204 0.00007
Zn10 -0.00116 0.00040 -0.00064
Zn11 -0.00040 0.00000 0.00066
Zn12 0.00005 -0.00064 -0.00031
Rb1 -0.00212 0.00482 0.00183
Rb2 0.00008 -0.00023 0.00023
Rb3 0.00097 0.00381 -0.00301
Rb4 -0.00021 0.00127 0.00089
Cs1 0.00046 -0.00011 0.00007
Cs2 0.00011 0.00036 -0.00042
Cs3 -0.00028 0.00004 -0.00049
Cs4 -0.00016 -0.00039 0.00052
Au1 -0.00364 0.00271 -0.00238
Au2 0.00386 0.00230 0.00250
Au3 0.00168 0.00050 -0.00107
Au4 -0.00110 -0.00077 0.00044

H18 moved by 0.00084 -0.01498 0.00003
H1 -0.00022 -0.00004 -0.00008
H2 -0.00019 -0.00067 0.00040
H3 0.00020 -0.00010 0.00003
H4 0.00049 0.00048 -0.00008
H5 0.00007 0.00018 0.00059
H6 0.00006 -0.00003 -0.00011
H7 -0.00007 0.00038 0.00035
H8 0.00009 0.00022 0.00007
H9 -0.00031 0.00025 -0.00019
H10 0.00010 -0.00055 -0.00032
H11 0.00080 0.00020 0.00028
H12 0.00044 -0.00102 0.00071
H13 -0.00021 -0.00022 0.00019
H14 0.00015 -0.00014 0.00004
H15 -0.00090 0.00006 -0.00019
H16 -0.00167 0.00045 0.00080
H17 0.00019 -0.00020 -0.00083
H18 -0.00515 0.02250 0.00020
H19 -0.00036 -0.00030 0.00020
H20 -0.00024 0.00010 0.00012
H21 0.00018 -0.00025 -0.00053
H22 -0.00008 -0.00002 -0.00022
H23 0.00007 0.00022 -0.00036
H24 -0.00095 0.00054 0.00031
H25 0.00024 0.00029 0.00044
H26 -0.00003 0.00035 -0.00039
H27 -0.00105 -0.00006 0.00009
H28 0.00015 -0.00035 -0.00019
H29 0.00011 -0.00034 0.00013
H30 0.00153 0.00001 0.00056
H31 -0.00059 -0.00094 0.00144
H32 0.00025 -0.00022 -0.00032
H33 -0.00095 0.00107 -0.00045
H34 -0.00027 0.00031 0.00050
H35 -0.00064 -0.00005 -0.00022
H36 0.00082 -0.00006 0.00026
Zn1 0.00019 -0.00064 0.00044
Zn2 0.00013 0.00072 -0.00006
Zn3 0.00058 0.00034 -0.00082
Zn4 -0.00064 0.00172 -0.00100
Zn5 0.00303 -0.00647 0.00190
Zn6 0.00190 -0.00089 0.00079
Zn7 0.00100 -0.00004 0.00086
Zn8 -0.00037 0.00031 0.00006
Zn9 0.00036 -0.00180 -0.00078
Zn10 -0.00111 0.00048 -0.00056
Zn11 -0.00039 -0.00003 0.00070
Zn12 0.00000 -0.00067 -0.00023
Rb1 0.00397 -0.00514 -0.00202
Rb2 0.00035 -0.00013 -0.00051
Rb3 -0.00249 -0.00324 0.00258
Rb4 -0.00040 -0.00146 -0.00111
Cs1 0.00046 -0.00010 0.00013
Cs2 0.00014 0.00037 0.00000
Cs3 -0.00027 0.00003 -0.00035
Cs4 -0.00016 -0.00050 0.00071
Au1 0.00635 -0.00073 -0.00162
Au2 -0.00522 -0.00382 -0.00181
Au3 0.00170 0.00049 -0.00093
Au4 -0.00116 -0.00083 0.00045

H18 moved by -0.00199 -0.00056 0.01486
H1 -0.00015 0.00010 -0.00015
H2 -0.00007 -0.00077 0.00030
H3 0.00013 -0.00010 -0.00001
H4 0.00055 0.00063 0.00010
H5 0.00006 0.00008 0.00056
H6 0.00014 0.00000 -0.00006
H7 -0.00011 0.00046 0.00052
H8 0.00008 0.00000 0.00055
H9 -0.00030 0.00025 -0.00010
H10 0.00019 0.00013 -0.00128
H11 -0.00772 0.00213 0.00127
H12 0.00020 0.00016 -0.00078
H13 -0.00028 -0.00028 0.00095
H14 0.00015 -0.00019 0.00017
H15 -0.00090 0.00002 -0.00001
H16 -0.00078 0.00028 -0.00043
H17 -0.00109 0.00141 -0.00096
H18 -0.00031 -0.00039 -0.02285
H19 -0.00036 -0.00029 0.00021
H20 -0.00024 0.00008 0.00009
H21 0.00023 -0.00027 -0.00051
H22 -0.00005 0.00003 -0.00020
H23 0.00011 0.00021 -0.00036
H24 -0.00097 0.00055 0.00028
H25 0.00019 0.00062 0.00039
H26 0.00009 0.00014 -0.00010
H27 -0.00136 0.00019 0.00021
H28 0.00013 -0.00032 0.00021
H29 0.00007 -0.00042 0.00049
H30 0.00161 -0.00001 0.00079
H31 -0.00069 0.00014 -0.00022
H32 0.00046 -0.00008 0.00002
H33 0.00008 0.00025 0.00118
H34 -0.00026 0.00023 0.00091
H35 -0.00069 -0.00006 -0.00002
H36 0.00087 -0.00004 0.00046
Zn1 0.00016 -0.00073 0.00026
Zn2 0.00014 0.00092 -0.00031
Zn3 0.00063 0.00035 -0.00117
Zn4 -0.00051 0.00037 0.00124
Zn5 0.00783 -0.00118 0.01110
Zn6 -0.00069 -0.00304 0.00382
Zn7 0.00114 -0.00103 0.00053
Zn8 -0.00048 0.00004 -0.00027
Zn9 0.00345 0.00020 -0.00011
Zn10 -0.00125 0.00049 -0.00086
Zn11 -0.00042 -0.00006 0.00043
Zn12 0.00014 -0.00062 -0.00052
Rb1 -0.00072 0.00206 0.00236
Rb2 0.00050 0.00044 -0.00062
Rb3 -0.00290 -0.00361 0.00411
Rb4 -0.00048 0.00080 0.00274
Cs1 0.00046 -0.00010 -0.00015
Cs2 0.00017 0.00029 -0.00094
Cs3 -0.00029 0.00002 -0.00067
Cs4 -0.00018 -0.00041 0.00002
Au1 0.00330 0.00079 -0.00253
Au2 0.00048 -0.00064 0.00046
Au3 0.00166 0.00055 -0.00103
Au4 -0.00115 -0.00074 0.00048

H18 moved by 0.00199 0.00056 -0.01486
H1 -0.00022 -0.00019 0.00009
H2 -0.00095 -0.00065 0.00021
H3 0.00026 -0.00019 -0.00009
H4 0.00034 0.00122 -0.00057
H5 0.00004 0.00031 0.00044
H6 -0.00001 0.00003 0.00003
H7 -0.00003 0.00048 0.00009
H8 0.00011 0.00028 -0.00038
H9 -0.00033 0.00032 -0.00028
H10 0.00014 -0.00060 0.00040
H11 0.00832 -0.00283 -0.00123
H12 0.00031 -0.00053 0.00116
H13 -0.00021 -0.00016 -0.00015
H14 0.00016 -0.00009 -0.00016
H15 -0.00092 0.00003 -0.00037
H16 0.00037 0.00101 0.00065
H17 0.00032 -0.00104 0.00142
H18 0.00283 0.00024 0.02335
H19 -0.00028 -0.00026 0.00015
H20 -0.00023 0.00011 0.00011
H21 0.00015 -0.00023 -0.00053
H22 -0.00011 -0.00005 -0.00020
H23 -0.00001 0.00016 -0.00034
H24 -0.00095 0.00053 0.00032
H25 0.00030 0.00068 0.00025
H26 0.00008 0.00030 -0.00030
H27 -0.00053 0.00040 -0.00018
H28 0.00017 -0.00035 -0.00050
H29 0.00014 -0.00030 -0.00014
H30 0.00147 0.00003 0.00039
H31 0.00004 -0.00046 0.00135
H32 0.00027 -0.00049 -0.00033
H33 -0.00198 -0.00024 -0.00176
H34 -0.00028 0.00039 0.00014
H35 -0.00059 -0.00005 -0.00037
H36 0.00077 -0.00009 0.00009
Zn1 0.00018 -0.00073 0.00064
Zn2 0.00005 0.00056 0.00023
Zn3 0.00054 0.00041 -0.00050
Zn4 -0.00056 0.00065 -0.00151
Zn5 -0.00886 0.00045 -0.00894
Zn6 0.00053 0.00151 -0.00312
Zn7 0.00079 -0.00043 0.00066
Zn8 0.00026 0.00058 -0.00026
Zn9 -0.00260 0.00005 -0.00059
Zn10 -0.00103 0.00039 -0.00034
Zn11 -0.00036 0.00003 0.00092
Zn12 -0.00010 -0.00068 -0.00002
Rb1 0.00272 -0.00254 -0.00268
Rb2 -0.00007 -0.00081 0.00034
Rb3 0.00139 0.00410 -0.00458
Rb4 -0.00015 -0.00110 -0.00311
Cs1 0.00046 -0.00011 0.00035
Cs2 0.00008 0.00044 0.00051
Cs3 -0.00026 0.00005 -0.00017
Cs4 -0.00014 -0.00048 0.00121
Au1 -0.00063 0.00119 -0.00148
Au2 -0.00185 -0.00087 0.00022
Au3 0.00173 0.00044 -0.00097
Au4 -0.00112 -0.00086 0.00040

H19 moved by 0.01500 -0.00003 0.00000
H1 -0.00018 -0.00004 -0.00003
H2 -0.00051 -0.00071 0.00025
H3 0.00020 -0.00014 -0.00005
H4 0.00045 0.00092 -0.00023
H5 0.00005 0.00019 0.00050
H6 0.00006 0.00001 -0.00001
H7 -0.00007 0.00050 0.00032
H8 0.00010 0.00013 0.00012
H9 -0.00032 0.00029 -0.00017
H10 0.00017 -0.00025 -0.00041
H11 0.00028 -0.00034 0.00004
H12 0.00032 -0.00023 0.00018
H13 -0.00025 -0.00020 0.00036
H14 0.00015 -0.00014 0.00003
H15 -0.00091 0.00003 -0.00017
H16 -0.00016 0.00059 0.00021
H17 -0.00042 0.00019 0.00020
H18 0.00075 -0.00016 -0.00001
H19 -0.13240 -0.18371 0.10857
H20 -0.00012 0.00031 0.00037
H21 0.00025 -0.00023 -0.00059
H22 0.00000 0.00001 -0.00017
H23 0.13061 0.18406 -0.11013
H24 -0.00101 0.00055 0.00036
H25 0.00026 0.00053 0.00024
H26 -0.00031 -0.00016 0.00017
H27 -0.00092 0.00045 0.00012
H28 0.00012 -0.00029 -0.00025
H29 0.00007 -0.00038 0.00017
H30 0.00156 0.00000 0.00061
H31 -0.00036 -0.00015 0.00059
H32 0.00068 -0.00013 -0.00029
H33 -0.00142 -0.00003 -0.00027
H34 -0.00028 0.00029 0.00058
H35 -0.00059 -0.00006 -0.00003
H36 0.00084 -0.00005 0.00032
Zn1 0.00017 -0.00076 0.00041
Zn2 0.00009 0.00073 -0.00007
Zn3 0.00059 0.00039 -0.00084
Zn4 -0.00059 0.00057 -0.00017
Zn5 -0.00022 -0.00046 0.00122
Zn6 -0.00002 -0.00076 0.00033
Zn7 0.00095 -0.00063 0.00073
Zn8 -0.00055 0.00087 -0.00028
Zn9 0.00088 -0.00001 -0.00076
Zn10 -0.00120 0.00041 -0.00064
Zn11 -0.00044 0.00001 0.00062
Zn12 0.00031 -0.00054 -0.00074
Rb1 0.00104 -0.00029 -0.00007
Rb2 0.00022 -0.00018 -0.00020
Rb3 -0.00063 0.00058 0.00026
Rb4 -0.00032 -0.00009 -0.00010
Cs1 0.00045 -0.00011 0.00002
Cs2 0.00099 -0.00027 -0.00055
Cs3 -0.00028 0.00005 -0.00048
Cs4 0.00074 -0.00114 0.00179
Au1 0.00122 0.00107 -0.00187
Au2 -0.00071 -0.00078 0.00039
Au3 0.00170 0.00049 -0.00097
Au4 -0.00113 -0.00080 0.00044

H19 moved by -0.01500 0.00003 0.00000
H1 -0.00018 -0.00005 -0.00003
H2 -0.00050 -0.00071 0.00026
H3 0.00019 -0.00014 -0.00005
H4 0.00045 0.00092 -0.00023
H5 0.00005 0.00019 0.00050
H6 0.00006 0.00002 -0.00001
H7 -0.00007 0.00045 0.00029
H8 0.00010 0.00015 0.00006
H9 -0.00030 0.00028 -0.00021
H10 0.00016 -0.00023 -0.00047
H11 0.00029 -0.00034 -0.00001
H12 0.00019 -0.00015 0.00020
H13 -0.00024 -0.00024 0.00045
H14 0.00016 -0.00014 -0.00001
H15 -0.00091 0.00003 -0.00022
H16 -0.00024 0.00070 0.00000
H17 -0.00035 0.00018 0.00024
H18 0.00067 -0.00025 0.00006
H19 0.12619 0.19015 -0.11250
H20 -0.00035 -0.00012 -0.00016
H21 0.00013 -0.00027 -0.00045
H22 -0.00016 -0.00003 -0.00023
H23 -0.12502 -0.19066 0.11363
H24 -0.00091 0.00052 0.00024
H25 0.00024 0.00077 0.00040
H26 0.00047 0.00058 -0.00054
H27 -0.00097 0.00013 -0.00008
H28 0.00018 -0.00038 -0.00003
H29 0.00014 -0.00034 0.00019
H30 0.00152 0.00002 0.00057
H31 -0.00029 -0.00017 0.00055
H32 0.00006 -0.00042 -0.00003
H33 -0.00047 0.00004 -0.00029
H34 -0.00027 0.00033 0.00047
H35 -0.00069 -0.00004 -0.00036
H36 0.00080 -0.00008 0.00023
Zn1 0.00017 -0.00070 0.00049
Zn2 0.00009 0.00075 -0.00001
Zn3 0.00058 0.00037 -0.00083
Zn4 -0.00048 0.00045 -0.00010
Zn5 0.00009 -0.00028 0.00128
Zn6 -0.00014 -0.00076 0.00038
Zn7 0.00097 -0.00082 0.00046
Zn8 0.00030 -0.00024 -0.00025
Zn9 -0.00003 0.00024 0.00001
Zn10 -0.00108 0.00047 -0.00057
Zn11 -0.00034 -0.00005 0.00074
Zn12 -0.00026 -0.00076 0.00018
Rb1 0.00100 -0.00024 -0.00023
Rb2 0.00022 -0.00017 -0.00008
Rb3 -0.00077 0.00010 -0.00083
Rb4 -0.00029 -0.00009 -0.00006
Cs1 0.00046 -0.00010 0.00018
Cs2 -0.00073 0.00103 0.00014
Cs3 -0.00027 0.00003 -0.00036
Cs4 -0.00098 0.00022 -0.00050
Au1 0.00147 0.00091 -0.00213
Au2 -0.00064 -0.00072 0.00031
Au3 0.00168 0.00049 -0.00103
Au4 -0.00114 -0.00080 0.00044

H19 moved by -0.00084 0.01498 -0.00003
H1 -0.00018 -0.00004 -0.00003
H2 -0.00050 -0.00070 0.00025
H3 0.00020 -0.00014 -0.00005
H4 0.00045 0.00091 -0.00022
H5 0.00005 0.00019 0.00050
H6 0.00007 0.00001 -0.00001
H7 -0.00007 0.00048 0.00034
H8 0.00010 0.00013 0.00012
H9 -0.00031 0.00029 -0.00017
H10 0.00015 -0.00026 -0.00042
H11 0.00028 -0.00032 0.00003
H12 0.00031 -0.00026 0.00018
H13 -0.00024 -0.00022 0.00039
H14 0.00015 -0.00014 0.00003
H15 -0.00090 0.00004 -0.00016
H16 -0.00009 0.00060 0.00027
H17 -0.00042 0.00019 0.00019
H18 0.00072 -0.00017 0.00001
H19 -0.17244 -0.27369 0.15521
H20 -0.00003 0.00044 0.00052
H21 0.00017 -0.00023 -0.00054
H22 -0.00005 0.00010 -0.00008
H23 0.17235 0.27223 -0.15647
H24 -0.00092 0.00052 0.00031
H25 0.00004 0.00051 0.00034
H26 -0.00017 0.00043 -0.00011
H27 -0.00068 0.00035 0.00018
H28 0.00023 -0.00034 -0.00035
H29 -0.00003 -0.00025 0.00057
H30 0.00154 -0.00003 0.00059
H31 -0.00022 -0.00014 0.00049
H32 -0.00001 -0.00087 0.00013
H33 -0.00115 0.00032 -0.00048
H34 -0.00027 0.00031 0.00053
H35 -0.00063 -0.00010 -0.00007
H36 0.00082 -0.00005 0.00037
Zn1 0.00017 -0.00074 0.00042
Zn2 0.00009 0.00074 -0.00007
Zn3 0.00057 0.00035 -0.00087
Zn4 -0.00057 0.00067 -0.00016
Zn5 -0.00016 -0.00045 0.00120
Zn6 -0.00002 -0.00076 0.00035
Zn7 0.00069 -0.00032 0.00057
Zn8 0.00086 0.00026 -0.00028
Zn9 0.00067 -0.00013 -0.00058
Zn10 -0.00119 0.00039 -0.00057
Zn11 -0.00033 -0.00003 0.00041
Zn12 0.00022 -0.00037 -0.00079
Rb1 0.00098 -0.00025 -0.00031
Rb2 0.00022 -0.00018 -0.00022
Rb3 -0.00051 0.00054 0.00035
Rb4 -0.00032 -0.00009 -0.00012
Cs1 0.00046 -0.00013 0.00005
Cs2 -0.00055 0.00048 0.00051
Cs3 -0.00028 0.00005 -0.00047
Cs4 -0.00042 -0.00003 0.00017
Au1 0.00149 0.00107 -0.00191
Au2 -0.00098 -0.00086 0.00039
Au3 0.00169 0.00047 -0.00095
Au4 -0.00112 -0.00077 0.00049

H19 moved by 0.00084 -0.01498 0.00003
H1 -0.00018 -0.00005 -0.00003
H2 -0.00051 -0.00072 0.00026
H3 0.00019 -0.00014 -0.00005
H4 0.00045 0.00093 -0.00024
H5 0.00005 0.00019 0.00050
H6 0.00006 0.00002 -0.00001
H7 -0.00007 0.00046 0.00028
H8 0.00010 0.00014 0.00006
H9 -0.00031 0.00029 -0.00021
H10 0.00018 -0.00022 -0.00046
H11 0.00029 -0.00036 0.00000
H12 0.00020 -0.00012 0.00020
H13 -0.00025 -0.00021 0.00042
H14 0.00016 -0.00014 -0.00001
H15 -0.00091 0.00002 -0.00022
H16 -0.00031 0.00069 -0.00006
H17 -0.00035 0.00018 0.00025
H18 0.00070 -0.00024 0.00003
H19 0.18812 0.28169 -0.16888
H20 -0.00044 -0.00024 -0.00030
H21 0.00021 -0.00028 -0.00050
H22 -0.00010 -0.00012 -0.00032
H23 -0.18853 -0.28044 0.16973
H24 -0.00100 0.00056 0.00030
H25 0.00044 0.00079 0.00030
H26 0.00035 0.00002 -0.00028
H27 -0.00121 0.00023 -0.00015
H28 0.00007 -0.00034 0.00007
H29 0.00024 -0.00047 -0.00021
H30 0.00154 0.00005 0.00059
H31 -0.00043 -0.00018 0.00065
H32 0.00072 0.00027 -0.00043
H33 -0.00075 -0.00030 -0.00009
H34 -0.00027 0.00031 0.00052
H35 -0.00065 0.00000 -0.00031
H36 0.00082 -0.00008 0.00019
Zn1 0.00017 -0.00072 0.00048
Zn2 0.00009 0.00074 -0.00002
Zn3 0.00060 0.00041 -0.00080
Zn4 -0.00050 0.00035 -0.00011
Zn5 0.00004 -0.00029 0.00131
Zn6 -0.00014 -0.00076 0.00036
Zn7 0.00123 -0.00113 0.00061
Zn8 -0.00104 0.00034 -0.00024
Zn9 0.00018 0.00036 -0.00015
Zn10 -0.00109 0.00049 -0.00064
Zn11 -0.00045 0.00000 0.00094
Zn12 -0.00017 -0.00093 0.00022
Rb1 0.00105 -0.00028 0.00000
Rb2 0.00022 -0.00018 -0.00007
Rb3 -0.00091 0.00017 -0.00091
Rb4 -0.00029 -0.00008 -0.00005
Cs1 0.00046 -0.00008 0.00015
Cs2 0.00075 0.00029 -0.00091
Cs3 -0.00027 0.00003 -0.00037
Cs4 0.00009 -0.00085 0.00106
Au1 0.00120 0.00091 -0.00210
Au2 -0.00039 -0.00064 0.00031
Au3 0.00170 0.00051 -0.00104
Au4 -0.00115 -0.00083 0.00040

H19 moved by -0.00199 -0.00056 0.01486
H1 -0.00018 -0.00004 -0.00002
H2 -0.00050 -0.00071 0.00025
H3 0.00020 -0.00015 -0.00006
H4 0.00045 0.00092 -0.00022
H5 0.00005 0.00020 0.00049
H6 0.00007 0.00002 -0.00001
H7 -0.00008 0.00042 0.00039
H8 0.00009 0.00014 0.00011
H9 -0.00027 0.00025 -0.00016
H10 0.00016 -0.00025 -0.00037
H11 0.00030 -0.00036 0.00003
H12 0.00022 -0.00015 0.00025
H13 -0.00018 -0.00030 0.00067
H14 0.00014 -0.00014 0.00002
H15 -0.00089 0.00004 -0.00018
H16 -0.00023 0.00063 0.00017
H17 -0.00035 0.00016 0.00029
H18 0.00070 -0.00023 0.00006
H19 0.13611 0.20652 -0.12700
H20 -0.00016 0.00022 0.00009
H21 0.00012 -0.00021 -0.00047
H22 -0.00010 0.00002 0.00014
H23 -0.13763 -0.20814 0.12225
H24 -0.00094 0.00053 0.00026
H25 0.00042 0.00077 0.00036
H26 0.00011 0.00023 -0.00001
H27 -0.00060 0.00057 0.00016
H28 -0.00006 -0.00066 0.00011
H29 0.00005 -0.00019 0.00029
H30 0.00147 0.00002 0.00052
H31 -0.00030 -0.00013 0.00069
H32 0.00049 -0.00004 0.00006
H33 -0.00078 -0.00009 -0.00005
H34 -0.00028 0.00033 0.00050
H35 -0.00055 0.00001 -0.00027
H36 0.00077 -0.00006 0.00018
Zn1 0.00013 -0.00060 0.00045
Zn2 0.00014 0.00076 -0.00006
Zn3 0.00055 0.00033 -0.00091
Zn4 -0.00052 0.00050 -0.00016
Zn5 0.00004 -0.00037 0.00123
Zn6 -0.00012 -0.00071 0.00032
Zn7 0.00063 -0.00083 0.00051
Zn8 -0.00031 0.00013 -0.00031
Zn9 0.00030 0.00014 -0.00037
Zn10 -0.00096 0.00066 -0.00072
Zn11 -0.00027 -0.00016 0.00067
Zn12 -0.00013 -0.00075 0.00022
Rb1 0.00104 -0.00036 -0.00019
Rb2 0.00021 -0.00018 -0.00023
Rb3 0.00029 0.00163 0.00142
Rb4 -0.00030 -0.00009 -0.00021
Cs1 0.00046 -0.00009 0.00024
Cs2 -0.00044 0.00087 0.00010
Cs3 -0.00028 0.00003 -0.00042
Cs4 0.00048 -0.00083 0.00131
Au1 0.00145 0.00087 -0.00221
Au2 -0.00055 -0.00075 0.00035
Au3 0.00147 0.00047 -0.00100
Au4 -0.00116 -0.00076 0.00047

H19 moved by 0.00199 0.00056 -0.01486
H1 -0.00018 -0.00005 -0.00004
H2 -0.00051 -0.00071 0.00026
H3 0.00019 -0.00014 -0.00004
H4 0.00045 0.00091 -0.00024
H5 0.00005 0.00019 0.00051
H6 0.00006 0.00002 -0.00002
H7 -0.00006 0.00053 0.00023
H8 0.00010 0.00014 0.00007
H9 -0.00036 0.00033 -0.00022
H10 0.00017 -0.00023 -0.00051
H11 0.00027 -0.00032 0.00000
H12 0.00029 -0.00023 0.00013
H13 -0.00031 -0.00013 0.00013
H14 0.00017 -0.00014 -0.00001
H15 -0.00092 0.00001 -0.00020
H16 -0.00018 0.00066 0.00004
H17 -0.00041 0.00020 0.00015
H18 0.00072 -0.00018 -0.00001
H19 -0.13182 -0.19784 0.13268
H20 -0.00031 -0.00003 0.00010
H21 0.00026 -0.00030 -0.00057
H22 -0.00006 -0.00003 -0.00053
H23 0.13283 0.19933 -0.12808
H24 -0.00098 0.00055 0.00034
H25 0.00008 0.00053 0.00028
H26 0.00008 0.00022 -0.00038
H27 -0.00129 0.00002 -0.00012
H28 0.00035 -0.00001 -0.00039
H29 0.00016 -0.00053 0.00007
H30 0.00162 0.00001 0.00066
H31 -0.00034 -0.00020 0.00045
H32 0.00024 -0.00053 -0.00038
H33 -0.00111 0.00011 -0.00053
H34 -0.00027 0.00029 0.00055
H35 -0.00073 -0.00011 -0.00012
H36 0.00088 -0.00007 0.00037
Zn1 0.00020 -0.00087 0.00045
Zn2 0.00005 0.00072 -0.00002
Zn3 0.00062 0.00043 -0.00075
Zn4 -0.00055 0.00052 -0.00011
Zn5 -0.00016 -0.00037 0.00128
Zn6 -0.00004 -0.00081 0.00039
Zn7 0.00129 -0.00062 0.00068
Zn8 0.00009 0.00048 -0.00022
Zn9 0.00054 0.00010 -0.00035
Zn10 -0.00132 0.00022 -0.00049
Zn11 -0.00052 0.00013 0.00069
Zn12 0.00018 -0.00055 -0.00078
Rb1 0.00099 -0.00016 -0.00012
Rb2 0.00022 -0.00018 -0.00005
Rb3 -0.00176 -0.00100 -0.00213
Rb4 -0.00031 -0.00009 0.00005
Cs1 0.00046 -0.00012 -0.00003
Cs2 0.00069 -0.00014 -0.00055
Cs3 -0.00027 0.00004 -0.00042
Cs4 -0.00079 -0.00006 -0.00009
Au1 0.00124 0.00111 -0.00180
Au2 -0.00080 -0.00074 0.00034
Au3 0.00192 0.00052 -0.00100
Au4 -0.00110 -0.00084 0.00041

H20 moved by 0.01500 -0.00003 0.00000
H1 -0.00018 -0.00004 -0.00003
H2 -0.00051 -0.00071 0.00025
H3 0.00020 -0.00014 -0.00005
H4 0.00045 0.00092 -0.00023
H5 0.00005 0.00019 0.00050
H6 0.00006 0.00001 -0.00001
H7 -0.00007 0.00050 0.00030
H8 0.00009 0.00012 0.00010
H9 -0.00037 0.00033 -0.00017
H10 0.00017 -0.00026 -0.00043
H11 0.00029 -0.00034 0.00001
H12 0.00027 -0.00019 0.00018
H13 -0.00030 -0.00015 0.00026
H14 0.00019 -0.00015 0.00005
H15 -0.00093 -0.00001 -0.00014
H16 -0.00020 0.00062 0.00018
H17 -0.00038 0.00018 0.00022
H18 0.00072 -0.00020 0.00002
H19 -0.00020 -0.00006 0.00028
H20 -0.12758 -0.15200 0.14122
H21 0.00036 -0.00007 -0.00070
H22 0.12311 0.15243 -0.14130
H23 0.00004 0.00013 -0.00034
H24 -0.00126 0.00039 0.00051
H25 0.00027 0.00045 0.00047
H26 0.00033 0.00016 -0.00011
H27 -0.00097 0.00028 0.00003
H28 0.00020 -0.00021 -0.00009
H29 0.00098 0.00019 -0.00043
H30 0.00157 -0.00006 0.00055
H31 -0.00032 -0.00016 0.00052
H32 0.00041 -0.00019 -0.00062
H33 -0.00098 0.00000 -0.00029
H34 -0.00028 0.00033 0.00055
H35 -0.00064 -0.00012 -0.00010
H36 0.00136 -0.00015 0.00046
Zn1 0.00022 -0.00083 0.00044
Zn2 0.00003 0.00072 -0.00006
Zn3 0.00072 0.00048 -0.00079
Zn4 -0.00055 0.00054 -0.00012
Zn5 -0.00008 -0.00039 0.00123
Zn6 -0.00007 -0.00075 0.00036
Zn7 0.00108 -0.00063 0.00052
Zn8 -0.00069 0.00035 0.00001
Zn9 0.00053 0.00005 -0.00044
Zn10 -0.00119 0.00033 -0.00071
Zn11 -0.00098 0.00011 0.00111
Zn12 0.00061 -0.00048 -0.00048
Rb1 0.00103 -0.00027 -0.00009
Rb2 0.00023 -0.00018 -0.00017
Rb3 -0.00070 0.00035 -0.00023
Rb4 -0.00031 -0.00008 -0.00007
Cs1 0.00058 -0.00009 0.00021
Cs2 0.00217 0.00040 -0.00021
Cs3 -0.00026 0.00004 -0.00046
Cs4 0.00021 -0.00169 0.00060
Au1 0.00134 0.00101 -0.00195
Au2 -0.00062 -0.00077 0.00032
Au3 0.00190 0.00059 -0.00104
Au4 -0.00114 -0.00082 0.00042

H20 moved by -0.01500 0.00003 0.00000
H1 -0.00018 -0.00005 -0.00003
H2 -0.00051 -0.00071 0.00026
H3 0.00019 -0.00014 -0.00005
H4 0.00045 0.00092 -0.00023
H5 0.00005 0.00020 0.00050
H6 0.00007 0.00002 -0.00001
H7 -0.00007 0.00044 0.00031
H8 0.00010 0.00015 0.00008
H9 -0.00026 0.00025 -0.00021
H10 0.00016 -0.00022 -0.00045
H11 0.00028 -0.00034 0.00002
H12 0.00024 -0.00018 0.00019
H13 -0.00019 -0.00029 0.00055
H14 0.00012 -0.00013 -0.00004
H15 -0.00089 0.00006 -0.00024
H16 -0.00020 0.00067 0.00003
H17 -0.00038 0.00018 0.00023
H18 0.00070 -0.00021 0.00003
H19 -0.00043 -0.00048 0.00008
H20 0.12139 0.15752 -0.14589
H21 0.00002 -0.00043 -0.00034
H22 -0.11751 -0.15776 0.14579
H23 0.00005 0.00023 -0.00035
H24 -0.00065 0.00067 0.00010
H25 0.00023 0.00086 0.00017
H26 -0.00014 0.00027 -0.00028
H27 -0.00091 0.00031 0.00001
H28 0.00010 -0.00046 -0.00019
H29 -0.00077 -0.00090 0.00079
H30 0.00152 0.00008 0.00063
H31 -0.00032 -0.00016 0.00061
H32 0.00031 -0.00038 0.00031
H33 -0.00092 0.00002 -0.00028
H34 -0.00027 0.00029 0.00050
H35 -0.00063 0.00002 -0.00029
H36 0.00029 0.00002 0.00009
Zn1 0.00012 -0.00064 0.00046
Zn2 0.00015 0.00076 -0.00003
Zn3 0.00045 0.00028 -0.00087
Zn4 -0.00051 0.00048 -0.00015
Zn5 -0.00004 -0.00035 0.00128
Zn6 -0.00009 -0.00077 0.00035
Zn7 0.00083 -0.00082 0.00067
Zn8 0.00046 0.00027 -0.00050
Zn9 0.00031 0.00018 -0.00029
Zn10 -0.00109 0.00055 -0.00050
Zn11 0.00019 -0.00014 0.00024
Zn12 -0.00056 -0.00081 -0.00007
Rb1 0.00100 -0.00025 -0.00022
Rb2 0.00021 -0.00018 -0.00011
Rb3 -0.00072 0.00034 -0.00035
Rb4 -0.00030 -0.00009 -0.00009
Cs1 0.00034 -0.00012 -0.00001
Cs2 -0.00200 0.00036 -0.00025
Cs3 -0.00029 0.00003 -0.00038
Cs4 -0.00051 0.00074 0.00062
Au1 0.00135 0.00097 -0.00206
Au2 -0.00073 -0.00072 0.00037
Au3 0.00149 0.00040 -0.00095
Au4 -0.00112 -0.00078 0.00046

H20 moved by -0.00084 0.01498 -0.00003
H1 -0.00018 -0.00004 -0.00004
H2 -0.00051 -0.00071 0.00025
H3 0.00019 -0.00014 -0.00005
H4 0.00045 0.00092 -0.00023
H5 0.00005 0.00018 0.00050
H6 0.00006 0.00001 -0.00002
H7 -0.00005 0.00051 0.00029
H8 0.00011 0.00011 0.00010
H9 -0.00037 0.00037 -0.00016
H10 0.00016 -0.00026 -0.00045
H11 0.00028 -0.00034 0.00000
H12 0.00026 -0.00019 0.00018
H13 -0.00035 -0.00014 0.00018
H14 0.00022 -0.00016 0.00007
H15 -0.00094 -0.00001 -0.00016
H16 -0.00019 0.00065 0.00014
H17 -0.00038 0.00018 0.00021
H18 0.00071 -0.00021 0.00001
H19 -0.00012 0.00007 0.00034
H20 -0.14326 -0.20915 0.18014
H21 0.00000 0.00031 -0.00062
H22 0.14370 0.20384 -0.17912
H23 0.00000 0.00013 -0.00032
H24 -0.00133 0.00206 0.00002
H25 -0.00001 0.00054 0.00066
H26 0.00039 0.00026 -0.00101
H27 -0.00097 0.00031 0.00005
H28 0.00035 -0.00024 -0.00023
H29 0.00041 -0.00046 0.00002
H30 0.00147 0.00004 0.00047
H31 -0.00031 -0.00019 0.00060
H32 0.00031 -0.00005 -0.00021
H33 -0.00093 0.00001 -0.00040
H34 -0.00032 0.00030 0.00057
H35 -0.00030 0.00067 -0.00068
H36 0.00091 -0.00018 0.00037
Zn1 0.00021 -0.00090 0.00046
Zn2 0.00001 0.00072 -0.00004
Zn3 0.00067 0.00048 -0.00076
Zn4 -0.00053 0.00053 -0.00013
Zn5 -0.00003 -0.00034 0.00127
Zn6 -0.00007 -0.00075 0.00036
Zn7 0.00108 -0.00056 0.00035
Zn8 -0.00013 -0.00021 0.00008
Zn9 0.00030 0.00016 0.00008
Zn10 -0.00102 0.00006 -0.00055
Zn11 -0.00061 0.00022 0.00084
Zn12 -0.00029 0.00016 -0.00065
Rb1 0.00102 -0.00028 -0.00013
Rb2 0.00023 -0.00018 -0.00015
Rb3 -0.00071 0.00037 -0.00026
Rb4 -0.00030 -0.00008 -0.00004
Cs1 0.00045 0.00004 0.00059
Cs2 -0.00044 0.00016 -0.00016
Cs3 -0.00025 0.00004 -0.00036
Cs4 -0.00056 0.00136 0.00014
Au1 0.00131 0.00094 -0.00207
Au2 -0.00070 -0.00069 0.00031
Au3 0.00204 0.00058 -0.00100
Au4 -0.00118 -0.00086 0.00035

H20 moved by 0.00084 -0.01498 0.00003
H1 -0.00019 -0.00005 -0.00002
H2 -0.00050 -0.00071 0.00026
H3 0.00019 -0.00015 -0.00005
H4 0.00045 0.00092 -0.00023
H5 0.00005 0.00020 0.00050
H6 0.00007 0.00002 -0.00001
H7 -0.00008 0.00043 0.00032
H8 0.00009 0.00016 0.00008
H9 -0.00025 0.00021 -0.00022
H10 0.00017 -0.00022 -0.00043
H11 0.00029 -0.00034 0.00003
H12 0.00025 -0.00019 0.00020
H13 -0.00014 -0.00029 0.00063
H14 0.00010 -0.00012 -0.00006
H15 -0.00088 0.00007 -0.00022
H16 -0.00022 0.00064 0.00007
H17 -0.00039 0.00019 0.00023
H18 0.00072 -0.00020 0.00004
H19 -0.00053 -0.00061 0.00001
H20 0.15321 0.20990 -0.19200
H21 0.00035 -0.00077 -0.00041
H22 -0.15430 -0.20445 0.19078
H23 0.00009 0.00024 -0.00038
H24 -0.00059 -0.00095 0.00056
H25 0.00050 0.00077 -0.00001
H26 -0.00021 0.00017 0.00061
H27 -0.00092 0.00028 -0.00001
H28 -0.00004 -0.00043 -0.00006
H29 -0.00020 -0.00026 0.00034
H30 0.00162 -0.00001 0.00071
H31 -0.00034 -0.00014 0.00054
H32 0.00041 -0.00051 -0.00011
H33 -0.00096 0.00001 -0.00017
H34 -0.00023 0.00032 0.00048
H35 -0.00097 -0.00078 0.00029
H36 0.00074 0.00005 0.00019
Zn1 0.00012 -0.00056 0.00044
Zn2 0.00017 0.00076 -0.00005
Zn3 0.00050 0.00028 -0.00091
Zn4 -0.00053 0.00049 -0.00014
Zn5 -0.00009 -0.00040 0.00124
Zn6 -0.00009 -0.00077 0.00035
Zn7 0.00084 -0.00089 0.00083
Zn8 -0.00010 0.00081 -0.00057
Zn9 0.00054 0.00007 -0.00080
Zn10 -0.00125 0.00081 -0.00065
Zn11 -0.00018 -0.00025 0.00052
Zn12 0.00034 -0.00145 0.00010
Rb1 0.00102 -0.00025 -0.00018
Rb2 0.00021 -0.00018 -0.00014
Rb3 -0.00071 0.00032 -0.00032
Rb4 -0.00030 -0.00010 -0.00012
Cs1 0.00047 -0.00026 -0.00038
Cs2 0.00067 0.00056 -0.00027
Cs3 -0.00030 0.00003 -0.00048
Cs4 0.00028 -0.00230 0.00109
Au1 0.00138 0.00103 -0.00194
Au2 -0.00064 -0.00080 0.00038
Au3 0.00135 0.00040 -0.00099
Au4 -0.00109 -0.00074 0.00054

H20 moved by -0.00199 -0.00056 0.01486
H1 -0.00019 -0.00005 -0.00003
H2 -0.00051 -0.00071 0.00026
H3 0.00019 -0.00014 -0.00005
H4 0.00045 0.00092 -0.00024
H5 0.00005 0.00020 0.00050
H6 0.00006 0.00002 -0.00001
H7 -0.00006 0.00045 0.00023
H8 0.00010 0.00016 0.00001
H9 -0.00032 0.00026 -0.00023
H10 0.00017 -0.00020 -0.00050
H11 0.00029 -0.00034 -0.00001
H12 0.00021 -0.00014 0.00017
H13 -0.00019 -0.00027 0.00041
H14 0.00018 -0.00014 -0.00003
H15 -0.00091 0.00004 -0.00024
H16 -0.00031 0.00072 -0.00009
H17 -0.00037 0.00019 0.00021
H18 0.00070 -0.00023 0.00001
H19 -0.00008 0.00010 0.00020
H20 0.17022 0.22945 -0.20867
H21 0.00014 -0.00052 -0.00019
H22 -0.16986 -0.22769 0.20674
H23 0.00004 0.00023 0.00004
H24 -0.00070 0.00017 -0.00008
H25 0.00050 0.00100 0.00045
H26 0.00005 0.00015 -0.00003
H27 -0.00085 0.00035 0.00014
H28 -0.00001 -0.00047 -0.00026
H29 -0.00020 -0.00062 0.00010
H30 0.00131 -0.00022 0.00040
H31 -0.00034 -0.00016 0.00065
H32 0.00029 -0.00031 -0.00015
H33 -0.00084 -0.00004 -0.00019
H34 -0.00029 0.00031 0.00035
H35 -0.00096 -0.00055 -0.00026
H36 0.00077 -0.00004 0.00017
Zn1 0.00020 -0.00067 0.00053
Zn2 0.00006 0.00074 0.00004
Zn3 0.00056 0.00031 -0.00083
Zn4 -0.00051 0.00038 -0.00013
Zn5 -0.00001 -0.00029 0.00134
Zn6 -0.00011 -0.00078 0.00038
Zn7 0.00080 -0.00095 0.00060
Zn8 -0.00026 0.00001 -0.00022
Zn9 0.00025 0.00033 -0.00023
Zn10 -0.00094 0.00058 -0.00045
Zn11 -0.00021 -0.00014 0.00062
Zn12 -0.00012 -0.00124 0.00022
Rb1 0.00103 -0.00027 -0.00015
Rb2 0.00022 -0.00017 -0.00003
Rb3 -0.00072 0.00033 -0.00046
Rb4 -0.00029 -0.00009 0.00000
Cs1 0.00026 -0.00016 0.00153
Cs2 0.00032 0.00054 -0.00065
Cs3 -0.00031 0.00003 -0.00035
Cs4 -0.00020 -0.00027 0.00075
Au1 0.00135 0.00094 -0.00210
Au2 -0.00040 -0.00069 0.00033
Au3 0.00142 0.00047 -0.00104
Au4 -0.00113 -0.00081 0.00049

H20 moved by 0.00199 0.00056 -0.01486
H1 -0.00018 -0.00004 -0.00003
H2 -0.00050 -0.00071 0.00025
H3 0.00020 -0.00014 -0.00005
H4 0.00045 0.00092 -0.00022
H5 0.00005 0.00019 0.00049
H6 0.00007 0.00001 -0.00001
H7 -0.00007 0.00049 0.00039
H8 0.00009 0.00012 0.00017
H9 -0.00030 0.00032 -0.00015
H10 0.00016 -0.00028 -0.00037
H11 0.00028 -0.00034 0.00004
H12 0.00030 -0.00024 0.00021
H13 -0.00030 -0.00017 0.00040
H14 0.00014 -0.00014 0.00005
H15 -0.00090 0.00001 -0.00014
H16 -0.00009 0.00056 0.00031
H17 -0.00040 0.00018 0.00024
H18 0.00073 -0.00019 0.00004
H19 -0.00056 -0.00066 0.00015
H20 -0.15969 -0.21265 0.20646
H21 0.00024 0.00002 -0.00086
H22 0.15872 0.21105 -0.20483
H23 0.00005 0.00013 -0.00075
H24 -0.00122 0.00089 0.00070
H25 0.00000 0.00030 0.00017
H26 0.00012 0.00029 -0.00036
H27 -0.00104 0.00024 -0.00011
H28 0.00031 -0.00020 -0.00003
H29 0.00040 -0.00010 0.00026
H30 0.00178 0.00025 0.00079
H31 -0.00031 -0.00016 0.00048
H32 0.00044 -0.00026 -0.00018
H33 -0.00106 0.00005 -0.00039
H34 -0.00025 0.00031 0.00070
H35 -0.00032 0.00044 -0.00012
H36 0.00088 -0.00009 0.00038
Zn1 0.00014 -0.00079 0.00036
Zn2 0.00012 0.00074 -0.00013
Zn3 0.00062 0.00045 -0.00084
Zn4 -0.00056 0.00065 -0.00013
Zn5 -0.00012 -0.00046 0.00116
Zn6 -0.00004 -0.00074 0.00033
Zn7 0.00112 -0.00049 0.00060
Zn8 0.00004 0.00062 -0.00026
Zn9 0.00060 -0.00010 -0.00051
Zn10 -0.00135 0.00030 -0.00076
Zn11 -0.00058 0.00011 0.00072
Zn12 0.00017 -0.00004 -0.00077
Rb1 0.00100 -0.00026 -0.00016
Rb2 0.00021 -0.00019 -0.00026
Rb3 -0.00070 0.00036 -0.00011
Rb4 -0.00031 -0.00008 -0.00017
Cs1 0.00066 -0.00005 -0.00129
Cs2 -0.00007 0.00018 0.00025
Cs3 -0.00024 0.00004 -0.00050
Cs4 -0.00014 -0.00060 0.00050
Au1 0.00134 0.00104 -0.00190
Au2 -0.00096 -0.00081 0.00036
Au3 0.00197 0.00052 -0.00096
Au4 -0.00113 -0.00079 0.00040

H21 moved by 0.01500 -0.00003 0.00000
H1 -0.00018 -0.00004 -0.00003
H2 -0.00050 -0.00071 0.00025
H3 0.00019 -0.00014 -0.00005
H4 0.00045 0.00092 -0.00022
H5 0.00005 0.00019 0.00049
H6 0.00007 0.00002 -0.00001
H7 -0.00008 0.00045 0.00036
H8 0.00008 0.00014 0.00015
H9 -0.00027 0.00028 -0.00019
H10 0.00017 -0.00021 -0.00042
H11 0.00029 -0.00035 0.00004
H12 0.00024 -0.00018 0.00022
H13 -0.00024 -0.00026 0.00059
H14 0.00012 -0.00014 -0.00001
H15 -0.00087 0.00004 -0.00022
H16 -0.00024 0.00067 -0.00002
H17 -0.00039 0.00019 0.00025
H18 0.00070 -0.00020 0.00006
H19 -0.00026 -0.00029 0.00011
H20 -0.00007 -0.00007 0.00006
H21 -0.19444 0.14314 0.20396
H22 -0.00019 0.00030 -0.00020
H23 -0.00002 0.00025 -0.00030
H24 0.18843 -0.14453 -0.20320
H25 0.00110 0.00027 -0.00100
H26 0.00009 0.00019 -0.00003
H27 -0.00085 0.00026 -0.00006
H28 0.00043 -0.00015 0.00001
H29 0.00017 -0.00016 0.00016
H30 0.00158 0.00011 0.00104
H31 -0.00031 -0.00015 0.00058
H32 0.00034 -0.00004 0.00031
H33 -0.00091 0.00002 -0.00019
H34 -0.00034 0.00020 0.00071
H35 -0.00018 -0.00034 -0.00047
H36 0.00074 -0.00005 0.00019
Zn1 0.00011 -0.00067 0.00040
Zn2 0.00018 0.00073 -0.00008
Zn3 0.00052 0.00041 -0.00086
Zn4 -0.00052 0.00044 -0.00017
Zn5 -0.00005 -0.00040 0.00124
Zn6 -0.00009 -0.00075 0.00032
Zn7 0.00065 -0.00101 0.00098
Zn8 0.00079 0.00050 -0.00065
Zn9 0.00032 0.00015 -0.00056
Zn10 -0.00036 0.00092 -0.00143
Zn11 -0.00019 -0.00005 0.00078
Zn12 -0.00060 -0.00185 -0.00116
Rb1 0.00100 -0.00025 -0.00029
Rb2 0.00020 -0.00018 -0.00017
Rb3 -0.00074 0.00035 -0.00043
Rb4 -0.00030 -0.00009 -0.00015
Cs1 0.00060 -0.00036 0.00073
Cs2 0.00110 0.00209 0.00069
Cs3 -0.00024 0.00005 -0.00031
Cs4 0.00147 0.00035 0.00027
Au1 0.00140 0.00101 -0.00198
Au2 -0.00063 -0.00080 0.00031
Au3 0.00170 0.00061 -0.00087
Au4 -0.00123 -0.00081 0.00044

H21 moved by -0.01500 0.00003 0.00000
H1 -0.00019 -0.00005 -0.00003
H2 -0.00051 -0.00071 0.00026
H3 0.00019 -0.00014 -0.00005
H4 0.00045 0.00092 -0.00024
H5 0.00005 0.00020 0.00050
H6 0.00006 0.00002 -0.00001
H7 -0.00006 0.00049 0.00025
H8 0.00011 0.00014 0.00002
H9 -0.00035 0.00030 -0.00020
H10 0.00016 -0.00027 -0.00047
H11 0.00029 -0.00033 -0.00001
H12 0.00027 -0.00019 0.00016
H13 -0.00025 -0.00017 0.00020
H14 0.00019 -0.00014 0.00002
H15 -0.00095 0.00002 -0.00017
H16 -0.00017 0.00062 0.00022
H17 -0.00038 0.00018 0.00019
H18 0.00072 -0.00021 -0.00002
H19 -0.00038 -0.00026 0.00024
H20 -0.00041 0.00026 0.00014
H21 0.19515 -0.13447 -0.19226
H22 0.00004 -0.00033 -0.00020
H23 0.00012 0.00011 -0.00040
H24 -0.19065 0.13650 0.19113
H25 -0.00060 0.00103 0.00163
H26 0.00008 0.00025 -0.00035
H27 -0.00104 0.00034 0.00009
H28 -0.00010 -0.00057 -0.00034
H29 0.00004 -0.00057 0.00019
H30 0.00151 -0.00008 0.00013
H31 -0.00034 -0.00018 0.00055
H32 0.00039 -0.00054 -0.00063
H33 -0.00098 -0.00001 -0.00038
H34 -0.00021 0.00042 0.00034
H35 -0.00111 0.00024 0.00009
H36 0.00090 -0.00008 0.00037
Zn1 0.00023 -0.00080 0.00050
Zn2 0.00000 0.00075 0.00000
Zn3 0.00065 0.00035 -0.00081
Zn4 -0.00054 0.00058 -0.00009
Zn5 -0.00007 -0.00034 0.00127
Zn6 -0.00007 -0.00077 0.00039
Zn7 0.00127 -0.00044 0.00021
Zn8 -0.00102 0.00013 0.00013
Zn9 0.00052 0.00009 -0.00017
Zn10 -0.00194 -0.00006 0.00027
Zn11 -0.00060 0.00002 0.00058
Zn12 0.00070 0.00058 0.00065
Rb1 0.00103 -0.00028 -0.00001
Rb2 0.00023 -0.00018 -0.00010
Rb3 -0.00068 0.00034 -0.00014
Rb4 -0.00030 -0.00008 -0.00001
Cs1 0.00031 0.00015 -0.00054
Cs2 -0.00091 -0.00145 -0.00117
Cs3 -0.00032 0.00002 -0.00054
Cs4 -0.00179 -0.00120 0.00094
Au1 0.00129 0.00097 -0.00203
Au2 -0.00072 -0.00069 0.00038
Au3 0.00169 0.00037 -0.00113
Au4 -0.00104 -0.00078 0.00044

H21 moved by -0.00084 0.01498 -0.00003
H1 -0.00018 -0.00004 -0.00004
H2 -0.00051 -0.00071 0.00026
H3 0.00019 -0.00014 -0.00004
H4 0.00045 0.00092 -0.00023
H5 0.00004 0.00019 0.00051
H6 0.00006 0.00001 -0.00002
H7 -0.00006 0.00052 0.00029
H8 0.00010 0.00012 0.00008
H9 -0.00034 0.00033 -0.00021
H10 0.00017 -0.00026 -0.00048
H11 0.00029 -0.00033 -0.00003
H12 0.00026 -0.00020 0.00016
H13 -0.00032 -0.00017 0.00025
H14 0.00017 -0.00015 0.00002
H15 -0.00092 0.00000 -0.00021
H16 -0.00016 0.00064 0.00014
H17 -0.00038 0.00019 0.00019
H18 0.00071 -0.00021 0.00000
H19 -0.00030 -0.00024 0.00023
H20 -0.00007 0.00065 -0.00013
H21 0.14627 -0.12721 -0.15810
H22 -0.00038 0.00001 0.00005
H23 0.00008 0.00012 -0.00038
H24 -0.14842 0.12404 0.15647
H25 0.00009 0.00037 0.00049
H26 0.00007 0.00022 -0.00025
H27 -0.00094 0.00031 -0.00003
H28 0.00011 0.00024 0.00003
H29 0.00041 -0.00048 0.00018
H30 0.00184 0.00015 0.00066
H31 -0.00033 -0.00015 0.00048
H32 0.00039 -0.00039 -0.00013
H33 -0.00097 0.00002 -0.00032
H34 -0.00042 0.00034 0.00074
H35 -0.00050 -0.00025 -0.00053
H36 0.00086 -0.00016 0.00030
Zn1 0.00016 -0.00090 0.00045
Zn2 0.00009 0.00077 -0.00005
Zn3 0.00059 0.00046 -0.00074
Zn4 -0.00052 0.00056 -0.00008
Zn5 -0.00006 -0.00037 0.00127
Zn6 -0.00009 -0.00077 0.00040
Zn7 0.00104 -0.00063 0.00065
Zn8 -0.00021 0.00058 0.00018
Zn9 0.00044 0.00003 -0.00032
Zn10 -0.00165 -0.00009 -0.00014
Zn11 -0.00044 0.00023 0.00077
Zn12 -0.00102 -0.00015 0.00021
Rb1 0.00102 -0.00025 -0.00010
Rb2 0.00022 -0.00018 -0.00009
Rb3 -0.00068 0.00030 -0.00019
Rb4 -0.00030 -0.00008 0.00000
Cs1 0.00032 0.00022 -0.00026
Cs2 0.00124 0.00172 0.00060
Cs3 -0.00026 0.00000 -0.00033
Cs4 0.00132 0.00039 -0.00017
Au1 0.00134 0.00098 -0.00198
Au2 -0.00081 -0.00078 0.00033
Au3 0.00201 0.00049 -0.00107
Au4 -0.00109 -0.00082 0.00026

H21 moved by 0.00084 -0.01498 0.00003
H1 -0.00019 -0.00005 -0.00002
H2 -0.00051 -0.00071 0.00025
H3 0.00020 -0.00015 -0.00005
H4 0.00045 0.00092 -0.00023
H5 0.00005 0.00020 0.00049
H6 0.00006 0.00002 -0.00001
H7 -0.00007 0.00043 0.00032
H8 0.00009 0.00016 0.00010
H9 -0.00029 0.00024 -0.00018
H10 0.00016 -0.00022 -0.00040
H11 0.00028 -0.00035 0.00006
H12 0.00025 -0.00017 0.00022
H13 -0.00018 -0.00027 0.00055
H14 0.00014 -0.00013 -0.00001
H15 -0.00089 0.00006 -0.00018
H16 -0.00024 0.00065 0.00006
H17 -0.00039 0.00018 0.00025
H18 0.00071 -0.00021 0.00005
H19 -0.00033 -0.00030 0.00013
H20 -0.00041 -0.00047 0.00033
H21 -0.15121 0.12110 0.16329
H22 0.00023 -0.00005 -0.00045
H23 0.00002 0.00025 -0.00032
H24 0.15178 -0.11740 -0.16205
H25 0.00041 0.00094 0.00016
H26 0.00011 0.00021 -0.00014
H27 -0.00094 0.00028 0.00006
H28 0.00020 -0.00089 -0.00030
H29 -0.00019 -0.00024 0.00017
H30 0.00125 -0.00012 0.00052
H31 -0.00032 -0.00017 0.00066
H32 0.00034 -0.00019 -0.00019
H33 -0.00093 -0.00001 -0.00025
H34 -0.00012 0.00028 0.00031
H35 -0.00077 0.00014 0.00013
H36 0.00078 0.00003 0.00025
Zn1 0.00017 -0.00057 0.00045
Zn2 0.00009 0.00071 -0.00003
Zn3 0.00058 0.00030 -0.00092
Zn4 -0.00055 0.00046 -0.00019
Zn5 -0.00006 -0.00037 0.00124
Zn6 -0.00007 -0.00075 0.00031
Zn7 0.00088 -0.00082 0.00054
Zn8 -0.00001 0.00004 -0.00070
Zn9 0.00041 0.00021 -0.00042
Zn10 -0.00064 0.00096 -0.00106
Zn11 -0.00034 -0.00026 0.00059
Zn12 0.00105 -0.00118 -0.00077
Rb1 0.00102 -0.00028 -0.00020
Rb2 0.00021 -0.00018 -0.00019
Rb3 -0.00073 0.00038 -0.00038
Rb4 -0.00031 -0.00009 -0.00016
Cs1 0.00060 -0.00043 0.00046
Cs2 -0.00102 -0.00099 -0.00105
Cs3 -0.00029 0.00007 -0.00051
Cs4 -0.00156 -0.00123 0.00138
Au1 0.00135 0.00100 -0.00203
Au2 -0.00053 -0.00071 0.00036
Au3 0.00139 0.00050 -0.00093
Au4 -0.00118 -0.00078 0.00062

H21 moved by -0.00199 -0.00056 0.01486
H1 -0.00018 -0.00004 -0.00003
H2 -0.00051 -0.00071 0.00025
H3 0.00020 -0.00014 -0.00005
H4 0.00045 0.00092 -0.00022
H5 0.00005 0.00019 0.00050
H6 0.00007 0.00001 -0.00001
H7 -0.00007 0.00047 0.00033
H8 0.00010 0.00015 0.00011
H9 -0.00030 0.00028 -0.00015
H10 0.00016 -0.00027 -0.00041
H11 0.00028 -0.00034 0.00004
H12 0.00029 -0.00023 0.00020
H13 -0.00028 -0.00024 0.00048
H14 0.00016 -0.00015 0.00005
H15 -0.00092 0.00002 -0.00016
H16 -0.00009 0.00056 0.00029
H17 -0.00039 0.00018 0.00024
H18 0.00072 -0.00019 0.00003
H19 -0.00040 -0.00029 0.00022
H20 -0.00044 -0.00002 0.00042
H21 0.20894 -0.15632 -0.23133
H22 0.00021 -0.00043 -0.00045
H23 0.00013 0.00008 -0.00034
H24 -0.20769 0.15548 0.22739
H25 -0.00096 0.00100 0.00134
H26 -0.00001 0.00034 -0.00033
H27 -0.00111 0.00028 -0.00001
H28 -0.00030 -0.00011 0.00050
H29 0.00027 -0.00048 0.00027
H30 0.00262 0.00028 0.00127
H31 -0.00032 -0.00018 0.00052
H32 0.00033 -0.00012 -0.00016
H33 -0.00102 0.00007 -0.00038
H34 -0.00010 0.00031 0.00051
H35 -0.00050 -0.00023 0.00002
H36 0.00090 -0.00013 0.00034
Zn1 0.00019 -0.00068 0.00042
Zn2 0.00006 0.00075 -0.00007
Zn3 0.00059 0.00035 -0.00087
Zn4 -0.00055 0.00065 -0.00014
Zn5 -0.00007 -0.00040 0.00120
Zn6 -0.00006 -0.00077 0.00034
Zn7 0.00129 -0.00034 0.00014
Zn8 -0.00055 0.00043 0.00039
Zn9 0.00046 0.00001 -0.00023
Zn10 -0.00201 0.00049 -0.00061
Zn11 -0.00048 0.00002 0.00067
Zn12 -0.00062 -0.00020 -0.00003
Rb1 0.00101 -0.00026 -0.00015
Rb2 0.00022 -0.00018 -0.00023
Rb3 -0.00070 0.00035 -0.00017
Rb4 -0.00031 -0.00009 -0.00015
Cs1 0.00056 -0.00008 -0.00048
Cs2 0.00054 0.00071 0.00037
Cs3 -0.00026 0.00002 -0.00042
Cs4 -0.00089 -0.00088 0.00092
Au1 0.00130 0.00099 -0.00198
Au2 -0.00093 -0.00063 0.00038
Au3 0.00190 0.00049 -0.00099
Au4 -0.00095 -0.00076 0.00040

H21 moved by 0.00199 0.00056 -0.01486
H1 -0.00018 -0.00005 -0.00003
H2 -0.00051 -0.00071 0.00026
H3 0.00019 -0.00014 -0.00005
H4 0.00045 0.00092 -0.00024
H5 0.00005 0.00020 0.00050
H6 0.00006 0.00002 -0.00001
H7 -0.00007 0.00047 0.00028
H8 0.00010 0.00012 0.00007
H9 -0.00032 0.00029 -0.00023
H10 0.00017 -0.00021 -0.00047
H11 0.00029 -0.00035 -0.00001
H12 0.00022 -0.00015 0.00018
H13 -0.00021 -0.00020 0.00033
H14 0.00015 -0.00013 -0.00003
H15 -0.00090 0.00004 -0.00022
H16 -0.00031 0.00073 -0.00008
H17 -0.00038 0.00019 0.00021
H18 0.00070 -0.00022 0.00002
H19 -0.00024 -0.00025 0.00013
H20 -0.00003 0.00021 -0.00022
H21 -0.22442 0.16986 0.23483
H22 -0.00035 0.00040 0.00005
H23 -0.00004 0.00029 -0.00035
H24 0.22163 -0.16843 -0.23140
H25 0.00146 0.00031 -0.00069
H26 0.00018 0.00010 -0.00006
H27 -0.00077 0.00031 0.00005
H28 0.00058 -0.00055 -0.00077
H29 -0.00005 -0.00024 0.00008
H30 0.00048 -0.00026 -0.00008
H31 -0.00032 -0.00014 0.00061
H32 0.00040 -0.00046 -0.00016
H33 -0.00087 -0.00006 -0.00019
H34 -0.00045 0.00031 0.00054
H35 -0.00077 0.00013 -0.00040
H36 0.00075 0.00000 0.00021
Zn1 0.00015 -0.00078 0.00048
Zn2 0.00013 0.00074 -0.00001
Zn3 0.00058 0.00041 -0.00080
Zn4 -0.00052 0.00037 -0.00013
Zn5 -0.00005 -0.00034 0.00131
Zn6 -0.00010 -0.00075 0.00037
Zn7 0.00063 -0.00111 0.00104
Zn8 0.00032 0.00020 -0.00090
Zn9 0.00039 0.00022 -0.00050
Zn10 -0.00027 0.00039 -0.00060
Zn11 -0.00030 -0.00005 0.00069
Zn12 0.00066 -0.00113 -0.00053
Rb1 0.00103 -0.00027 -0.00016
Rb2 0.00021 -0.00018 -0.00005
Rb3 -0.00072 0.00033 -0.00040
Rb4 -0.00030 -0.00009 -0.00002
Cs1 0.00037 -0.00014 0.00068
Cs2 -0.00028 0.00003 -0.00078
Cs3 -0.00029 0.00005 -0.00042
Cs4 0.00055 -0.00002 0.00033
Au1 0.00139 0.00099 -0.00203
Au2 -0.00042 -0.00086 0.00031
Au3 0.00149 0.00049 -0.00101
Au4 -0.00131 -0.00084 0.00048

H22 moved by 0.01500 -0.00003 0.00000
H1 -0.00018 -0.00005 -0.00003
H2 -0.00050 -0.00071 0.00025
H3 0.00019 -0.00014 -0.00005
H4 0.00045 0.00092 -0.00023
H5 0.00005 0.00020 0.00049
H6 0.00007 0.00002 -0.00001
H7 -0.00007 0.00044 0.00035
H8 0.00010 0.00015 0.00010
H9 -0.00026 0.00025 -0.00020
H10 0.00016 -0.00020 -0.00043
H11 0.00028 -0.00035 0.00006
H12 0.00024 -0.00017 0.00021
H13 -0.00021 -0.00031 0.00057
H14 0.00012 -0.00013 -0.00003
H15 -0.00087 0.00007 -0.00021
H16 -0.00022 0.00069 0.00003
H17 -0.00039 0.00019 0.00025
H18 0.00071 -0.00021 0.00005
H19 -0.00024 -0.00025 0.00017
H20 0.11721 0.15806 -0.14580
H21 0.00008 -0.00056 -0.00026
H22 -0.11989 -0.15599 0.14546
H23 0.00013 0.00036 -0.00009
H24 -0.00071 0.00040 0.00016
H25 0.00026 0.00064 0.00038
H26 0.00009 0.00019 -0.00048
H27 -0.00091 0.00027 0.00007
H28 0.00014 -0.00053 -0.00025
H29 -0.00027 -0.00070 0.00068
H30 0.00147 0.00003 0.00057
H31 -0.00031 -0.00019 0.00065
H32 0.00047 -0.00041 0.00025
H33 -0.00090 0.00004 -0.00024
H34 -0.00039 0.00038 0.00052
H35 -0.00023 0.00021 -0.00048
H36 0.00037 -0.00010 0.00032
Zn1 0.00010 -0.00064 0.00046
Zn2 0.00016 0.00076 -0.00005
Zn3 0.00047 0.00027 -0.00092
Zn4 -0.00053 0.00046 -0.00019
Zn5 -0.00003 -0.00033 0.00126
Zn6 -0.00008 -0.00078 0.00032
Zn7 0.00089 -0.00075 0.00050
Zn8 0.00040 0.00042 -0.00109
Zn9 0.00030 0.00019 -0.00034
Zn10 -0.00101 0.00053 -0.00047
Zn11 0.00021 -0.00021 0.00004
Zn12 -0.00050 0.00015 -0.00043
Rb1 0.00101 -0.00025 -0.00026
Rb2 0.00020 -0.00017 -0.00016
Rb3 -0.00072 0.00033 -0.00039
Rb4 -0.00030 -0.00010 -0.00015
Cs1 0.00025 0.00008 0.00062
Cs2 0.00086 -0.00053 0.00089
Cs3 -0.00027 0.00003 -0.00037
Cs4 0.00150 -0.00184 -0.00006
Au1 0.00133 0.00098 -0.00201
Au2 -0.00063 -0.00073 0.00038
Au3 0.00158 0.00039 -0.00096
Au4 -0.00122 -0.00071 0.00057

H22 moved by -0.01500 0.00003 0.00000
H1 -0.00018 -0.00004 -0.00004
H2 -0.00051 -0.00071 0.00026
H3 0.00019 -0.00014 -0.00005
H4 0.00045 0.00092 -0.00023
H5 0.00005 0.00019 0.00051
H6 0.00006 0.00001 -0.00001
H7 -0.00007 0.00050 0.00026
H8 0.00010 0.00013 0.00007
H9 -0.00037 0.00033 -0.00019
H10 0.00017 -0.00028 -0.00045
H11 0.00029 -0.00034 -0.00004
H12 0.00028 -0.00020 0.00016
H13 -0.00028 -0.00012 0.00023
H14 0.00020 -0.00015 0.00004
H15 -0.00095 -0.00002 -0.00017
H16 -0.00018 0.00060 0.00018
H17 -0.00038 0.00018 0.00020
H18 0.00071 -0.00021 -0.00001
H19 -0.00040 -0.00030 0.00019
H20 -0.12342 -0.15254 0.14105
H21 0.00030 0.00007 -0.00078
H22 0.12553 0.15063 -0.14080
H23 -0.00004 0.00000 -0.00061
H24 -0.00121 0.00067 0.00044
H25 0.00024 0.00067 0.00026
H26 0.00009 0.00024 0.00008
H27 -0.00097 0.00032 -0.00003
H28 0.00016 -0.00013 -0.00003
H29 0.00051 0.00002 -0.00036
H30 0.00162 0.00000 0.00061
H31 -0.00034 -0.00014 0.00049
H32 0.00026 -0.00016 -0.00056
H33 -0.00100 -0.00002 -0.00034
H34 -0.00016 0.00024 0.00053
H35 -0.00105 -0.00034 0.00011
H36 0.00127 -0.00002 0.00022
Zn1 0.00024 -0.00083 0.00045
Zn2 0.00002 0.00072 -0.00003
Zn3 0.00070 0.00050 -0.00075
Zn4 -0.00053 0.00056 -0.00008
Zn5 -0.00009 -0.00040 0.00125
Zn6 -0.00007 -0.00074 0.00040
Zn7 0.00103 -0.00070 0.00069
Zn8 -0.00063 0.00019 0.00058
Zn9 0.00054 0.00004 -0.00039
Zn10 -0.00128 0.00034 -0.00074
Zn11 -0.00101 0.00019 0.00135
Zn12 0.00059 -0.00147 -0.00012
Rb1 0.00102 -0.00027 -0.00005
Rb2 0.00023 -0.00019 -0.00012
Rb3 -0.00069 0.00035 -0.00018
Rb4 -0.00030 -0.00008 -0.00001
Cs1 0.00066 -0.00029 -0.00044
Cs2 -0.00070 0.00131 -0.00138
Cs3 -0.00028 0.00004 -0.00047
Cs4 -0.00182 0.00090 0.00127
Au1 0.00136 0.00100 -0.00200
Au2 -0.00072 -0.00076 0.00032
Au3 0.00181 0.00060 -0.00104
Au4 -0.00105 -0.00089 0.00031

H22 moved by -0.00084 0.01498 -0.00003
H1 -0.00019 -0.00005 -0.00002
H2 -0.00050 -0.00071 0.00025
H3 0.00020 -0.00015 -0.00006
H4 0.00045 0.00092 -0.00023
H5 0.00005 0.00020 0.00049
H6 0.00007 0.00002 -0.00001
H7 -0.00008 0.00043 0.00035
H8 0.00009 0.00015 0.00010
H9 -0.00026 0.00022 -0.00018
H10 0.00017 -0.00022 -0.00039
H11 0.00028 -0.00035 0.00008
H12 0.00026 -0.00018 0.00023
H13 -0.00012 -0.00030 0.00064
H14 0.00011 -0.00013 -0.00002
H15 -0.00089 0.00007 -0.00019
H16 -0.00022 0.00065 0.00009
H17 -0.00039 0.00019 0.00026
H18 0.00072 -0.00020 0.00006
H19 -0.00031 -0.00016 0.00021
H20 0.15381 0.20453 -0.19051
H21 0.00051 -0.00018 -0.00091
H22 -0.15226 -0.20799 0.18856
H23 0.00017 0.00044 0.00003
H24 -0.00132 0.00108 0.00053
H25 0.00029 0.00071 0.00032
H26 -0.00020 0.00026 0.00039
H27 -0.00094 0.00028 0.00004
H28 -0.00018 -0.00049 -0.00017
H29 0.00001 0.00004 0.00012
H30 0.00147 -0.00013 0.00051
H31 -0.00034 -0.00016 0.00062
H32 0.00040 -0.00042 -0.00004
H33 -0.00095 0.00001 -0.00017
H34 -0.00017 0.00030 0.00042
H35 -0.00110 -0.00059 0.00028
H36 0.00072 0.00020 0.00014
Zn1 0.00013 -0.00054 0.00043
Zn2 0.00014 0.00075 -0.00007
Zn3 0.00053 0.00027 -0.00094
Zn4 -0.00054 0.00049 -0.00019
Zn5 -0.00008 -0.00038 0.00122
Zn6 -0.00007 -0.00078 0.00031
Zn7 0.00092 -0.00081 0.00057
Zn8 0.00004 0.00072 -0.00109
Zn9 0.00050 0.00012 -0.00073
Zn10 -0.00114 0.00083 -0.00065
Zn11 -0.00015 -0.00027 0.00048
Zn12 0.00133 -0.00059 -0.00026
Rb1 0.00102 -0.00025 -0.00021
Rb2 0.00021 -0.00018 -0.00022
Rb3 -0.00071 0.00032 -0.00037
Rb4 -0.00031 -0.00010 -0.00020
Cs1 0.00075 0.00027 0.00139
Cs2 -0.00038 0.00100 -0.00070
Cs3 -0.00032 0.00006 -0.00060
Cs4 -0.00209 0.00082 0.00197
Au1 0.00134 0.00102 -0.00196
Au2 -0.00061 -0.00075 0.00040
Au3 0.00125 0.00039 -0.00100
Au4 -0.00110 -0.00073 0.00056

H22 moved by 0.00084 -0.01498 0.00003
H1 -0.00018 -0.00004 -0.00004
H2 -0.00051 -0.00071 0.00026
H3 0.00019 -0.00013 -0.00004
H4 0.00045 0.00092 -0.00024
H5 0.00004 0.00018 0.00051
H6 0.00006 0.00001 -0.00002
H7 -0.00006 0.00051 0.00026
H8 0.00011 0.00013 0.00007
H9 -0.00037 0.00036 -0.00020
H10 0.00016 -0.00026 -0.00050
H11 0.00029 -0.00034 -0.00005
H12 0.00025 -0.00019 0.00015
H13 -0.00037 -0.00013 0.00016
H14 0.00020 -0.00015 0.00003
H15 -0.00093 -0.00002 -0.00019
H16 -0.00018 0.00064 0.00012
H17 -0.00037 0.00018 0.00018
H18 0.00070 -0.00021 -0.00002
H19 -0.00033 -0.00038 0.00015
H20 -0.14379 -0.20374 0.17857
H21 -0.00013 -0.00031 -0.00014
H22 0.14152 0.20743 -0.17674
H23 -0.00008 -0.00008 -0.00074
H24 -0.00060 0.00000 0.00008
H25 0.00021 0.00059 0.00032
H26 0.00038 0.00017 -0.00078
H27 -0.00094 0.00031 0.00000
H28 0.00049 -0.00018 -0.00012
H29 0.00019 -0.00077 0.00025
H30 0.00163 0.00016 0.00067
H31 -0.00031 -0.00016 0.00051
H32 0.00033 -0.00015 -0.00029
H33 -0.00094 0.00001 -0.00040
H34 -0.00037 0.00032 0.00063
H35 -0.00015 0.00051 -0.00069
H36 0.00093 -0.00034 0.00042
Zn1 0.00021 -0.00093 0.00047
Zn2 0.00004 0.00073 -0.00002
Zn3 0.00064 0.00049 -0.00073
Zn4 -0.00052 0.00053 -0.00008
Zn5 -0.00004 -0.00036 0.00129
Zn6 -0.00009 -0.00074 0.00040
Zn7 0.00099 -0.00064 0.00062
Zn8 -0.00026 -0.00011 0.00060
Zn9 0.00034 0.00012 0.00000
Zn10 -0.00113 0.00003 -0.00056
Zn11 -0.00064 0.00024 0.00086
Zn12 -0.00133 -0.00068 -0.00031
Rb1 0.00102 -0.00028 -0.00009
Rb2 0.00023 -0.00018 -0.00006
Rb3 -0.00070 0.00037 -0.00020
Rb4 -0.00030 -0.00008 0.00004
Cs1 0.00017 -0.00051 -0.00120
Cs2 0.00062 -0.00029 0.00027
Cs3 -0.00023 0.00001 -0.00024
Cs4 0.00187 -0.00178 -0.00079
Au1 0.00135 0.00095 -0.00205
Au2 -0.00074 -0.00075 0.00029
Au3 0.00216 0.00060 -0.00100
Au4 -0.00117 -0.00087 0.00032

H22 moved by -0.00199 -0.00056 0.01486
H1 -0.00018 -0.00004 -0.00003
H2 -0.00051 -0.00071 0.00025
H3 0.00020 -0.00014 -0.00005
H4 0.00045 0.00092 -0.00022
H5 0.00005 0.00019 0.00050
H6 0.00007 0.00001 -0.00001
H7 -0.00007 0.00049 0.00036
H8 0.00010 0.00011 0.00013
H9 -0.00034 0.00033 -0.00013
H10 0.00016 -0.00030 -0.00037
H11 0.00028 -0.00034 0.00001
H12 0.00032 -0.00025 0.00021
H13 -0.00030 -0.00020 0.00039
H14 0.00020 -0.00016 0.00010
H15 -0.00091 0.00000 -0.00015
H16 -0.00004 0.00053 0.00038
H17 -0.00040 0.00018 0.00023
H18 0.00073 -0.00019 0.00002
H19 -0.00030 -0.00016 0.00052
H20 -0.15916 -0.21141 0.20475
H21 0.00019 0.00004 -0.00078
H22 0.15867 0.20899 -0.21150
H23 0.00005 0.00018 -0.00039
H24 -0.00107 0.00064 0.00050
H25 0.00022 0.00059 0.00002
H26 -0.00020 0.00036 0.00027
H27 -0.00101 0.00029 -0.00015
H28 0.00039 -0.00011 -0.00003
H29 0.00009 -0.00036 0.00052
H30 0.00176 0.00020 0.00074
H31 -0.00033 -0.00011 0.00046
H32 0.00045 -0.00027 -0.00018
H33 -0.00101 0.00002 -0.00039
H34 -0.00018 0.00028 0.00063
H35 -0.00038 0.00037 0.00011
H36 0.00098 -0.00020 0.00052
Zn1 0.00020 -0.00079 0.00042
Zn2 0.00004 0.00074 -0.00009
Zn3 0.00064 0.00042 -0.00082
Zn4 -0.00055 0.00068 -0.00010
Zn5 -0.00014 -0.00048 0.00116
Zn6 -0.00004 -0.00072 0.00035
Zn7 0.00101 -0.00059 0.00084
Zn8 -0.00034 0.00012 0.00107
Zn9 0.00061 -0.00013 -0.00051
Zn10 -0.00135 0.00026 -0.00069
Zn11 -0.00066 0.00009 0.00084
Zn12 -0.00054 -0.00089 -0.00033
Rb1 0.00100 -0.00026 -0.00014
Rb2 0.00023 -0.00019 -0.00027
Rb3 -0.00070 0.00035 -0.00013
Rb4 -0.00031 -0.00008 -0.00015
Cs1 0.00143 0.00168 0.00267
Cs2 0.00063 -0.00009 0.00050
Cs3 -0.00024 -0.00002 -0.00040
Cs4 -0.00099 0.00024 0.00077
Au1 0.00136 0.00106 -0.00192
Au2 -0.00109 -0.00085 0.00036
Au3 0.00191 0.00056 -0.00097
Au4 -0.00107 -0.00088 0.00031

H22 moved by 0.00199 0.00056 -0.01486
H1 -0.00019 -0.00005 -0.00003
H2 -0.00051 -0.00071 0.00026
H3 0.00019 -0.00014 -0.00005
H4 0.00045 0.00092 -0.00024
H5 0.00005 0.00020 0.00050
H6 0.00006 0.00002 -0.00001
H7 -0.00007 0.00046 0.00025
H8 0.00009 0.00017 0.00004
H9 -0.00028 0.00025 -0.00026
H10 0.00017 -0.00018 -0.00051
H11 0.00029 -0.00035 0.00002
H12 0.00019 -0.00012 0.00017
H13 -0.00019 -0.00023 0.00042
H14 0.00012 -0.00012 -0.00009
H15 -0.00090 0.00006 -0.00024
H16 -0.00036 0.00076 -0.00017
H17 -0.00037 0.00019 0.00021
H18 0.00070 -0.00022 0.00002
H19 -0.00034 -0.00039 -0.00017
H20 0.16964 0.22821 -0.20676
H21 0.00019 -0.00054 -0.00026
H22 -0.16980 -0.22573 0.21309
H23 0.00004 0.00019 -0.00030
H24 -0.00085 0.00043 0.00010
H25 0.00027 0.00071 0.00062
H26 0.00038 0.00007 -0.00067
H27 -0.00087 0.00030 0.00019
H28 -0.00008 -0.00056 -0.00025
H29 0.00012 -0.00036 -0.00014
H30 0.00133 -0.00017 0.00044
H31 -0.00032 -0.00022 0.00068
H32 0.00028 -0.00030 -0.00014
H33 -0.00088 0.00000 -0.00018
H34 -0.00037 0.00034 0.00042
H35 -0.00089 -0.00047 -0.00048
H36 0.00067 0.00007 0.00004
Zn1 0.00014 -0.00067 0.00049
Zn2 0.00014 0.00074 0.00000
Zn3 0.00053 0.00034 -0.00085
Zn4 -0.00051 0.00034 -0.00016
Zn5 0.00002 -0.00027 0.00135
Zn6 -0.00012 -0.00080 0.00036
Zn7 0.00090 -0.00086 0.00035
Zn8 0.00011 0.00049 -0.00157
Zn9 0.00024 0.00036 -0.00022
Zn10 -0.00093 0.00061 -0.00052
Zn11 -0.00013 -0.00011 0.00051
Zn12 0.00058 -0.00040 -0.00023
Rb1 0.00104 -0.00027 -0.00017
Rb2 0.00021 -0.00017 -0.00001
Rb3 -0.00072 0.00033 -0.00045
Rb4 -0.00029 -0.00009 -0.00001
Cs1 -0.00048 -0.00182 -0.00234
Cs2 -0.00038 0.00082 -0.00091
Cs3 -0.00031 0.00009 -0.00044
Cs4 0.00065 -0.00111 0.00049
Au1 0.00133 0.00092 -0.00209
Au2 -0.00026 -0.00065 0.00033
Au3 0.00148 0.00043 -0.00103
Au4 -0.00119 -0.00072 0.00057

H23 moved by 0.01500 -0.00003 0.00000
H1 -0.00018 -0.00005 -0.00003
H2 -0.00050 -0.00071 0.00025
H3 0.00019 -0.00014 -0.00005
H4 0.00045 0.00092 -0.00023
H5 0.00005 0.00019 0.00050
H6 0.00007 0.00002 -0.00001
H7 -0.00007 0.00046 0.00031
H8 0.00010 0.00014 0.00010
H9 -0.00031 0.00029 -0.00019
H10 0.00016 -0.00024 -0.00045
H11 0.00028 -0.00035 0.00001
H12 0.00020 -0.00016 0.00020
H13 -0.00026 -0.00022 0.00044
H14 0.00016 -0.00014 0.00001
H15 -0.00090 0.00003 -0.00019
H16 -0.00024 0.00066 0.00003
H17 -0.00035 0.00018 0.00026
H18 0.00070 -0.00023 0.00008
H19 0.12474 0.19021 -0.11389
H20 -0.00024 0.00005 0.00009
H21 0.00012 -0.00023 -0.00045
H22 0.00001 0.00012 -0.00018
H23 -0.12786 -0.19059 0.11321
H24 -0.00087 0.00053 0.00021
H25 0.00027 0.00070 0.00034
H26 0.00052 0.00053 -0.00044
H27 -0.00090 0.00018 -0.00013
H28 0.00028 -0.00042 0.00010
H29 0.00023 -0.00037 0.00015
H30 0.00151 -0.00002 0.00061
H31 -0.00031 -0.00011 0.00052
H32 0.00032 -0.00036 -0.00010
H33 -0.00025 -0.00012 0.00003
H34 -0.00027 0.00031 0.00050
H35 -0.00063 -0.00004 -0.00035
H36 0.00082 -0.00006 0.00027
Zn1 0.00016 -0.00071 0.00045
Zn2 0.00010 0.00074 -0.00005
Zn3 0.00058 0.00039 -0.00084
Zn4 -0.00050 0.00047 -0.00010
Zn5 0.00010 -0.00034 0.00124
Zn6 -0.00014 -0.00077 0.00037
Zn7 0.00100 -0.00075 0.00055
Zn8 0.00027 0.00034 -0.00027
Zn9 -0.00004 0.00011 -0.00013
Zn10 -0.00104 0.00052 -0.00069
Zn11 -0.00037 -0.00003 0.00071
Zn12 -0.00025 -0.00078 -0.00017
Rb1 0.00101 -0.00022 -0.00022
Rb2 0.00021 -0.00018 -0.00014
Rb3 -0.00063 0.00027 -0.00020
Rb4 -0.00029 -0.00009 -0.00011
Cs1 0.00047 -0.00011 0.00015
Cs2 -0.00017 0.00045 -0.00004
Cs3 -0.00026 0.00003 -0.00040
Cs4 0.00140 -0.00021 0.00065
Au1 0.00137 0.00094 -0.00203
Au2 -0.00060 -0.00073 0.00030
Au3 0.00174 0.00050 -0.00101
Au4 -0.00115 -0.00080 0.00046

H23 moved by -0.01500 0.00003 0.00000
H1 -0.00018 -0.00005 -0.00003
H2 -0.00051 -0.00071 0.00026
H3 0.00020 -0.00014 -0.00005
H4 0.00045 0.00092 -0.00023
H5 0.00005 0.00019 0.00050
H6 0.00006 0.00001 -0.00001
H7 -0.00007 0.00048 0.00030
H8 0.00010 0.00014 0.00008
H9 -0.00031 0.00029 -0.00019
H10 0.00017 -0.00024 -0.00043
H11 0.00029 -0.00033 0.00002
H12 0.00031 -0.00022 0.00018
H13 -0.00023 -0.00022 0.00037
H14 0.00016 -0.00014 0.00001
H15 -0.00091 0.00003 -0.00019
H16 -0.00016 0.00063 0.00018
H17 -0.00042 0.00019 0.00019
H18 0.00072 -0.00018 -0.00003
H19 -0.13089 -0.18380 0.11012
H20 -0.00023 0.00014 0.00011
H21 0.00026 -0.00028 -0.00059
H22 -0.00016 -0.00014 -0.00022
H23 0.13343 0.18400 -0.10981
H24 -0.00105 0.00054 0.00039
H25 0.00022 0.00060 0.00031
H26 -0.00034 -0.00008 0.00005
H27 -0.00099 0.00041 0.00017
H28 0.00001 -0.00026 -0.00039
H29 -0.00002 -0.00034 0.00021
H30 0.00158 0.00005 0.00057
H31 -0.00034 -0.00022 0.00062
H32 0.00041 -0.00022 -0.00021
H33 -0.00165 0.00013 -0.00060
H34 -0.00028 0.00031 0.00055
H35 -0.00065 -0.00007 -0.00004
H36 0.00083 -0.00007 0.00028
Zn1 0.00018 -0.00075 0.00045
Zn2 0.00008 0.00074 -0.00004
Zn3 0.00059 0.00038 -0.00083
Zn4 -0.00057 0.00055 -0.00017
Zn5 -0.00022 -0.00040 0.00127
Zn6 -0.00001 -0.00075 0.00034
Zn7 0.00092 -0.00070 0.00063
Zn8 -0.00049 0.00027 -0.00026
Zn9 0.00088 0.00013 -0.00060
Zn10 -0.00123 0.00036 -0.00052
Zn11 -0.00042 0.00000 0.00064
Zn12 0.00029 -0.00052 -0.00039
Rb1 0.00102 -0.00031 -0.00009
Rb2 0.00022 -0.00018 -0.00014
Rb3 -0.00078 0.00040 -0.00038
Rb4 -0.00031 -0.00008 -0.00005
Cs1 0.00045 -0.00010 0.00005
Cs2 0.00042 0.00030 -0.00038
Cs3 -0.00029 0.00004 -0.00044
Cs4 -0.00167 -0.00068 0.00062
Au1 0.00132 0.00104 -0.00197
Au2 -0.00075 -0.00077 0.00039
Au3 0.00164 0.00049 -0.00099
Au4 -0.00112 -0.00080 0.00042

H23 moved by -0.00084 0.01498 -0.00003
H1 -0.00018 -0.00005 -0.00003
H2 -0.00051 -0.00072 0.00026
H3 0.00019 -0.00014 -0.00005
H4 0.00045 0.00093 -0.00023
H5 0.00005 0.00019 0.00050
H6 0.00006 0.00002 -0.00001
H7 -0.00007 0.00047 0.00030
H8 0.00009 0.00014 0.00010
H9 -0.00031 0.00030 -0.00020
H10 0.00018 -0.00022 -0.00043
H11 0.00029 -0.00037 0.00002
H12 0.00020 -0.00010 0.00021
H13 -0.00026 -0.00020 0.00041
H14 0.00016 -0.00014 0.00000
H15 -0.00091 0.00002 -0.00021
H16 -0.00028 0.00068 -0.00002
H17 -0.00034 0.00017 0.00027
H18 0.00068 -0.00024 0.00004
H19 0.18860 0.28037 -0.17029
H20 -0.00029 0.00004 0.00014
H21 0.00026 -0.00031 -0.00062
H22 0.00010 0.00025 -0.00017
H23 -0.18865 -0.28216 0.17045
H24 -0.00104 0.00054 0.00043
H25 0.00038 0.00077 0.00022
H26 0.00033 0.00019 -0.00027
H27 -0.00113 0.00038 -0.00017
H28 0.00007 -0.00020 0.00020
H29 0.00023 -0.00040 -0.00024
H30 0.00153 0.00005 0.00062
H31 -0.00050 -0.00015 0.00063
H32 0.00065 0.00020 -0.00036
H33 -0.00100 -0.00007 -0.00031
H34 -0.00028 0.00030 0.00056
H35 -0.00065 0.00005 -0.00026
H36 0.00083 -0.00009 0.00020
Zn1 0.00017 -0.00073 0.00044
Zn2 0.00010 0.00073 -0.00004
Zn3 0.00060 0.00042 -0.00081
Zn4 -0.00050 0.00037 -0.00012
Zn5 0.00004 -0.00030 0.00130
Zn6 -0.00014 -0.00075 0.00036
Zn7 0.00123 -0.00111 0.00061
Zn8 -0.00046 0.00079 -0.00035
Zn9 0.00037 0.00037 -0.00026
Zn10 -0.00104 0.00053 -0.00075
Zn11 -0.00046 0.00003 0.00094
Zn12 -0.00018 -0.00104 -0.00004
Rb1 0.00102 -0.00027 -0.00008
Rb2 0.00022 -0.00018 -0.00011
Rb3 -0.00068 0.00043 -0.00009
Rb4 -0.00029 -0.00008 -0.00009
Cs1 0.00046 -0.00008 0.00010
Cs2 0.00034 0.00108 -0.00057
Cs3 -0.00027 0.00003 -0.00039
Cs4 -0.00077 -0.00066 0.00069
Au1 0.00120 0.00092 -0.00211
Au2 -0.00048 -0.00070 0.00032
Au3 0.00174 0.00054 -0.00102
Au4 -0.00116 -0.00084 0.00039

H23 moved by 0.00084 -0.01498 0.00003
H1 -0.00018 -0.00004 -0.00003
H2 -0.00051 -0.00070 0.00025
H3 0.00019 -0.00014 -0.00005
H4 0.00045 0.00091 -0.00023
H5 0.00005 0.00019 0.00050
H6 0.00006 0.00001 -0.00001
H7 -0.00007 0.00047 0.00032
H8 0.00010 0.00014 0.00008
H9 -0.00031 0.00028 -0.00018
H10 0.00015 -0.00026 -0.00045
H11 0.00028 -0.00032 0.00001
H12 0.00031 -0.00027 0.00017
H13 -0.00023 -0.00023 0.00040
H14 0.00015 -0.00014 0.00001
H15 -0.00090 0.00004 -0.00018
H16 -0.00012 0.00061 0.00023
H17 -0.00043 0.00020 0.00018
H18 0.00074 -0.00017 0.00001
H19 -0.17299 -0.27235 0.15674
H20 -0.00019 0.00015 0.00006
H21 0.00012 -0.00019 -0.00041
H22 -0.00025 -0.00027 -0.00023
H23 0.17250 0.27395 -0.15724
H24 -0.00088 0.00053 0.00017
H25 0.00011 0.00053 0.00042
H26 -0.00016 0.00025 -0.00011
H27 -0.00075 0.00021 0.00021
H28 0.00023 -0.00048 -0.00049
H29 -0.00001 -0.00031 0.00060
H30 0.00156 -0.00003 0.00056
H31 -0.00014 -0.00017 0.00051
H32 0.00008 -0.00077 0.00005
H33 -0.00089 0.00008 -0.00026
H34 -0.00026 0.00032 0.00049
H35 -0.00063 -0.00016 -0.00013
H36 0.00082 -0.00004 0.00036
Zn1 0.00017 -0.00073 0.00046
Zn2 0.00009 0.00075 -0.00004
Zn3 0.00057 0.00034 -0.00086
Zn4 -0.00057 0.00065 -0.00015
Zn5 -0.00016 -0.00044 0.00121
Zn6 -0.00001 -0.00077 0.00035
Zn7 0.00067 -0.00033 0.00057
Zn8 0.00023 -0.00018 -0.00018
Zn9 0.00047 -0.00014 -0.00047
Zn10 -0.00124 0.00035 -0.00045
Zn11 -0.00033 -0.00006 0.00041
Zn12 0.00023 -0.00026 -0.00052
Rb1 0.00101 -0.00026 -0.00022
Rb2 0.00022 -0.00018 -0.00018
Rb3 -0.00074 0.00025 -0.00049
Rb4 -0.00031 -0.00009 -0.00007
Cs1 0.00046 -0.00013 0.00010
Cs2 -0.00011 -0.00033 0.00015
Cs3 -0.00028 0.00005 -0.00045
Cs4 0.00045 -0.00023 0.00054
Au1 0.00150 0.00106 -0.00190
Au2 -0.00087 -0.00080 0.00037
Au3 0.00164 0.00044 -0.00098
Au4 -0.00111 -0.00076 0.00049

H23 moved by -0.00199 -0.00056 0.01486
H1 -0.00018 -0.00005 -0.00004
H2 -0.00051 -0.00071 0.00026
H3 0.00019 -0.00014 -0.00004
H4 0.00045 0.00092 -0.00024
H5 0.00005 0.00019 0.00051
H6 0.00006 0.00002 -0.00002
H7 -0.00006 0.00050 0.00025
H8 0.00011 0.00014 0.00005
H9 -0.00034 0.00031 -0.00021
H10 0.00017 -0.00023 -0.00051
H11 0.00028 -0.00033 -0.00004
H12 0.00025 -0.00019 0.00017
H13 -0.00029 -0.00017 0.00022
H14 0.00017 -0.00014 -0.00001
H15 -0.00092 0.00002 -0.00020
H16 -0.00018 0.00063 0.00002
H17 -0.00037 0.00019 0.00020
H18 0.00071 -0.00019 0.00000
H19 -0.13299 -0.19895 0.12790
H20 -0.00023 0.00013 0.00050
H21 0.00025 -0.00028 -0.00052
H22 0.00017 0.00036 -0.00020
H23 0.13272 0.19968 -0.12923
H24 -0.00099 0.00059 0.00029
H25 0.00010 0.00056 0.00028
H26 0.00000 0.00015 -0.00030
H27 -0.00135 -0.00005 -0.00014
H28 0.00035 -0.00001 -0.00046
H29 0.00008 -0.00046 0.00028
H30 0.00164 0.00004 0.00062
H31 -0.00044 -0.00020 0.00045
H32 0.00022 -0.00054 -0.00028
H33 -0.00086 -0.00006 -0.00029
H34 -0.00027 0.00032 0.00054
H35 -0.00073 -0.00011 -0.00027
H36 0.00089 -0.00009 0.00038
Zn1 0.00020 -0.00083 0.00047
Zn2 0.00005 0.00074 -0.00001
Zn3 0.00061 0.00040 -0.00077
Zn4 -0.00049 0.00051 -0.00009
Zn5 -0.00008 -0.00038 0.00126
Zn6 -0.00010 -0.00079 0.00040
Zn7 0.00133 -0.00069 0.00070
Zn8 -0.00018 0.00011 -0.00006
Zn9 0.00038 0.00009 -0.00032
Zn10 -0.00140 0.00017 -0.00034
Zn11 -0.00051 0.00008 0.00065
Zn12 0.00010 -0.00051 -0.00013
Rb1 0.00100 -0.00022 -0.00007
Rb2 0.00022 -0.00018 -0.00006
Rb3 -0.00090 -0.00007 0.00097
Rb4 -0.00030 -0.00008 0.00001
Cs1 0.00046 -0.00013 -0.00004
Cs2 0.00042 0.00010 -0.00027
Cs3 -0.00027 0.00004 -0.00041
Cs4 0.00014 -0.00017 0.00037
Au1 0.00126 0.00102 -0.00189
Au2 -0.00081 -0.00072 0.00034
Au3 0.00183 0.00049 -0.00101
Au4 -0.00108 -0.00082 0.00041

H23 moved by 0.00199 0.00056 -0.01486
H1 -0.00018 -0.00004 -0.00002
H2 -0.00050 -0.00071 0.00025
H3 0.00020 -0.00014 -0.00005
H4 0.00045 0.00092 -0.00022
H5 0.00005 0.00020 0.00049
H6 0.00007 0.00002 -0.00001
H7 -0.00007 0.00044 0.00036
H8 0.00009 0.00014 0.00012
H9 -0.00028 0.00026 -0.00017
H10 0.00016 -0.00025 -0.00037
H11 0.00029 -0.00035 0.00006
H12 0.00026 -0.00018 0.00020
H13 -0.00021 -0.00026 0.00057
H14 0.00014 -0.00014 0.00002
H15 -0.00090 0.00004 -0.00018
H16 -0.00022 0.00066 0.00018
H17 -0.00040 0.00018 0.00025
H18 0.00071 -0.00023 0.00004
H19 0.13725 0.20759 -0.12249
H20 -0.00024 0.00006 -0.00029
H21 0.00013 -0.00023 -0.00052
H22 -0.00032 -0.00037 -0.00020
H23 -0.13754 -0.20850 0.12360
H24 -0.00094 0.00048 0.00031
H25 0.00040 0.00074 0.00037
H26 0.00018 0.00030 -0.00008
H27 -0.00054 0.00064 0.00017
H28 -0.00005 -0.00065 0.00017
H29 0.00013 -0.00026 0.00008
H30 0.00145 -0.00002 0.00056
H31 -0.00021 -0.00012 0.00068
H32 0.00052 -0.00002 -0.00004
H33 -0.00103 0.00007 -0.00028
H34 -0.00027 0.00030 0.00051
H35 -0.00055 0.00000 -0.00011
H36 0.00075 -0.00004 0.00018
Zn1 0.00014 -0.00064 0.00043
Zn2 0.00013 0.00074 -0.00007
Zn3 0.00056 0.00036 -0.00089
Zn4 -0.00058 0.00051 -0.00018
Zn5 -0.00004 -0.00036 0.00125
Zn6 -0.00005 -0.00073 0.00031
Zn7 0.00060 -0.00076 0.00048
Zn8 -0.00005 0.00050 -0.00047
Zn9 0.00047 0.00015 -0.00041
Zn10 -0.00089 0.00070 -0.00086
Zn11 -0.00028 -0.00010 0.00071
Zn12 -0.00006 -0.00079 -0.00044
Rb1 0.00104 -0.00031 -0.00023
Rb2 0.00021 -0.00018 -0.00021
Rb3 -0.00052 0.00075 -0.00162
Rb4 -0.00031 -0.00009 -0.00017
Cs1 0.00046 -0.00008 0.00024
Cs2 -0.00016 0.00062 -0.00017
Cs3 -0.00028 0.00003 -0.00043
Cs4 -0.00045 -0.00072 0.00084
Au1 0.00143 0.00096 -0.00212
Au2 -0.00054 -0.00078 0.00036
Au3 0.00157 0.00049 -0.00099
Au4 -0.00118 -0.00078 0.00047

H24 moved by 0.01500 -0.00003 0.00000
H1 -0.00019 -0.00004 -0.00002
H2 -0.00051 -0.00071 0.00025
H3 0.00020 -0.00014 -0.00005
H4 0.00045 0.00092 -0.00022
H5 0.00005 0.00019 0.00050
H6 0.00006 0.00001 -0.00001
H7 -0.00007 0.00048 0.00036
H8 0.00010 0.00012 0.00012
H9 -0.00033 0.00030 -0.00015
H10 0.00016 -0.00027 -0.00040
H11 0.00028 -0.00034 0.00007
H12 0.00029 -0.00020 0.00020
H13 -0.00029 -0.00014 0.00025
H14 0.00016 -0.00014 0.00005
H15 -0.00092 0.00001 -0.00015
H16 -0.00015 0.00061 0.00034
H17 -0.00039 0.00018 0.00023
H18 0.00073 -0.00021 0.00002
H19 -0.00037 -0.00023 0.00019
H20 -0.00055 -0.00029 0.00031
H21 0.18989 -0.13616 -0.19103
H22 0.00017 -0.00036 -0.00030
H23 0.00014 0.00011 -0.00036
H24 -0.19677 0.13604 0.19160
H25 0.00036 0.00079 0.00100
H26 0.00014 0.00036 -0.00024
H27 -0.00115 0.00027 0.00004
H28 0.00159 -0.00133 -0.00117
H29 0.00016 -0.00050 0.00013
H30 0.00282 0.00011 0.00070
H31 -0.00035 -0.00022 0.00060
H32 0.00062 -0.00046 -0.00062
H33 -0.00099 -0.00001 -0.00036
H34 -0.00018 0.00033 0.00063
H35 -0.00068 0.00028 0.00013
H36 0.00091 -0.00009 0.00033
Zn1 0.00022 -0.00082 0.00041
Zn2 0.00007 0.00074 -0.00007
Zn3 0.00061 0.00041 -0.00084
Zn4 -0.00057 0.00062 -0.00015
Zn5 -0.00009 -0.00034 0.00122
Zn6 -0.00004 -0.00078 0.00034
Zn7 0.00149 -0.00026 -0.00006
Zn8 -0.00098 -0.00044 -0.00072
Zn9 0.00059 0.00006 -0.00027
Zn10 -0.00163 -0.00004 -0.00017
Zn11 -0.00054 0.00003 0.00059
Zn12 0.00104 -0.00064 -0.00026
Rb1 0.00103 -0.00028 -0.00007
Rb2 0.00022 -0.00018 -0.00023
Rb3 -0.00067 0.00034 -0.00014
Rb4 -0.00031 -0.00009 -0.00013
Cs1 0.00037 0.00020 -0.00055
Cs2 0.00255 0.00120 -0.00006
Cs3 -0.00030 0.00002 -0.00055
Cs4 0.00024 0.00117 0.00100
Au1 0.00125 0.00099 -0.00198
Au2 -0.00069 -0.00070 0.00042
Au3 0.00181 0.00032 -0.00110
Au4 -0.00107 -0.00079 0.00043

H24 moved by -0.01500 0.00003 0.00000
H1 -0.00018 -0.00005 -0.00004
H2 -0.00051 -0.00071 0.00026
H3 0.00019 -0.00014 -0.00005
H4 0.00045 0.00092 -0.00024
H5 0.00004 0.00019 0.00050
H6 0.00006 0.00002 -0.00001
H7 -0.00007 0.00046 0.00026
H8 0.00009 0.00015 0.00006
H9 -0.00029 0.00027 -0.00023
H10 0.00017 -0.00021 -0.00048
H11 0.00029 -0.00035 -0.00004
H12 0.00022 -0.00018 0.00018
H13 -0.00020 -0.00029 0.00055
H14 0.00015 -0.00014 -0.00004
H15 -0.00089 0.00005 -0.00024
H16 -0.00025 0.00068 -0.00012
H17 -0.00037 0.00019 0.00022
H18 0.00069 -0.00020 0.00003
H19 -0.00027 -0.00031 0.00016
H20 0.00006 0.00049 -0.00010
H21 -0.18919 0.14474 0.20264
H22 -0.00032 0.00033 -0.00011
H23 -0.00004 0.00026 -0.00033
H24 0.19459 -0.14407 -0.20367
H25 0.00012 0.00053 -0.00030
H26 0.00004 0.00008 -0.00015
H27 -0.00074 0.00032 0.00000
H28 -0.00131 0.00066 0.00090
H29 0.00006 -0.00022 0.00022
H30 0.00028 -0.00009 0.00048
H31 -0.00030 -0.00011 0.00053
H32 0.00011 -0.00011 0.00030
H33 -0.00091 0.00002 -0.00021
H34 -0.00036 0.00029 0.00042
H35 -0.00059 -0.00039 -0.00051
H36 0.00073 -0.00004 0.00023
Zn1 0.00012 -0.00064 0.00049
Zn2 0.00011 0.00074 -0.00001
Zn3 0.00056 0.00035 -0.00083
Zn4 -0.00049 0.00040 -0.00012
Zn5 -0.00003 -0.00039 0.00129
Zn6 -0.00012 -0.00074 0.00037
Zn7 0.00044 -0.00118 0.00122
Zn8 0.00073 0.00104 0.00018
Zn9 0.00026 0.00017 -0.00046
Zn10 -0.00065 0.00092 -0.00103
Zn11 -0.00024 -0.00006 0.00076
Zn12 -0.00099 -0.00068 -0.00029
Rb1 0.00100 -0.00025 -0.00024
Rb2 0.00021 -0.00018 -0.00006
Rb3 -0.00074 0.00035 -0.00043
Rb4 -0.00029 -0.00009 -0.00003
Cs1 0.00055 -0.00041 0.00073
Cs2 -0.00235 -0.00052 -0.00037
Cs3 -0.00025 0.00006 -0.00030
Cs4 -0.00055 -0.00199 0.00024
Au1 0.00143 0.00099 -0.00203
Au2 -0.00065 -0.00079 0.00027
Au3 0.00157 0.00067 -0.00090
Au4 -0.00119 -0.00081 0.00046

H24 moved by -0.00084 0.01498 -0.00003
H1 -0.00019 -0.00005 -0.00003
H2 -0.00051 -0.00071 0.00026
H3 0.00020 -0.00015 -0.00005
H4 0.00045 0.00092 -0.00023
H5 0.00005 0.00020 0.00050
H6 0.00006 0.00002 -0.00001
H7 -0.00007 0.00042 0.00028
H8 0.00009 0.00017 0.00006
H9 -0.00029 0.00023 -0.00020
H10 0.00017 -0.00021 -0.00045
H11 0.00029 -0.00035 0.00003
H12 0.00024 -0.00017 0.00019
H13 -0.00017 -0.00030 0.00055
H14 0.00015 -0.00013 -0.00003
H15 -0.00089 0.00007 -0.00020
H16 -0.00026 0.00066 0.00002
H17 -0.00038 0.00018 0.00023
H18 0.00071 -0.00021 0.00003
H19 -0.00030 -0.00029 0.00017
H20 -0.00035 0.00159 -0.00024
H21 -0.15259 0.11768 0.16167
H22 -0.00023 0.00052 -0.00008
H23 0.00003 0.00019 -0.00029
H24 0.15166 -0.12422 -0.16383
H25 0.00011 0.00111 0.00057
H26 0.00020 0.00018 -0.00012
H27 -0.00091 0.00029 0.00010
H28 -0.00096 -0.00028 0.00044
H29 -0.00008 -0.00019 0.00026
H30 0.00111 -0.00014 0.00047
H31 -0.00034 -0.00017 0.00062
H32 0.00034 -0.00015 -0.00028
H33 -0.00093 0.00000 -0.00022
H34 -0.00012 0.00031 0.00029
H35 -0.00082 0.00038 0.00013
H36 0.00075 0.00005 0.00027
Zn1 0.00017 -0.00056 0.00049
Zn2 0.00008 0.00072 0.00000
Zn3 0.00058 0.00028 -0.00090
Zn4 -0.00054 0.00045 -0.00016
Zn5 -0.00005 -0.00036 0.00127
Zn6 -0.00009 -0.00076 0.00034
Zn7 0.00082 -0.00082 0.00063
Zn8 -0.00037 0.00034 -0.00021
Zn9 0.00038 0.00023 -0.00039
Zn10 -0.00076 0.00100 -0.00099
Zn11 -0.00038 -0.00022 0.00063
Zn12 -0.00001 -0.00016 0.00008
Rb1 0.00103 -0.00028 -0.00017
Rb2 0.00022 -0.00018 -0.00013
Rb3 -0.00072 0.00037 -0.00036
Rb4 -0.00030 -0.00009 -0.00010
Cs1 0.00064 -0.00040 0.00066
Cs2 0.00126 0.00096 -0.00035
Cs3 -0.00027 0.00008 -0.00045
Cs4 0.00100 0.00186 0.00123
Au1 0.00136 0.00099 -0.00202
Au2 -0.00049 -0.00069 0.00034
Au3 0.00140 0.00059 -0.00093
Au4 -0.00119 -0.00078 0.00062

H24 moved by 0.00084 -0.01498 0.00003
H1 -0.00018 -0.00004 -0.00004
H2 -0.00051 -0.00071 0.00025
H3 0.00019 -0.00014 -0.00005
H4 0.00045 0.00092 -0.00023
H5 0.00005 0.00019 0.00050
H6 0.00007 0.00001 -0.00001
H7 -0.00007 0.00052 0.00034
H8 0.00010 0.00011 0.00012
H9 -0.00033 0.00034 -0.00018
H10 0.00016 -0.00027 -0.00044
H11 0.00028 -0.00034 0.00000
H12 0.00027 -0.00020 0.00018
H13 -0.00032 -0.00013 0.00025
H14 0.00016 -0.00015 0.00004
H15 -0.00092 -0.00001 -0.00019
H16 -0.00014 0.00063 0.00018
H17 -0.00038 0.00018 0.00021
H18 0.00071 -0.00020 0.00001
H19 -0.00034 -0.00025 0.00019
H20 -0.00011 -0.00145 0.00044
H21 0.14775 -0.12375 -0.15657
H22 0.00007 -0.00058 -0.00031
H23 0.00006 0.00017 -0.00040
H24 -0.14841 0.13091 0.15829
H25 0.00039 0.00018 0.00006
H26 -0.00002 0.00026 -0.00026
H27 -0.00097 0.00030 -0.00007
H28 0.00126 -0.00040 -0.00073
H29 0.00029 -0.00053 0.00009
H30 0.00198 0.00017 0.00071
H31 -0.00031 -0.00016 0.00052
H32 0.00039 -0.00043 -0.00004
H33 -0.00096 0.00002 -0.00035
H34 -0.00043 0.00031 0.00076
H35 -0.00046 -0.00048 -0.00052
H36 0.00089 -0.00018 0.00028
Zn1 0.00017 -0.00090 0.00042
Zn2 0.00011 0.00076 -0.00008
Zn3 0.00059 0.00048 -0.00077
Zn4 -0.00053 0.00057 -0.00011
Zn5 -0.00007 -0.00038 0.00124
Zn6 -0.00007 -0.00076 0.00037
Zn7 0.00109 -0.00064 0.00057
Zn8 0.00015 0.00030 -0.00030
Zn9 0.00046 0.00001 -0.00035
Zn10 -0.00152 -0.00013 -0.00021
Zn11 -0.00041 0.00020 0.00073
Zn12 0.00006 -0.00116 -0.00063
Rb1 0.00101 -0.00025 -0.00013
Rb2 0.00022 -0.00018 -0.00016
Rb3 -0.00070 0.00032 -0.00021
Rb4 -0.00030 -0.00008 -0.00006
Cs1 0.00028 0.00019 -0.00046
Cs2 -0.00107 -0.00024 -0.00010
Cs3 -0.00028 -0.00001 -0.00039
Cs4 -0.00126 -0.00269 0.00001
Au1 0.00133 0.00099 -0.00199
Au2 -0.00086 -0.00081 0.00035
Au3 0.00199 0.00039 -0.00107
Au4 -0.00108 -0.00082 0.00026

H24 moved by -0.00199 -0.00056 0.01486
H1 -0.00018 -0.00005 -0.00004
H2 -0.00051 -0.00071 0.00027
H3 0.00019 -0.00014 -0.00004
H4 0.00045 0.00092 -0.00024
H5 0.00005 0.00019 0.00051
H6 0.00006 0.00002 -0.00001
H7 -0.00007 0.00048 0.00022
H8 0.00011 0.00013 0.00003
H9 -0.00032 0.00028 -0.00026
H10 0.00017 -0.00022 -0.00051
H11 0.00030 -0.00034 -0.00006
H12 0.00022 -0.00016 0.00016
H13 -0.00021 -0.00023 0.00033
H14 0.00016 -0.00014 -0.00005
H15 -0.00091 0.00003 -0.00024
H16 -0.00028 0.00069 -0.00008
H17 -0.00037 0.00019 0.00019
H18 0.00070 -0.00021 0.00000
H19 -0.00025 -0.00027 0.00014
H20 0.00001 -0.00016 -0.00029
H21 -0.22274 0.16884 0.23117
H22 -0.00024 0.00023 0.00000
H23 -0.00005 0.00032 -0.00037
H24 0.22328 -0.17002 -0.23167
H25 0.00031 0.00064 0.00038
H26 0.00025 0.00003 -0.00005
H27 -0.00078 0.00036 0.00005
H28 -0.00010 -0.00003 -0.00042
H29 -0.00006 -0.00024 0.00014
H30 0.00141 -0.00007 0.00047
H31 -0.00027 -0.00010 0.00053
H32 0.00030 -0.00042 -0.00014
H33 -0.00089 -0.00004 -0.00018
H34 -0.00044 0.00038 0.00043
H35 -0.00089 0.00028 -0.00026
H36 0.00074 0.00003 0.00021
Zn1 0.00016 -0.00075 0.00051
Zn2 0.00010 0.00074 -0.00001
Zn3 0.00057 0.00039 -0.00078
Zn4 -0.00050 0.00040 -0.00009
Zn5 -0.00004 -0.00037 0.00132
Zn6 -0.00012 -0.00074 0.00040
Zn7 0.00051 -0.00115 0.00114
Zn8 -0.00030 0.00107 0.00028
Zn9 0.00033 0.00022 -0.00044
Zn10 -0.00097 0.00045 -0.00048
Zn11 -0.00035 -0.00004 0.00072
Zn12 -0.00015 -0.00016 0.00010
Rb1 0.00104 -0.00027 -0.00012
Rb2 0.00022 -0.00018 0.00000
Rb3 -0.00072 0.00035 -0.00042
Rb4 -0.00029 -0.00008 0.00003
Cs1 0.00039 -0.00008 0.00049
Cs2 0.00025 0.00065 -0.00065
Cs3 -0.00028 0.00006 -0.00034
Cs4 -0.00032 -0.00092 0.00037
Au1 0.00143 0.00099 -0.00206
Au2 -0.00048 -0.00079 0.00030
Au3 0.00157 0.00056 -0.00103
Au4 -0.00117 -0.00081 0.00047

H24 moved by 0.00199 0.00056 -0.01486
H1 -0.00018 -0.00004 -0.00002
H2 -0.00050 -0.00071 0.00024
H3 0.00020 -0.00014 -0.00005
H4 0.00045 0.00092 -0.00022
H5 0.00005 0.00019 0.00049
H6 0.00007 0.00001 -0.00001
H7 -0.00007 0.00046 0.00040
H8 0.00009 0.00015 0.00015
H9 -0.00030 0.00030 -0.00012
H10 0.00016 -0.00026 -0.00037
H11 0.00027 -0.00034 0.00009
H12 0.00029 -0.00022 0.00022
H13 -0.00028 -0.00020 0.00048
H14 0.00015 -0.00014 0.00006
H15 -0.00091 0.00002 -0.00014
H16 -0.00011 0.00060 0.00030
H17 -0.00040 0.00018 0.00025
H18 0.00073 -0.00020 0.00005
H19 -0.00039 -0.00028 0.00022
H20 -0.00049 0.00036 0.00049
H21 0.20723 -0.15530 -0.22753
H22 0.00009 -0.00025 -0.00040
H23 0.00014 0.00004 -0.00033
H24 -0.20927 0.15702 0.22757
H25 0.00015 0.00067 0.00028
H26 -0.00008 0.00042 -0.00034
H27 -0.00111 0.00023 -0.00002
H28 0.00039 -0.00064 0.00014
H29 0.00027 -0.00047 0.00022
H30 0.00167 0.00008 0.00071
H31 -0.00038 -0.00023 0.00061
H32 0.00043 -0.00015 -0.00018
H33 -0.00101 0.00006 -0.00039
H34 -0.00010 0.00023 0.00063
H35 -0.00039 -0.00037 -0.00012
H36 0.00090 -0.00016 0.00034
Zn1 0.00017 -0.00071 0.00039
Zn2 0.00008 0.00074 -0.00008
Zn3 0.00060 0.00037 -0.00089
Zn4 -0.00056 0.00063 -0.00018
Zn5 -0.00008 -0.00037 0.00118
Zn6 -0.00003 -0.00078 0.00031
Zn7 0.00142 -0.00028 0.00002
Zn8 0.00007 -0.00046 -0.00080
Zn9 0.00051 0.00001 -0.00029
Zn10 -0.00130 0.00043 -0.00073
Zn11 -0.00044 0.00001 0.00063
Zn12 0.00021 -0.00116 -0.00066
Rb1 0.00100 -0.00026 -0.00019
Rb2 0.00022 -0.00018 -0.00029
Rb3 -0.00069 0.00034 -0.00015
Rb4 -0.00031 -0.00009 -0.00020
Cs1 0.00053 -0.00013 -0.00029
Cs2 0.00002 0.00008 0.00024
Cs3 -0.00027 0.00001 -0.00050
Cs4 -0.00001 0.00001 0.00088
Au1 0.00125 0.00099 -0.00195
Au2 -0.00088 -0.00069 0.00040
Au3 0.00182 0.00042 -0.00097
Au4 -0.00110 -0.00079 0.00041

H25 moved by 0.01500 -0.00003 0.00000
H1 -0.00018 -0.00004 -0.00004
H2 -0.00051 -0.00069 0.00027
H3 0.00019 -0.00014 -0.00005
H4 0.00045 0.00091 -0.00023
H5 0.00005 0.00019 0.00050
H6 0.00006 0.00002 -0.00002
H7 -0.00006 0.00046 0.00029
H8 0.00010 0.00015 0.00007
H9 -0.00031 0.00029 -0.00021
H10 0.00022 -0.00006 -0.00058
H11 0.00027 -0.00012 0.00029
H12 0.00008 -0.00014 0.00009
H13 -0.00026 -0.00021 0.00039
H14 0.00015 -0.00014 -0.00001
H15 -0.00090 0.00003 -0.00021
H16 -0.00035 0.00098 0.00006
H17 -0.00042 0.00024 0.00016
H18 0.00072 -0.00020 -0.00003
H19 -0.00031 -0.00047 0.00034
H20 -0.00021 -0.00016 0.00035
H21 0.00103 -0.00036 -0.00162
H22 -0.00007 0.00003 -0.00022
H23 0.00007 0.00032 -0.00049
H24 -0.00084 0.00040 0.00039
H25 -0.04005 -0.02029 0.00696
H26 0.00004 0.00030 0.00072
H27 0.00483 0.00309 -0.00656
H28 0.00038 -0.00031 -0.00010
H29 0.00017 -0.00044 0.00026
H30 0.00147 0.00003 0.00070
H31 -0.00054 -0.00024 0.00042
H32 0.00517 0.00461 0.00508
H33 -0.00064 0.00010 -0.00026
H34 -0.00024 0.00031 0.00054
H35 -0.00061 -0.00014 -0.00024
H36 0.00080 -0.00007 0.00028
Zn1 0.00017 -0.00074 0.00047
Zn2 0.00010 0.00075 -0.00003
Zn3 0.00057 0.00038 -0.00082
Zn4 -0.00071 0.00066 -0.00042
Zn5 -0.00035 -0.00067 0.00124
Zn6 -0.00020 -0.00100 0.00043
Zn7 0.01431 0.00675 -0.00938
Zn8 0.01162 0.00879 0.00386
Zn9 0.00131 -0.00045 -0.00116
Zn10 -0.00115 0.00037 -0.00065
Zn11 -0.00035 -0.00001 0.00067
Zn12 -0.00015 -0.00065 -0.00031
Rb1 0.00094 0.00025 -0.00041
Rb2 0.00021 -0.00014 -0.00009
Rb3 -0.00081 -0.00015 -0.00033
Rb4 -0.00033 -0.00012 -0.00001
Cs1 0.00049 -0.00015 0.00028
Cs2 0.00222 -0.00039 0.00023
Cs3 -0.00026 0.00004 -0.00037
Cs4 0.00062 -0.00062 0.00032
Au1 0.00219 0.00033 -0.00104
Au2 -0.00077 -0.00111 0.00079
Au3 0.00175 0.00049 -0.00097
Au4 -0.00112 -0.00081 0.00042

H25 moved by -0.01500 0.00003 0.00000
H1 -0.00018 -0.00005 -0.00003
H2 -0.00050 -0.00073 0.00024
H3 0.00020 -0.00014 -0.00005
H4 0.00045 0.00093 -0.00023
H5 0.00005 0.00020 0.00049
H6 0.00006 0.00001 -0.00001
H7 -0.00007 0.00048 0.00033
H8 0.00009 0.00013 0.00011
H9 -0.00031 0.00029 -0.00017
H10 0.00011 -0.00042 -0.00030
H11 0.00030 -0.00056 -0.00025
H12 0.00044 -0.00023 0.00028
H13 -0.00023 -0.00022 0.00042
H14 0.00016 -0.00014 0.00003
H15 -0.00091 0.00002 -0.00017
H16 -0.00005 0.00030 0.00017
H17 -0.00034 0.00013 0.00029
H18 0.00071 -0.00022 0.00007
H19 -0.00033 -0.00007 0.00001
H20 -0.00026 0.00035 -0.00015
H21 -0.00067 -0.00013 0.00062
H22 -0.00009 -0.00005 -0.00018
H23 0.00002 0.00004 -0.00020
H24 -0.00108 0.00067 0.00021
H25 0.04045 0.02182 -0.00543
H26 0.00013 0.00019 -0.00108
H27 -0.00659 -0.00244 0.00650
H28 -0.00008 -0.00036 -0.00018
H29 0.00004 -0.00028 0.00010
H30 0.00162 -0.00001 0.00048
H31 -0.00010 -0.00010 0.00075
H32 -0.00455 -0.00528 -0.00546
H33 -0.00127 -0.00009 -0.00031
H34 -0.00030 0.00031 0.00052
H35 -0.00067 0.00003 -0.00015
H36 0.00084 -0.00006 0.00027
Zn1 0.00017 -0.00073 0.00043
Zn2 0.00009 0.00073 -0.00006
Zn3 0.00060 0.00038 -0.00085
Zn4 -0.00036 0.00037 0.00015
Zn5 0.00022 -0.00007 0.00126
Zn6 0.00005 -0.00052 0.00028
Zn7 -0.01242 -0.00792 0.01002
Zn8 -0.01183 -0.00860 -0.00478
Zn9 -0.00046 0.00069 0.00044
Zn10 -0.00113 0.00050 -0.00056
Zn11 -0.00043 -0.00002 0.00069
Zn12 0.00019 -0.00065 -0.00023
Rb1 0.00110 -0.00078 0.00011
Rb2 0.00023 -0.00022 -0.00020
Rb3 -0.00060 0.00084 -0.00024
Rb4 -0.00028 -0.00005 -0.00016
Cs1 0.00043 -0.00006 -0.00008
Cs2 -0.00182 0.00105 -0.00062
Cs3 -0.00029 0.00004 -0.00047
Cs4 -0.00094 -0.00028 0.00091
Au1 0.00051 0.00164 -0.00297
Au2 -0.00059 -0.00038 -0.00007
Au3 0.00164 0.00049 -0.00103
Au4 -0.00114 -0.00079 0.00046

H25 moved by -0.00084 0.01498 -0.00003
H1 -0.00014 -0.00002 -0.00008
H2 -0.00051 -0.00069 0.00026
H3 0.00017 -0.00012 -0.00004
H4 0.00044 0.00090 -0.00024
H5 0.00003 0.00018 0.00053
H6 0.00009 -0.00001 -0.00003
H7 -0.00007 0.00045 0.00032
H8 0.00010 0.00015 0.00010
H9 -0.00031 0.00026 -0.00020
H10 0.00032 -0.00004 -0.00111
H11 0.00013 0.00024 -0.00013
H12 0.00014 -0.00050 0.00014
H13 -0.00025 -0.00022 0.00044
H14 0.00014 -0.00013 0.00001
H15 -0.00090 0.00004 -0.00017
H16 -0.00017 -0.00002 0.00130
H17 -0.00041 0.00021 0.00023
H18 0.00064 0.00015 0.00000
H19 -0.00044 -0.00041 0.00026
H20 -0.00044 -0.00002 0.00040
H21 -0.00023 -0.00055 -0.00017
H22 -0.00010 0.00005 -0.00026
H23 0.00010 0.00030 -0.00042
H24 -0.00084 0.00102 0.00032
H25 -0.01831 -0.04889 -0.00321
H26 -0.00006 0.00710 0.00554
H27 0.00064 0.00039 -0.00360
H28 0.00025 -0.00031 0.00000
H29 0.00017 -0.00025 0.00010
H30 0.00152 -0.00009 0.00065
H31 -0.00013 0.00298 -0.00490
H32 0.00079 0.00117 0.00300
H33 -0.00114 0.00035 0.00006
H34 -0.00023 0.00029 0.00044
H35 -0.00071 0.00003 -0.00015
H36 0.00089 0.00004 0.00044
Zn1 0.00019 -0.00068 0.00043
Zn2 0.00009 0.00072 -0.00006
Zn3 0.00059 0.00037 -0.00085
Zn4 -0.00087 0.00209 -0.00015
Zn5 -0.00050 -0.00150 0.00064
Zn6 -0.00067 -0.00101 0.00027
Zn7 0.00695 0.01074 -0.00481
Zn8 0.00954 0.02016 0.00763
Zn9 0.00261 0.00039 -0.00237
Zn10 -0.00120 0.00056 -0.00071
Zn11 -0.00050 -0.00004 0.00074
Zn12 0.00005 -0.00080 -0.00032
Rb1 0.00078 0.00019 -0.00037
Rb2 0.00023 -0.00014 -0.00030
Rb3 -0.00089 -0.00016 -0.00035
Rb4 -0.00028 -0.00011 -0.00007
Cs1 0.00046 -0.00009 0.00025
Cs2 -0.00145 0.00228 -0.00029
Cs3 -0.00027 0.00004 -0.00044
Cs4 0.00006 -0.00033 0.00018
Au1 0.00274 0.00237 -0.00017
Au2 0.00059 0.00123 0.00177
Au3 0.00173 0.00052 -0.00100
Au4 -0.00112 -0.00079 0.00051

H25 moved by 0.00084 -0.01498 0.00003
H1 -0.00023 -0.00007 0.00002
H2 -0.00050 -0.00073 0.00025
H3 0.00022 -0.00017 -0.00006
H4 0.00046 0.00094 -0.00022
H5 0.00007 0.00021 0.00047
H6 0.00004 0.00004 0.00000
H7 -0.00007 0.00049 0.00029
H8 0.00010 0.00013 0.00008
H9 -0.00031 0.00031 -0.00018
H10 0.00001 -0.00045 0.00022
H11 0.00044 -0.00092 0.00015
H12 0.00037 0.00013 0.00024
H13 -0.00024 -0.00022 0.00037
H14 0.00017 -0.00015 0.00000
H15 -0.00092 0.00001 -0.00021
H16 -0.00021 0.00129 -0.00104
H17 -0.00036 0.00016 0.00022
H18 0.00079 -0.00056 0.00005
H19 -0.00020 -0.00013 0.00009
H20 -0.00003 0.00021 -0.00020
H21 0.00061 0.00005 -0.00086
H22 -0.00006 -0.00007 -0.00014
H23 -0.00001 0.00006 -0.00028
H24 -0.00108 0.00006 0.00028
H25 0.01946 0.05117 0.00551
H26 0.00024 -0.00685 -0.00603
H27 -0.00252 0.00017 0.00364
H28 0.00005 -0.00036 -0.00029
H29 0.00004 -0.00046 0.00026
H30 0.00157 0.00011 0.00053
H31 -0.00052 -0.00322 0.00593
H32 -0.00005 -0.00173 -0.00333
H33 -0.00075 -0.00033 -0.00064
H34 -0.00032 0.00033 0.00061
H35 -0.00057 -0.00013 -0.00024
H36 0.00076 -0.00017 0.00012
Zn1 0.00014 -0.00078 0.00047
Zn2 0.00009 0.00076 -0.00003
Zn3 0.00058 0.00039 -0.00082
Zn4 -0.00020 -0.00103 -0.00012
Zn5 0.00038 0.00076 0.00186
Zn6 0.00051 -0.00050 0.00044
Zn7 -0.00481 -0.01220 0.00558
Zn8 -0.01068 -0.02046 -0.00933
Zn9 -0.00177 -0.00021 0.00168
Zn10 -0.00108 0.00032 -0.00049
Zn11 -0.00029 0.00001 0.00062
Zn12 -0.00001 -0.00051 -0.00022
Rb1 0.00125 -0.00072 0.00006
Rb2 0.00021 -0.00022 0.00000
Rb3 -0.00052 0.00084 -0.00022
Rb4 -0.00032 -0.00007 -0.00010
Cs1 0.00046 -0.00013 -0.00005
Cs2 0.00172 -0.00156 -0.00012
Cs3 -0.00028 0.00003 -0.00041
Cs4 -0.00038 -0.00048 0.00108
Au1 -0.00005 -0.00037 -0.00385
Au2 -0.00196 -0.00269 -0.00103
Au3 0.00166 0.00047 -0.00100
Au4 -0.00114 -0.00080 0.00038

H25 moved by -0.00199 -0.00056 0.01486
H1 -0.00021 0.00000 0.00007
H2 -0.00050 -0.00070 0.00016
H3 0.00024 -0.00016 -0.00010
H4 0.00045 0.00094 -0.00013
H5 0.00009 0.00021 0.00041
H6 0.00009 -0.00002 0.00000
H7 -0.00009 0.00049 0.00097
H8 0.00002 0.00006 0.00070
H9 -0.00018 0.00023 0.00026
H10 -0.00001 -0.00097 0.00025
H11 0.00019 -0.00023 0.00080
H12 0.00076 -0.00049 0.00030
H13 -0.00023 -0.00035 0.00110
H14 0.00002 -0.00016 0.00041
H15 -0.00082 0.00008 0.00022
H16 0.00111 -0.00017 0.00461
H17 -0.00050 0.00014 0.00036
H18 0.00096 -0.00032 0.00013
H19 -0.00039 -0.00023 0.00018
H20 -0.00008 0.00048 0.00023
H21 -0.00125 -0.00012 0.00048
H22 -0.00002 -0.00002 -0.00049
H23 0.00005 0.00006 -0.00037
H24 -0.00032 0.00082 0.00043
H25 0.01189 0.00071 -0.07996
H26 0.00087 -0.00187 -0.00280
H27 -0.00065 -0.00018 0.00111
H28 0.00003 -0.00011 0.00034
H29 0.00002 -0.00037 0.00054
H30 0.00184 0.00033 0.00151
H31 -0.00071 -0.00008 0.00119
H32 -0.00141 -0.00080 -0.00190
H33 -0.00122 -0.00013 -0.00126
H34 -0.00024 0.00015 0.00122
H35 -0.00070 0.00013 0.00006
H36 0.00094 -0.00007 0.00062
Zn1 -0.00004 -0.00052 -0.00016
Zn2 0.00031 0.00075 -0.00057
Zn3 0.00051 0.00027 -0.00132
Zn4 -0.00093 0.00272 -0.00031
Zn5 -0.00008 -0.00010 0.00050
Zn6 0.00034 -0.00111 0.00025
Zn7 -0.01887 -0.01980 0.04116
Zn8 0.01113 0.02010 0.02430
Zn9 0.00102 -0.00010 0.00303
Zn10 -0.00190 0.00057 -0.00128
Zn11 -0.00054 -0.00009 0.00029
Zn12 0.00030 -0.00081 -0.00067
Rb1 0.00099 -0.00048 0.00061
Rb2 0.00022 -0.00020 -0.00143
Rb3 -0.00055 0.00058 0.00047
Rb4 -0.00041 -0.00011 -0.00112
Cs1 0.00052 0.00002 -0.00071
Cs2 0.00082 0.00013 0.00117
Cs3 -0.00027 0.00000 -0.00107
Cs4 -0.00056 -0.00092 0.00143
Au1 -0.00072 0.00101 -0.00200
Au2 -0.00215 0.00088 0.00620
Au3 0.00186 0.00064 -0.00094
Au4 -0.00105 -0.00070 0.00053

H25 moved by 0.00199 0.00056 -0.01486
H1 -0.00016 -0.00009 -0.00013
H2 -0.00051 -0.00072 0.00035
H3 0.00015 -0.00012 0.00000
H4 0.00045 0.00090 -0.00033
H5 0.00000 0.00018 0.00059
H6 0.00004 0.00005 -0.00003
H7 -0.00005 0.00046 -0.00035
H8 0.00017 0.00022 -0.00051
H9 -0.00044 0.00035 -0.00064
H10 0.00034 0.00050 -0.00112
H11 0.00038 -0.00045 -0.00076
H12 -0.00025 0.00012 0.00009
H13 -0.00026 -0.00009 -0.00028
H14 0.00029 -0.00012 -0.00039
H15 -0.00100 -0.00003 -0.00060
H16 -0.00152 0.00148 -0.00442
H17 -0.00027 0.00023 0.00009
H18 0.00046 -0.00009 -0.00008
H19 -0.00025 -0.00032 0.00018
H20 -0.00039 -0.00028 -0.00003
H21 0.00156 -0.00036 -0.00148
H22 -0.00014 -0.00001 0.00009
H23 0.00004 0.00031 -0.00032
H24 -0.00156 0.00024 0.00016
H25 -0.01264 -0.00054 0.08336
H26 -0.00069 0.00236 0.00242
H27 -0.00126 0.00078 -0.00108
H28 0.00026 -0.00056 -0.00062
H29 0.00020 -0.00034 -0.00019
H30 0.00125 -0.00030 -0.00032
H31 0.00007 -0.00025 -0.00005
H32 0.00217 0.00026 0.00159
H33 -0.00067 0.00015 0.00069
H34 -0.00031 0.00047 -0.00016
H35 -0.00058 -0.00024 -0.00045
H36 0.00070 -0.00006 -0.00006
Zn1 0.00038 -0.00094 0.00106
Zn2 -0.00012 0.00073 0.00047
Zn3 0.00066 0.00048 -0.00035
Zn4 -0.00014 -0.00171 0.00003
Zn5 -0.00004 -0.00064 0.00201
Zn6 -0.00049 -0.00041 0.00044
Zn7 0.02256 0.02018 -0.04251
Zn8 -0.01190 -0.02026 -0.02496
Zn9 -0.00016 0.00032 -0.00378
Zn10 -0.00039 0.00031 0.00006
Zn11 -0.00025 0.00005 0.00107
Zn12 -0.00025 -0.00050 0.00012
Rb1 0.00104 -0.00005 -0.00093
Rb2 0.00021 -0.00016 0.00113
Rb3 -0.00086 0.00011 -0.00105
Rb4 -0.00020 -0.00006 0.00094
Cs1 0.00040 -0.00023 0.00090
Cs2 -0.00055 0.00059 -0.00156
Cs3 -0.00028 0.00007 0.00022
Cs4 0.00023 0.00004 -0.00017
Au1 0.00342 0.00099 -0.00202
Au2 0.00081 -0.00243 -0.00565
Au3 0.00153 0.00035 -0.00106
Au4 -0.00121 -0.00090 0.00036

H26 moved by 0.01500 -0.00003 0.00000
H1 -0.00019 -0.00004 -0.00003
H2 -0.00051 -0.00070 0.00025
H3 0.00019 -0.00014 -0.00004
H4 0.00045 0.00091 -0.00021
H5 0.00005 0.00019 0.00051
H6 0.00007 0.00002 -0.00002
H7 -0.00007 0.00047 0.00026
H8 0.00010 0.00014 0.00006
H9 -0.00032 0.00030 -0.00022
H10 0.00014 -0.00038 -0.00052
H11 0.00038 -0.00038 0.00029
H12 0.00024 -0.00010 0.00016
H13 -0.00026 -0.00020 0.00034
H14 0.00016 -0.00014 -0.00002
H15 -0.00091 0.00002 -0.00022
H16 -0.00053 0.00069 -0.00055
H17 -0.00041 0.00014 0.00017
H18 0.00085 -0.00008 0.00005
H19 -0.00071 -0.00056 0.00013
H20 0.00000 0.00040 0.00011
H21 0.00020 -0.00027 -0.00061
H22 -0.00007 -0.00030 -0.00051
H23 0.00047 0.00045 -0.00037
H24 -0.00091 0.00065 0.00048
H25 0.00019 0.00046 0.00111
H26 -0.04224 0.02872 0.00510
H27 -0.00051 0.00018 0.00007
H28 0.00020 -0.00028 -0.00019
H29 0.00020 -0.00038 0.00015
H30 0.00155 -0.00003 0.00061
H31 -0.00043 -0.00052 0.00065
H32 0.00642 -0.00752 0.00320
H33 0.00544 -0.00016 -0.00720
H34 -0.00027 0.00031 0.00055
H35 -0.00065 0.00000 -0.00024
H36 0.00080 -0.00005 0.00027
Zn1 0.00017 -0.00077 0.00048
Zn2 0.00009 0.00075 -0.00002
Zn3 0.00059 0.00040 -0.00080
Zn4 -0.00066 0.00038 -0.00033
Zn5 0.00051 -0.00065 0.00192
Zn6 -0.00006 -0.00084 0.00043
Zn7 0.00157 0.00036 0.00018
Zn8 0.01749 -0.01878 0.00409
Zn9 0.01044 -0.00094 -0.00659
Zn10 -0.00115 0.00037 -0.00057
Zn11 -0.00040 0.00003 0.00071
Zn12 -0.00005 -0.00063 -0.00026
Rb1 0.00110 -0.00046 -0.00068
Rb2 0.00021 -0.00016 -0.00006
Rb3 -0.00101 0.00062 -0.00067
Rb4 -0.00030 -0.00009 0.00004
Cs1 0.00047 -0.00009 0.00023
Cs2 0.00076 0.00038 -0.00001
Cs3 -0.00027 0.00004 -0.00038
Cs4 0.00029 -0.00078 0.00063
Au1 0.00077 0.00015 -0.00209
Au2 -0.00032 -0.00078 0.00077
Au3 0.00174 0.00049 -0.00100
Au4 -0.00112 -0.00081 0.00040

H26 moved by -0.01500 0.00003 0.00000
H1 -0.00018 -0.00005 -0.00003
H2 -0.00051 -0.00072 0.00026
H3 0.00020 -0.00014 -0.00006
H4 0.00045 0.00093 -0.00025
H5 0.00005 0.00020 0.00049
H6 0.00006 0.00002 -0.00001
H7 -0.00007 0.00047 0.00035
H8 0.00009 0.00014 0.00012
H9 -0.00030 0.00028 -0.00016
H10 0.00019 -0.00010 -0.00035
H11 0.00020 -0.00031 -0.00025
H12 0.00027 -0.00028 0.00022
H13 -0.00023 -0.00024 0.00047
H14 0.00015 -0.00014 0.00004
H15 -0.00090 0.00003 -0.00016
H16 0.00014 0.00059 0.00078
H17 -0.00036 0.00023 0.00028
H18 0.00058 -0.00033 0.00000
H19 0.00007 0.00001 0.00023
H20 -0.00048 -0.00022 0.00009
H21 0.00019 -0.00023 -0.00043
H22 -0.00008 0.00028 0.00011
H23 -0.00039 -0.00009 -0.00032
H24 -0.00101 0.00042 0.00012
H25 0.00029 0.00079 -0.00046
H26 0.04236 -0.02923 -0.00473
H27 -0.00139 0.00040 -0.00003
H28 0.00010 -0.00039 -0.00010
H29 0.00002 -0.00034 0.00021
H30 0.00154 0.00005 0.00057
H31 -0.00022 0.00021 0.00049
H32 -0.00583 0.00707 -0.00355
H33 -0.00721 0.00015 0.00651
H34 -0.00027 0.00031 0.00050
H35 -0.00063 -0.00011 -0.00015
H36 0.00085 -0.00008 0.00028
Zn1 0.00016 -0.00069 0.00042
Zn2 0.00010 0.00073 -0.00007
Zn3 0.00058 0.00036 -0.00087
Zn4 -0.00041 0.00065 0.00006
Zn5 -0.00064 -0.00010 0.00058
Zn6 -0.00010 -0.00068 0.00028
Zn7 0.00036 -0.00181 0.00100
Zn8 -0.01770 0.02033 -0.00495
Zn9 -0.00960 0.00113 0.00546
Zn10 -0.00113 0.00051 -0.00063
Zn11 -0.00039 -0.00006 0.00064
Zn12 0.00010 -0.00067 -0.00029
Rb1 0.00094 -0.00006 0.00038
Rb2 0.00022 -0.00020 -0.00023
Rb3 -0.00040 0.00006 0.00011
Rb4 -0.00031 -0.00008 -0.00021
Cs1 0.00044 -0.00013 -0.00003
Cs2 -0.00042 0.00038 -0.00038
Cs3 -0.00028 0.00004 -0.00046
Cs4 -0.00062 -0.00009 0.00059
Au1 0.00192 0.00184 -0.00191
Au2 -0.00104 -0.00073 -0.00005
Au3 0.00165 0.00050 -0.00100
Au4 -0.00114 -0.00079 0.00048

H26 moved by -0.00084 0.01498 -0.00003
H1 -0.00019 -0.00005 -0.00003
H2 -0.00052 -0.00074 0.00027
H3 0.00019 -0.00015 -0.00005
H4 0.00046 0.00095 -0.00026
H5 0.00004 0.00019 0.00050
H6 0.00006 0.00003 -0.00001
H7 -0.00006 0.00048 0.00025
H8 0.00010 0.00015 0.00002
H9 -0.00033 0.00031 -0.00024
H10 0.00040 0.00036 -0.00026
H11 0.00027 -0.00011 0.00035
H12 0.00021 -0.00001 0.00047
H13 -0.00025 -0.00020 0.00033
H14 0.00018 -0.00014 -0.00004
H15 -0.00093 0.00001 -0.00025
H16 -0.00031 0.00171 -0.00122
H17 -0.00038 0.00026 0.00031
H18 0.00067 -0.00035 -0.00007
H19 -0.00067 -0.00007 0.00014
H20 -0.00030 0.00012 0.00002
H21 0.00016 -0.00025 -0.00039
H22 -0.00010 0.00005 -0.00004
H23 0.00032 0.00016 -0.00038
H24 -0.00082 0.00050 0.00011
H25 0.00031 0.00771 -0.00158
H26 0.03256 -0.07610 0.02076
H27 -0.00082 0.00097 -0.00002
H28 0.00010 -0.00024 -0.00019
H29 0.00007 -0.00039 0.00010
H30 0.00143 0.00032 0.00045
H31 -0.00108 0.00230 0.00057
H32 -0.00020 0.00281 -0.00265
H33 -0.00281 -0.00059 0.00242
H34 -0.00033 0.00034 0.00050
H35 -0.00055 -0.00005 -0.00029
H36 0.00079 -0.00013 0.00016
Zn1 0.00019 -0.00077 0.00051
Zn2 0.00006 0.00074 0.00002
Zn3 0.00059 0.00040 -0.00077
Zn4 0.00000 0.00009 -0.00062
Zn5 -0.00084 0.00076 0.00170
Zn6 -0.00033 -0.00118 -0.00018
Zn7 -0.00032 -0.00174 0.00158
Zn8 -0.02756 0.04802 -0.01151
Zn9 0.00122 0.00505 -0.00724
Zn10 -0.00104 0.00042 -0.00056
Zn11 -0.00032 0.00002 0.00075
Zn12 -0.00007 -0.00070 -0.00023
Rb1 0.00127 0.00009 -0.00012
Rb2 0.00019 -0.00016 0.00018
Rb3 -0.00079 0.00007 -0.00052
Rb4 -0.00028 -0.00005 0.00004
Cs1 0.00044 -0.00009 0.00007
Cs2 0.00042 0.00169 -0.00021
Cs3 -0.00028 0.00003 -0.00033
Cs4 -0.00041 0.00100 -0.00039
Au1 0.00061 0.00454 0.00077
Au2 -0.00094 0.00194 -0.00210
Au3 0.00171 0.00048 -0.00100
Au4 -0.00116 -0.00082 0.00038

H26 moved by 0.00084 -0.01498 0.00003
H1 -0.00018 -0.00004 -0.00003
H2 -0.00050 -0.00068 0.00024
H3 0.00019 -0.00013 -0.00005
H4 0.00044 0.00089 -0.00020
H5 0.00005 0.00020 0.00050
H6 0.00007 0.00000 -0.00001
H7 -0.00008 0.00046 0.00037
H8 0.00009 0.00013 0.00016
H9 -0.00029 0.00027 -0.00014
H10 -0.00007 -0.00084 -0.00061
H11 0.00030 -0.00058 -0.00032
H12 0.00031 -0.00036 -0.00009
H13 -0.00023 -0.00024 0.00048
H14 0.00013 -0.00014 0.00006
H15 -0.00088 0.00005 -0.00013
H16 -0.00009 -0.00042 0.00141
H17 -0.00039 0.00010 0.00013
H18 0.00075 -0.00006 0.00012
H19 0.00004 -0.00047 0.00022
H20 -0.00017 0.00006 0.00017
H21 0.00022 -0.00026 -0.00064
H22 -0.00005 -0.00007 -0.00036
H23 -0.00024 0.00021 -0.00031
H24 -0.00110 0.00058 0.00049
H25 0.00018 -0.00623 0.00222
H26 -0.02982 0.07313 -0.02008
H27 -0.00106 -0.00039 0.00004
H28 0.00020 -0.00043 -0.00009
H29 0.00014 -0.00033 0.00026
H30 0.00166 -0.00030 0.00074
H31 0.00046 -0.00267 0.00053
H32 0.00093 -0.00336 0.00232
H33 0.00090 0.00063 -0.00297
H34 -0.00021 0.00028 0.00055
H35 -0.00073 -0.00005 -0.00010
H36 0.00086 0.00000 0.00040
Zn1 0.00014 -0.00070 0.00039
Zn2 0.00013 0.00074 -0.00010
Zn3 0.00057 0.00036 -0.00090
Zn4 -0.00107 0.00094 0.00035
Zn5 0.00071 -0.00152 0.00079
Zn6 0.00017 -0.00034 0.00089
Zn7 0.00223 0.00038 -0.00034
Zn8 0.02494 -0.04409 0.00960
Zn9 -0.00052 -0.00482 0.00678
Zn10 -0.00124 0.00046 -0.00065
Zn11 -0.00047 -0.00006 0.00060
Zn12 0.00012 -0.00061 -0.00032
Rb1 0.00077 -0.00062 -0.00019
Rb2 0.00024 -0.00020 -0.00048
Rb3 -0.00062 0.00062 -0.00004
Rb4 -0.00032 -0.00013 -0.00021
Cs1 0.00048 -0.00012 0.00013
Cs2 -0.00019 -0.00097 -0.00022
Cs3 -0.00027 0.00004 -0.00052
Cs4 0.00009 -0.00197 0.00170
Au1 0.00209 -0.00259 -0.00481
Au2 -0.00043 -0.00344 0.00278
Au3 0.00168 0.00050 -0.00100
Au4 -0.00111 -0.00078 0.00051

H26 moved by -0.00199 -0.00056 0.01486
H1 -0.00015 0.00001 0.00000
H2 -0.00050 -0.00071 0.00019
H3 0.00025 -0.00015 -0.00010
H4 0.00046 0.00093 -0.00020
H5 0.00007 0.00020 0.00045
H6 0.00008 -0.00003 0.00000
H7 -0.00008 0.00049 0.00093
H8 0.00003 0.00006 0.00065
H9 -0.00020 0.00023 0.00022
H10 0.00042 -0.00035 0.00036
H11 0.00054 0.00000 0.00037
H12 0.00082 -0.00063 0.00045
H13 -0.00020 -0.00035 0.00102
H14 0.00005 -0.00015 0.00038
H15 -0.00081 0.00009 0.00019
H16 0.00069 -0.00078 0.00278
H17 -0.00052 0.00026 0.00033
H18 0.00084 -0.00001 0.00016
H19 0.00010 -0.00013 0.00043
H20 -0.00018 -0.00076 0.00025
H21 0.00035 -0.00029 -0.00063
H22 -0.00036 0.00059 0.00031
H23 -0.00027 0.00005 -0.00049
H24 -0.00102 0.00059 0.00043
H25 0.00116 0.00618 -0.00200
H26 0.00867 0.01982 -0.06226
H27 -0.00121 0.00053 -0.00105
H28 0.00017 -0.00038 0.00022
H29 0.00001 -0.00050 0.00071
H30 0.00183 -0.00024 0.00109
H31 -0.00084 0.00136 -0.00086
H32 -0.00186 0.00125 -0.00278
H33 -0.00221 -0.00025 0.00169
H34 -0.00023 0.00017 0.00115
H35 -0.00076 -0.00018 0.00013
H36 0.00099 -0.00006 0.00074
Zn1 -0.00003 -0.00055 -0.00009
Zn2 0.00028 0.00073 -0.00053
Zn3 0.00054 0.00027 -0.00130
Zn4 -0.00078 0.00168 0.00045
Zn5 -0.00258 -0.00231 0.00086
Zn6 -0.00001 -0.00082 0.00042
Zn7 0.00085 -0.00139 0.00469
Zn8 0.00979 -0.02072 0.01505
Zn9 -0.01257 0.00123 0.03193
Zn10 -0.00153 0.00051 -0.00099
Zn11 -0.00058 -0.00015 0.00015
Zn12 0.00033 -0.00052 -0.00060
Rb1 0.00095 -0.00031 0.00080
Rb2 0.00020 -0.00027 -0.00129
Rb3 -0.00046 0.00017 0.00073
Rb4 -0.00042 -0.00008 -0.00103
Cs1 0.00049 -0.00018 -0.00060
Cs2 0.00009 0.00043 0.00088
Cs3 -0.00027 0.00005 -0.00100
Cs4 -0.00044 -0.00178 0.00261
Au1 0.00168 0.00237 0.00026
Au2 -0.00229 -0.00512 0.00370
Au3 0.00169 0.00058 -0.00095
Au4 -0.00107 -0.00068 0.00058

H26 moved by 0.00199 0.00056 -0.01486
H1 -0.00021 -0.00010 -0.00006
H2 -0.00051 -0.00071 0.00032
H3 0.00014 -0.00014 0.00000
H4 0.00044 0.00091 -0.00026
H5 0.00003 0.00019 0.00055
H6 0.00004 0.00006 -0.00002
H7 -0.00005 0.00045 -0.00031
H8 0.00016 0.00022 -0.00047
H9 -0.00042 0.00034 -0.00060
H10 -0.00009 -0.00013 -0.00124
H11 0.00003 -0.00069 -0.00035
H12 -0.00031 0.00026 -0.00007
H13 -0.00029 -0.00009 -0.00021
H14 0.00026 -0.00013 -0.00036
H15 -0.00100 -0.00003 -0.00057
H16 -0.00110 0.00206 -0.00257
H17 -0.00024 0.00010 0.00011
H18 0.00059 -0.00040 -0.00010
H19 -0.00073 -0.00041 -0.00007
H20 -0.00029 0.00093 -0.00005
H21 0.00003 -0.00021 -0.00041
H22 0.00018 -0.00061 -0.00067
H23 0.00036 0.00031 -0.00021
H24 -0.00090 0.00048 0.00018
H25 -0.00065 -0.00491 0.00262
H26 -0.01022 -0.01873 0.06446
H27 -0.00067 0.00005 0.00108
H28 0.00013 -0.00029 -0.00051
H29 0.00020 -0.00022 -0.00035
H30 0.00127 0.00026 0.00009
H31 0.00019 -0.00169 0.00200
H32 0.00262 -0.00188 0.00246
H33 0.00032 0.00027 -0.00228
H34 -0.00032 0.00045 -0.00009
H35 -0.00052 0.00007 -0.00051
H36 0.00066 -0.00007 -0.00018
Zn1 0.00036 -0.00092 0.00099
Zn2 -0.00010 0.00075 0.00044
Zn3 0.00063 0.00049 -0.00037
Zn4 -0.00029 -0.00066 -0.00072
Zn5 0.00247 0.00157 0.00159
Zn6 -0.00014 -0.00069 0.00029
Zn7 0.00108 -0.00004 -0.00350
Zn8 -0.01000 0.02128 -0.01518
Zn9 0.01504 -0.00145 -0.03561
Zn10 -0.00075 0.00037 -0.00021
Zn11 -0.00021 0.00012 0.00120
Zn12 -0.00028 -0.00078 0.00006
Rb1 0.00108 -0.00021 -0.00112
Rb2 0.00024 -0.00008 0.00100
Rb3 -0.00096 0.00051 -0.00130
Rb4 -0.00018 -0.00010 0.00086
Cs1 0.00043 -0.00004 0.00079
Cs2 0.00017 0.00030 -0.00127
Cs3 -0.00028 0.00002 0.00015
Cs4 0.00013 0.00081 -0.00130
Au1 0.00102 -0.00040 -0.00428
Au2 0.00095 0.00370 -0.00307
Au3 0.00170 0.00040 -0.00106
Au4 -0.00120 -0.00091 0.00031

H27 moved by 0.01500 -0.00003 0.00000
H1 -0.00022 -0.00005 0.00004
H2 -0.00056 -0.00076 0.00023
H3 0.00023 -0.00016 -0.00007
H4 0.00050 0.00097 -0.00025
H5 0.00007 0.00020 0.00046
H6 0.00005 0.00002 0.00001
H7 -0.00007 0.00047 0.00045
H8 0.00008 0.00012 0.00021
H9 -0.00027 0.00028 -0.00009
H10 0.00000 -0.00035 0.00003
H11 0.00029 -0.00038 0.00056
H12 0.00079 -0.00025 0.00016
H13 -0.00022 -0.00027 0.00060
H14 0.00012 -0.00015 0.00008
H15 -0.00088 0.00004 -0.00011
H16 -0.00060 0.00091 0.00044
H17 -0.00072 0.00017 0.00034
H18 0.00135 -0.00007 -0.00031
H19 -0.00030 0.00000 0.00054
H20 -0.00027 0.00007 0.00019
H21 0.00029 -0.00025 -0.00068
H22 -0.00005 -0.00001 -0.00027
H23 0.00009 -0.00001 -0.00076
H24 -0.00117 0.00056 0.00044
H25 0.00592 0.00254 0.00148
H26 0.00053 0.00036 -0.00040
H27 -0.13592 -0.00877 -0.01768
H28 0.00007 -0.00035 0.00025
H29 0.00012 -0.00044 0.00042
H30 0.00149 0.00000 0.00058
H31 0.00449 -0.00008 0.00208
H32 0.00358 0.00063 -0.00008
H33 -0.00150 -0.00011 -0.00045
H34 -0.00030 0.00028 0.00071
H35 -0.00057 -0.00004 -0.00013
H36 0.00079 -0.00008 0.00028
Zn1 0.00008 -0.00068 0.00034
Zn2 0.00016 0.00075 -0.00014
Zn3 0.00054 0.00035 -0.00095
Zn4 -0.00083 0.00066 -0.00092
Zn5 -0.00138 -0.00035 0.00130
Zn6 0.00043 -0.00083 -0.00054
Zn7 0.11431 0.00678 0.01521
Zn8 -0.00030 -0.00298 -0.00079
Zn9 0.00087 0.00036 0.00020
Zn10 -0.00096 0.00057 -0.00083
Zn11 -0.00029 -0.00006 0.00055
Zn12 -0.00006 -0.00071 -0.00051
Rb1 0.00093 0.00020 0.00053
Rb2 0.00020 -0.00019 -0.00037
Rb3 0.00028 0.00215 -0.00137
Rb4 -0.00039 -0.00007 -0.00015
Cs1 0.00044 -0.00010 0.00003
Cs2 0.00130 -0.00016 0.00014
Cs3 -0.00027 0.00004 -0.00053
Cs4 -0.00031 0.00003 0.00138
Au1 0.00486 0.00063 -0.00191
Au2 0.00264 -0.00119 0.00052
Au3 0.00166 0.00051 -0.00093
Au4 -0.00116 -0.00077 0.00043

H27 moved by -0.01500 0.00003 0.00000
H1 -0.00014 -0.00004 -0.00010
H2 -0.00046 -0.00066 0.00028
H3 0.00016 -0.00012 -0.00003
H4 0.00040 0.00087 -0.00022
H5 0.00003 0.00019 0.00054
H6 0.00008 0.00001 -0.00003
H7 -0.00007 0.00047 0.00017
H8 0.00011 0.00016 -0.00003
H9 -0.00035 0.00030 -0.00029
H10 0.00033 -0.00013 -0.00091
H11 0.00028 -0.00031 -0.00053
H12 -0.00028 -0.00012 0.00021
H13 -0.00027 -0.00017 0.00021
H14 0.00019 -0.00013 -0.00006
H15 -0.00094 0.00001 -0.00027
H16 0.00020 0.00038 -0.00021
H17 -0.00005 0.00020 0.00010
H18 0.00008 -0.00034 0.00035
H19 -0.00034 -0.00053 -0.00018
H20 -0.00021 0.00012 0.00001
H21 0.00009 -0.00026 -0.00036
H22 -0.00010 -0.00001 -0.00013
H23 0.00000 0.00037 0.00006
H24 -0.00076 0.00052 0.00016
H25 -0.00550 -0.00127 -0.00081
H26 -0.00034 0.00008 0.00001
H27 0.14329 0.01005 0.01953
H28 0.00023 -0.00032 -0.00053
H29 0.00010 -0.00028 -0.00007
H30 0.00160 0.00002 0.00060
H31 -0.00520 -0.00019 -0.00095
H32 -0.00284 -0.00124 -0.00024
H33 -0.00040 0.00012 -0.00013
H34 -0.00025 0.00034 0.00034
H35 -0.00071 -0.00007 -0.00026
H36 0.00085 -0.00005 0.00027
Zn1 0.00025 -0.00079 0.00056
Zn2 0.00002 0.00073 0.00005
Zn3 0.00063 0.00041 -0.00072
Zn4 -0.00024 0.00036 0.00065
Zn5 0.00125 -0.00039 0.00120
Zn6 -0.00057 -0.00069 0.00124
Zn7 -0.12152 -0.00896 -0.01583
Zn8 0.00001 0.00355 0.00027
Zn9 -0.00002 -0.00012 -0.00092
Zn10 -0.00131 0.00032 -0.00037
Zn11 -0.00050 0.00003 0.00080
Zn12 0.00011 -0.00060 -0.00003
Rb1 0.00112 -0.00073 -0.00084
Rb2 0.00024 -0.00017 0.00008
Rb3 -0.00169 -0.00142 0.00076
Rb4 -0.00022 -0.00010 -0.00001
Cs1 0.00047 -0.00011 0.00017
Cs2 -0.00104 0.00091 -0.00059
Cs3 -0.00028 0.00004 -0.00031
Cs4 -0.00002 -0.00091 -0.00015
Au1 -0.00219 0.00136 -0.00209
Au2 -0.00396 -0.00029 0.00018
Au3 0.00173 0.00047 -0.00107
Au4 -0.00111 -0.00082 0.00045

H27 moved by -0.00084 0.01498 -0.00003
H1 -0.00015 -0.00004 -0.00011
H2 -0.00048 -0.00063 0.00026
H3 0.00018 -0.00011 -0.00003
H4 0.00042 0.00085 -0.00020
H5 0.00004 0.00019 0.00055
H6 0.00007 -0.00001 -0.00005
H7 -0.00007 0.00045 0.00024
H8 0.00011 0.00016 0.00002
H9 -0.00033 0.00027 -0.00024
H10 0.00020 -0.00055 -0.00078
H11 0.00036 -0.00016 -0.00042
H12 0.00020 -0.00025 0.00018
H13 -0.00024 -0.00020 0.00035
H14 0.00016 -0.00013 -0.00003
H15 -0.00092 0.00003 -0.00022
H16 -0.00066 0.00020 0.00164
H17 -0.00038 0.00027 -0.00029
H18 0.00079 0.00015 -0.00003
H19 -0.00016 -0.00022 0.00047
H20 -0.00025 0.00011 0.00015
H21 0.00014 -0.00024 -0.00053
H22 -0.00010 -0.00002 -0.00021
H23 -0.00007 0.00028 -0.00068
H24 -0.00098 0.00053 0.00035
H25 0.00272 0.00082 0.00017
H26 -0.00004 0.00089 0.00007
H27 -0.00315 -0.01944 0.00611
H28 0.00016 -0.00042 0.00009
H29 0.00006 -0.00009 -0.00006
H30 0.00153 -0.00009 0.00056
H31 -0.00650 0.00206 -0.00132
H32 0.00088 0.00062 -0.00057
H33 -0.00101 0.00074 -0.00004
H34 -0.00025 0.00031 0.00031
H35 -0.00069 -0.00002 -0.00015
H36 0.00084 -0.00002 0.00027
Zn1 0.00022 -0.00069 0.00050
Zn2 0.00006 0.00071 0.00001
Zn3 0.00060 0.00040 -0.00079
Zn4 -0.00060 0.00163 -0.00008
Zn5 0.00028 -0.00095 0.00060
Zn6 -0.00008 -0.00078 0.00108
Zn7 0.00172 0.00638 0.00167
Zn8 0.00166 0.00061 -0.00040
Zn9 0.00075 -0.00081 -0.00089
Zn10 -0.00104 0.00061 -0.00066
Zn11 -0.00045 -0.00004 0.00078
Zn12 0.00009 -0.00087 -0.00031
Rb1 0.00117 0.00021 -0.00064
Rb2 0.00026 -0.00021 -0.00013
Rb3 0.00094 0.00352 -0.00259
Rb4 -0.00031 -0.00011 0.00009
Cs1 0.00046 -0.00011 0.00020
Cs2 0.00016 0.00286 -0.00177
Cs3 -0.00028 0.00004 -0.00035
Cs4 0.00036 -0.00082 -0.00060
Au1 -0.00121 0.00246 -0.00207
Au2 0.00231 0.00001 0.00103
Au3 0.00166 0.00048 -0.00100
Au4 -0.00115 -0.00080 0.00051

H27 moved by 0.00084 -0.01498 0.00003
H1 -0.00021 -0.00005 0.00005
H2 -0.00053 -0.00079 0.00025
H3 0.00021 -0.00017 -0.00007
H4 0.00048 0.00099 -0.00026
H5 0.00006 0.00019 0.00045
H6 0.00006 0.00004 0.00002
H7 -0.00007 0.00050 0.00037
H8 0.00008 0.00011 0.00016
H9 -0.00029 0.00031 -0.00014
H10 0.00013 0.00008 -0.00010
H11 0.00021 -0.00052 0.00046
H12 0.00031 -0.00012 0.00020
H13 -0.00025 -0.00023 0.00045
H14 0.00015 -0.00015 0.00004
H15 -0.00089 0.00002 -0.00016
H16 0.00026 0.00109 -0.00144
H17 -0.00039 0.00010 0.00073
H18 0.00063 -0.00056 0.00008
H19 -0.00048 -0.00032 -0.00010
H20 -0.00023 0.00007 0.00005
H21 0.00024 -0.00026 -0.00051
H22 -0.00005 0.00000 -0.00020
H23 0.00016 0.00009 -0.00001
H24 -0.00094 0.00055 0.00025
H25 -0.00219 0.00050 0.00050
H26 0.00022 -0.00044 -0.00046
H27 0.00006 0.01993 -0.00621
H28 0.00014 -0.00025 -0.00037
H29 0.00016 -0.00063 0.00042
H30 0.00156 0.00011 0.00062
H31 0.00583 -0.00236 0.00244
H32 -0.00014 -0.00118 0.00026
H33 -0.00089 -0.00073 -0.00053
H34 -0.00030 0.00031 0.00074
H35 -0.00059 -0.00009 -0.00024
H36 0.00080 -0.00011 0.00029
Zn1 0.00011 -0.00077 0.00040
Zn2 0.00013 0.00077 -0.00010
Zn3 0.00057 0.00036 -0.00088
Zn4 -0.00046 -0.00061 -0.00020
Zn5 -0.00042 0.00021 0.00191
Zn6 -0.00008 -0.00074 -0.00038
Zn7 0.00124 -0.00772 -0.00033
Zn8 -0.00188 -0.00003 -0.00014
Zn9 0.00010 0.00104 0.00017
Zn10 -0.00123 0.00027 -0.00054
Zn11 -0.00033 0.00000 0.00058
Zn12 -0.00005 -0.00044 -0.00023
Rb1 0.00088 -0.00076 0.00030
Rb2 0.00018 -0.00015 -0.00015
Rb3 -0.00227 -0.00273 0.00190
Rb4 -0.00030 -0.00007 -0.00025
Cs1 0.00046 -0.00010 0.00000
Cs2 0.00011 -0.00224 0.00146
Cs3 -0.00027 0.00004 -0.00049
Cs4 -0.00068 -0.00006 0.00184
Au1 0.00392 -0.00048 -0.00193
Au2 -0.00363 -0.00151 -0.00033
Au3 0.00173 0.00050 -0.00100
Au4 -0.00111 -0.00080 0.00037

H27 moved by -0.00199 -0.00056 0.01486
H1 -0.00017 -0.00001 0.00000
H2 -0.00048 -0.00068 0.00023
H3 0.00020 -0.00015 -0.00007
H4 0.00042 0.00090 -0.00015
H5 0.00005 0.00020 0.00046
H6 0.00009 -0.00001 0.00000
H7 -0.00009 0.00047 0.00073
H8 0.00005 0.00010 0.00045
H9 -0.00023 0.00024 0.00004
H10 0.00008 -0.00025 -0.00039
H11 0.00024 -0.00003 0.00024
H12 0.00020 -0.00016 0.00097
H13 -0.00022 -0.00031 0.00087
H14 0.00009 -0.00015 0.00022
H15 -0.00085 0.00006 0.00001
H16 -0.00127 0.00093 0.00066
H17 -0.00038 0.00024 0.00049
H18 0.00020 -0.00033 0.00020
H19 -0.00023 -0.00014 0.00028
H20 -0.00022 0.00013 0.00021
H21 0.00010 -0.00030 -0.00054
H22 -0.00003 0.00001 -0.00035
H23 -0.00010 0.00001 -0.00047
H24 -0.00091 0.00062 0.00032
H25 -0.00709 -0.00358 0.00024
H26 0.00008 0.00015 -0.00123
H27 -0.00104 0.00734 -0.01764
H28 0.00020 -0.00023 0.00067
H29 0.00013 -0.00050 0.00063
H30 0.00154 0.00001 0.00082
H31 -0.00100 0.00154 -0.00108
H32 -0.00026 -0.00070 -0.00201
H33 -0.00100 -0.00055 -0.00128
H34 -0.00028 0.00022 0.00096
H35 -0.00063 0.00001 0.00000
H36 0.00082 -0.00006 0.00041
Zn1 0.00005 -0.00057 0.00012
Zn2 0.00023 0.00073 -0.00035
Zn3 0.00054 0.00031 -0.00113
Zn4 0.00024 0.00118 -0.00149
Zn5 -0.00045 -0.00067 0.00134
Zn6 -0.00048 -0.00107 0.00016
Zn7 0.00591 0.00014 0.00978
Zn8 0.00024 0.00140 0.00394
Zn9 -0.00041 0.00030 0.00100
Zn10 -0.00108 0.00067 -0.00110
Zn11 -0.00031 -0.00009 0.00040
Zn12 -0.00007 -0.00081 -0.00071
Rb1 0.00092 -0.00054 0.00054
Rb2 0.00016 -0.00018 -0.00076
Rb3 -0.00251 -0.00259 0.00307
Rb4 -0.00029 -0.00005 -0.00073
Cs1 0.00046 -0.00009 -0.00014
Cs2 -0.00049 -0.00139 0.00233
Cs3 -0.00027 0.00003 -0.00072
Cs4 0.00071 -0.00136 0.00010
Au1 0.00393 0.00021 -0.00046
Au2 0.00445 -0.00041 0.00033
Au3 0.00168 0.00056 -0.00089
Au4 -0.00115 -0.00074 0.00048

H27 moved by 0.00199 0.00056 -0.01486
H1 -0.00019 -0.00008 -0.00006
H2 -0.00053 -0.00074 0.00028
H3 0.00019 -0.00014 -0.00003
H4 0.00048 0.00094 -0.00031
H5 0.00005 0.00019 0.00053
H6 0.00003 0.00004 -0.00002
H7 -0.00005 0.00048 -0.00011
H8 0.00014 0.00018 -0.00027
H9 -0.00039 0.00033 -0.00042
H10 0.00024 -0.00023 -0.00048
H11 0.00033 -0.00066 -0.00020
H12 0.00031 -0.00021 -0.00060
H13 -0.00027 -0.00013 -0.00006
H14 0.00022 -0.00013 -0.00021
H15 -0.00096 0.00000 -0.00040
H16 0.00086 0.00037 -0.00044
H17 -0.00039 0.00013 -0.00004
H18 0.00123 -0.00008 -0.00016
H19 -0.00041 -0.00040 0.00008
H20 -0.00025 0.00006 -0.00001
H21 0.00027 -0.00020 -0.00050
H22 -0.00012 -0.00003 -0.00005
H23 0.00019 0.00036 -0.00023
H24 -0.00101 0.00045 0.00028
H25 0.00758 0.00486 0.00039
H26 0.00009 0.00029 0.00085
H27 -0.00205 -0.00678 0.01750
H28 0.00010 -0.00044 -0.00095
H29 0.00008 -0.00022 -0.00028
H30 0.00155 0.00002 0.00036
H31 0.00039 -0.00186 0.00223
H32 0.00100 0.00014 0.00170
H33 -0.00090 0.00056 0.00071
H34 -0.00026 0.00040 0.00009
H35 -0.00065 -0.00011 -0.00039
H36 0.00083 -0.00007 0.00014
Zn1 0.00029 -0.00089 0.00078
Zn2 -0.00004 0.00075 0.00026
Zn3 0.00063 0.00045 -0.00054
Zn4 -0.00131 -0.00016 0.00122
Zn5 0.00032 -0.00007 0.00117
Zn6 0.00033 -0.00045 0.00054
Zn7 -0.00298 -0.00151 -0.00838
Zn8 -0.00046 -0.00080 -0.00447
Zn9 0.00126 -0.00006 -0.00173
Zn10 -0.00119 0.00021 -0.00011
Zn11 -0.00047 0.00006 0.00095
Zn12 0.00011 -0.00050 0.00016
Rb1 0.00114 -0.00004 -0.00091
Rb2 0.00028 -0.00018 0.00047
Rb3 0.00118 0.00341 -0.00373
Rb4 -0.00031 -0.00012 0.00057
Cs1 0.00046 -0.00013 0.00034
Cs2 0.00075 0.00200 -0.00267
Cs3 -0.00028 0.00004 -0.00012
Cs4 -0.00103 0.00047 0.00114
Au1 -0.00122 0.00177 -0.00356
Au2 -0.00578 -0.00110 0.00037
Au3 0.00171 0.00043 -0.00111
Au4 -0.00111 -0.00086 0.00041

H28 moved by 0.01500 -0.00003 0.00000
H1 -0.00019 -0.00006 -0.00003
H2 -0.00051 -0.00071 0.00026
H3 0.00019 -0.00014 -0.00005
H4 0.00045 0.00092 -0.00024
H5 0.00005 0.00021 0.00051
H6 0.00005 0.00002 -0.00001
H7 -0.00002 0.00068 0.00016
H8 0.00012 0.00028 0.00028
H9 -0.00053 0.00035 -0.00024
H10 0.00017 -0.00024 -0.00047
H11 0.00029 -0.00034 -0.00002
H12 0.00025 -0.00018 0.00016
H13 -0.00035 0.00023 -0.00002
H14 0.00014 -0.00010 -0.00004
H15 -0.00092 0.00005 -0.00026
H16 -0.00023 0.00065 0.00006
H17 -0.00038 0.00018 0.00020
H18 0.00071 -0.00021 0.00000
H19 -0.00035 -0.00019 -0.00003
H20 -0.00019 0.00029 -0.00005
H21 0.00046 -0.00028 -0.00093
H22 -0.00008 -0.00035 0.00002
H23 0.00018 0.00011 -0.00013
H24 0.00052 -0.00052 0.00019
H25 0.00048 0.00076 0.00024
H26 0.00014 0.00018 -0.00017
H27 -0.00102 0.00030 0.00006
H28 -0.04039 -0.02165 0.00882
H29 -0.00003 -0.00046 0.00087
H30 0.00819 0.00326 -0.00545
H31 -0.00032 -0.00017 0.00058
H32 0.00037 -0.00030 -0.00022
H33 -0.00097 0.00001 -0.00028
H34 -0.00036 0.00006 0.00065
H35 0.00392 0.00490 0.00527
H36 0.00117 0.00004 0.00033
Zn1 0.00014 -0.00077 0.00016
Zn2 -0.00006 0.00056 0.00000
Zn3 0.00034 0.00010 -0.00075
Zn4 -0.00053 0.00048 -0.00010
Zn5 -0.00006 -0.00036 0.00129
Zn6 -0.00008 -0.00075 0.00038
Zn7 0.00094 -0.00083 0.00057
Zn8 -0.00027 0.00029 -0.00027
Zn9 0.00045 0.00014 -0.00036
Zn10 0.01366 0.00944 -0.01185
Zn11 0.00032 -0.00056 -0.00021
Zn12 0.01021 0.00656 0.00329
Rb1 0.00103 -0.00027 -0.00010
Rb2 0.00021 -0.00020 -0.00006
Rb3 -0.00068 0.00035 -0.00016
Rb4 -0.00032 -0.00005 0.00001
Cs1 0.00035 -0.00054 -0.00013
Cs2 0.00095 0.00020 -0.00040
Cs3 -0.00029 0.00039 -0.00062
Cs4 0.00041 -0.00019 0.00066
Au1 0.00136 0.00098 -0.00205
Au2 -0.00061 -0.00073 0.00035
Au3 0.00160 -0.00027 -0.00108
Au4 -0.00006 -0.00157 0.00141

H28 moved by -0.01500 0.00003 0.00000
H1 -0.00018 -0.00003 -0.00004
H2 -0.00050 -0.00071 0.00025
H3 0.00020 -0.00014 -0.00005
H4 0.00045 0.00092 -0.00022
H5 0.00005 0.00017 0.00049
H6 0.00007 0.00001 -0.00001
H7 -0.00012 0.00027 0.00045
H8 0.00008 -0.00001 -0.00011
H9 -0.00010 0.00022 -0.00014
H10 0.00016 -0.00024 -0.00041
H11 0.00028 -0.00035 0.00004
H12 0.00026 -0.00019 0.00021
H13 -0.00014 -0.00067 0.00079
H14 0.00018 -0.00018 0.00006
H15 -0.00090 0.00000 -0.00012
H16 -0.00018 0.00064 0.00014
H17 -0.00039 0.00019 0.00024
H18 0.00071 -0.00020 0.00005
H19 -0.00029 -0.00035 0.00038
H20 -0.00029 -0.00010 0.00024
H21 -0.00008 -0.00022 -0.00011
H22 -0.00007 0.00033 -0.00042
H23 -0.00009 0.00026 -0.00056
H24 -0.00238 0.00155 0.00038
H25 0.00002 0.00054 0.00040
H26 0.00004 0.00027 -0.00022
H27 -0.00086 0.00029 -0.00003
H28 0.04092 0.02112 -0.01005
H29 0.00025 -0.00030 -0.00053
H30 -0.00523 -0.00331 0.00670
H31 -0.00033 -0.00016 0.00055
H32 0.00036 -0.00027 -0.00009
H33 -0.00092 0.00000 -0.00029
H34 -0.00019 0.00057 0.00037
H35 -0.00510 -0.00491 -0.00558
H36 0.00049 -0.00017 0.00023
Zn1 0.00020 -0.00070 0.00075
Zn2 0.00024 0.00092 -0.00009
Zn3 0.00084 0.00066 -0.00092
Zn4 -0.00053 0.00053 -0.00016
Zn5 -0.00006 -0.00038 0.00122
Zn6 -0.00008 -0.00077 0.00033
Zn7 0.00097 -0.00062 0.00062
Zn8 0.00005 0.00033 -0.00026
Zn9 0.00039 0.00009 -0.00037
Zn10 -0.01600 -0.00896 0.01136
Zn11 -0.00111 0.00052 0.00156
Zn12 -0.01025 -0.00762 -0.00359
Rb1 0.00101 -0.00026 -0.00020
Rb2 0.00023 -0.00016 -0.00022
Rb3 -0.00073 0.00034 -0.00041
Rb4 -0.00029 -0.00012 -0.00016
Cs1 0.00056 0.00032 0.00032
Cs2 -0.00070 0.00054 -0.00003
Cs3 -0.00026 -0.00031 -0.00023
Cs4 -0.00086 -0.00066 0.00055
Au1 0.00133 0.00100 -0.00196
Au2 -0.00074 -0.00076 0.00034
Au3 0.00181 0.00126 -0.00094
Au4 -0.00221 -0.00002 -0.00053

H28 moved by -0.00084 0.01498 -0.00003
H1 -0.00021 -0.00008 -0.00002
H2 -0.00052 -0.00071 0.00028
H3 0.00021 -0.00018 -0.00005
H4 0.00049 0.00093 -0.00029
H5 0.00007 0.00024 0.00048
H6 0.00004 0.00005 -0.00001
H7 0.00010 0.00070 -0.00034
H8 -0.00001 0.00069 -0.00008
H9 -0.00042 0.00001 -0.00020
H10 0.00016 -0.00026 -0.00041
H11 0.00028 -0.00033 0.00004
H12 0.00025 -0.00021 0.00019
H13 -0.00040 -0.00077 0.00149
H14 0.00015 -0.00012 -0.00009
H15 -0.00095 0.00039 -0.00020
H16 -0.00019 0.00063 0.00017
H17 -0.00040 0.00019 0.00024
H18 0.00072 -0.00019 0.00004
H19 -0.00027 -0.00027 -0.00013
H20 -0.00011 0.00019 -0.00001
H21 0.00038 0.00033 -0.00022
H22 -0.00028 -0.00016 -0.00002
H23 -0.00004 0.00033 -0.00005
H24 -0.00202 0.00060 0.00047
H25 0.00026 0.00067 0.00056
H26 0.00014 0.00032 -0.00023
H27 -0.00095 0.00021 0.00012
H28 -0.01929 -0.05040 -0.00601
H29 -0.00024 0.00654 0.00616
H30 0.00390 0.00028 -0.00340
H31 -0.00028 -0.00018 0.00050
H32 0.00030 -0.00019 -0.00007
H33 -0.00093 0.00010 -0.00019
H34 0.00048 0.00309 -0.00460
H35 -0.00025 0.00151 0.00312
H36 0.00062 0.00021 0.00059
Zn1 -0.00011 0.00071 0.00040
Zn2 -0.00044 0.00055 -0.00002
Zn3 0.00035 -0.00077 -0.00147
Zn4 -0.00052 0.00058 -0.00016
Zn5 -0.00006 -0.00039 0.00123
Zn6 -0.00008 -0.00078 0.00034
Zn7 0.00092 -0.00055 0.00042
Zn8 -0.00009 0.00014 -0.00034
Zn9 0.00037 0.00007 -0.00032
Zn10 0.00509 0.01317 -0.00590
Zn11 0.00207 0.00038 -0.00122
Zn12 0.00924 0.01982 0.00916
Rb1 0.00103 -0.00026 -0.00019
Rb2 0.00023 -0.00018 -0.00016
Rb3 -0.00069 0.00037 -0.00015
Rb4 -0.00029 -0.00007 -0.00025
Cs1 0.00015 -0.00072 0.00001
Cs2 0.00023 -0.00044 -0.00084
Cs3 -0.00043 0.00035 -0.00065
Cs4 -0.00131 0.00119 0.00070
Au1 0.00137 0.00099 -0.00195
Au2 -0.00067 -0.00072 0.00036
Au3 0.00294 0.00222 0.00056
Au4 -0.00006 0.00020 0.00261

H28 moved by 0.00084 -0.01498 0.00003
H1 -0.00015 -0.00001 -0.00004
H2 -0.00049 -0.00071 0.00023
H3 0.00018 -0.00010 -0.00005
H4 0.00041 0.00091 -0.00018
H5 0.00003 0.00015 0.00051
H6 0.00009 -0.00002 -0.00002
H7 -0.00023 0.00025 0.00096
H8 0.00020 -0.00042 0.00026
H9 -0.00020 0.00057 -0.00018
H10 0.00017 -0.00022 -0.00048
H11 0.00029 -0.00035 -0.00001
H12 0.00026 -0.00016 0.00019
H13 -0.00010 0.00035 -0.00075
H14 0.00016 -0.00016 0.00010
H15 -0.00086 -0.00033 -0.00018
H16 -0.00021 0.00066 0.00004
H17 -0.00037 0.00018 0.00021
H18 0.00070 -0.00022 0.00000
H19 -0.00037 -0.00027 0.00048
H20 -0.00036 0.00000 0.00021
H21 -0.00001 -0.00083 -0.00081
H22 0.00012 0.00014 -0.00038
H23 0.00013 0.00004 -0.00065
H24 0.00013 0.00047 0.00012
H25 0.00023 0.00063 0.00008
H26 0.00004 0.00012 -0.00015
H27 -0.00093 0.00039 -0.00008
H28 0.01910 0.04877 0.00393
H29 0.00044 -0.00708 -0.00569
H30 -0.00083 -0.00022 0.00458
H31 -0.00037 -0.00014 0.00064
H32 0.00044 -0.00038 -0.00024
H33 -0.00097 -0.00009 -0.00038
H34 -0.00104 -0.00254 0.00575
H35 -0.00103 -0.00163 -0.00350
H36 0.00102 -0.00035 -0.00003
Zn1 0.00046 -0.00221 0.00051
Zn2 0.00062 0.00092 -0.00006
Zn3 0.00083 0.00154 -0.00019
Zn4 -0.00054 0.00044 -0.00010
Zn5 -0.00006 -0.00035 0.00128
Zn6 -0.00008 -0.00074 0.00038
Zn7 0.00100 -0.00090 0.00076
Zn8 -0.00013 0.00048 -0.00019
Zn9 0.00048 0.00016 -0.00041
Zn10 -0.00765 -0.01232 0.00516
Zn11 -0.00285 -0.00035 0.00254
Zn12 -0.00839 -0.02020 -0.00846
Rb1 0.00101 -0.00026 -0.00012
Rb2 0.00020 -0.00018 -0.00012
Rb3 -0.00073 0.00031 -0.00043
Rb4 -0.00031 -0.00011 0.00010
Cs1 0.00076 0.00051 0.00018
Cs2 0.00002 0.00111 0.00041
Cs3 -0.00012 -0.00027 -0.00020
Cs4 0.00098 -0.00208 0.00053
Au1 0.00132 0.00099 -0.00206
Au2 -0.00067 -0.00077 0.00033
Au3 0.00046 -0.00127 -0.00261
Au4 -0.00220 -0.00182 -0.00171

H28 moved by -0.00199 -0.00056 0.01486
H1 -0.00017 0.00000 0.00005
H2 -0.00047 -0.00071 0.00018
H3 0.00024 -0.00018 -0.00011
H4 0.00043 0.00094 -0.00013
H5 0.00006 0.00019 0.00040
H6 0.00011 0.00000 0.00001
H7 -0.00025 -0.00027 0.00093
H8 0.00000 0.00030 0.00084
H9 0.00012 0.00000 -0.00007
H10 0.00015 -0.00023 0.00020
H11 0.00023 -0.00040 0.00063
H12 0.00037 -0.00025 0.00060
H13 0.00014 -0.00110 0.00512
H14 0.00002 -0.00014 0.00009
H15 -0.00071 -0.00007 -0.00011
H16 -0.00011 0.00053 0.00077
H17 -0.00051 0.00016 0.00062
H18 0.00080 -0.00015 0.00039
H19 -0.00042 -0.00049 0.00044
H20 -0.00020 -0.00002 0.00001
H21 0.00031 -0.00009 0.00019
H22 -0.00018 0.00001 -0.00015
H23 0.00027 0.00054 -0.00065
H24 -0.00212 0.00119 -0.00009
H25 0.00025 0.00078 0.00082
H26 0.00003 0.00017 0.00016
H27 -0.00055 0.00054 0.00087
H28 0.01631 0.00034 -0.08154
H29 0.00095 -0.00248 -0.00242
H30 0.00186 -0.00039 0.00127
H31 -0.00016 -0.00032 0.00120
H32 0.00029 -0.00022 0.00007
H33 -0.00081 -0.00002 0.00002
H34 -0.00075 0.00054 0.00085
H35 -0.00216 -0.00031 -0.00164
H36 0.00059 -0.00029 -0.00079
Zn1 -0.00032 0.00152 0.00021
Zn2 0.00050 0.00031 -0.00009
Zn3 0.00043 0.00064 -0.00155
Zn4 -0.00072 0.00074 -0.00071
Zn5 -0.00015 -0.00048 0.00078
Zn6 0.00014 -0.00076 -0.00017
Zn7 0.00023 -0.00061 0.00001
Zn8 0.00015 0.00017 -0.00068
Zn9 0.00025 0.00005 -0.00073
Zn10 -0.02395 -0.02144 0.04073
Zn11 0.00004 -0.00026 0.00415
Zn12 0.01089 0.02057 0.02630
Rb1 0.00102 -0.00031 -0.00072
Rb2 0.00014 -0.00019 -0.00110
Rb3 -0.00071 0.00039 -0.00104
Rb4 -0.00034 -0.00011 -0.00131
Cs1 0.00054 -0.00005 0.00118
Cs2 -0.00030 -0.00027 0.00026
Cs3 -0.00008 -0.00010 0.00019
Cs4 0.00019 -0.00018 0.00176
Au1 0.00134 0.00109 -0.00191
Au2 -0.00056 -0.00061 0.00040
Au3 0.00040 0.00237 0.00496
Au4 -0.00309 -0.00056 0.00006

H28 moved by 0.00199 0.00056 -0.01486
H1 -0.00019 -0.00009 -0.00011
H2 -0.00054 -0.00072 0.00033
H3 0.00015 -0.00010 0.00002
H4 0.00047 0.00090 -0.00034
H5 0.00004 0.00020 0.00060
H6 0.00002 0.00003 -0.00004
H7 0.00011 0.00121 -0.00033
H8 0.00020 -0.00003 -0.00068
H9 -0.00074 0.00057 -0.00032
H10 0.00018 -0.00024 -0.00108
H11 0.00034 -0.00028 -0.00060
H12 0.00013 -0.00013 -0.00023
H13 -0.00062 0.00064 -0.00429
H14 0.00030 -0.00014 -0.00008
H15 -0.00110 0.00012 -0.00028
H16 -0.00029 0.00076 -0.00057
H17 -0.00026 0.00020 -0.00018
H18 0.00062 -0.00026 -0.00035
H19 -0.00021 -0.00004 -0.00010
H20 -0.00028 0.00020 0.00019
H21 0.00005 -0.00041 -0.00123
H22 0.00003 -0.00003 -0.00026
H23 -0.00019 -0.00018 -0.00003
H24 0.00024 -0.00014 0.00069
H25 0.00024 0.00052 -0.00017
H26 0.00014 0.00027 -0.00055
H27 -0.00134 0.00004 -0.00085
H28 -0.01476 -0.00011 0.07865
H29 -0.00074 0.00172 0.00277
H30 0.00126 0.00041 -0.00009
H31 -0.00049 0.00000 -0.00007
H32 0.00044 -0.00035 -0.00038
H33 -0.00108 0.00004 -0.00059
H34 0.00019 0.00008 0.00020
H35 0.00085 0.00017 0.00124
H36 0.00105 0.00016 0.00135
Zn1 0.00066 -0.00298 0.00071
Zn2 -0.00032 0.00117 0.00002
Zn3 0.00074 0.00011 -0.00012
Zn4 -0.00034 0.00028 0.00045
Zn5 0.00003 -0.00026 0.00173
Zn6 -0.00030 -0.00076 0.00089
Zn7 0.00170 -0.00084 0.00118
Zn8 -0.00037 0.00045 0.00014
Zn9 0.00060 0.00019 0.00000
Zn10 0.01985 0.02052 -0.03975
Zn11 -0.00084 0.00025 -0.00278
Zn12 -0.01024 -0.02092 -0.02654
Rb1 0.00102 -0.00021 0.00042
Rb2 0.00030 -0.00017 0.00084
Rb3 -0.00071 0.00029 0.00048
Rb4 -0.00026 -0.00006 0.00116
Cs1 0.00038 -0.00017 -0.00098
Cs2 0.00055 0.00100 -0.00072
Cs3 -0.00047 0.00018 -0.00101
Cs4 -0.00053 -0.00071 -0.00057
Au1 0.00135 0.00089 -0.00210
Au2 -0.00079 -0.00089 0.00029
Au3 0.00297 -0.00133 -0.00681
Au4 0.00081 -0.00106 0.00083

H29 moved by 0.01500 -0.00003 0.00000
H1 -0.00019 -0.00005 -0.00003
H2 -0.00051 -0.00072 0.00027
H3 0.00020 -0.00014 -0.00004
H4 0.00045 0.00092 -0.00024
H5 0.00004 0.00021 0.00051
H6 0.00005 0.00002 -0.00001
H7 -0.00005 0.00039 0.00020
H8 0.00017 0.00009 0.00031
H9 -0.00031 0.00041 -0.00023
H10 0.00016 -0.00024 -0.00051
H11 0.00029 -0.00034 -0.00004
H12 0.00024 -0.00017 0.00015
H13 -0.00044 -0.00009 -0.00042
H14 0.00017 -0.00015 -0.00002
H15 -0.00087 0.00012 -0.00015
H16 -0.00023 0.00067 0.00002
H17 -0.00037 0.00018 0.00019
H18 0.00070 -0.00021 -0.00001
H19 -0.00036 -0.00041 0.00011
H20 0.00065 0.00045 -0.00008
H21 0.00026 0.00005 -0.00033
H22 -0.00047 -0.00012 -0.00027
H23 0.00017 0.00031 -0.00035
H24 -0.00091 0.00035 0.00013
H25 0.00031 0.00072 0.00024
H26 0.00018 0.00019 -0.00028
H27 -0.00093 0.00024 0.00004
H28 0.00001 -0.00067 0.00068
H29 -0.04300 0.02830 0.00696
H30 0.00184 -0.00009 0.00062
H31 -0.00033 -0.00015 0.00054
H32 0.00032 -0.00025 -0.00023
H33 -0.00096 0.00002 -0.00029
H34 -0.00041 -0.00014 0.00074
H35 0.00558 -0.00760 0.00357
H36 0.00801 0.00006 -0.00652
Zn1 0.00010 -0.00090 0.00024
Zn2 0.00005 0.00064 0.00004
Zn3 0.00133 0.00025 -0.00002
Zn4 -0.00052 0.00047 -0.00009
Zn5 -0.00005 -0.00035 0.00131
Zn6 -0.00010 -0.00075 0.00040
Zn7 0.00093 -0.00079 0.00066
Zn8 -0.00019 0.00031 -0.00020
Zn9 0.00041 0.00016 -0.00031
Zn10 -0.00049 0.00158 -0.00113
Zn11 0.01108 -0.00097 -0.00666
Zn12 0.01669 -0.01938 0.00455
Rb1 0.00103 -0.00026 -0.00011
Rb2 0.00024 -0.00019 0.00000
Rb3 -0.00069 0.00035 -0.00018
Rb4 -0.00031 -0.00006 0.00003
Cs1 -0.00015 -0.00007 -0.00062
Cs2 0.00061 -0.00019 -0.00004
Cs3 -0.00001 0.00003 -0.00088
Cs4 -0.00065 -0.00106 0.00020
Au1 0.00136 0.00097 -0.00204
Au2 -0.00061 -0.00075 0.00033
Au3 0.00209 0.00062 -0.00071
Au4 -0.00162 -0.00178 0.00000

H29 moved by -0.01500 0.00003 0.00000
H1 -0.00018 -0.00004 -0.00004
H2 -0.00050 -0.00070 0.00024
H3 0.00019 -0.00014 -0.00006
H4 0.00045 0.00092 -0.00022
H5 0.00005 0.00018 0.00049
H6 0.00008 0.00001 -0.00001
H7 -0.00008 0.00056 0.00040
H8 0.00003 0.00019 -0.00013
H9 -0.00032 0.00017 -0.00016
H10 0.00017 -0.00024 -0.00037
H11 0.00028 -0.00035 0.00006
H12 0.00027 -0.00020 0.00023
H13 -0.00005 -0.00033 0.00120
H14 0.00014 -0.00013 0.00004
H15 -0.00095 -0.00007 -0.00024
H16 -0.00017 0.00062 0.00018
H17 -0.00039 0.00018 0.00026
H18 0.00072 -0.00020 0.00006
H19 -0.00029 -0.00013 0.00025
H20 -0.00110 -0.00026 0.00027
H21 0.00012 -0.00056 -0.00070
H22 0.00031 0.00010 -0.00013
H23 -0.00008 0.00006 -0.00035
H24 -0.00101 0.00072 0.00047
H25 0.00018 0.00058 0.00040
H26 0.00000 0.00025 -0.00011
H27 -0.00095 0.00035 -0.00001
H28 0.00030 0.00005 -0.00097
H29 0.04341 -0.02820 -0.00764
H30 0.00126 0.00012 0.00056
H31 -0.00032 -0.00017 0.00059
H32 0.00041 -0.00032 -0.00009
H33 -0.00094 0.00000 -0.00028
H34 -0.00013 0.00074 0.00031
H35 -0.00672 0.00738 -0.00392
H36 -0.00652 -0.00018 0.00719
Zn1 0.00025 -0.00058 0.00066
Zn2 0.00013 0.00084 -0.00013
Zn3 -0.00015 0.00053 -0.00165
Zn4 -0.00054 0.00055 -0.00018
Zn5 -0.00007 -0.00039 0.00120
Zn6 -0.00006 -0.00077 0.00031
Zn7 0.00099 -0.00066 0.00053
Zn8 -0.00003 0.00031 -0.00033
Zn9 0.00044 0.00008 -0.00042
Zn10 -0.00180 -0.00069 -0.00009
Zn11 -0.01200 0.00100 0.00867
Zn12 -0.01668 0.01723 -0.00477
Rb1 0.00101 -0.00026 -0.00019
Rb2 0.00020 -0.00017 -0.00028
Rb3 -0.00072 0.00033 -0.00039
Rb4 -0.00029 -0.00011 -0.00019
Cs1 0.00106 -0.00014 0.00081
Cs2 -0.00036 0.00090 -0.00037
Cs3 -0.00054 0.00004 0.00004
Cs4 0.00027 0.00016 0.00103
Au1 0.00133 0.00100 -0.00197
Au2 -0.00074 -0.00074 0.00037
Au3 0.00131 0.00039 -0.00132
Au4 -0.00064 0.00017 0.00087

H29 moved by -0.00084 0.01498 -0.00003
H1 -0.00017 -0.00003 -0.00006
H2 -0.00051 -0.00071 0.00026
H3 0.00018 -0.00011 -0.00005
H4 0.00045 0.00091 -0.00023
H5 0.00003 0.00016 0.00052
H6 0.00006 0.00000 -0.00001
H7 0.00009 0.00104 0.00053
H8 0.00007 0.00041 0.00035
H9 -0.00038 0.00045 0.00005
H10 0.00018 -0.00023 -0.00052
H11 0.00029 -0.00033 -0.00008
H12 0.00024 -0.00016 0.00014
H13 -0.00008 0.00081 -0.00086
H14 0.00017 -0.00011 0.00008
H15 -0.00091 -0.00018 -0.00027
H16 -0.00022 0.00067 0.00002
H17 -0.00036 0.00019 0.00016
H18 0.00069 -0.00023 -0.00004
H19 -0.00034 -0.00016 0.00036
H20 0.00027 0.00001 -0.00009
H21 0.00039 -0.00038 -0.00062
H22 -0.00042 0.00038 -0.00023
H23 0.00003 0.00013 -0.00045
H24 -0.00110 0.00071 0.00041
H25 0.00016 0.00075 0.00030
H26 0.00007 0.00019 -0.00033
H27 -0.00102 0.00057 -0.00013
H28 0.00009 0.00639 -0.00205
H29 0.02936 -0.07297 0.02271
H30 0.00165 0.00072 0.00060
H31 -0.00039 -0.00013 0.00054
H32 0.00048 -0.00026 -0.00026
H33 -0.00098 -0.00006 -0.00041
H34 -0.00111 0.00313 0.00061
H35 -0.00117 0.00297 -0.00264
H36 -0.00098 -0.00083 0.00279
Zn1 0.00074 -0.00114 0.00008
Zn2 -0.00010 0.00048 -0.00052
Zn3 -0.00020 0.00153 -0.00050
Zn4 -0.00051 0.00047 -0.00006
Zn5 -0.00004 -0.00034 0.00134
Zn6 -0.00012 -0.00076 0.00043
Zn7 0.00107 -0.00077 0.00062
Zn8 -0.00023 0.00025 -0.00020
Zn9 0.00048 0.00017 -0.00026
Zn10 -0.00258 -0.00083 0.00020
Zn11 0.00139 0.00507 -0.00652
Zn12 -0.02416 0.04352 -0.01150
Rb1 0.00101 -0.00027 -0.00003
Rb2 0.00023 -0.00014 0.00002
Rb3 -0.00072 0.00034 -0.00029
Rb4 -0.00031 -0.00006 0.00028
Cs1 -0.00008 -0.00060 -0.00040
Cs2 -0.00027 0.00220 -0.00167
Cs3 -0.00019 0.00028 -0.00048
Cs4 -0.00001 0.00071 0.00042
Au1 0.00131 0.00097 -0.00207
Au2 -0.00065 -0.00075 0.00034
Au3 0.00113 0.00326 -0.00353
Au4 -0.00200 0.00271 0.00320

H29 moved by 0.00084 -0.01498 0.00003
H1 -0.00019 -0.00006 0.00000
H2 -0.00050 -0.00071 0.00025
H3 0.00021 -0.00017 -0.00005
H4 0.00045 0.00093 -0.00023
H5 0.00006 0.00022 0.00048
H6 0.00006 0.00004 -0.00002
H7 -0.00023 -0.00009 0.00008
H8 0.00012 -0.00014 -0.00017
H9 -0.00025 0.00013 -0.00043
H10 0.00015 -0.00025 -0.00037
H11 0.00028 -0.00035 0.00011
H12 0.00027 -0.00021 0.00024
H13 -0.00042 -0.00124 0.00168
H14 0.00015 -0.00017 -0.00007
H15 -0.00090 0.00023 -0.00012
H16 -0.00018 0.00062 0.00018
H17 -0.00041 0.00018 0.00028
H18 0.00073 -0.00019 0.00009
H19 -0.00030 -0.00039 0.00000
H20 -0.00073 0.00018 0.00028
H21 -0.00001 -0.00012 -0.00041
H22 0.00026 -0.00040 -0.00017
H23 0.00007 0.00023 -0.00024
H24 -0.00081 0.00036 0.00019
H25 0.00033 0.00055 0.00034
H26 0.00011 0.00025 -0.00006
H27 -0.00087 0.00003 0.00016
H28 0.00021 -0.00723 0.00178
H29 -0.03166 0.07562 -0.02353
H30 0.00143 -0.00069 0.00059
H31 -0.00026 -0.00019 0.00060
H32 0.00026 -0.00031 -0.00005
H33 -0.00091 0.00008 -0.00016
H34 0.00054 -0.00246 0.00047
H35 -0.00011 -0.00310 0.00227
H36 0.00264 0.00068 -0.00226
Zn1 -0.00040 -0.00033 0.00084
Zn2 0.00029 0.00100 0.00043
Zn3 0.00138 -0.00075 -0.00115
Zn4 -0.00055 0.00055 -0.00021
Zn5 -0.00008 -0.00040 0.00117
Zn6 -0.00004 -0.00076 0.00028
Zn7 0.00085 -0.00069 0.00057
Zn8 0.00001 0.00037 -0.00033
Zn9 0.00036 0.00006 -0.00047
Zn10 0.00032 0.00162 -0.00146
Zn11 -0.00200 -0.00508 0.00761
Zn12 0.02652 -0.04811 0.01245
Rb1 0.00103 -0.00026 -0.00028
Rb2 0.00021 -0.00022 -0.00029
Rb3 -0.00069 0.00034 -0.00029
Rb4 -0.00030 -0.00012 -0.00044
Cs1 0.00098 0.00039 0.00059
Cs2 0.00050 -0.00139 0.00116
Cs3 -0.00036 -0.00021 -0.00036
Cs4 -0.00031 -0.00160 0.00080
Au1 0.00138 0.00101 -0.00194
Au2 -0.00070 -0.00074 0.00036
Au3 0.00228 -0.00228 0.00153
Au4 -0.00027 -0.00427 -0.00229

H29 moved by -0.00199 -0.00056 0.01486
H1 -0.00019 -0.00003 0.00003
H2 -0.00047 -0.00069 0.00020
H3 0.00022 -0.00019 -0.00009
H4 0.00046 0.00093 -0.00019
H5 0.00007 0.00021 0.00040
H6 0.00012 0.00001 0.00001
H7 0.00011 0.00029 0.00108
H8 0.00031 0.00041 0.00041
H9 0.00011 -0.00014 0.00010
H10 0.00015 -0.00022 0.00015
H11 0.00024 -0.00041 0.00057
H12 0.00036 -0.00024 0.00056
H13 0.00001 -0.00161 0.00306
H14 -0.00001 -0.00009 0.00001
H15 -0.00073 0.00032 0.00002
H16 -0.00008 0.00053 0.00068
H17 -0.00049 0.00018 0.00058
H18 0.00080 -0.00015 0.00036
H19 -0.00032 0.00013 0.00030
H20 -0.00097 -0.00014 -0.00004
H21 0.00016 -0.00028 -0.00045
H22 0.00050 -0.00005 0.00021
H23 0.00000 -0.00024 -0.00027
H24 -0.00101 0.00064 0.00028
H25 0.00032 0.00057 0.00071
H26 0.00005 0.00015 0.00034
H27 -0.00070 0.00007 0.00050
H28 0.00086 0.00539 -0.00245
H29 0.01300 0.02157 -0.06318
H30 0.00140 0.00028 -0.00047
H31 -0.00017 -0.00030 0.00113
H32 0.00022 -0.00038 0.00015
H33 -0.00079 0.00003 0.00012
H34 -0.00055 0.00192 -0.00101
H35 -0.00257 0.00116 -0.00268
H36 -0.00033 -0.00044 0.00200
Zn1 -0.00025 0.00030 0.00106
Zn2 0.00021 0.00076 0.00008
Zn3 -0.00170 -0.00167 -0.00156
Zn4 -0.00070 0.00070 -0.00064
Zn5 -0.00013 -0.00048 0.00081
Zn6 0.00012 -0.00078 -0.00013
Zn7 0.00060 -0.00061 0.00024
Zn8 0.00021 0.00042 -0.00065
Zn9 0.00023 -0.00001 -0.00084
Zn10 -0.00142 -0.00021 0.00345
Zn11 -0.01691 0.00119 0.03444
Zn12 0.01031 -0.02263 0.01556
Rb1 0.00102 -0.00026 -0.00068
Rb2 0.00012 -0.00015 -0.00103
Rb3 -0.00071 0.00030 -0.00088
Rb4 -0.00035 -0.00019 -0.00115
Cs1 0.00061 -0.00021 0.00132
Cs2 0.00002 -0.00153 0.00212
Cs3 -0.00040 -0.00016 0.00040
Cs4 -0.00067 -0.00079 0.00133
Au1 0.00134 0.00110 -0.00186
Au2 -0.00073 -0.00066 0.00041
Au3 0.00032 -0.00411 0.00224
Au4 -0.00125 0.00054 0.00281

H29 moved by 0.00199 0.00056 -0.01486
H1 -0.00017 -0.00006 -0.00009
H2 -0.00054 -0.00073 0.00031
H3 0.00016 -0.00009 0.00000
H4 0.00044 0.00091 -0.00027
H5 0.00002 0.00018 0.00060
H6 0.00001 0.00002 -0.00004
H7 -0.00025 0.00065 -0.00048
H8 -0.00011 -0.00013 -0.00022
H9 -0.00073 0.00071 -0.00049
H10 0.00018 -0.00025 -0.00104
H11 0.00033 -0.00028 -0.00055
H12 0.00015 -0.00013 -0.00019
H13 -0.00050 0.00118 -0.00224
H14 0.00032 -0.00018 0.00000
H15 -0.00109 -0.00026 -0.00042
H16 -0.00032 0.00076 -0.00048
H17 -0.00028 0.00019 -0.00013
H18 0.00062 -0.00026 -0.00032
H19 -0.00032 -0.00068 0.00005
H20 0.00051 0.00034 0.00023
H21 0.00022 -0.00022 -0.00059
H22 -0.00067 0.00002 -0.00061
H23 0.00009 0.00062 -0.00043
H24 -0.00091 0.00044 0.00033
H25 0.00017 0.00074 -0.00006
H26 0.00013 0.00029 -0.00073
H27 -0.00119 0.00052 -0.00047
H28 -0.00058 -0.00602 0.00219
H29 -0.01093 -0.02278 0.06125
H30 0.00169 -0.00026 0.00166
H31 -0.00048 -0.00003 0.00000
H32 0.00051 -0.00019 -0.00046
H33 -0.00111 -0.00002 -0.00069
H34 0.00000 -0.00129 0.00205
H35 0.00126 -0.00121 0.00229
H36 0.00199 0.00031 -0.00144
Zn1 0.00059 -0.00176 -0.00014
Zn2 -0.00004 0.00071 -0.00016
Zn3 0.00286 0.00244 -0.00005
Zn4 -0.00036 0.00032 0.00038
Zn5 0.00001 -0.00025 0.00170
Zn6 -0.00028 -0.00074 0.00085
Zn7 0.00132 -0.00084 0.00094
Zn8 -0.00043 0.00020 0.00012
Zn9 0.00062 0.00025 0.00012
Zn10 -0.00087 0.00108 -0.00466
Zn11 0.01432 -0.00084 -0.03043
Zn12 -0.01022 0.02130 -0.01651
Rb1 0.00101 -0.00027 0.00037
Rb2 0.00031 -0.00021 0.00076
Rb3 -0.00070 0.00038 0.00032
Rb4 -0.00025 0.00002 0.00100
Cs1 0.00030 0.00000 -0.00113
Cs2 0.00021 0.00236 -0.00264
Cs3 -0.00016 0.00023 -0.00123
Cs4 0.00034 -0.00009 -0.00014
Au1 0.00135 0.00088 -0.00215
Au2 -0.00062 -0.00084 0.00028
Au3 0.00305 0.00502 -0.00417
Au4 -0.00103 -0.00214 -0.00192

H30 moved by 0.01500 -0.00003 0.00000
H1 -0.00014 0.00001 -0.00004
H2 -0.00049 -0.00071 0.00022
H3 0.00019 -0.00012 -0.00006
H4 0.00043 0.00092 -0.00017
H5 0.00001 0.00014 0.00048
H6 0.00010 -0.00001 0.00000
H7 -0.00026 0.00038 0.00073
H8 0.00012 0.00009 0.00050
H9 0.00009 0.00018 -0.00009
H10 0.00017 -0.00024 -0.00028
H11 0.00027 -0.00036 0.00015
H12 0.00030 -0.00020 0.00029
H13 -0.00045 0.00005 0.00039
H14 -0.00017 -0.00017 0.00013
H15 -0.00038 0.00028 -0.00052
H16 -0.00015 0.00060 0.00030
H17 -0.00042 0.00018 0.00030
H18 0.00074 -0.00019 0.00010
H19 -0.00030 -0.00027 0.00011
H20 -0.00021 0.00002 -0.00014
H21 0.00022 0.00004 0.00057
H22 -0.00015 -0.00009 0.00000
H23 0.00001 0.00017 -0.00026
H24 0.00029 0.00018 0.00031
H25 0.00017 0.00063 0.00061
H26 0.00010 0.00010 0.00009
H27 -0.00100 0.00028 0.00000
H28 0.00690 0.00244 0.00115
H29 0.00040 -0.00023 0.00008
H30 -0.14533 -0.01594 -0.03385
H31 -0.00032 -0.00020 0.00078
H32 0.00044 -0.00024 -0.00006
H33 -0.00098 0.00000 -0.00028
H34 0.00470 0.00001 0.00254
H35 0.00201 0.00120 0.00015
H36 0.00041 -0.00007 0.00006
Zn1 0.00006 -0.00067 -0.00018
Zn2 0.00048 0.00081 -0.00086
Zn3 -0.00042 0.00038 -0.00098
Zn4 -0.00061 0.00056 -0.00025
Zn5 -0.00010 -0.00040 0.00114
Zn6 -0.00001 -0.00076 0.00024
Zn7 0.00112 -0.00062 0.00035
Zn8 -0.00016 0.00027 -0.00052
Zn9 0.00052 0.00007 -0.00052
Zn10 0.12256 0.01411 0.02842
Zn11 0.00002 0.00019 0.00101
Zn12 0.00016 -0.00376 -0.00142
Rb1 0.00101 -0.00027 -0.00026
Rb2 0.00016 -0.00015 -0.00028
Rb3 -0.00071 0.00035 -0.00035
Rb4 -0.00033 -0.00010 -0.00032
Cs1 0.00218 0.00256 -0.00168
Cs2 0.00011 0.00088 0.00077
Cs3 -0.00064 0.00056 0.00055
Cs4 0.00102 -0.00165 0.00191
Au1 0.00130 0.00101 -0.00201
Au2 -0.00074 -0.00072 0.00042
Au3 0.00379 -0.00005 -0.00072
Au4 0.00192 -0.00144 0.00128

H30 moved by -0.01500 0.00003 0.00000
H1 -0.00022 -0.00010 -0.00002
H2 -0.00052 -0.00071 0.00029
H3 0.00020 -0.00016 -0.00004
H4 0.00047 0.00092 -0.00029
H5 0.00009 0.00025 0.00052
H6 0.00003 0.00004 -0.00002
H7 0.00012 0.00056 -0.00012
H8 0.00008 0.00019 -0.00033
H9 -0.00072 0.00040 -0.00029
H10 0.00016 -0.00024 -0.00060
H11 0.00030 -0.00032 -0.00012
H12 0.00021 -0.00017 0.00009
H13 -0.00004 -0.00049 0.00039
H14 0.00049 -0.00011 -0.00011
H15 -0.00145 -0.00023 0.00015
H16 -0.00026 0.00069 -0.00009
H17 -0.00035 0.00019 0.00015
H18 0.00068 -0.00022 -0.00005
H19 -0.00034 -0.00027 0.00025
H20 -0.00026 0.00017 0.00034
H21 0.00015 -0.00055 -0.00163
H22 -0.00001 0.00007 -0.00040
H23 0.00008 0.00020 -0.00044
H24 -0.00225 0.00090 0.00027
H25 0.00033 0.00068 0.00003
H26 0.00008 0.00034 -0.00047
H27 -0.00089 0.00031 0.00003
H28 -0.00652 -0.00306 -0.00145
H29 -0.00019 -0.00049 0.00028
H30 0.13964 0.01486 0.03212
H31 -0.00033 -0.00013 0.00036
H32 0.00029 -0.00034 -0.00026
H33 -0.00091 0.00001 -0.00029
H34 -0.00519 0.00055 -0.00146
H35 -0.00329 -0.00128 -0.00054
H36 0.00124 -0.00005 0.00050
Zn1 0.00029 -0.00080 0.00110
Zn2 -0.00031 0.00067 0.00079
Zn3 0.00160 0.00038 -0.00068
Zn4 -0.00046 0.00045 -0.00001
Zn5 -0.00002 -0.00033 0.00137
Zn6 -0.00015 -0.00076 0.00047
Zn7 0.00079 -0.00084 0.00083
Zn8 -0.00006 0.00035 -0.00001
Zn9 0.00033 0.00017 -0.00022
Zn10 -0.11615 -0.01204 -0.02671
Zn11 -0.00082 -0.00022 0.00033
Zn12 -0.00005 0.00249 0.00086
Rb1 0.00103 -0.00026 -0.00005
Rb2 0.00028 -0.00021 0.00000
Rb3 -0.00070 0.00034 -0.00023
Rb4 -0.00027 -0.00007 0.00016
Cs1 -0.00129 -0.00285 0.00194
Cs2 0.00015 -0.00015 -0.00120
Cs3 0.00008 -0.00049 -0.00140
Cs4 -0.00134 0.00072 -0.00064
Au1 0.00139 0.00096 -0.00200
Au2 -0.00061 -0.00077 0.00027
Au3 -0.00043 0.00102 -0.00129
Au4 -0.00419 -0.00016 -0.00040

H30 moved by -0.00084 0.01498 -0.00003
H1 -0.00022 -0.00011 0.00000
H2 -0.00051 -0.00070 0.00029
H3 0.00020 -0.00019 -0.00006
H4 0.00047 0.00092 -0.00028
H5 0.00008 0.00028 0.00048
H6 0.00005 0.00005 -0.00001
H7 -0.00002 0.00019 -0.00001
H8 0.00020 0.00031 -0.00029
H9 -0.00037 0.00027 -0.00018
H10 0.00016 -0.00026 -0.00051
H11 0.00029 -0.00032 -0.00006
H12 0.00024 -0.00021 0.00014
H13 -0.00086 -0.00052 0.00171
H14 0.00021 -0.00007 -0.00046
H15 -0.00082 0.00030 -0.00033
H16 -0.00020 0.00066 0.00006
H17 -0.00038 0.00019 0.00018
H18 0.00070 -0.00020 0.00000
H19 -0.00033 -0.00031 0.00019
H20 -0.00031 0.00012 -0.00013
H21 0.00028 -0.00013 -0.00029
H22 -0.00006 -0.00015 -0.00003
H23 0.00001 0.00022 -0.00033
H24 -0.00093 0.00041 0.00023
H25 0.00027 0.00055 0.00062
H26 0.00004 0.00054 -0.00046
H27 -0.00095 0.00020 0.00001
H28 0.00305 -0.00006 -0.00017
H29 -0.00001 0.00033 0.00047
H30 -0.00524 -0.02038 0.00811
H31 -0.00032 -0.00016 0.00033
H32 0.00027 -0.00024 -0.00008
H33 -0.00092 0.00006 -0.00028
H34 -0.00615 0.00268 -0.00174
H35 0.00006 0.00090 -0.00043
H36 0.00082 0.00061 0.00048
Zn1 0.00013 0.00028 0.00046
Zn2 0.00012 0.00070 0.00065
Zn3 0.00085 -0.00017 -0.00130
Zn4 -0.00048 0.00056 -0.00008
Zn5 -0.00004 -0.00036 0.00129
Zn6 -0.00012 -0.00079 0.00041
Zn7 0.00103 -0.00051 0.00049
Zn8 -0.00001 0.00004 -0.00032
Zn9 0.00036 0.00009 -0.00025
Zn10 0.00300 0.00729 0.00204
Zn11 -0.00022 -0.00097 0.00018
Zn12 0.00180 -0.00055 -0.00046
Rb1 0.00102 -0.00026 -0.00012
Rb2 0.00021 -0.00018 0.00002
Rb3 -0.00071 0.00035 -0.00020
Rb4 -0.00027 -0.00012 -0.00006
Cs1 0.00270 0.00290 -0.00226
Cs2 0.00075 -0.00019 -0.00161
Cs3 0.00004 -0.00014 -0.00145
Cs4 -0.00077 0.00432 -0.00283
Au1 0.00136 0.00099 -0.00192
Au2 -0.00071 -0.00076 0.00035
Au3 0.00457 0.00102 -0.00002
Au4 -0.00344 0.00070 -0.00020

H30 moved by 0.00084 -0.01498 0.00003
H1 -0.00015 0.00002 -0.00006
H2 -0.00050 -0.00072 0.00022
H3 0.00018 -0.00009 -0.00004
H4 0.00043 0.00092 -0.00018
H5 0.00002 0.00011 0.00051
H6 0.00007 -0.00002 -0.00001
H7 -0.00011 0.00075 0.00062
H8 0.00000 -0.00003 0.00047
H9 -0.00025 0.00031 -0.00021
H10 0.00017 -0.00022 -0.00038
H11 0.00028 -0.00037 0.00008
H12 0.00027 -0.00017 0.00024
H13 0.00037 0.00007 -0.00090
H14 0.00010 -0.00021 0.00048
H15 -0.00099 -0.00025 -0.00005
H16 -0.00021 0.00063 0.00014
H17 -0.00039 0.00017 0.00026
H18 0.00072 -0.00021 0.00005
H19 -0.00031 -0.00024 0.00017
H20 -0.00016 0.00007 0.00034
H21 0.00010 -0.00038 -0.00075
H22 -0.00010 0.00013 -0.00037
H23 0.00008 0.00015 -0.00037
H24 -0.00099 0.00067 0.00037
H25 0.00022 0.00075 0.00003
H26 0.00013 -0.00009 0.00007
H27 -0.00093 0.00039 0.00003
H28 -0.00278 -0.00063 -0.00014
H29 0.00023 -0.00106 -0.00011
H30 0.00954 0.02057 -0.00657
H31 -0.00033 -0.00016 0.00080
H32 0.00046 -0.00033 -0.00024
H33 -0.00097 -0.00005 -0.00029
H34 0.00563 -0.00208 0.00281
H35 -0.00135 -0.00102 0.00003
H36 0.00083 -0.00074 0.00008
Zn1 0.00020 -0.00174 0.00045
Zn2 0.00006 0.00079 -0.00073
Zn3 0.00033 0.00093 -0.00037
Zn4 -0.00058 0.00045 -0.00018
Zn5 -0.00008 -0.00038 0.00121
Zn6 -0.00004 -0.00073 0.00030
Zn7 0.00088 -0.00094 0.00069
Zn8 -0.00020 0.00058 -0.00022
Zn9 0.00049 0.00015 -0.00048
Zn10 -0.00632 -0.00667 -0.00350
Zn11 -0.00058 0.00095 0.00117
Zn12 -0.00175 -0.00072 -0.00008
Rb1 0.00101 -0.00027 -0.00019
Rb2 0.00022 -0.00018 -0.00030
Rb3 -0.00071 0.00034 -0.00037
Rb4 -0.00033 -0.00006 -0.00010
Cs1 -0.00187 -0.00317 0.00255
Cs2 -0.00051 0.00091 0.00118
Cs3 -0.00059 0.00022 0.00062
Cs4 0.00041 -0.00504 0.00388
Au1 0.00133 0.00099 -0.00209
Au2 -0.00064 -0.00073 0.00034
Au3 -0.00120 -0.00002 -0.00198
Au4 0.00116 -0.00229 0.00106

H30 moved by -0.00199 -0.00056 0.01486
H1 -0.00021 -0.00004 0.00005
H2 -0.00050 -0.00071 0.00022
H3 0.00024 -0.00016 -0.00009
H4 0.00045 0.00094 -0.00019
H5 0.00008 0.00023 0.00045
H6 0.00007 0.00000 0.00002
H7 -0.00011 0.00049 0.00041
H8 0.00005 0.00043 0.00038
H9 -0.00019 0.00035 0.00063
H10 0.00015 -0.00024 0.00001
H11 0.00025 -0.00038 0.00041
H12 0.00034 -0.00023 0.00042
H13 -0.00120 0.00020 0.00077
H14 0.00011 -0.00008 0.00021
H15 -0.00122 -0.00010 -0.00001
H16 -0.00009 0.00055 0.00061
H17 -0.00045 0.00018 0.00046
H18 0.00077 -0.00017 0.00023
H19 -0.00030 -0.00027 0.00012
H20 -0.00028 -0.00002 -0.00007
H21 0.00063 -0.00020 0.00007
H22 -0.00009 -0.00007 -0.00009
H23 0.00007 0.00022 -0.00033
H24 -0.00102 0.00048 0.00019
H25 0.00036 0.00073 0.00120
H26 0.00011 0.00008 0.00028
H27 -0.00094 0.00027 0.00025
H28 -0.00690 -0.00501 -0.00060
H29 0.00010 -0.00040 -0.00088
H30 -0.01103 0.00829 -0.02006
H31 -0.00025 -0.00027 0.00101
H32 0.00035 -0.00023 0.00006
H33 -0.00094 0.00003 -0.00014
H34 -0.00020 0.00213 -0.00103
H35 -0.00104 -0.00029 -0.00204
H36 0.00069 -0.00055 -0.00075
Zn1 0.00092 -0.00016 -0.00094
Zn2 -0.00020 0.00047 -0.00033
Zn3 0.00011 0.00011 -0.00086
Zn4 -0.00065 0.00070 -0.00048
Zn5 -0.00012 -0.00045 0.00094
Zn6 0.00007 -0.00077 0.00002
Zn7 0.00104 -0.00045 0.00004
Zn8 -0.00021 0.00009 -0.00076
Zn9 0.00048 0.00002 -0.00067
Zn10 0.01415 0.00326 0.01056
Zn11 -0.00127 0.00019 0.00194
Zn12 0.00040 0.00021 0.00401
Rb1 0.00101 -0.00028 -0.00045
Rb2 0.00022 -0.00013 -0.00082
Rb3 -0.00071 0.00036 -0.00054
Rb4 -0.00037 -0.00010 -0.00074
Cs1 -0.00230 -0.00349 0.00351
Cs2 0.00108 -0.00065 -0.00068
Cs3 -0.00018 -0.00071 -0.00101
Cs4 -0.00012 -0.00356 0.00441
Au1 0.00126 0.00105 -0.00194
Au2 -0.00075 -0.00068 0.00048
Au3 0.00686 0.00070 -0.00040
Au4 0.00145 -0.00186 0.00254

H30 moved by 0.00199 0.00056 -0.01486
H1 -0.00016 -0.00005 -0.00011
H2 -0.00052 -0.00071 0.00029
H3 0.00015 -0.00012 -0.00001
H4 0.00045 0.00090 -0.00027
H5 0.00002 0.00016 0.00055
H6 0.00006 0.00003 -0.00004
H7 -0.00002 0.00045 0.00019
H8 0.00015 -0.00015 -0.00021
H9 -0.00043 0.00023 -0.00101
H10 0.00018 -0.00024 -0.00089
H11 0.00033 -0.00030 -0.00038
H12 0.00017 -0.00014 -0.00004
H13 0.00071 -0.00065 0.00003
H14 0.00021 -0.00020 -0.00020
H15 -0.00060 0.00016 -0.00037
H16 -0.00031 0.00075 -0.00040
H17 -0.00032 0.00019 -0.00002
H18 0.00065 -0.00024 -0.00018
H19 -0.00034 -0.00027 0.00023
H20 -0.00020 0.00021 0.00027
H21 -0.00025 -0.00030 -0.00111
H22 -0.00007 0.00005 -0.00031
H23 0.00002 0.00015 -0.00037
H24 -0.00090 0.00060 0.00041
H25 0.00013 0.00057 -0.00056
H26 0.00007 0.00036 -0.00066
H27 -0.00094 0.00032 -0.00021
H28 0.00718 0.00434 0.00033
H29 0.00012 -0.00032 0.00124
H30 0.01518 -0.00823 0.02180
H31 -0.00040 -0.00005 0.00013
H32 0.00038 -0.00034 -0.00037
H33 -0.00095 -0.00001 -0.00043
H34 -0.00038 -0.00151 0.00205
H35 -0.00025 0.00017 0.00165
H36 0.00096 0.00042 0.00130
Zn1 -0.00058 -0.00131 0.00184
Zn2 0.00038 0.00101 0.00025
Zn3 0.00107 0.00065 -0.00080
Zn4 -0.00041 0.00032 0.00021
Zn5 0.00000 -0.00029 0.00157
Zn6 -0.00023 -0.00075 0.00070
Zn7 0.00088 -0.00100 0.00115
Zn8 -0.00001 0.00053 0.00023
Zn9 0.00037 0.00022 -0.00006
Zn10 -0.01727 -0.00248 -0.01229
Zn11 0.00047 -0.00022 -0.00059
Zn12 -0.00035 -0.00149 -0.00455
Rb1 0.00103 -0.00025 0.00014
Rb2 0.00021 -0.00022 0.00054
Rb3 -0.00071 0.00033 -0.00003
Rb4 -0.00023 -0.00008 0.00058
Cs1 0.00312 0.00316 -0.00325
Cs2 -0.00084 0.00138 0.00024
Cs3 -0.00038 0.00079 0.00019
Cs4 -0.00024 0.00282 -0.00327
Au1 0.00143 0.00093 -0.00206
Au2 -0.00060 -0.00082 0.00021
Au3 -0.00348 0.00031 -0.00159
Au4 -0.00373 0.00026 -0.00165

H31 moved by 0.01500 -0.00003 0.00000
H1 -0.00024 -0.00008 0.00017
H2 -0.00054 -0.00078 0.00026
H3 0.00024 -0.00022 -0.00011
H4 0.00049 0.00102 -0.00025
H5 0.00005 0.00020 0.00038
H6 0.00001 0.00008 0.00007
H7 -0.00008 0.00047 0.00035
H8 0.00007 0.00011 0.00018
H9 -0.00027 0.00030 -0.00009
H10 0.00004 -0.00028 0.00060
H11 -0.00001 -0.00042 0.00076
H12 -0.00028 -0.00076 -0.00102
H13 -0.00023 -0.00025 0.00055
H14 0.00013 -0.00017 0.00007
H15 -0.00087 0.00003 -0.00011
H16 0.00029 0.00073 0.00060
H17 -0.00098 -0.00040 0.00161
H18 0.00065 0.00005 -0.00034
H19 -0.00035 -0.00016 0.00020
H20 -0.00024 0.00010 0.00009
H21 0.00021 -0.00026 -0.00052
H22 -0.00006 -0.00003 -0.00021
H23 0.00006 0.00001 -0.00047
H24 -0.00099 0.00052 0.00035
H25 0.00003 0.00084 -0.00010
H26 -0.00001 -0.00056 -0.00076
H27 0.00394 -0.00566 -0.00025
H28 0.00015 -0.00029 0.00003
H29 0.00011 -0.00042 0.00033
H30 0.00155 0.00002 0.00066
H31 -0.01659 0.01179 -0.00137
H32 0.00064 -0.00062 0.00000
H33 -0.00025 0.00152 -0.00069
H34 -0.00028 0.00029 0.00070
H35 -0.00070 -0.00006 -0.00010
H36 0.00082 -0.00008 0.00032
Zn1 0.00006 -0.00073 0.00037
Zn2 0.00019 0.00077 -0.00011
Zn3 0.00054 0.00036 -0.00094
Zn4 -0.00342 0.00098 0.00208
Zn5 -0.00095 -0.00100 0.00213
Zn6 -0.00082 0.00069 -0.00218
Zn7 0.01028 -0.00872 0.00259
Zn8 -0.00047 0.00124 -0.00055
Zn9 0.00230 0.00019 -0.00037
Zn10 -0.00114 0.00046 -0.00072
Zn11 -0.00036 -0.00004 0.00058
Zn12 0.00002 -0.00066 -0.00037
Rb1 0.00101 -0.00014 0.00044
Rb2 0.00009 -0.00007 -0.00014
Rb3 -0.00184 0.00011 0.00042
Rb4 -0.00024 -0.00015 0.00000
Cs1 0.00046 -0.00010 0.00000
Cs2 0.00025 0.00048 -0.00073
Cs3 -0.00027 0.00003 -0.00058
Cs4 -0.00052 -0.00066 0.00019
Au1 0.00920 0.00060 -0.00367
Au2 -0.00145 0.00004 0.00021
Au3 0.00169 0.00052 -0.00097
Au4 -0.00113 -0.00078 0.00042

H31 moved by -0.01500 0.00003 0.00000
H1 -0.00012 -0.00001 -0.00024
H2 -0.00048 -0.00064 0.00025
H3 0.00015 -0.00006 0.00002
H4 0.00041 0.00081 -0.00021
H5 0.00004 0.00018 0.00062
H6 0.00011 -0.00005 -0.00010
H7 -0.00006 0.00047 0.00027
H8 0.00013 0.00016 0.00000
H9 -0.00035 0.00028 -0.00029
H10 0.00029 -0.00019 -0.00144
H11 0.00058 -0.00028 -0.00071
H12 0.00079 0.00040 0.00141
H13 -0.00026 -0.00019 0.00026
H14 0.00019 -0.00011 -0.00006
H15 -0.00094 0.00003 -0.00027
H16 -0.00069 0.00056 -0.00038
H17 0.00022 0.00077 -0.00118
H18 0.00078 -0.00047 0.00039
H19 -0.00029 -0.00038 0.00016
H20 -0.00024 0.00008 0.00011
H21 0.00017 -0.00025 -0.00052
H22 -0.00009 0.00001 -0.00019
H23 0.00003 0.00037 -0.00023
H24 -0.00093 0.00056 0.00025
H25 0.00047 0.00048 0.00073
H26 0.00020 0.00100 0.00037
H27 -0.00573 0.00616 0.00030
H28 0.00014 -0.00038 -0.00031
H29 0.00011 -0.00030 0.00003
H30 0.00154 0.00000 0.00052
H31 0.01584 -0.01176 0.00162
H32 0.00010 0.00005 -0.00031
H33 -0.00164 -0.00151 0.00012
H34 -0.00027 0.00033 0.00036
H35 -0.00059 -0.00005 -0.00029
H36 0.00082 -0.00005 0.00024
Zn1 0.00028 -0.00074 0.00053
Zn2 0.00000 0.00071 0.00002
Zn3 0.00063 0.00040 -0.00073
Zn4 0.00234 -0.00001 -0.00233
Zn5 0.00082 0.00028 0.00040
Zn6 0.00073 -0.00219 0.00291
Zn7 -0.00841 0.00699 -0.00145
Zn8 0.00024 -0.00061 0.00002
Zn9 -0.00145 0.00006 -0.00037
Zn10 -0.00114 0.00042 -0.00048
Zn11 -0.00043 0.00001 0.00077
Zn12 0.00002 -0.00064 -0.00017
Rb1 0.00103 -0.00039 -0.00074
Rb2 0.00035 -0.00029 -0.00015
Rb3 0.00042 0.00057 -0.00097
Rb4 -0.00037 -0.00002 -0.00017
Cs1 0.00046 -0.00011 0.00020
Cs2 0.00000 0.00025 0.00030
Cs3 -0.00028 0.00004 -0.00026
Cs4 0.00019 -0.00023 0.00099
Au1 -0.00651 0.00132 0.00050
Au2 0.00011 -0.00151 0.00049
Au3 0.00169 0.00047 -0.00103
Au4 -0.00114 -0.00081 0.00046

H31 moved by -0.00084 0.01498 -0.00003
H1 -0.00010 -0.00004 -0.00016
H2 -0.00050 -0.00069 0.00025
H3 0.00015 -0.00012 -0.00003
H4 0.00041 0.00089 -0.00026
H5 0.00001 0.00020 0.00057
H6 0.00012 -0.00001 -0.00008
H7 -0.00008 0.00044 0.00017
H8 0.00012 0.00016 -0.00003
H9 -0.00035 0.00029 -0.00030
H10 0.00046 -0.00093 -0.00141
H11 0.00033 0.00071 -0.00142
H12 0.00048 -0.00061 0.00050
H13 -0.00026 -0.00018 0.00025
H14 0.00018 -0.00013 -0.00007
H15 -0.00094 0.00002 -0.00029
H16 -0.00015 0.00188 0.00013
H17 -0.00018 0.00026 -0.00004
H18 0.00065 0.00056 0.00036
H19 -0.00031 -0.00025 0.00022
H20 -0.00024 0.00007 0.00010
H21 0.00020 -0.00024 -0.00054
H22 -0.00010 -0.00001 -0.00015
H23 0.00010 0.00020 -0.00037
H24 -0.00101 0.00053 0.00035
H25 0.00020 0.00369 0.00055
H26 -0.00028 0.00276 0.00144
H27 -0.00114 0.00281 0.00184
H28 0.00014 -0.00036 -0.00031
H29 0.00012 -0.00032 0.00004
H30 0.00151 0.00001 0.00047
H31 0.01166 -0.03300 -0.01030
H32 0.00037 -0.00026 -0.00013
H33 -0.00102 0.00000 -0.00060
H34 -0.00027 0.00034 0.00034
H35 -0.00063 -0.00006 -0.00028
H36 0.00080 -0.00007 0.00016
Zn1 0.00025 -0.00076 0.00056
Zn2 0.00003 0.00074 0.00007
Zn3 0.00062 0.00040 -0.00072
Zn4 0.00023 0.00383 -0.00006
Zn5 0.00036 -0.00072 -0.00154
Zn6 -0.00141 -0.00098 0.00032
Zn7 -0.01011 0.02122 -0.00485
Zn8 -0.00128 0.00016 -0.00047
Zn9 0.00187 0.00062 0.00105
Zn10 -0.00109 0.00040 -0.00047
Zn11 -0.00038 0.00001 0.00078
Zn12 -0.00001 -0.00065 -0.00016
Rb1 0.00100 -0.00022 -0.00047
Rb2 0.00023 -0.00020 -0.00003
Rb3 -0.00051 0.00030 -0.00055
Rb4 -0.00005 -0.00017 0.00020
Cs1 0.00045 -0.00011 0.00023
Cs2 0.00022 0.00021 0.00016
Cs3 -0.00028 0.00004 -0.00027
Cs4 -0.00030 -0.00048 0.00286
Au1 0.00153 -0.00217 0.00960
Au2 -0.00236 0.00035 0.00340
Au3 0.00169 0.00045 -0.00102
Au4 -0.00116 -0.00083 0.00044

H31 moved by 0.00084 -0.01498 0.00003
H1 -0.00027 -0.00005 0.00010
H2 -0.00052 -0.00074 0.00026
H3 0.00024 -0.00017 -0.00007
H4 0.00049 0.00095 -0.00020
H5 0.00009 0.00019 0.00043
H6 0.00001 0.00004 0.00006
H7 -0.00006 0.00050 0.00045
H8 0.00008 0.00011 0.00021
H9 -0.00027 0.00028 -0.00008
H10 -0.00013 0.00045 0.00057
H11 0.00024 -0.00140 0.00146
H12 0.00004 0.00024 -0.00012
H13 -0.00023 -0.00026 0.00056
H14 0.00013 -0.00016 0.00008
H15 -0.00087 0.00003 -0.00009
H16 -0.00026 -0.00058 0.00005
H17 -0.00059 0.00011 0.00049
H18 0.00078 -0.00097 -0.00032
H19 -0.00033 -0.00029 0.00014
H20 -0.00024 0.00012 0.00010
H21 0.00018 -0.00026 -0.00050
H22 -0.00005 -0.00001 -0.00025
H23 -0.00001 0.00016 -0.00032
H24 -0.00090 0.00054 0.00025
H25 0.00030 -0.00250 0.00011
H26 0.00044 -0.00226 -0.00180
H27 -0.00072 -0.00228 -0.00181
H28 0.00015 -0.00031 0.00003
H29 0.00010 -0.00039 0.00032
H30 0.00158 0.00002 0.00071
H31 -0.01358 0.03505 0.01068
H32 0.00036 -0.00031 -0.00019
H33 -0.00086 0.00004 0.00001
H34 -0.00028 0.00028 0.00072
H35 -0.00065 -0.00004 -0.00011
H36 0.00085 -0.00006 0.00039
Zn1 0.00008 -0.00070 0.00034
Zn2 0.00016 0.00074 -0.00015
Zn3 0.00055 0.00036 -0.00095
Zn4 -0.00131 -0.00284 -0.00019
Zn5 -0.00050 -0.00003 0.00405
Zn6 0.00129 -0.00053 0.00038
Zn7 0.01319 -0.02481 0.00600
Zn8 0.00108 0.00043 -0.00001
Zn9 -0.00100 -0.00045 -0.00165
Zn10 -0.00119 0.00047 -0.00074
Zn11 -0.00041 -0.00004 0.00058
Zn12 0.00005 -0.00066 -0.00039
Rb1 0.00104 -0.00031 0.00017
Rb2 0.00020 -0.00016 -0.00026
Rb3 -0.00091 0.00038 -0.00001
Rb4 -0.00055 -0.00001 -0.00037
Cs1 0.00046 -0.00010 -0.00003
Cs2 0.00003 0.00052 -0.00059
Cs3 -0.00027 0.00003 -0.00058
Cs4 -0.00002 -0.00044 -0.00169
Au1 0.00118 0.00419 -0.01297
Au2 0.00103 -0.00191 -0.00272
Au3 0.00170 0.00053 -0.00098
Au4 -0.00111 -0.00077 0.00045

H31 moved by -0.00199 -0.00056 0.01486
H1 -0.00037 -0.00008 0.00027
H2 -0.00057 -0.00083 0.00015
H3 0.00041 -0.00022 -0.00012
H4 0.00052 0.00107 -0.00014
H5 0.00018 0.00024 0.00032
H6 -0.00007 0.00005 0.00007
H7 -0.00004 0.00060 0.00105
H8 0.00002 0.00007 0.00065
H9 -0.00017 0.00029 0.00035
H10 0.00026 0.00089 0.00418
H11 -0.00031 -0.00170 0.00266
H12 0.00069 0.00128 0.00073
H13 -0.00017 -0.00038 0.00110
H14 0.00007 -0.00016 0.00036
H15 -0.00077 0.00007 0.00023
H16 0.00029 0.00066 0.00058
H17 -0.00044 -0.00017 0.00024
H18 0.00097 -0.00112 -0.00072
H19 -0.00030 -0.00037 0.00030
H20 -0.00028 0.00012 0.00018
H21 0.00020 -0.00034 -0.00057
H22 0.00000 0.00005 -0.00030
H23 -0.00001 0.00026 -0.00045
H24 -0.00092 0.00059 0.00026
H25 0.00010 -0.00490 0.00076
H26 0.00019 0.00024 -0.00161
H27 -0.00009 -0.00078 -0.00154
H28 0.00017 -0.00041 0.00048
H29 0.00008 -0.00038 0.00073
H30 0.00175 -0.00021 0.00104
H31 0.00039 -0.01149 -0.12579
H32 0.00020 -0.00052 -0.00072
H33 -0.00140 -0.00089 -0.00080
H34 -0.00022 0.00013 0.00121
H35 -0.00100 -0.00006 0.00028
H36 0.00109 0.00025 0.00107
Zn1 -0.00014 -0.00051 -0.00017
Zn2 0.00028 0.00064 -0.00057
Zn3 0.00054 0.00027 -0.00135
Zn4 -0.00189 -0.00396 0.00264
Zn5 0.00001 0.00253 0.00475
Zn6 0.00410 0.00094 0.00253
Zn7 -0.00643 0.01603 0.00779
Zn8 0.00052 0.00127 0.00219
Zn9 -0.00008 0.00178 0.00031
Zn10 -0.00151 0.00074 -0.00120
Zn11 -0.00072 -0.00016 0.00017
Zn12 0.00043 -0.00061 -0.00071
Rb1 0.00082 -0.00018 0.00101
Rb2 0.00013 -0.00016 -0.00079
Rb3 -0.00075 0.00013 0.00134
Rb4 -0.00083 0.00021 -0.00105
Cs1 0.00050 -0.00013 -0.00044
Cs2 0.00000 0.00026 -0.00026
Cs3 -0.00023 0.00007 -0.00118
Cs4 -0.00031 0.00107 0.00845
Au1 0.00505 -0.00387 0.08945
Au2 -0.00067 0.00181 0.00087
Au3 0.00168 0.00061 -0.00093
Au4 -0.00097 -0.00062 0.00065

H31 moved by 0.00199 0.00056 -0.01486
H1 0.00001 -0.00001 -0.00034
H2 -0.00044 -0.00059 0.00036
H3 -0.00003 -0.00006 0.00002
H4 0.00037 0.00077 -0.00032
H5 -0.00008 0.00014 0.00068
H6 0.00020 -0.00002 -0.00010
H7 -0.00010 0.00034 -0.00043
H8 0.00017 0.00021 -0.00047
H9 -0.00045 0.00028 -0.00073
H10 0.00008 -0.00138 -0.00507
H11 0.00089 0.00103 -0.00265
H12 -0.00018 -0.00165 -0.00034
H13 -0.00032 -0.00006 -0.00028
H14 0.00025 -0.00012 -0.00034
H15 -0.00104 -0.00001 -0.00061
H16 -0.00070 0.00064 -0.00038
H17 -0.00034 0.00053 0.00023
H18 0.00046 0.00071 0.00078
H19 -0.00034 -0.00018 0.00006
H20 -0.00019 0.00007 0.00002
H21 0.00018 -0.00017 -0.00047
H22 -0.00015 -0.00007 -0.00010
H23 0.00010 0.00011 -0.00024
H24 -0.00100 0.00048 0.00034
H25 0.00038 0.00614 -0.00013
H26 -0.00002 0.00018 0.00120
H27 -0.00180 0.00139 0.00156
H28 0.00013 -0.00027 -0.00076
H29 0.00013 -0.00034 -0.00037
H30 0.00134 0.00023 0.00014
H31 0.00008 0.01058 0.13490
H32 0.00053 -0.00006 0.00039
H33 -0.00050 0.00091 0.00022
H34 -0.00032 0.00049 -0.00016
H35 -0.00029 -0.00004 -0.00066
H36 0.00056 -0.00037 -0.00051
Zn1 0.00048 -0.00095 0.00106
Zn2 -0.00010 0.00084 0.00048
Zn3 0.00063 0.00048 -0.00033
Zn4 0.00077 0.00491 -0.00306
Zn5 -0.00015 -0.00323 -0.00229
Zn6 -0.00424 -0.00239 -0.00203
Zn7 0.00823 -0.01729 -0.00638
Zn8 -0.00075 -0.00064 -0.00268
Zn9 0.00093 -0.00154 -0.00100
Zn10 -0.00077 0.00014 0.00000
Zn11 -0.00007 0.00013 0.00118
Zn12 -0.00038 -0.00069 0.00016
Rb1 0.00122 -0.00035 -0.00132
Rb2 0.00030 -0.00020 0.00049
Rb3 -0.00066 0.00056 -0.00190
Rb4 0.00024 -0.00039 0.00087
Cs1 0.00042 -0.00008 0.00064
Cs2 0.00025 0.00046 -0.00015
Cs3 -0.00032 0.00001 0.00033
Cs4 -0.00002 -0.00186 -0.00678
Au1 -0.00328 0.00619 -0.10172
Au2 -0.00070 -0.00334 -0.00018
Au3 0.00170 0.00038 -0.00107
Au4 -0.00129 -0.00097 0.00024

H32 moved by 0.01500 -0.00003 0.00000
H1 -0.00018 -0.00005 -0.00005
H2 -0.00047 -0.00065 0.00029
H3 0.00018 -0.00014 -0.00004
H4 0.00041 0.00088 -0.00020
H5 0.00004 0.00020 0.00052
H6 0.00006 0.00002 -0.00002
H7 -0.00007 0.00045 0.00017
H8 0.00011 0.00016 -0.00002
H9 -0.00034 0.00029 -0.00027
H10 0.00012 -0.00027 -0.00058
H11 0.00026 -0.00035 -0.00015
H12 -0.00009 -0.00021 0.00015
H13 -0.00025 -0.00020 0.00029
H14 0.00019 -0.00013 -0.00006
H15 -0.00093 0.00002 -0.00025
H16 -0.00072 0.00079 0.00005
H17 -0.00034 0.00019 0.00016
H18 0.00049 -0.00011 0.00010
H19 -0.00001 -0.00061 0.00033
H20 -0.00019 0.00005 0.00003
H21 0.00016 -0.00023 -0.00056
H22 0.00002 0.00003 -0.00010
H23 0.00000 0.00046 -0.00049
H24 -0.00070 0.00053 0.00026
H25 0.00512 0.00134 -0.00080
H26 0.00625 -0.00003 -0.00164
H27 0.00227 0.00099 -0.00016
H28 0.00015 -0.00041 -0.00022
H29 0.00007 -0.00025 0.00003
H30 0.00162 -0.00008 0.00059
H31 -0.00006 -0.00015 0.00044
H32 -0.17697 -0.00211 0.00946
H33 0.00309 -0.00044 -0.00049
H34 -0.00028 0.00033 0.00021
H35 -0.00070 -0.00004 -0.00020
H36 0.00085 -0.00002 0.00024
Zn1 0.00024 -0.00072 0.00055
Zn2 0.00003 0.00072 0.00006
Zn3 0.00061 0.00038 -0.00076
Zn4 -0.00031 0.00015 0.00013
Zn5 0.00049 -0.00009 0.00155
Zn6 -0.00021 -0.00075 0.00051
Zn7 0.00108 -0.00265 0.00177
Zn8 0.14837 0.00152 -0.00434
Zn9 0.00021 0.00141 0.00167
Zn10 -0.00118 0.00054 -0.00050
Zn11 -0.00044 -0.00006 0.00080
Zn12 0.00011 -0.00074 -0.00016
Rb1 0.00225 -0.00042 0.00172
Rb2 0.00021 -0.00017 0.00009
Rb3 -0.00082 0.00010 -0.00071
Rb4 -0.00026 -0.00011 0.00009
Cs1 0.00045 -0.00011 0.00015
Cs2 0.00584 0.00119 -0.00558
Cs3 -0.00028 0.00004 -0.00035
Cs4 -0.00024 -0.00056 0.00015
Au1 0.00171 0.00096 -0.00204
Au2 0.00246 -0.00050 -0.00130
Au3 0.00167 0.00047 -0.00103
Au4 -0.00114 -0.00082 0.00052

H32 moved by -0.01500 0.00003 0.00000
H1 -0.00019 -0.00004 -0.00001
H2 -0.00055 -0.00077 0.00022
H3 0.00021 -0.00014 -0.00006
H4 0.00049 0.00096 -0.00027
H5 0.00005 0.00019 0.00048
H6 0.00007 0.00001 0.00000
H7 -0.00006 0.00049 0.00045
H8 0.00009 0.00011 0.00020
H9 -0.00028 0.00029 -0.00011
H10 0.00021 -0.00021 -0.00030
H11 0.00031 -0.00034 0.00018
H12 0.00060 -0.00016 0.00022
H13 -0.00024 -0.00024 0.00052
H14 0.00013 -0.00015 0.00007
H15 -0.00088 0.00004 -0.00013
H16 0.00034 0.00049 0.00018
H17 -0.00043 0.00018 0.00029
H18 0.00093 -0.00031 -0.00005
H19 -0.00063 0.00007 0.00003
H20 -0.00029 0.00014 0.00017
H21 0.00022 -0.00027 -0.00048
H22 -0.00018 -0.00006 -0.00030
H23 0.00009 -0.00010 -0.00020
H24 -0.00122 0.00055 0.00034
H25 -0.00458 -0.00003 0.00146
H26 -0.00602 0.00044 0.00126
H27 -0.00416 -0.00039 0.00020
H28 0.00015 -0.00026 -0.00007
H29 0.00015 -0.00047 0.00033
H30 0.00147 0.00010 0.00059
H31 -0.00060 -0.00018 0.00070
H32 0.16682 0.00136 -0.00938
H33 -0.00500 0.00044 -0.00008
H34 -0.00026 0.00029 0.00084
H35 -0.00058 -0.00006 -0.00019
H36 0.00079 -0.00011 0.00031
Zn1 0.00010 -0.00074 0.00036
Zn2 0.00015 0.00076 -0.00015
Zn3 0.00056 0.00038 -0.00091
Zn4 -0.00076 0.00088 -0.00040
Zn5 -0.00062 -0.00066 0.00095
Zn6 0.00006 -0.00077 0.00020
Zn7 0.00089 0.00124 -0.00058
Zn8 -0.13763 -0.00068 0.00321
Zn9 0.00070 -0.00121 -0.00242
Zn10 -0.00109 0.00034 -0.00070
Zn11 -0.00035 0.00003 0.00055
Zn12 -0.00007 -0.00057 -0.00039
Rb1 -0.00024 -0.00010 -0.00208
Rb2 0.00023 -0.00019 -0.00038
Rb3 -0.00059 0.00058 0.00014
Rb4 -0.00034 -0.00007 -0.00026
Cs1 0.00047 -0.00010 0.00005
Cs2 -0.00579 -0.00049 0.00538
Cs3 -0.00027 0.00004 -0.00049
Cs4 -0.00008 -0.00032 0.00109
Au1 0.00097 0.00102 -0.00197
Au2 -0.00385 -0.00100 0.00201
Au3 0.00172 0.00052 -0.00097
Au4 -0.00113 -0.00078 0.00036

H32 moved by -0.00084 0.01498 -0.00003
H1 -0.00018 -0.00004 -0.00003
H2 -0.00051 -0.00073 0.00026
H3 0.00019 -0.00014 -0.00005
H4 0.00046 0.00093 -0.00026
H5 0.00005 0.00019 0.00050
H6 0.00007 0.00002 -0.00001
H7 -0.00007 0.00047 0.00029
H8 0.00010 0.00014 0.00009
H9 -0.00031 0.00029 -0.00020
H10 0.00022 -0.00021 -0.00048
H11 0.00024 -0.00026 0.00010
H12 0.00028 -0.00010 0.00024
H13 -0.00026 -0.00021 0.00039
H14 0.00016 -0.00014 0.00000
H15 -0.00091 0.00002 -0.00020
H16 -0.00072 0.00065 -0.00023
H17 -0.00038 0.00026 0.00024
H18 0.00072 -0.00027 0.00022
H19 -0.00019 -0.00081 0.00041
H20 -0.00014 0.00033 0.00010
H21 0.00044 -0.00034 -0.00031
H22 -0.00021 -0.00015 -0.00021
H23 -0.00002 0.00064 -0.00059
H24 -0.00115 0.00067 0.00015
H25 0.00490 0.00233 0.00059
H26 -0.00753 0.00291 0.00060
H27 -0.00019 0.00120 -0.00023
H28 0.00013 -0.00024 -0.00007
H29 0.00014 -0.00034 0.00010
H30 0.00159 0.00006 0.00065
H31 -0.00068 -0.00016 0.00030
H32 0.00879 -0.01195 0.00011
H33 -0.00166 0.00041 0.00086
H34 -0.00028 0.00031 0.00050
H35 -0.00063 0.00003 -0.00022
H36 0.00081 -0.00006 0.00024
Zn1 0.00017 -0.00074 0.00045
Zn2 0.00009 0.00074 -0.00003
Zn3 0.00059 0.00039 -0.00082
Zn4 -0.00047 0.00024 -0.00007
Zn5 -0.00003 -0.00045 0.00102
Zn6 -0.00013 -0.00093 0.00041
Zn7 0.00302 -0.00041 0.00227
Zn8 -0.00709 0.00584 0.00003
Zn9 -0.00084 0.00059 -0.00316
Zn10 -0.00117 0.00046 -0.00066
Zn11 -0.00040 0.00001 0.00075
Zn12 -0.00001 -0.00076 -0.00029
Rb1 0.00068 0.00074 -0.00086
Rb2 0.00022 -0.00016 -0.00012
Rb3 -0.00080 -0.00127 -0.00054
Rb4 -0.00030 -0.00012 -0.00009
Cs1 0.00045 -0.00005 0.00010
Cs2 0.00029 0.00141 -0.00033
Cs3 -0.00027 0.00003 -0.00042
Cs4 -0.00010 -0.00120 0.00074
Au1 0.00154 0.00111 -0.00157
Au2 0.00068 -0.00089 -0.00009
Au3 0.00173 0.00051 -0.00100
Au4 -0.00113 -0.00081 0.00043

H32 moved by 0.00084 -0.01498 0.00003
H1 -0.00019 -0.00005 -0.00003
H2 -0.00050 -0.00069 0.00025
H3 0.00020 -0.00014 -0.00005
H4 0.00044 0.00091 -0.00020
H5 0.00005 0.00020 0.00050
H6 0.00006 0.00001 -0.00001
H7 -0.00007 0.00047 0.00033
H8 0.00010 0.00014 0.00009
H9 -0.00031 0.00028 -0.00018
H10 0.00011 -0.00027 -0.00040
H11 0.00033 -0.00043 -0.00007
H12 0.00024 -0.00027 0.00014
H13 -0.00023 -0.00023 0.00042
H14 0.00015 -0.00014 0.00002
H15 -0.00090 0.00003 -0.00018
H16 0.00032 0.00063 0.00044
H17 -0.00039 0.00011 0.00021
H18 0.00070 -0.00014 -0.00018
H19 -0.00045 0.00027 -0.00006
H20 -0.00033 -0.00015 0.00010
H21 -0.00006 -0.00017 -0.00072
H22 0.00006 0.00013 -0.00019
H23 0.00011 -0.00029 -0.00010
H24 -0.00078 0.00041 0.00046
H25 -0.00442 -0.00103 0.00007
H26 0.00773 -0.00248 -0.00098
H27 -0.00171 -0.00062 0.00027
H28 0.00017 -0.00044 -0.00021
H29 0.00007 -0.00038 0.00026
H30 0.00150 -0.00004 0.00053
H31 0.00003 -0.00017 0.00084
H32 -0.00681 0.01131 -0.00049
H33 -0.00024 -0.00039 -0.00143
H34 -0.00027 0.00031 0.00054
H35 -0.00065 -0.00013 -0.00017
H36 0.00083 -0.00007 0.00031
Zn1 0.00016 -0.00072 0.00045
Zn2 0.00010 0.00074 -0.00005
Zn3 0.00058 0.00037 -0.00085
Zn4 -0.00060 0.00079 -0.00020
Zn5 -0.00010 -0.00030 0.00149
Zn6 -0.00003 -0.00059 0.00030
Zn7 -0.00109 -0.00101 -0.00110
Zn8 0.00563 -0.00512 -0.00052
Zn9 0.00169 -0.00038 0.00242
Zn10 -0.00111 0.00042 -0.00055
Zn11 -0.00039 -0.00004 0.00061
Zn12 0.00005 -0.00055 -0.00026
Rb1 0.00136 -0.00128 0.00056
Rb2 0.00022 -0.00020 -0.00016
Rb3 -0.00061 0.00195 -0.00003
Rb4 -0.00030 -0.00006 -0.00007
Cs1 0.00046 -0.00016 0.00010
Cs2 -0.00002 -0.00068 -0.00012
Cs3 -0.00027 0.00004 -0.00042
Cs4 -0.00023 0.00031 0.00049
Au1 0.00115 0.00087 -0.00244
Au2 -0.00206 -0.00061 0.00080
Au3 0.00165 0.00048 -0.00100
Au4 -0.00113 -0.00079 0.00045

H32 moved by -0.00199 -0.00056 0.01486
H1 -0.00017 -0.00001 0.00000
H2 -0.00046 -0.00065 0.00022
H3 0.00020 -0.00014 -0.00007
H4 0.00041 0.00088 -0.00014
H5 0.00005 0.00020 0.00046
H6 0.00009 -0.00001 0.00000
H7 -0.00009 0.00048 0.00071
H8 0.00005 0.00008 0.00045
H9 -0.00025 0.00026 0.00004
H10 0.00010 -0.00020 -0.00032
H11 0.00023 -0.00024 0.00013
H12 0.00036 -0.00068 0.00046
H13 -0.00022 -0.00029 0.00078
H14 0.00010 -0.00015 0.00024
H15 -0.00086 0.00005 0.00002
H16 0.00109 0.00048 0.00004
H17 -0.00044 0.00020 0.00041
H18 0.00056 -0.00006 0.00016
H19 -0.00049 0.00007 0.00036
H20 -0.00071 0.00001 0.00006
H21 0.00065 -0.00020 -0.00045
H22 0.00032 0.00013 -0.00017
H23 0.00011 -0.00008 -0.00044
H24 -0.00145 0.00039 0.00026
H25 0.00462 0.00392 -0.00045
H26 0.00286 -0.00213 -0.00228
H27 -0.00133 -0.00025 -0.00181
H28 0.00008 -0.00025 0.00009
H29 0.00004 -0.00048 0.00050
H30 0.00163 0.00011 0.00082
H31 -0.00020 -0.00013 0.00006
H32 0.03325 0.00117 -0.02150
H33 -0.00164 0.00110 -0.00153
H34 -0.00028 0.00022 0.00101
H35 -0.00065 -0.00008 -0.00004
H36 0.00087 -0.00011 0.00047
Zn1 0.00006 -0.00064 0.00013
Zn2 0.00022 0.00075 -0.00035
Zn3 0.00056 0.00033 -0.00111
Zn4 -0.00013 0.00128 -0.00033
Zn5 -0.00014 -0.00084 0.00100
Zn6 -0.00016 -0.00078 0.00024
Zn7 -0.00042 -0.00046 0.00417
Zn8 -0.02687 -0.00028 0.00854
Zn9 -0.00143 -0.00085 0.00249
Zn10 -0.00131 0.00043 -0.00089
Zn11 -0.00042 -0.00004 0.00035
Zn12 0.00012 -0.00058 -0.00050
Rb1 0.00299 -0.00062 0.00376
Rb2 0.00017 -0.00018 -0.00084
Rb3 -0.00078 0.00028 0.00007
Rb4 -0.00031 -0.00010 -0.00075
Cs1 0.00046 -0.00010 -0.00034
Cs2 -0.00525 -0.00033 0.00604
Cs3 -0.00028 0.00003 -0.00074
Cs4 -0.00030 -0.00035 0.00091
Au1 0.00134 0.00092 -0.00194
Au2 -0.00713 -0.00133 0.00205
Au3 0.00171 0.00056 -0.00095
Au4 -0.00113 -0.00073 0.00044

H32 moved by 0.00199 0.00056 -0.01486
H1 -0.00020 -0.00008 -0.00006
H2 -0.00055 -0.00078 0.00029
H3 0.00019 -0.00014 -0.00003
H4 0.00049 0.00096 -0.00032
H5 0.00004 0.00019 0.00053
H6 0.00004 0.00004 -0.00002
H7 -0.00005 0.00046 -0.00009
H8 0.00014 0.00019 -0.00027
H9 -0.00037 0.00032 -0.00042
H10 0.00023 -0.00028 -0.00055
H11 0.00034 -0.00045 -0.00010
H12 0.00015 0.00031 -0.00008
H13 -0.00027 -0.00015 0.00003
H14 0.00021 -0.00013 -0.00022
H15 -0.00096 0.00000 -0.00041
H16 -0.00150 0.00080 0.00018
H17 -0.00033 0.00017 0.00004
H18 0.00087 -0.00035 -0.00011
H19 -0.00015 -0.00061 -0.00001
H20 0.00023 0.00017 0.00014
H21 -0.00027 -0.00030 -0.00058
H22 -0.00047 -0.00016 -0.00022
H23 -0.00002 0.00044 -0.00026
H24 -0.00048 0.00068 0.00034
H25 -0.00417 -0.00263 0.00109
H26 -0.00274 0.00258 0.00190
H27 -0.00056 0.00083 0.00185
H28 0.00021 -0.00042 -0.00037
H29 0.00017 -0.00024 -0.00014
H30 0.00146 -0.00008 0.00036
H31 -0.00045 -0.00019 0.00108
H32 -0.03118 -0.00173 0.02073
H33 -0.00026 -0.00109 0.00097
H34 -0.00027 0.00039 0.00004
H35 -0.00063 -0.00003 -0.00035
H36 0.00078 -0.00002 0.00009
Zn1 0.00028 -0.00083 0.00077
Zn2 -0.00004 0.00073 0.00026
Zn3 0.00061 0.00043 -0.00056
Zn4 -0.00094 -0.00026 0.00006
Zn5 0.00003 0.00010 0.00149
Zn6 0.00001 -0.00074 0.00047
Zn7 0.00234 -0.00096 -0.00300
Zn8 0.02577 0.00088 -0.00857
Zn9 0.00228 0.00107 -0.00325
Zn10 -0.00097 0.00045 -0.00031
Zn11 -0.00036 0.00001 0.00100
Zn12 -0.00008 -0.00073 -0.00004
Rb1 -0.00109 0.00012 -0.00428
Rb2 0.00027 -0.00017 0.00055
Rb3 -0.00064 0.00041 -0.00065
Rb4 -0.00030 -0.00008 0.00058
Cs1 0.00046 -0.00012 0.00054
Cs2 0.00526 0.00104 -0.00629
Cs3 -0.00027 0.00004 -0.00011
Cs4 -0.00002 -0.00053 0.00033
Au1 0.00135 0.00106 -0.00207
Au2 0.00580 -0.00016 -0.00136
Au3 0.00168 0.00043 -0.00105
Au4 -0.00114 -0.00087 0.00044

H33 moved by 0.01500 -0.00003 0.00000
H1 -0.00020 -0.00004 -0.00001
H2 -0.00050 -0.00075 0.00026
H3 0.00022 -0.00015 -0.00006
H4 0.00048 0.00092 -0.00022
H5 0.00006 0.00019 0.00048
H6 0.00006 0.00002 -0.00001
H7 -0.00006 0.00048 0.00040
H8 0.00009 0.00012 0.00019
H9 -0.00028 0.00028 -0.00012
H10 0.00017 -0.00033 -0.00021
H11 0.00044 -0.00038 0.00018
H12 0.00092 -0.00008 -0.00029
H13 -0.00023 -0.00025 0.00054
H14 0.00013 -0.00015 0.00006
H15 -0.00089 0.00004 -0.00013
H16 -0.00022 0.00058 0.00040
H17 -0.00058 0.00019 0.00006
H18 0.00296 -0.00007 0.00136
H19 -0.00080 -0.00050 0.00027
H20 -0.00027 0.00010 0.00021
H21 0.00023 -0.00027 -0.00059
H22 -0.00003 -0.00001 -0.00026
H23 0.00075 0.00016 -0.00016
H24 -0.00100 0.00055 0.00036
H25 0.00057 0.00047 0.00008
H26 0.00637 -0.00128 -0.00066
H27 -0.00149 0.00020 -0.00011
H28 0.00013 -0.00032 -0.00001
H29 0.00010 -0.00039 0.00034
H30 0.00151 0.00003 0.00059
H31 0.00036 -0.00022 0.00021
H32 0.00442 -0.00076 -0.00032
H33 -0.13189 0.00068 -0.02074
H34 -0.00030 0.00029 0.00078
H35 -0.00061 -0.00006 -0.00015
H36 0.00080 -0.00008 0.00028
Zn1 0.00010 -0.00073 0.00038
Zn2 0.00015 0.00078 -0.00012
Zn3 0.00056 0.00038 -0.00091
Zn4 -0.00149 0.00064 -0.00046
Zn5 0.00123 -0.00064 -0.00124
Zn6 0.00053 -0.00079 -0.00004
Zn7 0.00202 -0.00085 0.00145
Zn8 -0.00028 0.00327 0.00057
Zn9 0.10668 -0.00078 0.02185
Zn10 -0.00108 0.00045 -0.00069
Zn11 -0.00033 -0.00001 0.00057
Zn12 -0.00001 -0.00062 -0.00040
Rb1 0.00214 0.00225 -0.00165
Rb2 0.00024 -0.00015 -0.00035
Rb3 0.00135 -0.00373 -0.00130
Rb4 -0.00038 -0.00020 -0.00020
Cs1 0.00045 -0.00011 0.00006
Cs2 0.00133 0.00025 -0.00030
Cs3 -0.00027 0.00003 -0.00049
Cs4 -0.00005 -0.00055 0.00087
Au1 0.00409 0.00297 -0.00052
Au2 0.00104 -0.00078 0.00052
Au3 0.00168 0.00051 -0.00097
Au4 -0.00114 -0.00078 0.00040

H33 moved by -0.01500 0.00003 0.00000
H1 -0.00017 -0.00006 -0.00005
H2 -0.00052 -0.00067 0.00025
H3 0.00017 -0.00014 -0.00004
H4 0.00042 0.00092 -0.00024
H5 0.00003 0.00020 0.00051
H6 0.00007 0.00002 -0.00002
H7 -0.00007 0.00047 0.00021
H8 0.00010 0.00016 -0.00002
H9 -0.00034 0.00029 -0.00026
H10 0.00016 -0.00014 -0.00067
H11 0.00014 -0.00031 -0.00014
H12 -0.00040 -0.00029 0.00066
H13 -0.00026 -0.00019 0.00026
H14 0.00019 -0.00013 -0.00005
H15 -0.00093 0.00002 -0.00025
H16 -0.00018 0.00071 -0.00019
H17 -0.00020 0.00018 0.00038
H18 -0.00153 -0.00034 -0.00132
H19 0.00015 -0.00005 0.00008
H20 -0.00021 0.00008 -0.00001
H21 0.00016 -0.00023 -0.00045
H22 -0.00013 -0.00001 -0.00014
H23 -0.00065 0.00020 -0.00052
H24 -0.00092 0.00052 0.00024
H25 -0.00007 0.00083 0.00056
H26 -0.00628 0.00174 0.00031
H27 -0.00040 0.00038 0.00015
H28 0.00017 -0.00035 -0.00027
H29 0.00012 -0.00032 0.00002
H30 0.00158 -0.00001 0.00059
H31 -0.00102 -0.00013 0.00093
H32 -0.00367 0.00022 0.00002
H33 0.13854 -0.00053 0.02258
H34 -0.00025 0.00033 0.00027
H35 -0.00067 -0.00004 -0.00024
H36 0.00084 -0.00005 0.00027
Zn1 0.00023 -0.00074 0.00052
Zn2 0.00004 0.00071 0.00004
Zn3 0.00061 0.00038 -0.00076
Zn4 0.00041 0.00038 0.00020
Zn5 -0.00139 -0.00010 0.00371
Zn6 -0.00067 -0.00074 0.00074
Zn7 -0.00010 -0.00060 -0.00024
Zn8 -0.00002 -0.00262 -0.00106
Zn9 -0.11431 0.00090 -0.02495
Zn10 -0.00119 0.00043 -0.00051
Zn11 -0.00046 -0.00002 0.00079
Zn12 0.00005 -0.00069 -0.00014
Rb1 -0.00009 -0.00272 0.00131
Rb2 0.00019 -0.00021 0.00007
Rb3 -0.00271 0.00429 0.00067
Rb4 -0.00023 0.00003 0.00004
Cs1 0.00047 -0.00011 0.00014
Cs2 -0.00107 0.00047 -0.00016
Cs3 -0.00028 0.00004 -0.00035
Cs4 -0.00027 -0.00033 0.00037
Au1 -0.00138 -0.00098 -0.00348
Au2 -0.00238 -0.00072 0.00017
Au3 0.00171 0.00047 -0.00103
Au4 -0.00113 -0.00082 0.00049

H33 moved by -0.00084 0.01498 -0.00003
H1 -0.00019 -0.00004 -0.00001
H2 -0.00052 -0.00075 0.00027
H3 0.00019 -0.00015 -0.00006
H4 0.00048 0.00095 -0.00025
H5 0.00005 0.00019 0.00047
H6 0.00007 0.00002 0.00000
H7 -0.00007 0.00049 0.00036
H8 0.00009 0.00012 0.00015
H9 -0.00030 0.00029 -0.00016
H10 0.00017 0.00016 -0.00055
H11 0.00042 -0.00050 0.00027
H12 0.00030 0.00022 0.00016
H13 -0.00025 -0.00022 0.00044
H14 0.00015 -0.00015 0.00003
H15 -0.00090 0.00002 -0.00017
H16 0.00003 0.00142 -0.00093
H17 -0.00029 0.00012 0.00040
H18 0.00072 -0.00126 0.00017
H19 -0.00032 0.00005 0.00008
H20 -0.00025 0.00009 0.00005
H21 0.00020 -0.00024 -0.00045
H22 -0.00005 -0.00001 -0.00018
H23 -0.00012 0.00010 -0.00044
H24 -0.00097 0.00053 0.00024
H25 0.00032 0.00100 0.00022
H26 -0.00039 -0.00032 -0.00047
H27 -0.00102 0.00103 -0.00052
H28 0.00016 -0.00024 -0.00017
H29 0.00012 -0.00043 0.00019
H30 0.00154 0.00007 0.00061
H31 0.00114 -0.00011 -0.00011
H32 -0.00030 0.00011 0.00092
H33 0.00653 -0.02217 -0.00058
H34 -0.00030 0.00031 0.00078
H35 -0.00061 -0.00005 -0.00022
H36 0.00081 -0.00010 0.00026
Zn1 0.00014 -0.00077 0.00042
Zn2 0.00012 0.00077 -0.00009
Zn3 0.00058 0.00039 -0.00086
Zn4 -0.00052 -0.00024 -0.00047
Zn5 -0.00002 0.00163 0.00171
Zn6 0.00019 -0.00079 -0.00002
Zn7 0.00085 -0.00200 0.00146
Zn8 -0.00206 0.00049 -0.00081
Zn9 -0.00362 0.00627 -0.00154
Zn10 -0.00116 0.00035 -0.00061
Zn11 -0.00038 0.00003 0.00066
Zn12 -0.00002 -0.00064 -0.00027
Rb1 0.00268 0.00307 -0.00275
Rb2 0.00023 -0.00012 -0.00021
Rb3 -0.00403 0.00562 0.00177
Rb4 -0.00032 -0.00010 -0.00031
Cs1 0.00046 -0.00010 0.00005
Cs2 0.00018 0.00139 0.00056
Cs3 -0.00027 0.00003 -0.00046
Cs4 -0.00039 -0.00057 0.00120
Au1 0.00586 0.00396 0.00032
Au2 -0.00571 0.00104 0.00009
Au3 0.00172 0.00053 -0.00100
Au4 -0.00113 -0.00080 0.00036

H33 moved by 0.00084 -0.01498 0.00003
H1 -0.00018 -0.00005 -0.00006
H2 -0.00049 -0.00067 0.00024
H3 0.00020 -0.00013 -0.00004
H4 0.00041 0.00088 -0.00021
H5 0.00005 0.00020 0.00053
H6 0.00006 0.00001 -0.00003
H7 -0.00007 0.00046 0.00025
H8 0.00010 0.00016 0.00003
H9 -0.00032 0.00028 -0.00022
H10 0.00016 -0.00064 -0.00033
H11 0.00015 -0.00018 -0.00024
H12 0.00022 -0.00059 0.00021
H13 -0.00024 -0.00022 0.00036
H14 0.00016 -0.00013 -0.00002
H15 -0.00091 0.00003 -0.00021
H16 -0.00043 -0.00013 0.00113
H17 -0.00048 0.00025 0.00004
H18 0.00071 0.00085 -0.00012
H19 -0.00032 -0.00060 0.00028
H20 -0.00023 0.00009 0.00015
H21 0.00017 -0.00027 -0.00059
H22 -0.00010 -0.00001 -0.00022
H23 0.00021 0.00027 -0.00025
H24 -0.00095 0.00055 0.00036
H25 0.00017 0.00029 0.00042
H26 0.00060 0.00075 0.00009
H27 -0.00087 -0.00044 0.00055
H28 0.00014 -0.00043 -0.00011
H29 0.00010 -0.00029 0.00016
H30 0.00155 -0.00004 0.00057
H31 -0.00181 -0.00025 0.00125
H32 0.00103 -0.00069 -0.00123
H33 -0.00974 0.02239 0.00000
H34 -0.00024 0.00031 0.00027
H35 -0.00067 -0.00006 -0.00017
H36 0.00083 -0.00003 0.00029
Zn1 0.00020 -0.00070 0.00049
Zn2 0.00006 0.00071 0.00001
Zn3 0.00059 0.00037 -0.00081
Zn4 -0.00055 0.00126 0.00021
Zn5 -0.00009 -0.00237 0.00077
Zn6 -0.00034 -0.00074 0.00073
Zn7 0.00107 0.00056 -0.00026
Zn8 0.00184 0.00015 0.00028
Zn9 0.00545 -0.00614 0.00104
Zn10 -0.00111 0.00053 -0.00060
Zn11 -0.00041 -0.00006 0.00069
Zn12 0.00006 -0.00066 -0.00027
Rb1 -0.00055 -0.00349 0.00231
Rb2 0.00021 -0.00024 -0.00007
Rb3 0.00281 -0.00515 -0.00247
Rb4 -0.00028 -0.00008 0.00014
Cs1 0.00046 -0.00012 0.00016
Cs2 0.00007 -0.00066 -0.00095
Cs3 -0.00028 0.00004 -0.00039
Cs4 0.00007 -0.00032 0.00003
Au1 -0.00315 -0.00196 -0.00433
Au2 0.00435 -0.00252 0.00060
Au3 0.00166 0.00046 -0.00100
Au4 -0.00114 -0.00080 0.00052

H33 moved by -0.00199 -0.00056 0.01486
H1 -0.00016 0.00000 -0.00001
H2 -0.00042 -0.00068 0.00023
H3 0.00019 -0.00015 -0.00007
H4 0.00039 0.00090 -0.00019
H5 0.00005 0.00019 0.00046
H6 0.00010 0.00000 0.00000
H7 -0.00010 0.00048 0.00068
H8 0.00005 0.00008 0.00045
H9 -0.00025 0.00027 0.00001
H10 0.00011 -0.00027 -0.00036
H11 0.00029 -0.00043 0.00018
H12 -0.00015 -0.00026 0.00040
H13 -0.00022 -0.00029 0.00080
H14 0.00010 -0.00016 0.00021
H15 -0.00086 0.00005 -0.00001
H16 -0.00062 0.00089 -0.00064
H17 -0.00027 0.00039 0.00041
H18 0.00179 0.00006 0.00151
H19 -0.00024 -0.00045 0.00041
H20 -0.00023 -0.00003 0.00018
H21 0.00028 -0.00028 -0.00060
H22 -0.00004 0.00011 -0.00029
H23 0.00027 0.00018 -0.00033
H24 -0.00103 0.00060 0.00039
H25 0.00022 0.00100 -0.00060
H26 -0.00754 0.00275 0.00104
H27 -0.00103 0.00051 -0.00095
H28 0.00016 -0.00024 0.00015
H29 0.00011 -0.00047 0.00056
H30 0.00155 0.00001 0.00073
H31 -0.00087 -0.00049 0.00006
H32 -0.00035 0.00089 -0.00141
H33 -0.00494 -0.00088 -0.02287
H34 -0.00031 0.00023 0.00122
H35 -0.00066 -0.00008 -0.00004
H36 0.00083 -0.00008 0.00045
Zn1 0.00005 -0.00067 0.00017
Zn2 0.00023 0.00080 -0.00034
Zn3 0.00055 0.00034 -0.00110
Zn4 -0.00038 0.00020 -0.00025
Zn5 0.00299 -0.00033 0.00141
Zn6 -0.00041 -0.00106 0.00031
Zn7 0.00099 -0.00089 0.00202
Zn8 -0.00074 -0.00175 0.00326
Zn9 0.01069 -0.00108 0.01025
Zn10 -0.00118 0.00043 -0.00085
Zn11 -0.00036 -0.00002 0.00038
Zn12 0.00005 -0.00058 -0.00055
Rb1 -0.00087 -0.00359 0.00370
Rb2 0.00016 -0.00013 -0.00071
Rb3 -0.00259 0.00274 0.00226
Rb4 -0.00023 -0.00020 -0.00082
Cs1 0.00046 -0.00011 -0.00015
Cs2 -0.00005 0.00119 0.00240
Cs3 -0.00028 0.00004 -0.00069
Cs4 0.00026 0.00030 -0.00018
Au1 0.00251 0.00115 -0.00186
Au2 0.00137 -0.00090 -0.00023
Au3 0.00168 0.00057 -0.00095
Au4 -0.00112 -0.00075 0.00038

H33 moved by 0.00199 0.00056 -0.01486
H1 -0.00020 -0.00009 -0.00005
H2 -0.00060 -0.00074 0.00028
H3 0.00020 -0.00013 -0.00002
H4 0.00051 0.00094 -0.00027
H5 0.00005 0.00020 0.00053
H6 0.00003 0.00003 -0.00002
H7 -0.00004 0.00046 -0.00006
H8 0.00014 0.00020 -0.00027
H9 -0.00037 0.00031 -0.00039
H10 0.00022 -0.00021 -0.00052
H11 0.00028 -0.00025 -0.00014
H12 0.00066 -0.00011 -0.00002
H13 -0.00027 -0.00014 0.00001
H14 0.00021 -0.00012 -0.00020
H15 -0.00096 0.00001 -0.00038
H16 0.00021 0.00040 0.00086
H17 -0.00050 -0.00003 0.00003
H18 -0.00036 -0.00047 -0.00145
H19 -0.00040 -0.00010 -0.00005
H20 -0.00024 0.00021 0.00002
H21 0.00010 -0.00022 -0.00044
H22 -0.00012 -0.00013 -0.00011
H23 -0.00017 0.00018 -0.00037
H24 -0.00089 0.00048 0.00021
H25 0.00027 0.00029 0.00125
H26 0.00770 -0.00229 -0.00143
H27 -0.00086 0.00007 0.00099
H28 0.00014 -0.00042 -0.00043
H29 0.00011 -0.00025 -0.00020
H30 0.00153 0.00002 0.00045
H31 0.00023 0.00016 0.00107
H32 0.00109 -0.00146 0.00109
H33 0.00201 0.00067 0.02182
H34 -0.00024 0.00039 -0.00016
H35 -0.00062 -0.00002 -0.00035
H36 0.00081 -0.00005 0.00011
Zn1 0.00029 -0.00080 0.00073
Zn2 -0.00005 0.00068 0.00025
Zn3 0.00061 0.00042 -0.00057
Zn4 -0.00069 0.00083 -0.00002
Zn5 -0.00312 -0.00043 0.00107
Zn6 0.00026 -0.00046 0.00039
Zn7 0.00094 -0.00056 -0.00083
Zn8 0.00052 0.00238 -0.00378
Zn9 -0.00899 0.00129 -0.01059
Zn10 -0.00110 0.00045 -0.00035
Zn11 -0.00042 -0.00001 0.00097
Zn12 0.00000 -0.00073 0.00000
Rb1 0.00299 0.00324 -0.00410
Rb2 0.00027 -0.00023 0.00043
Rb3 0.00121 -0.00211 -0.00282
Rb4 -0.00037 0.00002 0.00065
Cs1 0.00046 -0.00010 0.00035
Cs2 0.00031 -0.00036 -0.00265
Cs3 -0.00027 0.00003 -0.00015
Cs4 -0.00058 -0.00118 0.00141
Au1 0.00019 0.00085 -0.00212
Au2 -0.00270 -0.00059 0.00093
Au3 0.00171 0.00042 -0.00105
Au4 -0.00114 -0.00085 0.00051

H34 moved by 0.01500 -0.00003 0.00000
H1 -0.00015 0.00008 -0.00008
H2 -0.00053 -0.00073 0.00022
H3 0.00017 -0.00008 -0.00002
H4 0.00045 0.00092 -0.00015
H5 0.00000 0.00009 0.00054
H6 0.00005 -0.00005 -0.00006
H7 -0.00016 0.00023 0.00009
H8 -0.00001 0.00039 0.00010
H9 -0.00071 -0.00043 -0.00121
H10 0.00014 -0.00027 -0.00051
H11 0.00027 -0.00035 0.00003
H12 0.00027 -0.00018 0.00019
H13 0.00001 -0.00015 0.00087
H14 -0.00040 -0.00063 0.00137
H15 -0.00110 0.00037 -0.00032
H16 -0.00020 0.00064 0.00013
H17 -0.00039 0.00017 0.00023
H18 0.00072 -0.00021 0.00003
H19 -0.00032 -0.00027 0.00018
H20 -0.00024 0.00004 0.00008
H21 0.00012 -0.00041 -0.00036
H22 -0.00019 0.00009 -0.00011
H23 0.00005 0.00017 -0.00035
H24 -0.00087 0.00070 0.00014
H25 0.00028 0.00070 0.00036
H26 0.00009 0.00016 -0.00015
H27 -0.00097 0.00032 0.00000
H28 0.00007 0.00041 -0.00060
H29 -0.00004 -0.00120 -0.00015
H30 0.00644 -0.00558 0.00112
H31 -0.00033 -0.00016 0.00062
H32 0.00035 -0.00029 -0.00016
H33 -0.00097 -0.00002 -0.00032
H34 -0.02149 0.01384 0.01444
H35 -0.00041 -0.00030 -0.00004
H36 0.00149 0.00123 0.00002
Zn1 -0.00182 0.00079 0.00167
Zn2 -0.00185 0.00161 -0.00268
Zn3 0.00006 -0.00080 -0.00085
Zn4 -0.00057 0.00048 -0.00011
Zn5 -0.00009 -0.00037 0.00124
Zn6 -0.00003 -0.00071 0.00037
Zn7 0.00101 -0.00076 0.00059
Zn8 -0.00018 0.00030 -0.00029
Zn9 0.00047 0.00013 -0.00038
Zn10 0.00936 -0.01024 0.00144
Zn11 0.00131 -0.00033 0.00075
Zn12 -0.00025 0.00011 -0.00083
Rb1 0.00101 -0.00027 -0.00017
Rb2 0.00041 -0.00030 -0.00002
Rb3 -0.00071 0.00035 -0.00029
Rb4 -0.00040 0.00001 -0.00004
Cs1 0.00063 -0.00034 0.00094
Cs2 0.00013 0.00032 0.00015
Cs3 -0.00019 0.00009 -0.00015
Cs4 -0.00005 -0.00035 0.00032
Au1 0.00132 0.00098 -0.00204
Au2 -0.00067 -0.00074 0.00036
Au3 0.00106 0.00093 -0.00126
Au4 0.00853 -0.00012 -0.01487

H34 moved by -0.01500 0.00003 0.00000
H1 -0.00021 -0.00017 0.00002
H2 -0.00049 -0.00069 0.00030
H3 0.00022 -0.00021 -0.00008
H4 0.00045 0.00092 -0.00031
H5 0.00010 0.00030 0.00046
H6 0.00008 0.00008 0.00003
H7 0.00002 0.00071 0.00048
H8 0.00021 -0.00011 0.00006
H9 0.00009 0.00100 0.00083
H10 0.00019 -0.00021 -0.00038
H11 0.00030 -0.00033 0.00000
H12 0.00024 -0.00019 0.00018
H13 -0.00051 -0.00029 -0.00007
H14 0.00071 0.00035 -0.00135
H15 -0.00072 -0.00032 -0.00006
H16 -0.00021 0.00065 0.00008
H17 -0.00037 0.00020 0.00021
H18 0.00070 -0.00020 0.00001
H19 -0.00032 -0.00027 0.00018
H20 -0.00023 0.00014 0.00012
H21 0.00026 -0.00010 -0.00068
H22 0.00004 -0.00011 -0.00029
H23 0.00004 0.00019 -0.00035
H24 -0.00105 0.00038 0.00045
H25 0.00022 0.00060 0.00028
H26 0.00009 0.00028 -0.00024
H27 -0.00092 0.00027 0.00003
H28 0.00023 -0.00110 0.00032
H29 0.00024 0.00048 0.00051
H30 -0.00343 0.00567 0.00003
H31 -0.00032 -0.00017 0.00051
H32 0.00038 -0.00028 -0.00015
H33 -0.00092 0.00004 -0.00025
H34 0.02055 -0.01366 -0.01263
H35 -0.00087 0.00020 -0.00035
H36 0.00015 -0.00137 0.00053
Zn1 0.00220 -0.00222 -0.00078
Zn2 0.00199 -0.00015 0.00259
Zn3 0.00112 0.00155 -0.00084
Zn4 -0.00049 0.00054 -0.00015
Zn5 -0.00003 -0.00037 0.00127
Zn6 -0.00013 -0.00081 0.00035
Zn7 0.00091 -0.00069 0.00060
Zn8 -0.00004 0.00032 -0.00024
Zn9 0.00037 0.00011 -0.00035
Zn10 -0.01159 0.01151 -0.00263
Zn11 -0.00209 0.00028 0.00061
Zn12 0.00030 -0.00143 0.00028
Rb1 0.00102 -0.00025 -0.00014
Rb2 0.00003 -0.00006 -0.00026
Rb3 -0.00071 0.00034 -0.00029
Rb4 -0.00020 -0.00019 -0.00012
Cs1 0.00035 0.00013 -0.00072
Cs2 0.00013 0.00041 -0.00053
Cs3 -0.00036 -0.00002 -0.00070
Cs4 -0.00028 -0.00054 0.00092
Au1 0.00137 0.00100 -0.00197
Au2 -0.00068 -0.00076 0.00033
Au3 0.00232 0.00003 -0.00075
Au4 -0.01045 -0.00143 0.01505

H34 moved by -0.00084 0.01498 -0.00003
H1 -0.00026 -0.00012 -0.00004
H2 -0.00052 -0.00070 0.00031
H3 0.00027 -0.00022 -0.00006
H4 0.00050 0.00092 -0.00034
H5 0.00011 0.00027 0.00047
H6 0.00002 0.00007 -0.00003
H7 0.00031 -0.00013 -0.00071
H8 0.00019 0.00112 -0.00128
H9 -0.00009 0.00000 0.00024
H10 0.00016 -0.00026 -0.00057
H11 0.00030 -0.00032 -0.00011
H12 0.00021 -0.00018 0.00008
H13 -0.00017 0.00086 0.00059
H14 0.00040 -0.00004 -0.00039
H15 -0.00099 0.00077 0.00008
H16 -0.00024 0.00068 -0.00005
H17 -0.00037 0.00020 0.00015
H18 0.00068 -0.00021 -0.00006
H19 -0.00034 -0.00028 0.00019
H20 -0.00022 0.00009 0.00011
H21 0.00009 -0.00022 -0.00054
H22 0.00000 -0.00002 -0.00022
H23 0.00004 0.00017 -0.00034
H24 -0.00095 0.00053 0.00039
H25 0.00024 0.00063 0.00015
H26 0.00009 0.00026 -0.00034
H27 -0.00097 0.00029 -0.00008
H28 -0.00011 0.00248 0.00018
H29 -0.00031 0.00243 0.00185
H30 0.00099 0.00272 0.00246
H31 -0.00034 -0.00013 0.00038
H32 0.00039 -0.00029 -0.00024
H33 -0.00096 0.00001 -0.00037
H34 0.01514 -0.03410 -0.00760
H35 -0.00067 0.00000 -0.00016
H36 0.00052 -0.00049 0.00005
Zn1 0.00110 0.00239 0.00050
Zn2 -0.00103 0.00047 -0.00007
Zn3 0.00125 0.00011 -0.00342
Zn4 -0.00045 0.00048 -0.00003
Zn5 -0.00002 -0.00035 0.00137
Zn6 -0.00014 -0.00077 0.00047
Zn7 0.00099 -0.00076 0.00072
Zn8 -0.00014 0.00032 -0.00015
Zn9 0.00043 0.00014 -0.00027
Zn10 -0.01254 0.02312 -0.00752
Zn11 0.00056 0.00064 0.00195
Zn12 -0.00105 -0.00082 -0.00052
Rb1 0.00102 -0.00026 -0.00002
Rb2 0.00042 -0.00021 0.00013
Rb3 -0.00071 0.00034 -0.00017
Rb4 -0.00026 -0.00008 0.00007
Cs1 0.00061 -0.00009 -0.00031
Cs2 0.00012 0.00055 0.00190
Cs3 -0.00033 0.00011 -0.00080
Cs4 -0.00009 -0.00057 0.00101
Au1 0.00135 0.00096 -0.00201
Au2 -0.00066 -0.00079 0.00032
Au3 -0.00036 0.00173 0.00190
Au4 -0.00319 -0.00345 0.01082

H34 moved by 0.00084 -0.01498 0.00003
H1 -0.00010 0.00003 -0.00003
H2 -0.00049 -0.00072 0.00020
H3 0.00012 -0.00006 -0.00004
H4 0.00040 0.00092 -0.00012
H5 -0.00001 0.00012 0.00053
H6 0.00011 -0.00004 0.00001
H7 -0.00044 0.00108 0.00129
H8 0.00000 -0.00083 0.00144
H9 -0.00053 0.00058 -0.00062
H10 0.00017 -0.00022 -0.00031
H11 0.00027 -0.00036 0.00014
H12 0.00030 -0.00019 0.00029
H13 -0.00031 -0.00131 0.00025
H14 -0.00008 -0.00024 0.00040
H15 -0.00082 -0.00072 -0.00046
H16 -0.00016 0.00061 0.00025
H17 -0.00040 0.00017 0.00029
H18 0.00074 -0.00020 0.00011
H19 -0.00030 -0.00027 0.00016
H20 -0.00026 0.00010 0.00009
H21 0.00029 -0.00029 -0.00050
H22 -0.00016 0.00000 -0.00018
H23 0.00005 0.00019 -0.00036
H24 -0.00097 0.00055 0.00021
H25 0.00025 0.00067 0.00049
H26 0.00008 0.00018 -0.00005
H27 -0.00091 0.00030 0.00011
H28 0.00038 -0.00305 -0.00048
H29 0.00054 -0.00322 -0.00152
H30 0.00208 -0.00265 -0.00127
H31 -0.00031 -0.00019 0.00075
H32 0.00035 -0.00029 -0.00007
H33 -0.00093 0.00001 -0.00020
H34 -0.01453 0.03247 0.00950
H35 -0.00062 -0.00011 -0.00022
H36 0.00111 0.00034 0.00052
Zn1 -0.00075 -0.00384 0.00038
Zn2 0.00119 0.00100 0.00001
Zn3 -0.00006 0.00066 0.00175
Zn4 -0.00061 0.00054 -0.00023
Zn5 -0.00010 -0.00039 0.00114
Zn6 -0.00001 -0.00075 0.00024
Zn7 0.00093 -0.00069 0.00047
Zn8 -0.00008 0.00030 -0.00038
Zn9 0.00041 0.00009 -0.00046
Zn10 0.00909 -0.02024 0.00621
Zn11 -0.00134 -0.00061 -0.00072
Zn12 0.00107 -0.00045 -0.00009
Rb1 0.00101 -0.00027 -0.00029
Rb2 0.00001 -0.00015 -0.00041
Rb3 -0.00071 0.00034 -0.00040
Rb4 -0.00034 -0.00009 -0.00022
Cs1 0.00031 -0.00012 0.00050
Cs2 0.00012 0.00020 -0.00228
Cs3 -0.00023 -0.00003 -0.00005
Cs4 -0.00023 -0.00031 0.00022
Au1 0.00134 0.00102 -0.00200
Au2 -0.00069 -0.00071 0.00037
Au3 0.00374 -0.00067 -0.00389
Au4 0.00100 0.00182 -0.01052

H34 moved by -0.00199 -0.00056 0.01486
H1 -0.00002 0.00021 -0.00001
H2 -0.00041 -0.00070 0.00005
H3 0.00006 -0.00003 -0.00011
H4 0.00029 0.00089 0.00011
H5 -0.00010 -0.00005 0.00047
H6 0.00025 -0.00011 0.00004
H7 -0.00019 0.00157 0.00519
H8 -0.00066 -0.00119 0.00278
H9 -0.00015 0.00147 0.00002
H10 0.00022 -0.00013 0.00031
H11 0.00023 -0.00041 0.00062
H12 0.00042 -0.00020 0.00071
H13 0.00030 -0.00006 0.00079
H14 -0.00020 -0.00076 0.00059
H15 -0.00068 -0.00080 -0.00099
H16 -0.00002 0.00048 0.00081
H17 -0.00048 0.00017 0.00060
H18 0.00085 -0.00017 0.00043
H19 -0.00026 -0.00026 0.00016
H20 -0.00021 0.00015 -0.00006
H21 0.00038 -0.00001 -0.00052
H22 -0.00007 -0.00012 -0.00011
H23 0.00002 0.00022 -0.00034
H24 -0.00087 0.00029 0.00022
H25 0.00025 0.00056 0.00101
H26 0.00011 0.00020 0.00043
H27 -0.00075 0.00009 0.00047
H28 0.00030 -0.00563 0.00006
H29 0.00035 -0.00027 -0.00132
H30 0.00287 -0.00149 -0.00090
H31 -0.00015 -0.00034 0.00126
H32 0.00006 -0.00032 0.00029
H33 -0.00069 0.00027 0.00045
H34 0.01571 -0.00789 -0.12619
H35 -0.00081 -0.00032 -0.00079
H36 0.00050 -0.00083 -0.00023
Zn1 -0.00233 -0.00504 0.00354
Zn2 0.00350 0.00279 0.00158
Zn3 -0.00001 0.00294 0.00279
Zn4 -0.00084 0.00075 -0.00075
Zn5 -0.00014 -0.00049 0.00073
Zn6 0.00013 -0.00085 -0.00021
Zn7 0.00062 -0.00039 -0.00001
Zn8 0.00028 0.00034 -0.00079
Zn9 0.00010 -0.00003 -0.00087
Zn10 -0.00898 0.01563 0.00621
Zn11 -0.00083 0.00186 0.00141
Zn12 0.00049 0.00030 0.00221
Rb1 0.00104 -0.00024 -0.00091
Rb2 -0.00021 0.00005 -0.00106
Rb3 -0.00069 0.00031 -0.00083
Rb4 -0.00046 -0.00007 -0.00075
Cs1 0.00152 -0.00043 0.00210
Cs2 0.00019 0.00166 0.00548
Cs3 -0.00036 0.00015 0.00087
Cs4 -0.00020 -0.00044 0.00054
Au1 0.00142 0.00117 -0.00181
Au2 -0.00076 -0.00063 0.00045
Au3 0.00153 0.00323 -0.00045
Au4 -0.01144 -0.00705 0.09424

H34 moved by 0.00199 0.00056 -0.01486
H1 -0.00034 -0.00030 -0.00006
H2 -0.00060 -0.00072 0.00045
H3 0.00033 -0.00025 0.00002
H4 0.00061 0.00094 -0.00057
H5 0.00020 0.00043 0.00053
H6 -0.00012 0.00014 -0.00006
H7 0.00005 -0.00062 -0.00457
H8 0.00085 0.00144 -0.00258
H9 -0.00048 -0.00090 -0.00042
H10 0.00011 -0.00035 -0.00120
H11 0.00034 -0.00028 -0.00060
H12 0.00009 -0.00017 -0.00034
H13 -0.00079 -0.00039 0.00001
H14 0.00053 0.00048 -0.00060
H15 -0.00114 0.00085 0.00060
H16 -0.00038 0.00081 -0.00061
H17 -0.00029 0.00020 -0.00015
H18 0.00057 -0.00024 -0.00038
H19 -0.00038 -0.00028 0.00020
H20 -0.00026 0.00004 0.00027
H21 -0.00001 -0.00050 -0.00051
H22 -0.00009 0.00010 -0.00029
H23 0.00007 0.00015 -0.00036
H24 -0.00105 0.00079 0.00038
H25 0.00024 0.00074 -0.00037
H26 0.00006 0.00024 -0.00082
H27 -0.00113 0.00051 -0.00044
H28 0.00001 0.00503 -0.00033
H29 -0.00014 -0.00044 0.00171
H30 0.00021 0.00149 0.00210
H31 -0.00050 0.00002 -0.00013
H32 0.00068 -0.00025 -0.00060
H33 -0.00121 -0.00027 -0.00103
H34 -0.01557 0.00922 0.11917
H35 -0.00047 0.00022 0.00041
H36 0.00114 0.00070 0.00080
Zn1 0.00270 0.00364 -0.00248
Zn2 -0.00336 -0.00139 -0.00143
Zn3 0.00119 -0.00222 -0.00440
Zn4 -0.00022 0.00027 0.00049
Zn5 0.00002 -0.00024 0.00179
Zn6 -0.00029 -0.00067 0.00093
Zn7 0.00130 -0.00107 0.00120
Zn8 -0.00050 0.00028 0.00026
Zn9 0.00075 0.00027 0.00014
Zn10 0.00682 -0.01496 -0.00760
Zn11 0.00004 -0.00189 -0.00010
Zn12 -0.00044 -0.00161 -0.00280
Rb1 0.00100 -0.00029 0.00061
Rb2 0.00064 -0.00041 0.00079
Rb3 -0.00072 0.00038 0.00026
Rb4 -0.00014 -0.00011 0.00061
Cs1 -0.00059 0.00022 -0.00193
Cs2 0.00004 -0.00102 -0.00627
Cs3 -0.00019 -0.00008 -0.00171
Cs4 -0.00012 -0.00044 0.00068
Au1 0.00127 0.00081 -0.00220
Au2 -0.00059 -0.00087 0.00025
Au3 0.00188 -0.00222 -0.00155
Au4 0.00839 0.00503 -0.08513

H35 moved by 0.01500 -0.00003 0.00000
H1 -0.00023 -0.00010 0.00003
H2 -0.00051 -0.00071 0.00028
H3 0.00020 -0.00015 -0.00005
H4 0.00045 0.00092 -0.00026
H5 0.00009 0.00029 0.00053
H6 0.00003 0.00003 0.00000
H7 -0.00009 0.00047 0.00014
H8 0.00012 0.00014 -0.00009
H9 -0.00066 0.00032 -0.00028
H10 0.00015 -0.00026 -0.00059
H11 0.00029 -0.00032 -0.00010
H12 0.00022 -0.00019 0.00012
H13 -0.00077 -0.00004 0.00009
H14 0.00022 -0.00012 -0.00005
H15 -0.00110 0.00008 -0.00017
H16 -0.00022 0.00066 0.00000
H17 -0.00036 0.00019 0.00017
H18 0.00068 -0.00021 -0.00003
H19 -0.00027 -0.00026 0.00028
H20 -0.00024 0.00043 -0.00021
H21 0.00066 -0.00009 -0.00031
H22 0.00033 -0.00046 0.00010
H23 0.00005 0.00017 -0.00044
H24 -0.00100 0.00035 0.00003
H25 0.00028 0.00058 0.00026
H26 0.00008 0.00031 -0.00031
H27 -0.00087 0.00025 0.00003
H28 0.00463 0.00030 -0.00104
H29 0.00624 -0.00054 -0.00094
H30 0.00419 0.00086 0.00058
H31 -0.00038 -0.00015 0.00020
H32 0.00031 -0.00028 -0.00018
H33 -0.00092 0.00004 -0.00030
H34 -0.00004 0.00030 0.00038
H35 -0.16466 -0.00395 0.00219
H36 0.00522 -0.00037 0.00022
Zn1 0.00037 -0.00115 0.00072
Zn2 -0.00010 0.00073 0.00013
Zn3 0.00110 0.00072 -0.00043
Zn4 -0.00047 0.00054 -0.00005
Zn5 -0.00003 -0.00039 0.00131
Zn6 -0.00014 -0.00078 0.00045
Zn7 0.00089 -0.00062 0.00069
Zn8 -0.00004 0.00024 -0.00016
Zn9 0.00038 0.00007 -0.00025
Zn10 -0.00081 -0.00154 0.00044
Zn11 -0.00073 0.00142 0.00263
Zn12 0.13611 0.00247 0.00180
Rb1 0.00102 -0.00026 -0.00011
Rb2 0.00027 -0.00021 0.00003
Rb3 -0.00072 0.00034 -0.00025
Rb4 -0.00034 -0.00008 0.00011
Cs1 0.00065 -0.00037 -0.00040
Cs2 0.00006 0.00026 -0.00070
Cs3 0.00076 -0.00007 0.00154
Cs4 0.00444 0.00010 -0.00442
Au1 0.00138 0.00096 -0.00190
Au2 -0.00067 -0.00078 0.00032
Au3 0.00524 0.00075 -0.00227
Au4 -0.00075 -0.00084 0.00046

H35 moved by -0.01500 0.00003 0.00000
H1 -0.00014 0.00001 -0.00009
H2 -0.00050 -0.00071 0.00023
H3 0.00019 -0.00013 -0.00005
H4 0.00044 0.00092 -0.00021
H5 0.00001 0.00010 0.00047
H6 0.00010 0.00000 -0.00002
H7 -0.00005 0.00047 0.00047
H8 0.00008 0.00014 0.00027
H9 0.00003 0.00026 -0.00011
H10 0.00018 -0.00022 -0.00030
H11 0.00028 -0.00037 0.00012
H12 0.00029 -0.00018 0.00026
H13 0.00027 -0.00039 0.00069
H14 0.00009 -0.00016 0.00007
H15 -0.00072 -0.00003 -0.00021
H16 -0.00018 0.00063 0.00020
H17 -0.00041 0.00018 0.00027
H18 0.00074 -0.00020 0.00007
H19 -0.00037 -0.00029 0.00008
H20 -0.00023 -0.00024 0.00040
H21 -0.00027 -0.00041 -0.00072
H22 -0.00048 0.00044 -0.00050
H23 0.00004 0.00020 -0.00026
H24 -0.00091 0.00072 0.00057
H25 0.00021 0.00072 0.00038
H26 0.00009 0.00013 -0.00008
H27 -0.00101 0.00034 0.00000
H28 -0.00437 -0.00097 0.00074
H29 -0.00608 -0.00015 0.00129
H30 -0.00110 -0.00085 0.00060
H31 -0.00027 -0.00017 0.00093
H32 0.00042 -0.00029 -0.00014
H33 -0.00098 -0.00002 -0.00027
H34 -0.00050 0.00032 0.00066
H35 0.17424 0.00426 -0.00238
H36 -0.00356 0.00025 0.00034
Zn1 -0.00003 -0.00032 0.00018
Zn2 0.00028 0.00075 -0.00021
Zn3 0.00008 0.00005 -0.00123
Zn4 -0.00059 0.00048 -0.00022
Zn5 -0.00009 -0.00035 0.00120
Zn6 -0.00002 -0.00074 0.00026
Zn7 0.00103 -0.00083 0.00049
Zn8 -0.00017 0.00038 -0.00037
Zn9 0.00046 0.00017 -0.00048
Zn10 -0.00152 0.00238 -0.00164
Zn11 -0.00011 -0.00142 -0.00126
Zn12 -0.14694 -0.00422 -0.00234
Rb1 0.00101 -0.00027 -0.00020
Rb2 0.00016 -0.00015 -0.00031
Rb3 -0.00070 0.00035 -0.00032
Rb4 -0.00027 -0.00010 -0.00027
Cs1 0.00027 0.00016 0.00059
Cs2 0.00017 0.00047 0.00026
Cs3 -0.00129 0.00014 -0.00235
Cs4 -0.00461 -0.00098 0.00546
Au1 0.00131 0.00101 -0.00210
Au2 -0.00067 -0.00072 0.00038
Au3 -0.00183 0.00024 0.00026
Au4 -0.00151 -0.00076 0.00042

H35 moved by -0.00084 0.01498 -0.00003
H1 -0.00017 -0.00003 -0.00007
H2 -0.00051 -0.00071 0.00025
H3 0.00019 -0.00013 -0.00004
H4 0.00045 0.00092 -0.00023
H5 0.00004 0.00016 0.00049
H6 0.00007 0.00001 -0.00002
H7 -0.00003 0.00050 0.00032
H8 0.00008 0.00018 0.00016
H9 -0.00032 0.00035 -0.00013
H10 0.00016 -0.00024 -0.00045
H11 0.00029 -0.00035 0.00002
H12 0.00025 -0.00018 0.00019
H13 -0.00073 -0.00019 -0.00009
H14 0.00017 -0.00010 0.00003
H15 -0.00085 -0.00003 -0.00002
H16 -0.00021 0.00065 0.00010
H17 -0.00038 0.00018 0.00022
H18 0.00071 -0.00021 0.00002
H19 -0.00033 -0.00033 0.00023
H20 -0.00030 0.00081 -0.00038
H21 -0.00012 -0.00047 -0.00075
H22 0.00017 -0.00052 0.00022
H23 0.00006 0.00029 -0.00039
H24 -0.00062 0.00099 0.00069
H25 0.00016 0.00073 0.00050
H26 0.00014 0.00022 -0.00031
H27 -0.00093 0.00033 0.00008
H28 0.00479 0.00147 0.00038
H29 -0.00773 0.00228 0.00052
H30 0.00264 0.00100 0.00057
H31 -0.00032 -0.00017 0.00058
H32 0.00038 -0.00020 -0.00018
H33 -0.00096 0.00001 -0.00031
H34 -0.00054 0.00036 0.00023
H35 0.00406 -0.01188 0.00001
H36 0.00008 0.00036 0.00135
Zn1 0.00023 -0.00105 0.00049
Zn2 0.00006 0.00063 -0.00002
Zn3 0.00061 0.00031 -0.00110
Zn4 -0.00053 0.00050 -0.00014
Zn5 -0.00005 -0.00036 0.00126
Zn6 -0.00008 -0.00076 0.00036
Zn7 0.00096 -0.00069 0.00048
Zn8 -0.00017 0.00018 -0.00029
Zn9 0.00041 0.00015 -0.00028
Zn10 0.00068 0.00071 0.00123
Zn11 -0.00138 0.00049 -0.00221
Zn12 -0.00338 0.00499 -0.00019
Rb1 0.00102 -0.00027 -0.00015
Rb2 0.00022 -0.00020 -0.00017
Rb3 -0.00071 0.00036 -0.00028
Rb4 -0.00030 -0.00008 -0.00008
Cs1 0.00042 -0.00222 -0.00021
Cs2 0.00018 -0.00032 -0.00003
Cs3 -0.00048 0.00073 -0.00130
Cs4 -0.00036 0.00092 0.00086
Au1 0.00134 0.00098 -0.00202
Au2 -0.00064 -0.00072 0.00035
Au3 0.00316 0.00040 -0.00131
Au4 -0.00105 -0.00072 0.00096

H35 moved by 0.00084 -0.01498 0.00003
H1 -0.00020 -0.00006 0.00000
H2 -0.00051 -0.00071 0.00026
H3 0.00019 -0.00015 -0.00005
H4 0.00045 0.00092 -0.00023
H5 0.00006 0.00023 0.00051
H6 0.00006 0.00002 0.00000
H7 -0.00011 0.00044 0.00030
H8 0.00012 0.00010 0.00001
H9 -0.00031 0.00022 -0.00026
H10 0.00017 -0.00024 -0.00043
H11 0.00029 -0.00034 0.00001
H12 0.00026 -0.00019 0.00019
H13 0.00023 -0.00024 0.00089
H14 0.00015 -0.00018 -0.00002
H15 -0.00097 0.00008 -0.00036
H16 -0.00019 0.00064 0.00010
H17 -0.00039 0.00018 0.00023
H18 0.00071 -0.00020 0.00003
H19 -0.00031 -0.00022 0.00013
H20 -0.00017 -0.00060 0.00055
H21 0.00051 -0.00003 -0.00028
H22 -0.00032 0.00050 -0.00061
H23 0.00003 0.00008 -0.00031
H24 -0.00130 0.00007 -0.00011
H25 0.00033 0.00057 0.00014
H26 0.00003 0.00022 -0.00008
H27 -0.00095 0.00026 -0.00004
H28 -0.00448 -0.00213 -0.00069
H29 0.00792 -0.00299 -0.00018
H30 0.00046 -0.00097 0.00061
H31 -0.00032 -0.00015 0.00056
H32 0.00035 -0.00037 -0.00014
H33 -0.00094 0.00001 -0.00026
H34 -0.00001 0.00027 0.00082
H35 -0.00659 0.01177 -0.00037
H36 0.00158 -0.00050 -0.00079
Zn1 0.00010 -0.00042 0.00041
Zn2 0.00013 0.00085 -0.00006
Zn3 0.00056 0.00046 -0.00057
Zn4 -0.00053 0.00052 -0.00013
Zn5 -0.00007 -0.00038 0.00125
Zn6 -0.00008 -0.00076 0.00035
Zn7 0.00095 -0.00077 0.00071
Zn8 -0.00005 0.00044 -0.00025
Zn9 0.00043 0.00009 -0.00045
Zn10 -0.00296 0.00014 -0.00243
Zn11 0.00058 -0.00050 0.00358
Zn12 0.00466 -0.00633 -0.00033
Rb1 0.00102 -0.00026 -0.00015
Rb2 0.00022 -0.00016 -0.00011
Rb3 -0.00071 0.00032 -0.00030
Rb4 -0.00031 -0.00010 -0.00008
Cs1 0.00050 0.00201 0.00040
Cs2 0.00007 0.00105 -0.00040
Cs3 -0.00007 -0.00065 0.00045
Cs4 0.00000 -0.00181 0.00040
Au1 0.00135 0.00100 -0.00198
Au2 -0.00071 -0.00077 0.00034
Au3 0.00026 0.00060 -0.00070
Au4 -0.00122 -0.00089 -0.00008

H35 moved by -0.00199 -0.00056 0.01486
H1 -0.00024 -0.00008 0.00009
H2 -0.00050 -0.00071 0.00023
H3 0.00024 -0.00018 -0.00009
H4 0.00046 0.00093 -0.00020
H5 0.00011 0.00030 0.00045
H6 0.00004 0.00003 0.00002
H7 -0.00012 0.00042 0.00039
H8 0.00006 0.00023 0.00011
H9 -0.00021 -0.00017 0.00001
H10 0.00014 -0.00024 -0.00004
H11 0.00025 -0.00039 0.00038
H12 0.00032 -0.00022 0.00040
H13 0.00108 -0.00047 0.00076
H14 0.00011 -0.00011 0.00014
H15 -0.00108 0.00018 -0.00013
H16 -0.00013 0.00057 0.00047
H17 -0.00045 0.00017 0.00046
H18 0.00076 -0.00018 0.00021
H19 -0.00016 -0.00014 0.00011
H20 -0.00014 -0.00045 0.00008
H21 -0.00014 -0.00061 -0.00038
H22 -0.00043 0.00053 0.00001
H23 -0.00011 0.00011 -0.00044
H24 -0.00065 0.00088 0.00030
H25 0.00020 0.00070 0.00058
H26 0.00004 0.00011 0.00014
H27 -0.00088 0.00035 0.00022
H28 0.00476 0.00310 -0.00062
H29 0.00330 -0.00267 -0.00176
H30 0.00149 -0.00035 -0.00121
H31 -0.00023 -0.00024 0.00110
H32 0.00036 -0.00031 0.00000
H33 -0.00091 -0.00002 -0.00012
H34 -0.00014 0.00034 -0.00002
H35 0.02354 0.00122 -0.02024
H36 0.00012 0.00094 -0.00109
Zn1 0.00053 0.00012 0.00038
Zn2 -0.00002 0.00073 -0.00009
Zn3 0.00053 -0.00018 -0.00110
Zn4 -0.00064 0.00060 -0.00044
Zn5 -0.00010 -0.00042 0.00098
Zn6 0.00008 -0.00074 0.00003
Zn7 0.00084 -0.00074 0.00030
Zn8 -0.00002 0.00038 -0.00053
Zn9 0.00039 0.00009 -0.00067
Zn10 -0.00249 0.00070 0.00298
Zn11 -0.00220 -0.00104 0.00353
Zn12 -0.01983 -0.00147 0.00714
Rb1 0.00101 -0.00027 -0.00042
Rb2 0.00024 -0.00018 -0.00075
Rb3 -0.00072 0.00034 -0.00064
Rb4 -0.00038 -0.00010 -0.00076
Cs1 0.00039 -0.00017 0.00083
Cs2 0.00001 0.00050 -0.00005
Cs3 0.00158 -0.00036 0.00373
Cs4 -0.00467 -0.00083 0.00635
Au1 0.00128 0.00106 -0.00201
Au2 -0.00071 -0.00068 0.00041
Au3 -0.00484 -0.00006 -0.00005
Au4 -0.00114 -0.00087 0.00049

H35 moved by 0.00199 0.00056 -0.01486
H1 -0.00012 -0.00001 -0.00015
H2 -0.00051 -0.00071 0.00028
H3 0.00015 -0.00010 -0.00001
H4 0.00044 0.00090 -0.00026
H5 -0.00001 0.00009 0.00055
H6 0.00009 0.00001 -0.00005
H7 -0.00002 0.00053 0.00022
H8 0.00013 0.00004 0.00006
H9 -0.00041 0.00075 -0.00040
H10 0.00019 -0.00024 -0.00084
H11 0.00033 -0.00030 -0.00036
H12 0.00019 -0.00016 -0.00003
H13 -0.00156 0.00004 0.00003
H14 0.00021 -0.00017 -0.00013
H15 -0.00073 -0.00012 -0.00026
H16 -0.00027 0.00072 -0.00026
H17 -0.00032 0.00020 -0.00001
H18 0.00066 -0.00023 -0.00017
H19 -0.00048 -0.00040 0.00024
H20 -0.00033 0.00065 0.00011
H21 0.00052 0.00011 -0.00066
H22 0.00028 -0.00056 -0.00042
H23 0.00021 0.00026 -0.00026
H24 -0.00127 0.00019 0.00029
H25 0.00030 0.00060 0.00007
H26 0.00013 0.00033 -0.00052
H27 -0.00100 0.00024 -0.00018
H28 -0.00443 -0.00376 0.00035
H29 -0.00303 0.00195 0.00211
H30 0.00160 0.00038 0.00239
H31 -0.00042 -0.00008 0.00004
H32 0.00037 -0.00026 -0.00031
H33 -0.00099 0.00004 -0.00045
H34 -0.00041 0.00028 0.00107
H35 -0.02630 -0.00133 0.02016
H36 0.00152 -0.00107 0.00164
Zn1 -0.00018 -0.00159 0.00052
Zn2 0.00021 0.00075 0.00001
Zn3 0.00064 0.00094 -0.00056
Zn4 -0.00043 0.00042 0.00017
Zn5 -0.00002 -0.00032 0.00152
Zn6 -0.00024 -0.00078 0.00068
Zn7 0.00107 -0.00071 0.00088
Zn8 -0.00020 0.00024 -0.00001
Zn9 0.00046 0.00014 -0.00006
Zn10 0.00021 0.00015 -0.00417
Zn11 0.00140 0.00102 -0.00215
Zn12 0.02092 0.00020 -0.00804
Rb1 0.00103 -0.00026 0.00012
Rb2 0.00019 -0.00018 0.00047
Rb3 -0.00070 0.00035 0.00007
Rb4 -0.00022 -0.00007 0.00060
Cs1 0.00053 -0.00004 -0.00062
Cs2 0.00024 0.00022 -0.00039
Cs3 -0.00202 0.00040 -0.00436
Cs4 0.00458 -0.00005 -0.00530
Au1 0.00141 0.00092 -0.00200
Au2 -0.00064 -0.00082 0.00029
Au3 0.00822 0.00104 -0.00194
Au4 -0.00113 -0.00073 0.00039

H36 moved by 0.01500 -0.00003 0.00000
H1 -0.00015 -0.00003 -0.00002
H2 -0.00050 -0.00071 0.00024
H3 0.00018 -0.00013 -0.00005
H4 0.00044 0.00093 -0.00021
H5 0.00005 0.00016 0.00049
H6 0.00010 0.00000 -0.00002
H7 -0.00007 0.00040 0.00048
H8 0.00015 0.00013 0.00028
H9 0.00026 0.00039 -0.00049
H10 0.00017 -0.00023 -0.00034
H11 0.00028 -0.00037 0.00013
H12 0.00028 -0.00019 0.00025
H13 -0.00039 -0.00033 0.00069
H14 0.00000 -0.00010 -0.00016
H15 0.00078 0.00017 0.00125
H16 -0.00017 0.00062 0.00025
H17 -0.00041 0.00017 0.00027
H18 0.00073 -0.00020 0.00008
H19 -0.00030 -0.00027 0.00013
H20 0.00029 0.00021 0.00012
H21 0.00011 -0.00022 -0.00045
H22 -0.00053 -0.00014 -0.00011
H23 0.00004 0.00019 -0.00028
H24 -0.00087 0.00047 0.00023
H25 0.00022 0.00071 0.00044
H26 0.00006 0.00018 -0.00003
H27 -0.00097 0.00031 0.00001
H28 0.00048 -0.00051 -0.00033
H29 0.00743 -0.00178 -0.00009
H30 0.00113 -0.00002 0.00040
H31 -0.00032 -0.00018 0.00084
H32 0.00040 -0.00030 -0.00011
H33 -0.00097 -0.00001 -0.00028
H34 0.00040 0.00006 0.00028
H35 0.00375 -0.00058 -0.00034
H36 -0.13938 -0.00276 -0.03278
Zn1 -0.00054 -0.00062 0.00008
Zn2 0.00066 0.00063 -0.00033
Zn3 0.00216 0.00027 -0.00287
Zn4 -0.00059 0.00051 -0.00020
Zn5 -0.00009 -0.00037 0.00118
Zn6 -0.00003 -0.00072 0.00027
Zn7 0.00101 -0.00073 0.00052
Zn8 -0.00014 0.00034 -0.00040
Zn9 0.00048 0.00012 -0.00048
Zn10 -0.00025 0.00039 0.00015
Zn11 0.11508 0.00345 0.03329
Zn12 -0.00003 0.00249 0.00024
Rb1 0.00101 -0.00027 -0.00021
Rb2 0.00015 -0.00031 -0.00031
Rb3 -0.00071 0.00034 -0.00033
Rb4 -0.00027 -0.00004 -0.00027
Cs1 0.00294 -0.00449 -0.00086
Cs2 0.00026 0.00020 0.00016
Cs3 0.00020 0.00129 -0.00118
Cs4 0.00094 -0.00028 0.00108
Au1 0.00131 0.00101 -0.00205
Au2 -0.00071 -0.00072 0.00037
Au3 0.00340 0.00048 -0.00069
Au4 0.00101 0.00097 0.00209

H36 moved by -0.01500 0.00003 0.00000
H1 -0.00022 -0.00006 -0.00004
H2 -0.00052 -0.00071 0.00027
H3 0.00021 -0.00016 -0.00005
H4 0.00046 0.00091 -0.00025
H5 0.00005 0.00022 0.00051
H6 0.00003 0.00003 0.00000
H7 -0.00007 0.00054 0.00013
H8 0.00004 0.00015 -0.00011
H9 -0.00089 0.00019 0.00011
H10 0.00016 -0.00025 -0.00054
H11 0.00029 -0.00032 -0.00010
H12 0.00023 -0.00018 0.00013
H13 -0.00010 -0.00011 0.00012
H14 0.00032 -0.00018 0.00017
H15 -0.00260 -0.00012 -0.00164
H16 -0.00024 0.00067 -0.00004
H17 -0.00036 0.00020 0.00017
H18 0.00069 -0.00021 -0.00003
H19 -0.00034 -0.00028 0.00023
H20 -0.00078 -0.00002 0.00008
H21 0.00027 -0.00029 -0.00059
H22 0.00038 0.00012 -0.00029
H23 0.00005 0.00018 -0.00042
H24 -0.00105 0.00060 0.00037
H25 0.00027 0.00059 0.00020
H26 0.00011 0.00026 -0.00036
H27 -0.00091 0.00028 0.00003
H28 -0.00020 -0.00016 0.00005
H29 -0.00710 0.00104 0.00040
H30 0.00196 0.00004 0.00079
H31 -0.00033 -0.00014 0.00030
H32 0.00033 -0.00027 -0.00020
H33 -0.00092 0.00002 -0.00029
H34 -0.00094 0.00058 0.00077
H35 -0.00504 0.00044 -0.00006
H36 0.13280 0.00210 0.03024
Zn1 0.00089 -0.00084 0.00082
Zn2 -0.00049 0.00086 0.00025
Zn3 -0.00097 0.00050 0.00124
Zn4 -0.00047 0.00050 -0.00006
Zn5 -0.00003 -0.00037 0.00133
Zn6 -0.00013 -0.00080 0.00044
Zn7 0.00091 -0.00072 0.00067
Zn8 -0.00008 0.00028 -0.00014
Zn9 0.00037 0.00012 -0.00025
Zn10 -0.00204 0.00048 -0.00137
Zn11 -0.10770 -0.00301 -0.02887
Zn12 0.00015 -0.00383 -0.00083
Rb1 0.00102 -0.00026 -0.00010
Rb2 0.00028 -0.00005 0.00002
Rb3 -0.00071 0.00034 -0.00024
Rb4 -0.00034 -0.00014 0.00011
Cs1 -0.00209 0.00443 0.00111
Cs2 -0.00001 0.00053 -0.00058
Cs3 -0.00076 -0.00124 0.00035
Cs4 -0.00127 -0.00059 0.00020
Au1 0.00138 0.00097 -0.00196
Au2 -0.00064 -0.00077 0.00032
Au3 -0.00002 0.00050 -0.00131
Au4 -0.00330 -0.00260 -0.00123

H36 moved by -0.00084 0.01498 -0.00003
H1 -0.00015 0.00000 -0.00006
H2 -0.00051 -0.00072 0.00024
H3 0.00018 -0.00010 -0.00004
H4 0.00044 0.00093 -0.00021
H5 0.00002 0.00014 0.00051
H6 0.00007 -0.00001 -0.00003
H7 -0.00005 0.00089 0.00021
H8 0.00020 -0.00010 0.00044
H9 -0.00017 0.00065 -0.00020
H10 0.00017 -0.00022 -0.00038
H11 0.00028 -0.00037 0.00008
H12 0.00027 -0.00018 0.00022
H13 0.00011 0.00051 -0.00059
H14 0.00020 -0.00019 0.00019
H15 -0.00086 -0.00090 -0.00007
H16 -0.00020 0.00064 0.00015
H17 -0.00039 0.00018 0.00025
H18 0.00072 -0.00021 0.00004
H19 -0.00030 -0.00026 0.00019
H20 -0.00036 -0.00003 0.00011
H21 0.00021 -0.00035 -0.00059
H22 -0.00009 0.00026 -0.00034
H23 0.00005 0.00016 -0.00037
H24 -0.00099 0.00066 0.00040
H25 0.00025 0.00075 0.00031
H26 0.00010 0.00016 -0.00020
H27 -0.00095 0.00034 0.00002
H28 0.00024 -0.00004 -0.00033
H29 -0.00018 -0.00102 -0.00020
H30 0.00156 0.00069 0.00014
H31 -0.00034 -0.00017 0.00086
H32 0.00041 -0.00028 -0.00020
H33 -0.00096 -0.00003 -0.00030
H34 0.00100 0.00000 -0.00008
H35 -0.00119 0.00039 0.00080
H36 0.00666 -0.01963 -0.00277
Zn1 0.00024 -0.00161 0.00000
Zn2 0.00051 0.00062 -0.00049
Zn3 0.00040 0.00232 -0.00043
Zn4 -0.00056 0.00047 -0.00017
Zn5 -0.00007 -0.00035 0.00123
Zn6 -0.00004 -0.00073 0.00031
Zn7 0.00096 -0.00083 0.00058
Zn8 -0.00017 0.00030 -0.00028
Zn9 0.00044 0.00018 -0.00037
Zn10 -0.00122 -0.00078 0.00028
Zn11 -0.00156 0.00559 -0.00015
Zn12 -0.00193 -0.00045 -0.00085
Rb1 0.00102 -0.00027 -0.00017
Rb2 0.00017 -0.00021 -0.00037
Rb3 -0.00071 0.00035 -0.00033
Rb4 -0.00028 -0.00003 -0.00016
Cs1 -0.00301 0.00505 0.00196
Cs2 -0.00017 0.00021 0.00045
Cs3 0.00009 0.00140 -0.00165
Cs4 0.00008 0.00106 0.00234
Au1 0.00131 0.00099 -0.00210
Au2 -0.00064 -0.00071 0.00034
Au3 -0.00311 0.00250 -0.00186
Au4 0.00282 0.00238 0.00368

H36 moved by 0.00084 -0.01498 0.00003
H1 -0.00022 -0.00009 0.00000
H2 -0.00051 -0.00070 0.00027
H3 0.00021 -0.00018 -0.00006
H4 0.00046 0.00091 -0.00025
H5 0.00008 0.00025 0.00049
H6 0.00005 0.00004 0.00000
H7 -0.00009 0.00005 0.00040
H8 -0.00001 0.00038 -0.00026
H9 -0.00045 -0.00007 -0.00018
H10 0.00016 -0.00026 -0.00050
H11 0.00029 -0.00032 -0.00005
H12 0.00024 -0.00020 0.00016
H13 -0.00060 -0.00095 0.00140
H14 0.00011 -0.00009 -0.00018
H15 -0.00096 0.00095 -0.00032
H16 -0.00020 0.00065 0.00006
H17 -0.00038 0.00019 0.00020
H18 0.00070 -0.00020 0.00001
H19 -0.00034 -0.00029 0.00017
H20 -0.00012 0.00022 0.00009
H21 0.00017 -0.00016 -0.00045
H22 -0.00006 -0.00028 -0.00007
H23 0.00005 0.00021 -0.00032
H24 -0.00093 0.00042 0.00020
H25 0.00025 0.00055 0.00033
H26 0.00007 0.00028 -0.00019
H27 -0.00093 0.00025 0.00001
H28 0.00006 -0.00063 0.00005
H29 0.00036 0.00032 0.00055
H30 0.00153 -0.00067 0.00104
H31 -0.00031 -0.00016 0.00027
H32 0.00032 -0.00029 -0.00011
H33 -0.00093 0.00004 -0.00026
H34 -0.00152 0.00065 0.00112
H35 -0.00009 -0.00048 -0.00119
H36 -0.00371 0.01940 0.00353
Zn1 0.00010 0.00014 0.00090
Zn2 -0.00033 0.00086 0.00041
Zn3 0.00076 -0.00157 -0.00121
Zn4 -0.00050 0.00055 -0.00010
Zn5 -0.00005 -0.00039 0.00128
Zn6 -0.00012 -0.00079 0.00040
Zn7 0.00095 -0.00062 0.00060
Zn8 -0.00004 0.00032 -0.00026
Zn9 0.00041 0.00006 -0.00036
Zn10 -0.00106 0.00164 -0.00150
Zn11 -0.00025 -0.00563 0.00119
Zn12 0.00198 -0.00088 0.00030
Rb1 0.00102 -0.00026 -0.00014
Rb2 0.00026 -0.00015 0.00009
Rb3 -0.00071 0.00034 -0.00025
Rb4 -0.00033 -0.00015 0.00000
Cs1 0.00375 -0.00510 -0.00168
Cs2 0.00041 0.00052 -0.00087
Cs3 -0.00069 -0.00137 0.00089
Cs4 -0.00042 -0.00196 -0.00117
Au1 0.00138 0.00099 -0.00191
Au2 -0.00070 -0.00079 0.00035
Au3 0.00651 -0.00151 -0.00014
Au4 -0.00510 -0.00400 -0.00279

H36 moved by -0.00199 -0.00056 0.01486
H1 -0.00023 -0.00006 0.00004
H2 -0.00050 -0.00072 0.00023
H3 0.00024 -0.00016 -0.00009
H4 0.00046 0.00094 -0.00021
H5 0.00013 0.00025 0.00043
H6 0.00004 0.00000 0.00001
H7 -0.00014 0.00046 0.00039
H8 0.00012 0.00006 0.00033
H9 -0.00074 0.00012 -0.00002
H10 0.00014 -0.00023 -0.00003
H11 0.00024 -0.00040 0.00042
H12 0.00033 -0.00021 0.00040
H13 -0.00046 -0.00003 -0.00036
H14 0.00021 0.00003 0.00013
H15 0.00033 0.00026 0.00133
H16 -0.00011 0.00056 0.00053
H17 -0.00044 0.00016 0.00046
H18 0.00077 -0.00018 0.00021
H19 -0.00028 -0.00018 0.00010
H20 -0.00012 0.00018 0.00002
H21 0.00011 -0.00023 -0.00047
H22 0.00003 -0.00013 0.00003
H23 0.00004 0.00010 -0.00026
H24 -0.00092 0.00054 0.00025
H25 0.00026 0.00079 0.00065
H26 0.00009 0.00011 0.00024
H27 -0.00094 0.00028 0.00015
H28 0.00015 -0.00001 -0.00116
H29 -0.00765 0.00198 0.00112
H30 0.00138 0.00017 -0.00041
H31 -0.00028 -0.00027 0.00131
H32 0.00033 -0.00032 0.00002
H33 -0.00094 0.00000 -0.00012
H34 -0.00067 0.00012 0.00003
H35 -0.00127 0.00106 -0.00154
H36 -0.01176 -0.00379 -0.02498
Zn1 0.00032 -0.00102 0.00030
Zn2 -0.00007 0.00041 -0.00017
Zn3 0.00338 0.00061 -0.00041
Zn4 -0.00065 0.00059 -0.00044
Zn5 -0.00011 -0.00042 0.00096
Zn6 0.00010 -0.00071 0.00002
Zn7 0.00093 -0.00073 0.00033
Zn8 -0.00008 0.00039 -0.00059
Zn9 0.00044 0.00011 -0.00070
Zn10 -0.00107 0.00023 0.00092
Zn11 0.01669 -0.00096 0.01313
Zn12 -0.00066 -0.00280 0.00324
Rb1 0.00101 -0.00027 -0.00042
Rb2 0.00028 -0.00028 -0.00090
Rb3 -0.00071 0.00034 -0.00055
Rb4 -0.00037 -0.00003 -0.00071
Cs1 -0.00144 0.00204 0.00240
Cs2 0.00065 0.00127 -0.00117
Cs3 -0.00127 -0.00188 0.00282
Cs4 0.00012 0.00129 0.00487
Au1 0.00125 0.00105 -0.00206
Au2 -0.00074 -0.00065 0.00042
Au3 0.00366 0.00043 -0.00131
Au4 0.00041 -0.00025 0.00084

H36 moved by 0.00199 0.00056 -0.01486
H1 -0.00013 -0.00003 -0.00010
H2 -0.00051 -0.00070 0.00028
H3 0.00015 -0.00012 -0.00001
H4 0.00044 0.00089 -0.00026
H5 -0.00003 0.00014 0.00056
H6 0.00009 0.00003 -0.00003
H7 0.00000 0.00048 0.00022
H8 0.00007 0.00022 -0.00016
H9 0.00012 0.00045 -0.00036
H10 0.00019 -0.00025 -0.00085
H11 0.00033 -0.00028 -0.00040
H12 0.00018 -0.00016 -0.00002
H13 -0.00003 -0.00040 0.00116
H14 0.00010 -0.00031 -0.00011
H15 -0.00215 -0.00021 -0.00172
H16 -0.00029 0.00073 -0.00033
H17 -0.00032 0.00020 -0.00002
H18 0.00065 -0.00023 -0.00016
H19 -0.00036 -0.00036 0.00026
H20 -0.00036 0.00000 0.00018
H21 0.00027 -0.00027 -0.00056
H22 -0.00019 0.00012 -0.00043
H23 0.00005 0.00027 -0.00044
H24 -0.00100 0.00053 0.00035
H25 0.00024 0.00051 -0.00001
H26 0.00009 0.00033 -0.00063
H27 -0.00095 0.00031 -0.00012
H28 0.00015 -0.00066 0.00088
H29 0.00786 -0.00270 -0.00075
H30 0.00171 -0.00015 0.00159
H31 -0.00036 -0.00006 -0.00018
H32 0.00040 -0.00025 -0.00034
H33 -0.00096 0.00002 -0.00045
H34 0.00011 0.00051 0.00103
H35 -0.00001 -0.00115 0.00116
H36 0.01424 0.00393 0.02621
Zn1 0.00002 -0.00045 0.00060
Zn2 0.00025 0.00107 0.00009
Zn3 -0.00221 0.00016 -0.00122
Zn4 -0.00041 0.00043 0.00017
Zn5 -0.00001 -0.00032 0.00155
Zn6 -0.00025 -0.00081 0.00069
Zn7 0.00098 -0.00072 0.00086
Zn8 -0.00013 0.00023 0.00006
Zn9 0.00040 0.00013 -0.00003
Zn10 -0.00122 0.00065 -0.00213
Zn11 -0.01814 0.00093 -0.01234
Zn12 0.00070 0.00148 -0.00379
Rb1 0.00103 -0.00026 0.00012
Rb2 0.00016 -0.00008 0.00062
Rb3 -0.00070 0.00035 -0.00003
Rb4 -0.00023 -0.00014 0.00055
Cs1 0.00234 -0.00222 -0.00222
Cs2 -0.00041 -0.00055 0.00075
Cs3 0.00065 0.00182 -0.00353
Cs4 -0.00048 -0.00232 -0.00387
Au1 0.00144 0.00093 -0.00194
Au2 -0.00061 -0.00084 0.00028
Au3 -0.00028 0.00056 -0.00069
Au4 -0.00269 -0.00137 0.00002

Zn1 moved by 0.01500 -0.00003 0.00000
H1 -0.00004 -0.00008 -0.00019
H2 -0.00031 -0.00059 0.00001
H3 -0.00035 0.00017 0.00003
H4 0.00030 0.00087 -0.00007
H5 -0.00003 0.00032 0.00066
H6 0.00077 -0.00041 -0.00062
H7 0.01559 0.00806 -0.02096
H8 0.00060 -0.00129 -0.00018
H9 0.13087 0.00186 0.02283
H10 0.00031 -0.00025 -0.00140
H11 0.00035 -0.00028 -0.00033
H12 0.00041 -0.00003 0.00036
H13 0.00936 -0.01129 -0.00587
H14 0.00034 0.00176 -0.00114
H15 0.00006 0.00035 0.00003
H16 -0.00016 0.00067 -0.00021
H17 -0.00050 0.00010 0.00004
H18 0.00078 -0.00023 0.00002
H19 -0.00032 -0.00027 0.00014
H20 -0.00019 0.00014 0.00014
H21 0.00013 -0.00026 -0.00051
H22 -0.00014 -0.00005 -0.00018
H23 0.00004 0.00018 -0.00032
H24 -0.00091 0.00054 0.00030
H25 0.00024 0.00067 0.00011
H26 0.00009 0.00024 -0.00038
H27 -0.00103 0.00035 -0.00011
H28 0.00011 -0.00062 -0.00065
H29 0.00003 0.00021 -0.00024
H30 0.00143 -0.00003 0.00133
H31 -0.00044 -0.00008 0.00025
H32 0.00044 -0.00028 -0.00026
H33 -0.00101 -0.00003 -0.00042
H34 -0.00227 0.00112 -0.00224
H35 -0.00044 0.00003 0.00019
H36 0.00011 -0.00004 0.00033
Zn1 -0.19133 -0.01754 -0.02109
Zn2 0.02034 0.02703 0.00162
Zn3 -0.00235 -0.00024 0.00012
Zn4 -0.00108 0.00014 0.00029
Zn5 -0.00023 -0.00028 0.00145
Zn6 0.00013 -0.00048 0.00082
Zn7 0.00108 -0.00084 0.00072
Zn8 -0.00023 0.00032 -0.00013
Zn9 0.00051 0.00015 -0.00021
Zn10 0.00053 0.00065 -0.00072
Zn11 -0.00071 -0.00038 0.00118
Zn12 -0.00119 -0.00116 -0.00038
Rb1 0.00104 -0.00027 -0.00014
Rb2 0.00156 -0.00466 0.00440
Rb3 -0.00069 0.00034 -0.00018
Rb4 -0.00067 -0.00078 -0.00119
Cs1 0.00115 -0.00135 -0.00261
Cs2 0.00018 0.00031 0.00009
Cs3 0.00264 0.00228 -0.00281
Cs4 0.00001 -0.00045 0.00096
Au1 0.00152 0.00095 -0.00215
Au2 -0.00053 -0.00080 0.00034
Au3 0.00724 -0.01029 0.01496
Au4 0.00688 0.00581 0.01418

Zn1 moved by -0.01500 0.00003 0.00000
H1 -0.00033 -0.00001 0.00013
H2 -0.00070 -0.00083 0.00050
H3 0.00073 -0.00045 -0.00012
H4 0.00059 0.00097 -0.00039
H5 0.00012 0.00006 0.00034
H6 -0.00064 0.00044 0.00061
H7 -0.01576 -0.00753 0.02226
H8 -0.00041 0.00159 0.00035
H9 -0.12171 -0.00112 -0.02140
H10 0.00002 -0.00023 0.00052
H11 0.00022 -0.00040 0.00036
H12 0.00010 -0.00034 0.00002
H13 -0.00977 0.01111 0.00667
H14 -0.00005 -0.00208 0.00115
H15 -0.00188 -0.00030 -0.00041
H16 -0.00024 0.00062 0.00042
H17 -0.00027 0.00027 0.00041
H18 0.00064 -0.00019 0.00003
H19 -0.00032 -0.00027 0.00021
H20 -0.00029 0.00004 0.00006
H21 0.00025 -0.00025 -0.00053
H22 -0.00001 0.00003 -0.00022
H23 0.00005 0.00019 -0.00038
H24 -0.00101 0.00053 0.00030
H25 0.00025 0.00063 0.00054
H26 0.00008 0.00020 0.00000
H27 -0.00086 0.00024 0.00015
H28 0.00018 -0.00004 0.00037
H29 0.00018 -0.00093 0.00060
H30 0.00166 0.00005 -0.00015
H31 -0.00021 -0.00024 0.00089
H32 0.00029 -0.00029 -0.00005
H33 -0.00088 0.00004 -0.00015
H34 0.00175 -0.00048 0.00331
H35 -0.00084 -0.00013 -0.00058
H36 0.00154 -0.00010 0.00022
Zn1 0.18167 0.01696 0.01915
Zn2 -0.02048 -0.02642 -0.00155
Zn3 0.00354 0.00101 -0.00178
Zn4 0.00002 0.00088 -0.00056
Zn5 0.00011 -0.00046 0.00105
Zn6 -0.00029 -0.00104 -0.00012
Zn7 0.00084 -0.00061 0.00046
Zn8 0.00002 0.00031 -0.00040
Zn9 0.00034 0.00008 -0.00052
Zn10 -0.00282 0.00023 -0.00050
Zn11 -0.00008 0.00035 0.00017
Zn12 0.00125 -0.00015 -0.00016
Rb1 0.00100 -0.00026 -0.00017
Rb2 -0.00110 0.00426 -0.00463
Rb3 -0.00073 0.00034 -0.00039
Rb4 0.00008 0.00060 0.00103
Cs1 -0.00020 0.00112 0.00279
Cs2 0.00007 0.00042 -0.00052
Cs3 -0.00314 -0.00214 0.00195
Cs4 -0.00034 -0.00044 0.00027
Au1 0.00117 0.00103 -0.00185
Au2 -0.00081 -0.00069 0.00036
Au3 -0.00365 0.01119 -0.01686
Au4 -0.00899 -0.00738 -0.01322

Zn1 moved by -0.00084 0.01498 -0.00003
H1 -0.00008 0.00037 -0.00021
H2 -0.00037 -0.00059 0.00000
H3 -0.00017 0.00021 -0.00007
H4 0.00036 0.00087 -0.00002
H5 -0.00007 -0.00024 0.00062
H6 0.00050 -0.00033 0.00009
H7 0.00834 0.01380 -0.01888
H8 0.00121 -0.00097 -0.00041
H9 -0.00555 0.00640 -0.00033
H10 0.00008 -0.00004 -0.00043
H11 0.00023 -0.00041 0.00008
H12 0.00037 0.00001 0.00050
H13 -0.01141 0.02651 0.01704
H14 -0.00185 -0.00020 0.00022
H15 -0.00106 -0.00107 -0.00046
H16 -0.00014 0.00059 0.00043
H17 -0.00030 0.00022 0.00025
H18 0.00073 -0.00030 0.00003
H19 -0.00035 -0.00028 0.00031
H20 -0.00033 -0.00008 0.00014
H21 0.00026 -0.00041 -0.00047
H22 0.00002 0.00019 -0.00024
H23 0.00007 0.00019 -0.00044
H24 -0.00105 0.00070 0.00027
H25 0.00024 0.00070 0.00055
H26 0.00005 0.00018 0.00000
H27 -0.00088 0.00034 0.00020
H28 0.00012 0.00114 0.00221
H29 -0.00005 -0.00080 0.00119
H30 0.00162 0.00103 0.00117
H31 -0.00031 -0.00020 0.00081
H32 0.00037 -0.00030 -0.00005
H33 -0.00094 -0.00002 -0.00021
H34 0.00134 0.00345 -0.00339
H35 -0.00107 -0.00040 0.00058
H36 0.00097 -0.00093 -0.00003
Zn1 -0.00440 -0.12222 0.02918
Zn2 0.02369 0.02738 -0.00318
Zn3 -0.00076 0.00942 -0.00208
Zn4 -0.00084 0.00043 -0.00031
Zn5 -0.00008 -0.00034 0.00116
Zn6 -0.00002 -0.00078 0.00023
Zn7 0.00086 -0.00071 0.00039
Zn8 -0.00006 0.00031 -0.00046
Zn9 0.00041 0.00010 -0.00051
Zn10 -0.00086 -0.00589 -0.00127
Zn11 -0.00110 0.00463 0.00262
Zn12 0.00129 0.00124 -0.00213
Rb1 0.00101 -0.00025 -0.00045
Rb2 -0.00365 0.00376 -0.00474
Rb3 -0.00072 0.00032 -0.00048
Rb4 -0.00158 0.00101 0.00338
Cs1 -0.00010 -0.00002 0.00126
Cs2 0.00008 0.00042 -0.00022
Cs3 0.00185 0.00187 -0.00133
Cs4 -0.00030 -0.00028 0.00008
Au1 0.00143 0.00106 -0.00201
Au2 -0.00068 -0.00073 0.00031
Au3 -0.00728 0.02455 -0.04391
Au4 0.00093 0.00542 0.02341

Zn1 moved by 0.00084 -0.01498 0.00003
H1 -0.00028 -0.00046 0.00015
H2 -0.00064 -0.00082 0.00051
H3 0.00056 -0.00049 -0.00003
H4 0.00054 0.00097 -0.00044
H5 0.00016 0.00062 0.00038
H6 -0.00036 0.00036 -0.00011
H7 -0.00884 -0.01285 0.01998
H8 -0.00102 0.00115 0.00058
H9 0.00356 -0.00582 -0.00028
H10 0.00025 -0.00044 -0.00045
H11 0.00034 -0.00028 -0.00005
H12 0.00014 -0.00039 -0.00012
H13 0.00962 -0.02445 -0.01604
H14 0.00216 -0.00011 -0.00023
H15 -0.00075 0.00113 0.00008
H16 -0.00026 0.00070 -0.00022
H17 -0.00046 0.00015 0.00020
H18 0.00069 -0.00011 0.00002
H19 -0.00029 -0.00026 0.00004
H20 -0.00014 0.00027 0.00006
H21 0.00012 -0.00009 -0.00057
H22 -0.00018 -0.00022 -0.00016
H23 0.00003 0.00018 -0.00025
H24 -0.00087 0.00037 0.00033
H25 0.00025 0.00060 0.00009
H26 0.00012 0.00026 -0.00038
H27 -0.00100 0.00025 -0.00016
H28 0.00018 -0.00182 -0.00248
H29 0.00026 0.00008 -0.00085
H30 0.00147 -0.00101 0.00000
H31 -0.00034 -0.00012 0.00032
H32 0.00036 -0.00028 -0.00026
H33 -0.00096 0.00004 -0.00036
H34 -0.00189 -0.00284 0.00442
H35 -0.00021 0.00029 -0.00097
H36 0.00068 0.00081 0.00059
Zn1 0.00953 0.11818 -0.02661
Zn2 -0.02460 -0.02675 0.00338
Zn3 0.00197 -0.00867 0.00041
Zn4 -0.00023 0.00059 0.00004
Zn5 -0.00004 -0.00040 0.00135
Zn6 -0.00013 -0.00074 0.00048
Zn7 0.00105 -0.00074 0.00079
Zn8 -0.00016 0.00031 -0.00008
Zn9 0.00043 0.00014 -0.00022
Zn10 -0.00145 0.00676 0.00009
Zn11 0.00033 -0.00464 -0.00129
Zn12 -0.00123 -0.00252 0.00158
Rb1 0.00102 -0.00028 0.00014
Rb2 0.00415 -0.00415 0.00457
Rb3 -0.00070 0.00037 -0.00009
Rb4 0.00096 -0.00118 -0.00351
Cs1 0.00103 -0.00018 -0.00108
Cs2 0.00017 0.00031 -0.00022
Cs3 -0.00235 -0.00178 0.00046
Cs4 -0.00002 -0.00061 0.00115
Au1 0.00126 0.00092 -0.00200
Au2 -0.00066 -0.00076 0.00038
Au3 0.01006 -0.02242 0.04020
Au4 -0.00340 -0.00711 -0.02325

Zn1 moved by -0.00199 -0.00056 0.01486
H1 -0.00012 -0.00010 0.00000
H2 -0.00078 -0.00098 0.00060
H3 0.00076 -0.00043 0.00006
H4 0.00054 0.00099 -0.00034
H5 0.00002 0.00029 0.00053
H6 -0.00085 0.00041 0.00004
H7 -0.01583 -0.00912 0.04613
H8 -0.00046 0.00111 0.00403
H9 -0.00222 0.00099 0.00697
H10 -0.00008 -0.00048 -0.00108
H11 0.00032 -0.00036 -0.00023
H12 0.00007 -0.00032 -0.00044
H13 0.00069 -0.00659 0.00824
H14 0.00117 0.00141 0.00390
H15 -0.00033 0.00102 0.00135
H16 -0.00038 0.00080 -0.00050
H17 -0.00032 0.00009 0.00003
H18 0.00063 -0.00019 -0.00017
H19 -0.00036 -0.00030 0.00017
H20 -0.00025 0.00010 0.00018
H21 0.00015 -0.00025 -0.00056
H22 -0.00007 -0.00003 -0.00023
H23 0.00004 0.00018 -0.00033
H24 -0.00100 0.00056 0.00036
H25 0.00026 0.00062 -0.00026
H26 0.00012 0.00028 -0.00070
H27 -0.00104 0.00033 -0.00031
H28 -0.00013 -0.00042 -0.00045
H29 -0.00009 -0.00081 0.00075
H30 0.00093 -0.00006 -0.00100
H31 -0.00039 -0.00007 -0.00002
H32 0.00045 -0.00028 -0.00045
H33 -0.00101 -0.00003 -0.00056
H34 0.00116 0.00023 0.00415
H35 -0.00039 0.00001 -0.00031
H36 0.00055 -0.00050 0.00006
Zn1 0.00792 0.03352 -0.11677
Zn2 -0.00875 -0.01446 -0.01974
Zn3 0.00146 0.00088 -0.00439
Zn4 -0.00010 0.00038 0.00044
Zn5 0.00005 -0.00034 0.00149
Zn6 -0.00016 -0.00047 0.00083
Zn7 0.00109 -0.00090 0.00107
Zn8 -0.00027 0.00033 0.00017
Zn9 0.00049 0.00019 -0.00001
Zn10 -0.00179 -0.00039 0.00317
Zn11 0.00034 0.00155 0.00295
Zn12 0.00057 -0.00152 0.00086
Rb1 0.00101 -0.00030 0.00037
Rb2 0.00428 -0.00490 0.00254
Rb3 -0.00071 0.00038 0.00011
Rb4 -0.00140 0.00304 0.00222
Cs1 -0.00018 0.00077 0.00042
Cs2 0.00016 0.00046 0.00064
Cs3 -0.00187 -0.00154 -0.00109
Cs4 -0.00014 -0.00058 0.00151
Au1 0.00125 0.00084 -0.00207
Au2 -0.00060 -0.00083 0.00030
Au3 0.00978 -0.02602 0.01751
Au4 0.00583 0.02179 0.03786

Zn1 moved by 0.00199 0.00056 -0.01486
H1 -0.00024 0.00001 -0.00007
H2 -0.00023 -0.00044 -0.00009
H3 -0.00038 0.00015 -0.00015
H4 0.00036 0.00084 -0.00012
H5 0.00008 0.00009 0.00046
H6 0.00099 -0.00038 -0.00007
H7 0.01373 0.00823 -0.04301
H8 0.00066 -0.00085 -0.00387
H9 0.00033 -0.00040 -0.00760
H10 0.00040 0.00000 0.00019
H11 0.00026 -0.00033 0.00026
H12 0.00045 -0.00005 0.00082
H13 -0.00109 0.00590 -0.00746
H14 -0.00089 -0.00170 -0.00389
H15 -0.00149 -0.00096 -0.00175
H16 -0.00002 0.00049 0.00071
H17 -0.00044 0.00028 0.00042
H18 0.00080 -0.00022 0.00022
H19 -0.00028 -0.00024 0.00018
H20 -0.00022 0.00009 0.00002
H21 0.00023 -0.00026 -0.00048
H22 -0.00009 0.00001 -0.00016
H23 0.00005 0.00019 -0.00037
H24 -0.00092 0.00051 0.00024
H25 0.00023 0.00068 0.00091
H26 0.00005 0.00016 0.00032
H27 -0.00085 0.00026 0.00035
H28 0.00044 -0.00025 0.00018
H29 0.00030 0.00009 -0.00040
H30 0.00217 0.00007 0.00220
H31 -0.00026 -0.00026 0.00116
H32 0.00028 -0.00029 0.00014
H33 -0.00089 0.00004 -0.00001
H34 -0.00169 0.00041 -0.00324
H35 -0.00090 -0.00011 -0.00008
H36 0.00110 0.00038 0.00049
Zn1 -0.00318 -0.03286 0.11818
Zn2 0.00900 0.01599 0.01960
Zn3 -0.00029 -0.00012 0.00279
Zn4 -0.00097 0.00063 -0.00071
Zn5 -0.00017 -0.00039 0.00102
Zn6 0.00001 -0.00105 -0.00011
Zn7 0.00082 -0.00055 0.00011
Zn8 0.00005 0.00029 -0.00071
Zn9 0.00036 0.00004 -0.00072
Zn10 -0.00048 0.00124 -0.00442
Zn11 -0.00114 -0.00159 -0.00162
Zn12 -0.00051 0.00022 -0.00143
Rb1 0.00103 -0.00022 -0.00069
Rb2 -0.00378 0.00446 -0.00279
Rb3 -0.00071 0.00031 -0.00069
Rb4 0.00076 -0.00315 -0.00234
Cs1 0.00113 -0.00101 -0.00023
Cs2 0.00009 0.00027 -0.00108
Cs3 0.00134 0.00164 0.00027
Cs4 -0.00018 -0.00031 -0.00028
Au1 0.00144 0.00113 -0.00194
Au2 -0.00075 -0.00066 0.00039
Au3 -0.00699 0.02842 -0.02032
Au4 -0.00891 -0.02486 -0.03873

Zn2 moved by 0.01500 -0.00003 0.00000
H1 -0.00037 0.00188 -0.00090
H2 -0.00098 -0.00099 0.00003
H3 0.00115 0.00011 -0.00003
H4 0.00088 0.00118 -0.00023
H5 0.00048 -0.00057 0.00058
H6 -0.00048 -0.00122 -0.00091
H7 0.01018 0.00942 0.01273
H8 0.01598 -0.02265 0.01144
H9 -0.00016 0.00222 0.00026
H10 -0.00015 -0.00039 -0.00032
H11 0.00012 -0.00042 0.00030
H12 0.00026 -0.00017 0.00000
H13 -0.00062 -0.00138 0.00101
H14 0.13585 0.00519 -0.00632
H15 -0.00106 -0.00197 -0.00099
H16 -0.00024 0.00065 0.00045
H17 -0.00036 0.00012 0.00049
H18 0.00073 -0.00024 0.00007
H19 -0.00032 -0.00027 0.00022
H20 -0.00029 0.00001 0.00006
H21 0.00028 -0.00025 -0.00054
H22 -0.00001 0.00004 -0.00024
H23 0.00005 0.00019 -0.00038
H24 -0.00098 0.00052 0.00031
H25 0.00025 0.00065 0.00054
H26 0.00008 0.00019 0.00000
H27 -0.00087 0.00026 0.00016
H28 0.00000 -0.00088 0.00023
H29 0.00006 -0.00056 0.00029
H30 0.00194 0.00007 0.00035
H31 -0.00023 -0.00022 0.00077
H32 0.00031 -0.00030 -0.00003
H33 -0.00089 0.00004 -0.00013
H34 -0.00221 -0.00091 0.00369
H35 -0.00083 -0.00010 -0.00034
H36 0.00139 0.00039 0.00021
Zn1 0.02073 0.02497 -0.00482
Zn2 -0.21893 -0.00333 0.01272
Zn3 0.02144 -0.01784 -0.01522
Zn4 -0.00033 0.00056 -0.00021
Zn5 -0.00002 -0.00042 0.00100
Zn6 0.00016 -0.00059 0.00020
Zn7 0.00086 -0.00069 0.00045
Zn8 0.00000 0.00032 -0.00042
Zn9 0.00036 0.00009 -0.00051
Zn10 -0.00238 0.00124 -0.00039
Zn11 -0.00109 -0.00128 -0.00032
Zn12 0.00081 -0.00053 -0.00023
Rb1 0.00097 -0.00030 -0.00046
Rb2 0.00582 -0.00023 -0.00089
Rb3 -0.00073 0.00035 -0.00044
Rb4 -0.00083 0.00034 0.00081
Cs1 0.00248 -0.00064 0.00417
Cs2 0.00004 0.00033 -0.00071
Cs3 -0.00010 0.00067 0.00103
Cs4 -0.00028 -0.00044 0.00038
Au1 0.00116 0.00100 -0.00195
Au2 -0.00079 -0.00068 0.00034
Au3 0.00162 0.00218 -0.00059
Au4 0.01011 0.00525 -0.01678

Zn2 moved by -0.01500 0.00003 0.00000
H1 0.00001 -0.00194 0.00082
H2 -0.00003 -0.00043 0.00048
H3 -0.00077 -0.00038 -0.00005
H4 0.00002 0.00065 -0.00023
H5 -0.00040 0.00093 0.00044
H6 0.00061 0.00124 0.00088
H7 -0.01043 -0.00823 -0.01188
H8 -0.01588 0.02220 -0.01100
H9 -0.00044 -0.00163 -0.00065
H10 0.00048 -0.00009 -0.00056
H11 0.00046 -0.00026 -0.00027
H12 0.00025 -0.00021 0.00037
H13 0.00014 0.00093 -0.00020
H14 -0.14645 -0.00609 0.00678
H15 -0.00073 0.00200 0.00059
H16 -0.00016 0.00064 -0.00023
H17 -0.00041 0.00025 -0.00005
H18 0.00069 -0.00017 -0.00002
H19 -0.00032 -0.00027 0.00014
H20 -0.00018 0.00017 0.00014
H21 0.00010 -0.00026 -0.00050
H22 -0.00015 -0.00007 -0.00016
H23 0.00004 0.00018 -0.00031
H24 -0.00094 0.00055 0.00029
H25 0.00024 0.00065 0.00010
H26 0.00009 0.00025 -0.00038
H27 -0.00101 0.00033 -0.00013
H28 0.00030 0.00020 -0.00052
H29 0.00015 -0.00016 0.00007
H30 0.00115 -0.00004 0.00082
H31 -0.00042 -0.00010 0.00037
H32 0.00042 -0.00028 -0.00028
H33 -0.00100 -0.00003 -0.00044
H34 0.00163 0.00152 -0.00262
H35 -0.00045 -0.00001 -0.00005
H36 0.00025 -0.00052 0.00035
Zn1 -0.02008 -0.02555 0.00565
Zn2 0.22957 0.00569 -0.01307
Zn3 -0.01986 0.01787 0.01312
Zn4 -0.00073 0.00046 -0.00005
Zn5 -0.00010 -0.00031 0.00150
Zn6 -0.00032 -0.00093 0.00051
Zn7 0.00105 -0.00076 0.00073
Zn8 -0.00021 0.00030 -0.00011
Zn9 0.00049 0.00014 -0.00022
Zn10 0.00008 -0.00035 -0.00081
Zn11 0.00030 0.00124 0.00167
Zn12 -0.00076 -0.00077 -0.00032
Rb1 0.00107 -0.00023 0.00015
Rb2 -0.00533 -0.00014 0.00066
Rb3 -0.00068 0.00033 -0.00014
Rb4 0.00023 -0.00051 -0.00097
Cs1 -0.00161 0.00043 -0.00401
Cs2 0.00021 0.00040 0.00027
Cs3 -0.00045 -0.00060 -0.00187
Cs4 -0.00005 -0.00045 0.00085
Au1 0.00153 0.00098 -0.00206
Au2 -0.00056 -0.00081 0.00035
Au3 0.00177 -0.00117 -0.00140
Au4 -0.01243 -0.00677 0.01746

Zn2 moved by -0.00084 0.01498 -0.00003
H1 0.00052 -0.00014 -0.00003
H2 -0.00065 -0.00115 0.00028
H3 0.00006 0.00059 0.00053
H4 0.00056 0.00121 -0.00031
H5 0.00033 0.00126 -0.00018
H6 -0.00104 0.00036 0.00035
H7 0.00641 0.01956 0.02178
H8 -0.01611 0.04099 -0.02180
H9 -0.00345 0.00049 0.00071
H10 -0.00001 -0.00061 -0.00072
H11 0.00039 -0.00047 0.00028
H12 0.00024 -0.00045 -0.00015
H13 0.00071 -0.00041 0.00139
H14 -0.00145 0.00552 0.00014
H15 0.00225 0.00048 -0.00216
H16 -0.00024 0.00069 0.00006
H17 -0.00051 0.00000 0.00029
H18 0.00078 -0.00018 0.00021
H19 -0.00033 -0.00028 0.00020
H20 -0.00025 0.00008 0.00009
H21 0.00018 -0.00023 -0.00051
H22 -0.00006 0.00000 -0.00019
H23 0.00004 0.00018 -0.00035
H24 -0.00095 0.00052 0.00029
H25 0.00025 0.00063 0.00032
H26 0.00010 0.00022 -0.00021
H27 -0.00094 0.00027 0.00001
H28 -0.00002 -0.00050 -0.00062
H29 0.00001 -0.00061 0.00018
H30 0.00159 -0.00003 0.00034
H31 -0.00030 -0.00016 0.00046
H32 0.00035 -0.00028 -0.00015
H33 -0.00091 0.00003 -0.00023
H34 0.00072 0.00017 0.00256
H35 -0.00064 -0.00016 -0.00020
H36 0.00068 -0.00022 -0.00007
Zn1 0.02630 0.02685 -0.00992
Zn2 0.00471 -0.11473 0.00126
Zn3 -0.02225 0.01472 0.02274
Zn4 -0.00032 0.00050 0.00018
Zn5 -0.00013 -0.00044 0.00107
Zn6 0.00007 -0.00031 0.00051
Zn7 0.00097 -0.00074 0.00064
Zn8 -0.00010 0.00030 -0.00025
Zn9 0.00042 0.00009 -0.00038
Zn10 -0.00156 0.00214 -0.00164
Zn11 0.00082 0.00109 0.00150
Zn12 0.00011 -0.00066 -0.00054
Rb1 0.00101 -0.00034 -0.00019
Rb2 -0.00023 -0.00253 -0.00078
Rb3 -0.00071 0.00038 -0.00030
Rb4 -0.00043 0.00270 -0.00123
Cs1 0.00023 -0.00090 -0.00011
Cs2 0.00011 0.00046 -0.00009
Cs3 0.00030 0.00143 -0.00010
Cs4 -0.00016 -0.00042 0.00068
Au1 0.00121 0.00090 -0.00202
Au2 -0.00069 -0.00072 0.00040
Au3 0.00090 0.00006 -0.00336
Au4 0.00110 0.00280 -0.01068

Zn2 moved by 0.00084 -0.01498 0.00003
H1 -0.00088 0.00005 -0.00004
H2 -0.00036 -0.00027 0.00022
H3 0.00030 -0.00085 -0.00061
H4 0.00034 0.00063 -0.00015
H5 -0.00026 -0.00090 0.00120
H6 0.00117 -0.00033 -0.00037
H7 -0.00572 -0.01769 -0.01999
H8 0.01853 -0.04396 0.02339
H9 0.00283 0.00010 -0.00114
H10 0.00034 0.00013 -0.00016
H11 0.00018 -0.00022 -0.00025
H12 0.00027 0.00008 0.00053
H13 -0.00117 0.00003 -0.00060
H14 0.00333 -0.00573 -0.00024
H15 -0.00404 -0.00044 0.00175
H16 -0.00016 0.00060 0.00015
H17 -0.00026 0.00036 0.00016
H18 0.00064 -0.00023 -0.00016
H19 -0.00031 -0.00027 0.00016
H20 -0.00022 0.00011 0.00010
H21 0.00020 -0.00028 -0.00052
H22 -0.00009 -0.00002 -0.00021
H23 0.00005 0.00019 -0.00035
H24 -0.00096 0.00056 0.00030
H25 0.00024 0.00067 0.00033
H26 0.00008 0.00022 -0.00017
H27 -0.00094 0.00032 0.00003
H28 0.00032 -0.00017 0.00034
H29 0.00021 -0.00011 0.00019
H30 0.00149 0.00006 0.00084
H31 -0.00035 -0.00016 0.00067
H32 0.00038 -0.00029 -0.00016
H33 -0.00098 -0.00002 -0.00034
H34 -0.00126 0.00046 -0.00152
H35 -0.00064 0.00006 -0.00019
H36 0.00097 0.00009 0.00062
Zn1 -0.02489 -0.02741 0.01079
Zn2 -0.01088 0.11812 -0.00339
Zn3 0.02414 -0.01439 -0.02478
Zn4 -0.00075 0.00052 -0.00045
Zn5 0.00001 -0.00030 0.00144
Zn6 -0.00023 -0.00120 0.00020
Zn7 0.00095 -0.00071 0.00054
Zn8 -0.00012 0.00032 -0.00029
Zn9 0.00043 0.00014 -0.00036
Zn10 -0.00073 -0.00127 0.00042
Zn11 -0.00161 -0.00111 -0.00015
Zn12 -0.00007 -0.00065 -0.00001
Rb1 0.00102 -0.00018 -0.00012
Rb2 0.00065 0.00217 0.00051
Rb3 -0.00071 0.00030 -0.00027
Rb4 -0.00018 -0.00288 0.00106
Cs1 0.00069 0.00068 0.00031
Cs2 0.00014 0.00027 -0.00034
Cs3 -0.00086 -0.00136 -0.00074
Cs4 -0.00017 -0.00047 0.00055
Au1 0.00148 0.00108 -0.00199
Au2 -0.00066 -0.00077 0.00029
Au3 0.00250 0.00092 0.00135
Au4 -0.00342 -0.00458 0.01162

Zn2 moved by -0.00199 -0.00056 0.01486
H1 -0.00033 -0.00032 0.00008
H2 -0.00045 -0.00034 0.00068
H3 -0.00001 0.00032 0.00037
H4 -0.00018 0.00014 0.00051
H5 -0.00018 -0.00011 0.00092
H6 -0.00062 0.00052 0.00025
H7 0.00165 0.00678 0.02437
H8 0.00270 -0.00881 0.01537
H9 -0.00100 -0.00026 0.00382
H10 0.00002 -0.00041 -0.00087
H11 0.00031 -0.00029 -0.00034
H12 0.00006 -0.00027 -0.00032
H13 -0.00066 -0.00035 0.00303
H14 -0.02115 -0.00087 0.00865
H15 -0.00037 -0.00010 0.00348
H16 -0.00036 0.00077 -0.00045
H17 -0.00027 0.00017 0.00001
H18 0.00056 -0.00019 -0.00028
H19 -0.00035 -0.00030 0.00014
H20 -0.00024 0.00011 0.00018
H21 0.00014 -0.00027 -0.00055
H22 -0.00010 -0.00004 -0.00024
H23 0.00004 0.00018 -0.00032
H24 -0.00099 0.00058 0.00033
H25 0.00026 0.00064 -0.00022
H26 0.00011 0.00028 -0.00070
H27 -0.00104 0.00035 -0.00032
H28 0.00022 -0.00023 -0.00022
H29 0.00020 -0.00078 0.00029
H30 0.00067 0.00065 0.00026
H31 -0.00040 -0.00005 0.00002
H32 0.00048 -0.00027 -0.00047
H33 -0.00103 -0.00005 -0.00061
H34 -0.00267 0.00033 0.00105
H35 -0.00045 -0.00001 -0.00020
H36 0.00046 -0.00059 0.00011
Zn1 -0.00202 -0.00837 -0.01795
Zn2 0.04124 0.00785 -0.08276
Zn3 -0.01009 0.01689 -0.00752
Zn4 -0.00011 0.00042 0.00035
Zn5 0.00009 -0.00030 0.00155
Zn6 -0.00026 -0.00066 0.00073
Zn7 0.00111 -0.00089 0.00105
Zn8 -0.00028 0.00031 0.00016
Zn9 0.00050 0.00021 0.00001
Zn10 -0.00087 -0.00167 0.00043
Zn11 0.00019 0.00332 0.00318
Zn12 -0.00005 -0.00101 -0.00032
Rb1 0.00102 -0.00027 0.00044
Rb2 0.00072 -0.00074 0.00042
Rb3 -0.00071 0.00036 0.00013
Rb4 -0.00022 0.00020 0.00067
Cs1 0.00227 -0.00015 0.00114
Cs2 0.00018 0.00035 0.00079
Cs3 -0.00029 -0.00003 -0.00166
Cs4 -0.00009 -0.00048 0.00144
Au1 0.00129 0.00084 -0.00207
Au2 -0.00061 -0.00083 0.00026
Au3 0.00032 0.00065 -0.00089
Au4 -0.00838 -0.01291 0.04259

Zn2 moved by 0.00199 0.00056 -0.01486
H1 -0.00003 0.00023 -0.00015
H2 -0.00055 -0.00106 -0.00018
H3 0.00038 -0.00059 -0.00046
H4 0.00105 0.00167 -0.00095
H5 0.00027 0.00049 0.00009
H6 0.00076 -0.00049 -0.00028
H7 -0.00123 -0.00507 -0.02336
H8 -0.00247 0.00917 -0.01544
H9 0.00041 0.00084 -0.00420
H10 0.00031 -0.00006 -0.00001
H11 0.00027 -0.00040 0.00037
H12 0.00045 -0.00010 0.00070
H13 0.00017 -0.00007 -0.00222
H14 0.02249 0.00062 -0.00907
H15 -0.00143 0.00014 -0.00388
H16 -0.00004 0.00052 0.00066
H17 -0.00050 0.00020 0.00044
H18 0.00086 -0.00022 0.00033
H19 -0.00029 -0.00025 0.00021
H20 -0.00023 0.00008 0.00001
H21 0.00024 -0.00024 -0.00049
H22 -0.00006 0.00002 -0.00016
H23 0.00005 0.00018 -0.00038
H24 -0.00093 0.00050 0.00027
H25 0.00023 0.00066 0.00087
H26 0.00006 0.00016 0.00031
H27 -0.00084 0.00024 0.00035
H28 0.00008 -0.00042 -0.00006
H29 0.00001 0.00008 0.00009
H30 0.00241 -0.00061 0.00093
H31 -0.00025 -0.00028 0.00112
H32 0.00026 -0.00030 0.00015
H33 -0.00086 0.00007 0.00005
H34 0.00211 0.00036 -0.00023
H35 -0.00084 -0.00009 -0.00019
H36 0.00118 0.00046 0.00044
Zn1 0.00230 0.00689 0.01902
Zn2 -0.04421 -0.00786 0.08595
Zn3 0.01157 -0.01649 0.00594
Zn4 -0.00095 0.00060 -0.00062
Zn5 -0.00021 -0.00044 0.00096
Zn6 0.00010 -0.00086 -0.00002
Zn7 0.00080 -0.00056 0.00013
Zn8 0.00007 0.00031 -0.00069
Zn9 0.00034 0.00002 -0.00075
Zn10 -0.00139 0.00251 -0.00169
Zn11 -0.00100 -0.00337 -0.00185
Zn12 0.00009 -0.00030 -0.00023
Rb1 0.00101 -0.00026 -0.00074
Rb2 -0.00032 0.00038 -0.00070
Rb3 -0.00071 0.00032 -0.00071
Rb4 -0.00038 -0.00040 -0.00084
Cs1 -0.00141 -0.00005 -0.00098
Cs2 0.00007 0.00038 -0.00122
Cs3 -0.00026 0.00011 0.00083
Cs4 -0.00023 -0.00041 -0.00021
Au1 0.00140 0.00114 -0.00194
Au2 -0.00074 -0.00066 0.00043
Au3 0.00307 0.00032 -0.00110
Au4 0.00747 0.01228 -0.04467

Zn3 moved by 0.01500 -0.00003 0.00000
H1 0.00037 0.00021 -0.00015
H2 -0.00044 -0.00078 0.00014
H3 0.00005 -0.00016 -0.00003
H4 0.00034 0.00099 -0.00012
H5 -0.00064 0.00002 0.00055
H6 0.00024 0.00000 -0.00006
H7 0.00067 0.00293 0.00091
H8 0.01206 0.00219 -0.01407
H9 0.00010 0.00034 -0.00100
H10 0.00027 -0.00023 -0.00055
H11 0.00035 -0.00029 -0.00024
H12 0.00033 -0.00022 0.00029
H13 0.00160 0.00088 0.00017
H14 -0.00029 -0.00123 -0.00174
H15 0.11589 0.00826 0.03294
H16 -0.00014 0.00064 -0.00013
H17 -0.00046 0.00019 0.00015
H18 0.00079 -0.00020 0.00008
H19 -0.00031 -0.00028 0.00014
H20 -0.00011 0.00019 0.00009
H21 0.00012 -0.00025 -0.00053
H22 -0.00019 -0.00008 -0.00016
H23 0.00004 0.00020 -0.00032
H24 -0.00094 0.00053 0.00029
H25 0.00023 0.00066 0.00025
H26 0.00009 0.00023 -0.00024
H27 -0.00098 0.00030 -0.00003
H28 -0.00010 -0.00058 -0.00035
H29 0.00084 -0.00111 -0.00203
H30 0.00054 0.00022 -0.00003
H31 -0.00037 -0.00013 0.00052
H32 0.00039 -0.00028 -0.00018
H33 -0.00097 0.00000 -0.00032
H34 -0.00079 0.00094 -0.00014
H35 -0.00013 0.00000 -0.00018
H36 0.00238 -0.00015 0.00330
Zn1 -0.00277 -0.00227 0.00089
Zn2 0.02052 -0.02104 -0.00881
Zn3 -0.17842 0.00610 -0.03146
Zn4 -0.00071 0.00050 -0.00006
Zn5 -0.00020 -0.00036 0.00139
Zn6 -0.00002 -0.00083 0.00049
Zn7 0.00102 -0.00073 0.00063
Zn8 -0.00017 0.00031 -0.00023
Zn9 0.00048 0.00012 -0.00034
Zn10 -0.00159 -0.00029 0.00006
Zn11 0.01100 0.00387 0.02004
Zn12 -0.00070 0.00063 0.00036
Rb1 0.00103 -0.00027 -0.00017
Rb2 -0.00020 0.00144 0.00309
Rb3 -0.00070 0.00035 -0.00027
Rb4 -0.00074 0.00012 -0.00022
Cs1 0.00418 0.00377 -0.00392
Cs2 0.00020 0.00040 -0.00012
Cs3 0.00462 -0.00214 -0.00116
Cs4 0.00000 -0.00052 0.00039
Au1 0.00142 0.00098 -0.00207
Au2 -0.00061 -0.00077 0.00040
Au3 0.00693 0.00578 -0.00065
Au4 0.00462 -0.00909 0.00453

Zn3 moved by -0.01500 0.00003 0.00000
H1 -0.00073 -0.00030 0.00009
H2 -0.00058 -0.00064 0.00037
H3 0.00034 -0.00012 -0.00007
H4 0.00056 0.00085 -0.00034
H5 0.00074 0.00037 0.00045
H6 -0.00012 0.00003 0.00004
H7 -0.00081 -0.00201 -0.00032
H8 -0.01197 -0.00183 0.01491
H9 -0.00072 0.00023 0.00062
H10 0.00006 -0.00025 -0.00033
H11 0.00023 -0.00040 0.00027
H12 0.00018 -0.00016 0.00009
H13 -0.00209 -0.00135 0.00062
H14 0.00058 0.00098 0.00176
H15 -0.10931 -0.00750 -0.03040
H16 -0.00027 0.00065 0.00034
H17 -0.00031 0.00018 0.00030
H18 0.00064 -0.00021 -0.00003
H19 -0.00033 -0.00026 0.00021
H20 -0.00037 0.00000 0.00011
H21 0.00026 -0.00026 -0.00051
H22 0.00004 0.00005 -0.00024
H23 0.00005 0.00017 -0.00037
H24 -0.00098 0.00054 0.00031
H25 0.00026 0.00064 0.00040
H26 0.00009 0.00021 -0.00014
H27 -0.00090 0.00029 0.00007
H28 0.00040 -0.00008 0.00006
H29 -0.00064 0.00040 0.00242
H30 0.00256 -0.00020 0.00121
H31 -0.00028 -0.00019 0.00062
H32 0.00034 -0.00029 -0.00013
H33 -0.00092 0.00002 -0.00025
H34 0.00026 -0.00031 0.00118
H35 -0.00115 -0.00010 -0.00021
H36 -0.00075 0.00002 -0.00276
Zn1 0.00313 0.00082 0.00003
Zn2 -0.02077 0.02321 0.00924
Zn3 0.17141 -0.00707 0.02607
Zn4 -0.00035 0.00052 -0.00021
Zn5 0.00008 -0.00038 0.00112
Zn6 -0.00013 -0.00069 0.00022
Zn7 0.00090 -0.00072 0.00055
Zn8 -0.00005 0.00032 -0.00031
Zn9 0.00037 0.00011 -0.00040
Zn10 -0.00069 0.00117 -0.00126
Zn11 -0.01173 -0.00394 -0.01909
Zn12 0.00076 -0.00196 -0.00090
Rb1 0.00100 -0.00025 -0.00014
Rb2 0.00065 -0.00179 -0.00336
Rb3 -0.00072 0.00034 -0.00031
Rb4 0.00014 -0.00029 0.00005
Cs1 -0.00318 -0.00391 0.00407
Cs2 0.00004 0.00033 -0.00032
Cs3 -0.00514 0.00212 0.00032
Cs4 -0.00033 -0.00038 0.00084
Au1 0.00127 0.00100 -0.00194
Au2 -0.00074 -0.00073 0.00029
Au3 -0.00344 -0.00454 -0.00124
Au4 -0.00684 0.00754 -0.00367

Zn3 moved by -0.00084 0.01498 -0.00003
H1 -0.00039 -0.00027 0.00003
H2 -0.00053 -0.00066 0.00036
H3 0.00024 -0.00035 -0.00009
H4 0.00052 0.00090 -0.00041
H5 0.00013 0.00042 0.00041
H6 0.00001 0.00023 0.00005
H7 -0.00068 0.00066 -0.00003
H8 -0.00170 0.00529 0.00228
H9 -0.00014 -0.00055 -0.00001
H10 0.00019 -0.00027 -0.00042
H11 0.00032 -0.00029 -0.00008
H12 0.00021 -0.00021 0.00013
H13 -0.00041 0.00040 0.00219
H14 0.00162 0.00055 -0.00090
H15 -0.00217 0.00558 -0.00148
H16 -0.00023 0.00067 -0.00002
H17 -0.00041 0.00023 0.00019
H18 0.00069 -0.00016 -0.00001
H19 -0.00031 -0.00030 0.00013
H20 -0.00014 0.00019 0.00005
H21 0.00022 -0.00017 -0.00054
H22 -0.00019 -0.00012 -0.00018
H23 0.00005 0.00022 -0.00033
H24 -0.00094 0.00044 0.00031
H25 0.00025 0.00064 0.00022
H26 0.00011 0.00024 -0.00030
H27 -0.00097 0.00031 -0.00005
H28 -0.00012 -0.00149 0.00006
H29 -0.00008 0.00082 -0.00176
H30 0.00160 -0.00055 0.00034
H31 -0.00034 -0.00014 0.00046
H32 0.00036 -0.00028 -0.00021
H33 -0.00095 0.00002 -0.00032
H34 -0.00143 -0.00004 0.00301
H35 -0.00033 -0.00012 -0.00072
H36 0.00061 0.00187 0.00039
Zn1 -0.00027 0.00833 0.00122
Zn2 -0.01922 0.01568 0.01570
Zn3 0.01818 -0.08248 -0.01700
Zn4 -0.00045 0.00054 -0.00011
Zn5 -0.00004 -0.00036 0.00135
Zn6 -0.00013 -0.00084 0.00043
Zn7 0.00099 -0.00073 0.00067
Zn8 -0.00013 0.00030 -0.00018
Zn9 0.00042 0.00014 -0.00028
Zn10 -0.00169 0.00500 0.00078
Zn11 0.00302 -0.01002 0.00128
Zn12 -0.00127 0.00044 0.00295
Rb1 0.00102 -0.00025 -0.00001
Rb2 0.00134 0.00062 0.00182
Rb3 -0.00070 0.00035 -0.00020
Rb4 0.00015 -0.00021 -0.00119
Cs1 0.00286 0.00124 -0.00221
Cs2 0.00013 0.00026 -0.00040
Cs3 -0.00239 0.00113 -0.00030
Cs4 -0.00006 -0.00037 0.00104
Au1 0.00134 0.00097 -0.00201
Au2 -0.00066 -0.00076 0.00034
Au3 0.00382 0.03235 0.00459
Au4 -0.00094 0.01498 -0.01104

Zn3 moved by 0.00084 -0.01498 0.00003
H1 0.00002 0.00018 -0.00009
H2 -0.00048 -0.00077 0.00015
H3 0.00014 0.00007 -0.00001
H4 0.00038 0.00094 -0.00006
H5 -0.00004 -0.00003 0.00059
H6 0.00012 -0.00020 -0.00008
H7 0.00055 0.00038 0.00067
H8 0.00196 -0.00499 -0.00233
H9 -0.00049 0.00115 -0.00037
H10 0.00014 -0.00021 -0.00046
H11 0.00026 -0.00039 0.00011
H12 0.00030 -0.00017 0.00025
H13 -0.00009 -0.00082 -0.00132
H14 -0.00132 -0.00080 0.00091
H15 -0.00079 -0.00561 0.00077
H16 -0.00017 0.00062 0.00023
H17 -0.00035 0.00014 0.00026
H18 0.00073 -0.00025 0.00006
H19 -0.00033 -0.00025 0.00023
H20 -0.00033 0.00000 0.00015
H21 0.00016 -0.00033 -0.00049
H22 0.00003 0.00010 -0.00022
H23 0.00004 0.00014 -0.00037
H24 -0.00098 0.00063 0.00029
H25 0.00025 0.00066 0.00043
H26 0.00007 0.00020 -0.00009
H27 -0.00091 0.00028 0.00009
H28 0.00042 0.00082 -0.00034
H29 0.00029 -0.00153 0.00209
H30 0.00149 0.00058 0.00085
H31 -0.00031 -0.00018 0.00067
H32 0.00037 -0.00029 -0.00010
H33 -0.00094 0.00000 -0.00025
H34 0.00086 0.00068 -0.00192
H35 -0.00095 0.00001 0.00033
H36 0.00100 -0.00202 0.00015
Zn1 0.00063 -0.00987 -0.00028
Zn2 0.01863 -0.01388 -0.01524
Zn3 -0.01429 0.08415 0.01733
Zn4 -0.00062 0.00047 -0.00016
Zn5 -0.00008 -0.00038 0.00115
Zn6 -0.00002 -0.00068 0.00028
Zn7 0.00093 -0.00072 0.00052
Zn8 -0.00009 0.00032 -0.00036
Zn9 0.00042 0.00009 -0.00045
Zn10 -0.00060 -0.00410 -0.00204
Zn11 -0.00374 0.01006 0.00016
Zn12 0.00133 -0.00171 -0.00352
Rb1 0.00101 -0.00028 -0.00030
Rb2 -0.00090 -0.00099 -0.00208
Rb3 -0.00071 0.00034 -0.00038
Rb4 -0.00076 0.00004 0.00105
Cs1 -0.00190 -0.00146 0.00239
Cs2 0.00011 0.00047 -0.00003
Cs3 0.00189 -0.00107 -0.00056
Cs4 -0.00026 -0.00051 0.00019
Au1 0.00134 0.00101 -0.00200
Au2 -0.00069 -0.00073 0.00035
Au3 -0.00092 -0.03389 -0.00780
Au4 -0.00181 -0.01541 0.01099

Zn3 moved by -0.00199 -0.00056 0.01486
H1 -0.00073 -0.00020 -0.00001
H2 -0.00051 -0.00043 0.00028
H3 0.00015 -0.00020 -0.00004
H4 0.00046 0.00063 -0.00024
H5 0.00050 0.00027 0.00061
H6 0.00014 0.00010 0.00003
H7 -0.00089 -0.00170 0.00343
H8 -0.01023 -0.00715 0.03568
H9 0.00005 -0.00025 0.00119
H10 0.00017 -0.00014 -0.00071
H11 0.00025 -0.00022 -0.00053
H12 0.00013 -0.00006 -0.00006
H13 -0.00054 0.00120 0.00132
H14 0.00220 -0.00266 0.00309
H15 0.01260 0.00058 0.01148
H16 -0.00032 0.00073 -0.00035
H17 -0.00024 0.00029 -0.00006
H18 0.00058 -0.00023 -0.00033
H19 -0.00033 -0.00030 0.00010
H20 -0.00022 0.00015 0.00012
H21 0.00017 -0.00017 -0.00055
H22 -0.00014 -0.00011 -0.00020
H23 0.00004 0.00020 -0.00029
H24 -0.00097 0.00047 0.00035
H25 0.00026 0.00063 -0.00015
H26 0.00012 0.00029 -0.00064
H27 -0.00105 0.00033 -0.00028
H28 0.00028 -0.00089 -0.00085
H29 0.00082 0.00006 -0.00012
H30 0.00153 -0.00047 0.00062
H31 -0.00042 -0.00006 0.00006
H32 0.00043 -0.00027 -0.00041
H33 -0.00102 -0.00002 -0.00056
H34 -0.00016 -0.00230 0.00400
H35 -0.00033 -0.00029 -0.00040
H36 -0.00141 0.00015 0.00000
Zn1 0.00152 -0.00206 -0.00313
Zn2 -0.01613 0.02612 -0.00715
Zn3 -0.00284 -0.01661 -0.10112
Zn4 -0.00033 0.00041 0.00011
Zn5 0.00009 -0.00026 0.00166
Zn6 -0.00035 -0.00096 0.00063
Zn7 0.00110 -0.00085 0.00095
Zn8 -0.00025 0.00030 0.00010
Zn9 0.00047 0.00022 0.00000
Zn10 -0.00077 0.00224 0.00162
Zn11 0.01692 0.00140 0.03374
Zn12 -0.00086 -0.00013 0.00182
Rb1 0.00102 -0.00022 0.00029
Rb2 0.00299 0.00236 0.00336
Rb3 -0.00071 0.00033 0.00012
Rb4 -0.00032 -0.00207 0.00221
Cs1 -0.00274 -0.00283 0.00121
Cs2 0.00020 0.00025 0.00064
Cs3 -0.00160 0.00070 -0.00253
Cs4 -0.00004 -0.00039 0.00170
Au1 0.00141 0.00092 -0.00205
Au2 -0.00062 -0.00084 0.00024
Au3 0.00094 0.01653 0.00219
Au4 -0.00047 -0.01254 0.00783

Zn3 moved by 0.00199 0.00056 -0.01486
H1 0.00037 0.00011 -0.00005
H2 -0.00051 -0.00099 0.00023
H3 0.00024 -0.00008 -0.00006
H4 0.00044 0.00121 -0.00022
H5 -0.00040 0.00012 0.00039
H6 -0.00001 -0.00007 -0.00005
H7 0.00076 0.00270 -0.00281
H8 0.00867 0.00778 -0.03267
H9 -0.00068 0.00082 -0.00158
H10 0.00016 -0.00034 -0.00017
H11 0.00032 -0.00046 0.00057
H12 0.00039 -0.00031 0.00044
H13 0.00004 -0.00156 -0.00049
H14 -0.00191 0.00238 -0.00308
H15 -0.01540 -0.00061 -0.01249
H16 -0.00008 0.00056 0.00056
H17 -0.00053 0.00008 0.00051
H18 0.00084 -0.00018 0.00038
H19 -0.00031 -0.00024 0.00026
H20 -0.00026 0.00003 0.00008
H21 0.00021 -0.00034 -0.00049
H22 -0.00001 0.00009 -0.00020
H23 0.00005 0.00017 -0.00040
H24 -0.00095 0.00060 0.00025
H25 0.00023 0.00067 0.00080
H26 0.00005 0.00015 0.00026
H27 -0.00084 0.00026 0.00032
H28 0.00003 0.00023 0.00057
H29 -0.00061 -0.00079 0.00040
H30 0.00156 0.00049 0.00057
H31 -0.00023 -0.00027 0.00108
H32 0.00030 -0.00030 0.00011
H33 -0.00087 0.00004 -0.00001
H34 -0.00038 0.00296 -0.00299
H35 -0.00095 0.00020 0.00001
H36 0.00307 -0.00028 0.00055
Zn1 -0.00120 0.00058 0.00406
Zn2 0.01601 -0.02429 0.00706
Zn3 0.00816 0.01653 0.09883
Zn4 -0.00073 0.00061 -0.00038
Zn5 -0.00021 -0.00048 0.00084
Zn6 0.00019 -0.00056 0.00008
Zn7 0.00081 -0.00060 0.00023
Zn8 0.00004 0.00032 -0.00064
Zn9 0.00038 0.00002 -0.00073
Zn10 -0.00152 -0.00137 -0.00283
Zn11 -0.01876 -0.00160 -0.03398
Zn12 0.00090 -0.00117 -0.00238
Rb1 0.00102 -0.00031 -0.00061
Rb2 -0.00250 -0.00266 -0.00357
Rb3 -0.00071 0.00035 -0.00070
Rb4 -0.00029 0.00187 -0.00233
Cs1 0.00373 0.00268 -0.00102
Cs2 0.00004 0.00048 -0.00108
Cs3 0.00105 -0.00064 0.00172
Cs4 -0.00028 -0.00050 -0.00048
Au1 0.00128 0.00106 -0.00196
Au2 -0.00073 -0.00065 0.00046
Au3 0.00244 -0.01571 -0.00415
Au4 -0.00192 0.01126 -0.00701

Zn4 moved by 0.01500 -0.00003 0.00000
H1 -0.00031 -0.00007 -0.00003
H2 -0.00047 -0.00036 0.00063
H3 0.00078 -0.00030 -0.00038
H4 0.00046 0.00062 -0.00055
H5 0.00024 0.00031 0.00039
H6 -0.00032 0.00015 0.00020
H7 0.00006 0.00047 -0.00060
H8 0.00014 0.00021 -0.00026
H9 -0.00018 0.00045 0.00000
H10 0.01403 0.00662 -0.02055
H11 0.00080 -0.00167 -0.00012
H12 0.11538 0.00091 0.01465
H13 -0.00017 -0.00020 0.00011
H14 0.00004 -0.00019 -0.00014
H15 -0.00085 0.00003 -0.00019
H16 0.00838 -0.01096 -0.00583
H17 -0.00039 0.00226 -0.00106
H18 0.00182 -0.00004 0.00020
H19 -0.00037 -0.00031 0.00019
H20 -0.00025 0.00009 0.00012
H21 0.00020 -0.00024 -0.00053
H22 -0.00007 -0.00002 -0.00022
H23 0.00008 0.00022 -0.00030
H24 -0.00100 0.00053 0.00032
H25 0.00007 0.00030 -0.00012
H26 -0.00004 0.00075 -0.00044
H27 -0.00124 0.00021 0.00076
H28 0.00015 -0.00032 -0.00034
H29 0.00012 -0.00033 0.00001
H30 0.00147 0.00006 0.00046
H31 -0.00322 0.00043 -0.00114
H32 0.00060 -0.00021 0.00029
H33 -0.00190 -0.00003 -0.00026
H34 -0.00031 0.00039 0.00021
H35 -0.00058 -0.00005 -0.00029
H36 0.00076 -0.00010 0.00014
Zn1 -0.00038 -0.00107 0.00081
Zn2 0.00029 0.00097 0.00041
Zn3 0.00041 0.00045 -0.00065
Zn4 -0.17922 -0.01378 -0.01642
Zn5 -0.00289 -0.00082 0.00236
Zn6 0.02053 0.02584 -0.00038
Zn7 0.00261 -0.00056 0.00063
Zn8 -0.00121 -0.00036 -0.00022
Zn9 -0.00005 -0.00010 0.00054
Zn10 -0.00101 0.00035 -0.00047
Zn11 -0.00032 0.00001 0.00082
Zn12 -0.00009 -0.00064 -0.00016
Rb1 0.00312 0.00249 -0.00312
Rb2 0.00011 -0.00118 -0.00154
Rb3 0.00081 -0.00145 -0.00348
Rb4 0.00049 -0.00457 0.00428
Cs1 0.00046 -0.00011 0.00021
Cs2 0.00031 0.00037 0.00011
Cs3 -0.00020 0.00005 -0.00040
Cs4 -0.00014 -0.00050 0.00090
Au1 0.01274 0.01015 0.01397
Au2 0.00897 -0.01474 0.01713
Au3 0.00179 0.00043 -0.00098
Au4 -0.00102 -0.00084 0.00032

Zn4 moved by -0.01500 0.00003 0.00000
H1 -0.00005 -0.00002 -0.00003
H2 -0.00054 -0.00106 -0.00012
H3 -0.00039 0.00002 0.00028
H4 0.00044 0.00121 0.00009
H5 -0.00015 0.00007 0.00061
H6 0.00045 -0.00012 -0.00022
H7 -0.00020 0.00048 0.00122
H8 0.00005 0.00006 0.00043
H9 -0.00044 0.00012 -0.00039
H10 -0.01376 -0.00680 0.01914
H11 -0.00022 0.00096 0.00016
H12 -0.12444 -0.00140 -0.01539
H13 -0.00032 -0.00024 0.00069
H14 0.00027 -0.00010 0.00015
H15 -0.00096 0.00002 -0.00020
H16 -0.00888 0.01204 0.00604
H17 -0.00035 -0.00187 0.00150
H18 -0.00039 -0.00037 -0.00015
H19 -0.00027 -0.00023 0.00017
H20 -0.00022 0.00009 0.00007
H21 0.00018 -0.00027 -0.00050
H22 -0.00008 0.00000 -0.00018
H23 0.00001 0.00015 -0.00040
H24 -0.00092 0.00054 0.00028
H25 0.00042 0.00099 0.00076
H26 0.00021 -0.00031 0.00005
H27 -0.00065 0.00038 -0.00072
H28 0.00015 -0.00035 0.00005
H29 0.00009 -0.00038 0.00035
H30 0.00162 -0.00004 0.00072
H31 0.00254 -0.00078 0.00226
H32 0.00014 -0.00037 -0.00059
H33 0.00000 0.00005 -0.00031
H34 -0.00024 0.00023 0.00084
H35 -0.00070 -0.00005 -0.00010
H36 0.00088 -0.00003 0.00041
Zn1 0.00072 -0.00040 0.00010
Zn2 -0.00011 0.00051 -0.00050
Zn3 0.00076 0.00031 -0.00101
Zn4 0.18803 0.01403 0.01779
Zn5 0.00275 0.00007 0.00014
Zn6 -0.02037 -0.02649 0.00090
Zn7 -0.00069 -0.00089 0.00057
Zn8 0.00098 0.00098 -0.00030
Zn9 0.00090 0.00033 -0.00126
Zn10 -0.00126 0.00053 -0.00073
Zn11 -0.00047 -0.00004 0.00053
Zn12 0.00014 -0.00066 -0.00038
Rb1 -0.00115 -0.00307 0.00284
Rb2 0.00032 0.00081 0.00124
Rb3 -0.00227 0.00216 0.00293
Rb4 -0.00112 0.00444 -0.00449
Cs1 0.00046 -0.00010 0.00000
Cs2 -0.00006 0.00036 -0.00054
Cs3 -0.00035 0.00002 -0.00044
Cs4 -0.00018 -0.00039 0.00034
Au1 -0.01020 -0.00808 -0.01789
Au2 -0.01048 0.01312 -0.01637
Au3 0.00159 0.00056 -0.00102
Au4 -0.00125 -0.00076 0.00056

Zn4 moved by -0.00084 0.01498 -0.00003
H1 -0.00024 -0.00013 0.00011
H2 -0.00051 -0.00115 0.00027
H3 0.00062 -0.00027 -0.00024
H4 0.00056 0.00139 -0.00031
H5 0.00016 0.00036 0.00029
H6 -0.00023 0.00011 0.00017
H7 -0.00016 0.00070 0.00030
H8 0.00004 0.00006 0.00018
H9 -0.00022 0.00054 0.00016
H10 0.00693 0.01173 -0.01904
H11 0.00137 -0.00121 -0.00052
H12 -0.00379 0.00673 -0.00003
H13 -0.00024 -0.00027 0.00075
H14 0.00024 -0.00012 0.00002
H15 -0.00090 -0.00007 -0.00019
H16 -0.00711 0.02585 0.01776
H17 -0.00240 0.00015 0.00043
H18 0.00049 -0.00144 -0.00021
H19 -0.00025 -0.00010 0.00018
H20 -0.00020 0.00012 -0.00003
H21 0.00012 -0.00021 -0.00038
H22 -0.00013 -0.00003 -0.00003
H23 0.00001 0.00004 -0.00036
H24 -0.00085 0.00048 0.00020
H25 0.00040 0.00225 0.00265
H26 -0.00004 -0.00024 0.00097
H27 -0.00077 0.00143 0.00072
H28 0.00012 -0.00027 0.00010
H29 0.00006 -0.00041 0.00038
H30 0.00160 0.00007 0.00080
H31 0.00034 0.00316 -0.00361
H32 -0.00002 -0.00058 0.00054
H33 -0.00077 -0.00074 -0.00062
H34 -0.00030 0.00027 0.00078
H35 -0.00062 -0.00006 -0.00009
H36 0.00083 -0.00010 0.00036
Zn1 -0.00017 -0.00082 0.00025
Zn2 0.00013 0.00072 -0.00016
Zn3 0.00058 0.00041 -0.00095
Zn4 -0.00672 -0.11751 0.02549
Zn5 -0.00171 0.00903 -0.00007
Zn6 0.02420 0.02601 -0.00453
Zn7 0.00122 -0.00726 -0.00031
Zn8 0.00122 0.00210 -0.00224
Zn9 0.00000 0.00466 0.00176
Zn10 -0.00125 0.00045 -0.00083
Zn11 -0.00039 -0.00004 0.00052
Zn12 0.00007 -0.00066 -0.00046
Rb1 0.00329 0.00141 -0.00152
Rb2 -0.00116 0.00078 0.00345
Rb3 -0.00156 0.00056 0.00118
Rb4 -0.00390 0.00399 -0.00449
Cs1 0.00046 -0.00012 -0.00014
Cs2 -0.00002 0.00057 -0.00074
Cs3 -0.00025 0.00008 -0.00078
Cs4 -0.00024 -0.00039 0.00063
Au1 0.00576 0.00697 0.02117
Au2 -0.01442 0.02125 -0.03910
Au3 0.00172 0.00050 -0.00104
Au4 -0.00101 -0.00073 0.00044

Zn4 moved by 0.00084 -0.01498 0.00003
H1 -0.00013 0.00004 -0.00017
H2 -0.00050 -0.00027 0.00024
H3 -0.00024 -0.00001 0.00015
H4 0.00034 0.00044 -0.00015
H5 -0.00006 0.00002 0.00070
H6 0.00036 -0.00007 -0.00020
H7 0.00002 0.00024 0.00031
H8 0.00016 0.00022 -0.00001
H9 -0.00040 0.00003 -0.00055
H10 -0.00630 -0.01224 0.01773
H11 -0.00079 0.00063 0.00056
H12 0.00559 -0.00712 0.00055
H13 -0.00025 -0.00017 0.00006
H14 0.00007 -0.00016 -0.00001
H15 -0.00091 0.00013 -0.00020
H16 0.00794 -0.02714 -0.01788
H17 0.00164 0.00025 0.00004
H18 0.00093 0.00103 0.00024
H19 -0.00039 -0.00044 0.00017
H20 -0.00027 0.00007 0.00023
H21 0.00026 -0.00030 -0.00065
H22 -0.00003 0.00001 -0.00037
H23 0.00009 0.00033 -0.00034
H24 -0.00107 0.00059 0.00040
H25 0.00009 -0.00094 -0.00202
H26 0.00022 0.00068 -0.00134
H27 -0.00111 -0.00084 -0.00068
H28 0.00018 -0.00041 -0.00038
H29 0.00015 -0.00031 -0.00002
H30 0.00148 -0.00004 0.00038
H31 -0.00098 -0.00348 0.00476
H32 0.00075 0.00001 -0.00085
H33 -0.00113 0.00075 0.00004
H34 -0.00025 0.00035 0.00027
H35 -0.00066 -0.00005 -0.00030
H36 0.00081 -0.00003 0.00019
Zn1 0.00051 -0.00065 0.00065
Zn2 0.00005 0.00076 0.00007
Zn3 0.00059 0.00035 -0.00072
Zn4 0.00087 0.12124 -0.02706
Zn5 0.00155 -0.00976 0.00258
Zn6 -0.02330 -0.02673 0.00490
Zn7 0.00073 0.00583 0.00146
Zn8 -0.00145 -0.00150 0.00171
Zn9 0.00082 -0.00444 -0.00246
Zn10 -0.00103 0.00043 -0.00037
Zn11 -0.00039 0.00001 0.00083
Zn12 -0.00003 -0.00065 -0.00008
Rb1 -0.00130 -0.00196 0.00125
Rb2 0.00161 -0.00115 -0.00377
Rb3 0.00012 0.00012 -0.00173
Rb4 0.00323 -0.00412 0.00422
Cs1 0.00046 -0.00009 0.00034
Cs2 0.00026 0.00016 0.00031
Cs3 -0.00030 -0.00001 -0.00006
Cs4 -0.00008 -0.00050 0.00061
Au1 -0.00283 -0.00490 -0.02448
Au2 0.01390 -0.02385 0.04140
Au3 0.00166 0.00049 -0.00096
Au4 -0.00126 -0.00087 0.00044

Zn4 moved by -0.00199 -0.00056 0.01486
H1 -0.00025 -0.00006 0.00027
H2 -0.00050 -0.00068 0.00026
H3 -0.00066 -0.00007 0.00022
H4 0.00054 0.00091 -0.00021
H5 -0.00015 -0.00011 0.00050
H6 0.00059 0.00007 -0.00020
H7 -0.00029 0.00021 -0.00028
H8 0.00015 0.00013 -0.00014
H9 -0.00048 0.00010 -0.00088
H10 -0.01098 -0.00682 0.04307
H11 -0.00019 0.00078 0.00409
H12 -0.00622 -0.00008 0.00775
H13 -0.00034 -0.00007 -0.00020
H14 0.00022 -0.00027 -0.00020
H15 -0.00097 0.00003 -0.00040
H16 0.00081 -0.00411 0.00796
H17 0.00090 0.00159 0.00416
H18 0.00137 0.00072 0.00154
H19 -0.00035 -0.00030 0.00015
H20 -0.00022 0.00010 0.00010
H21 0.00015 -0.00021 -0.00053
H22 -0.00013 -0.00007 -0.00018
H23 0.00008 0.00020 -0.00031
H24 -0.00098 0.00051 0.00035
H25 -0.00002 0.00061 0.00007
H26 -0.00008 -0.00032 0.00034
H27 -0.00169 0.00028 -0.00158
H28 0.00018 -0.00037 -0.00071
H29 0.00015 -0.00028 -0.00031
H30 0.00144 0.00004 0.00024
H31 0.00223 -0.00019 0.00418
H32 0.00061 -0.00021 -0.00040
H33 -0.00116 -0.00032 -0.00045
H34 -0.00025 0.00040 -0.00006
H35 -0.00057 -0.00005 -0.00048
H36 0.00076 -0.00010 -0.00002
Zn1 0.00068 -0.00083 0.00104
Zn2 -0.00002 0.00102 0.00039
Zn3 0.00068 0.00040 -0.00060
Zn4 0.00529 0.03065 -0.11359
Zn5 0.00087 0.00016 -0.00262
Zn6 -0.01111 -0.01770 -0.01862
Zn7 0.00056 -0.00163 0.00456
Zn8 0.00059 -0.00044 0.00103
Zn9 0.00173 0.00175 0.00165
Zn10 -0.00099 0.00029 -0.00012
Zn11 -0.00034 0.00005 0.00103
Zn12 -0.00012 -0.00065 0.00014
Rb1 -0.00092 -0.00227 -0.00006
Rb2 -0.00115 0.00320 0.00240
Rb3 -0.00176 0.00161 0.00005
Rb4 0.00350 -0.00452 0.00213
Cs1 0.00045 -0.00008 0.00054
Cs2 0.00014 0.00027 0.00067
Cs3 -0.00034 -0.00006 0.00014
Cs4 -0.00011 -0.00035 0.00150
Au1 0.00991 0.02372 0.03517
Au2 0.00840 -0.02607 0.01612
Au3 0.00169 0.00042 -0.00103
Au4 -0.00131 -0.00095 0.00037

Zn4 moved by 0.00199 0.00056 -0.01486
H1 -0.00012 -0.00003 -0.00033
H2 -0.00051 -0.00073 0.00025
H3 0.00105 -0.00021 -0.00032
H4 0.00036 0.00093 -0.00025
H5 0.00024 0.00049 0.00050
H6 -0.00045 -0.00004 0.00017
H7 0.00016 0.00073 0.00090
H8 0.00005 0.00015 0.00031
H9 -0.00015 0.00047 0.00050
H10 0.01317 0.00816 -0.04667
H11 0.00075 -0.00145 -0.00404
H12 0.00792 -0.00031 -0.00730
H13 -0.00015 -0.00037 0.00100
H14 0.00010 -0.00001 0.00021
H15 -0.00084 0.00002 0.00001
H16 -0.00129 0.00566 -0.00770
H17 -0.00164 -0.00120 -0.00371
H18 0.00006 -0.00113 -0.00147
H19 -0.00029 -0.00025 0.00021
H20 -0.00025 0.00009 0.00009
H21 0.00023 -0.00030 -0.00050
H22 -0.00002 0.00005 -0.00022
H23 0.00002 0.00016 -0.00039
H24 -0.00094 0.00056 0.00025
H25 0.00051 0.00069 0.00056
H26 0.00026 0.00076 -0.00072
H27 -0.00021 0.00031 0.00159
H28 0.00012 -0.00030 0.00042
H29 0.00006 -0.00043 0.00066
H30 0.00165 -0.00002 0.00094
H31 -0.00286 -0.00016 -0.00289
H32 0.00012 -0.00036 0.00009
H33 -0.00075 0.00033 -0.00012
H34 -0.00030 0.00022 0.00110
H35 -0.00071 -0.00005 0.00009
H36 0.00088 -0.00003 0.00058
Zn1 -0.00033 -0.00063 -0.00013
Zn2 0.00020 0.00046 -0.00047
Zn3 0.00049 0.00036 -0.00106
Zn4 -0.01074 -0.03192 0.11367
Zn5 -0.00099 -0.00090 0.00506
Zn6 0.01093 0.01619 0.01940
Zn7 0.00136 0.00021 -0.00333
Zn8 -0.00081 0.00105 -0.00155
Zn9 -0.00086 -0.00150 -0.00236
Zn10 -0.00129 0.00059 -0.00108
Zn11 -0.00044 -0.00008 0.00033
Zn12 0.00017 -0.00066 -0.00068
Rb1 0.00292 0.00170 -0.00026
Rb2 0.00162 -0.00362 -0.00274
Rb3 0.00031 -0.00090 -0.00062
Rb4 -0.00415 0.00442 -0.00231
Cs1 0.00047 -0.00013 -0.00033
Cs2 0.00010 0.00045 -0.00109
Cs3 -0.00021 0.00013 -0.00098
Cs4 -0.00021 -0.00054 -0.00025
Au1 -0.00635 -0.02039 -0.03765
Au2 -0.00914 0.02342 -0.01488
Au3 0.00170 0.00056 -0.00097
Au4 -0.00096 -0.00065 0.00051

Zn5 moved by 0.01500 -0.00003 0.00000
H1 -0.00039 0.00006 0.00010
H2 -0.00108 -0.00069 0.00009
H3 0.00037 -0.00015 -0.00008
H4 0.00090 0.00117 -0.00023
H5 0.00022 0.00007 0.00039
H6 -0.00005 0.00000 -0.00003
H7 0.00003 0.00051 0.00016
H8 0.00014 0.00019 -0.00018
H9 -0.00025 0.00027 -0.00011
H10 0.00103 0.00200 0.00035
H11 0.01038 0.00074 -0.01244
H12 0.00070 0.00005 -0.00056
H13 -0.00018 -0.00022 0.00015
H14 0.00010 -0.00015 -0.00007
H15 -0.00085 0.00003 -0.00015
H16 0.00175 0.00229 -0.00014
H17 -0.00068 -0.00123 -0.00164
H18 0.10801 0.00236 0.02247
H19 -0.00048 -0.00038 0.00026
H20 -0.00026 0.00012 0.00015
H21 0.00020 -0.00025 -0.00053
H22 -0.00004 -0.00003 -0.00028
H23 0.00020 0.00030 -0.00035
H24 -0.00098 0.00054 0.00031
H25 -0.00004 0.00019 0.00025
H26 0.00067 -0.00053 -0.00271
H27 -0.00226 0.00057 -0.00054
H28 0.00015 -0.00033 -0.00024
H29 0.00012 -0.00034 0.00011
H30 0.00150 0.00003 0.00052
H31 -0.00121 0.00022 0.00055
H32 0.00092 -0.00022 -0.00016
H33 0.00037 0.00012 0.00299
H34 -0.00030 0.00035 0.00044
H35 -0.00061 -0.00004 -0.00024
H36 0.00080 -0.00008 0.00022
Zn1 0.00000 -0.00076 0.00054
Zn2 0.00013 0.00067 0.00011
Zn3 0.00044 0.00039 -0.00070
Zn4 -0.00337 -0.00130 0.00035
Zn5 -0.17015 0.01068 -0.02292
Zn6 0.01851 -0.02176 -0.01047
Zn7 0.00039 -0.00121 0.00179
Zn8 -0.00106 0.00195 0.00082
Zn9 0.01718 0.00365 0.02237
Zn10 -0.00107 0.00043 -0.00055
Zn11 -0.00034 0.00000 0.00074
Zn12 -0.00005 -0.00067 -0.00022
Rb1 0.00392 -0.00312 -0.00157
Rb2 -0.00002 0.00004 -0.00024
Rb3 0.00312 0.00456 -0.00381
Rb4 -0.00057 0.00181 0.00373
Cs1 0.00046 -0.00010 0.00016
Cs2 0.00032 0.00028 -0.00042
Cs3 -0.00023 0.00002 -0.00041
Cs4 -0.00007 -0.00045 0.00075
Au1 0.00851 -0.00848 0.00174
Au2 0.00438 0.00620 -0.00011
Au3 0.00173 0.00047 -0.00094
Au4 -0.00107 -0.00082 0.00038

Zn5 moved by -0.01500 0.00003 0.00000
H1 0.00003 -0.00015 -0.00016
H2 0.00006 -0.00073 0.00041
H3 0.00002 -0.00013 -0.00002
H4 0.00000 0.00067 -0.00023
H5 -0.00012 0.00032 0.00060
H6 0.00017 0.00003 0.00000
H7 -0.00017 0.00043 0.00045
H8 0.00005 0.00009 0.00035
H9 -0.00037 0.00030 -0.00027
H10 -0.00069 -0.00246 -0.00121
H11 -0.00985 -0.00148 0.01210
H12 -0.00019 -0.00043 0.00094
H13 -0.00031 -0.00021 0.00065
H14 0.00022 -0.00013 0.00008
H15 -0.00097 0.00002 -0.00023
H16 -0.00215 -0.00097 0.00036
H17 -0.00007 0.00157 0.00208
H18 -0.11531 -0.00298 -0.02460
H19 -0.00017 -0.00016 0.00010
H20 -0.00021 0.00006 0.00005
H21 0.00018 -0.00026 -0.00051
H22 -0.00011 0.00001 -0.00012
H23 -0.00011 0.00007 -0.00035
H24 -0.00093 0.00053 0.00028
H25 0.00053 0.00110 0.00040
H26 -0.00048 0.00097 0.00228
H27 0.00037 0.00002 0.00057
H28 0.00015 -0.00034 -0.00005
H29 0.00009 -0.00038 0.00024
H30 0.00159 -0.00001 0.00065
H31 0.00056 -0.00054 0.00061
H32 -0.00019 -0.00035 -0.00014
H33 -0.00225 -0.00010 -0.00354
H34 -0.00025 0.00027 0.00060
H35 -0.00067 -0.00006 -0.00016
H36 0.00085 -0.00005 0.00033
Zn1 0.00034 -0.00070 0.00037
Zn2 0.00005 0.00080 -0.00019
Zn3 0.00073 0.00037 -0.00096
Zn4 0.00228 0.00231 -0.00063
Zn5 0.17874 -0.01030 0.02780
Zn6 -0.01837 0.01962 0.01068
Zn7 0.00153 -0.00024 -0.00060
Zn8 0.00082 -0.00131 -0.00135
Zn9 -0.01624 -0.00335 -0.02243
Zn10 -0.00121 0.00045 -0.00065
Zn11 -0.00045 -0.00003 0.00062
Zn12 0.00009 -0.00064 -0.00032
Rb1 -0.00194 0.00266 0.00127
Rb2 0.00045 -0.00040 -0.00004
Rb3 -0.00464 -0.00396 0.00328
Rb4 -0.00005 -0.00199 -0.00391
Cs1 0.00046 -0.00011 0.00005
Cs2 -0.00008 0.00045 0.00000
Cs3 -0.00032 0.00005 -0.00043
Cs4 -0.00025 -0.00044 0.00049
Au1 -0.00587 0.01037 -0.00571
Au2 -0.00585 -0.00788 0.00071
Au3 0.00165 0.00051 -0.00106
Au4 -0.00120 -0.00078 0.00050

Zn5 moved by -0.00084 0.01498 -0.00003
H1 -0.00005 -0.00005 -0.00030
H2 -0.00057 -0.00049 0.00022
H3 0.00013 0.00000 0.00006
H4 0.00034 0.00071 -0.00024
H5 -0.00003 0.00023 0.00071
H6 0.00011 -0.00012 -0.00011
H7 -0.00004 0.00043 0.00032
H8 0.00013 0.00020 0.00000
H9 -0.00035 0.00025 -0.00026
H10 -0.00048 -0.00018 -0.00083
H11 -0.00139 0.00471 0.00247
H12 0.00046 -0.00107 0.00037
H13 -0.00025 -0.00019 0.00027
H14 0.00013 -0.00008 -0.00003
H15 -0.00092 0.00008 -0.00024
H16 -0.00014 0.00110 0.00174
H17 0.00096 0.00085 -0.00059
H18 -0.00485 0.00575 -0.00177
H19 -0.00040 -0.00035 0.00016
H20 -0.00026 0.00012 0.00018
H21 0.00016 -0.00026 -0.00055
H22 -0.00004 -0.00002 -0.00030
H23 0.00007 0.00025 -0.00035
H24 -0.00093 0.00055 0.00031
H25 -0.00004 -0.00048 0.00051
H26 -0.00022 0.00138 -0.00199
H27 -0.00085 -0.00031 -0.00028
H28 0.00016 -0.00036 -0.00025
H29 0.00013 -0.00033 0.00007
H30 0.00151 0.00002 0.00051
H31 -0.00091 -0.00056 0.00335
H32 0.00062 -0.00035 -0.00059
H33 -0.00126 0.00199 -0.00037
H34 -0.00027 0.00033 0.00041
H35 -0.00066 -0.00004 -0.00025
H36 0.00082 -0.00005 0.00023
Zn1 0.00027 -0.00069 0.00049
Zn2 0.00004 0.00067 0.00001
Zn3 0.00061 0.00039 -0.00073
Zn4 -0.00082 0.01002 0.00066
Zn5 0.01860 -0.08562 -0.01758
Zn6 -0.01802 0.01477 0.01695
Zn7 0.00061 0.00381 0.00219
Zn8 -0.00120 0.00129 0.00301
Zn9 0.00303 -0.01030 -0.00034
Zn10 -0.00110 0.00044 -0.00051
Zn11 -0.00040 0.00001 0.00077
Zn12 0.00001 -0.00067 -0.00018
Rb1 -0.00124 0.00100 0.00027
Rb2 0.00064 -0.00033 -0.00125
Rb3 0.00180 0.00201 -0.00233
Rb4 0.00088 0.00052 0.00180
Cs1 0.00046 -0.00010 0.00022
Cs2 0.00022 0.00040 0.00025
Cs3 -0.00028 0.00005 -0.00023
Cs4 -0.00013 -0.00056 0.00044
Au1 0.00176 0.01488 -0.01283
Au2 0.00294 0.03466 0.00692
Au3 0.00169 0.00048 -0.00100
Au4 -0.00115 -0.00082 0.00045

Zn5 moved by 0.00084 -0.01498 0.00003
H1 -0.00032 -0.00004 0.00024
H2 -0.00045 -0.00093 0.00029
H3 0.00026 -0.00029 -0.00015
H4 0.00056 0.00113 -0.00022
H5 0.00013 0.00016 0.00029
H6 0.00002 0.00015 0.00009
H7 -0.00010 0.00051 0.00029
H8 0.00007 0.00007 0.00018
H9 -0.00027 0.00032 -0.00012
H10 0.00080 -0.00039 -0.00007
H11 0.00192 -0.00540 -0.00223
H12 0.00006 0.00068 0.00000
H13 -0.00024 -0.00024 0.00053
H14 0.00018 -0.00020 0.00004
H15 -0.00089 -0.00003 -0.00015
H16 -0.00026 0.00017 -0.00159
H17 -0.00171 -0.00051 0.00104
H18 0.00738 -0.00624 0.00205
H19 -0.00024 -0.00020 0.00020
H20 -0.00022 0.00006 0.00002
H21 0.00022 -0.00025 -0.00049
H22 -0.00011 0.00000 -0.00010
H23 0.00003 0.00012 -0.00034
H24 -0.00099 0.00053 0.00029
H25 0.00054 0.00177 0.00013
H26 0.00040 -0.00094 0.00163
H27 -0.00103 0.00089 0.00031
H28 0.00014 -0.00031 -0.00004
H29 0.00009 -0.00039 0.00029
H30 0.00157 0.00000 0.00067
H31 0.00027 0.00022 -0.00226
H32 0.00011 -0.00022 0.00028
H33 -0.00059 -0.00197 -0.00019
H34 -0.00027 0.00029 0.00064
H35 -0.00062 -0.00006 -0.00015
H36 0.00082 -0.00009 0.00032
Zn1 0.00007 -0.00077 0.00042
Zn2 0.00015 0.00081 -0.00009
Zn3 0.00056 0.00037 -0.00094
Zn4 -0.00028 -0.00892 -0.00096
Zn5 -0.02158 0.08410 0.01837
Zn6 0.01861 -0.01665 -0.01685
Zn7 0.00133 -0.00528 -0.00095
Zn8 0.00098 -0.00069 -0.00352
Zn9 -0.00228 0.01047 -0.00048
Zn10 -0.00118 0.00044 -0.00069
Zn11 -0.00038 -0.00004 0.00059
Zn12 0.00004 -0.00064 -0.00036
Rb1 0.00322 -0.00151 -0.00055
Rb2 -0.00020 -0.00003 0.00094
Rb3 -0.00327 -0.00132 0.00179
Rb4 -0.00148 -0.00068 -0.00198
Cs1 0.00046 -0.00011 -0.00001
Cs2 0.00003 0.00033 -0.00067
Cs3 -0.00027 0.00002 -0.00061
Cs4 -0.00020 -0.00033 0.00079
Au1 0.00144 -0.01408 0.00972
Au2 -0.00362 -0.03357 -0.00511
Au3 0.00170 0.00051 -0.00100
Au4 -0.00112 -0.00078 0.00044

Zn5 moved by -0.00199 -0.00056 0.01486
H1 0.00001 -0.00051 -0.00011
H2 -0.00023 -0.00069 0.00040
H3 0.00026 -0.00014 -0.00005
H4 0.00015 0.00072 -0.00032
H5 -0.00014 0.00064 0.00066
H6 -0.00006 0.00003 0.00002
H7 -0.00006 0.00055 0.00005
H8 0.00009 0.00028 -0.00041
H9 -0.00045 0.00042 -0.00045
H10 -0.00065 -0.00269 0.00263
H11 -0.00575 -0.00787 0.03323
H12 0.00077 -0.00072 0.00169
H13 -0.00030 -0.00013 -0.00005
H14 0.00030 -0.00001 -0.00027
H15 -0.00105 0.00002 -0.00060
H16 -0.00056 0.00190 0.00088
H17 0.00169 -0.00210 0.00340
H18 0.00773 -0.00030 0.01003
H19 -0.00032 -0.00031 0.00014
H20 -0.00026 0.00010 0.00018
H21 0.00017 -0.00024 -0.00057
H22 -0.00008 -0.00005 -0.00028
H23 0.00001 0.00021 -0.00034
H24 -0.00099 0.00055 0.00036
H25 0.00028 0.00014 -0.00046
H26 0.00069 0.00077 -0.00001
H27 -0.00072 -0.00037 0.00017
H28 0.00018 -0.00036 -0.00060
H29 0.00015 -0.00028 -0.00024
H30 0.00143 0.00004 0.00027
H31 0.00067 -0.00294 0.00402
H32 0.00058 -0.00051 -0.00035
H33 -0.00357 0.00024 -0.00087
H34 -0.00029 0.00042 0.00001
H35 -0.00059 -0.00005 -0.00045
H36 0.00075 -0.00009 -0.00002
Zn1 0.00039 -0.00081 0.00070
Zn2 -0.00016 0.00056 0.00019
Zn3 0.00074 0.00049 -0.00042
Zn4 0.00096 -0.00085 -0.00398
Zn5 -0.00448 -0.01748 -0.09400
Zn6 -0.01722 0.02560 -0.00538
Zn7 0.00180 0.00126 0.00256
Zn8 -0.00070 0.00057 0.00173
Zn9 0.02091 0.00153 0.03162
Zn10 -0.00097 0.00034 -0.00023
Zn11 -0.00037 0.00007 0.00104
Zn12 -0.00011 -0.00066 0.00007
Rb1 -0.00012 0.00086 -0.00154
Rb2 0.00016 -0.00212 0.00181
Rb3 -0.00373 -0.00252 0.00003
Rb4 0.00276 0.00233 0.00330
Cs1 0.00045 -0.00012 0.00053
Cs2 0.00024 0.00045 0.00092
Cs3 -0.00030 0.00010 0.00007
Cs4 -0.00008 -0.00055 0.00148
Au1 0.00126 -0.00963 0.00516
Au2 -0.00181 0.01439 0.00335
Au3 0.00169 0.00041 -0.00110
Au4 -0.00115 -0.00087 0.00042

Zn5 moved by 0.00199 0.00056 -0.01486
H1 -0.00037 0.00042 0.00005
H2 -0.00078 -0.00073 0.00011
H3 0.00013 -0.00014 -0.00005
H4 0.00074 0.00112 -0.00014
H5 0.00024 -0.00025 0.00034
H6 0.00019 0.00000 -0.00005
H7 -0.00007 0.00039 0.00056
H8 0.00011 0.00000 0.00058
H9 -0.00018 0.00015 0.00007
H10 0.00097 0.00216 -0.00352
H11 0.00784 0.00676 -0.03630
H12 -0.00026 0.00034 -0.00130
H13 -0.00019 -0.00030 0.00085
H14 0.00001 -0.00027 0.00028
H15 -0.00077 0.00004 0.00021
H16 0.00017 -0.00068 -0.00069
H17 -0.00243 0.00246 -0.00295
H18 -0.00518 -0.00006 -0.00956
H19 -0.00032 -0.00024 0.00022
H20 -0.00022 0.00009 0.00002
H21 0.00021 -0.00027 -0.00047
H22 -0.00008 0.00002 -0.00012
H23 0.00008 0.00016 -0.00036
H24 -0.00093 0.00053 0.00024
H25 0.00020 0.00115 0.00109
H26 -0.00050 -0.00032 -0.00031
H27 -0.00116 0.00095 -0.00013
H28 0.00012 -0.00031 0.00031
H29 0.00006 -0.00044 0.00059
H30 0.00165 -0.00002 0.00091
H31 -0.00131 0.00257 -0.00284
H32 0.00015 -0.00006 0.00004
H33 0.00166 -0.00023 0.00030
H34 -0.00026 0.00020 0.00104
H35 -0.00069 -0.00006 0.00006
H36 0.00090 -0.00004 0.00057
Zn1 -0.00005 -0.00065 0.00021
Zn2 0.00034 0.00092 -0.00027
Zn3 0.00043 0.00027 -0.00124
Zn4 -0.00201 0.00190 0.00369
Zn5 0.00021 0.01781 0.09803
Zn6 0.01742 -0.02755 0.00604
Zn7 0.00012 -0.00270 -0.00136
Zn8 0.00048 0.00004 -0.00225
Zn9 -0.01897 -0.00113 -0.03108
Zn10 -0.00130 0.00054 -0.00097
Zn11 -0.00041 -0.00011 0.00032
Zn12 0.00015 -0.00064 -0.00061
Rb1 0.00215 -0.00137 0.00121
Rb2 0.00028 0.00178 -0.00212
Rb3 0.00226 0.00314 -0.00062
Rb4 -0.00342 -0.00256 -0.00354
Cs1 0.00047 -0.00009 -0.00033
Cs2 0.00001 0.00029 -0.00134
Cs3 -0.00025 -0.00003 -0.00091
Cs4 -0.00024 -0.00034 -0.00024
Au1 0.00153 0.01133 -0.00911
Au2 0.00047 -0.01581 -0.00271
Au3 0.00170 0.00058 -0.00090
Au4 -0.00112 -0.00073 0.00047

Zn6 moved by 0.01500 -0.00003 0.00000
H1 0.00058 0.00019 -0.00001
H2 -0.00020 -0.00124 0.00024
H3 -0.00056 -0.00088 -0.00095
H4 0.00021 0.00207 -0.00047
H5 -0.00075 0.00024 -0.00032
H6 0.00100 0.00014 -0.00001
H7 -0.00041 0.00032 0.00042
H8 -0.00008 0.00003 0.00038
H9 -0.00025 0.00028 -0.00040
H10 0.01172 0.00962 0.01275
H11 0.01752 -0.02344 0.01123
H12 0.00022 0.00172 0.00059
H13 -0.00033 -0.00022 0.00073
H14 0.00014 -0.00025 0.00024
H15 -0.00087 -0.00002 -0.00013
H16 -0.00063 -0.00057 0.00081
H17 0.14638 0.00530 -0.00971
H18 0.00044 -0.00218 -0.00069
H19 -0.00026 -0.00021 0.00015
H20 -0.00023 0.00010 0.00007
H21 0.00018 -0.00026 -0.00050
H22 -0.00008 0.00000 -0.00016
H23 -0.00002 0.00012 -0.00038
H24 -0.00092 0.00053 0.00026
H25 0.00012 0.00006 0.00070
H26 0.00011 -0.00002 -0.00013
H27 -0.00044 0.00032 -0.00032
H28 0.00015 -0.00033 0.00008
H29 0.00009 -0.00040 0.00037
H30 0.00161 -0.00002 0.00075
H31 -0.00109 -0.00154 0.00460
H32 0.00024 -0.00034 -0.00026
H33 -0.00035 0.00031 -0.00053
H34 -0.00022 0.00025 0.00074
H35 -0.00070 -0.00006 -0.00004
H36 0.00087 -0.00002 0.00046
Zn1 0.00038 -0.00066 0.00039
Zn2 0.00033 0.00090 -0.00018
Zn3 0.00064 0.00033 -0.00110
Zn4 0.01976 0.02495 -0.00749
Zn5 0.01824 -0.01742 -0.01425
Zn6 -0.22814 -0.00354 0.01532
Zn7 -0.00016 0.00027 0.00106
Zn8 0.00065 0.00040 -0.00025
Zn9 -0.00052 -0.00098 -0.00112
Zn10 -0.00125 0.00048 -0.00076
Zn11 -0.00045 -0.00005 0.00052
Zn12 0.00013 -0.00064 -0.00042
Rb1 0.00143 0.00016 0.00117
Rb2 -0.00054 0.00023 0.00083
Rb3 0.00130 -0.00030 0.00407
Rb4 0.00648 -0.00015 -0.00005
Cs1 0.00045 -0.00010 -0.00008
Cs2 0.00001 0.00037 -0.00045
Cs3 -0.00036 0.00002 -0.00084
Cs4 -0.00021 -0.00048 0.00009
Au1 0.00900 0.00601 -0.01715
Au2 -0.00069 0.00087 0.00069
Au3 0.00162 0.00056 -0.00102
Au4 -0.00128 -0.00079 0.00047

Zn6 moved by -0.01500 0.00003 0.00000
H1 -0.00094 -0.00027 -0.00006
H2 -0.00081 -0.00017 0.00026
H3 0.00094 0.00061 0.00087
H4 0.00068 -0.00025 0.00002
H5 0.00085 0.00014 0.00133
H6 -0.00086 -0.00012 -0.00003
H7 0.00027 0.00062 0.00019
H8 0.00028 0.00025 -0.00020
H9 -0.00037 0.00029 0.00001
H10 -0.01133 -0.01046 -0.01396
H11 -0.01691 0.02359 -0.01149
H12 0.00027 -0.00212 -0.00020
H13 -0.00016 -0.00022 0.00007
H14 0.00018 -0.00003 -0.00023
H15 -0.00094 0.00007 -0.00025
H16 0.00022 0.00187 -0.00060
H17 -0.13624 -0.00441 0.00940
H18 0.00096 0.00180 0.00076
H19 -0.00038 -0.00033 0.00021
H20 -0.00025 0.00008 0.00013
H21 0.00020 -0.00024 -0.00054
H22 -0.00007 -0.00002 -0.00024
H23 0.00011 0.00025 -0.00031
H24 -0.00100 0.00054 0.00034
H25 0.00037 0.00125 -0.00005
H26 0.00007 0.00047 -0.00025
H27 -0.00144 0.00027 0.00036
H28 0.00015 -0.00034 -0.00037
H29 0.00012 -0.00032 -0.00002
H30 0.00147 0.00005 0.00043
H31 0.00047 0.00123 -0.00350
H32 0.00050 -0.00023 -0.00005
H33 -0.00155 -0.00029 -0.00004
H34 -0.00033 0.00037 0.00030
H35 -0.00058 -0.00005 -0.00035
H36 0.00077 -0.00011 0.00009
Zn1 -0.00004 -0.00080 0.00051
Zn2 -0.00015 0.00057 0.00010
Zn3 0.00053 0.00043 -0.00057
Zn4 -0.02114 -0.02479 0.00734
Zn5 -0.01866 0.01732 0.01718
Zn6 0.21752 0.00125 -0.01375
Zn7 0.00209 -0.00173 0.00011
Zn8 -0.00088 0.00022 -0.00028
Zn9 0.00138 0.00122 0.00039
Zn10 -0.00102 0.00040 -0.00044
Zn11 -0.00034 0.00002 0.00084
Zn12 -0.00009 -0.00067 -0.00012
Rb1 0.00060 -0.00069 -0.00148
Rb2 0.00097 -0.00059 -0.00112
Rb3 -0.00266 0.00098 -0.00460
Rb4 -0.00717 -0.00001 -0.00018
Cs1 0.00047 -0.00011 0.00029
Cs2 0.00024 0.00036 0.00003
Cs3 -0.00019 0.00006 0.00000
Cs4 -0.00011 -0.00040 0.00115
Au1 -0.00619 -0.00406 0.01316
Au2 -0.00067 -0.00238 0.00000
Au3 0.00177 0.00043 -0.00098
Au4 -0.00098 -0.00081 0.00041

Zn6 moved by -0.00084 0.01498 -0.00003
H1 -0.00008 0.00050 -0.00047
H2 -0.00041 -0.00012 0.00003
H3 -0.00062 -0.00009 0.00050
H4 0.00085 0.00073 -0.00023
H5 0.00022 -0.00031 0.00006
H6 0.00006 0.00056 0.00049
H7 -0.00027 0.00009 0.00001
H8 0.00017 0.00001 0.00034
H9 -0.00032 -0.00004 -0.00061
H10 0.00707 0.01875 0.02019
H11 -0.01978 0.04394 -0.02258
H12 -0.00295 0.00005 0.00116
H13 -0.00028 -0.00017 0.00035
H14 0.00005 -0.00033 0.00008
H15 -0.00083 0.00003 0.00002
H16 0.00081 0.00044 0.00112
H17 -0.00439 0.00566 0.00043
H18 0.00364 0.00019 -0.00182
H19 -0.00033 -0.00028 0.00023
H20 -0.00023 0.00010 0.00008
H21 0.00020 -0.00026 -0.00053
H22 -0.00010 -0.00003 -0.00017
H23 0.00004 0.00020 -0.00038
H24 -0.00098 0.00053 0.00032
H25 0.00001 0.00041 -0.00010
H26 0.00000 -0.00018 -0.00029
H27 -0.00103 0.00026 -0.00029
H28 0.00016 -0.00036 -0.00015
H29 0.00012 -0.00036 0.00015
H30 0.00154 -0.00002 0.00057
H31 0.00116 -0.00024 0.00221
H32 0.00039 -0.00045 -0.00017
H33 -0.00101 -0.00004 -0.00058
H34 -0.00023 0.00031 0.00043
H35 -0.00066 -0.00005 -0.00019
H36 0.00085 -0.00004 0.00033
Zn1 0.00044 -0.00074 0.00078
Zn2 0.00025 0.00118 0.00011
Zn3 0.00051 0.00030 -0.00103
Zn4 0.02398 0.02651 -0.01217
Zn5 -0.02205 0.01539 0.02693
Zn6 0.01302 -0.11717 0.00360
Zn7 0.00035 0.00093 -0.00031
Zn8 -0.00005 0.00051 -0.00052
Zn9 0.00201 0.00115 0.00024
Zn10 -0.00114 0.00042 -0.00054
Zn11 -0.00039 -0.00004 0.00067
Zn12 0.00003 -0.00066 -0.00024
Rb1 0.00120 0.00074 -0.00010
Rb2 0.00003 0.00281 -0.00115
Rb3 -0.00103 -0.00063 -0.00055
Rb4 -0.00095 -0.00248 -0.00082
Cs1 0.00046 -0.00007 0.00010
Cs2 0.00015 0.00039 -0.00015
Cs3 -0.00029 -0.00009 -0.00045
Cs4 -0.00017 -0.00036 0.00074
Au1 0.00247 0.00413 -0.01337
Au2 -0.00205 -0.00127 -0.00178
Au3 0.00167 0.00053 -0.00095
Au4 -0.00130 -0.00089 0.00041

Zn6 moved by 0.00084 -0.01498 0.00003
H1 -0.00028 -0.00059 0.00040
H2 -0.00059 -0.00129 0.00047
H3 0.00100 -0.00018 -0.00060
H4 0.00004 0.00111 -0.00023
H5 -0.00013 0.00069 0.00094
H6 0.00009 -0.00054 -0.00053
H7 0.00013 0.00085 0.00061
H8 0.00002 0.00027 -0.00016
H9 -0.00030 0.00061 0.00022
H10 -0.00767 -0.02021 -0.02223
H11 0.01802 -0.04139 0.02130
H12 0.00346 -0.00044 -0.00074
H13 -0.00021 -0.00026 0.00045
H14 0.00027 0.00005 -0.00007
H15 -0.00098 0.00003 -0.00041
H16 -0.00124 0.00081 -0.00088
H17 0.00205 -0.00533 0.00016
H18 -0.00223 -0.00059 0.00190
H19 -0.00031 -0.00027 0.00013
H20 -0.00024 0.00008 0.00011
H21 0.00018 -0.00025 -0.00051
H22 -0.00006 0.00001 -0.00023
H23 0.00005 0.00017 -0.00032
H24 -0.00094 0.00054 0.00028
H25 0.00048 0.00089 0.00074
H26 0.00017 0.00063 -0.00010
H27 -0.00084 0.00032 0.00032
H28 0.00014 -0.00032 -0.00013
H29 0.00010 -0.00036 0.00020
H30 0.00154 0.00004 0.00061
H31 -0.00180 -0.00010 -0.00106
H32 0.00035 -0.00012 -0.00014
H33 -0.00089 0.00005 0.00000
H34 -0.00032 0.00031 0.00062
H35 -0.00062 -0.00005 -0.00021
H36 0.00079 -0.00009 0.00023
Zn1 -0.00010 -0.00072 0.00012
Zn2 -0.00007 0.00030 -0.00019
Zn3 0.00066 0.00046 -0.00064
Zn4 -0.02608 -0.02635 0.01199
Zn5 0.02121 -0.01569 -0.02399
Zn6 -0.00663 0.11369 -0.00112
Zn7 0.00158 -0.00237 0.00151
Zn8 -0.00016 0.00011 -0.00001
Zn9 -0.00117 -0.00093 -0.00096
Zn10 -0.00114 0.00046 -0.00066
Zn11 -0.00040 0.00001 0.00068
Zn12 0.00001 -0.00064 -0.00030
Rb1 0.00083 -0.00127 -0.00021
Rb2 0.00040 -0.00317 0.00087
Rb3 -0.00039 0.00132 -0.00002
Rb4 0.00037 0.00231 0.00064
Cs1 0.00046 -0.00014 0.00010
Cs2 0.00010 0.00034 -0.00027
Cs3 -0.00026 0.00016 -0.00039
Cs4 -0.00015 -0.00052 0.00050
Au1 0.00025 -0.00196 0.00930
Au2 0.00071 -0.00021 0.00247
Au3 0.00172 0.00046 -0.00105
Au4 -0.00097 -0.00071 0.00047

Zn6 moved by -0.00199 -0.00056 0.01486
H1 -0.00125 -0.00136 0.00167
H2 -0.00051 -0.00067 0.00044
H3 -0.00031 0.00009 0.00042
H4 0.00047 0.00073 -0.00023
H5 0.00013 0.00051 0.00095
H6 -0.00040 0.00057 0.00066
H7 -0.00018 0.00030 -0.00016
H8 0.00016 0.00022 -0.00029
H9 -0.00050 0.00021 -0.00073
H10 0.00184 0.00526 0.02222
H11 0.00291 -0.00816 0.01477
H12 0.00005 -0.00066 0.00420
H13 -0.00032 -0.00009 -0.00019
H14 0.00028 -0.00013 -0.00025
H15 -0.00105 0.00004 -0.00054
H16 -0.00038 0.00060 0.00263
H17 -0.02542 -0.00068 0.00978
H18 0.00152 -0.00033 0.00377
H19 -0.00036 -0.00029 0.00015
H20 -0.00024 0.00010 0.00013
H21 0.00015 -0.00021 -0.00054
H22 -0.00012 -0.00006 -0.00022
H23 0.00007 0.00020 -0.00030
H24 -0.00098 0.00052 0.00035
H25 0.00034 0.00065 0.00019
H26 0.00016 -0.00027 -0.00015
H27 -0.00189 0.00096 -0.00022
H28 0.00018 -0.00036 -0.00070
H29 0.00015 -0.00028 -0.00033
H30 0.00142 0.00007 0.00022
H31 -0.00276 -0.00017 0.00200
H32 0.00054 -0.00021 -0.00023
H33 -0.00141 -0.00042 -0.00035
H34 -0.00027 0.00043 -0.00007
H35 -0.00053 -0.00004 -0.00053
H36 0.00073 -0.00012 -0.00010
Zn1 0.00060 -0.00084 0.00098
Zn2 -0.00010 0.00085 0.00033
Zn3 0.00071 0.00047 -0.00050
Zn4 -0.00488 -0.00860 -0.01804
Zn5 -0.01237 0.01777 -0.00411
Zn6 0.04541 0.00762 -0.08922
Zn7 0.00126 -0.00288 0.00180
Zn8 -0.00020 -0.00001 -0.00022
Zn9 0.00151 0.00353 0.00207
Zn10 -0.00095 0.00029 -0.00011
Zn11 -0.00033 0.00008 0.00108
Zn12 -0.00016 -0.00066 0.00014
Rb1 0.00094 -0.00041 -0.00121
Rb2 0.00019 0.00022 0.00051
Rb3 0.00083 0.00030 -0.00001
Rb4 0.00083 -0.00063 0.00041
Cs1 0.00045 -0.00010 0.00058
Cs2 0.00022 0.00035 0.00070
Cs3 -0.00031 0.00001 0.00020
Cs4 -0.00011 -0.00049 0.00172
Au1 -0.00411 -0.01252 0.04449
Au2 -0.00213 -0.00073 0.00069
Au3 0.00169 0.00041 -0.00108
Au4 -0.00123 -0.00095 0.00037

Zn6 moved by 0.00199 0.00056 -0.01486
H1 0.00092 0.00133 -0.00179
H2 -0.00051 -0.00075 0.00007
H3 0.00069 -0.00037 -0.00051
H4 0.00043 0.00111 -0.00023
H5 -0.00006 -0.00016 0.00006
H6 0.00055 -0.00055 -0.00071
H7 0.00004 0.00064 0.00077
H8 0.00003 0.00006 0.00047
H9 -0.00012 0.00036 0.00034
H10 -0.00203 -0.00639 -0.02337
H11 -0.00232 0.00732 -0.01448
H12 0.00043 0.00028 -0.00383
H13 -0.00017 -0.00034 0.00099
H14 0.00004 -0.00016 0.00026
H15 -0.00076 0.00001 0.00016
H16 -0.00002 0.00068 -0.00242
H17 0.02376 0.00103 -0.00883
H18 -0.00011 -0.00007 -0.00371
H19 -0.00029 -0.00026 0.00021
H20 -0.00024 0.00009 0.00007
H21 0.00022 -0.00029 -0.00049
H22 -0.00004 0.00004 -0.00018
H23 0.00002 0.00017 -0.00040
H24 -0.00094 0.00055 0.00025
H25 0.00014 0.00063 0.00044
H26 0.00002 0.00070 -0.00025
H27 0.00001 -0.00038 0.00024
H28 0.00012 -0.00032 0.00042
H29 0.00006 -0.00044 0.00068
H30 0.00167 -0.00005 0.00096
H31 0.00218 -0.00022 -0.00065
H32 0.00019 -0.00036 -0.00008
H33 -0.00048 0.00044 -0.00022
H34 -0.00027 0.00019 0.00111
H35 -0.00075 -0.00006 0.00013
H36 0.00091 0.00000 0.00065
Zn1 -0.00026 -0.00062 -0.00007
Zn2 0.00028 0.00063 -0.00041
Zn3 0.00046 0.00029 -0.00117
Zn4 0.00382 0.00959 0.01760
Zn5 0.01188 -0.01808 0.00658
Zn6 -0.04274 -0.00768 0.08619
Zn7 0.00066 0.00147 -0.00057
Zn8 -0.00002 0.00063 -0.00031
Zn9 -0.00065 -0.00327 -0.00278
Zn10 -0.00132 0.00059 -0.00109
Zn11 -0.00046 -0.00011 0.00028
Zn12 0.00020 -0.00065 -0.00068
Rb1 0.00109 -0.00012 0.00090
Rb2 0.00024 -0.00056 -0.00078
Rb3 -0.00220 0.00038 -0.00054
Rb4 -0.00141 0.00045 -0.00056
Cs1 0.00047 -0.00012 -0.00037
Cs2 0.00002 0.00038 -0.00113
Cs3 -0.00024 0.00006 -0.00104
Cs4 -0.00022 -0.00040 -0.00049
Au1 0.00560 0.01350 -0.04529
Au2 0.00078 -0.00075 0.00000
Au3 0.00169 0.00057 -0.00092
Au4 -0.00104 -0.00065 0.00052

Zn7 moved by 0.01500 -0.00003 0.00000
H1 -0.00016 -0.00005 -0.00007
H2 -0.00047 -0.00066 0.00031
H3 0.00015 -0.00014 -0.00003
H4 0.00040 0.00087 -0.00022
H5 0.00001 0.00019 0.00054
H6 0.00008 0.00003 -0.00002
H7 -0.00009 0.00047 0.00009
H8 0.00011 0.00016 -0.00009
H9 -0.00037 0.00031 -0.00033
H10 -0.00001 -0.00061 -0.00099
H11 0.00018 0.00034 -0.00036
H12 0.00000 -0.00026 0.00101
H13 -0.00029 -0.00014 0.00011
H14 0.00021 -0.00013 -0.00009
H15 -0.00095 0.00000 -0.00030
H16 -0.00328 0.00115 -0.00088
H17 -0.00017 0.00029 0.00055
H18 -0.00022 -0.00030 0.00007
H19 -0.00033 -0.00054 -0.00016
H20 -0.00011 0.00022 -0.00004
H21 -0.00012 -0.00019 -0.00023
H22 -0.00014 -0.00005 -0.00015
H23 0.00008 0.00046 0.00003
H24 -0.00044 0.00043 -0.00009
H25 0.01364 0.00709 -0.01826
H26 0.00069 -0.00101 -0.00028
H27 0.12160 0.00751 0.02148
H28 0.00013 -0.00038 -0.00088
H29 0.00008 -0.00025 -0.00018
H30 0.00171 0.00009 0.00070
H31 0.00904 -0.01119 -0.00603
H32 0.00046 0.00176 -0.00146
H33 0.00011 -0.00005 -0.00012
H34 -0.00022 0.00034 0.00019
H35 -0.00071 -0.00005 -0.00032
H36 0.00087 -0.00006 0.00026
Zn1 0.00029 -0.00082 0.00060
Zn2 0.00000 0.00074 0.00010
Zn3 0.00064 0.00041 -0.00068
Zn4 0.00111 0.00086 -0.00031
Zn5 -0.00064 -0.00077 0.00200
Zn6 -0.00120 -0.00144 0.00048
Zn7 -0.18532 -0.02135 -0.02571
Zn8 0.01956 0.02593 -0.00063
Zn9 -0.00222 -0.00037 0.00078
Zn10 -0.00152 0.00023 -0.00027
Zn11 -0.00055 0.00005 0.00086
Zn12 0.00021 -0.00053 0.00011
Rb1 0.00280 -0.00221 -0.00352
Rb2 0.00017 -0.00018 0.00017
Rb3 0.00153 0.00306 -0.00325
Rb4 -0.00009 -0.00007 0.00024
Cs1 0.00048 -0.00009 0.00011
Cs2 0.00106 -0.00345 0.00392
Cs3 -0.00028 0.00003 -0.00030
Cs4 -0.00124 -0.00124 -0.00038
Au1 0.01102 -0.01326 0.01595
Au2 0.01203 0.00920 0.01665
Au3 0.00178 0.00045 -0.00111
Au4 -0.00109 -0.00085 0.00047

Zn7 moved by -0.01500 0.00003 0.00000
H1 -0.00021 -0.00004 0.00000
H2 -0.00054 -0.00076 0.00020
H3 0.00024 -0.00014 -0.00007
H4 0.00050 0.00097 -0.00024
H5 0.00008 0.00020 0.00046
H6 0.00004 0.00000 0.00000
H7 -0.00005 0.00047 0.00053
H8 0.00009 0.00012 0.00027
H9 -0.00025 0.00026 -0.00005
H10 0.00034 0.00014 0.00011
H11 0.00040 -0.00102 0.00039
H12 0.00051 -0.00012 -0.00063
H13 -0.00020 -0.00030 0.00070
H14 0.00010 -0.00015 0.00010
H15 -0.00086 0.00005 -0.00008
H16 0.00290 0.00016 0.00111
H17 -0.00060 0.00008 -0.00011
H18 0.00165 -0.00011 -0.00003
H19 -0.00031 0.00001 0.00052
H20 -0.00036 -0.00003 0.00024
H21 0.00050 -0.00031 -0.00081
H22 -0.00001 0.00003 -0.00025
H23 0.00001 -0.00010 -0.00073
H24 -0.00148 0.00065 0.00069
H25 -0.01309 -0.00608 0.01941
H26 -0.00052 0.00147 -0.00012
H27 -0.11423 -0.00620 -0.01968
H28 0.00016 -0.00029 0.00060
H29 0.00013 -0.00046 0.00054
H30 0.00138 -0.00007 0.00048
H31 -0.00964 0.01117 0.00717
H32 0.00025 -0.00236 0.00115
H33 -0.00201 0.00006 -0.00045
H34 -0.00033 0.00027 0.00086
H35 -0.00057 -0.00005 -0.00007
H36 0.00077 -0.00007 0.00030
Zn1 0.00005 -0.00064 0.00030
Zn2 0.00019 0.00074 -0.00019
Zn3 0.00053 0.00035 -0.00099
Zn4 -0.00219 0.00016 0.00003
Zn5 0.00051 0.00003 0.00050
Zn6 0.00106 -0.00008 0.00022
Zn7 0.17768 0.01994 0.02462
Zn8 -0.02008 -0.02616 0.00030
Zn9 0.00308 0.00061 -0.00151
Zn10 -0.00076 0.00065 -0.00093
Zn11 -0.00024 -0.00008 0.00049
Zn12 -0.00016 -0.00078 -0.00065
Rb1 -0.00072 0.00166 0.00318
Rb2 0.00027 -0.00018 -0.00045
Rb3 -0.00289 -0.00232 0.00265
Rb4 -0.00051 -0.00011 -0.00041
Cs1 0.00043 -0.00012 0.00009
Cs2 -0.00080 0.00416 -0.00432
Cs3 -0.00027 0.00004 -0.00054
Cs4 0.00093 0.00035 0.00162
Au1 -0.00816 0.01536 -0.02004
Au2 -0.01321 -0.01077 -0.01603
Au3 0.00161 0.00054 -0.00089
Au4 -0.00117 -0.00075 0.00041

Zn7 moved by -0.00084 0.01498 -0.00003
H1 -0.00029 -0.00008 0.00018
H2 -0.00053 -0.00085 0.00025
H3 0.00029 -0.00022 -0.00011
H4 0.00050 0.00109 -0.00023
H5 0.00010 0.00022 0.00036
H6 -0.00002 0.00008 0.00008
H7 -0.00007 0.00057 0.00054
H8 0.00006 0.00010 0.00026
H9 -0.00027 0.00036 0.00000
H10 0.00042 0.00139 0.00190
H11 0.00021 -0.00079 0.00121
H12 0.00045 0.00094 0.00089
H13 -0.00025 -0.00026 0.00064
H14 0.00018 -0.00016 0.00010
H15 -0.00090 -0.00001 -0.00012
H16 0.00009 0.00402 -0.00442
H17 -0.00077 -0.00014 0.00104
H18 0.00085 -0.00088 -0.00029
H19 -0.00023 0.00016 0.00012
H20 -0.00015 0.00025 -0.00010
H21 -0.00008 -0.00018 -0.00018
H22 -0.00010 -0.00009 -0.00008
H23 0.00002 -0.00022 -0.00035
H24 -0.00053 0.00047 -0.00006
H25 0.00670 0.01214 -0.01718
H26 0.00113 -0.00076 -0.00077
H27 -0.00033 0.00732 0.00091
H28 0.00005 -0.00016 0.00001
H29 0.00004 -0.00041 0.00030
H30 0.00165 0.00023 0.00088
H31 -0.00928 0.02421 0.01768
H32 -0.00159 -0.00023 -0.00010
H33 -0.00113 -0.00127 -0.00052
H34 -0.00031 0.00027 0.00088
H35 -0.00053 -0.00001 -0.00019
H36 0.00082 -0.00017 0.00027
Zn1 0.00005 -0.00072 0.00025
Zn2 0.00014 0.00072 -0.00021
Zn3 0.00058 0.00038 -0.00097
Zn4 -0.00048 -0.00605 -0.00126
Zn5 -0.00049 0.00418 0.00330
Zn6 0.00099 0.00099 -0.00166
Zn7 -0.00725 -0.11855 0.02491
Zn8 0.02324 0.02642 -0.00486
Zn9 -0.00115 0.00944 -0.00160
Zn10 -0.00136 0.00043 -0.00082
Zn11 -0.00037 -0.00001 0.00054
Zn12 0.00002 -0.00071 -0.00044
Rb1 0.00009 -0.00009 0.00126
Rb2 0.00012 -0.00013 -0.00002
Rb3 0.00149 0.00210 -0.00166
Rb4 -0.00044 0.00012 -0.00049
Cs1 0.00047 -0.00007 -0.00023
Cs2 -0.00280 0.00369 -0.00415
Cs3 -0.00027 0.00002 -0.00066
Cs4 -0.00124 0.00093 0.00537
Au1 -0.01216 0.02498 -0.04335
Au2 0.00392 0.00525 0.02351
Au3 0.00177 0.00053 -0.00099
Au4 -0.00108 -0.00076 0.00040

Zn7 moved by 0.00084 -0.01498 0.00003
H1 -0.00008 -0.00001 -0.00025
H2 -0.00048 -0.00057 0.00026
H3 0.00010 -0.00006 0.00001
H4 0.00040 0.00075 -0.00023
H5 0.00000 0.00017 0.00063
H6 0.00015 -0.00005 -0.00010
H7 -0.00007 0.00037 0.00007
H8 0.00014 0.00018 -0.00008
H9 -0.00035 0.00022 -0.00038
H10 -0.00009 -0.00188 -0.00277
H11 0.00036 0.00010 -0.00120
H12 0.00007 -0.00131 -0.00052
H13 -0.00024 -0.00018 0.00016
H14 0.00014 -0.00012 -0.00009
H15 -0.00092 0.00007 -0.00027
H16 -0.00050 -0.00273 0.00461
H17 0.00000 0.00051 -0.00059
H18 0.00058 0.00047 0.00035
H19 -0.00041 -0.00070 0.00024
H20 -0.00033 -0.00007 0.00030
H21 0.00046 -0.00033 -0.00085
H22 -0.00006 0.00007 -0.00032
H23 0.00007 0.00059 -0.00035
H24 -0.00139 0.00060 0.00065
H25 -0.00651 -0.01083 0.01826
H26 -0.00096 0.00110 0.00038
H27 -0.00285 -0.00690 -0.00109
H28 0.00025 -0.00051 -0.00030
H29 0.00017 -0.00031 0.00005
H30 0.00144 -0.00021 0.00030
H31 0.00740 -0.02227 -0.01623
H32 0.00232 -0.00037 -0.00023
H33 -0.00076 0.00130 -0.00003
H34 -0.00024 0.00034 0.00016
H35 -0.00075 -0.00010 -0.00021
H36 0.00083 0.00004 0.00028
Zn1 0.00029 -0.00075 0.00065
Zn2 0.00005 0.00076 0.00012
Zn3 0.00059 0.00038 -0.00070
Zn4 -0.00060 0.00705 0.00103
Zn5 0.00039 -0.00490 -0.00082
Zn6 -0.00113 -0.00249 0.00236
Zn7 0.01397 0.11489 -0.02226
Zn8 -0.02451 -0.02660 0.00468
Zn9 0.00203 -0.00922 0.00087
Zn10 -0.00092 0.00045 -0.00038
Zn11 -0.00042 -0.00002 0.00081
Zn12 0.00002 -0.00059 -0.00010
Rb1 0.00197 -0.00043 -0.00159
Rb2 0.00032 -0.00022 -0.00027
Rb3 -0.00286 -0.00140 0.00105
Rb4 -0.00017 -0.00030 0.00033
Cs1 0.00045 -0.00015 0.00043
Cs2 0.00309 -0.00299 0.00380
Cs3 -0.00028 0.00005 -0.00018
Cs4 0.00090 -0.00182 -0.00408
Au1 0.01403 -0.02186 0.03771
Au2 -0.00552 -0.00685 -0.02354
Au3 0.00162 0.00046 -0.00101
Au4 -0.00119 -0.00084 0.00048

Zn7 moved by -0.00199 -0.00056 0.01486
H1 -0.00023 -0.00009 -0.00003
H2 -0.00049 -0.00068 0.00032
H3 0.00018 -0.00015 -0.00002
H4 0.00043 0.00089 -0.00028
H5 0.00005 0.00018 0.00053
H6 0.00003 0.00007 -0.00002
H7 -0.00005 0.00043 -0.00027
H8 0.00016 0.00020 -0.00037
H9 -0.00039 0.00033 -0.00052
H10 -0.00013 -0.00034 -0.00066
H11 0.00013 -0.00090 0.00057
H12 -0.00057 -0.00022 -0.00133
H13 -0.00026 -0.00012 -0.00013
H14 0.00022 -0.00015 -0.00029
H15 -0.00096 -0.00001 -0.00047
H16 0.00241 0.00066 0.00342
H17 -0.00016 0.00027 0.00004
H18 0.00048 -0.00045 -0.00009
H19 -0.00019 -0.00026 0.00016
H20 -0.00033 -0.00017 0.00011
H21 0.00062 -0.00019 -0.00096
H22 -0.00016 -0.00003 0.00002
H23 0.00000 0.00018 -0.00029
H24 -0.00168 0.00055 0.00084
H25 -0.01233 -0.00719 0.04520
H26 -0.00044 0.00135 0.00391
H27 -0.00215 0.00096 0.00829
H28 0.00012 -0.00051 -0.00064
H29 0.00018 -0.00034 -0.00012
H30 0.00128 -0.00012 -0.00003
H31 0.00076 -0.00490 0.00795
H32 0.00158 0.00117 0.00382
H33 -0.00025 0.00097 0.00126
H34 -0.00029 0.00043 -0.00004
H35 -0.00054 -0.00016 -0.00046
H36 0.00074 -0.00008 0.00001
Zn1 0.00029 -0.00091 0.00092
Zn2 -0.00004 0.00078 0.00038
Zn3 0.00061 0.00045 -0.00048
Zn4 -0.00073 -0.00017 0.00382
Zn5 0.00121 0.00113 0.00325
Zn6 0.00051 -0.00161 0.00162
Zn7 0.00314 0.02937 -0.11569
Zn8 -0.01073 -0.01643 -0.01930
Zn9 0.00126 0.00051 -0.00420
Zn10 -0.00068 0.00031 -0.00016
Zn11 -0.00028 0.00004 0.00098
Zn12 -0.00020 -0.00053 0.00005
Rb1 -0.00007 0.00098 -0.00001
Rb2 0.00030 -0.00006 0.00063
Rb3 -0.00257 -0.00158 -0.00038
Rb4 -0.00034 -0.00021 0.00070
Cs1 0.00043 -0.00018 0.00066
Cs2 0.00351 -0.00382 0.00244
Cs3 -0.00027 0.00004 0.00002
Cs4 -0.00115 0.00384 0.00505
Au1 0.01057 -0.02412 0.01392
Au2 0.00702 0.02110 0.03703
Au3 0.00161 0.00039 -0.00106
Au4 -0.00118 -0.00089 0.00037

Zn7 moved by 0.00199 0.00056 -0.01486
H1 -0.00014 0.00000 -0.00003
H2 -0.00053 -0.00074 0.00019
H3 0.00021 -0.00013 -0.00008
H4 0.00047 0.00095 -0.00019
H5 0.00005 0.00021 0.00047
H6 0.00010 -0.00004 0.00000
H7 -0.00009 0.00051 0.00089
H8 0.00004 0.00008 0.00055
H9 -0.00023 0.00025 0.00014
H10 0.00047 -0.00013 -0.00021
H11 0.00045 0.00021 -0.00054
H12 0.00109 -0.00016 0.00173
H13 -0.00023 -0.00031 0.00094
H14 0.00009 -0.00013 0.00030
H15 -0.00085 0.00006 0.00009
H16 -0.00284 0.00065 -0.00337
H17 -0.00061 0.00010 0.00040
H18 0.00095 0.00004 0.00014
H19 -0.00045 -0.00028 0.00020
H20 -0.00014 0.00036 0.00009
H21 -0.00024 -0.00032 -0.00007
H22 0.00001 0.00001 -0.00042
H23 0.00009 0.00019 -0.00040
H24 -0.00023 0.00052 -0.00024
H25 0.01102 0.00673 -0.04188
H26 0.00061 -0.00093 -0.00431
H27 -0.00093 -0.00040 -0.00851
H28 0.00017 -0.00016 0.00036
H29 0.00004 -0.00037 0.00048
H30 0.00181 0.00015 0.00121
H31 -0.00133 0.00434 -0.00687
H32 -0.00087 -0.00175 -0.00414
H33 -0.00165 -0.00095 -0.00185
H34 -0.00026 0.00019 0.00109
H35 -0.00074 0.00006 0.00007
H36 0.00090 -0.00006 0.00055
Zn1 0.00005 -0.00055 -0.00002
Zn2 0.00022 0.00070 -0.00047
Zn3 0.00056 0.00031 -0.00119
Zn4 -0.00034 0.00116 -0.00414
Zn5 -0.00135 -0.00188 -0.00076
Zn6 -0.00065 0.00009 -0.00093
Zn7 0.00313 -0.02856 0.11681
Zn8 0.01053 0.01704 0.01868
Zn9 -0.00042 -0.00028 0.00353
Zn10 -0.00160 0.00057 -0.00105
Zn11 -0.00050 -0.00007 0.00038
Zn12 0.00025 -0.00077 -0.00060
Rb1 0.00214 -0.00154 -0.00031
Rb2 0.00014 -0.00029 -0.00092
Rb3 0.00119 0.00231 -0.00018
Rb4 -0.00027 0.00004 -0.00087
Cs1 0.00049 -0.00003 -0.00046
Cs2 -0.00321 0.00448 -0.00283
Cs3 -0.00028 0.00003 -0.00087
Cs4 0.00080 -0.00466 -0.00373
Au1 -0.00851 0.02730 -0.01850
Au2 -0.00924 -0.02398 -0.03791
Au3 0.00177 0.00060 -0.00095
Au4 -0.00109 -0.00071 0.00052

Zn8 moved by 0.01500 -0.00003 0.00000
H1 -0.00020 -0.00004 0.00001
H2 -0.00058 -0.00080 0.00020
H3 0.00024 -0.00015 -0.00008
H4 0.00051 0.00099 -0.00027
H5 0.00007 0.00021 0.00046
H6 0.00005 0.00000 0.00000
H7 -0.00005 0.00048 0.00054
H8 0.00008 0.00011 0.00028
H9 -0.00026 0.00026 -0.00003
H10 0.00003 -0.00088 -0.00013
H11 0.00029 -0.00058 0.00003
H12 0.00082 -0.00023 -0.00022
H13 -0.00020 -0.00028 0.00064
H14 0.00009 -0.00015 0.00014
H15 -0.00086 0.00006 -0.00005
H16 -0.00038 -0.00075 0.00445
H17 -0.00050 0.00012 0.00013
H18 0.00134 0.00009 -0.00025
H19 -0.00074 0.00066 -0.00005
H20 -0.00081 0.00004 -0.00014
H21 0.00109 -0.00030 -0.00084
H22 0.00044 0.00017 -0.00035
H23 0.00043 -0.00015 -0.00037
H24 -0.00181 0.00022 -0.00002
H25 0.01194 0.01160 0.01405
H26 0.01763 -0.02553 0.01138
H27 -0.00107 0.00207 0.00041
H28 -0.00001 -0.00032 0.00010
H29 0.00003 -0.00048 0.00048
H30 0.00149 0.00010 0.00049
H31 -0.00068 -0.00137 0.00111
H32 0.13783 0.00120 -0.00722
H33 -0.00107 -0.00196 -0.00102
H34 -0.00034 0.00028 0.00091
H35 -0.00057 -0.00010 -0.00010
H36 0.00079 -0.00013 0.00029
Zn1 0.00004 -0.00069 0.00028
Zn2 0.00020 0.00076 -0.00021
Zn3 0.00053 0.00035 -0.00099
Zn4 -0.00163 0.00179 0.00048
Zn5 -0.00101 -0.00152 0.00048
Zn6 0.00069 -0.00066 0.00037
Zn7 0.02093 0.02466 -0.00657
Zn8 -0.21940 0.00319 0.00965
Zn9 0.01906 -0.01803 -0.01590
Zn10 -0.00096 0.00046 -0.00079
Zn11 -0.00028 -0.00003 0.00043
Zn12 0.00001 -0.00056 -0.00048
Rb1 0.00310 -0.00093 0.00425
Rb2 0.00027 -0.00023 -0.00065
Rb3 -0.00029 0.00076 0.00102
Rb4 -0.00043 -0.00008 -0.00028
Cs1 0.00042 -0.00011 -0.00018
Cs2 0.00677 0.00016 -0.00054
Cs3 -0.00028 0.00004 -0.00057
Cs4 -0.00023 -0.00009 0.00155
Au1 0.00140 0.00250 -0.00167
Au2 0.00562 0.00404 -0.01412
Au3 0.00163 0.00053 -0.00094
Au4 -0.00117 -0.00075 0.00038

Zn8 moved by -0.01500 0.00003 0.00000
H1 -0.00016 -0.00005 -0.00007
H2 -0.00043 -0.00062 0.00030
H3 0.00015 -0.00013 -0.00002
H4 0.00039 0.00085 -0.00019
H5 0.00002 0.00018 0.00054
H6 0.00007 0.00003 -0.00002
H7 -0.00008 0.00047 0.00008
H8 0.00011 0.00017 -0.00010
H9 -0.00037 0.00031 -0.00035
H10 0.00030 0.00039 -0.00075
H11 0.00028 -0.00011 -0.00001
H12 -0.00031 -0.00014 0.00059
H13 -0.00029 -0.00016 0.00016
H14 0.00022 -0.00013 -0.00013
H15 -0.00095 -0.00001 -0.00034
H16 -0.00004 0.00202 -0.00420
H17 -0.00026 0.00025 0.00032
H18 0.00008 -0.00050 0.00030
H19 0.00010 -0.00119 0.00040
H20 0.00034 0.00014 0.00033
H21 -0.00072 -0.00020 -0.00020
H22 -0.00059 -0.00019 -0.00005
H23 -0.00034 0.00050 -0.00032
H24 -0.00010 0.00085 0.00061
H25 -0.01152 -0.00992 -0.01307
H26 -0.01755 0.02514 -0.01149
H27 -0.00078 -0.00146 -0.00038
H28 0.00031 -0.00035 -0.00039
H29 0.00019 -0.00023 -0.00012
H30 0.00160 -0.00008 0.00070
H31 0.00003 0.00103 0.00002
H32 -0.14817 -0.00197 0.00747
H33 -0.00080 0.00196 0.00044
H34 -0.00021 0.00034 0.00014
H35 -0.00071 0.00000 -0.00029
H36 0.00085 0.00000 0.00026
Zn1 0.00029 -0.00077 0.00062
Zn2 -0.00001 0.00072 0.00012
Zn3 0.00064 0.00041 -0.00068
Zn4 0.00055 -0.00076 -0.00074
Zn5 0.00088 0.00078 0.00202
Zn6 -0.00084 -0.00086 0.00034
Zn7 -0.01870 -0.02526 0.00763
Zn8 0.22991 -0.00212 -0.01082
Zn9 -0.01791 0.01762 0.01474
Zn10 -0.00132 0.00042 -0.00042
Zn11 -0.00051 0.00000 0.00093
Zn12 0.00003 -0.00074 -0.00006
Rb1 -0.00113 0.00041 -0.00461
Rb2 0.00017 -0.00013 0.00037
Rb3 -0.00112 -0.00008 -0.00159
Rb4 -0.00018 -0.00010 0.00011
Cs1 0.00050 -0.00010 0.00038
Cs2 -0.00646 0.00055 0.00019
Cs3 -0.00027 0.00003 -0.00027
Cs4 -0.00009 -0.00079 -0.00031
Au1 0.00130 -0.00051 -0.00233
Au2 -0.00707 -0.00551 0.01479
Au3 0.00176 0.00046 -0.00106
Au4 -0.00110 -0.00085 0.00050

Zn8 moved by -0.00084 0.01498 -0.00003
H1 -0.00020 -0.00007 0.00000
H2 -0.00053 -0.00070 0.00022
H3 0.00018 -0.00014 -0.00004
H4 0.00044 0.00092 -0.00018
H5 0.00006 0.00020 0.00049
H6 0.00007 0.00001 -0.00002
H7 -0.00006 0.00046 0.00032
H8 0.00010 0.00014 0.00007
H9 -0.00031 0.00027 -0.00020
H10 -0.00007 -0.00049 -0.00082
H11 0.00020 -0.00079 -0.00009
H12 0.00013 -0.00021 -0.00012
H13 -0.00022 -0.00023 0.00035
H14 0.00014 -0.00014 0.00001
H15 -0.00089 0.00004 -0.00017
H16 0.00143 0.00073 0.00173
H17 -0.00037 0.00002 0.00022
H18 0.00067 -0.00022 -0.00023
H19 0.00026 -0.00033 0.00009
H20 -0.00016 -0.00041 -0.00021
H21 0.00032 0.00003 -0.00035
H22 0.00001 0.00040 -0.00034
H23 0.00006 0.00068 -0.00052
H24 -0.00165 0.00053 0.00099
H25 0.00880 0.02138 0.02243
H26 -0.01915 0.04484 -0.02228
H27 -0.00419 0.00034 0.00064
H28 0.00014 -0.00051 -0.00030
H29 0.00011 -0.00041 0.00027
H30 0.00150 -0.00026 0.00036
H31 0.00062 -0.00015 0.00161
H32 -0.00570 0.00514 -0.00005
H33 0.00201 0.00044 -0.00194
H34 -0.00028 0.00032 0.00053
H35 -0.00071 -0.00019 -0.00014
H36 0.00086 -0.00007 0.00036
Zn1 0.00018 -0.00074 0.00048
Zn2 0.00010 0.00073 -0.00003
Zn3 0.00058 0.00037 -0.00084
Zn4 -0.00114 0.00220 -0.00095
Zn5 0.00162 0.00078 0.00182
Zn6 -0.00003 -0.00056 0.00005
Zn7 0.02643 0.02626 -0.01134
Zn8 0.01150 -0.11802 0.00096
Zn9 -0.02138 0.01573 0.02484
Zn10 -0.00098 0.00038 -0.00046
Zn11 -0.00042 -0.00005 0.00058
Zn12 0.00011 -0.00046 -0.00021
Rb1 0.00064 -0.00127 -0.00052
Rb2 0.00025 -0.00016 -0.00009
Rb3 -0.00048 0.00135 -0.00022
Rb4 -0.00029 -0.00007 -0.00005
Cs1 0.00045 -0.00019 0.00009
Cs2 -0.00044 -0.00177 -0.00099
Cs3 -0.00027 0.00005 -0.00041
Cs4 -0.00051 0.00215 -0.00017
Au1 -0.00011 0.00044 -0.00409
Au2 0.00016 0.00159 -0.01057
Au3 0.00160 0.00047 -0.00101
Au4 -0.00114 -0.00079 0.00046

Zn8 moved by 0.00084 -0.01498 0.00003
H1 -0.00016 -0.00002 -0.00006
H2 -0.00049 -0.00072 0.00029
H3 0.00021 -0.00014 -0.00006
H4 0.00046 0.00092 -0.00028
H5 0.00004 0.00018 0.00051
H6 0.00006 0.00002 -0.00001
H7 -0.00008 0.00048 0.00030
H8 0.00009 0.00014 0.00011
H9 -0.00031 0.00031 -0.00018
H10 0.00041 0.00001 -0.00005
H11 0.00038 0.00009 0.00014
H12 0.00037 -0.00015 0.00050
H13 -0.00027 -0.00021 0.00046
H14 0.00017 -0.00014 0.00000
H15 -0.00092 0.00001 -0.00021
H16 -0.00184 0.00058 -0.00154
H17 -0.00040 0.00034 0.00023
H18 0.00076 -0.00019 0.00028
H19 -0.00090 -0.00021 0.00027
H20 -0.00031 0.00060 0.00041
H21 0.00005 -0.00053 -0.00068
H22 -0.00017 -0.00043 -0.00005
H23 0.00002 -0.00033 -0.00017
H24 -0.00026 0.00054 -0.00039
H25 -0.00734 -0.01906 -0.02058
H26 0.02178 -0.04787 0.02328
H27 0.00231 0.00026 -0.00065
H28 0.00016 -0.00017 0.00002
H29 0.00010 -0.00031 0.00009
H30 0.00159 0.00029 0.00083
H31 -0.00126 -0.00012 -0.00049
H32 0.00802 -0.00578 -0.00038
H33 -0.00388 -0.00044 0.00134
H34 -0.00026 0.00030 0.00052
H35 -0.00057 0.00008 -0.00025
H36 0.00079 -0.00006 0.00020
Zn1 0.00016 -0.00073 0.00042
Zn2 0.00009 0.00075 -0.00005
Zn3 0.00059 0.00039 -0.00083
Zn4 0.00006 -0.00119 0.00067
Zn5 -0.00174 -0.00150 0.00068
Zn6 -0.00013 -0.00096 0.00066
Zn7 -0.02347 -0.02685 0.01244
Zn8 -0.01844 0.12093 -0.00338
Zn9 0.02295 -0.01595 -0.02601
Zn10 -0.00130 0.00050 -0.00075
Zn11 -0.00036 0.00002 0.00077
Zn12 -0.00006 -0.00085 -0.00034
Rb1 0.00140 0.00073 0.00021
Rb2 0.00019 -0.00020 -0.00020
Rb3 -0.00094 -0.00067 -0.00036
Rb4 -0.00031 -0.00011 -0.00012
Cs1 0.00047 -0.00002 0.00011
Cs2 0.00066 0.00250 0.00057
Cs3 -0.00028 0.00002 -0.00043
Cs4 0.00019 -0.00304 0.00139
Au1 0.00279 0.00153 0.00008
Au2 -0.00153 -0.00326 0.01133
Au3 0.00179 0.00051 -0.00099
Au4 -0.00113 -0.00081 0.00043

Zn8 moved by -0.00199 -0.00056 0.01486
H1 -0.00020 -0.00008 -0.00007
H2 -0.00049 -0.00070 0.00033
H3 0.00017 -0.00015 -0.00002
H4 0.00043 0.00092 -0.00028
H5 0.00003 0.00018 0.00055
H6 0.00003 0.00006 -0.00003
H7 -0.00005 0.00047 -0.00025
H8 0.00015 0.00020 -0.00040
H9 -0.00040 0.00035 -0.00054
H10 0.00028 -0.00028 -0.00049
H11 0.00038 -0.00086 0.00010
H12 -0.00068 0.00052 0.00002
H13 -0.00028 -0.00010 -0.00015
H14 0.00025 -0.00013 -0.00032
H15 -0.00098 -0.00002 -0.00052
H16 -0.00267 0.00068 0.00127
H17 -0.00023 0.00025 0.00014
H18 0.00026 -0.00059 0.00000
H19 -0.00030 -0.00042 0.00016
H20 0.00010 0.00047 0.00020
H21 -0.00034 0.00017 0.00014
H22 -0.00099 -0.00095 0.00102
H23 -0.00001 0.00013 -0.00014
H24 -0.00126 0.00060 0.00080
H25 0.00292 0.00746 0.02335
H26 0.00292 -0.00819 0.01432
H27 -0.00131 -0.00009 0.00407
H28 0.00017 -0.00041 -0.00058
H29 0.00019 -0.00027 -0.00024
H30 0.00130 -0.00005 0.00008
H31 -0.00059 -0.00024 0.00284
H32 -0.02190 -0.00062 0.00866
H33 -0.00023 -0.00024 0.00347
H34 -0.00028 0.00042 -0.00005
H35 -0.00055 -0.00005 -0.00046
H36 0.00070 -0.00007 -0.00007
Zn1 0.00032 -0.00092 0.00093
Zn2 -0.00008 0.00075 0.00038
Zn3 0.00063 0.00048 -0.00043
Zn4 -0.00033 -0.00170 0.00101
Zn5 0.00108 0.00303 0.00358
Zn6 -0.00017 -0.00104 0.00040
Zn7 -0.00313 -0.00987 -0.01715
Zn8 0.03834 0.00629 -0.08351
Zn9 -0.01124 0.01786 -0.00580
Zn10 -0.00076 0.00030 -0.00016
Zn11 -0.00029 0.00009 0.00105
Zn12 -0.00018 -0.00062 0.00004
Rb1 0.00281 -0.00037 0.00029
Rb2 0.00023 -0.00019 0.00093
Rb3 -0.00077 0.00020 -0.00135
Rb4 -0.00024 -0.00010 0.00074
Cs1 0.00044 -0.00012 0.00070
Cs2 0.00075 -0.00019 0.00100
Cs3 -0.00028 0.00004 0.00005
Cs4 -0.00006 -0.00010 0.00147
Au1 -0.00003 0.00096 -0.00162
Au2 -0.00409 -0.01265 0.04125
Au3 0.00167 0.00039 -0.00106
Au4 -0.00117 -0.00089 0.00035

Zn8 moved by 0.00199 0.00056 -0.01486
H1 -0.00016 -0.00001 0.00001
H2 -0.00053 -0.00072 0.00018
H3 0.00021 -0.00014 -0.00007
H4 0.00047 0.00092 -0.00018
H5 0.00007 0.00020 0.00044
H6 0.00009 -0.00003 0.00000
H7 -0.00008 0.00048 0.00087
H8 0.00004 0.00007 0.00058
H9 -0.00022 0.00023 0.00015
H10 0.00006 -0.00018 -0.00038
H11 0.00020 0.00018 -0.00005
H12 0.00119 -0.00088 0.00037
H13 -0.00021 -0.00033 0.00096
H14 0.00006 -0.00015 0.00033
H15 -0.00083 0.00007 0.00013
H16 0.00219 0.00068 -0.00126
H17 -0.00054 0.00012 0.00031
H18 0.00117 0.00017 0.00004
H19 -0.00034 -0.00013 0.00019
H20 -0.00056 -0.00026 -0.00002
H21 0.00069 -0.00066 -0.00115
H22 0.00081 0.00089 -0.00138
H23 0.00011 0.00024 -0.00055
H24 -0.00065 0.00047 -0.00020
H25 -0.00191 -0.00549 -0.02244
H26 -0.00278 0.00879 -0.01497
H27 -0.00054 0.00069 -0.00403
H28 0.00013 -0.00026 0.00030
H29 0.00003 -0.00045 0.00059
H30 0.00179 0.00008 0.00110
H31 -0.00006 -0.00008 -0.00171
H32 0.02362 0.00005 -0.00942
H33 -0.00165 0.00024 -0.00406
H34 -0.00026 0.00020 0.00110
H35 -0.00074 -0.00005 0.00007
H36 0.00095 -0.00006 0.00062
Zn1 0.00002 -0.00055 -0.00002
Zn2 0.00026 0.00073 -0.00047
Zn3 0.00054 0.00028 -0.00124
Zn4 -0.00074 0.00268 -0.00133
Zn5 -0.00122 -0.00380 -0.00110
Zn6 0.00001 -0.00049 0.00031
Zn7 0.00504 0.00845 0.01851
Zn8 -0.04142 -0.00710 0.08649
Zn9 0.01246 -0.01806 0.00511
Zn10 -0.00152 0.00058 -0.00105
Zn11 -0.00050 -0.00012 0.00031
Zn12 0.00023 -0.00069 -0.00058
Rb1 -0.00083 -0.00015 -0.00062
Rb2 0.00020 -0.00017 -0.00121
Rb3 -0.00064 0.00048 0.00079
Rb4 -0.00036 -0.00007 -0.00091
Cs1 0.00048 -0.00009 -0.00049
Cs2 -0.00054 0.00092 -0.00142
Cs3 -0.00027 0.00003 -0.00089
Cs4 -0.00026 -0.00080 -0.00024
Au1 0.00272 0.00101 -0.00238
Au2 0.00388 0.01212 -0.04361
Au3 0.00172 0.00060 -0.00094
Au4 -0.00110 -0.00071 0.00054

Zn9 moved by 0.01500 -0.00003 0.00000
H1 -0.00012 -0.00007 -0.00010
H2 -0.00033 -0.00061 0.00027
H3 0.00017 -0.00014 -0.00005
H4 0.00030 0.00082 -0.00016
H5 0.00001 0.00023 0.00054
H6 0.00007 0.00002 -0.00002
H7 -0.00009 0.00045 0.00019
H8 0.00011 0.00015 0.00003
H9 -0.00035 0.00029 -0.00026
H10 -0.00014 -0.00075 -0.00055
H11 0.00083 -0.00116 -0.00239
H12 -0.00110 0.00019 -0.00030
H13 -0.00027 -0.00018 0.00030
H14 0.00019 -0.00013 -0.00003
H15 -0.00094 0.00002 -0.00025
H16 -0.00112 0.00091 0.00025
H17 0.00016 0.00026 0.00020
H18 0.00208 -0.00007 0.00326
H19 0.00014 0.00000 0.00013
H20 -0.00013 -0.00003 -0.00007
H21 0.00009 -0.00024 -0.00050
H22 -0.00020 0.00006 -0.00003
H23 -0.00041 0.00011 -0.00046
H24 -0.00079 0.00051 0.00023
H25 0.00113 0.00288 0.00111
H26 0.01013 0.00166 -0.01252
H27 -0.00050 0.00064 -0.00075
H28 0.00018 -0.00039 -0.00031
H29 0.00009 -0.00030 -0.00002
H30 0.00164 -0.00005 0.00066
H31 0.00156 0.00137 0.00037
H32 0.00010 -0.00155 -0.00210
H33 0.11385 0.00171 0.02575
H34 -0.00022 0.00032 0.00021
H35 -0.00068 -0.00006 -0.00024
H36 0.00088 -0.00005 0.00031
Zn1 0.00025 -0.00074 0.00053
Zn2 0.00003 0.00073 0.00003
Zn3 0.00064 0.00038 -0.00078
Zn4 -0.00101 0.00006 0.00109
Zn5 0.01660 0.00324 0.02341
Zn6 -0.00101 0.00077 0.00137
Zn7 -0.00168 -0.00248 0.00102
Zn8 0.01822 -0.02059 -0.01033
Zn9 -0.17732 0.01189 -0.02834
Zn10 -0.00128 0.00043 -0.00050
Zn11 -0.00051 -0.00003 0.00078
Zn12 0.00011 -0.00068 -0.00013
Rb1 0.00499 0.00409 -0.00365
Rb2 0.00026 -0.00022 0.00004
Rb3 0.00234 -0.00249 -0.00161
Rb4 -0.00008 -0.00021 -0.00031
Cs1 0.00047 -0.00012 0.00009
Cs2 -0.00006 0.00200 0.00315
Cs3 -0.00028 0.00004 -0.00037
Cs4 -0.00076 -0.00043 0.00091
Au1 0.00637 0.00800 -0.00217
Au2 0.00683 -0.01011 0.00362
Au3 0.00172 0.00046 -0.00105
Au4 -0.00113 -0.00081 0.00052

Zn9 moved by -0.01500 0.00003 0.00000
H1 -0.00025 -0.00002 0.00004
H2 -0.00068 -0.00081 0.00024
H3 0.00022 -0.00015 -0.00005
H4 0.00060 0.00102 -0.00030
H5 0.00008 0.00016 0.00046
H6 0.00006 0.00001 -0.00001
H7 -0.00005 0.00049 0.00043
H8 0.00009 0.00013 0.00015
H9 -0.00027 0.00028 -0.00012
H10 0.00048 0.00027 -0.00033
H11 -0.00027 0.00048 0.00246
H12 0.00162 -0.00057 0.00068
H13 -0.00021 -0.00025 0.00051
H14 0.00012 -0.00015 0.00005
H15 -0.00088 0.00004 -0.00014
H16 0.00072 0.00038 -0.00006
H17 -0.00093 0.00011 0.00024
H18 -0.00067 -0.00034 -0.00323
H19 -0.00078 -0.00055 0.00023
H20 -0.00035 0.00021 0.00027
H21 0.00029 -0.00026 -0.00054
H22 0.00004 -0.00008 -0.00037
H23 0.00051 0.00026 -0.00023
H24 -0.00113 0.00057 0.00037
H25 -0.00065 -0.00160 -0.00048
H26 -0.00992 -0.00115 0.01254
H27 -0.00139 -0.00005 0.00079
H28 0.00012 -0.00028 0.00003
H29 0.00012 -0.00042 0.00038
H30 0.00145 0.00007 0.00052
H31 -0.00221 -0.00172 0.00076
H32 0.00061 0.00101 0.00180
H33 -0.10715 -0.00160 -0.02396
H34 -0.00032 0.00030 0.00085
H35 -0.00060 -0.00004 -0.00015
H36 0.00077 -0.00008 0.00025
Zn1 0.00008 -0.00073 0.00037
Zn2 0.00016 0.00075 -0.00011
Zn3 0.00053 0.00038 -0.00089
Zn4 -0.00006 0.00096 -0.00136
Zn5 -0.01682 -0.00406 -0.02158
Zn6 0.00087 -0.00231 -0.00066
Zn7 0.00362 0.00104 0.00017
Zn8 -0.01874 0.02184 0.01030
Zn9 0.16962 -0.01266 0.02503
Zn10 -0.00100 0.00045 -0.00070
Zn11 -0.00027 0.00000 0.00058
Zn12 -0.00007 -0.00063 -0.00041
Rb1 -0.00285 -0.00453 0.00329
Rb2 0.00017 -0.00014 -0.00033
Rb3 -0.00370 0.00311 0.00103
Rb4 -0.00052 0.00003 0.00014
Cs1 0.00044 -0.00009 0.00011
Cs2 0.00031 -0.00126 -0.00357
Cs3 -0.00027 0.00003 -0.00048
Cs4 0.00044 -0.00045 0.00032
Au1 -0.00357 -0.00583 -0.00175
Au2 -0.00812 0.00870 -0.00296
Au3 0.00167 0.00052 -0.00095
Au4 -0.00114 -0.00078 0.00036

Zn9 moved by -0.00084 0.01498 -0.00003
H1 -0.00012 -0.00006 -0.00014
H2 -0.00052 -0.00066 0.00026
H3 0.00021 -0.00011 -0.00003
H4 0.00039 0.00086 -0.00026
H5 0.00002 0.00022 0.00058
H6 0.00006 -0.00001 -0.00005
H7 -0.00006 0.00045 0.00020
H8 0.00011 0.00017 -0.00003
H9 -0.00034 0.00029 -0.00026
H10 -0.00016 -0.00139 -0.00034
H11 -0.00009 0.00085 -0.00178
H12 0.00038 -0.00085 -0.00009
H13 -0.00025 -0.00020 0.00027
H14 0.00014 -0.00012 -0.00004
H15 -0.00091 0.00004 -0.00025
H16 -0.00064 0.00026 0.00307
H17 -0.00013 0.00014 -0.00023
H18 0.00037 0.00169 -0.00005
H19 -0.00047 -0.00054 0.00017
H20 -0.00031 0.00014 0.00032
H21 0.00022 -0.00034 -0.00063
H22 0.00000 -0.00001 -0.00045
H23 0.00006 0.00044 -0.00037
H24 -0.00103 0.00064 0.00041
H25 -0.00036 0.00084 0.00001
H26 -0.00146 0.00504 0.00173
H27 -0.00074 -0.00063 0.00024
H28 0.00017 -0.00037 -0.00020
H29 0.00015 -0.00031 0.00007
H30 0.00149 -0.00002 0.00048
H31 -0.00036 0.00030 0.00230
H32 0.00168 0.00036 -0.00082
H33 -0.00852 0.00612 -0.00289
H34 -0.00027 0.00033 0.00039
H35 -0.00069 -0.00002 -0.00022
H36 0.00082 0.00000 0.00027
Zn1 0.00020 -0.00075 0.00052
Zn2 0.00007 0.00071 0.00004
Zn3 0.00059 0.00040 -0.00074
Zn4 -0.00073 0.00508 0.00155
Zn5 0.00249 -0.01072 0.00141
Zn6 -0.00112 0.00015 0.00359
Zn7 0.00065 0.00864 0.00128
Zn8 -0.01926 0.01651 0.01691
Zn9 0.02365 -0.08364 -0.01676
Zn10 -0.00105 0.00045 -0.00053
Zn11 -0.00041 0.00000 0.00079
Zn12 0.00000 -0.00068 -0.00019
Rb1 0.00357 0.00140 -0.00216
Rb2 0.00029 -0.00031 -0.00035
Rb3 -0.00291 0.00160 0.00005
Rb4 -0.00019 -0.00002 0.00035
Cs1 0.00046 -0.00010 0.00028
Cs2 0.00103 0.00084 0.00141
Cs3 -0.00027 0.00005 -0.00030
Cs4 0.00009 -0.00042 -0.00037
Au1 0.00413 0.03397 0.00342
Au2 -0.00068 0.01364 -0.01127
Au3 0.00168 0.00048 -0.00101
Au4 -0.00115 -0.00081 0.00044

Zn9 moved by 0.00084 -0.01498 0.00003
H1 -0.00024 -0.00003 0.00008
H2 -0.00049 -0.00076 0.00025
H3 0.00018 -0.00017 -0.00007
H4 0.00051 0.00098 -0.00020
H5 0.00007 0.00017 0.00042
H6 0.00007 0.00004 0.00003
H7 -0.00008 0.00049 0.00041
H8 0.00008 0.00011 0.00020
H9 -0.00028 0.00028 -0.00012
H10 0.00049 0.00092 -0.00053
H11 0.00066 -0.00153 0.00179
H12 0.00014 0.00048 0.00047
H13 -0.00024 -0.00024 0.00054
H14 0.00017 -0.00016 0.00006
H15 -0.00090 0.00001 -0.00014
H16 0.00022 0.00106 -0.00282
H17 -0.00064 0.00022 0.00068
H18 0.00102 -0.00211 0.00009
H19 -0.00017 -0.00001 0.00019
H20 -0.00017 0.00004 -0.00012
H21 0.00016 -0.00016 -0.00041
H22 -0.00016 -0.00001 0.00005
H23 0.00003 -0.00007 -0.00033
H24 -0.00089 0.00043 0.00019
H25 0.00086 0.00055 0.00066
H26 0.00168 -0.00459 -0.00233
H27 -0.00116 0.00124 -0.00020
H28 0.00013 -0.00030 -0.00008
H29 0.00006 -0.00041 0.00029
H30 0.00160 0.00004 0.00070
H31 -0.00029 -0.00061 -0.00111
H32 -0.00096 -0.00090 0.00051
H33 0.00553 -0.00600 0.00208
H34 -0.00028 0.00029 0.00066
H35 -0.00059 -0.00008 -0.00017
H36 0.00082 -0.00013 0.00029
Zn1 0.00014 -0.00071 0.00038
Zn2 0.00011 0.00076 -0.00013
Zn3 0.00058 0.00036 -0.00093
Zn4 -0.00036 -0.00405 -0.00187
Zn5 -0.00252 0.01006 0.00120
Zn6 0.00097 -0.00165 -0.00291
Zn7 0.00131 -0.01017 -0.00006
Zn8 0.01828 -0.01553 -0.01682
Zn9 -0.01998 0.08465 0.01775
Zn10 -0.00123 0.00043 -0.00067
Zn11 -0.00038 -0.00004 0.00057
Zn12 0.00004 -0.00062 -0.00035
Rb1 -0.00148 -0.00193 0.00183
Rb2 0.00015 -0.00005 0.00006
Rb3 0.00155 -0.00094 -0.00065
Rb4 -0.00042 -0.00015 -0.00051
Cs1 0.00046 -0.00011 -0.00008
Cs2 -0.00079 -0.00012 -0.00184
Cs3 -0.00028 0.00003 -0.00054
Cs4 -0.00042 -0.00046 0.00163
Au1 -0.00209 -0.03457 -0.00855
Au2 -0.00117 -0.01399 0.01107
Au3 0.00170 0.00050 -0.00099
Au4 -0.00112 -0.00079 0.00044

Zn9 moved by -0.00199 -0.00056 0.01486
H1 -0.00015 -0.00007 -0.00013
H2 -0.00058 -0.00068 0.00028
H3 0.00017 -0.00011 0.00000
H4 0.00048 0.00089 -0.00028
H5 0.00001 0.00019 0.00060
H6 0.00006 0.00002 -0.00005
H7 -0.00004 0.00045 -0.00013
H8 0.00015 0.00021 -0.00033
H9 -0.00039 0.00031 -0.00049
H10 0.00015 -0.00076 -0.00118
H11 0.00087 0.00023 0.00001
H12 0.00047 -0.00097 0.00031
H13 -0.00028 -0.00012 -0.00008
H14 0.00021 -0.00012 -0.00025
H15 -0.00097 0.00001 -0.00046
H16 0.00098 -0.00202 0.00355
H17 -0.00019 -0.00004 -0.00001
H18 -0.00194 -0.00001 -0.00049
H19 -0.00076 -0.00053 0.00011
H20 -0.00032 0.00054 0.00025
H21 0.00001 -0.00021 -0.00040
H22 -0.00004 -0.00038 -0.00037
H23 0.00034 0.00030 -0.00025
H24 -0.00088 0.00052 0.00024
H25 -0.00064 -0.00168 0.00346
H26 -0.00797 -0.00717 0.03563
H27 -0.00046 -0.00021 0.00153
H28 0.00015 -0.00028 -0.00048
H29 0.00017 -0.00026 -0.00026
H30 0.00138 0.00013 0.00026
H31 -0.00058 0.00099 0.00125
H32 0.00236 -0.00278 0.00318
H33 0.00700 -0.00042 0.00974
H34 -0.00029 0.00040 0.00007
H35 -0.00052 0.00004 -0.00048
H36 0.00070 -0.00008 -0.00008
Zn1 0.00031 -0.00086 0.00081
Zn2 -0.00004 0.00073 0.00030
Zn3 0.00061 0.00046 -0.00047
Zn4 0.00043 0.00253 0.00184
Zn5 0.01925 0.00082 0.03195
Zn6 -0.00066 -0.00044 0.00244
Zn7 0.00245 -0.00202 -0.00323
Zn8 -0.01721 0.02715 -0.00605
Zn9 -0.00135 -0.01768 -0.09711
Zn10 -0.00090 0.00034 -0.00029
Zn11 -0.00028 0.00010 0.00106
Zn12 -0.00022 -0.00075 -0.00001
Rb1 -0.00182 -0.00299 -0.00001
Rb2 0.00028 -0.00026 0.00058
Rb3 -0.00185 0.00142 -0.00178
Rb4 -0.00021 0.00003 0.00094
Cs1 0.00044 -0.00006 0.00058
Cs2 0.00264 0.00245 0.00327
Cs3 -0.00028 0.00003 0.00001
Cs4 0.00016 -0.00228 0.00286
Au1 0.00039 0.01617 0.00113
Au2 -0.00131 -0.01073 0.00759
Au3 0.00172 0.00043 -0.00104
Au4 -0.00118 -0.00088 0.00034

Zn9 moved by 0.00199 0.00056 -0.01486
H1 -0.00021 -0.00002 0.00007
H2 -0.00043 -0.00074 0.00023
H3 0.00022 -0.00017 -0.00010
H4 0.00042 0.00095 -0.00018
H5 0.00009 0.00020 0.00040
H6 0.00007 0.00001 0.00003
H7 -0.00009 0.00049 0.00075
H8 0.00005 0.00007 0.00051
H9 -0.00023 0.00026 0.00011
H10 0.00019 0.00029 0.00031
H11 -0.00032 -0.00092 -0.00005
H12 0.00004 0.00060 0.00007
H13 -0.00021 -0.00032 0.00089
H14 0.00010 -0.00016 0.00027
H15 -0.00084 0.00005 0.00008
H16 -0.00139 0.00335 -0.00339
H17 -0.00057 0.00042 0.00045
H18 0.00338 -0.00040 0.00054
H19 0.00012 -0.00001 0.00024
H20 -0.00015 -0.00035 -0.00006
H21 0.00037 -0.00029 -0.00063
H22 -0.00012 0.00036 -0.00003
H23 -0.00025 0.00007 -0.00044
H24 -0.00103 0.00055 0.00036
H25 0.00114 0.00303 -0.00280
H26 0.00660 0.00801 -0.03299
H27 -0.00143 0.00080 -0.00150
H28 0.00015 -0.00039 0.00019
H29 0.00005 -0.00046 0.00062
H30 0.00170 -0.00010 0.00092
H31 -0.00008 -0.00124 -0.00009
H32 -0.00165 0.00222 -0.00349
H33 -0.00998 0.00040 -0.01079
H34 -0.00025 0.00022 0.00099
H35 -0.00076 -0.00014 0.00009
H36 0.00095 -0.00005 0.00063
Zn1 0.00003 -0.00060 0.00009
Zn2 0.00023 0.00075 -0.00039
Zn3 0.00056 0.00030 -0.00120
Zn4 -0.00150 -0.00153 -0.00211
Zn5 -0.02046 -0.00172 -0.03072
Zn6 0.00050 -0.00107 -0.00174
Zn7 -0.00054 0.00054 0.00445
Zn8 0.01663 -0.02609 0.00557
Zn9 0.00634 0.01686 0.09497
Zn10 -0.00138 0.00054 -0.00092
Zn11 -0.00051 -0.00013 0.00029
Zn12 0.00027 -0.00056 -0.00053
Rb1 0.00391 0.00252 -0.00028
Rb2 0.00015 -0.00010 -0.00087
Rb3 0.00045 -0.00075 0.00123
Rb4 -0.00039 -0.00021 -0.00112
Cs1 0.00048 -0.00015 -0.00038
Cs2 -0.00234 -0.00167 -0.00362
Cs3 -0.00027 0.00005 -0.00086
Cs4 -0.00049 0.00138 -0.00159
Au1 0.00228 -0.01427 -0.00508
Au2 -0.00013 0.00951 -0.00696
Au3 0.00167 0.00056 -0.00096
Au4 -0.00109 -0.00072 0.00054

Zn10 moved by 0.01500 -0.00003 0.00000
H1 -0.00024 -0.00010 -0.00002
H2 -0.00053 -0.00071 0.00030
H3 0.00024 -0.00014 -0.00004
H4 0.00048 0.00092 -0.00029
H5 0.00010 0.00025 0.00054
H6 0.00001 0.00003 0.00000
H7 -0.00011 0.00014 -0.00036
H8 0.00005 0.00089 -0.00049
H9 -0.00034 0.00028 0.00068
H10 0.00015 -0.00023 -0.00068
H11 0.00029 -0.00032 -0.00021
H12 0.00018 -0.00015 0.00004
H13 -0.00290 0.00042 -0.00142
H14 0.00036 -0.00004 0.00021
H15 -0.00158 -0.00004 -0.00013
H16 -0.00031 0.00073 -0.00022
H17 -0.00032 0.00020 0.00011
H18 0.00065 -0.00023 -0.00010
H19 -0.00038 -0.00033 0.00035
H20 -0.00029 0.00021 0.00030
H21 0.00098 -0.00072 -0.00132
H22 0.00006 -0.00001 -0.00039
H23 0.00014 0.00029 -0.00059
H24 -0.00145 0.00089 0.00041
H25 0.00023 0.00059 -0.00044
H26 0.00008 0.00032 -0.00058
H27 -0.00077 0.00040 0.00010
H28 0.01500 0.00702 -0.02029
H29 0.00076 -0.00178 -0.00006
H30 0.11649 0.01082 0.03148
H31 -0.00032 -0.00011 0.00020
H32 0.00032 -0.00032 -0.00034
H33 -0.00089 -0.00001 -0.00032
H34 0.01020 -0.01015 -0.00646
H35 -0.00027 0.00180 -0.00144
H36 0.00172 -0.00009 0.00047
Zn1 0.00185 -0.00034 0.00004
Zn2 -0.00115 0.00025 0.00004
Zn3 0.00014 -0.00020 -0.00054
Zn4 -0.00041 0.00041 0.00003
Zn5 0.00001 -0.00033 0.00143
Zn6 -0.00019 -0.00076 0.00053
Zn7 0.00058 -0.00097 0.00100
Zn8 0.00007 0.00048 0.00015
Zn9 0.00028 0.00020 -0.00014
Zn10 -0.17486 -0.02737 -0.03227
Zn11 -0.00310 -0.00067 0.00178
Zn12 0.01933 0.02620 0.00214
Rb1 0.00103 -0.00027 -0.00002
Rb2 0.00041 -0.00014 0.00023
Rb3 -0.00071 0.00034 -0.00027
Rb4 -0.00032 -0.00010 0.00027
Cs1 0.00335 0.00191 -0.00226
Cs2 -0.00126 -0.00017 -0.00098
Cs3 0.00041 -0.00120 -0.00293
Cs4 0.00127 -0.00439 0.00473
Au1 0.00143 0.00094 -0.00199
Au2 -0.00054 -0.00080 0.00021
Au3 0.01121 0.00778 0.01248
Au4 0.00336 -0.01151 0.01736

Zn10 moved by -0.01500 0.00003 0.00000
H1 -0.00013 0.00001 -0.00004
H2 -0.00048 -0.00071 0.00021
H3 0.00015 -0.00014 -0.00005
H4 0.00042 0.00092 -0.00017
H5 0.00000 0.00014 0.00046
H6 0.00012 0.00001 -0.00002
H7 -0.00003 0.00079 0.00097
H8 0.00015 -0.00061 0.00067
H9 -0.00028 0.00030 -0.00106
H10 0.00018 -0.00025 -0.00020
H11 0.00028 -0.00037 0.00023
H12 0.00033 -0.00022 0.00033
H13 0.00239 -0.00088 0.00220
H14 -0.00004 -0.00024 -0.00019
H15 -0.00024 0.00010 -0.00025
H16 -0.00010 0.00056 0.00042
H17 -0.00044 0.00017 0.00034
H18 0.00077 -0.00018 0.00014
H19 -0.00026 -0.00022 0.00001
H20 -0.00018 -0.00002 -0.00010
H21 -0.00060 0.00021 0.00026
H22 -0.00021 -0.00001 -0.00001
H23 -0.00005 0.00008 -0.00011
H24 -0.00047 0.00018 0.00018
H25 0.00026 0.00072 0.00108
H26 0.00009 0.00012 0.00020
H27 -0.00112 0.00019 -0.00007
H28 -0.01465 -0.00728 0.01933
H29 -0.00054 0.00105 0.00043
H30 -0.12221 -0.01196 -0.03319
H31 -0.00033 -0.00021 0.00094
H32 0.00041 -0.00025 0.00002
H33 -0.00100 0.00003 -0.00025
H34 -0.01075 0.01041 0.00751
H35 -0.00098 -0.00187 0.00105
H36 -0.00007 -0.00004 0.00008
Zn1 -0.00150 -0.00113 0.00088
Zn2 0.00132 0.00123 -0.00012
Zn3 0.00104 0.00096 -0.00113
Zn4 -0.00065 0.00061 -0.00030
Zn5 -0.00013 -0.00041 0.00108
Zn6 0.00004 -0.00075 0.00019
Zn7 0.00134 -0.00048 0.00019
Zn8 -0.00029 0.00014 -0.00068
Zn9 0.00057 0.00004 -0.00059
Zn10 0.18154 0.02851 0.03500
Zn11 0.00230 0.00063 -0.00043
Zn12 -0.01900 -0.02667 -0.00283
Rb1 0.00101 -0.00026 -0.00028
Rb2 0.00003 -0.00021 -0.00051
Rb3 -0.00071 0.00034 -0.00030
Rb4 -0.00028 -0.00008 -0.00043
Cs1 -0.00248 -0.00218 0.00248
Cs2 0.00149 0.00090 0.00056
Cs3 -0.00099 0.00129 0.00211
Cs4 -0.00161 0.00353 -0.00354
Au1 0.00126 0.00104 -0.00202
Au2 -0.00081 -0.00069 0.00048
Au3 -0.00800 -0.00683 -0.01459
Au4 -0.00584 0.01001 -0.01658

Zn10 moved by -0.00084 0.01498 -0.00003
H1 -0.00009 0.00016 -0.00008
H2 -0.00047 -0.00071 0.00015
H3 0.00012 0.00000 -0.00005
H4 0.00037 0.00090 -0.00006
H5 -0.00004 0.00001 0.00055
H6 0.00014 -0.00012 0.00000
H7 0.00008 0.00205 0.00261
H8 0.00000 -0.00027 0.00113
H9 -0.00017 0.00130 0.00044
H10 0.00018 -0.00016 -0.00023
H11 0.00025 -0.00038 0.00017
H12 0.00030 -0.00013 0.00035
H13 0.00089 0.00301 -0.00406
H14 -0.00027 -0.00051 0.00094
H15 -0.00081 -0.00072 -0.00045
H16 -0.00017 0.00061 0.00033
H17 -0.00037 0.00017 0.00031
H18 0.00072 -0.00024 0.00008
H19 -0.00035 -0.00032 0.00038
H20 -0.00034 -0.00029 0.00020
H21 0.00063 -0.00072 -0.00038
H22 0.00001 0.00039 -0.00033
H23 0.00012 0.00027 -0.00058
H24 -0.00141 0.00105 0.00026
H25 0.00018 0.00077 0.00049
H26 0.00002 0.00019 -0.00011
H27 -0.00083 0.00046 0.00027
H28 0.00873 0.01251 -0.01876
H29 0.00121 -0.00139 -0.00035
H30 0.00854 0.00726 0.00388
H31 -0.00030 -0.00020 0.00089
H32 0.00047 -0.00026 -0.00014
H33 -0.00094 -0.00009 -0.00030
H34 -0.01106 0.02094 0.01559
H35 -0.00262 0.00003 -0.00010
H36 0.00072 -0.00128 0.00000
Zn1 0.00028 -0.00706 -0.00058
Zn2 0.00095 0.00251 -0.00197
Zn3 -0.00013 0.00491 0.00105
Zn4 -0.00063 0.00052 -0.00030
Zn5 -0.00007 -0.00037 0.00114
Zn6 -0.00004 -0.00078 0.00020
Zn7 0.00077 -0.00073 0.00041
Zn8 -0.00010 0.00025 -0.00044
Zn9 0.00042 0.00012 -0.00048
Zn10 -0.02154 -0.11704 0.02217
Zn11 -0.00180 0.00893 -0.00042
Zn12 0.02467 0.02754 -0.00337
Rb1 0.00101 -0.00029 -0.00033
Rb2 0.00012 -0.00003 -0.00053
Rb3 -0.00072 0.00035 -0.00055
Rb4 -0.00038 -0.00003 0.00005
Cs1 0.00228 0.00150 -0.00068
Cs2 -0.00088 0.00205 0.00457
Cs3 -0.00080 0.00009 0.00065
Cs4 -0.00355 0.00311 -0.00390
Au1 0.00135 0.00103 -0.00204
Au2 -0.00063 -0.00071 0.00035
Au3 0.00395 0.00676 0.02303
Au4 -0.00798 0.02308 -0.04105

Zn10 moved by 0.00084 -0.01498 0.00003
H1 -0.00028 -0.00025 0.00002
H2 -0.00054 -0.00071 0.00036
H3 0.00027 -0.00029 -0.00005
H4 0.00053 0.00093 -0.00040
H5 0.00014 0.00038 0.00045
H6 -0.00001 0.00015 -0.00002
H7 -0.00022 -0.00109 -0.00201
H8 0.00020 0.00055 -0.00094
H9 -0.00045 -0.00073 -0.00082
H10 0.00015 -0.00032 -0.00065
H11 0.00032 -0.00031 -0.00014
H12 0.00021 -0.00024 0.00003
H13 -0.00137 -0.00344 0.00489
H14 0.00058 0.00023 -0.00092
H15 -0.00101 0.00077 0.00006
H16 -0.00023 0.00068 -0.00012
H17 -0.00040 0.00019 0.00014
H18 0.00070 -0.00017 -0.00003
H19 -0.00029 -0.00022 -0.00002
H20 -0.00013 0.00048 0.00000
H21 -0.00026 0.00022 -0.00066
H22 -0.00016 -0.00042 -0.00007
H23 -0.00003 0.00010 -0.00011
H24 -0.00050 0.00002 0.00034
H25 0.00031 0.00053 0.00015
H26 0.00015 0.00025 -0.00027
H27 -0.00106 0.00012 -0.00023
H28 -0.00806 -0.01316 0.01797
H29 -0.00099 0.00078 0.00072
H30 -0.00416 -0.00690 -0.00234
H31 -0.00035 -0.00013 0.00024
H32 0.00027 -0.00032 -0.00017
H33 -0.00095 0.00010 -0.00027
H34 0.01179 -0.02244 -0.01469
H35 0.00134 -0.00011 -0.00027
H36 0.00092 0.00114 0.00055
Zn1 0.00008 0.00562 0.00145
Zn2 -0.00078 -0.00105 0.00190
Zn3 0.00127 -0.00417 -0.00270
Zn4 -0.00043 0.00050 0.00004
Zn5 -0.00005 -0.00037 0.00137
Zn6 -0.00012 -0.00074 0.00051
Zn7 0.00115 -0.00072 0.00078
Zn8 -0.00012 0.00038 -0.00010
Zn9 0.00042 0.00011 -0.00026
Zn10 0.01457 0.11970 -0.02529
Zn11 0.00098 -0.00894 0.00177
Zn12 -0.02353 -0.02795 0.00254
Rb1 0.00103 -0.00024 0.00003
Rb2 0.00032 -0.00033 0.00025
Rb3 -0.00070 0.00033 -0.00002
Rb4 -0.00022 -0.00014 -0.00021
Cs1 -0.00140 -0.00172 0.00090
Cs2 0.00115 -0.00133 -0.00505
Cs3 0.00024 -0.00002 -0.00148
Cs4 0.00318 -0.00397 0.00505
Au1 0.00134 0.00095 -0.00197
Au2 -0.00072 -0.00078 0.00035
Au3 -0.00037 -0.00565 -0.02427
Au4 0.00630 -0.02585 0.04370

Zn10 moved by -0.00199 -0.00056 0.01486
H1 -0.00016 -0.00007 -0.00007
H2 -0.00052 -0.00073 0.00029
H3 0.00015 -0.00009 -0.00001
H4 0.00043 0.00090 -0.00024
H5 0.00002 0.00020 0.00059
H6 0.00003 0.00001 -0.00004
H7 -0.00040 0.00032 -0.00003
H8 -0.00009 -0.00029 0.00066
H9 -0.00108 0.00024 -0.00171
H10 0.00017 -0.00028 -0.00104
H11 0.00033 -0.00029 -0.00047
H12 0.00017 -0.00015 -0.00013
H13 0.00135 -0.00025 0.00403
H14 0.00038 -0.00005 -0.00002
H15 -0.00121 -0.00032 -0.00033
H16 -0.00029 0.00075 -0.00045
H17 -0.00031 0.00017 -0.00009
H18 0.00066 -0.00024 -0.00024
H19 -0.00034 -0.00023 0.00003
H20 -0.00033 0.00014 0.00021
H21 -0.00078 0.00024 -0.00052
H22 0.00003 -0.00007 -0.00024
H23 -0.00006 0.00001 -0.00006
H24 -0.00045 0.00010 0.00045
H25 0.00020 0.00054 -0.00026
H26 0.00012 0.00025 -0.00053
H27 -0.00120 0.00020 -0.00053
H28 -0.01276 -0.00699 0.04053
H29 -0.00054 0.00068 0.00426
H30 0.01298 0.00253 0.01164
H31 -0.00044 -0.00004 -0.00001
H32 0.00047 -0.00033 -0.00041
H33 -0.00104 0.00000 -0.00054
H34 0.00070 -0.00569 0.00784
H35 0.00043 0.00158 0.00376
H36 0.00146 0.00091 0.00193
Zn1 -0.00017 -0.00120 0.00433
Zn2 0.00043 -0.00027 0.00108
Zn3 0.00134 0.00173 0.00144
Zn4 -0.00042 0.00031 0.00034
Zn5 -0.00001 -0.00028 0.00162
Zn6 -0.00022 -0.00070 0.00081
Zn7 0.00134 -0.00089 0.00102
Zn8 -0.00032 0.00043 0.00011
Zn9 0.00054 0.00019 -0.00006
Zn10 -0.01167 0.02912 -0.12273
Zn11 0.00036 0.00034 -0.00302
Zn12 -0.00778 -0.01515 -0.02010
Rb1 0.00102 -0.00024 0.00026
Rb2 0.00021 -0.00033 0.00069
Rb3 -0.00070 0.00032 0.00024
Rb4 -0.00025 0.00003 0.00068
Cs1 -0.00105 -0.00169 -0.00076
Cs2 -0.00066 0.00453 0.00403
Cs3 -0.00089 0.00089 -0.00037
Cs4 0.00333 -0.00492 0.00362
Au1 0.00138 0.00089 -0.00209
Au2 -0.00069 -0.00086 0.00028
Au3 0.00865 0.02452 0.03872
Au4 0.00813 -0.03043 0.02163

Zn10 moved by 0.00199 0.00056 -0.01486
H1 -0.00021 -0.00002 0.00001
H2 -0.00049 -0.00069 0.00022
H3 0.00024 -0.00019 -0.00009
H4 0.00047 0.00094 -0.00022
H5 0.00007 0.00018 0.00041
H6 0.00010 0.00002 0.00002
H7 0.00025 0.00062 0.00063
H8 0.00028 0.00056 -0.00049
H9 0.00045 0.00033 0.00131
H10 0.00016 -0.00020 0.00016
H11 0.00024 -0.00039 0.00050
H12 0.00034 -0.00023 0.00051
H13 -0.00184 -0.00020 -0.00306
H14 -0.00007 -0.00023 0.00003
H15 -0.00061 0.00037 -0.00006
H16 -0.00011 0.00054 0.00065
H17 -0.00045 0.00019 0.00053
H18 0.00077 -0.00017 0.00028
H19 -0.00030 -0.00031 0.00033
H20 -0.00015 0.00005 -0.00002
H21 0.00115 -0.00074 -0.00051
H22 -0.00019 0.00004 -0.00016
H23 0.00015 0.00035 -0.00063
H24 -0.00146 0.00097 0.00014
H25 0.00029 0.00076 0.00091
H26 0.00006 0.00019 0.00014
H27 -0.00069 0.00038 0.00056
H28 0.01490 0.00806 -0.04314
H29 0.00075 -0.00138 -0.00388
H30 -0.00886 -0.00246 -0.00990
H31 -0.00021 -0.00028 0.00114
H32 0.00026 -0.00024 0.00010
H33 -0.00085 0.00001 -0.00003
H34 -0.00134 0.00654 -0.00676
H35 -0.00169 -0.00168 -0.00414
H36 0.00019 -0.00105 -0.00136
Zn1 0.00051 -0.00022 -0.00337
Zn2 -0.00026 0.00175 -0.00114
Zn3 -0.00015 -0.00096 -0.00308
Zn4 -0.00064 0.00071 -0.00061
Zn5 -0.00010 -0.00046 0.00089
Zn6 0.00006 -0.00082 -0.00009
Zn7 0.00058 -0.00056 0.00016
Zn8 0.00010 0.00019 -0.00064
Zn9 0.00030 0.00005 -0.00067
Zn10 0.00539 -0.03023 0.12043
Zn11 -0.00115 -0.00036 0.00431
Zn12 0.00776 0.01379 0.01962
Rb1 0.00101 -0.00028 -0.00056
Rb2 0.00022 -0.00003 -0.00096
Rb3 -0.00072 0.00036 -0.00081
Rb4 -0.00036 -0.00021 -0.00083
Cs1 0.00194 0.00145 0.00094
Cs2 0.00094 -0.00387 -0.00453
Cs3 0.00032 -0.00080 -0.00047
Cs4 -0.00372 0.00410 -0.00242
Au1 0.00131 0.00108 -0.00192
Au2 -0.00066 -0.00064 0.00042
Au3 -0.00448 -0.02203 -0.03892
Au4 -0.00979 0.02733 -0.01987

Zn11 moved by 0.01500 -0.00003 0.00000
H1 -0.00028 -0.00010 0.00001
H2 -0.00052 -0.00070 0.00028
H3 0.00021 -0.00014 -0.00006
H4 0.00047 0.00091 -0.00027
H5 0.00019 0.00028 0.00050
H6 0.00001 0.00002 -0.00002
H7 -0.00036 0.00018 0.00006
H8 0.00079 -0.00073 -0.00209
H9 -0.00143 0.00067 -0.00072
H10 0.00014 -0.00026 -0.00054
H11 0.00028 -0.00033 -0.00003
H12 0.00022 -0.00019 0.00013
H13 -0.00096 0.00023 -0.00004
H14 0.00063 -0.00007 0.00003
H15 0.00073 -0.00003 0.00280
H16 -0.00025 0.00068 0.00001
H17 -0.00035 0.00019 0.00020
H18 0.00068 -0.00021 -0.00001
H19 -0.00037 -0.00022 0.00030
H20 -0.00082 -0.00016 0.00020
H21 0.00040 -0.00029 -0.00058
H22 0.00054 0.00027 -0.00037
H23 0.00007 0.00012 -0.00046
H24 -0.00111 0.00054 0.00033
H25 0.00029 0.00055 0.00017
H26 0.00009 0.00029 -0.00037
H27 -0.00084 0.00024 0.00011
H28 0.00087 0.00218 0.00050
H29 0.01171 0.00192 -0.01428
H30 0.00196 0.00022 -0.00023
H31 -0.00029 -0.00015 0.00024
H32 0.00032 -0.00029 -0.00019
H33 -0.00088 0.00003 -0.00024
H34 0.00143 0.00137 0.00035
H35 -0.00094 -0.00107 -0.00210
H36 0.10809 0.00532 0.03153
Zn1 -0.00014 -0.00148 0.00112
Zn2 -0.00061 0.00193 0.00050
Zn3 0.01192 0.00448 0.01904
Zn4 -0.00045 0.00052 -0.00007
Zn5 -0.00001 -0.00038 0.00128
Zn6 -0.00014 -0.00076 0.00041
Zn7 0.00080 -0.00071 0.00069
Zn8 0.00000 0.00029 -0.00015
Zn9 0.00030 0.00010 -0.00026
Zn10 -0.00385 -0.00112 -0.00027
Zn11 -0.17015 0.01049 -0.02789
Zn12 0.02122 -0.02380 -0.00946
Rb1 0.00102 -0.00026 -0.00013
Rb2 0.00039 -0.00029 -0.00036
Rb3 -0.00071 0.00033 -0.00031
Rb4 -0.00027 -0.00008 0.00006
Cs1 0.00520 -0.00206 -0.00057
Cs2 -0.00068 0.00033 0.00006
Cs3 0.00350 0.00397 -0.00438
Cs4 -0.00044 0.00103 0.00360
Au1 0.00139 0.00097 -0.00191
Au2 -0.00064 -0.00078 0.00030
Au3 0.00800 -0.00810 0.00273
Au4 0.00364 0.00414 0.00088

Zn11 moved by -0.01500 0.00003 0.00000
H1 -0.00009 0.00001 -0.00007
H2 -0.00049 -0.00072 0.00023
H3 0.00018 -0.00014 -0.00003
H4 0.00043 0.00093 -0.00019
H5 -0.00009 0.00011 0.00050
H6 0.00012 0.00002 0.00000
H7 0.00021 0.00075 0.00056
H8 -0.00058 0.00100 0.00224
H9 0.00080 -0.00009 0.00033
H10 0.00019 -0.00022 -0.00034
H11 0.00029 -0.00035 0.00006
H12 0.00029 -0.00018 0.00025
H13 0.00046 -0.00066 0.00086
H14 -0.00032 -0.00021 -0.00002
H15 -0.00253 0.00008 -0.00317
H16 -0.00015 0.00061 0.00019
H17 -0.00041 0.00018 0.00024
H18 0.00074 -0.00020 0.00006
H19 -0.00027 -0.00033 0.00006
H20 0.00034 0.00034 0.00000
H21 -0.00002 -0.00021 -0.00045
H22 -0.00069 -0.00029 -0.00003
H23 0.00002 0.00025 -0.00023
H24 -0.00081 0.00053 0.00027
H25 0.00021 0.00075 0.00047
H26 0.00009 0.00015 -0.00001
H27 -0.00104 0.00035 -0.00007
H28 -0.00056 -0.00284 -0.00076
H29 -0.01138 -0.00271 0.01397
H30 0.00112 -0.00019 0.00140
H31 -0.00036 -0.00018 0.00089
H32 0.00041 -0.00028 -0.00012
H33 -0.00101 -0.00001 -0.00033
H34 -0.00197 -0.00072 0.00071
H35 -0.00031 0.00093 0.00170
H36 -0.11471 -0.00591 -0.03403
Zn1 0.00049 0.00001 -0.00022
Zn2 0.00078 -0.00043 -0.00059
Zn3 -0.01081 -0.00367 -0.02030
Zn4 -0.00061 0.00050 -0.00019
Zn5 -0.00011 -0.00036 0.00123
Zn6 -0.00002 -0.00076 0.00030
Zn7 0.00112 -0.00074 0.00050
Zn8 -0.00022 0.00033 -0.00039
Zn9 0.00054 0.00014 -0.00046
Zn10 0.00155 0.00199 -0.00095
Zn11 0.17739 -0.00901 0.03313
Zn12 -0.02073 0.02178 0.00839
Rb1 0.00101 -0.00027 -0.00017
Rb2 0.00004 -0.00006 0.00009
Rb3 -0.00071 0.00035 -0.00026
Rb4 -0.00033 -0.00009 -0.00022
Cs1 -0.00431 0.00193 0.00077
Cs2 0.00092 0.00039 -0.00047
Cs3 -0.00414 -0.00397 0.00360
Cs4 0.00011 -0.00192 -0.00237
Au1 0.00130 0.00100 -0.00209
Au2 -0.00071 -0.00072 0.00040
Au3 -0.00466 0.00904 -0.00472
Au4 -0.00601 -0.00601 -0.00010

Zn11 moved by -0.00084 0.01498 -0.00003
H1 -0.00027 -0.00014 -0.00002
H2 -0.00050 -0.00067 0.00028
H3 0.00022 -0.00023 -0.00006
H4 0.00048 0.00089 -0.00030
H5 0.00012 0.00028 0.00047
H6 0.00008 0.00009 -0.00001
H7 -0.00037 -0.00074 0.00039
H8 -0.00017 0.00135 -0.00176
H9 -0.00025 -0.00036 -0.00046
H10 0.00017 -0.00025 -0.00055
H11 0.00030 -0.00032 -0.00010
H12 0.00023 -0.00018 0.00013
H13 -0.00121 -0.00051 0.00306
H14 0.00046 -0.00017 -0.00054
H15 -0.00107 0.00187 -0.00004
H16 -0.00022 0.00067 -0.00002
H17 -0.00039 0.00020 0.00017
H18 0.00070 -0.00019 -0.00002
H19 -0.00029 -0.00029 0.00003
H20 -0.00008 0.00035 -0.00001
H21 0.00014 -0.00001 -0.00048
H22 -0.00031 -0.00029 -0.00013
H23 0.00003 0.00024 -0.00025
H24 -0.00090 0.00033 0.00027
H25 0.00025 0.00063 0.00026
H26 0.00013 0.00026 -0.00031
H27 -0.00099 0.00027 -0.00007
H28 -0.00043 -0.00018 -0.00051
H29 -0.00153 0.00454 0.00209
H30 0.00173 -0.00096 0.00083
H31 -0.00035 -0.00014 0.00044
H32 0.00032 -0.00026 -0.00018
H33 -0.00095 0.00005 -0.00029
H34 -0.00066 0.00085 0.00238
H35 0.00080 0.00057 -0.00092
H36 -0.00164 0.00542 -0.00171
Zn1 -0.00016 0.00392 0.00215
Zn2 -0.00113 0.00170 0.00318
Zn3 0.00376 -0.00971 -0.00038
Zn4 -0.00051 0.00049 -0.00007
Zn5 -0.00005 -0.00034 0.00135
Zn6 -0.00011 -0.00078 0.00044
Zn7 0.00103 -0.00072 0.00065
Zn8 -0.00013 0.00028 -0.00017
Zn9 0.00041 0.00014 -0.00026
Zn10 -0.00164 0.00946 -0.00003
Zn11 0.01758 -0.08494 -0.01628
Zn12 -0.01923 0.01432 0.01500
Rb1 0.00102 -0.00025 -0.00006
Rb2 0.00033 -0.00009 0.00025
Rb3 -0.00070 0.00035 -0.00014
Rb4 -0.00025 -0.00022 -0.00029
Cs1 -0.00160 0.00100 0.00018
Cs2 0.00039 0.00044 -0.00128
Cs3 0.00211 0.00133 -0.00275
Cs4 0.00082 0.00025 0.00250
Au1 0.00135 0.00097 -0.00201
Au2 -0.00067 -0.00076 0.00034
Au3 0.00229 0.01488 -0.01180
Au4 0.00152 0.03533 0.00743

Zn11 moved by 0.00084 -0.01498 0.00003
H1 -0.00009 0.00005 -0.00004
H2 -0.00051 -0.00075 0.00023
H3 0.00017 -0.00005 -0.00004
H4 0.00042 0.00095 -0.00016
H5 -0.00002 0.00011 0.00053
H6 0.00005 -0.00006 -0.00001
H7 0.00024 0.00167 0.00022
H8 0.00037 -0.00108 0.00196
H9 -0.00037 0.00093 0.00007
H10 0.00016 -0.00023 -0.00034
H11 0.00027 -0.00037 0.00013
H12 0.00028 -0.00019 0.00025
H13 0.00073 0.00004 -0.00229
H14 -0.00014 -0.00011 0.00055
H15 -0.00071 -0.00180 -0.00033
H16 -0.00018 0.00062 0.00022
H17 -0.00038 0.00017 0.00028
H18 0.00072 -0.00022 0.00007
H19 -0.00035 -0.00026 0.00033
H20 -0.00039 -0.00016 0.00021
H21 0.00023 -0.00050 -0.00056
H22 0.00016 0.00027 -0.00027
H23 0.00006 0.00013 -0.00045
H24 -0.00101 0.00074 0.00033
H25 0.00024 0.00067 0.00039
H26 0.00005 0.00018 -0.00008
H27 -0.00089 0.00032 0.00011
H28 0.00073 -0.00058 0.00020
H29 0.00168 -0.00528 -0.00152
H30 0.00137 0.00096 0.00035
H31 -0.00030 -0.00019 0.00069
H32 0.00041 -0.00031 -0.00013
H33 -0.00095 -0.00004 -0.00028
H34 0.00013 -0.00024 -0.00138
H35 -0.00207 -0.00070 0.00053
H36 0.00443 -0.00554 0.00260
Zn1 0.00051 -0.00540 -0.00118
Zn2 0.00131 -0.00024 -0.00324
Zn3 -0.00266 0.01039 -0.00137
Zn4 -0.00055 0.00053 -0.00020
Zn5 -0.00007 -0.00039 0.00116
Zn6 -0.00005 -0.00073 0.00027
Zn7 0.00089 -0.00073 0.00053
Zn8 -0.00009 0.00034 -0.00036
Zn9 0.00043 0.00010 -0.00047
Zn10 -0.00067 -0.00851 -0.00121
Zn11 -0.02109 0.08399 0.01558
Zn12 0.02006 -0.01595 -0.01610
Rb1 0.00101 -0.00028 -0.00025
Rb2 0.00011 -0.00028 -0.00052
Rb3 -0.00072 0.00034 -0.00043
Rb4 -0.00035 0.00004 0.00013
Cs1 0.00247 -0.00120 0.00003
Cs2 -0.00014 0.00028 0.00082
Cs3 -0.00271 -0.00125 0.00194
Cs4 -0.00115 -0.00113 -0.00128
Au1 0.00134 0.00100 -0.00200
Au2 -0.00068 -0.00073 0.00036
Au3 0.00158 -0.01506 0.01075
Au4 -0.00331 -0.03430 -0.00531

Zn11 moved by -0.00199 -0.00056 0.01486
H1 -0.00021 -0.00012 -0.00005
H2 -0.00053 -0.00070 0.00032
H3 0.00018 -0.00018 -0.00003
H4 0.00047 0.00089 -0.00033
H5 0.00003 0.00025 0.00054
H6 0.00005 0.00009 -0.00001
H7 -0.00005 -0.00015 -0.00040
H8 0.00082 0.00061 -0.00020
H9 -0.00032 -0.00035 -0.00021
H10 0.00018 -0.00026 -0.00089
H11 0.00033 -0.00028 -0.00043
H12 0.00016 -0.00015 -0.00009
H13 0.00016 -0.00282 0.00410
H14 0.00045 -0.00038 -0.00025
H15 -0.00320 0.00014 -0.00039
H16 -0.00030 0.00075 -0.00039
H17 -0.00033 0.00020 -0.00005
H18 0.00065 -0.00023 -0.00023
H19 -0.00037 -0.00055 0.00014
H20 0.00027 0.00030 0.00010
H21 0.00026 -0.00016 -0.00050
H22 -0.00080 -0.00026 -0.00011
H23 0.00008 0.00046 -0.00035
H24 -0.00102 0.00049 0.00033
H25 0.00023 0.00072 -0.00005
H26 0.00012 0.00029 -0.00068
H27 -0.00108 0.00040 -0.00028
H28 -0.00081 -0.00261 0.00305
H29 -0.00815 -0.00838 0.03178
H30 0.00182 -0.00045 0.00199
H31 -0.00042 -0.00007 0.00010
H32 0.00050 -0.00021 -0.00045
H33 -0.00106 -0.00002 -0.00060
H34 -0.00042 0.00144 0.00129
H35 0.00129 -0.00270 0.00309
H36 0.01709 0.00008 0.01317
Zn1 0.00073 0.00117 0.00273
Zn2 -0.00076 0.00131 0.00219
Zn3 0.01885 0.00200 0.03381
Zn4 -0.00040 0.00036 0.00022
Zn5 -0.00001 -0.00028 0.00162
Zn6 -0.00023 -0.00077 0.00073
Zn7 0.00116 -0.00085 0.00090
Zn8 -0.00037 0.00021 0.00005
Zn9 0.00054 0.00023 0.00002
Zn10 0.00034 -0.00070 -0.00424
Zn11 -0.00991 -0.01542 -0.09919
Zn12 -0.01581 0.02443 -0.00743
Rb1 0.00102 -0.00027 0.00026
Rb2 0.00031 -0.00008 0.00085
Rb3 -0.00070 0.00037 0.00015
Rb4 -0.00024 -0.00019 0.00064
Cs1 -0.00080 0.00057 -0.00210
Cs2 0.00048 -0.00151 0.00237
Cs3 -0.00361 -0.00278 0.00067
Cs4 0.00221 0.00187 0.00436
Au1 0.00137 0.00091 -0.00211
Au2 -0.00059 -0.00081 0.00029
Au3 0.00206 -0.01151 0.00651
Au4 -0.00171 0.01569 0.00369

Zn11 moved by 0.00199 0.00056 -0.01486
H1 -0.00015 0.00003 -0.00001
H2 -0.00048 -0.00072 0.00019
H3 0.00020 -0.00010 -0.00007
H4 0.00043 0.00094 -0.00013
H5 0.00007 0.00014 0.00046
H6 0.00008 -0.00005 -0.00001
H7 -0.00010 0.00108 0.00100
H8 -0.00061 -0.00032 0.00045
H9 -0.00030 0.00092 -0.00018
H10 0.00015 -0.00022 0.00000
H11 0.00025 -0.00040 0.00046
H12 0.00035 -0.00022 0.00047
H13 -0.00065 0.00234 -0.00325
H14 -0.00013 0.00010 0.00027
H15 0.00137 -0.00009 0.00001
H16 -0.00010 0.00054 0.00059
H17 -0.00044 0.00017 0.00049
H18 0.00078 -0.00018 0.00027
H19 -0.00027 0.00000 0.00022
H20 -0.00074 -0.00011 0.00009
H21 0.00012 -0.00034 -0.00053
H22 0.00064 0.00024 -0.00029
H23 0.00001 -0.00009 -0.00034
H24 -0.00089 0.00059 0.00027
H25 0.00026 0.00058 0.00069
H26 0.00006 0.00015 0.00029
H27 -0.00081 0.00019 0.00032
H28 0.00110 0.00189 -0.00335
H29 0.01008 0.00735 -0.03416
H30 0.00127 0.00047 -0.00080
H31 -0.00022 -0.00025 0.00103
H32 0.00023 -0.00036 0.00014
H33 -0.00083 0.00003 0.00003
H34 -0.00012 -0.00089 -0.00026
H35 -0.00254 0.00259 -0.00347
H36 -0.01454 -0.00015 -0.01196
Zn1 -0.00039 -0.00262 -0.00181
Zn2 0.00094 0.00016 -0.00225
Zn3 -0.01663 -0.00107 -0.03389
Zn4 -0.00066 0.00065 -0.00048
Zn5 -0.00011 -0.00046 0.00089
Zn6 0.00007 -0.00075 -0.00001
Zn7 0.00076 -0.00060 0.00029
Zn8 0.00015 0.00041 -0.00058
Zn9 0.00031 0.00000 -0.00075
Zn10 -0.00261 0.00161 0.00301
Zn11 0.00508 0.01623 0.10106
Zn12 0.01616 -0.02610 0.00689
Rb1 0.00101 -0.00026 -0.00056
Rb2 0.00013 -0.00027 -0.00112
Rb3 -0.00072 0.00031 -0.00072
Rb4 -0.00036 0.00001 -0.00079
Cs1 0.00171 -0.00077 0.00228
Cs2 -0.00022 0.00226 -0.00284
Cs3 0.00299 0.00279 -0.00150
Cs4 -0.00258 -0.00282 -0.00320
Au1 0.00132 0.00107 -0.00190
Au2 -0.00076 -0.00068 0.00041
Au3 0.00145 0.01217 -0.00844
Au4 -0.00056 -0.01713 -0.00286

Zn12 moved by 0.01500 -0.00003 0.00000
H1 -0.00011 0.00001 -0.00009
H2 -0.00048 -0.00070 0.00021
H3 0.00017 -0.00016 -0.00004
H4 0.00043 0.00091 -0.00018
H5 -0.00001 0.00008 0.00045
H6 0.00014 0.00002 -0.00003
H7 -0.00023 -0.00013 0.00062
H8 0.00004 -0.00002 0.00015
H9 0.00019 0.00023 -0.00050
H10 0.00019 -0.00023 -0.00021
H11 0.00028 -0.00037 0.00021
H12 0.00032 -0.00021 0.00033
H13 -0.00137 -0.00146 0.00419
H14 -0.00002 -0.00022 -0.00011
H15 -0.00031 0.00046 -0.00030
H16 -0.00012 0.00058 0.00033
H17 -0.00045 0.00018 0.00033
H18 0.00076 -0.00018 0.00015
H19 -0.00004 -0.00006 0.00007
H20 0.00035 -0.00018 0.00001
H21 -0.00046 -0.00132 -0.00129
H22 -0.00062 0.00128 -0.00078
H23 -0.00022 -0.00003 -0.00031
H24 0.00006 0.00055 0.00025
H25 0.00007 0.00067 0.00058
H26 0.00001 0.00012 0.00010
H27 -0.00103 0.00036 -0.00008
H28 0.01047 0.00894 0.01211
H29 0.01685 -0.02446 0.01176
H30 0.00164 0.00178 0.00105
H31 -0.00033 -0.00019 0.00097
H32 0.00045 -0.00031 -0.00004
H33 -0.00097 -0.00004 -0.00026
H34 -0.00055 -0.00076 0.00091
H35 0.14638 0.00402 -0.00163
H36 0.00071 -0.00201 -0.00049
Zn1 -0.00104 0.00046 0.00088
Zn2 0.00087 0.00088 0.00000
Zn3 -0.00015 -0.00096 -0.00187
Zn4 -0.00064 0.00055 -0.00029
Zn5 -0.00013 -0.00039 0.00111
Zn6 0.00003 -0.00075 0.00019
Zn7 0.00114 -0.00071 0.00039
Zn8 -0.00012 0.00039 -0.00047
Zn9 0.00051 0.00010 -0.00060
Zn10 0.01788 0.02517 -0.00486
Zn11 0.02037 -0.01821 -0.01316
Zn12 -0.22950 -0.00091 0.00524
Rb1 0.00100 -0.00026 -0.00027
Rb2 0.00009 -0.00016 -0.00035
Rb3 -0.00073 0.00033 -0.00049
Rb4 -0.00027 -0.00014 -0.00057
Cs1 0.00060 0.00048 0.00149
Cs2 0.00026 0.00074 0.00064
Cs3 0.00174 -0.00051 0.00361
Cs4 0.00538 -0.00058 -0.00062
Au1 0.00126 0.00104 -0.00206
Au2 -0.00078 -0.00071 0.00042
Au3 0.01119 0.00628 -0.01763
Au4 -0.00117 0.00072 0.00086

Zn12 moved by -0.01500 0.00003 0.00000
H1 -0.00025 -0.00011 0.00003
H2 -0.00053 -0.00072 0.00030
H3 0.00021 -0.00013 -0.00006
H4 0.00047 0.00093 -0.00028
H5 0.00011 0.00031 0.00055
H6 -0.00001 0.00002 0.00000
H7 0.00010 0.00108 -0.00001
H8 0.00015 0.00030 0.00003
H9 -0.00081 0.00034 0.00013
H10 0.00014 -0.00024 -0.00067
H11 0.00029 -0.00031 -0.00018
H12 0.00019 -0.00016 0.00004
H13 0.00091 0.00104 -0.00341
H14 0.00033 -0.00006 0.00013
H15 -0.00150 -0.00040 -0.00009
H16 -0.00028 0.00071 -0.00013
H17 -0.00032 0.00019 0.00011
H18 0.00066 -0.00024 -0.00010
H19 -0.00060 -0.00049 0.00029
H20 -0.00081 0.00038 0.00017
H21 0.00083 0.00083 0.00026
H22 0.00046 -0.00133 0.00039
H23 0.00032 0.00040 -0.00038
H24 -0.00197 0.00051 0.00034
H25 0.00042 0.00063 0.00007
H26 0.00016 0.00032 -0.00049
H27 -0.00086 0.00023 0.00012
H28 -0.01001 -0.00982 -0.01259
H29 -0.01651 0.02448 -0.01168
H30 0.00142 -0.00178 0.00013
H31 -0.00032 -0.00013 0.00016
H32 0.00028 -0.00026 -0.00027
H33 -0.00092 0.00005 -0.00031
H34 0.00000 0.00140 0.00014
H35 -0.13667 -0.00370 0.00127
H36 0.00091 0.00191 0.00105
Zn1 0.00140 -0.00193 0.00002
Zn2 -0.00070 0.00060 -0.00008
Zn3 0.00133 0.00173 0.00021
Zn4 -0.00042 0.00047 0.00003
Zn5 0.00001 -0.00035 0.00140
Zn6 -0.00019 -0.00077 0.00052
Zn7 0.00077 -0.00074 0.00080
Zn8 -0.00010 0.00023 -0.00006
Zn9 0.00033 0.00013 -0.00013
Zn10 -0.02044 -0.02513 0.00373
Zn11 -0.02159 0.01892 0.01498
Zn12 0.21891 -0.00120 -0.00605
Rb1 0.00103 -0.00026 -0.00004
Rb2 0.00034 -0.00020 0.00007
Rb3 -0.00069 0.00036 -0.00009
Rb4 -0.00033 -0.00003 0.00041
Cs1 0.00032 -0.00069 -0.00129
Cs2 -0.00002 -0.00002 -0.00107
Cs3 -0.00224 0.00058 -0.00441
Cs4 -0.00574 -0.00030 0.00180
Au1 0.00143 0.00094 -0.00195
Au2 -0.00057 -0.00079 0.00028
Au3 -0.00776 -0.00538 0.01583
Au4 -0.00110 -0.00234 0.00002

Zn12 moved by -0.00084 0.01498 -0.00003
H1 -0.00017 -0.00003 -0.00003
H2 -0.00051 -0.00072 0.00025
H3 0.00020 -0.00015 -0.00006
H4 0.00044 0.00091 -0.00021
H5 0.00002 0.00017 0.00049
H6 0.00005 0.00003 -0.00001
H7 -0.00026 0.00027 -0.00013
H8 -0.00001 -0.00017 0.00005
H9 -0.00027 0.00025 -0.00046
H10 0.00017 -0.00025 -0.00042
H11 0.00029 -0.00034 0.00000
H12 0.00026 -0.00021 0.00018
H13 0.00106 -0.00018 0.00239
H14 0.00016 -0.00024 0.00002
H15 -0.00103 -0.00008 -0.00051
H16 -0.00019 0.00064 0.00004
H17 -0.00040 0.00019 0.00023
H18 0.00073 -0.00019 0.00005
H19 -0.00023 0.00001 0.00011
H20 -0.00009 0.00093 -0.00046
H21 -0.00099 0.00025 -0.00016
H22 0.00075 0.00000 -0.00030
H23 -0.00007 -0.00020 -0.00024
H24 -0.00099 0.00103 0.00082
H25 0.00026 0.00050 0.00015
H26 0.00011 0.00019 -0.00008
H27 -0.00099 0.00007 -0.00015
H28 0.00628 0.01907 0.02113
H29 -0.02024 0.04750 -0.02418
H30 -0.00159 -0.00019 0.00102
H31 -0.00033 -0.00016 0.00059
H32 0.00028 -0.00039 -0.00010
H33 -0.00091 0.00002 -0.00021
H34 0.00050 0.00021 0.00156
H35 -0.00597 0.00558 -0.00028
H36 0.00398 0.00044 -0.00139
Zn1 -0.00026 0.00106 -0.00044
Zn2 0.00017 0.00074 -0.00038
Zn3 0.00192 0.00159 -0.00004
Zn4 -0.00052 0.00050 -0.00012
Zn5 -0.00007 -0.00038 0.00125
Zn6 -0.00007 -0.00077 0.00036
Zn7 0.00108 -0.00078 0.00074
Zn8 -0.00002 0.00051 -0.00020
Zn9 0.00039 0.00009 -0.00045
Zn10 0.02370 0.02777 -0.01026
Zn11 -0.02463 0.01511 0.02460
Zn12 0.01573 -0.12328 0.00286
Rb1 0.00102 -0.00024 -0.00016
Rb2 0.00022 -0.00016 -0.00010
Rb3 -0.00071 0.00029 -0.00029
Rb4 -0.00027 -0.00006 -0.00002
Cs1 0.00109 0.00125 0.00041
Cs2 -0.00018 0.00279 -0.00111
Cs3 -0.00055 -0.00070 -0.00068
Cs4 -0.00053 -0.00264 -0.00005
Au1 0.00134 0.00099 -0.00199
Au2 -0.00075 -0.00077 0.00035
Au3 0.00369 0.00351 -0.01216
Au4 -0.00207 -0.00118 -0.00185

Zn12 moved by 0.00084 -0.01498 0.00003
H1 -0.00019 -0.00006 -0.00004
H2 -0.00050 -0.00070 0.00026
H3 0.00019 -0.00013 -0.00004
H4 0.00046 0.00092 -0.00025
H5 0.00007 0.00022 0.00051
H6 0.00008 0.00000 -0.00002
H7 0.00012 0.00067 0.00074
H8 0.00020 0.00046 0.00012
H9 -0.00034 0.00032 0.00008
H10 0.00016 -0.00023 -0.00047
H11 0.00028 -0.00035 0.00002
H12 0.00025 -0.00016 0.00019
H13 -0.00154 -0.00027 -0.00157
H14 0.00015 -0.00004 -0.00001
H15 -0.00078 0.00014 0.00012
H16 -0.00021 0.00065 0.00016
H17 -0.00037 0.00018 0.00022
H18 0.00070 -0.00022 0.00000
H19 -0.00042 -0.00055 0.00025
H20 -0.00036 -0.00072 0.00063
H21 0.00136 -0.00076 -0.00089
H22 -0.00092 -0.00003 -0.00009
H23 0.00016 0.00057 -0.00045
H24 -0.00091 0.00003 -0.00024
H25 0.00024 0.00080 0.00049
H26 0.00006 0.00026 -0.00031
H27 -0.00089 0.00052 0.00019
H28 -0.00682 -0.02075 -0.02268
H29 0.01810 -0.04477 0.02303
H30 0.00466 0.00019 0.00021
H31 -0.00032 -0.00017 0.00055
H32 0.00046 -0.00018 -0.00021
H33 -0.00098 -0.00001 -0.00037
H34 -0.00107 0.00037 -0.00050
H35 0.00311 -0.00568 -0.00006
H36 -0.00235 -0.00056 0.00197
Zn1 0.00061 -0.00251 0.00137
Zn2 0.00002 0.00075 0.00030
Zn3 -0.00075 -0.00085 -0.00162
Zn4 -0.00055 0.00052 -0.00015
Zn5 -0.00005 -0.00036 0.00126
Zn6 -0.00009 -0.00075 0.00036
Zn7 0.00085 -0.00067 0.00045
Zn8 -0.00020 0.00011 -0.00033
Zn9 0.00046 0.00015 -0.00028
Zn10 -0.02705 -0.02784 0.00907
Zn11 0.02311 -0.01471 -0.02287
Zn12 -0.00915 0.11990 -0.00114
Rb1 0.00102 -0.00029 -0.00014
Rb2 0.00022 -0.00020 -0.00018
Rb3 -0.00070 0.00039 -0.00028
Rb4 -0.00033 -0.00012 -0.00013
Cs1 -0.00016 -0.00145 -0.00021
Cs2 0.00043 -0.00206 0.00069
Cs3 -0.00001 0.00078 -0.00016
Cs4 0.00022 0.00175 0.00127
Au1 0.00134 0.00098 -0.00202
Au2 -0.00060 -0.00073 0.00034
Au3 -0.00026 -0.00234 0.01011
Au4 -0.00020 -0.00041 0.00274

Zn12 moved by -0.00199 -0.00056 0.01486
H1 -0.00018 -0.00007 -0.00008
H2 -0.00053 -0.00072 0.00030
H3 0.00016 -0.00009 -0.00002
H4 0.00044 0.00091 -0.00027
H5 0.00003 0.00021 0.00059
H6 0.00004 0.00000 -0.00004
H7 0.00001 0.00048 0.00030
H8 0.00021 -0.00034 0.00019
H9 -0.00118 0.00098 -0.00046
H10 0.00018 -0.00024 -0.00096
H11 0.00032 -0.00029 -0.00046
H12 0.00017 -0.00013 -0.00012
H13 -0.00262 -0.00035 0.00142
H14 0.00033 -0.00011 -0.00001
H15 -0.00125 -0.00045 -0.00032
H16 -0.00029 0.00075 -0.00041
H17 -0.00029 0.00019 -0.00008
H18 0.00064 -0.00025 -0.00026
H19 -0.00081 -0.00083 0.00060
H20 -0.00052 -0.00028 0.00058
H21 -0.00058 0.00031 -0.00028
H22 -0.00019 -0.00017 -0.00018
H23 0.00019 0.00046 -0.00017
H24 -0.00107 0.00086 0.00068
H25 0.00023 0.00060 -0.00011
H26 0.00011 0.00028 -0.00057
H27 -0.00117 0.00024 -0.00043
H28 0.00167 0.00620 0.02436
H29 0.00316 -0.01039 0.01584
H30 0.00050 -0.00047 0.00463
H31 -0.00042 -0.00005 0.00007
H32 0.00047 -0.00029 -0.00039
H33 -0.00107 0.00000 -0.00058
H34 -0.00081 0.00021 0.00286
H35 -0.01809 -0.00059 0.00802
H36 0.00124 -0.00034 0.00402
Zn1 0.00024 -0.00279 0.00152
Zn2 0.00003 0.00046 -0.00008
Zn3 0.00128 0.00377 0.00159
Zn4 -0.00041 0.00032 0.00031
Zn5 0.00000 -0.00027 0.00163
Zn6 -0.00024 -0.00074 0.00077
Zn7 0.00130 -0.00087 0.00098
Zn8 -0.00032 0.00035 0.00004
Zn9 0.00055 0.00021 -0.00005
Zn10 -0.00220 -0.00682 -0.01937
Zn11 -0.01131 0.01703 -0.00615
Zn12 0.03702 0.00681 -0.08435
Rb1 0.00102 -0.00025 0.00026
Rb2 0.00026 -0.00021 0.00063
Rb3 -0.00069 0.00034 0.00024
Rb4 -0.00030 -0.00008 0.00084
Cs1 0.00046 -0.00018 -0.00115
Cs2 0.00035 0.00071 0.00076
Cs3 0.00184 -0.00003 0.00087
Cs4 -0.00007 -0.00101 0.00175
Au1 0.00138 0.00091 -0.00211
Au2 -0.00066 -0.00085 0.00028
Au3 -0.00614 -0.01231 0.04194
Au4 -0.00241 -0.00069 0.00059

Zn12 moved by 0.00199 0.00056 -0.01486
H1 -0.00018 -0.00002 0.00002
H2 -0.00049 -0.00070 0.00021
H3 0.00023 -0.00019 -0.00007
H4 0.00046 0.00093 -0.00019
H5 0.00007 0.00018 0.00041
H6 0.00009 0.00003 0.00002
H7 -0.00015 0.00044 0.00030
H8 -0.00001 0.00061 -0.00004
H9 0.00056 -0.00041 0.00006
H10 0.00015 -0.00024 0.00008
H11 0.00025 -0.00039 0.00049
H12 0.00034 -0.00024 0.00049
H13 0.00217 -0.00015 -0.00040
H14 -0.00001 -0.00018 0.00002
H15 -0.00056 0.00051 -0.00006
H16 -0.00011 0.00054 0.00061
H17 -0.00047 0.00018 0.00052
H18 0.00078 -0.00016 0.00030
H19 0.00018 0.00031 -0.00026
H20 0.00005 0.00047 -0.00039
H21 0.00095 -0.00081 -0.00075
H22 0.00003 0.00015 -0.00021
H23 -0.00011 -0.00011 -0.00052
H24 -0.00083 0.00020 -0.00009
H25 0.00026 0.00070 0.00075
H26 0.00006 0.00016 0.00018
H27 -0.00072 0.00035 0.00047
H28 -0.00194 -0.00771 -0.02510
H29 -0.00297 0.00960 -0.01521
H30 0.00256 0.00048 -0.00346
H31 -0.00023 -0.00027 0.00107
H32 0.00026 -0.00028 0.00007
H33 -0.00082 0.00001 0.00001
H34 0.00027 0.00040 -0.00181
H35 0.01565 0.00048 -0.00812
H36 0.00039 0.00022 -0.00345
Zn1 0.00010 0.00136 -0.00056
Zn2 0.00016 0.00102 0.00000
Zn3 -0.00009 -0.00299 -0.00324
Zn4 -0.00066 0.00070 -0.00057
Zn5 -0.00012 -0.00047 0.00088
Zn6 0.00008 -0.00078 -0.00006
Zn7 0.00061 -0.00058 0.00020
Zn8 0.00010 0.00028 -0.00058
Zn9 0.00029 0.00003 -0.00068
Zn10 -0.00002 0.00772 0.01801
Zn11 0.01019 -0.01669 0.00741
Zn12 -0.03372 -0.00658 0.08085
Rb1 0.00101 -0.00028 -0.00056
Rb2 0.00018 -0.00014 -0.00090
Rb3 -0.00072 0.00034 -0.00082
Rb4 -0.00030 -0.00009 -0.00100
Cs1 0.00045 -0.00003 0.00134
Cs2 -0.00011 0.00003 -0.00119
Cs3 -0.00234 0.00010 -0.00167
Cs4 -0.00021 0.00012 -0.00052
Au1 0.00130 0.00107 -0.00190
Au2 -0.00069 -0.00065 0.00041
Au3 0.00820 0.01235 -0.04111
Au4 0.00014 -0.00090 0.00029

Rb1 moved by 0.01500 -0.00003 0.00000
H1 -0.00020 -0.00005 -0.00002
H2 -0.00046 -0.00067 0.00009
H3 0.00025 -0.00016 -0.00006
H4 0.00042 0.00117 0.00099
H5 0.00007 0.00019 0.00049
H6 0.00002 0.00006 -0.00001
H7 -0.00004 0.00048 0.00034
H8 0.00012 0.00013 0.00010
H9 -0.00033 0.00029 -0.00020
H10 0.00007 -0.00042 -0.00028
H11 0.00001 -0.00043 0.00023
H12 0.00114 0.00132 -0.00131
H13 -0.00025 -0.00022 0.00041
H14 0.00017 -0.00014 -0.00002
H15 -0.00091 0.00002 -0.00020
H16 -0.00133 0.00073 -0.00029
H17 -0.00051 0.00008 0.00014
H18 0.00249 -0.00321 -0.00161
H19 -0.00030 -0.00031 0.00021
H20 -0.00022 0.00009 0.00012
H21 0.00018 -0.00025 -0.00053
H22 -0.00008 -0.00001 -0.00022
H23 0.00004 0.00019 -0.00037
H24 -0.00095 0.00055 0.00032
H25 0.00017 0.00041 0.00028
H26 0.00017 0.00047 -0.00023
H27 -0.00105 0.00043 -0.00010
H28 0.00016 -0.00033 -0.00014
H29 0.00012 -0.00037 0.00018
H30 0.00153 0.00001 0.00058
H31 -0.00034 -0.00018 0.00037
H32 0.00163 -0.00056 0.00208
H33 0.00015 0.00167 -0.00201
H34 -0.00028 0.00031 0.00054
H35 -0.00064 -0.00005 -0.00020
H36 0.00082 -0.00007 0.00027
Zn1 0.00019 -0.00074 0.00044
Zn2 0.00004 0.00073 -0.00005
Zn3 0.00060 0.00039 -0.00083
Zn4 0.00161 0.00297 -0.00172
Zn5 0.00288 -0.00249 0.00040
Zn6 0.00035 -0.00055 0.00034
Zn7 0.00271 -0.00155 -0.00029
Zn8 0.00202 0.00004 0.00189
Zn9 0.00429 0.00281 -0.00258
Zn10 -0.00113 0.00043 -0.00060
Zn11 -0.00039 -0.00001 0.00069
Zn12 0.00001 -0.00065 -0.00027
Rb1 -0.02237 -0.00194 0.00516
Rb2 0.00063 -0.00015 0.00003
Rb3 -0.00211 -0.00014 -0.00050
Rb4 -0.00042 -0.00021 -0.00023
Cs1 0.00046 -0.00011 0.00013
Cs2 0.00001 0.00042 -0.00067
Cs3 -0.00027 0.00004 -0.00040
Cs4 -0.00008 -0.00045 0.00057
Au1 0.00025 0.00097 -0.00180
Au2 0.00834 -0.00067 0.00095
Au3 0.00169 0.00050 -0.00101
Au4 -0.00112 -0.00080 0.00044

Rb1 moved by -0.01500 0.00003 0.00000
H1 -0.00017 -0.00004 -0.00004
H2 -0.00056 -0.00075 0.00043
H3 0.00014 -0.00012 -0.00004
H4 0.00050 0.00067 -0.00145
H5 0.00003 0.00020 0.00050
H6 0.00011 -0.00003 -0.00001
H7 -0.00009 0.00046 0.00027
H8 0.00008 0.00015 0.00007
H9 -0.00029 0.00028 -0.00019
H10 0.00027 -0.00006 -0.00059
H11 0.00058 -0.00025 -0.00019
H12 -0.00061 -0.00168 0.00167
H13 -0.00024 -0.00022 0.00039
H14 0.00015 -0.00014 0.00004
H15 -0.00090 0.00003 -0.00018
H16 0.00093 0.00055 0.00050
H17 -0.00026 0.00029 0.00030
H18 -0.00101 0.00271 0.00162
H19 -0.00034 -0.00024 0.00015
H20 -0.00025 0.00009 0.00008
H21 0.00020 -0.00025 -0.00051
H22 -0.00007 -0.00001 -0.00018
H23 0.00005 0.00018 -0.00033
H24 -0.00097 0.00053 0.00028
H25 0.00033 0.00089 0.00037
H26 0.00000 -0.00004 -0.00015
H27 -0.00086 0.00015 0.00014
H28 0.00014 -0.00034 -0.00015
H29 0.00010 -0.00035 0.00017
H30 0.00155 0.00001 0.00060
H31 -0.00032 -0.00014 0.00077
H32 -0.00086 -0.00002 -0.00234
H33 -0.00208 -0.00167 0.00145
H34 -0.00027 0.00031 0.00051
H35 -0.00064 -0.00005 -0.00019
H36 0.00083 -0.00006 0.00029
Zn1 0.00015 -0.00073 0.00046
Zn2 0.00014 0.00075 -0.00004
Zn3 0.00057 0.00037 -0.00083
Zn4 -0.00266 -0.00185 0.00139
Zn5 -0.00298 0.00165 0.00206
Zn6 -0.00048 -0.00096 0.00036
Zn7 -0.00081 0.00014 0.00154
Zn8 -0.00222 0.00056 -0.00233
Zn9 -0.00354 -0.00268 0.00194
Zn10 -0.00115 0.00045 -0.00061
Zn11 -0.00040 -0.00002 0.00067
Zn12 0.00004 -0.00065 -0.00027
Rb1 0.02442 0.00158 -0.00565
Rb2 -0.00019 -0.00021 -0.00032
Rb3 0.00069 0.00080 -0.00009
Rb4 -0.00019 0.00004 0.00008
Cs1 0.00046 -0.00010 0.00008
Cs2 0.00025 0.00031 0.00024
Cs3 -0.00028 0.00004 -0.00044
Cs4 -0.00024 -0.00044 0.00066
Au1 0.00244 0.00100 -0.00221
Au2 -0.00975 -0.00077 -0.00023
Au3 0.00169 0.00049 -0.00099
Au4 -0.00114 -0.00080 0.00045

Rb1 moved by -0.00084 0.01498 -0.00003
H1 -0.00019 -0.00008 -0.00002
H2 -0.00056 -0.00058 -0.00010
H3 0.00016 -0.00008 -0.00002
H4 0.00067 0.00116 0.00157
H5 0.00006 0.00022 0.00049
H6 0.00010 -0.00008 -0.00002
H7 -0.00006 0.00053 0.00039
H8 0.00011 0.00015 0.00003
H9 -0.00030 0.00030 -0.00016
H10 -0.00033 -0.00073 -0.00030
H11 0.00061 -0.00058 -0.00013
H12 0.00186 0.00299 -0.00234
H13 -0.00024 -0.00022 0.00039
H14 0.00015 -0.00010 -0.00001
H15 -0.00091 0.00003 -0.00020
H16 -0.00043 0.00060 -0.00011
H17 -0.00064 -0.00135 0.00006
H18 -0.00278 0.00463 0.00207
H19 -0.00035 -0.00026 0.00007
H20 -0.00025 0.00008 0.00009
H21 0.00020 -0.00024 -0.00051
H22 -0.00007 0.00000 -0.00019
H23 0.00009 0.00018 -0.00030
H24 -0.00097 0.00052 0.00029
H25 0.00076 0.00115 0.00019
H26 -0.00012 0.00055 -0.00026
H27 -0.00048 0.00082 -0.00014
H28 0.00015 -0.00034 -0.00019
H29 0.00011 -0.00037 0.00018
H30 0.00154 0.00002 0.00058
H31 -0.00021 -0.00010 0.00068
H32 0.00013 0.00073 -0.00065
H33 0.00142 0.00328 -0.00310
H34 -0.00028 0.00031 0.00055
H35 -0.00064 -0.00006 -0.00020
H36 0.00082 -0.00007 0.00027
Zn1 0.00016 -0.00072 0.00041
Zn2 0.00006 0.00066 -0.00005
Zn3 0.00057 0.00039 -0.00079
Zn4 0.00214 0.00222 -0.00162
Zn5 -0.00309 0.00083 0.00206
Zn6 0.00031 0.00026 0.00031
Zn7 -0.00107 -0.00062 0.00166
Zn8 -0.00091 -0.00071 -0.00063
Zn9 0.00450 0.00187 -0.00234
Zn10 -0.00114 0.00042 -0.00058
Zn11 -0.00039 0.00000 0.00068
Zn12 0.00002 -0.00063 -0.00026
Rb1 0.00042 -0.02676 0.00460
Rb2 0.00023 -0.00047 -0.00020
Rb3 -0.00106 0.01041 -0.00007
Rb4 -0.00041 0.00063 0.00016
Cs1 0.00046 -0.00011 0.00010
Cs2 0.00025 -0.00006 -0.00053
Cs3 -0.00027 0.00005 -0.00042
Cs4 -0.00017 -0.00029 0.00066
Au1 0.00091 0.00115 -0.00205
Au2 -0.00120 -0.00122 0.00051
Au3 0.00169 0.00049 -0.00101
Au4 -0.00111 -0.00079 0.00044

Rb1 moved by 0.00084 -0.01498 0.00003
H1 -0.00018 -0.00001 -0.00004
H2 -0.00045 -0.00085 0.00061
H3 0.00023 -0.00020 -0.00008
H4 0.00023 0.00069 -0.00203
H5 0.00004 0.00017 0.00050
H6 0.00003 0.00011 0.00000
H7 -0.00008 0.00041 0.00023
H8 0.00009 0.00013 0.00015
H9 -0.00032 0.00028 -0.00022
H10 0.00067 0.00026 -0.00058
H11 -0.00002 -0.00011 0.00016
H12 -0.00124 -0.00325 0.00260
H13 -0.00025 -0.00021 0.00042
H14 0.00016 -0.00018 0.00002
H15 -0.00091 0.00002 -0.00018
H16 0.00002 0.00069 0.00031
H17 -0.00010 0.00172 0.00040
H18 0.00443 -0.00526 -0.00215
H19 -0.00029 -0.00028 0.00028
H20 -0.00023 0.00011 0.00010
H21 0.00018 -0.00027 -0.00053
H22 -0.00009 -0.00002 -0.00021
H23 0.00000 0.00018 -0.00040
H24 -0.00094 0.00055 0.00031
H25 -0.00027 0.00015 0.00045
H26 0.00029 -0.00011 -0.00012
H27 -0.00142 -0.00019 0.00020
H28 0.00015 -0.00034 -0.00009
H29 0.00011 -0.00035 0.00017
H30 0.00155 0.00001 0.00060
H31 -0.00045 -0.00022 0.00045
H32 0.00060 -0.00130 0.00032
H33 -0.00344 -0.00338 0.00268
H34 -0.00026 0.00031 0.00050
H35 -0.00064 -0.00004 -0.00019
H36 0.00083 -0.00006 0.00028
Zn1 0.00017 -0.00075 0.00049
Zn2 0.00012 0.00082 -0.00003
Zn3 0.00060 0.00037 -0.00088
Zn4 -0.00318 -0.00119 0.00132
Zn5 0.00300 -0.00159 0.00042
Zn6 -0.00049 -0.00178 0.00040
Zn7 0.00298 -0.00084 -0.00046
Zn8 0.00068 0.00133 0.00009
Zn9 -0.00369 -0.00163 0.00166
Zn10 -0.00114 0.00046 -0.00062
Zn11 -0.00040 -0.00003 0.00068
Zn12 0.00002 -0.00068 -0.00028
Rb1 0.00143 0.02633 -0.00487
Rb2 0.00021 0.00011 -0.00008
Rb3 -0.00035 -0.00963 -0.00046
Rb4 -0.00018 -0.00081 -0.00033
Cs1 0.00046 -0.00010 0.00010
Cs2 0.00000 0.00079 0.00009
Cs3 -0.00027 0.00002 -0.00042
Cs4 -0.00015 -0.00060 0.00057
Au1 0.00179 0.00083 -0.00196
Au2 -0.00016 -0.00029 0.00018
Au3 0.00169 0.00050 -0.00100
Au4 -0.00115 -0.00081 0.00045

Rb1 moved by -0.00199 -0.00056 0.01486
H1 -0.00030 -0.00014 0.00011
H2 -0.00024 -0.00006 0.00223
H3 0.00038 -0.00022 -0.00020
H4 0.00086 0.00165 0.00244
H5 0.00012 0.00020 0.00033
H6 -0.00011 0.00016 0.00010
H7 0.00011 0.00067 -0.00039
H8 0.00023 0.00013 -0.00051
H9 -0.00038 0.00039 -0.00043
H10 0.00013 -0.00030 0.00022
H11 -0.00004 -0.00056 0.00090
H12 -0.00076 -0.00259 0.00336
H13 -0.00027 -0.00011 -0.00012
H14 0.00019 -0.00013 -0.00043
H15 -0.00096 -0.00003 -0.00045
H16 0.00079 0.00039 0.00191
H17 -0.00081 -0.00008 0.00050
H18 -0.00011 0.00186 0.00265
H19 -0.00024 -0.00042 0.00015
H20 -0.00018 0.00012 0.00011
H21 0.00005 -0.00021 -0.00053
H22 -0.00018 -0.00008 -0.00020
H23 -0.00002 0.00025 -0.00027
H24 -0.00087 0.00052 0.00034
H25 -0.00002 0.00044 0.00106
H26 -0.00045 0.00018 0.00071
H27 -0.00029 -0.00015 0.00087
H28 0.00019 -0.00037 -0.00070
H29 0.00015 -0.00023 -0.00034
H30 0.00144 0.00004 0.00029
H31 0.00026 -0.00044 0.00183
H32 0.00217 -0.00089 0.00393
H33 -0.00271 -0.00301 0.00372
H34 -0.00029 0.00044 -0.00023
H35 -0.00059 -0.00005 -0.00046
H36 0.00077 -0.00009 0.00000
Zn1 0.00018 -0.00102 0.00097
Zn2 -0.00020 0.00069 0.00051
Zn3 0.00057 0.00053 -0.00038
Zn4 -0.00386 -0.00140 -0.00022
Zn5 -0.00175 0.00019 -0.00021
Zn6 0.00116 -0.00070 -0.00051
Zn7 -0.00254 0.00063 0.00044
Zn8 0.00404 0.00026 0.00052
Zn9 -0.00372 -0.00251 -0.00039
Zn10 -0.00101 0.00027 -0.00018
Zn11 -0.00038 0.00008 0.00109
Zn12 -0.00009 -0.00067 0.00012
Rb1 0.00953 0.00602 -0.02515
Rb2 0.00076 -0.00021 0.00091
Rb3 -0.00070 0.00024 -0.00280
Rb4 -0.00092 0.00038 0.00058
Cs1 0.00046 -0.00011 0.00053
Cs2 -0.00053 0.00003 0.00290
Cs3 -0.00026 0.00004 -0.00004
Cs4 -0.00019 -0.00043 0.00142
Au1 0.00213 0.00137 -0.00159
Au2 -0.00142 -0.00044 -0.00026
Au3 0.00174 0.00037 -0.00112
Au4 -0.00104 -0.00087 0.00039

Rb1 moved by 0.00199 0.00056 -0.01486
H1 -0.00006 0.00005 -0.00018
H2 -0.00083 -0.00144 -0.00184
H3 0.00000 -0.00006 0.00010
H4 0.00004 0.00019 -0.00307
H5 -0.00002 0.00019 0.00067
H6 0.00024 -0.00013 -0.00012
H7 -0.00025 0.00027 0.00101
H8 -0.00004 0.00015 0.00069
H9 -0.00024 0.00019 0.00005
H10 0.00021 -0.00018 -0.00111
H11 0.00061 -0.00012 -0.00088
H12 0.00136 0.00234 -0.00306
H13 -0.00022 -0.00033 0.00092
H14 0.00012 -0.00015 0.00044
H15 -0.00085 0.00008 0.00007
H16 -0.00121 0.00089 -0.00171
H17 0.00005 0.00045 -0.00006
H18 0.00157 -0.00232 -0.00261
H19 -0.00040 -0.00013 0.00021
H20 -0.00030 0.00006 0.00008
H21 0.00032 -0.00029 -0.00051
H22 0.00003 0.00006 -0.00020
H23 0.00011 0.00012 -0.00042
H24 -0.00104 0.00055 0.00026
H25 0.00051 0.00086 -0.00041
H26 0.00062 0.00026 -0.00109
H27 -0.00163 0.00078 -0.00076
H28 0.00010 -0.00030 0.00042
H29 0.00007 -0.00048 0.00069
H30 0.00164 -0.00002 0.00089
H31 -0.00091 0.00012 -0.00069
H32 -0.00128 0.00029 -0.00401
H33 0.00071 0.00286 -0.00418
H34 -0.00026 0.00018 0.00128
H35 -0.00069 -0.00005 0.00007
H36 0.00088 -0.00004 0.00055
Zn1 0.00016 -0.00044 -0.00007
Zn2 0.00039 0.00079 -0.00059
Zn3 0.00060 0.00023 -0.00129
Zn4 0.00282 0.00246 -0.00005
Zn5 0.00162 -0.00093 0.00273
Zn6 -0.00132 -0.00082 0.00123
Zn7 0.00442 -0.00205 0.00077
Zn8 -0.00423 0.00035 -0.00102
Zn9 0.00453 0.00270 -0.00034
Zn10 -0.00127 0.00061 -0.00102
Zn11 -0.00041 -0.00011 0.00026
Zn12 0.00014 -0.00064 -0.00066
Rb1 -0.00753 -0.00636 0.02473
Rb2 -0.00033 -0.00015 -0.00119
Rb3 -0.00072 0.00043 0.00220
Rb4 0.00032 -0.00057 -0.00074
Cs1 0.00046 -0.00010 -0.00033
Cs2 0.00077 0.00070 -0.00329
Cs3 -0.00029 0.00003 -0.00080
Cs4 -0.00013 -0.00046 -0.00019
Au1 0.00057 0.00060 -0.00242
Au2 0.00007 -0.00106 0.00097
Au3 0.00165 0.00062 -0.00088
Au4 -0.00123 -0.00073 0.00050

Rb2 moved by 0.01500 -0.00003 0.00000
H1 0.00144 -0.00168 -0.00079
H2 0.00145 -0.00121 0.00081
H3 0.00026 0.00049 0.00007
H4 0.00161 0.00063 0.00057
H5 -0.00007 0.00027 0.00080
H6 0.00175 0.00138 -0.00032
H7 0.00034 -0.00031 0.00029
H8 -0.00056 0.00016 -0.00086
H9 0.00100 -0.00032 0.00007
H10 0.00103 0.00032 -0.00046
H11 0.00085 -0.00033 -0.00051
H12 -0.00017 0.00012 0.00061
H13 -0.00009 -0.00010 0.00033
H14 0.00519 -0.00015 -0.00397
H15 0.00031 0.00036 0.00031
H16 -0.00009 -0.00005 -0.00152
H17 -0.00026 0.00027 -0.00007
H18 0.00061 -0.00034 0.00029
H19 -0.00032 -0.00027 0.00017
H20 -0.00023 0.00010 0.00010
H21 0.00017 -0.00025 -0.00052
H22 -0.00009 -0.00002 -0.00019
H23 0.00004 0.00018 -0.00034
H24 -0.00095 0.00054 0.00030
H25 0.00024 0.00066 0.00033
H26 0.00008 0.00019 -0.00021
H27 -0.00096 0.00033 -0.00004
H28 0.00014 -0.00032 -0.00023
H29 0.00013 -0.00035 0.00008
H30 0.00149 0.00000 0.00059
H31 -0.00045 -0.00015 0.00046
H32 0.00036 -0.00028 -0.00021
H33 -0.00092 0.00002 -0.00034
H34 -0.00008 0.00053 0.00014
H35 -0.00059 -0.00005 -0.00016
H36 0.00076 -0.00012 0.00033
Zn1 0.00149 -0.00453 0.00452
Zn2 0.00563 0.00062 0.00117
Zn3 0.00017 0.00148 0.00190
Zn4 -0.00062 -0.00089 -0.00160
Zn5 -0.00029 0.00004 0.00117
Zn6 -0.00085 -0.00099 0.00022
Zn7 0.00090 -0.00083 0.00066
Zn8 -0.00006 0.00034 -0.00025
Zn9 0.00046 0.00019 -0.00029
Zn10 -0.00095 0.00035 -0.00059
Zn11 -0.00022 0.00011 0.00079
Zn12 -0.00010 -0.00066 -0.00025
Rb1 0.00143 -0.00023 0.00046
Rb2 -0.02284 0.00373 0.00086
Rb3 -0.00063 0.00034 -0.00020
Rb4 0.00152 0.00107 -0.00048
Cs1 0.00034 -0.00002 -0.00048
Cs2 0.00013 0.00037 -0.00008
Cs3 -0.00027 -0.00006 -0.00125
Cs4 -0.00014 -0.00044 0.00071
Au1 0.00182 0.00116 -0.00197
Au2 -0.00044 -0.00072 -0.00009
Au3 0.00201 0.00039 -0.00104
Au4 -0.00188 -0.00104 0.00018

Rb2 moved by -0.01500 0.00003 0.00000
H1 -0.00178 0.00152 0.00072
H2 -0.00239 -0.00026 -0.00023
H3 0.00016 -0.00075 -0.00019
H4 -0.00061 0.00121 -0.00101
H5 0.00019 0.00012 0.00019
H6 -0.00158 -0.00126 0.00031
H7 -0.00062 0.00130 0.00027
H8 0.00069 0.00011 0.00101
H9 -0.00160 0.00086 -0.00041
H10 -0.00070 -0.00080 -0.00041
H11 -0.00027 -0.00034 0.00052
H12 0.00067 -0.00050 -0.00025
H13 -0.00040 -0.00033 0.00048
H14 -0.00463 -0.00013 0.00375
H15 -0.00211 -0.00029 -0.00065
H16 -0.00029 0.00134 0.00172
H17 -0.00050 0.00010 0.00052
H18 0.00081 -0.00006 -0.00025
H19 -0.00032 -0.00027 0.00019
H20 -0.00025 0.00008 0.00009
H21 0.00021 -0.00025 -0.00052
H22 -0.00006 0.00000 -0.00021
H23 0.00005 0.00019 -0.00035
H24 -0.00097 0.00054 0.00030
H25 0.00026 0.00064 0.00032
H26 0.00009 0.00025 -0.00017
H27 -0.00092 0.00026 0.00008
H28 0.00016 -0.00035 -0.00006
H29 0.00009 -0.00037 0.00027
H30 0.00160 0.00002 0.00059
H31 -0.00019 -0.00017 0.00067
H32 0.00038 -0.00029 -0.00010
H33 -0.00097 0.00000 -0.00023
H34 -0.00046 0.00009 0.00092
H35 -0.00069 -0.00005 -0.00023
H36 0.00089 -0.00001 0.00023
Zn1 -0.00116 0.00313 -0.00369
Zn2 -0.00552 0.00087 -0.00136
Zn3 0.00102 -0.00073 -0.00360
Zn4 -0.00041 0.00191 0.00134
Zn5 0.00018 -0.00078 0.00132
Zn6 0.00067 -0.00052 0.00049
Zn7 0.00101 -0.00062 0.00052
Zn8 -0.00016 0.00028 -0.00029
Zn9 0.00038 0.00005 -0.00044
Zn10 -0.00133 0.00053 -0.00062
Zn11 -0.00057 -0.00014 0.00056
Zn12 0.00015 -0.00065 -0.00030
Rb1 0.00060 -0.00030 -0.00076
Rb2 0.02294 -0.00416 -0.00074
Rb3 -0.00079 0.00034 -0.00038
Rb4 -0.00211 -0.00125 0.00032
Cs1 0.00058 -0.00019 0.00069
Cs2 0.00012 0.00036 -0.00035
Cs3 -0.00028 0.00013 0.00041
Cs4 -0.00018 -0.00044 0.00052
Au1 0.00087 0.00082 -0.00204
Au2 -0.00092 -0.00077 0.00078
Au3 0.00137 0.00060 -0.00096
Au4 -0.00038 -0.00056 0.00070

Rb2 moved by -0.00084 0.01498 -0.00003
H1 -0.00148 0.00071 0.00070
H2 -0.00030 -0.00085 0.00055
H3 0.00143 0.00171 0.00002
H4 -0.00056 0.00130 -0.00088
H5 -0.00041 0.00154 0.00016
H6 0.00075 0.00051 -0.00021
H7 0.00037 0.00217 0.00072
H8 -0.00068 0.00128 -0.00044
H9 -0.00146 0.00518 -0.00373
H10 -0.00016 -0.00163 -0.00159
H11 0.00039 0.00165 -0.00141
H12 0.00054 -0.00044 -0.00039
H13 -0.00011 -0.00040 0.00047
H14 0.00021 0.00128 0.00014
H15 -0.00085 0.00190 0.00173
H16 -0.00081 0.00085 0.00158
H17 -0.00038 -0.00072 0.00028
H18 0.00061 -0.00025 0.00062
H19 -0.00032 -0.00028 0.00018
H20 -0.00024 0.00009 0.00011
H21 0.00019 -0.00025 -0.00052
H22 -0.00007 -0.00001 -0.00021
H23 0.00005 0.00019 -0.00035
H24 -0.00096 0.00054 0.00030
H25 0.00029 0.00069 0.00031
H26 0.00011 0.00024 -0.00028
H27 -0.00095 0.00026 0.00002
H28 0.00013 -0.00033 -0.00015
H29 0.00009 -0.00032 0.00021
H30 0.00158 0.00001 0.00064
H31 -0.00020 -0.00018 0.00061
H32 0.00038 -0.00027 -0.00016
H33 -0.00091 0.00007 -0.00022
H34 -0.00040 0.00026 0.00076
H35 -0.00067 -0.00007 -0.00021
H36 0.00070 -0.00010 0.00016
Zn1 -0.00439 0.00321 -0.00502
Zn2 -0.00027 -0.00161 -0.00077
Zn3 0.00222 0.00122 0.00178
Zn4 -0.00153 0.00150 0.00332
Zn5 0.00017 -0.00053 -0.00068
Zn6 0.00037 0.00228 0.00093
Zn7 0.00096 -0.00068 0.00071
Zn8 -0.00016 0.00033 -0.00029
Zn9 0.00038 -0.00002 -0.00047
Zn10 -0.00111 0.00059 -0.00074
Zn11 -0.00052 0.00007 0.00075
Zn12 0.00005 -0.00063 -0.00030
Rb1 0.00103 -0.00056 -0.00023
Rb2 0.00541 -0.02579 0.00393
Rb3 -0.00071 0.00048 -0.00029
Rb4 0.00077 0.00303 -0.00063
Cs1 0.00049 -0.00044 -0.00012
Cs2 0.00012 0.00037 -0.00022
Cs3 -0.00052 0.00106 0.00001
Cs4 -0.00016 -0.00043 0.00063
Au1 0.00104 0.00050 -0.00205
Au2 -0.00056 -0.00043 0.00097
Au3 0.00169 0.00048 -0.00123
Au4 -0.00065 -0.00036 0.00053

Rb2 moved by 0.00084 -0.01498 0.00003
H1 0.00116 -0.00088 -0.00076
H2 -0.00072 -0.00057 -0.00005
H3 -0.00095 -0.00192 -0.00013
H4 0.00146 0.00055 0.00043
H5 0.00058 -0.00122 0.00081
H6 -0.00060 -0.00042 0.00019
H7 -0.00052 -0.00120 -0.00012
H8 0.00087 -0.00102 0.00061
H9 0.00077 -0.00440 0.00313
H10 0.00048 0.00122 0.00073
H11 0.00019 -0.00247 0.00157
H12 -0.00003 0.00007 0.00076
H13 -0.00038 -0.00004 0.00034
H14 0.00006 -0.00156 -0.00008
H15 -0.00098 -0.00187 -0.00220
H16 0.00041 0.00041 -0.00140
H17 -0.00039 0.00109 0.00016
H18 0.00081 -0.00016 -0.00058
H19 -0.00032 -0.00027 0.00018
H20 -0.00023 0.00009 0.00009
H21 0.00019 -0.00025 -0.00052
H22 -0.00008 -0.00001 -0.00019
H23 0.00004 0.00018 -0.00035
H24 -0.00096 0.00054 0.00030
H25 0.00021 0.00061 0.00033
H26 0.00007 0.00020 -0.00010
H27 -0.00093 0.00033 0.00002
H28 0.00017 -0.00034 -0.00013
H29 0.00012 -0.00040 0.00014
H30 0.00151 0.00001 0.00054
H31 -0.00044 -0.00015 0.00053
H32 0.00036 -0.00030 -0.00016
H33 -0.00098 -0.00005 -0.00034
H34 -0.00015 0.00036 0.00028
H35 -0.00061 -0.00003 -0.00019
H36 0.00094 -0.00003 0.00040
Zn1 0.00466 -0.00462 0.00581
Zn2 0.00045 0.00308 0.00069
Zn3 -0.00105 -0.00045 -0.00347
Zn4 0.00044 -0.00048 -0.00352
Zn5 -0.00029 -0.00021 0.00320
Zn6 -0.00054 -0.00378 -0.00020
Zn7 0.00096 -0.00078 0.00048
Zn8 -0.00006 0.00029 -0.00025
Zn9 0.00046 0.00026 -0.00027
Zn10 -0.00116 0.00028 -0.00046
Zn11 -0.00027 -0.00010 0.00060
Zn12 -0.00001 -0.00067 -0.00024
Rb1 0.00101 0.00003 -0.00008
Rb2 -0.00493 0.02526 -0.00393
Rb3 -0.00070 0.00020 -0.00028
Rb4 -0.00139 -0.00321 0.00048
Cs1 0.00043 0.00022 0.00033
Cs2 0.00013 0.00036 -0.00020
Cs3 -0.00003 -0.00098 -0.00087
Cs4 -0.00016 -0.00046 0.00061
Au1 0.00166 0.00149 -0.00196
Au2 -0.00079 -0.00107 -0.00028
Au3 0.00169 0.00050 -0.00078
Au4 -0.00162 -0.00124 0.00036

Rb2 moved by -0.00199 -0.00056 0.01486
H1 -0.00105 0.00131 0.00019
H2 -0.00056 -0.00062 -0.00004
H3 0.00065 0.00037 -0.00014
H4 0.00172 0.00051 0.00068
H5 0.00033 -0.00040 0.00044
H6 -0.00049 -0.00081 0.00010
H7 -0.00036 0.00065 0.00143
H8 -0.00037 -0.00010 0.00098
H9 0.00062 -0.00333 0.00417
H10 -0.00010 -0.00096 0.00020
H11 -0.00016 -0.00189 0.00233
H12 0.00078 -0.00088 0.00023
H13 -0.00072 0.00016 0.00025
H14 -0.00533 -0.00017 0.00516
H15 -0.00067 0.00182 0.00414
H16 -0.00230 0.00325 0.00744
H17 -0.00081 0.00043 0.00063
H18 0.00097 0.00020 -0.00047
H19 -0.00038 -0.00035 0.00008
H20 -0.00027 0.00009 0.00021
H21 0.00016 -0.00020 -0.00061
H22 -0.00010 -0.00009 -0.00033
H23 0.00005 0.00022 -0.00027
H24 -0.00105 0.00055 0.00043
H25 0.00030 0.00050 -0.00095
H26 0.00017 0.00055 -0.00131
H27 -0.00116 0.00029 -0.00062
H28 0.00023 -0.00036 -0.00109
H29 0.00024 -0.00020 -0.00068
H30 0.00141 0.00016 -0.00011
H31 -0.00031 -0.00005 -0.00005
H32 0.00060 -0.00025 -0.00081
H33 -0.00116 -0.00008 -0.00088
H34 -0.00018 0.00056 -0.00033
H35 -0.00048 -0.00007 -0.00079
H36 0.00067 -0.00030 -0.00051
Zn1 0.00460 -0.00469 0.00319
Zn2 -0.00142 0.00017 0.00024
Zn3 0.00377 0.00229 0.00263
Zn4 -0.00187 0.00421 0.00249
Zn5 -0.00014 -0.00152 0.00326
Zn6 0.00097 -0.00179 0.00109
Zn7 0.00127 -0.00057 0.00140
Zn8 -0.00062 0.00034 0.00074
Zn9 0.00060 -0.00008 0.00038
Zn10 -0.00080 0.00009 0.00027
Zn11 -0.00063 0.00033 0.00163
Zn12 -0.00017 -0.00062 0.00047
Rb1 0.00113 -0.00031 0.00084
Rb2 0.00391 0.00407 -0.03985
Rb3 -0.00074 0.00037 0.00033
Rb4 -0.00106 -0.00102 -0.00320
Cs1 0.00008 -0.00034 0.00291
Cs2 0.00036 0.00035 0.00188
Cs3 -0.00054 0.00030 0.00018
Cs4 -0.00002 -0.00045 0.00266
Au1 0.00088 0.00080 -0.00202
Au2 -0.00011 -0.00145 0.00027
Au3 0.00158 0.00019 -0.00161
Au4 -0.00193 -0.00113 0.00071

Rb2 moved by 0.00199 0.00056 -0.01486
H1 0.00069 -0.00141 -0.00024
H2 -0.00045 -0.00080 0.00055
H3 -0.00027 -0.00066 0.00003
H4 -0.00080 0.00133 -0.00115
H5 -0.00024 0.00079 0.00055
H6 0.00062 0.00084 -0.00012
H7 0.00024 0.00029 -0.00082
H8 0.00058 0.00038 -0.00081
H9 -0.00131 0.00410 -0.00469
H10 0.00043 0.00048 -0.00107
H11 0.00073 0.00110 -0.00220
H12 -0.00027 0.00050 0.00015
H13 0.00022 -0.00059 0.00055
H14 0.00593 -0.00011 -0.00532
H15 -0.00120 -0.00193 -0.00480
H16 0.00180 -0.00183 -0.00676
H17 0.00004 -0.00006 -0.00018
H18 0.00045 -0.00061 0.00051
H19 -0.00026 -0.00019 0.00028
H20 -0.00020 0.00010 -0.00001
H21 0.00022 -0.00030 -0.00043
H22 -0.00005 0.00006 -0.00006
H23 0.00005 0.00015 -0.00042
H24 -0.00087 0.00053 0.00017
H25 0.00019 0.00080 0.00160
H26 0.00001 -0.00011 0.00092
H27 -0.00072 0.00030 0.00066
H28 0.00006 -0.00032 0.00080
H29 -0.00003 -0.00052 0.00103
H30 0.00168 -0.00014 0.00128
H31 -0.00034 -0.00028 0.00119
H32 0.00014 -0.00032 0.00050
H33 -0.00074 0.00009 0.00031
H34 -0.00037 0.00006 0.00138
H35 -0.00081 -0.00003 0.00040
H36 0.00097 0.00017 0.00107
Zn1 -0.00431 0.00330 -0.00231
Zn2 0.00160 0.00131 -0.00033
Zn3 -0.00263 -0.00159 -0.00438
Zn4 0.00077 -0.00311 -0.00269
Zn5 0.00002 0.00075 -0.00072
Zn6 -0.00113 0.00026 -0.00038
Zn7 0.00064 -0.00088 -0.00022
Zn8 0.00040 0.00029 -0.00126
Zn9 0.00025 0.00032 -0.00110
Zn10 -0.00148 0.00080 -0.00146
Zn11 -0.00015 -0.00037 -0.00027
Zn12 0.00021 -0.00068 -0.00101
Rb1 0.00090 -0.00022 -0.00114
Rb2 -0.00345 -0.00452 0.03962
Rb3 -0.00068 0.00032 -0.00091
Rb4 0.00046 0.00085 0.00302
Cs1 0.00085 0.00013 -0.00274
Cs2 -0.00011 0.00038 -0.00230
Cs3 -0.00001 -0.00022 -0.00103
Cs4 -0.00030 -0.00044 -0.00142
Au1 0.00180 0.00118 -0.00198
Au2 -0.00125 -0.00005 0.00039
Au3 0.00180 0.00080 -0.00040
Au4 -0.00031 -0.00047 0.00017

Rb3 moved by 0.01500 -0.00003 0.00000
H1 -0.00019 -0.00004 -0.00006
H2 -0.00051 -0.00071 0.00024
H3 0.00021 -0.00012 -0.00002
H4 0.00047 0.00088 -0.00020
H5 0.00007 0.00019 0.00053
H6 0.00005 0.00001 -0.00003
H7 -0.00006 0.00048 0.00032
H8 0.00011 0.00013 0.00010
H9 -0.00032 0.00029 -0.00020
H10 0.00006 -0.00049 -0.00044
H11 0.00034 -0.00008 -0.00001
H12 0.00025 -0.00019 -0.00018
H13 -0.00025 -0.00021 0.00041
H14 0.00017 -0.00014 0.00000
H15 -0.00091 0.00003 -0.00020
H16 -0.00021 0.00062 -0.00013
H17 0.00042 0.00001 0.00176
H18 0.00190 0.00159 -0.00192
H19 -0.00026 -0.00007 0.00123
H20 -0.00023 0.00009 0.00009
H21 0.00016 -0.00023 -0.00051
H22 -0.00009 -0.00002 -0.00019
H23 0.00012 0.00022 -0.00053
H24 -0.00093 0.00053 0.00029
H25 0.00014 0.00046 0.00045
H26 -0.00022 0.00012 0.00001
H27 0.00004 0.00194 -0.00164
H28 0.00018 -0.00031 -0.00014
H29 0.00012 -0.00037 0.00018
H30 0.00154 0.00001 0.00059
H31 -0.00145 -0.00002 0.00037
H32 0.00025 -0.00038 -0.00024
H33 0.00105 -0.00326 -0.00204
H34 -0.00028 0.00031 0.00054
H35 -0.00065 -0.00005 -0.00021
H36 0.00082 -0.00007 0.00027
Zn1 0.00019 -0.00074 0.00045
Zn2 0.00007 0.00074 -0.00005
Zn3 0.00060 0.00039 -0.00083
Zn4 0.00101 -0.00027 -0.00103
Zn5 0.00386 0.00244 -0.00119
Zn6 0.00190 -0.00095 0.00210
Zn7 0.00316 0.00152 -0.00089
Zn8 0.00029 0.00056 -0.00026
Zn9 0.00343 -0.00190 -0.00118
Zn10 -0.00114 0.00043 -0.00059
Zn11 -0.00039 -0.00001 0.00069
Zn12 0.00000 -0.00066 -0.00026
Rb1 -0.00038 -0.00071 -0.00034
Rb2 0.00030 -0.00018 -0.00017
Rb3 -0.02383 -0.00145 0.00751
Rb4 -0.00044 -0.00002 -0.00064
Cs1 0.00046 -0.00011 0.00012
Cs2 0.00001 0.00025 -0.00037
Cs3 -0.00027 0.00004 -0.00040
Cs4 0.00024 -0.00043 0.00057
Au1 0.01032 0.00098 -0.00170
Au2 -0.00182 -0.00074 0.00057
Au3 0.00170 0.00050 -0.00101
Au4 -0.00113 -0.00080 0.00044

Rb3 moved by -0.01500 0.00003 0.00000
H1 -0.00018 -0.00005 0.00000
H2 -0.00051 -0.00071 0.00027
H3 0.00018 -0.00016 -0.00008
H4 0.00044 0.00096 -0.00026
H5 0.00003 0.00020 0.00047
H6 0.00008 0.00002 0.00001
H7 -0.00008 0.00046 0.00029
H8 0.00009 0.00015 0.00008
H9 -0.00030 0.00028 -0.00018
H10 0.00027 0.00001 -0.00044
H11 0.00024 -0.00060 0.00004
H12 0.00029 -0.00018 0.00055
H13 -0.00024 -0.00022 0.00039
H14 0.00015 -0.00014 0.00002
H15 -0.00090 0.00003 -0.00018
H16 -0.00018 0.00067 0.00034
H17 -0.00122 0.00036 -0.00136
H18 -0.00044 -0.00199 0.00195
H19 -0.00039 -0.00048 -0.00087
H20 -0.00025 0.00009 0.00011
H21 0.00022 -0.00028 -0.00053
H22 -0.00006 0.00000 -0.00021
H23 -0.00003 0.00015 -0.00017
H24 -0.00099 0.00055 0.00031
H25 0.00035 0.00084 0.00019
H26 0.00039 0.00032 -0.00040
H27 -0.00194 -0.00137 0.00169
H28 0.00012 -0.00036 -0.00015
H29 0.00009 -0.00034 0.00018
H30 0.00155 0.00001 0.00059
H31 0.00081 -0.00029 0.00076
H32 0.00048 -0.00019 -0.00006
H33 -0.00301 0.00338 0.00151
H34 -0.00027 0.00031 0.00051
H35 -0.00063 -0.00005 -0.00018
H36 0.00082 -0.00006 0.00028
Zn1 0.00015 -0.00072 0.00045
Zn2 0.00012 0.00074 -0.00004
Zn3 0.00057 0.00037 -0.00084
Zn4 -0.00207 0.00124 0.00071
Zn5 -0.00390 -0.00306 0.00360
Zn6 -0.00206 -0.00055 -0.00147
Zn7 -0.00126 -0.00307 0.00214
Zn8 -0.00053 0.00006 -0.00026
Zn9 -0.00261 0.00224 0.00049
Zn10 -0.00114 0.00045 -0.00061
Zn11 -0.00039 -0.00002 0.00067
Zn12 0.00004 -0.00065 -0.00028
Rb1 0.00242 0.00020 0.00005
Rb2 0.00014 -0.00018 -0.00012
Rb3 0.02238 0.00196 -0.00793
Rb4 -0.00017 -0.00016 0.00049
Cs1 0.00046 -0.00010 0.00008
Cs2 0.00024 0.00048 -0.00006
Cs3 -0.00028 0.00004 -0.00044
Cs4 -0.00056 -0.00045 0.00067
Au1 -0.00753 0.00094 -0.00235
Au2 0.00046 -0.00074 0.00013
Au3 0.00169 0.00049 -0.00099
Au4 -0.00114 -0.00080 0.00045

Rb3 moved by -0.00084 0.01498 -0.00003
H1 -0.00017 -0.00003 -0.00001
H2 -0.00045 -0.00070 0.00031
H3 0.00019 -0.00017 -0.00007
H4 0.00042 0.00093 -0.00035
H5 0.00003 0.00018 0.00048
H6 0.00006 0.00006 0.00002
H7 -0.00007 0.00045 0.00023
H8 0.00010 0.00013 0.00010
H9 -0.00031 0.00029 -0.00021
H10 0.00068 0.00024 -0.00057
H11 0.00009 -0.00003 -0.00005
H12 0.00056 0.00057 0.00040
H13 -0.00025 -0.00021 0.00041
H14 0.00016 -0.00016 0.00000
H15 -0.00091 0.00002 -0.00019
H16 -0.00005 0.00069 0.00017
H17 -0.00042 0.00126 -0.00005
H18 0.00339 0.00343 -0.00334
H19 -0.00009 -0.00009 0.00148
H20 -0.00023 0.00012 0.00009
H21 0.00019 -0.00029 -0.00051
H22 -0.00009 -0.00004 -0.00020
H23 -0.00002 0.00027 -0.00076
H24 -0.00097 0.00056 0.00030
H25 -0.00025 0.00013 0.00047
H26 0.00038 -0.00003 -0.00035
H27 0.00074 0.00337 -0.00250
H28 0.00015 -0.00031 -0.00009
H29 0.00012 -0.00035 0.00014
H30 0.00155 0.00001 0.00060
H31 -0.00049 -0.00023 0.00033
H32 0.00012 -0.00190 -0.00032
H33 -0.00517 0.00546 0.00198
H34 -0.00027 0.00031 0.00049
H35 -0.00064 -0.00003 -0.00020
H36 0.00082 -0.00006 0.00027
Zn1 0.00017 -0.00075 0.00048
Zn2 0.00010 0.00078 -0.00002
Zn3 0.00059 0.00038 -0.00084
Zn4 -0.00241 0.00067 0.00093
Zn5 0.00400 0.00138 -0.00085
Zn6 -0.00083 -0.00176 0.00009
Zn7 0.00352 0.00104 -0.00083
Zn8 0.00030 0.00133 -0.00031
Zn9 -0.00255 0.00136 0.00046
Zn10 -0.00114 0.00045 -0.00062
Zn11 -0.00040 -0.00001 0.00071
Zn12 0.00001 -0.00070 -0.00028
Rb1 0.00064 0.00971 0.00006
Rb2 0.00021 -0.00004 -0.00011
Rb3 -0.00108 -0.02705 0.00481
Rb4 -0.00016 -0.00054 -0.00041
Cs1 0.00046 -0.00010 0.00011
Cs2 0.00000 0.00105 0.00004
Cs3 -0.00028 0.00003 -0.00042
Cs4 -0.00016 -0.00072 0.00055
Au1 0.00072 0.00054 -0.00179
Au2 -0.00118 -0.00058 0.00032
Au3 0.00170 0.00050 -0.00100
Au4 -0.00114 -0.00081 0.00044

Rb3 moved by 0.00084 -0.01498 0.00003
H1 -0.00019 -0.00006 -0.00005
H2 -0.00056 -0.00072 0.00021
H3 0.00020 -0.00011 -0.00003
H4 0.00048 0.00091 -0.00011
H5 0.00006 0.00021 0.00051
H6 0.00006 -0.00003 -0.00004
H7 -0.00006 0.00049 0.00038
H8 0.00010 0.00015 0.00007
H9 -0.00031 0.00029 -0.00017
H10 -0.00035 -0.00072 -0.00031
H11 0.00048 -0.00066 0.00008
H12 -0.00003 -0.00098 -0.00005
H13 -0.00024 -0.00023 0.00039
H14 0.00016 -0.00012 0.00001
H15 -0.00091 0.00003 -0.00019
H16 -0.00034 0.00060 0.00004
H17 -0.00034 -0.00089 0.00051
H18 -0.00184 -0.00372 0.00323
H19 -0.00055 -0.00047 -0.00112
H20 -0.00024 0.00007 0.00011
H21 0.00018 -0.00021 -0.00053
H22 -0.00007 0.00002 -0.00021
H23 0.00011 0.00010 0.00006
H24 -0.00095 0.00051 0.00030
H25 0.00073 0.00116 0.00018
H26 -0.00022 0.00048 -0.00004
H27 -0.00273 -0.00289 0.00265
H28 0.00014 -0.00037 -0.00020
H29 0.00010 -0.00036 0.00021
H30 0.00154 0.00001 0.00057
H31 -0.00015 -0.00010 0.00081
H32 0.00059 0.00133 -0.00001
H33 0.00304 -0.00523 -0.00242
H34 -0.00028 0.00031 0.00056
H35 -0.00064 -0.00007 -0.00019
H36 0.00082 -0.00007 0.00028
Zn1 0.00017 -0.00071 0.00042
Zn2 0.00008 0.00070 -0.00007
Zn3 0.00058 0.00038 -0.00082
Zn4 0.00136 0.00035 -0.00122
Zn5 -0.00409 -0.00212 0.00331
Zn6 0.00069 0.00024 0.00063
Zn7 -0.00163 -0.00250 0.00205
Zn8 -0.00049 -0.00070 -0.00022
Zn9 0.00337 -0.00110 -0.00117
Zn10 -0.00114 0.00043 -0.00058
Zn11 -0.00038 -0.00002 0.00065
Zn12 0.00003 -0.00060 -0.00027
Rb1 0.00139 -0.01033 -0.00042
Rb2 0.00022 -0.00032 -0.00017
Rb3 -0.00013 0.02761 -0.00540
Rb4 -0.00044 0.00036 0.00026
Cs1 0.00046 -0.00012 0.00010
Cs2 0.00023 -0.00032 -0.00046
Cs3 -0.00027 0.00004 -0.00042
Cs4 -0.00016 -0.00016 0.00069
Au1 0.00197 0.00146 -0.00221
Au2 -0.00018 -0.00091 0.00037
Au3 0.00168 0.00049 -0.00100
Au4 -0.00113 -0.00079 0.00044

Rb3 moved by -0.00199 -0.00056 0.01486
H1 -0.00029 -0.00009 -0.00011
H2 -0.00058 -0.00063 0.00034
H3 0.00028 -0.00010 0.00005
H4 0.00053 0.00074 -0.00025
H5 0.00012 0.00019 0.00059
H6 -0.00005 0.00003 -0.00005
H7 0.00000 0.00046 -0.00023
H8 0.00017 0.00025 -0.00043
H9 -0.00040 0.00033 -0.00046
H10 -0.00010 -0.00050 0.00025
H11 -0.00023 -0.00037 0.00087
H12 0.00071 -0.00041 0.00155
H13 -0.00027 -0.00010 -0.00028
H14 0.00021 -0.00013 -0.00028
H15 -0.00097 0.00001 -0.00045
H16 0.00045 0.00036 0.00140
H17 0.00031 -0.00023 0.00289
H18 -0.00119 -0.00336 0.00435
H19 0.00021 0.00035 0.00192
H20 -0.00018 0.00012 -0.00006
H21 0.00005 -0.00017 -0.00042
H22 -0.00018 -0.00010 -0.00006
H23 0.00015 0.00041 0.00104
H24 -0.00082 0.00047 0.00018
H25 0.00023 0.00062 0.00105
H26 -0.00027 -0.00002 0.00074
H27 -0.00225 -0.00240 0.00356
H28 0.00027 -0.00019 -0.00088
H29 0.00021 -0.00035 -0.00041
H30 0.00148 0.00009 0.00033
H31 0.00053 -0.00040 0.00231
H32 -0.00003 -0.00049 0.00016
H33 -0.00206 0.00233 0.00236
H34 -0.00027 0.00042 -0.00002
H35 -0.00060 -0.00004 -0.00055
H36 0.00078 -0.00011 0.00001
Zn1 0.00027 -0.00092 0.00086
Zn2 -0.00006 0.00072 0.00036
Zn3 0.00060 0.00047 -0.00042
Zn4 -0.00383 0.00185 -0.00011
Zn5 -0.00423 -0.00302 0.00142
Zn6 0.00396 -0.00071 0.00095
Zn7 -0.00237 -0.00263 0.00030
Zn8 0.00111 0.00037 -0.00116
Zn9 -0.00118 0.00062 -0.00196
Zn10 -0.00112 0.00018 -0.00008
Zn11 -0.00042 0.00012 0.00111
Zn12 -0.00017 -0.00067 0.00023
Rb1 0.00102 -0.00040 -0.00265
Rb2 0.00030 -0.00018 0.00050
Rb3 0.01007 0.00698 -0.02382
Rb4 -0.00115 -0.00048 0.00310
Cs1 0.00047 -0.00010 0.00046
Cs2 -0.00045 0.00081 0.00061
Cs3 -0.00026 0.00003 0.00002
Cs4 -0.00002 -0.00049 0.00182
Au1 0.00072 0.00132 -0.00261
Au2 0.00011 -0.00039 0.00075
Au3 0.00181 0.00042 -0.00107
Au4 -0.00111 -0.00092 0.00034

Rb3 moved by 0.00199 0.00056 -0.01486
H1 -0.00008 0.00000 0.00004
H2 -0.00043 -0.00079 0.00017
H3 0.00011 -0.00018 -0.00015
H4 0.00036 0.00110 -0.00021
H5 -0.00002 0.00019 0.00041
H6 0.00018 0.00000 0.00003
H7 -0.00014 0.00049 0.00085
H8 0.00003 0.00002 0.00060
H9 -0.00022 0.00025 0.00007
H10 0.00043 0.00002 -0.00114
H11 0.00081 -0.00032 -0.00085
H12 -0.00014 -0.00002 -0.00127
H13 -0.00022 -0.00033 0.00109
H14 0.00010 -0.00015 0.00029
H15 -0.00085 0.00005 0.00006
H16 -0.00085 0.00093 -0.00120
H17 -0.00120 0.00063 -0.00263
H18 0.00274 0.00312 -0.00443
H19 -0.00084 -0.00089 -0.00145
H20 -0.00030 0.00006 0.00026
H21 0.00033 -0.00034 -0.00062
H22 0.00003 0.00008 -0.00034
H23 -0.00002 0.00001 -0.00166
H24 -0.00110 0.00060 0.00042
H25 0.00026 0.00067 -0.00040
H26 0.00044 0.00045 -0.00112
H27 0.00026 0.00285 -0.00343
H28 0.00003 -0.00048 0.00059
H29 0.00001 -0.00037 0.00076
H30 0.00160 -0.00007 0.00085
H31 -0.00116 0.00008 -0.00117
H32 0.00076 -0.00008 -0.00047
H33 0.00012 -0.00227 -0.00293
H34 -0.00027 0.00020 0.00107
H35 -0.00068 -0.00006 0.00015
H36 0.00087 -0.00002 0.00054
Zn1 0.00007 -0.00055 0.00005
Zn2 0.00024 0.00076 -0.00044
Zn3 0.00057 0.00029 -0.00125
Zn4 0.00280 -0.00087 -0.00018
Zn5 0.00415 0.00233 0.00108
Zn6 -0.00415 -0.00080 -0.00027
Zn7 0.00427 0.00114 0.00089
Zn8 -0.00133 0.00025 0.00062
Zn9 0.00203 -0.00039 0.00121
Zn10 -0.00116 0.00070 -0.00112
Zn11 -0.00037 -0.00016 0.00024
Zn12 0.00022 -0.00064 -0.00077
Rb1 0.00102 -0.00012 0.00236
Rb2 0.00014 -0.00018 -0.00077
Rb3 -0.01149 -0.00644 0.02344
Rb4 0.00056 0.00031 -0.00330
Cs1 0.00045 -0.00011 -0.00026
Cs2 0.00069 -0.00007 -0.00104
Cs3 -0.00029 0.00004 -0.00086
Cs4 -0.00030 -0.00040 -0.00058
Au1 0.00197 0.00067 -0.00141
Au2 -0.00146 -0.00110 -0.00005
Au3 0.00157 0.00057 -0.00093
Au4 -0.00116 -0.00068 0.00055

Rb4 moved by 0.01500 -0.00003 0.00000
H1 0.00051 -0.00057 0.00060
H2 -0.00099 -0.00035 0.00065
H3 0.00268 0.00157 0.00031
H4 0.00125 0.00045 -0.00072
H5 0.00258 -0.00033 0.00088
H6 0.00061 0.00086 0.00032
H7 0.00077 0.00092 0.00021
H8 0.00061 0.00000 -0.00028
H9 -0.00066 0.00074 0.00033
H10 0.00189 -0.00134 -0.00005
H11 0.00104 0.00009 -0.00015
H12 0.00160 -0.00022 -0.00012
H13 -0.00017 -0.00074 -0.00059
H14 0.00029 -0.00008 -0.00027
H15 -0.00099 -0.00020 0.00021
H16 -0.00001 0.00076 -0.00004
H17 0.00522 0.00059 -0.00345
H18 0.00205 -0.00005 0.00003
H19 -0.00033 -0.00029 0.00018
H20 -0.00024 0.00009 0.00011
H21 0.00019 -0.00025 -0.00052
H22 -0.00008 -0.00002 -0.00021
H23 0.00006 0.00020 -0.00034
H24 -0.00097 0.00054 0.00031
H25 0.00022 0.00067 0.00021
H26 0.00009 0.00024 -0.00031
H27 -0.00103 0.00029 0.00002
H28 0.00014 -0.00033 -0.00019
H29 0.00010 -0.00036 0.00013
H30 0.00152 0.00004 0.00052
H31 -0.00026 0.00010 0.00004
H32 0.00041 -0.00028 -0.00015
H33 -0.00102 -0.00002 -0.00022
H34 -0.00037 0.00034 0.00035
H35 -0.00068 -0.00005 -0.00028
H36 0.00086 -0.00004 0.00021
Zn1 -0.00022 -0.00203 -0.00075
Zn2 -0.00043 0.00058 -0.00003
Zn3 0.00013 0.00081 -0.00089
Zn4 0.00027 -0.00304 0.00374
Zn5 -0.00033 0.00081 0.00440
Zn6 0.00681 -0.00104 0.00245
Zn7 0.00117 -0.00085 0.00058
Zn8 -0.00023 0.00031 -0.00023
Zn9 0.00064 0.00024 -0.00024
Zn10 -0.00116 0.00036 -0.00055
Zn11 -0.00036 0.00003 0.00075
Zn12 0.00005 -0.00062 -0.00027
Rb1 0.00090 -0.00039 -0.00080
Rb2 0.00203 0.00100 -0.00062
Rb3 -0.00084 0.00048 -0.00117
Rb4 -0.02784 0.00075 -0.00270
Cs1 0.00054 -0.00010 0.00018
Cs2 0.00015 0.00037 -0.00006
Cs3 0.00040 0.00002 0.00041
Cs4 -0.00016 -0.00044 0.00082
Au1 0.00068 0.00078 -0.00221
Au2 -0.00036 -0.00085 0.00026
Au3 0.00197 0.00049 -0.00126
Au4 -0.00066 -0.00065 0.00050

Rb4 moved by -0.01500 0.00003 0.00000
H1 -0.00098 0.00049 -0.00067
H2 -0.00003 -0.00108 -0.00014
H3 -0.00236 -0.00197 -0.00046
H4 -0.00036 0.00142 0.00027
H5 -0.00259 0.00078 0.00004
H6 -0.00054 -0.00086 -0.00033
H7 -0.00090 0.00002 0.00040
H8 -0.00042 0.00026 0.00048
H9 0.00004 -0.00016 -0.00070
H10 -0.00139 0.00079 -0.00076
H11 -0.00034 -0.00076 0.00025
H12 -0.00109 -0.00013 0.00047
H13 -0.00033 0.00032 0.00141
H14 0.00002 -0.00020 0.00029
H15 -0.00081 0.00025 -0.00059
H16 -0.00039 0.00053 0.00025
H17 -0.00629 -0.00024 0.00414
H18 -0.00063 -0.00038 -0.00001
H19 -0.00031 -0.00026 0.00018
H20 -0.00023 0.00009 0.00009
H21 0.00019 -0.00026 -0.00051
H22 -0.00008 0.00000 -0.00019
H23 0.00004 0.00017 -0.00036
H24 -0.00095 0.00054 0.00029
H25 0.00027 0.00063 0.00043
H26 0.00008 0.00020 -0.00007
H27 -0.00086 0.00031 0.00002
H28 0.00016 -0.00034 -0.00010
H29 0.00012 -0.00035 0.00023
H30 0.00157 -0.00002 0.00066
H31 -0.00039 -0.00042 0.00109
H32 0.00032 -0.00029 -0.00016
H33 -0.00087 0.00003 -0.00035
H34 -0.00017 0.00028 0.00070
H35 -0.00060 -0.00006 -0.00011
H36 0.00079 -0.00009 0.00034
Zn1 0.00053 0.00057 0.00165
Zn2 0.00063 0.00089 -0.00004
Zn3 0.00102 -0.00005 -0.00077
Zn4 -0.00134 0.00401 -0.00395
Zn5 0.00020 -0.00153 -0.00186
Zn6 -0.00685 -0.00049 -0.00162
Zn7 0.00075 -0.00060 0.00060
Zn8 0.00002 0.00031 -0.00031
Zn9 0.00020 -0.00001 -0.00049
Zn10 -0.00112 0.00052 -0.00065
Zn11 -0.00042 -0.00007 0.00061
Zn12 -0.00001 -0.00069 -0.00027
Rb1 0.00114 -0.00014 0.00049
Rb2 -0.00160 -0.00135 0.00033
Rb3 -0.00057 0.00021 0.00059
Rb4 0.02752 -0.00075 0.00208
Cs1 0.00038 -0.00012 0.00002
Cs2 0.00009 0.00036 -0.00036
Cs3 -0.00095 0.00006 -0.00126
Cs4 -0.00017 -0.00044 0.00042
Au1 0.00201 0.00120 -0.00180
Au2 -0.00098 -0.00065 0.00044
Au3 0.00142 0.00049 -0.00074
Au4 -0.00161 -0.00095 0.00038

Rb4 moved by -0.00084 0.01498 -0.00003
H1 -0.00133 0.00064 -0.00072
H2 -0.00007 -0.00017 -0.00020
H3 0.00124 0.00065 0.00029
H4 -0.00019 0.00073 0.00027
H5 -0.00013 0.00002 0.00067
H6 0.00175 0.00167 0.00047
H7 -0.00034 -0.00152 -0.00090
H8 -0.00001 0.00268 -0.00230
H9 -0.00003 -0.00013 -0.00084
H10 -0.00023 0.00172 -0.00043
H11 0.00016 0.00115 0.00001
H12 -0.00020 0.00256 -0.00141
H13 -0.00065 0.00024 0.00174
H14 0.00018 -0.00095 0.00012
H15 -0.00105 -0.00004 0.00057
H16 -0.00006 0.00044 0.00006
H17 -0.00012 0.00143 0.00015
H18 0.00053 0.00115 0.00104
H19 -0.00032 -0.00027 0.00018
H20 -0.00023 0.00010 0.00010
H21 0.00019 -0.00025 -0.00052
H22 -0.00009 -0.00002 -0.00020
H23 0.00004 0.00019 -0.00035
H24 -0.00096 0.00053 0.00030
H25 0.00021 0.00063 0.00030
H26 0.00008 0.00026 -0.00017
H27 -0.00092 0.00027 0.00005
H28 0.00018 -0.00031 -0.00016
H29 0.00013 -0.00033 0.00008
H30 0.00153 -0.00002 0.00058
H31 -0.00039 -0.00026 0.00089
H32 0.00034 -0.00032 -0.00017
H33 -0.00106 -0.00001 -0.00041
H34 -0.00017 0.00032 0.00057
H35 -0.00063 -0.00004 -0.00020
H36 0.00087 0.00000 0.00034
Zn1 -0.00048 0.00039 0.00355
Zn2 0.00055 0.00356 0.00041
Zn3 0.00081 0.00024 -0.00280
Zn4 -0.00504 0.00448 -0.00526
Zn5 0.00185 0.00026 0.00382
Zn6 -0.00054 -0.00314 -0.00041
Zn7 0.00097 -0.00051 0.00048
Zn8 -0.00009 0.00033 -0.00028
Zn9 0.00029 0.00017 -0.00027
Zn10 -0.00115 0.00050 -0.00049
Zn11 -0.00039 -0.00015 0.00057
Zn12 -0.00003 -0.00063 -0.00027
Rb1 0.00090 0.00046 0.00038
Rb2 0.00129 0.00294 -0.00078
Rb3 -0.00063 -0.00011 -0.00066
Rb4 0.00191 -0.02118 0.00388
Cs1 0.00046 0.00000 0.00008
Cs2 0.00012 0.00038 -0.00019
Cs3 -0.00027 -0.00041 -0.00042
Cs4 -0.00016 -0.00044 0.00061
Au1 0.00177 0.00143 -0.00198
Au2 -0.00064 -0.00074 0.00019
Au3 0.00170 0.00077 -0.00032
Au4 -0.00149 -0.00132 0.00038

Rb4 moved by 0.00084 -0.01498 0.00003
H1 0.00093 -0.00074 0.00065
H2 -0.00095 -0.00124 0.00072
H3 -0.00088 -0.00098 -0.00041
H4 0.00107 0.00113 -0.00073
H5 0.00023 0.00037 0.00033
H6 -0.00171 -0.00168 -0.00050
H7 0.00021 0.00242 0.00152
H8 0.00020 -0.00227 0.00232
H9 -0.00060 0.00070 0.00047
H10 0.00060 -0.00223 -0.00042
H11 0.00043 -0.00183 0.00003
H12 0.00075 -0.00308 0.00194
H13 0.00016 -0.00066 -0.00092
H14 0.00013 0.00067 -0.00010
H15 -0.00076 0.00010 -0.00095
H16 -0.00034 0.00085 0.00014
H17 -0.00060 -0.00106 0.00026
H18 0.00090 -0.00154 -0.00093
H19 -0.00032 -0.00027 0.00018
H20 -0.00024 0.00008 0.00010
H21 0.00019 -0.00026 -0.00052
H22 -0.00007 0.00000 -0.00020
H23 0.00005 0.00018 -0.00035
H24 -0.00096 0.00054 0.00030
H25 0.00028 0.00067 0.00035
H26 0.00009 0.00018 -0.00021
H27 -0.00096 0.00032 -0.00002
H28 0.00011 -0.00036 -0.00013
H29 0.00008 -0.00039 0.00027
H30 0.00156 0.00005 0.00060
H31 -0.00026 -0.00007 0.00025
H32 0.00039 -0.00025 -0.00014
H33 -0.00083 0.00002 -0.00015
H34 -0.00038 0.00030 0.00048
H35 -0.00065 -0.00006 -0.00019
H36 0.00077 -0.00013 0.00021
Zn1 0.00085 -0.00186 -0.00271
Zn2 -0.00036 -0.00209 -0.00052
Zn3 0.00035 0.00052 0.00112
Zn4 0.00405 -0.00352 0.00511
Zn5 -0.00196 -0.00102 -0.00130
Zn6 0.00037 0.00163 0.00111
Zn7 0.00095 -0.00094 0.00071
Zn8 -0.00013 0.00029 -0.00025
Zn9 0.00056 0.00007 -0.00046
Zn10 -0.00113 0.00038 -0.00072
Zn11 -0.00040 0.00012 0.00079
Zn12 0.00008 -0.00068 -0.00027
Rb1 0.00113 -0.00099 -0.00067
Rb2 -0.00083 -0.00330 0.00049
Rb3 -0.00078 0.00080 0.00007
Rb4 -0.00262 0.02119 -0.00414
Cs1 0.00046 -0.00022 0.00011
Cs2 0.00012 0.00035 -0.00024
Cs3 -0.00028 0.00049 -0.00041
Cs4 -0.00016 -0.00045 0.00062
Au1 0.00092 0.00055 -0.00203
Au2 -0.00070 -0.00076 0.00051
Au3 0.00168 0.00022 -0.00168
Au4 -0.00078 -0.00029 0.00051

Rb4 moved by -0.00199 -0.00056 0.01486
H1 0.00093 -0.00052 0.00090
H2 -0.00015 -0.00111 0.00008
H3 -0.00010 -0.00057 -0.00044
H4 -0.00001 0.00153 0.00011
H5 -0.00010 0.00030 -0.00006
H6 0.00079 0.00074 0.00049
H7 -0.00027 -0.00022 0.00078
H8 -0.00019 -0.00187 0.00299
H9 0.00032 -0.00046 -0.00012
H10 -0.00003 -0.00007 0.00075
H11 0.00021 -0.00034 0.00132
H12 0.00042 -0.00215 0.00308
H13 -0.00124 0.00209 0.00552
H14 -0.00027 0.00013 0.00023
H15 -0.00056 0.00049 -0.00083
H16 -0.00080 0.00099 -0.00001
H17 -0.00636 -0.00016 0.00551
H18 0.00054 0.00078 0.00306
H19 -0.00034 -0.00031 0.00004
H20 -0.00023 0.00013 0.00019
H21 0.00012 -0.00018 -0.00059
H22 -0.00014 -0.00013 -0.00029
H23 0.00001 0.00017 -0.00026
H24 -0.00101 0.00052 0.00041
H25 0.00032 0.00067 -0.00068
H26 0.00021 0.00035 -0.00110
H27 -0.00100 0.00046 -0.00063
H28 0.00024 -0.00051 -0.00137
H29 0.00022 0.00000 -0.00086
H30 0.00131 0.00002 -0.00009
H31 -0.00025 0.00009 -0.00032
H32 0.00054 -0.00028 -0.00080
H33 -0.00105 -0.00022 -0.00105
H34 -0.00023 0.00045 -0.00013
H35 -0.00045 -0.00004 -0.00083
H36 0.00062 -0.00016 -0.00038
Zn1 -0.00084 0.00272 0.00273
Zn2 0.00103 -0.00043 0.00077
Zn3 0.00050 -0.00077 0.00143
Zn4 0.00389 -0.00327 0.00220
Zn5 0.00372 0.00157 0.00478
Zn6 -0.00091 -0.00135 0.00057
Zn7 0.00125 -0.00110 0.00141
Zn8 -0.00029 0.00033 0.00052
Zn9 0.00017 0.00052 0.00063
Zn10 -0.00079 0.00060 0.00019
Zn11 -0.00026 -0.00022 0.00140
Zn12 -0.00047 -0.00063 0.00058
Rb1 0.00089 -0.00004 0.00056
Rb2 -0.00047 -0.00104 -0.00323
Rb3 -0.00126 -0.00002 0.00298
Rb4 0.00101 0.00440 -0.03578
Cs1 0.00039 -0.00013 0.00085
Cs2 0.00032 0.00038 0.00183
Cs3 0.00004 0.00004 0.00058
Cs4 0.00002 -0.00047 0.00268
Au1 0.00040 0.00063 -0.00160
Au2 -0.00086 -0.00102 -0.00020
Au3 0.00204 -0.00030 -0.00089
Au4 -0.00157 -0.00096 0.00036

Rb4 moved by 0.00199 0.00056 -0.01486
H1 -0.00130 0.00044 -0.00095
H2 -0.00086 -0.00032 0.00043
H3 0.00049 0.00030 0.00035
H4 0.00091 0.00031 -0.00058
H5 0.00020 0.00008 0.00106
H6 -0.00066 -0.00070 -0.00050
H7 0.00013 0.00117 -0.00018
H8 0.00039 0.00227 -0.00294
H9 -0.00095 0.00105 -0.00026
H10 0.00034 -0.00040 -0.00163
H11 0.00035 -0.00034 -0.00128
H12 0.00012 0.00164 -0.00260
H13 0.00082 -0.00264 -0.00510
H14 0.00059 -0.00041 -0.00022
H15 -0.00126 -0.00044 0.00046
H16 0.00041 0.00029 0.00022
H17 0.00532 0.00052 -0.00493
H18 0.00092 -0.00107 -0.00279
H19 -0.00030 -0.00024 0.00031
H20 -0.00024 0.00005 0.00001
H21 0.00026 -0.00033 -0.00045
H22 -0.00001 0.00011 -0.00011
H23 0.00008 0.00020 -0.00043
H24 -0.00091 0.00056 0.00019
H25 0.00017 0.00063 0.00133
H26 -0.00003 0.00009 0.00072
H27 -0.00088 0.00013 0.00067
H28 0.00006 -0.00016 0.00108
H29 0.00000 -0.00072 0.00121
H30 0.00178 0.00000 0.00127
H31 -0.00040 -0.00041 0.00145
H32 0.00020 -0.00029 0.00049
H33 -0.00084 0.00024 0.00048
H34 -0.00032 0.00017 0.00117
H35 -0.00083 -0.00006 0.00044
H36 0.00102 0.00003 0.00093
Zn1 0.00120 -0.00426 -0.00188
Zn2 -0.00084 0.00191 -0.00086
Zn3 0.00066 0.00157 -0.00315
Zn4 -0.00491 0.00422 -0.00245
Zn5 -0.00379 -0.00225 -0.00219
Zn6 0.00076 -0.00017 0.00013
Zn7 0.00067 -0.00035 -0.00023
Zn8 0.00007 0.00029 -0.00106
Zn9 0.00067 -0.00028 -0.00136
Zn10 -0.00149 0.00029 -0.00140
Zn11 -0.00053 0.00019 -0.00005
Zn12 0.00051 -0.00068 -0.00112
Rb1 0.00115 -0.00049 -0.00087
Rb2 0.00090 0.00068 0.00297
Rb3 -0.00017 0.00070 -0.00351
Rb4 -0.00156 -0.00454 0.03558
Cs1 0.00053 -0.00008 -0.00065
Cs2 -0.00007 0.00035 -0.00226
Cs3 -0.00060 0.00003 -0.00144
Cs4 -0.00034 -0.00042 -0.00146
Au1 0.00226 0.00135 -0.00240
Au2 -0.00048 -0.00048 0.00090
Au3 0.00134 0.00130 -0.00108
Au4 -0.00069 -0.00064 0.00052

Cs1 moved by 0.01500 -0.00003 0.00000
H1 -0.00018 -0.00009 0.00000
H2 -0.00049 -0.00070 0.00026
H3 0.00017 -0.00014 -0.00006
H4 0.00044 0.00091 -0.00024
H5 0.00006 0.00021 0.00048
H6 0.00010 0.00003 0.00002
H7 -0.00010 0.00029 0.00054
H8 0.00029 0.00023 0.00007
H9 -0.00065 0.00053 -0.00031
H10 0.00018 -0.00023 -0.00042
H11 0.00029 -0.00035 0.00004
H12 0.00025 -0.00018 0.00020
H13 -0.00015 -0.00029 0.00025
H14 0.00083 -0.00023 0.00145
H15 -0.00038 0.00055 -0.00125
H16 -0.00020 0.00064 0.00014
H17 -0.00038 0.00018 0.00022
H18 0.00071 -0.00021 0.00003
H19 -0.00033 -0.00028 0.00018
H20 -0.00012 0.00009 -0.00009
H21 0.00034 -0.00039 -0.00041
H22 -0.00028 0.00027 0.00075
H23 0.00006 0.00018 -0.00034
H24 -0.00105 0.00071 0.00023
H25 0.00028 0.00065 0.00038
H26 0.00010 0.00020 -0.00016
H27 -0.00096 0.00029 0.00002
H28 0.00005 -0.00064 -0.00008
H29 -0.00049 -0.00092 0.00024
H30 0.00329 0.00242 -0.00184
H31 -0.00033 -0.00017 0.00061
H32 0.00035 -0.00029 -0.00016
H33 -0.00096 0.00000 -0.00029
H34 -0.00018 0.00047 0.00160
H35 -0.00045 -0.00008 -0.00024
H36 0.00338 -0.00339 -0.00144
Zn1 0.00084 -0.00124 -0.00011
Zn2 0.00213 0.00062 0.00213
Zn3 0.00423 0.00292 -0.00346
Zn4 -0.00053 0.00051 -0.00015
Zn5 -0.00006 -0.00037 0.00124
Zn6 -0.00009 -0.00076 0.00034
Zn7 0.00098 -0.00072 0.00057
Zn8 -0.00015 0.00030 -0.00029
Zn9 0.00044 0.00012 -0.00038
Zn10 0.00178 0.00249 -0.00168
Zn11 0.00435 -0.00185 -0.00004
Zn12 0.00018 -0.00002 -0.00023
Rb1 0.00102 -0.00026 -0.00015
Rb2 0.00010 -0.00016 -0.00055
Rb3 -0.00071 0.00034 -0.00028
Rb4 -0.00022 -0.00008 -0.00014
Cs1 -0.03118 -0.00085 0.00658
Cs2 0.00081 0.00037 -0.00020
Cs3 -0.00160 -0.00003 -0.00010
Cs4 -0.00017 -0.00067 0.00032
Au1 0.00134 0.00099 -0.00201
Au2 -0.00068 -0.00074 0.00035
Au3 0.00025 0.00037 -0.00092
Au4 0.01342 -0.00157 -0.00118

Cs1 moved by -0.01500 0.00003 0.00000
H1 -0.00019 0.00000 -0.00007
H2 -0.00052 -0.00072 0.00025
H3 0.00022 -0.00014 -0.00004
H4 0.00046 0.00093 -0.00022
H5 0.00004 0.00018 0.00052
H6 0.00002 0.00000 -0.00004
H7 -0.00003 0.00065 0.00007
H8 -0.00009 0.00004 0.00011
H9 0.00000 0.00004 -0.00007
H10 0.00015 -0.00025 -0.00046
H11 0.00028 -0.00033 -0.00001
H12 0.00025 -0.00019 0.00018
H13 -0.00034 -0.00015 0.00056
H14 -0.00049 -0.00005 -0.00140
H15 -0.00147 -0.00049 0.00086
H16 -0.00020 0.00065 0.00007
H17 -0.00038 0.00018 0.00023
H18 0.00071 -0.00021 0.00002
H19 -0.00032 -0.00027 0.00018
H20 -0.00036 0.00009 0.00029
H21 0.00005 -0.00012 -0.00063
H22 0.00014 -0.00028 -0.00114
H23 0.00004 0.00019 -0.00035
H24 -0.00087 0.00036 0.00038
H25 0.00022 0.00065 0.00026
H26 0.00007 0.00024 -0.00023
H27 -0.00093 0.00030 0.00002
H28 0.00026 -0.00002 -0.00019
H29 0.00072 0.00021 0.00013
H30 -0.00017 -0.00233 0.00297
H31 -0.00032 -0.00016 0.00052
H32 0.00038 -0.00028 -0.00015
H33 -0.00094 0.00001 -0.00028
H34 -0.00047 0.00015 -0.00059
H35 -0.00084 -0.00003 -0.00016
H36 -0.00165 0.00313 0.00195
Zn1 -0.00050 -0.00019 0.00107
Zn2 -0.00196 0.00084 -0.00213
Zn3 -0.00313 -0.00225 0.00189
Zn4 -0.00053 0.00051 -0.00012
Zn5 -0.00006 -0.00037 0.00127
Zn6 -0.00007 -0.00076 0.00037
Zn7 0.00093 -0.00073 0.00062
Zn8 -0.00007 0.00032 -0.00024
Zn9 0.00041 0.00012 -0.00035
Zn10 -0.00406 -0.00152 0.00039
Zn11 -0.00515 0.00170 0.00135
Zn12 -0.00010 -0.00129 -0.00033
Rb1 0.00102 -0.00026 -0.00016
Rb2 0.00034 -0.00020 0.00026
Rb3 -0.00071 0.00034 -0.00029
Rb4 -0.00038 -0.00009 -0.00002
Cs1 0.03250 0.00075 -0.00651
Cs2 -0.00056 0.00036 -0.00024
Cs3 0.00104 0.00008 -0.00077
Cs4 -0.00016 -0.00022 0.00093
Au1 0.00135 0.00098 -0.00200
Au2 -0.00067 -0.00075 0.00035
Au3 0.00315 0.00061 -0.00108
Au4 -0.01604 0.00006 0.00222

Cs1 moved by -0.00084 0.01498 -0.00003
H1 -0.00018 -0.00001 -0.00011
H2 -0.00052 -0.00072 0.00026
H3 0.00018 -0.00008 -0.00002
H4 0.00046 0.00093 -0.00023
H5 0.00006 0.00020 0.00049
H6 0.00008 -0.00003 -0.00002
H7 0.00030 0.00081 0.00020
H8 0.00008 0.00038 -0.00009
H9 0.00017 0.00041 -0.00058
H10 0.00016 -0.00025 -0.00050
H11 0.00029 -0.00035 0.00004
H12 0.00026 -0.00019 0.00018
H13 -0.00016 -0.00013 0.00047
H14 0.00014 0.00063 -0.00031
H15 0.00047 0.00161 -0.00207
H16 -0.00021 0.00065 0.00012
H17 -0.00038 0.00017 0.00022
H18 0.00071 -0.00021 0.00003
H19 -0.00032 -0.00030 0.00019
H20 -0.00023 0.00024 0.00006
H21 -0.00008 0.00007 -0.00052
H22 0.00012 0.00038 0.00154
H23 0.00004 0.00021 -0.00037
H24 -0.00065 0.00025 0.00036
H25 0.00020 0.00067 0.00044
H26 0.00011 0.00024 -0.00026
H27 -0.00094 0.00029 0.00004
H28 -0.00027 -0.00095 -0.00017
H29 0.00018 -0.00083 0.00005
H30 0.00421 0.00310 -0.00219
H31 -0.00032 -0.00017 0.00054
H32 0.00036 -0.00023 -0.00014
H33 -0.00095 0.00002 -0.00029
H34 -0.00051 0.00031 0.00010
H35 -0.00091 -0.00218 -0.00037
H36 -0.00365 0.00486 0.00206
Zn1 -0.00110 -0.00070 0.00122
Zn2 -0.00057 -0.00007 -0.00032
Zn3 0.00421 0.00181 -0.00287
Zn4 -0.00054 0.00050 -0.00011
Zn5 -0.00006 -0.00037 0.00124
Zn6 -0.00007 -0.00072 0.00037
Zn7 0.00098 -0.00068 0.00052
Zn8 -0.00011 0.00022 -0.00029
Zn9 0.00041 0.00012 -0.00032
Zn10 0.00076 0.00205 -0.00179
Zn11 -0.00263 0.00107 0.00116
Zn12 0.00058 0.00069 -0.00023
Rb1 0.00102 -0.00027 -0.00016
Rb2 0.00031 -0.00051 -0.00036
Rb3 -0.00071 0.00035 -0.00028
Rb4 -0.00030 0.00002 -0.00010
Cs1 0.00123 -0.02243 0.00381
Cs2 0.00005 -0.00001 -0.00023
Cs3 -0.00029 0.00959 0.00044
Cs4 -0.00025 0.00053 0.00088
Au1 0.00134 0.00098 -0.00201
Au2 -0.00067 -0.00073 0.00035
Au3 0.00080 0.00054 -0.00105
Au4 -0.00269 -0.00175 0.00100

Cs1 moved by 0.00084 -0.01498 0.00003
H1 -0.00018 -0.00008 0.00004
H2 -0.00050 -0.00070 0.00025
H3 0.00021 -0.00020 -0.00008
H4 0.00044 0.00091 -0.00023
H5 0.00004 0.00019 0.00051
H6 0.00005 0.00006 0.00000
H7 -0.00043 0.00014 0.00041
H8 0.00011 -0.00010 0.00027
H9 -0.00079 0.00019 0.00020
H10 0.00017 -0.00023 -0.00038
H11 0.00029 -0.00033 -0.00001
H12 0.00026 -0.00019 0.00020
H13 -0.00033 -0.00030 0.00033
H14 0.00017 -0.00091 0.00032
H15 -0.00234 -0.00161 0.00176
H16 -0.00020 0.00064 0.00009
H17 -0.00038 0.00020 0.00022
H18 0.00071 -0.00020 0.00002
H19 -0.00032 -0.00025 0.00016
H20 -0.00024 -0.00006 0.00014
H21 0.00046 -0.00057 -0.00052
H22 -0.00028 -0.00039 -0.00196
H23 0.00005 0.00016 -0.00033
H24 -0.00127 0.00082 0.00024
H25 0.00029 0.00063 0.00021
H26 0.00007 0.00020 -0.00012
H27 -0.00095 0.00030 0.00000
H28 0.00058 0.00029 -0.00012
H29 0.00005 0.00010 0.00030
H30 -0.00102 -0.00301 0.00329
H31 -0.00033 -0.00016 0.00060
H32 0.00037 -0.00034 -0.00017
H33 -0.00095 0.00000 -0.00028
H34 -0.00003 0.00032 0.00095
H35 -0.00035 0.00207 -0.00001
H36 0.00551 -0.00516 -0.00159
Zn1 0.00143 -0.00078 -0.00031
Zn2 0.00074 0.00155 0.00023
Zn3 -0.00307 -0.00104 0.00124
Zn4 -0.00053 0.00052 -0.00015
Zn5 -0.00006 -0.00037 0.00127
Zn6 -0.00009 -0.00079 0.00034
Zn7 0.00094 -0.00077 0.00066
Zn8 -0.00011 0.00040 -0.00025
Zn9 0.00044 0.00011 -0.00041
Zn10 -0.00302 -0.00118 0.00057
Zn11 0.00187 -0.00111 0.00018
Zn12 -0.00058 -0.00201 -0.00033
Rb1 0.00102 -0.00026 -0.00014
Rb2 0.00012 0.00015 0.00007
Rb3 -0.00071 0.00033 -0.00029
Rb4 -0.00031 -0.00020 -0.00006
Cs1 -0.00063 0.02226 -0.00359
Cs2 0.00019 0.00074 -0.00019
Cs3 -0.00023 -0.00939 -0.00116
Cs4 -0.00006 -0.00142 0.00034
Au1 0.00135 0.00100 -0.00200
Au2 -0.00068 -0.00076 0.00035
Au3 0.00260 0.00044 -0.00095
Au4 0.00043 0.00012 -0.00013

Cs1 moved by -0.00199 -0.00056 0.01486
H1 -0.00014 -0.00028 0.00002
H2 -0.00048 -0.00069 0.00030
H3 0.00009 -0.00017 -0.00001
H4 0.00039 0.00088 -0.00028
H5 0.00002 0.00027 0.00059
H6 0.00016 0.00012 0.00004
H7 -0.00023 0.00021 0.00086
H8 -0.00037 0.00006 0.00086
H9 0.00064 -0.00055 -0.00003
H10 0.00023 -0.00024 -0.00103
H11 0.00035 -0.00025 -0.00054
H12 0.00015 -0.00013 -0.00009
H13 0.00015 -0.00053 0.00178
H14 0.00120 -0.00070 0.00300
H15 -0.00199 -0.00164 0.00343
H16 -0.00035 0.00078 -0.00060
H17 -0.00032 0.00019 -0.00010
H18 0.00065 -0.00024 -0.00024
H19 -0.00040 -0.00032 0.00030
H20 -0.00017 0.00054 0.00153
H21 0.00081 -0.00057 -0.00104
H22 0.00047 0.00124 0.00217
H23 0.00009 0.00018 -0.00048
H24 -0.00159 0.00104 0.00063
H25 0.00042 0.00081 -0.00046
H26 0.00022 0.00020 -0.00087
H27 -0.00101 0.00039 -0.00023
H28 -0.00004 -0.00036 0.00089
H29 -0.00052 -0.00079 0.00128
H30 -0.00053 -0.00285 0.00403
H31 -0.00042 -0.00004 0.00001
H32 0.00042 -0.00028 -0.00059
H33 -0.00099 -0.00005 -0.00054
H34 0.00053 -0.00007 0.00251
H35 -0.00115 -0.00030 0.00046
H36 -0.00030 0.00193 0.00269
Zn1 -0.00257 0.00036 0.00051
Zn2 0.00391 0.00080 0.00131
Zn3 -0.00404 -0.00256 0.00010
Zn4 -0.00043 0.00028 0.00031
Zn5 0.00000 -0.00025 0.00170
Zn6 -0.00026 -0.00077 0.00081
Zn7 0.00097 -0.00105 0.00114
Zn8 -0.00038 0.00029 0.00029
Zn9 0.00042 0.00029 0.00012
Zn10 -0.00395 -0.00080 -0.00162
Zn11 -0.00162 0.00022 -0.00152
Zn12 0.00136 -0.00041 -0.00132
Rb1 0.00104 -0.00026 0.00028
Rb2 -0.00035 -0.00043 0.00268
Rb3 -0.00069 0.00035 0.00008
Rb4 -0.00023 -0.00010 0.00068
Cs1 0.01119 0.00494 -0.02337
Cs2 0.00040 0.00039 0.00096
Cs3 0.00014 0.00038 -0.00192
Cs4 -0.00090 -0.00011 0.00134
Au1 0.00145 0.00086 -0.00214
Au2 -0.00044 -0.00082 0.00023
Au3 0.00242 0.00079 -0.00038
Au4 -0.00342 -0.00018 -0.00050

Cs1 moved by 0.00199 0.00056 -0.01486
H1 -0.00022 0.00018 -0.00008
H2 -0.00053 -0.00073 0.00021
H3 0.00030 -0.00012 -0.00009
H4 0.00051 0.00096 -0.00018
H5 0.00008 0.00012 0.00041
H6 -0.00003 -0.00009 -0.00007
H7 0.00010 0.00073 -0.00023
H8 0.00056 0.00021 -0.00067
H9 -0.00128 0.00114 -0.00030
H10 0.00010 -0.00024 0.00015
H11 0.00022 -0.00043 0.00057
H12 0.00036 -0.00024 0.00047
H13 -0.00064 0.00010 -0.00097
H14 -0.00078 0.00039 -0.00280
H15 0.00008 0.00157 -0.00367
H16 -0.00005 0.00051 0.00081
H17 -0.00045 0.00018 0.00055
H18 0.00078 -0.00017 0.00028
H19 -0.00024 -0.00022 0.00006
H20 -0.00035 -0.00043 -0.00141
H21 -0.00043 0.00007 0.00001
H22 -0.00063 -0.00129 -0.00270
H23 0.00000 0.00018 -0.00021
H24 -0.00033 0.00003 -0.00004
H25 0.00007 0.00049 0.00111
H26 -0.00004 0.00024 0.00049
H27 -0.00088 0.00020 0.00026
H28 0.00034 -0.00031 -0.00118
H29 0.00074 0.00007 -0.00093
H30 0.00373 0.00299 -0.00292
H31 -0.00023 -0.00028 0.00113
H32 0.00032 -0.00029 0.00028
H33 -0.00090 0.00007 -0.00003
H34 -0.00109 0.00068 -0.00146
H35 -0.00013 0.00020 -0.00086
H36 0.00198 -0.00208 -0.00212
Zn1 0.00287 -0.00180 0.00041
Zn2 -0.00369 0.00067 -0.00135
Zn3 0.00515 0.00325 -0.00175
Zn4 -0.00064 0.00074 -0.00057
Zn5 -0.00012 -0.00049 0.00081
Zn6 0.00010 -0.00075 -0.00010
Zn7 0.00095 -0.00040 0.00004
Zn8 0.00017 0.00033 -0.00083
Zn9 0.00043 -0.00006 -0.00086
Zn10 0.00168 0.00170 0.00042
Zn11 0.00082 -0.00025 0.00288
Zn12 -0.00131 -0.00090 0.00078
Rb1 0.00099 -0.00026 -0.00059
Rb2 0.00078 0.00006 -0.00293
Rb3 -0.00072 0.00034 -0.00065
Rb4 -0.00037 -0.00007 -0.00085
Cs1 -0.01030 -0.00495 0.02338
Cs2 -0.00015 0.00034 -0.00139
Cs3 -0.00069 -0.00032 0.00104
Cs4 0.00059 -0.00079 -0.00010
Au1 0.00124 0.00112 -0.00186
Au2 -0.00091 -0.00067 0.00047
Au3 0.00097 0.00019 -0.00162
Au4 0.00115 -0.00143 0.00136

Cs2 moved by 0.01500 -0.00003 0.00000
H1 -0.00018 -0.00006 -0.00004
H2 -0.00050 -0.00070 0.00027
H3 0.00019 -0.00014 -0.00004
H4 0.00044 0.00091 -0.00024
H5 0.00004 0.00020 0.00052
H6 0.00006 0.00002 -0.00002
H7 -0.00008 0.00046 0.00016
H8 0.00010 0.00017 0.00000
H9 -0.00036 0.00030 -0.00027
H10 0.00014 -0.00025 -0.00056
H11 0.00030 -0.00033 -0.00014
H12 0.00017 -0.00018 0.00015
H13 -0.00034 -0.00014 0.00013
H14 0.00016 -0.00013 -0.00005
H15 -0.00091 0.00004 -0.00023
H16 -0.00017 0.00088 -0.00033
H17 -0.00034 0.00019 0.00019
H18 0.00064 -0.00023 0.00006
H19 0.00054 -0.00089 -0.00030
H20 0.00189 -0.00037 0.00059
H21 0.00123 0.00096 0.00008
H22 0.00075 -0.00048 0.00041
H23 -0.00025 0.00039 -0.00009
H24 0.00153 0.00189 0.00082
H25 0.00218 -0.00079 0.00119
H26 0.00062 0.00055 -0.00017
H27 0.00023 0.00037 -0.00043
H28 0.00098 -0.00019 -0.00046
H29 0.00059 -0.00072 0.00013
H30 0.00152 0.00065 0.00158
H31 -0.00020 -0.00006 0.00046
H32 0.00630 0.00020 -0.00478
H33 0.00026 0.00013 -0.00029
H34 -0.00028 0.00030 0.00059
H35 -0.00069 0.00000 -0.00032
H36 0.00095 -0.00035 0.00082
Zn1 0.00022 -0.00078 0.00049
Zn2 0.00001 0.00072 0.00000
Zn3 0.00066 0.00040 -0.00074
Zn4 -0.00035 0.00038 -0.00009
Zn5 0.00014 -0.00027 0.00140
Zn6 -0.00020 -0.00074 0.00044
Zn7 0.00189 -0.00360 0.00398
Zn8 0.00646 0.00014 0.00120
Zn9 0.00024 0.00102 0.00214
Zn10 -0.00250 -0.00067 -0.00165
Zn11 -0.00119 0.00021 0.00093
Zn12 0.00015 -0.00096 -0.00004
Rb1 0.00090 -0.00015 -0.00082
Rb2 0.00022 -0.00018 0.00009
Rb3 -0.00083 0.00022 -0.00088
Rb4 -0.00027 -0.00008 0.00012
Cs1 0.00115 -0.00014 0.00048
Cs2 -0.02735 0.00101 -0.00341
Cs3 -0.00021 0.00004 -0.00042
Cs4 0.00163 0.00123 -0.00002
Au1 0.00159 0.00092 -0.00208
Au2 -0.00119 -0.00098 0.00017
Au3 0.00209 0.00056 -0.00106
Au4 -0.00078 -0.00091 0.00040

Cs2 moved by -0.01500 0.00003 0.00000
H1 -0.00018 -0.00003 -0.00002
H2 -0.00051 -0.00072 0.00024
H3 0.00020 -0.00014 -0.00006
H4 0.00046 0.00093 -0.00023
H5 0.00005 0.00019 0.00048
H6 0.00007 0.00001 -0.00001
H7 -0.00005 0.00048 0.00046
H8 0.00010 0.00011 0.00018
H9 -0.00026 0.00027 -0.00011
H10 0.00019 -0.00023 -0.00032
H11 0.00027 -0.00036 0.00017
H12 0.00034 -0.00019 0.00023
H13 -0.00015 -0.00030 0.00067
H14 0.00015 -0.00015 0.00007
H15 -0.00091 0.00002 -0.00015
H16 -0.00023 0.00041 0.00054
H17 -0.00043 0.00018 0.00025
H18 0.00078 -0.00019 -0.00001
H19 -0.00117 0.00032 0.00066
H20 -0.00228 0.00051 -0.00033
H21 -0.00077 -0.00142 -0.00112
H22 -0.00081 0.00044 -0.00079
H23 0.00035 -0.00002 -0.00061
H24 -0.00337 -0.00072 -0.00016
H25 -0.00186 0.00216 -0.00063
H26 -0.00056 -0.00012 -0.00027
H27 -0.00211 0.00020 0.00049
H28 -0.00067 -0.00048 0.00017
H29 -0.00038 0.00001 0.00021
H30 0.00156 -0.00062 -0.00040
H31 -0.00045 -0.00026 0.00067
H32 -0.00533 -0.00074 0.00423
H33 -0.00215 -0.00011 -0.00025
H34 -0.00027 0.00031 0.00044
H35 -0.00058 -0.00011 -0.00007
H36 0.00068 0.00022 -0.00027
Zn1 0.00011 -0.00069 0.00041
Zn2 0.00018 0.00076 -0.00008
Zn3 0.00051 0.00036 -0.00093
Zn4 -0.00072 0.00064 -0.00017
Zn5 -0.00026 -0.00047 0.00111
Zn6 0.00004 -0.00078 0.00027
Zn7 0.00003 0.00219 -0.00285
Zn8 -0.00677 0.00050 -0.00187
Zn9 0.00061 -0.00079 -0.00290
Zn10 0.00025 0.00153 0.00043
Zn11 0.00041 -0.00023 0.00042
Zn12 -0.00012 -0.00035 -0.00051
Rb1 0.00113 -0.00038 0.00051
Rb2 0.00021 -0.00017 -0.00038
Rb3 -0.00059 0.00047 0.00031
Rb4 -0.00033 -0.00009 -0.00028
Cs1 -0.00023 -0.00008 -0.00026
Cs2 0.02736 -0.00043 0.00346
Cs3 -0.00034 0.00003 -0.00042
Cs4 -0.00194 -0.00214 0.00126
Au1 0.00110 0.00106 -0.00193
Au2 -0.00016 -0.00051 0.00053
Au3 0.00130 0.00043 -0.00094
Au4 -0.00149 -0.00069 0.00048

Cs2 moved by -0.00084 0.01498 -0.00003
H1 -0.00019 -0.00005 -0.00003
H2 -0.00051 -0.00070 0.00026
H3 0.00019 -0.00015 -0.00005
H4 0.00045 0.00092 -0.00023
H5 0.00005 0.00020 0.00050
H6 0.00006 0.00002 -0.00001
H7 -0.00002 0.00055 0.00030
H8 0.00011 0.00017 -0.00002
H9 -0.00033 0.00027 -0.00018
H10 0.00014 -0.00026 -0.00044
H11 0.00028 -0.00030 0.00003
H12 0.00028 -0.00021 0.00022
H13 -0.00015 -0.00023 0.00056
H14 0.00016 -0.00014 -0.00001
H15 -0.00086 0.00008 -0.00014
H16 -0.00023 0.00055 0.00043
H17 -0.00041 0.00015 0.00021
H18 0.00063 -0.00021 -0.00007
H19 -0.00101 -0.00020 0.00062
H20 -0.00034 -0.00008 0.00025
H21 0.00194 0.00115 0.00009
H22 -0.00103 0.00061 -0.00079
H23 0.00015 0.00087 -0.00060
H24 -0.00023 0.00112 0.00071
H25 -0.00060 0.00263 0.00000
H26 0.00005 0.00153 -0.00008
H27 -0.00156 0.00288 -0.00171
H28 -0.00006 -0.00108 -0.00080
H29 -0.00045 0.00137 -0.00174
H30 0.00206 -0.00053 -0.00044
H31 -0.00021 -0.00032 0.00049
H32 0.00087 0.00078 -0.00043
H33 -0.00113 0.00102 0.00049
H34 -0.00032 0.00047 0.00185
H35 -0.00074 -0.00075 -0.00009
H36 0.00065 -0.00022 0.00114
Zn1 0.00011 -0.00067 0.00054
Zn2 0.00006 0.00083 -0.00006
Zn3 0.00062 0.00027 -0.00096
Zn4 -0.00054 0.00072 -0.00022
Zn5 -0.00015 -0.00034 0.00131
Zn6 -0.00007 -0.00073 0.00034
Zn7 -0.00292 0.00258 -0.00422
Zn8 -0.00067 -0.00183 -0.00102
Zn9 0.00206 0.00064 0.00180
Zn10 -0.00160 0.00216 0.00372
Zn11 -0.00038 0.00005 -0.00123
Zn12 0.00039 0.00181 0.00020
Rb1 0.00108 -0.00069 -0.00046
Rb2 0.00022 -0.00017 -0.00017
Rb3 -0.00081 0.00103 0.00019
Rb4 -0.00030 -0.00008 -0.00008
Cs1 0.00043 -0.00048 0.00009
Cs2 0.00240 -0.02195 0.00241
Cs3 -0.00028 0.00015 -0.00041
Cs4 0.00132 0.00451 -0.00021
Au1 0.00131 0.00099 -0.00215
Au2 -0.00028 -0.00036 0.00037
Au3 0.00143 0.00024 -0.00102
Au4 -0.00112 -0.00055 0.00099

Cs2 moved by 0.00084 -0.01498 0.00003
H1 -0.00018 -0.00004 -0.00003
H2 -0.00050 -0.00072 0.00025
H3 0.00019 -0.00014 -0.00005
H4 0.00045 0.00092 -0.00023
H5 0.00004 0.00019 0.00050
H6 0.00007 0.00001 -0.00001
H7 -0.00012 0.00039 0.00032
H8 0.00009 0.00011 0.00020
H9 -0.00029 0.00030 -0.00020
H10 0.00019 -0.00021 -0.00044
H11 0.00029 -0.00039 0.00000
H12 0.00023 -0.00016 0.00016
H13 -0.00035 -0.00021 0.00025
H14 0.00015 -0.00014 0.00002
H15 -0.00096 -0.00002 -0.00024
H16 -0.00017 0.00074 -0.00022
H17 -0.00036 0.00021 0.00023
H18 0.00079 -0.00020 0.00011
H19 0.00039 -0.00038 -0.00027
H20 -0.00014 0.00026 -0.00005
H21 -0.00149 -0.00163 -0.00111
H22 0.00090 -0.00063 0.00040
H23 -0.00003 -0.00052 -0.00011
H24 -0.00168 -0.00003 -0.00009
H25 0.00105 -0.00130 0.00062
H26 0.00011 -0.00109 -0.00031
H27 -0.00037 -0.00216 0.00161
H28 0.00037 0.00050 0.00055
H29 0.00069 -0.00218 0.00221
H30 0.00103 0.00057 0.00162
H31 -0.00044 -0.00001 0.00065
H32 -0.00018 -0.00135 0.00016
H33 -0.00078 -0.00101 -0.00111
H34 -0.00023 0.00013 -0.00083
H35 -0.00054 0.00064 -0.00031
H36 0.00100 0.00008 -0.00059
Zn1 0.00022 -0.00079 0.00036
Zn2 0.00012 0.00065 -0.00002
Zn3 0.00055 0.00048 -0.00071
Zn4 -0.00052 0.00030 -0.00005
Zn5 0.00003 -0.00039 0.00119
Zn6 -0.00009 -0.00078 0.00037
Zn7 0.00478 -0.00399 0.00531
Zn8 0.00046 0.00244 0.00050
Zn9 -0.00121 -0.00039 -0.00254
Zn10 -0.00070 -0.00127 -0.00483
Zn11 -0.00040 -0.00008 0.00260
Zn12 -0.00036 -0.00312 -0.00074
Rb1 0.00096 0.00016 0.00016
Rb2 0.00021 -0.00018 -0.00011
Rb3 -0.00060 -0.00035 -0.00078
Rb4 -0.00030 -0.00010 -0.00008
Cs1 0.00049 0.00027 0.00011
Cs2 -0.00203 0.02256 -0.00281
Cs3 -0.00027 -0.00008 -0.00043
Cs4 -0.00171 -0.00545 0.00147
Au1 0.00137 0.00099 -0.00187
Au2 -0.00107 -0.00113 0.00032
Au3 0.00196 0.00076 -0.00098
Au4 -0.00114 -0.00106 -0.00011

Cs2 moved by -0.00199 -0.00056 0.01486
H1 -0.00019 -0.00015 -0.00018
H2 -0.00059 -0.00075 0.00039
H3 0.00014 -0.00012 0.00004
H4 0.00049 0.00091 -0.00042
H5 0.00001 0.00020 0.00064
H6 0.00001 0.00008 -0.00006
H7 0.00003 0.00035 -0.00100
H8 0.00024 0.00050 -0.00100
H9 -0.00049 0.00033 -0.00087
H10 0.00023 -0.00023 -0.00148
H11 0.00044 -0.00023 -0.00098
H12 0.00020 -0.00003 -0.00051
H13 -0.00019 -0.00002 -0.00018
H14 0.00036 -0.00013 -0.00071
H15 -0.00108 -0.00009 -0.00087
H16 -0.00018 0.00095 -0.00094
H17 -0.00022 0.00018 -0.00049
H18 0.00062 -0.00042 -0.00073
H19 -0.00075 0.00049 0.00054
H20 -0.00050 0.00021 -0.00042
H21 0.00091 0.00040 0.00011
H22 0.00098 -0.00039 0.00058
H23 0.00025 -0.00022 -0.00042
H24 -0.00117 0.00022 -0.00021
H25 0.00043 0.00072 0.00163
H26 0.00020 0.00014 0.00089
H27 -0.00073 -0.00132 0.00258
H28 -0.00014 -0.00096 0.00038
H29 0.00023 -0.00181 0.00266
H30 0.00251 -0.00139 0.00012
H31 -0.00085 0.00017 0.00047
H32 -0.00572 -0.00078 0.00579
H33 -0.00119 0.00065 0.00213
H34 0.00007 0.00245 0.00666
H35 -0.00111 0.00013 -0.00007
H36 0.00118 0.00066 -0.00072
Zn1 0.00046 -0.00071 0.00135
Zn2 -0.00038 0.00085 0.00090
Zn3 0.00067 0.00021 0.00003
Zn4 -0.00023 0.00002 0.00077
Zn5 -0.00029 0.00006 0.00235
Zn6 -0.00030 -0.00071 0.00123
Zn7 0.00503 -0.00413 0.00334
Zn8 -0.00134 -0.00037 0.00068
Zn9 0.00370 0.00176 0.00313
Zn10 -0.00170 0.00532 0.00379
Zn11 -0.00002 -0.00109 0.00335
Zn12 0.00084 -0.00155 0.00074
Rb1 0.00058 -0.00059 0.00295
Rb2 0.00035 -0.00018 0.00193
Rb3 -0.00084 0.00057 0.00059
Rb4 -0.00016 -0.00006 0.00196
Cs1 0.00039 -0.00011 0.00123
Cs2 0.00023 0.00337 -0.03813
Cs3 -0.00035 0.00001 0.00052
Cs4 -0.00099 -0.00160 -0.00343
Au1 0.00120 0.00073 -0.00264
Au2 -0.00153 -0.00113 0.00068
Au3 0.00128 0.00036 -0.00105
Au4 -0.00103 -0.00171 0.00036

Cs2 moved by 0.00199 0.00056 -0.01486
H1 -0.00017 0.00006 0.00011
H2 -0.00043 -0.00067 0.00012
H3 0.00025 -0.00016 -0.00013
H4 0.00041 0.00093 -0.00004
H5 0.00008 0.00019 0.00036
H6 0.00012 -0.00005 0.00004
H7 -0.00016 0.00059 0.00161
H8 -0.00004 -0.00022 0.00118
H9 -0.00013 0.00025 0.00049
H10 0.00010 -0.00025 0.00059
H11 0.00013 -0.00046 0.00100
H12 0.00030 -0.00034 0.00088
H13 -0.00030 -0.00041 0.00100
H14 -0.00005 -0.00015 0.00072
H15 -0.00073 0.00015 0.00048
H16 -0.00023 0.00033 0.00115
H17 -0.00054 0.00019 0.00094
H18 0.00080 0.00001 0.00077
H19 0.00011 -0.00104 -0.00017
H20 0.00002 -0.00002 0.00061
H21 -0.00053 -0.00091 -0.00115
H22 -0.00113 0.00037 -0.00098
H23 -0.00015 0.00059 -0.00028
H24 -0.00076 0.00085 0.00081
H25 0.00007 0.00058 -0.00098
H26 -0.00002 0.00029 -0.00129
H27 -0.00118 0.00204 -0.00264
H28 0.00044 0.00029 -0.00064
H29 0.00000 0.00100 -0.00220
H30 0.00060 0.00140 0.00106
H31 0.00020 -0.00050 0.00066
H32 0.00674 0.00022 -0.00629
H33 -0.00075 -0.00074 -0.00290
H34 -0.00061 -0.00174 -0.00522
H35 -0.00018 -0.00023 -0.00032
H36 0.00047 -0.00078 0.00126
Zn1 -0.00013 -0.00075 -0.00044
Zn2 0.00057 0.00064 -0.00098
Zn3 0.00050 0.00055 -0.00169
Zn4 -0.00083 0.00100 -0.00103
Zn5 0.00017 -0.00080 0.00016
Zn6 0.00014 -0.00081 -0.00051
Zn7 -0.00316 0.00275 -0.00218
Zn8 0.00112 0.00100 -0.00122
Zn9 -0.00290 -0.00157 -0.00395
Zn10 -0.00060 -0.00432 -0.00489
Zn11 -0.00075 0.00102 -0.00194
Zn12 -0.00079 0.00024 -0.00128
Rb1 0.00146 0.00006 -0.00330
Rb2 0.00008 -0.00018 -0.00221
Rb3 -0.00058 0.00011 -0.00117
Rb4 -0.00044 -0.00012 -0.00212
Cs1 0.00053 -0.00011 -0.00102
Cs2 -0.00018 -0.00277 0.03773
Cs3 -0.00020 0.00006 -0.00136
Cs4 0.00068 0.00072 0.00463
Au1 0.00148 0.00124 -0.00137
Au2 0.00021 -0.00036 0.00000
Au3 0.00210 0.00063 -0.00094
Au4 -0.00123 0.00010 0.00049

Cs3 moved by 0.01500 -0.00003 0.00000
H1 -0.00052 0.00023 0.00090
H2 -0.00049 -0.00071 0.00026
H3 0.00012 0.00004 -0.00011
H4 0.00044 0.00092 -0.00024
H5 0.00013 0.00015 0.00028
H6 0.00020 -0.00010 0.00007
H7 -0.00020 0.00016 0.00039
H8 -0.00050 -0.00047 0.00017
H9 0.00132 0.00283 -0.00240
H10 0.00016 -0.00027 -0.00031
H11 0.00029 -0.00035 0.00007
H12 0.00022 -0.00018 0.00017
H13 -0.00064 -0.00001 0.00090
H14 0.00034 -0.00015 -0.00002
H15 0.00152 -0.00312 -0.00185
H16 -0.00021 0.00064 0.00013
H17 -0.00035 0.00017 0.00020
H18 0.00069 -0.00022 0.00000
H19 -0.00032 -0.00028 0.00017
H20 -0.00023 0.00012 0.00007
H21 0.00023 -0.00023 -0.00049
H22 -0.00007 -0.00005 -0.00017
H23 0.00006 0.00019 -0.00035
H24 -0.00098 0.00054 0.00029
H25 0.00026 0.00066 0.00033
H26 0.00009 0.00021 -0.00018
H27 -0.00094 0.00029 0.00002
H28 0.00013 -0.00049 0.00005
H29 0.00037 -0.00026 0.00009
H30 0.00120 0.00031 0.00066
H31 -0.00032 -0.00017 0.00062
H32 0.00036 -0.00029 -0.00016
H33 -0.00095 0.00001 -0.00028
H34 -0.00019 0.00027 0.00044
H35 0.00037 -0.00020 0.00173
H36 0.00132 0.00035 -0.00061
Zn1 0.00306 0.00147 -0.00065
Zn2 0.00025 0.00133 -0.00001
Zn3 0.00547 -0.00143 -0.00156
Zn4 -0.00046 0.00054 -0.00019
Zn5 -0.00002 -0.00038 0.00123
Zn6 -0.00016 -0.00078 0.00031
Zn7 0.00095 -0.00072 0.00059
Zn8 -0.00011 0.00031 -0.00027
Zn9 0.00042 0.00012 -0.00037
Zn10 -0.00043 -0.00006 -0.00117
Zn11 0.00346 0.00265 -0.00209
Zn12 0.00202 -0.00079 0.00205
Rb1 0.00102 -0.00026 -0.00014
Rb2 0.00023 -0.00042 -0.00043
Rb3 -0.00071 0.00034 -0.00027
Rb4 0.00037 -0.00004 0.00034
Cs1 -0.00086 -0.00021 0.00035
Cs2 0.00019 0.00036 -0.00029
Cs3 -0.03161 -0.00087 0.00495
Cs4 -0.00026 -0.00042 0.00028
Au1 0.00134 0.00099 -0.00199
Au2 -0.00069 -0.00074 0.00034
Au3 0.01609 -0.00054 -0.00239
Au4 -0.00246 -0.00096 0.00052

Cs3 moved by -0.01500 0.00003 0.00000
H1 0.00015 -0.00034 -0.00098
H2 -0.00052 -0.00071 0.00025
H3 0.00028 -0.00032 0.00001
H4 0.00046 0.00092 -0.00023
H5 -0.00002 0.00023 0.00071
H6 -0.00008 0.00013 -0.00009
H7 0.00005 0.00077 0.00021
H8 0.00068 0.00074 0.00000
H9 -0.00197 -0.00232 0.00206
H10 0.00017 -0.00021 -0.00056
H11 0.00028 -0.00034 -0.00004
H12 0.00029 -0.00019 0.00021
H13 0.00022 -0.00042 -0.00006
H14 -0.00002 -0.00012 0.00004
H15 -0.00341 0.00330 0.00151
H16 -0.00019 0.00065 0.00008
H17 -0.00041 0.00019 0.00025
H18 0.00073 -0.00020 0.00004
H19 -0.00032 -0.00027 0.00018
H20 -0.00025 0.00007 0.00013
H21 0.00015 -0.00027 -0.00054
H22 -0.00008 0.00003 -0.00023
H23 0.00004 0.00018 -0.00035
H24 -0.00094 0.00054 0.00031
H25 0.00024 0.00064 0.00032
H26 0.00008 0.00023 -0.00020
H27 -0.00095 0.00030 0.00001
H28 0.00016 -0.00018 -0.00033
H29 -0.00016 -0.00046 0.00026
H30 0.00191 -0.00028 0.00053
H31 -0.00033 -0.00015 0.00052
H32 0.00037 -0.00029 -0.00015
H33 -0.00095 0.00001 -0.00028
H34 -0.00035 0.00036 0.00060
H35 -0.00168 0.00009 -0.00217
H36 0.00036 -0.00048 0.00117
Zn1 -0.00272 -0.00304 0.00163
Zn2 -0.00010 0.00015 -0.00006
Zn3 -0.00429 0.00232 -0.00005
Zn4 -0.00060 0.00048 -0.00008
Zn5 -0.00010 -0.00036 0.00128
Zn6 0.00000 -0.00074 0.00040
Zn7 0.00096 -0.00073 0.00059
Zn8 -0.00011 0.00031 -0.00027
Zn9 0.00043 0.00011 -0.00036
Zn10 -0.00184 0.00091 -0.00009
Zn11 -0.00417 -0.00259 0.00334
Zn12 -0.00196 -0.00049 -0.00269
Rb1 0.00102 -0.00026 -0.00017
Rb2 0.00022 0.00007 0.00013
Rb3 -0.00071 0.00034 -0.00031
Rb4 -0.00098 -0.00013 -0.00049
Cs1 0.00179 0.00002 -0.00012
Cs2 0.00006 0.00037 -0.00015
Cs3 0.03067 0.00083 -0.00562
Cs4 -0.00007 -0.00047 0.00096
Au1 0.00135 0.00099 -0.00201
Au2 -0.00066 -0.00075 0.00035
Au3 -0.01236 0.00144 0.00024
Au4 0.00018 -0.00063 0.00036

Cs3 moved by -0.00084 0.01498 -0.00003
H1 -0.00007 0.00055 0.00249
H2 -0.00051 -0.00068 0.00023
H3 0.00049 -0.00049 -0.00003
H4 0.00045 0.00089 -0.00022
H5 0.00004 0.00052 0.00067
H6 -0.00018 0.00035 0.00005
H7 -0.00054 -0.00018 0.00030
H8 0.00016 -0.00032 -0.00002
H9 0.00245 0.00397 -0.00306
H10 0.00012 -0.00020 -0.00030
H11 0.00030 -0.00032 -0.00008
H12 0.00027 -0.00019 0.00023
H13 -0.00050 -0.00023 0.00006
H14 -0.00021 -0.00226 -0.00024
H15 -0.00543 0.00507 0.00178
H16 -0.00019 0.00063 0.00009
H17 -0.00040 0.00028 0.00021
H18 0.00071 -0.00020 0.00001
H19 -0.00031 -0.00026 0.00017
H20 -0.00023 0.00010 0.00010
H21 0.00020 -0.00029 -0.00053
H22 -0.00008 0.00002 -0.00026
H23 0.00004 0.00018 -0.00034
H24 -0.00098 0.00058 0.00032
H25 0.00024 0.00065 0.00029
H26 0.00009 0.00021 -0.00018
H27 -0.00094 0.00030 0.00001
H28 0.00050 0.00000 -0.00024
H29 0.00009 -0.00012 -0.00001
H30 0.00209 -0.00016 -0.00010
H31 -0.00033 -0.00016 0.00059
H32 0.00037 -0.00029 -0.00016
H33 -0.00095 0.00000 -0.00028
H34 -0.00022 0.00039 0.00065
H35 -0.00080 0.00063 -0.00068
H36 0.00209 0.00139 -0.00135
Zn1 0.00221 0.00109 -0.00070
Zn2 0.00073 0.00214 0.00003
Zn3 -0.00182 0.00147 -0.00036
Zn4 -0.00052 0.00056 -0.00022
Zn5 -0.00008 -0.00035 0.00132
Zn6 -0.00010 -0.00088 0.00033
Zn7 0.00095 -0.00074 0.00060
Zn8 -0.00011 0.00033 -0.00026
Zn9 0.00043 0.00013 -0.00037
Zn10 -0.00241 0.00046 0.00011
Zn11 0.00337 0.00134 -0.00141
Zn12 -0.00064 -0.00142 -0.00057
Rb1 0.00102 -0.00025 -0.00015
Rb2 0.00012 0.00085 0.00017
Rb3 -0.00071 0.00034 -0.00030
Rb4 -0.00036 -0.00054 -0.00012
Cs1 0.00047 0.00932 0.00074
Cs2 0.00012 0.00048 -0.00023
Cs3 0.00074 -0.02306 0.00253
Cs4 -0.00006 -0.00076 0.00042
Au1 0.00136 0.00101 -0.00201
Au2 -0.00068 -0.00075 0.00034
Au3 0.00014 -0.00035 -0.00046
Au4 -0.00202 -0.00076 0.00038

Cs3 moved by 0.00084 -0.01498 0.00003
H1 -0.00030 -0.00066 -0.00252
H2 -0.00050 -0.00074 0.00028
H3 -0.00010 0.00021 -0.00007
H4 0.00045 0.00095 -0.00025
H5 0.00005 -0.00013 0.00033
H6 0.00031 -0.00032 -0.00007
H7 0.00040 0.00112 0.00032
H8 0.00002 0.00061 0.00020
H9 -0.00320 -0.00350 0.00278
H10 0.00021 -0.00028 -0.00059
H11 0.00027 -0.00037 0.00011
H12 0.00024 -0.00019 0.00015
H13 0.00001 -0.00021 0.00074
H14 0.00050 0.00199 0.00024
H15 0.00340 -0.00484 -0.00208
H16 -0.00021 0.00065 0.00011
H17 -0.00037 0.00008 0.00023
H18 0.00071 -0.00021 0.00004
H19 -0.00033 -0.00028 0.00018
H20 -0.00024 0.00009 0.00010
H21 0.00017 -0.00022 -0.00050
H22 -0.00007 -0.00004 -0.00014
H23 0.00005 0.00019 -0.00035
H24 -0.00094 0.00049 0.00027
H25 0.00025 0.00065 0.00036
H26 0.00009 0.00023 -0.00021
H27 -0.00094 0.00029 0.00002
H28 -0.00020 -0.00068 -0.00005
H29 0.00013 -0.00060 0.00037
H30 0.00100 0.00017 0.00128
H31 -0.00032 -0.00016 0.00054
H32 0.00037 -0.00028 -0.00015
H33 -0.00094 0.00001 -0.00029
H34 -0.00032 0.00023 0.00040
H35 -0.00047 -0.00075 0.00030
H36 -0.00039 -0.00147 0.00183
Zn1 -0.00190 -0.00255 0.00163
Zn2 -0.00051 -0.00065 -0.00011
Zn3 0.00297 -0.00070 -0.00130
Zn4 -0.00054 0.00046 -0.00004
Zn5 -0.00004 -0.00039 0.00119
Zn6 -0.00006 -0.00064 0.00039
Zn7 0.00096 -0.00071 0.00059
Zn8 -0.00011 0.00029 -0.00027
Zn9 0.00042 0.00011 -0.00036
Zn10 0.00014 0.00044 -0.00132
Zn11 -0.00414 -0.00138 0.00273
Zn12 0.00070 0.00011 0.00004
Rb1 0.00102 -0.00028 -0.00016
Rb2 0.00030 -0.00121 -0.00044
Rb3 -0.00071 0.00035 -0.00028
Rb4 -0.00024 0.00036 -0.00005
Cs1 0.00041 -0.00967 -0.00065
Cs2 0.00012 0.00025 -0.00019
Cs3 -0.00094 0.02312 -0.00344
Cs4 -0.00026 -0.00013 0.00082
Au1 0.00133 0.00097 -0.00200
Au2 -0.00067 -0.00074 0.00035
Au3 0.00325 0.00137 -0.00153
Au4 -0.00026 -0.00084 0.00050

Cs3 moved by -0.00199 -0.00056 0.01486
H1 0.00017 0.00170 0.00364
H2 -0.00044 -0.00074 0.00011
H3 -0.00036 0.00039 0.00027
H4 0.00035 0.00089 -0.00009
H5 0.00031 0.00143 0.00275
H6 0.00063 -0.00029 -0.00054
H7 -0.00026 0.00037 0.00126
H8 -0.00054 -0.00029 0.00118
H9 -0.00238 -0.00286 0.00293
H10 0.00042 0.00002 -0.00121
H11 0.00046 -0.00039 -0.00067
H12 0.00017 -0.00007 -0.00005
H13 0.00062 -0.00053 0.00246
H14 -0.00044 -0.00052 0.00066
H15 -0.00198 0.00200 0.00227
H16 -0.00031 0.00076 -0.00043
H17 -0.00034 0.00019 -0.00031
H18 0.00066 -0.00028 -0.00023
H19 -0.00038 -0.00033 0.00017
H20 -0.00028 0.00015 0.00017
H21 0.00030 -0.00015 -0.00050
H22 -0.00003 -0.00018 -0.00018
H23 0.00007 0.00021 -0.00034
H24 -0.00108 0.00050 0.00036
H25 0.00029 0.00063 -0.00031
H26 0.00013 0.00032 -0.00076
H27 -0.00106 0.00035 -0.00030
H28 -0.00006 -0.00056 0.00039
H29 -0.00038 -0.00046 0.00094
H30 0.00254 -0.00099 0.00009
H31 -0.00048 -0.00002 -0.00021
H32 0.00044 -0.00028 -0.00046
H33 -0.00101 -0.00003 -0.00057
H34 -0.00002 -0.00004 0.00184
H35 0.00108 -0.00079 0.00372
H36 0.00000 -0.00141 0.00341
Zn1 -0.00266 -0.00214 -0.00038
Zn2 0.00148 0.00100 -0.00108
Zn3 -0.00071 0.00068 -0.00298
Zn4 -0.00052 0.00014 0.00043
Zn5 -0.00005 -0.00018 0.00176
Zn6 -0.00048 -0.00080 0.00093
Zn7 0.00108 -0.00096 0.00104
Zn8 -0.00026 0.00031 0.00018
Zn9 0.00048 0.00024 0.00008
Zn10 -0.00366 0.00141 -0.00081
Zn11 -0.00497 -0.00294 0.00157
Zn12 0.00373 -0.00063 0.00120
Rb1 0.00104 -0.00026 0.00022
Rb2 -0.00060 0.00021 0.00039
Rb3 -0.00069 0.00034 0.00016
Rb4 0.00044 -0.00003 0.00099
Cs1 0.00097 0.00037 -0.00134
Cs2 0.00011 0.00037 0.00074
Cs3 0.00916 0.00409 -0.02513
Cs4 -0.00057 -0.00066 0.00339
Au1 0.00159 0.00093 -0.00210
Au2 -0.00055 -0.00089 0.00018
Au3 -0.00065 0.00115 -0.00198
Au4 -0.00050 -0.00046 0.00106

Cs3 moved by 0.00199 0.00056 -0.01486
H1 -0.00054 -0.00175 -0.00352
H2 -0.00057 -0.00068 0.00040
H3 0.00075 -0.00067 -0.00036
H4 0.00055 0.00095 -0.00037
H5 -0.00017 -0.00093 -0.00164
H6 -0.00050 0.00032 0.00051
H7 0.00012 0.00057 -0.00064
H8 0.00073 0.00056 -0.00099
H9 0.00166 0.00332 -0.00327
H10 -0.00009 -0.00049 0.00033
H11 0.00011 -0.00030 0.00069
H12 0.00034 -0.00030 0.00042
H13 -0.00110 0.00010 -0.00165
H14 0.00075 0.00024 -0.00064
H15 0.00014 -0.00192 -0.00267
H16 -0.00009 0.00053 0.00064
H17 -0.00043 0.00017 0.00076
H18 0.00076 -0.00014 0.00028
H19 -0.00026 -0.00022 0.00019
H20 -0.00020 0.00003 0.00002
H21 0.00008 -0.00035 -0.00054
H22 -0.00013 0.00016 -0.00022
H23 0.00003 0.00016 -0.00036
H24 -0.00084 0.00057 0.00024
H25 0.00020 0.00067 0.00096
H26 0.00005 0.00012 0.00037
H27 -0.00083 0.00024 0.00033
H28 0.00035 -0.00011 -0.00069
H29 0.00060 -0.00025 -0.00060
H30 0.00055 0.00102 0.00107
H31 -0.00017 -0.00031 0.00135
H32 0.00029 -0.00029 0.00015
H33 -0.00088 0.00005 0.00000
H34 -0.00053 0.00066 -0.00079
H35 -0.00250 0.00072 -0.00433
H36 0.00174 0.00140 -0.00300
Zn1 0.00299 0.00065 0.00129
Zn2 -0.00130 0.00048 0.00100
Zn3 0.00189 0.00008 0.00130
Zn4 -0.00054 0.00087 -0.00069
Zn5 -0.00007 -0.00056 0.00075
Zn6 0.00032 -0.00071 -0.00021
Zn7 0.00084 -0.00049 0.00014
Zn8 0.00004 0.00031 -0.00072
Zn9 0.00037 0.00000 -0.00082
Zn10 0.00142 -0.00055 -0.00040
Zn11 0.00425 0.00297 -0.00024
Zn12 -0.00372 -0.00066 -0.00179
Rb1 0.00100 -0.00027 -0.00053
Rb2 0.00103 -0.00056 -0.00068
Rb3 -0.00073 0.00034 -0.00073
Rb4 -0.00104 -0.00014 -0.00115
Cs1 -0.00005 -0.00057 0.00158
Cs2 0.00013 0.00036 -0.00116
Cs3 -0.00965 -0.00430 0.02441
Cs4 0.00026 -0.00023 -0.00218
Au1 0.00110 0.00105 -0.00191
Au2 -0.00080 -0.00061 0.00051
Au3 0.00404 -0.00016 -0.00001
Au4 -0.00177 -0.00114 -0.00017

Cs4 moved by 0.01500 -0.00003 0.00000
H1 -0.00019 -0.00006 -0.00003
H2 -0.00051 -0.00071 0.00027
H3 0.00019 -0.00014 -0.00004
H4 0.00045 0.00092 -0.00024
H5 0.00005 0.00020 0.00051
H6 0.00005 0.00002 -0.00001
H7 -0.00008 0.00048 0.00021
H8 0.00013 0.00014 -0.00002
H9 -0.00038 0.00030 -0.00022
H10 0.00014 -0.00025 -0.00053
H11 0.00028 -0.00034 -0.00004
H12 0.00020 -0.00016 0.00012
H13 -0.00012 0.00000 -0.00001
H14 0.00021 -0.00013 0.00001
H15 -0.00096 -0.00001 -0.00016
H16 -0.00035 0.00070 -0.00012
H17 -0.00037 0.00019 0.00019
H18 0.00070 -0.00020 0.00000
H19 0.00050 -0.00048 0.00092
H20 0.00011 -0.00031 0.00011
H21 0.00180 0.00124 -0.00097
H22 0.00157 -0.00186 -0.00088
H23 0.00155 -0.00032 0.00010
H24 -0.00058 0.00167 0.00025
H25 0.00103 0.00091 0.00004
H26 0.00054 -0.00001 -0.00042
H27 -0.00108 0.00081 0.00090
H28 0.00086 -0.00147 0.00029
H29 -0.00031 -0.00024 -0.00037
H30 0.00272 -0.00050 0.00077
H31 -0.00068 -0.00032 0.00038
H32 0.00028 -0.00022 -0.00031
H33 -0.00083 -0.00021 0.00015
H34 -0.00016 0.00038 0.00050
H35 0.00379 0.00000 -0.00415
H36 0.00193 0.00024 0.00072
Zn1 0.00035 -0.00086 0.00049
Zn2 -0.00002 0.00074 0.00001
Zn3 0.00075 0.00049 -0.00068
Zn4 -0.00051 0.00043 -0.00008
Zn5 0.00003 -0.00033 0.00135
Zn6 -0.00013 -0.00077 0.00040
Zn7 -0.00015 -0.00185 -0.00058
Zn8 -0.00018 -0.00005 -0.00019
Zn9 -0.00019 0.00034 -0.00010
Zn10 0.00030 -0.00287 0.00307
Zn11 -0.00068 0.00096 0.00310
Zn12 0.00561 -0.00072 0.00060
Rb1 0.00110 -0.00027 -0.00017
Rb2 0.00024 -0.00018 0.00001
Rb3 -0.00030 0.00036 -0.00010
Rb4 -0.00030 -0.00009 0.00010
Cs1 0.00046 -0.00020 -0.00066
Cs2 0.00190 0.00198 -0.00076
Cs3 -0.00037 0.00013 -0.00085
Cs4 -0.02208 0.00286 -0.00010
Au1 0.00170 0.00092 -0.00225
Au2 -0.00026 -0.00065 0.00027
Au3 0.00108 0.00025 -0.00122
Au4 -0.00085 -0.00087 0.00042

Cs4 moved by -0.01500 0.00003 0.00000
H1 -0.00017 -0.00003 -0.00003
H2 -0.00050 -0.00071 0.00024
H3 0.00020 -0.00014 -0.00005
H4 0.00045 0.00092 -0.00022
H5 0.00004 0.00018 0.00049
H6 0.00007 0.00001 -0.00001
H7 -0.00005 0.00047 0.00040
H8 0.00007 0.00014 0.00020
H9 -0.00024 0.00028 -0.00016
H10 0.00019 -0.00023 -0.00036
H11 0.00029 -0.00034 0.00007
H12 0.00031 -0.00021 0.00025
H13 -0.00037 -0.00043 0.00080
H14 0.00011 -0.00015 0.00000
H15 -0.00085 0.00007 -0.00022
H16 -0.00005 0.00059 0.00033
H17 -0.00040 0.00018 0.00026
H18 0.00072 -0.00021 0.00005
H19 -0.00123 -0.00007 -0.00058
H20 -0.00062 0.00050 0.00010
H21 -0.00145 -0.00183 -0.00007
H22 -0.00175 0.00192 0.00048
H23 -0.00152 0.00073 -0.00086
H24 -0.00137 -0.00063 0.00037
H25 -0.00054 0.00038 0.00060
H26 -0.00037 0.00044 0.00005
H27 -0.00079 -0.00022 -0.00086
H28 -0.00041 0.00076 -0.00052
H29 0.00060 -0.00048 0.00075
H30 0.00036 0.00056 0.00037
H31 0.00003 0.00001 0.00079
H32 0.00044 -0.00035 0.00000
H33 -0.00105 0.00023 -0.00071
H34 -0.00038 0.00023 0.00055
H35 -0.00526 -0.00012 0.00397
H36 -0.00029 -0.00038 -0.00021
Zn1 -0.00001 -0.00060 0.00041
Zn2 0.00021 0.00074 -0.00010
Zn3 0.00042 0.00027 -0.00098
Zn4 -0.00055 0.00059 -0.00018
Zn5 -0.00015 -0.00041 0.00116
Zn6 -0.00003 -0.00075 0.00031
Zn7 0.00203 0.00042 0.00178
Zn8 -0.00003 0.00067 -0.00034
Zn9 0.00102 -0.00011 -0.00062
Zn10 -0.00258 0.00370 -0.00420
Zn11 -0.00012 -0.00099 -0.00172
Zn12 -0.00550 -0.00060 -0.00102
Rb1 0.00094 -0.00026 -0.00014
Rb2 0.00020 -0.00018 -0.00028
Rb3 -0.00111 0.00032 -0.00049
Rb4 -0.00031 -0.00009 -0.00026
Cs1 0.00046 -0.00001 0.00086
Cs2 -0.00167 -0.00123 0.00032
Cs3 -0.00018 -0.00006 0.00001
Cs4 0.02197 -0.00372 0.00086
Au1 0.00099 0.00105 -0.00175
Au2 -0.00109 -0.00084 0.00042
Au3 0.00230 0.00073 -0.00079
Au4 -0.00141 -0.00074 0.00046

Cs4 moved by -0.00084 0.01498 -0.00003
H1 -0.00017 -0.00004 -0.00004
H2 -0.00051 -0.00071 0.00025
H3 0.00019 -0.00014 -0.00005
H4 0.00045 0.00092 -0.00023
H5 0.00004 0.00019 0.00050
H6 0.00007 0.00001 -0.00001
H7 -0.00008 0.00046 0.00032
H8 0.00009 0.00019 0.00013
H9 -0.00026 0.00028 -0.00014
H10 0.00022 -0.00014 -0.00044
H11 0.00029 -0.00032 -0.00009
H12 0.00024 -0.00020 0.00020
H13 -0.00034 -0.00026 0.00069
H14 0.00013 -0.00016 0.00000
H15 -0.00100 0.00000 -0.00027
H16 -0.00007 0.00061 0.00026
H17 -0.00038 0.00019 0.00022
H18 0.00075 -0.00015 0.00007
H19 -0.00105 0.00011 -0.00033
H20 -0.00152 0.00191 0.00019
H21 0.00086 0.00048 -0.00080
H22 -0.00156 0.00137 0.00038
H23 0.00020 0.00001 -0.00007
H24 0.00055 0.00279 0.00015
H25 0.00003 0.00064 -0.00019
H26 -0.00030 0.00175 -0.00153
H27 -0.00047 -0.00010 -0.00090
H28 0.00036 0.00136 0.00020
H29 -0.00047 0.00076 -0.00018
H30 0.00034 0.00455 -0.00253
H31 -0.00052 -0.00018 0.00203
H32 0.00025 -0.00105 -0.00010
H33 -0.00106 -0.00011 0.00042
H34 -0.00018 0.00018 0.00053
H35 -0.00032 0.00134 -0.00026
H36 0.00093 0.00144 0.00217
Zn1 0.00015 -0.00056 0.00032
Zn2 0.00010 0.00077 -0.00008
Zn3 0.00051 0.00044 -0.00079
Zn4 -0.00059 0.00057 -0.00005
Zn5 -0.00007 -0.00049 0.00114
Zn6 -0.00011 -0.00068 0.00030
Zn7 0.00024 0.00066 0.00484
Zn8 0.00026 0.00295 0.00022
Zn9 0.00046 0.00013 -0.00223
Zn10 -0.00515 0.00392 -0.00571
Zn11 0.00109 0.00070 0.00313
Zn12 -0.00043 -0.00285 -0.00099
Rb1 0.00100 -0.00011 -0.00014
Rb2 0.00022 -0.00017 -0.00016
Rb3 -0.00072 0.00006 -0.00035
Rb4 -0.00030 -0.00008 -0.00012
Cs1 0.00024 0.00086 0.00050
Cs2 0.00175 0.00537 -0.00094
Cs3 -0.00024 -0.00028 -0.00063
Cs4 0.00431 -0.02953 0.00303
Au1 0.00144 0.00129 -0.00148
Au2 -0.00092 -0.00101 0.00033
Au3 0.00222 0.00088 -0.00091
Au4 -0.00118 -0.00082 0.00022

Cs4 moved by 0.00084 -0.01498 0.00003
H1 -0.00019 -0.00005 -0.00003
H2 -0.00051 -0.00071 0.00026
H3 0.00019 -0.00014 -0.00005
H4 0.00045 0.00092 -0.00023
H5 0.00005 0.00019 0.00050
H6 0.00006 0.00002 -0.00001
H7 -0.00005 0.00048 0.00029
H8 0.00011 0.00009 0.00005
H9 -0.00036 0.00029 -0.00024
H10 0.00011 -0.00034 -0.00043
H11 0.00028 -0.00036 0.00012
H12 0.00027 -0.00017 0.00018
H13 -0.00015 -0.00017 0.00011
H14 0.00018 -0.00012 0.00001
H15 -0.00082 0.00005 -0.00012
H16 -0.00034 0.00068 -0.00005
H17 -0.00039 0.00018 0.00022
H18 0.00068 -0.00026 -0.00002
H19 0.00040 -0.00066 0.00069
H20 0.00094 -0.00166 0.00005
H21 -0.00051 -0.00105 -0.00025
H22 0.00135 -0.00130 -0.00078
H23 -0.00010 0.00036 -0.00062
H24 -0.00257 -0.00180 0.00048
H25 0.00045 0.00054 0.00079
H26 0.00045 -0.00121 0.00104
H27 -0.00142 0.00068 0.00094
H28 -0.00005 -0.00206 -0.00047
H29 0.00069 -0.00147 0.00055
H30 0.00282 -0.00473 0.00391
H31 -0.00013 -0.00012 -0.00085
H32 0.00048 0.00048 -0.00021
H33 -0.00083 0.00013 -0.00099
H34 -0.00036 0.00044 0.00052
H35 -0.00092 -0.00144 -0.00017
H36 0.00073 -0.00156 -0.00155
Zn1 0.00018 -0.00090 0.00058
Zn2 0.00008 0.00071 -0.00001
Zn3 0.00066 0.00032 -0.00088
Zn4 -0.00047 0.00045 -0.00022
Zn5 -0.00005 -0.00025 0.00137
Zn6 -0.00004 -0.00084 0.00041
Zn7 0.00170 -0.00212 -0.00373
Zn8 -0.00046 -0.00233 -0.00076
Zn9 0.00038 0.00011 0.00149
Zn10 0.00293 -0.00309 0.00461
Zn11 -0.00188 -0.00074 -0.00176
Zn12 0.00047 0.00155 0.00044
Rb1 0.00103 -0.00042 -0.00017
Rb2 0.00022 -0.00019 -0.00013
Rb3 -0.00070 0.00062 -0.00022
Rb4 -0.00030 -0.00009 -0.00004
Cs1 0.00068 -0.00108 -0.00028
Cs2 -0.00143 -0.00459 0.00049
Cs3 -0.00031 0.00036 -0.00022
Cs4 -0.00462 0.02886 -0.00202
Au1 0.00124 0.00069 -0.00252
Au2 -0.00044 -0.00049 0.00037
Au3 0.00117 0.00010 -0.00109
Au4 -0.00108 -0.00078 0.00067

Cs4 moved by -0.00199 -0.00056 0.01486
H1 -0.00014 -0.00010 -0.00023
H2 -0.00055 -0.00071 0.00037
H3 0.00010 -0.00009 0.00005
H4 0.00045 0.00086 -0.00038
H5 -0.00003 0.00014 0.00067
H6 0.00004 0.00005 -0.00008
H7 0.00000 0.00047 -0.00069
H8 0.00026 0.00027 -0.00083
H9 -0.00040 0.00043 -0.00091
H10 0.00024 -0.00034 -0.00178
H11 0.00040 -0.00001 -0.00113
H12 0.00007 -0.00017 -0.00047
H13 -0.00013 0.00010 -0.00066
H14 0.00032 -0.00014 -0.00063
H15 -0.00103 -0.00018 -0.00096
H16 -0.00016 0.00080 -0.00047
H17 -0.00017 0.00020 -0.00051
H18 0.00054 -0.00031 -0.00060
H19 0.00072 -0.00064 0.00093
H20 -0.00025 -0.00039 0.00021
H21 -0.00039 -0.00127 -0.00023
H22 -0.00090 0.00153 -0.00003
H23 -0.00015 0.00034 -0.00065
H24 -0.00069 0.00093 0.00014
H25 -0.00014 0.00015 0.00111
H26 0.00005 -0.00080 0.00177
H27 -0.00019 -0.00092 -0.00052
H28 0.00011 -0.00016 0.00097
H29 -0.00023 -0.00062 0.00094
H30 0.00272 -0.00343 0.00462
H31 -0.00066 0.00206 0.00796
H32 -0.00008 -0.00017 0.00009
H33 -0.00071 0.00063 -0.00110
H34 -0.00058 0.00068 0.00044
H35 -0.00630 -0.00015 0.00563
H36 0.00114 0.00168 0.00477
Zn1 0.00049 -0.00123 0.00137
Zn2 -0.00013 0.00079 0.00074
Zn3 0.00034 0.00078 0.00022
Zn4 -0.00025 0.00055 0.00076
Zn5 0.00006 -0.00053 0.00211
Zn6 -0.00059 -0.00068 0.00139
Zn7 0.00016 0.00395 0.00497
Zn8 0.00081 -0.00046 0.00065
Zn9 0.00079 -0.00087 0.00188
Zn10 0.00293 -0.00349 0.00253
Zn11 0.00256 0.00190 0.00456
Zn12 -0.00191 -0.00128 0.00060
Rb1 0.00096 -0.00023 0.00064
Rb2 0.00031 -0.00016 0.00189
Rb3 -0.00081 0.00028 0.00088
Rb4 -0.00011 -0.00008 0.00199
Cs1 0.00017 0.00012 0.00088
Cs2 -0.00082 -0.00092 -0.00424
Cs3 -0.00060 -0.00018 0.00239
Cs4 0.00223 0.00268 -0.04118
Au1 0.00169 0.00017 -0.00214
Au2 -0.00114 -0.00089 0.00032
Au3 0.00076 0.00015 -0.00078
Au4 -0.00115 -0.00108 -0.00020

Cs4 moved by 0.00199 0.00056 -0.01486
H1 -0.00022 0.00002 0.00017
H2 -0.00046 -0.00071 0.00014
H3 0.00028 -0.00019 -0.00015
H4 0.00045 0.00097 -0.00008
H5 0.00013 0.00025 0.00033
H6 0.00009 -0.00002 0.00005
H7 -0.00014 0.00047 0.00131
H8 -0.00006 0.00000 0.00101
H9 -0.00022 0.00015 0.00053
H10 0.00009 -0.00014 0.00089
H11 0.00018 -0.00068 0.00116
H12 0.00044 -0.00020 0.00085
H13 -0.00035 -0.00053 0.00146
H14 -0.00001 -0.00014 0.00064
H15 -0.00078 0.00023 0.00058
H16 -0.00025 0.00049 0.00067
H17 -0.00059 0.00017 0.00096
H18 0.00089 -0.00010 0.00065
H19 -0.00137 0.00009 -0.00058
H20 -0.00023 0.00057 0.00000
H21 0.00077 0.00077 -0.00081
H22 0.00075 -0.00154 -0.00038
H23 0.00025 0.00003 -0.00004
H24 -0.00122 0.00016 0.00046
H25 0.00064 0.00115 -0.00049
H26 0.00011 0.00132 -0.00224
H27 -0.00171 0.00153 0.00056
H28 0.00019 -0.00051 -0.00125
H29 0.00043 -0.00009 -0.00058
H30 0.00043 0.00328 -0.00333
H31 0.00001 -0.00248 -0.00729
H32 0.00082 -0.00040 -0.00041
H33 -0.00119 -0.00062 0.00054
H34 0.00005 -0.00006 0.00062
H35 0.00473 0.00004 -0.00581
H36 0.00056 -0.00167 -0.00396
Zn1 -0.00015 -0.00024 -0.00047
Zn2 0.00031 0.00068 -0.00083
Zn3 0.00083 -0.00001 -0.00189
Zn4 -0.00081 0.00048 -0.00104
Zn5 -0.00018 -0.00021 0.00038
Zn6 0.00043 -0.00085 -0.00068
Zn7 0.00178 -0.00553 -0.00390
Zn8 -0.00103 0.00109 -0.00119
Zn9 0.00004 0.00114 -0.00265
Zn10 -0.00516 0.00429 -0.00371
Zn11 -0.00332 -0.00188 -0.00312
Zn12 0.00195 -0.00002 -0.00113
Rb1 0.00107 -0.00030 -0.00096
Rb2 0.00013 -0.00020 -0.00218
Rb3 -0.00060 0.00040 -0.00146
Rb4 -0.00050 -0.00010 -0.00216
Cs1 0.00075 -0.00034 -0.00068
Cs2 0.00106 0.00165 0.00385
Cs3 0.00005 0.00025 -0.00321
Cs4 -0.00242 -0.00342 0.04240
Au1 0.00101 0.00181 -0.00183
Au2 -0.00020 -0.00061 0.00037
Au3 0.00260 0.00084 -0.00122
Au4 -0.00111 -0.00052 0.00110

Au1 moved by 0.01500 -0.00003 0.00000
H1 -0.00007 0.00007 -0.00061
H2 -0.00044 -0.00056 0.00016
H3 0.00015 0.00012 0.00018
H4 0.00042 0.00062 -0.00013
H5 0.00012 0.00017 0.00082
H6 0.00015 -0.00022 -0.00026
H7 0.00001 0.00054 0.00062
H8 0.00016 0.00018 0.00009
H9 -0.00037 0.00026 -0.00024
H10 0.00007 0.00117 -0.00127
H11 0.00054 -0.00071 -0.00108
H12 0.00410 0.00283 0.00573
H13 -0.00025 -0.00022 0.00037
H14 0.00020 -0.00005 -0.00003
H15 -0.00096 0.00005 -0.00027
H16 -0.00092 -0.00093 0.00001
H17 0.00292 0.00185 -0.00612
H18 0.00257 -0.00509 0.00205
H19 -0.00044 -0.00013 0.00027
H20 -0.00024 0.00006 0.00011
H21 0.00024 -0.00026 -0.00056
H22 -0.00009 -0.00001 -0.00018
H23 0.00007 0.00003 -0.00044
H24 -0.00105 0.00055 0.00038
H25 0.00110 0.00207 -0.00161
H26 -0.00048 -0.00056 0.00002
H27 0.00261 -0.00209 0.00302
H28 0.00016 -0.00032 -0.00014
H29 0.00013 -0.00039 0.00018
H30 0.00150 0.00002 0.00050
H31 0.00751 0.00038 0.00554
H32 0.00074 -0.00007 -0.00010
H33 0.00180 0.00467 0.00144
H34 -0.00030 0.00031 0.00060
H35 -0.00061 -0.00006 -0.00026
H36 0.00079 -0.00010 0.00018
Zn1 0.00034 -0.00064 0.00038
Zn2 -0.00009 0.00059 -0.00013
Zn3 0.00066 0.00038 -0.00076
Zn4 0.01093 0.00534 0.00967
Zn5 0.00711 0.00024 0.00211
Zn6 0.00758 0.00081 -0.00352
Zn7 0.01047 -0.01331 0.01120
Zn8 -0.00008 -0.00112 -0.00170
Zn9 0.00537 0.00343 -0.00057
Zn10 -0.00105 0.00045 -0.00056
Zn11 -0.00035 -0.00001 0.00070
Zn12 -0.00006 -0.00066 -0.00025
Rb1 -0.00008 -0.00076 0.00047
Rb2 0.00069 -0.00046 -0.00056
Rb3 0.00819 0.00025 0.00029
Rb4 -0.00097 0.00030 -0.00109
Cs1 0.00046 -0.00011 0.00020
Cs2 0.00037 0.00035 -0.00032
Cs3 -0.00028 0.00006 -0.00018
Cs4 0.00020 -0.00033 0.00101
Au1 -0.07658 0.00269 -0.02356
Au2 0.00482 -0.00136 -0.00123
Au3 0.00167 0.00047 -0.00100
Au4 -0.00112 -0.00079 0.00045

Au1 moved by -0.01500 0.00003 0.00000
H1 -0.00029 -0.00016 0.00054
H2 -0.00057 -0.00086 0.00035
H3 0.00024 -0.00040 -0.00027
H4 0.00048 0.00122 -0.00033
H5 -0.00002 0.00022 0.00018
H6 -0.00002 0.00025 0.00023
H7 -0.00014 0.00041 0.00000
H8 0.00004 0.00010 0.00009
H9 -0.00025 0.00032 -0.00013
H10 0.00026 -0.00162 0.00055
H11 0.00003 -0.00004 0.00119
H12 -0.00362 -0.00322 -0.00539
H13 -0.00024 -0.00022 0.00045
H14 0.00011 -0.00023 0.00005
H15 -0.00085 0.00000 -0.00011
H16 0.00052 0.00224 0.00021
H17 -0.00365 -0.00146 0.00648
H18 -0.00119 0.00471 -0.00205
H19 -0.00020 -0.00041 0.00008
H20 -0.00023 0.00013 0.00009
H21 0.00014 -0.00025 -0.00048
H22 -0.00006 -0.00001 -0.00022
H23 0.00002 0.00033 -0.00026
H24 -0.00087 0.00053 0.00022
H25 -0.00059 -0.00080 0.00224
H26 0.00067 0.00099 -0.00043
H27 -0.00443 0.00265 -0.00296
H28 0.00014 -0.00036 -0.00013
H29 0.00009 -0.00033 0.00019
H30 0.00159 0.00000 0.00068
H31 -0.00821 -0.00087 -0.00494
H32 0.00000 -0.00051 -0.00021
H33 -0.00369 -0.00466 -0.00199
H34 -0.00024 0.00031 0.00046
H35 -0.00067 -0.00005 -0.00013
H36 0.00086 -0.00003 0.00038
Zn1 -0.00001 -0.00082 0.00052
Zn2 0.00028 0.00088 0.00004
Zn3 0.00051 0.00038 -0.00091
Zn4 -0.01198 -0.00454 -0.01009
Zn5 -0.00730 -0.00086 0.00037
Zn6 -0.00760 -0.00224 0.00409
Zn7 -0.00870 0.01185 -0.00975
Zn8 -0.00017 0.00178 0.00117
Zn9 -0.00455 -0.00321 -0.00019
Zn10 -0.00123 0.00043 -0.00066
Zn11 -0.00044 -0.00002 0.00065
Zn12 0.00010 -0.00065 -0.00030
Rb1 0.00211 0.00024 -0.00077
Rb2 -0.00025 0.00010 0.00026
Rb3 -0.00966 0.00050 -0.00083
Rb4 0.00036 -0.00047 0.00093
Cs1 0.00046 -0.00010 -0.00001
Cs2 -0.00012 0.00038 -0.00010
Cs3 -0.00027 0.00002 -0.00067
Cs4 -0.00052 -0.00057 0.00022
Au1 0.07943 -0.00051 0.02004
Au2 -0.00616 -0.00018 0.00189
Au3 0.00171 0.00051 -0.00100
Au4 -0.00115 -0.00081 0.00044

Au1 moved by -0.00084 0.01498 -0.00003
H1 -0.00013 -0.00006 -0.00013
H2 -0.00050 -0.00067 0.00028
H3 0.00027 -0.00010 -0.00008
H4 0.00042 0.00083 -0.00023
H5 0.00001 0.00026 0.00054
H6 -0.00004 0.00000 0.00009
H7 -0.00002 0.00053 0.00055
H8 0.00008 0.00015 0.00017
H9 -0.00030 0.00029 -0.00008
H10 -0.00005 0.00174 0.00165
H11 0.00022 0.00251 -0.00463
H12 -0.00019 0.00042 0.00023
H13 -0.00023 -0.00026 0.00054
H14 0.00014 -0.00010 0.00008
H15 -0.00090 0.00006 -0.00012
H16 0.00082 0.00187 0.00307
H17 -0.00029 -0.00009 -0.00008
H18 0.00050 0.00180 -0.00025
H19 -0.00024 -0.00020 0.00007
H20 -0.00022 0.00005 0.00005
H21 0.00021 -0.00026 -0.00051
H22 -0.00009 0.00002 -0.00013
H23 0.00000 0.00012 -0.00032
H24 -0.00096 0.00054 0.00029
H25 -0.00046 0.00189 0.00041
H26 -0.00073 0.00381 0.00123
H27 -0.00149 0.00186 -0.00094
H28 0.00014 -0.00033 -0.00005
H29 0.00009 -0.00038 0.00028
H30 0.00157 0.00001 0.00066
H31 -0.00108 -0.00347 -0.00545
H32 0.00032 -0.00019 -0.00023
H33 0.00089 0.00281 0.00016
H34 -0.00028 0.00028 0.00070
H35 -0.00067 -0.00007 -0.00013
H36 0.00084 -0.00006 0.00035
Zn1 0.00012 -0.00067 0.00031
Zn2 0.00011 0.00066 -0.00019
Zn3 0.00057 0.00036 -0.00091
Zn4 0.00776 0.00656 0.02253
Zn5 -0.01014 0.01412 -0.01058
Zn6 0.00459 0.00245 -0.01188
Zn7 -0.01350 0.02217 -0.02618
Zn8 0.00139 -0.00006 0.00000
Zn9 0.00746 0.03594 0.01781
Zn10 -0.00119 0.00048 -0.00070
Zn11 -0.00041 -0.00003 0.00059
Zn12 0.00008 -0.00065 -0.00035
Rb1 0.00107 -0.00008 0.00020
Rb2 0.00036 -0.00065 -0.00032
Rb3 -0.00119 -0.00012 0.00000
Rb4 -0.00047 0.00032 -0.00041
Cs1 0.00046 -0.00012 -0.00003
Cs2 0.00004 0.00036 -0.00047
Cs3 -0.00027 0.00006 -0.00050
Cs4 -0.00025 -0.00016 -0.00023
Au1 0.00678 -0.11728 0.01487
Au2 -0.00164 0.02094 -0.00104
Au3 0.00168 0.00054 -0.00100
Au4 -0.00110 -0.00076 0.00046

Au1 moved by 0.00084 -0.01498 0.00003
H1 -0.00024 -0.00003 0.00006
H2 -0.00051 -0.00075 0.00023
H3 0.00012 -0.00018 -0.00002
H4 0.00047 0.00101 -0.00023
H5 0.00009 0.00013 0.00046
H6 0.00017 0.00003 -0.00011
H7 -0.00012 0.00041 0.00007
H8 0.00012 0.00013 0.00001
H9 -0.00032 0.00029 -0.00030
H10 0.00037 -0.00221 -0.00249
H11 0.00034 -0.00316 0.00457
H12 0.00070 -0.00080 0.00014
H13 -0.00026 -0.00018 0.00027
H14 0.00017 -0.00018 -0.00006
H15 -0.00092 -0.00001 -0.00026
H16 -0.00124 -0.00062 -0.00298
H17 -0.00048 0.00044 0.00055
H18 0.00090 -0.00218 0.00027
H19 -0.00040 -0.00034 0.00029
H20 -0.00026 0.00013 0.00015
H21 0.00017 -0.00024 -0.00053
H22 -0.00007 -0.00004 -0.00027
H23 0.00009 0.00025 -0.00038
H24 -0.00096 0.00054 0.00031
H25 0.00095 -0.00061 0.00025
H26 0.00089 -0.00331 -0.00157
H27 -0.00037 -0.00131 0.00095
H28 0.00016 -0.00034 -0.00024
H29 0.00012 -0.00034 0.00007
H30 0.00152 0.00001 0.00052
H31 0.00052 0.00306 0.00596
H32 0.00042 -0.00039 -0.00009
H33 -0.00275 -0.00280 -0.00071
H34 -0.00026 0.00034 0.00035
H35 -0.00062 -0.00004 -0.00026
H36 0.00080 -0.00007 0.00021
Zn1 0.00022 -0.00080 0.00060
Zn2 0.00007 0.00082 0.00010
Zn3 0.00060 0.00040 -0.00076
Zn4 -0.00914 -0.00578 -0.02361
Zn5 0.00946 -0.01373 0.01216
Zn6 -0.00467 -0.00403 0.01246
Zn7 0.01616 -0.02452 0.02901
Zn8 -0.00161 0.00069 -0.00048
Zn9 -0.00594 -0.03304 -0.01739
Zn10 -0.00109 0.00040 -0.00050
Zn11 -0.00038 0.00000 0.00076
Zn12 -0.00003 -0.00066 -0.00019
Rb1 0.00097 -0.00045 -0.00051
Rb2 0.00007 0.00029 0.00002
Rb3 -0.00023 0.00079 -0.00057
Rb4 -0.00013 -0.00049 0.00024
Cs1 0.00045 -0.00010 0.00024
Cs2 0.00020 0.00037 0.00005
Cs3 -0.00028 0.00002 -0.00035
Cs4 -0.00007 -0.00073 0.00146
Au1 -0.00481 0.11799 -0.01898
Au2 0.00033 -0.02367 0.00163
Au3 0.00170 0.00045 -0.00101
Au4 -0.00116 -0.00084 0.00042

Au1 moved by -0.00199 -0.00056 0.01486
H1 -0.00019 0.00000 0.00007
H2 -0.00056 -0.00075 0.00025
H3 0.00030 -0.00020 -0.00010
H4 0.00048 0.00100 -0.00023
H5 0.00003 0.00016 0.00045
H6 0.00000 0.00005 0.00003
H7 -0.00003 0.00050 0.00032
H8 0.00008 0.00012 0.00013
H9 -0.00025 0.00032 -0.00003
H10 0.00075 0.00101 0.00554
H11 0.00076 -0.00284 0.00350
H12 0.00022 0.00018 -0.00040
H13 -0.00022 -0.00025 0.00051
H14 0.00012 -0.00016 0.00005
H15 -0.00088 0.00002 -0.00012
H16 -0.00024 0.00361 0.00055
H17 -0.00235 -0.00057 0.00245
H18 0.00071 0.00003 -0.00074
H19 -0.00018 -0.00020 -0.00001
H20 -0.00019 0.00004 0.00001
H21 0.00020 -0.00022 -0.00048
H22 -0.00008 0.00003 -0.00012
H23 0.00001 0.00010 -0.00023
H24 -0.00092 0.00052 0.00024
H25 0.00112 0.00225 0.00081
H26 0.00011 0.00298 0.00208
H27 -0.00129 0.00047 0.00120
H28 0.00010 -0.00029 -0.00005
H29 0.00007 -0.00042 0.00031
H30 0.00154 0.00010 0.00066
H31 -0.00297 0.01105 0.09998
H32 0.00028 0.00011 -0.00009
H33 0.00007 0.00165 -0.00014
H34 -0.00030 0.00031 0.00070
H35 -0.00055 -0.00006 -0.00018
H36 0.00078 -0.00016 0.00022
Zn1 0.00000 -0.00076 0.00038
Zn2 0.00017 0.00075 -0.00009
Zn3 0.00051 0.00038 -0.00089
Zn4 0.01296 0.02250 0.03622
Zn5 0.00293 -0.01175 0.00870
Zn6 -0.01573 -0.01258 0.04207
Zn7 0.01829 -0.03963 0.01771
Zn8 0.00015 -0.00151 0.00030
Zn9 -0.00067 0.00438 0.00235
Zn10 -0.00114 0.00041 -0.00069
Zn11 -0.00031 -0.00002 0.00059
Zn12 -0.00002 -0.00064 -0.00038
Rb1 0.00136 -0.00023 0.00019
Rb2 0.00018 -0.00017 -0.00010
Rb3 -0.00156 0.00059 -0.00090
Rb4 -0.00041 -0.00014 0.00043
Cs1 0.00045 -0.00011 -0.00005
Cs2 0.00002 0.00022 -0.00083
Cs3 -0.00027 0.00003 -0.00055
Cs4 -0.00045 0.00002 0.00042
Au1 -0.01073 0.02100 -0.22281
Au2 -0.00293 -0.00295 0.00140
Au3 0.00172 0.00050 -0.00098
Au4 -0.00111 -0.00078 0.00039

Au1 moved by 0.00199 0.00056 -0.01486
H1 -0.00017 -0.00008 -0.00014
H2 -0.00045 -0.00067 0.00026
H3 0.00008 -0.00008 0.00000
H4 0.00042 0.00084 -0.00023
H5 0.00006 0.00022 0.00055
H6 0.00014 -0.00002 -0.00005
H7 -0.00010 0.00044 0.00029
H8 0.00011 0.00015 0.00005
H9 -0.00037 0.00025 -0.00035
H10 -0.00044 -0.00154 -0.00661
H11 -0.00022 0.00227 -0.00357
H12 0.00026 -0.00057 0.00078
H13 -0.00027 -0.00019 0.00030
H14 0.00020 -0.00012 -0.00004
H15 -0.00094 0.00004 -0.00026
H16 -0.00017 -0.00236 -0.00036
H17 0.00164 0.00095 -0.00202
H18 0.00071 -0.00042 0.00080
H19 -0.00046 -0.00035 0.00037
H20 -0.00029 0.00015 0.00019
H21 0.00018 -0.00028 -0.00056
H22 -0.00007 -0.00005 -0.00028
H23 0.00007 0.00027 -0.00046
H24 -0.00100 0.00055 0.00036
H25 -0.00062 -0.00103 -0.00012
H26 0.00006 -0.00250 -0.00248
H27 -0.00056 0.00007 -0.00119
H28 0.00019 -0.00039 -0.00023
H29 0.00014 -0.00030 0.00005
H30 0.00154 -0.00008 0.00052
H31 0.00309 -0.01153 -0.09049
H32 0.00045 -0.00069 -0.00023
H33 -0.00199 -0.00166 -0.00048
H34 -0.00024 0.00031 0.00035
H35 -0.00074 -0.00004 -0.00021
H36 0.00086 0.00003 0.00034
Zn1 0.00034 -0.00070 0.00052
Zn2 0.00001 0.00073 0.00000
Zn3 0.00066 0.00038 -0.00078
Zn4 -0.01498 -0.02291 -0.03822
Zn5 -0.00321 0.01135 -0.00635
Zn6 0.01673 0.01211 -0.04471
Zn7 -0.01576 0.03707 -0.01578
Zn8 -0.00037 0.00217 -0.00076
Zn9 0.00156 -0.00397 -0.00298
Zn10 -0.00114 0.00047 -0.00051
Zn11 -0.00048 -0.00002 0.00077
Zn12 0.00007 -0.00067 -0.00016
Rb1 0.00067 -0.00030 -0.00050
Rb2 0.00025 -0.00019 -0.00020
Rb3 0.00016 0.00008 0.00036
Rb4 -0.00019 -0.00003 -0.00061
Cs1 0.00047 -0.00011 0.00025
Cs2 0.00023 0.00051 0.00042
Cs3 -0.00028 0.00004 -0.00030
Cs4 0.00013 -0.00092 0.00081
Au1 0.01194 -0.01778 0.21522
Au2 0.00159 0.00141 -0.00082
Au3 0.00167 0.00048 -0.00102
Au4 -0.00116 -0.00082 0.00049

Au2 moved by 0.01500 -0.00003 0.00000
H1 -0.00020 -0.00005 -0.00001
H2 -0.00049 -0.00089 0.00019
H3 0.00009 -0.00013 0.00003
H4 0.00031 0.00109 -0.00018
H5 0.00003 0.00016 0.00050
H6 0.00012 0.00001 -0.00003
H7 -0.00008 0.00050 0.00029
H8 0.00011 0.00012 0.00004
H9 -0.00036 0.00031 -0.00033
H10 0.00109 0.00149 -0.00218
H11 -0.00026 -0.00116 0.00031
H12 0.00374 -0.00252 0.00308
H13 -0.00028 -0.00019 0.00039
H14 0.00022 -0.00014 -0.00009
H15 -0.00095 -0.00002 -0.00032
H16 0.00803 0.00203 0.00962
H17 0.00003 0.00042 0.00029
H18 0.00348 0.00449 0.00174
H19 -0.00036 -0.00057 0.00029
H20 -0.00018 0.00007 0.00039
H21 0.00023 -0.00039 -0.00078
H22 -0.00004 0.00005 -0.00061
H23 0.00012 0.00038 -0.00047
H24 -0.00098 0.00072 0.00051
H25 0.00016 0.00190 -0.00122
H26 0.00045 0.00001 -0.00182
H27 0.00238 0.00347 0.00576
H28 0.00021 -0.00033 -0.00002
H29 0.00017 -0.00033 0.00013
H30 0.00148 -0.00003 0.00050
H31 -0.00111 -0.00192 0.00040
H32 0.00350 0.00124 -0.00616
H33 0.00078 -0.00495 0.00183
H34 -0.00027 0.00032 0.00043
H35 -0.00064 -0.00002 -0.00023
H36 0.00079 -0.00004 0.00020
Zn1 0.00031 -0.00074 0.00055
Zn2 -0.00003 0.00072 0.00001
Zn3 0.00065 0.00040 -0.00077
Zn4 0.00925 -0.01313 0.00940
Zn5 0.00506 0.00314 0.00090
Zn6 -0.00008 -0.00216 -0.00117
Zn7 0.01355 0.00482 0.01071
Zn8 0.00616 0.00146 -0.00331
Zn9 0.00795 0.00071 0.00009
Zn10 -0.00100 0.00049 -0.00059
Zn11 -0.00035 -0.00001 0.00077
Zn12 -0.00009 -0.00073 -0.00027
Rb1 0.01008 -0.00032 0.00029
Rb2 0.00046 -0.00005 0.00047
Rb3 -0.00185 -0.00023 0.00032
Rb4 0.00000 -0.00004 -0.00023
Cs1 0.00046 -0.00010 0.00034
Cs2 -0.00039 0.00073 -0.00115
Cs3 -0.00029 0.00003 -0.00030
Cs4 0.00026 -0.00066 0.00019
Au1 0.00684 0.00029 -0.00356
Au2 -0.07880 0.00061 -0.02464
Au3 0.00168 0.00048 -0.00102
Au4 -0.00116 -0.00083 0.00045

Au2 moved by -0.01500 0.00003 0.00000
H1 -0.00017 -0.00004 -0.00005
H2 -0.00052 -0.00053 0.00032
H3 0.00030 -0.00015 -0.00013
H4 0.00059 0.00075 -0.00028
H5 0.00007 0.00023 0.00050
H6 0.00001 0.00002 0.00001
H7 -0.00006 0.00044 0.00031
H8 0.00009 0.00016 0.00013
H9 -0.00026 0.00027 -0.00006
H10 -0.00076 -0.00194 0.00131
H11 0.00082 0.00049 -0.00025
H12 -0.00329 0.00219 -0.00271
H13 -0.00021 -0.00024 0.00041
H14 0.00010 -0.00014 0.00010
H15 -0.00086 0.00007 -0.00007
H16 -0.00833 -0.00057 -0.00903
H17 -0.00081 -0.00004 0.00016
H18 -0.00207 -0.00491 -0.00171
H19 -0.00028 0.00003 0.00007
H20 -0.00029 0.00012 -0.00019
H21 0.00015 -0.00011 -0.00026
H22 -0.00012 -0.00008 0.00021
H23 -0.00003 -0.00002 -0.00022
H24 -0.00094 0.00035 0.00009
H25 0.00033 -0.00063 0.00171
H26 -0.00027 0.00050 0.00136
H27 -0.00423 -0.00286 -0.00569
H28 0.00009 -0.00034 -0.00027
H29 0.00004 -0.00039 0.00022
H30 0.00160 0.00005 0.00067
H31 0.00046 0.00157 0.00072
H32 -0.00281 -0.00183 0.00593
H33 -0.00264 0.00493 -0.00236
H34 -0.00028 0.00030 0.00061
H35 -0.00064 -0.00009 -0.00016
H36 0.00085 -0.00009 0.00035
Zn1 0.00003 -0.00073 0.00036
Zn2 0.00021 0.00076 -0.00009
Zn3 0.00052 0.00036 -0.00089
Zn4 -0.01020 0.01415 -0.00995
Zn5 -0.00516 -0.00386 0.00163
Zn6 -0.00005 0.00061 0.00188
Zn7 -0.01166 -0.00605 -0.00938
Zn8 -0.00652 -0.00092 0.00290
Zn9 -0.00703 -0.00059 -0.00080
Zn10 -0.00127 0.00039 -0.00061
Zn11 -0.00043 -0.00002 0.00059
Zn12 0.00013 -0.00057 -0.00027
Rb1 -0.00801 -0.00028 -0.00063
Rb2 -0.00003 -0.00030 -0.00075
Rb3 0.00044 0.00090 -0.00091
Rb4 -0.00061 -0.00014 0.00007
Cs1 0.00046 -0.00011 -0.00013
Cs2 0.00064 0.00000 0.00072
Cs3 -0.00026 0.00004 -0.00054
Cs4 -0.00058 -0.00022 0.00105
Au1 -0.00414 0.00173 -0.00041
Au2 0.07731 -0.00230 0.02500
Au3 0.00170 0.00051 -0.00098
Au4 -0.00111 -0.00078 0.00044

Au2 moved by -0.00084 0.01498 -0.00003
H1 -0.00022 -0.00001 0.00004
H2 -0.00055 -0.00078 0.00028
H3 0.00020 -0.00015 -0.00006
H4 0.00051 0.00099 -0.00034
H5 0.00008 0.00016 0.00045
H6 0.00007 0.00001 0.00000
H7 -0.00008 0.00047 0.00038
H8 0.00008 0.00011 0.00020
H9 -0.00029 0.00029 -0.00013
H10 -0.00061 0.00101 -0.00034
H11 -0.00054 0.00329 0.00125
H12 -0.00029 0.00148 -0.00079
H13 -0.00024 -0.00025 0.00055
H14 0.00012 -0.00016 0.00008
H15 -0.00088 0.00004 -0.00011
H16 -0.00160 -0.00273 -0.00452
H17 -0.00042 0.00028 0.00018
H18 0.00248 0.00270 0.00042
H19 -0.00035 -0.00036 0.00016
H20 -0.00026 0.00015 0.00014
H21 0.00013 -0.00028 -0.00039
H22 -0.00007 -0.00002 -0.00027
H23 0.00006 0.00022 -0.00031
H24 -0.00091 0.00059 0.00025
H25 -0.00011 0.00251 0.00207
H26 0.00005 0.00290 -0.00441
H27 -0.00158 0.00086 0.00002
H28 0.00016 -0.00031 -0.00001
H29 0.00010 -0.00037 0.00027
H30 0.00157 0.00000 0.00067
H31 0.00049 0.00112 0.00338
H32 0.00044 -0.00049 -0.00039
H33 -0.00106 0.00204 -0.00048
H34 -0.00026 0.00027 0.00065
H35 -0.00067 -0.00003 -0.00013
H36 0.00085 -0.00003 0.00038
Zn1 0.00010 -0.00072 0.00036
Zn2 0.00016 0.00077 -0.00012
Zn3 0.00056 0.00036 -0.00093
Zn4 -0.01536 0.02350 -0.02750
Zn5 0.00642 0.03264 0.01818
Zn6 0.00155 -0.00112 0.00062
Zn7 0.01038 0.00569 0.02468
Zn8 0.00429 0.00297 -0.01184
Zn9 -0.00910 0.01283 -0.01092
Zn10 -0.00120 0.00047 -0.00072
Zn11 -0.00042 -0.00003 0.00060
Zn12 0.00007 -0.00067 -0.00037
Rb1 0.00056 -0.00072 0.00012
Rb2 0.00022 0.00014 -0.00086
Rb3 -0.00064 0.00054 0.00005
Rb4 -0.00042 -0.00009 -0.00036
Cs1 0.00046 -0.00009 0.00001
Cs2 -0.00008 0.00071 -0.00057
Cs3 -0.00027 0.00003 -0.00057
Cs4 -0.00009 -0.00068 0.00051
Au1 0.00048 0.02391 -0.00330
Au2 0.00534 -0.11574 0.01433
Au3 0.00170 0.00054 -0.00099
Au4 -0.00114 -0.00076 0.00046

Au2 moved by 0.00084 -0.01498 0.00003
H1 -0.00015 -0.00008 -0.00010
H2 -0.00046 -0.00064 0.00023
H3 0.00018 -0.00013 -0.00004
H4 0.00039 0.00085 -0.00012
H5 0.00001 0.00023 0.00055
H6 0.00006 0.00002 -0.00003
H7 -0.00006 0.00048 0.00024
H8 0.00011 0.00017 -0.00003
H9 -0.00033 0.00029 -0.00026
H10 0.00095 -0.00147 -0.00054
H11 0.00112 -0.00403 -0.00126
H12 0.00077 -0.00181 0.00120
H13 -0.00025 -0.00019 0.00026
H14 0.00019 -0.00012 -0.00007
H15 -0.00094 0.00002 -0.00027
H16 0.00114 0.00414 0.00530
H17 -0.00035 0.00010 0.00027
H18 -0.00109 -0.00311 -0.00038
H19 -0.00029 -0.00018 0.00020
H20 -0.00021 0.00004 0.00005
H21 0.00025 -0.00022 -0.00064
H22 -0.00009 -0.00001 -0.00012
H23 0.00003 0.00014 -0.00039
H24 -0.00100 0.00048 0.00035
H25 0.00061 -0.00123 -0.00145
H26 0.00013 -0.00249 0.00412
H27 -0.00031 -0.00025 0.00003
H28 0.00014 -0.00036 -0.00028
H29 0.00012 -0.00035 0.00009
H30 0.00152 0.00002 0.00051
H31 -0.00114 -0.00142 -0.00213
H32 0.00029 -0.00007 0.00006
H33 -0.00081 -0.00207 -0.00006
H34 -0.00028 0.00035 0.00040
H35 -0.00061 -0.00008 -0.00027
H36 0.00080 -0.00010 0.00018
Zn1 0.00023 -0.00074 0.00055
Zn2 0.00002 0.00071 0.00003
Zn3 0.00061 0.00040 -0.00074
Zn4 0.01355 -0.02163 0.02562
Zn5 -0.00721 -0.03604 -0.01682
Zn6 -0.00170 -0.00041 0.00003
Zn7 -0.00813 -0.00692 -0.02266
Zn8 -0.00459 -0.00228 0.01143
Zn9 0.01050 -0.01368 0.01110
Zn10 -0.00108 0.00041 -0.00048
Zn11 -0.00036 0.00000 0.00075
Zn12 -0.00003 -0.00064 -0.00017
Rb1 0.00148 0.00021 -0.00044
Rb2 0.00020 -0.00049 0.00059
Rb3 -0.00077 0.00015 -0.00062
Rb4 -0.00019 -0.00009 0.00019
Cs1 0.00045 -0.00012 0.00019
Cs2 0.00033 0.00002 0.00014
Cs3 -0.00028 0.00004 -0.00027
Cs4 -0.00023 -0.00020 0.00074
Au1 0.00219 -0.02070 -0.00060
Au2 -0.00598 0.11550 -0.01356
Au3 0.00169 0.00045 -0.00101
Au4 -0.00113 -0.00084 0.00043

Au2 moved by -0.00199 -0.00056 0.01486
H1 -0.00021 0.00001 0.00004
H2 -0.00050 -0.00076 0.00037
H3 0.00023 -0.00017 -0.00013
H4 0.00056 0.00095 -0.00039
H5 0.00011 0.00015 0.00041
H6 0.00007 0.00006 0.00004
H7 -0.00013 0.00052 0.00034
H8 0.00006 0.00007 0.00022
H9 -0.00030 0.00036 -0.00014
H10 0.00109 0.00140 0.00005
H11 0.00037 0.00229 0.00227
H12 -0.00032 0.00023 0.00138
H13 -0.00026 -0.00022 0.00056
H14 0.00023 -0.00017 0.00004
H15 -0.00092 -0.00004 -0.00020
H16 0.00091 0.01331 0.08527
H17 -0.00047 0.00059 0.00030
H18 0.00164 0.00128 0.00018
H19 -0.00027 -0.00019 0.00018
H20 -0.00026 0.00006 0.00004
H21 0.00015 -0.00025 -0.00045
H22 -0.00006 0.00003 -0.00012
H23 -0.00001 0.00013 -0.00035
H24 -0.00088 0.00051 0.00023
H25 0.00071 0.00186 0.00658
H26 0.00045 -0.00230 0.00358
H27 -0.00118 0.00054 -0.00072
H28 0.00015 -0.00032 -0.00011
H29 0.00008 -0.00037 0.00024
H30 0.00162 0.00003 0.00074
H31 -0.00038 0.00307 0.00112
H32 -0.00173 -0.00102 0.00214
H33 -0.00100 0.00035 -0.00113
H34 -0.00026 0.00029 0.00063
H35 -0.00067 -0.00006 -0.00014
H36 0.00085 -0.00007 0.00035
Zn1 0.00014 -0.00077 0.00040
Zn2 0.00010 0.00080 -0.00013
Zn3 0.00063 0.00038 -0.00094
Zn4 0.01493 -0.03692 0.01544
Zn5 -0.00142 0.00372 0.00380
Zn6 0.00020 -0.00267 0.00082
Zn7 0.01564 0.02336 0.03980
Zn8 -0.01602 -0.01206 0.04226
Zn9 0.00310 -0.01152 0.00736
Zn10 -0.00129 0.00042 -0.00068
Zn11 -0.00045 -0.00003 0.00060
Zn12 0.00010 -0.00063 -0.00032
Rb1 0.00040 -0.00004 -0.00078
Rb2 -0.00025 0.00039 -0.00029
Rb3 -0.00034 0.00040 0.00005
Rb4 -0.00043 -0.00026 -0.00063
Cs1 0.00046 -0.00011 -0.00004
Cs2 0.00002 0.00032 0.00025
Cs3 -0.00028 0.00003 -0.00060
Cs4 -0.00030 -0.00043 0.00065
Au1 -0.00091 -0.00114 -0.00084
Au2 -0.01409 0.01489 -0.20905
Au3 0.00170 0.00050 -0.00104
Au4 -0.00111 -0.00079 0.00046

Au2 moved by 0.00199 0.00056 -0.01486
H1 -0.00016 -0.00010 -0.00010
H2 -0.00051 -0.00067 0.00014
H3 0.00016 -0.00011 0.00003
H4 0.00034 0.00089 -0.00007
H5 -0.00001 0.00024 0.00059
H6 0.00006 -0.00002 -0.00006
H7 -0.00001 0.00042 0.00027
H8 0.00013 0.00021 -0.00005
H9 -0.00032 0.00022 -0.00025
H10 -0.00076 -0.00178 -0.00097
H11 0.00020 -0.00302 -0.00222
H12 0.00081 -0.00057 -0.00098
H13 -0.00023 -0.00021 0.00024
H14 0.00009 -0.00011 -0.00003
H15 -0.00089 0.00010 -0.00019
H16 -0.00251 -0.01200 -0.09281
H17 -0.00030 -0.00021 0.00016
H18 -0.00020 -0.00166 -0.00009
H19 -0.00036 -0.00036 0.00018
H20 -0.00021 0.00012 0.00015
H21 0.00022 -0.00026 -0.00058
H22 -0.00010 -0.00006 -0.00028
H23 0.00010 0.00024 -0.00035
H24 -0.00103 0.00056 0.00037
H25 -0.00019 -0.00051 -0.00575
H26 -0.00026 0.00263 -0.00387
H27 -0.00068 0.00007 0.00076
H28 0.00015 -0.00035 -0.00018
H29 0.00014 -0.00034 0.00011
H30 0.00146 -0.00001 0.00044
H31 -0.00027 -0.00336 0.00004
H32 0.00241 0.00044 -0.00244
H33 -0.00090 -0.00035 0.00055
H34 -0.00029 0.00033 0.00042
H35 -0.00061 -0.00005 -0.00025
H36 0.00079 -0.00006 0.00020
Zn1 0.00020 -0.00070 0.00051
Zn2 0.00008 0.00068 0.00005
Zn3 0.00054 0.00038 -0.00073
Zn4 -0.01659 0.03902 -0.01645
Zn5 0.00126 -0.00462 -0.00139
Zn6 -0.00036 0.00110 -0.00019
Zn7 -0.01274 -0.02335 -0.03683
Zn8 0.01470 0.01167 -0.03960
Zn9 -0.00210 0.01141 -0.00794
Zn10 -0.00099 0.00045 -0.00052
Zn11 -0.00034 0.00000 0.00076
Zn12 -0.00006 -0.00067 -0.00022
Rb1 0.00163 -0.00048 0.00043
Rb2 0.00068 -0.00074 0.00002
Rb3 -0.00108 0.00029 -0.00062
Rb4 -0.00017 0.00008 0.00045
Cs1 0.00046 -0.00011 0.00025
Cs2 0.00022 0.00041 -0.00066
Cs3 -0.00027 0.00004 -0.00024
Cs4 -0.00003 -0.00046 0.00060
Au1 0.00360 0.00316 -0.00306
Au2 0.01456 -0.01756 0.21280
Au3 0.00169 0.00048 -0.00097
Au4 -0.00116 -0.00081 0.00042

Au3 moved by 0.01500 -0.00003 0.00000
H1 -0.00028 0.00000 -0.00001
H2 -0.00054 -0.00074 0.00030
H3 0.00026 -0.00017 -0.00006
H4 0.00046 0.00094 -0.00026
H5 0.00004 0.00013 0.00052
H6 -0.00003 0.00005 0.00014
H7 0.00103 0.00184 -0.00127
H8 -0.00036 -0.00083 -0.00008
H9 0.00288 -0.00201 0.00258
H10 0.00016 -0.00022 -0.00038
H11 0.00028 -0.00036 0.00003
H12 0.00022 -0.00020 0.00012
H13 0.00778 -0.00130 -0.00253
H14 0.00061 -0.00005 0.00006
H15 0.00129 0.00420 0.00182
H16 -0.00022 0.00065 0.00016
H17 -0.00036 0.00019 0.00020
H18 0.00069 -0.00022 -0.00001
H19 -0.00031 -0.00028 -0.00005
H20 -0.00003 0.00045 -0.00014
H21 0.00020 0.00006 -0.00030
H22 -0.00019 -0.00048 -0.00001
H23 0.00010 0.00024 -0.00021
H24 -0.00084 0.00024 0.00018
H25 0.00030 0.00069 0.00050
H26 0.00013 0.00023 -0.00018
H27 -0.00098 0.00026 0.00000
H28 0.00004 0.00090 -0.00133
H29 0.00049 -0.00095 -0.00112
H30 0.00365 0.00302 0.00618
H31 -0.00032 -0.00017 0.00056
H32 0.00034 -0.00025 -0.00014
H33 -0.00096 0.00004 -0.00030
H34 -0.00091 -0.00177 0.00019
H35 0.00292 0.00159 -0.00629
H36 0.00251 -0.00477 0.00229
Zn1 0.00551 -0.00903 0.00943
Zn2 0.00000 -0.00005 -0.00147
Zn3 0.00575 0.00295 -0.00085
Zn4 -0.00043 0.00055 -0.00013
Zn5 -0.00002 -0.00037 0.00125
Zn6 -0.00015 -0.00079 0.00034
Zn7 0.00104 -0.00065 0.00052
Zn8 -0.00018 0.00021 -0.00031
Zn9 0.00045 0.00011 -0.00034
Zn10 0.00847 0.00308 0.00736
Zn11 0.00592 0.00072 0.00187
Zn12 0.00958 0.00191 -0.00626
Rb1 0.00102 -0.00026 -0.00011
Rb2 0.00054 -0.00016 -0.00020
Rb3 -0.00070 0.00035 -0.00017
Rb4 -0.00003 -0.00006 0.00031
Cs1 -0.00099 -0.00108 0.00061
Cs2 0.00051 0.00012 -0.00059
Cs3 0.01384 -0.00069 -0.00086
Cs4 -0.00078 0.00005 -0.00037
Au1 0.00132 0.00098 -0.00198
Au2 -0.00068 -0.00074 0.00035
Au3 -0.07472 0.00376 -0.00882
Au4 0.00467 -0.00184 -0.00071

Au3 moved by -0.01500 0.00003 0.00000
H1 -0.00009 -0.00009 -0.00005
H2 -0.00048 -0.00068 0.00021
H3 0.00013 -0.00012 -0.00004
H4 0.00044 0.00090 -0.00020
H5 0.00005 0.00025 0.00048
H6 0.00016 -0.00001 -0.00016
H7 -0.00116 -0.00093 0.00188
H8 0.00056 0.00110 0.00024
H9 -0.00347 0.00256 -0.00295
H10 0.00017 -0.00026 -0.00050
H11 0.00029 -0.00033 0.00001
H12 0.00029 -0.00018 0.00026
H13 -0.00815 0.00070 0.00284
H14 -0.00029 -0.00024 -0.00005
H15 -0.00310 -0.00415 -0.00218
H16 -0.00018 0.00064 0.00005
H17 -0.00041 0.00018 0.00025
H18 0.00074 -0.00019 0.00007
H19 -0.00033 -0.00027 0.00040
H20 -0.00044 -0.00027 0.00033
H21 0.00019 -0.00056 -0.00074
H22 0.00004 0.00045 -0.00039
H23 -0.00001 0.00013 -0.00049
H24 -0.00108 0.00083 0.00042
H25 0.00019 0.00061 0.00015
H26 0.00004 0.00021 -0.00019
H27 -0.00090 0.00033 0.00005
H28 0.00024 -0.00155 0.00121
H29 -0.00028 0.00017 0.00156
H30 -0.00059 -0.00302 -0.00505
H31 -0.00032 -0.00016 0.00058
H32 0.00039 -0.00032 -0.00016
H33 -0.00093 -0.00002 -0.00027
H34 0.00036 0.00242 0.00088
H35 -0.00415 -0.00168 0.00581
H36 -0.00089 0.00468 -0.00178
Zn1 -0.00538 0.00774 -0.00841
Zn2 0.00016 0.00157 0.00139
Zn3 -0.00460 -0.00225 -0.00086
Zn4 -0.00063 0.00048 -0.00014
Zn5 -0.00010 -0.00037 0.00125
Zn6 0.00000 -0.00073 0.00036
Zn7 0.00087 -0.00080 0.00066
Zn8 -0.00004 0.00041 -0.00023
Zn9 0.00040 0.00013 -0.00040
Zn10 -0.01072 -0.00231 -0.00855
Zn11 -0.00676 -0.00067 -0.00054
Zn12 -0.00936 -0.00308 0.00544
Rb1 0.00102 -0.00027 -0.00021
Rb2 -0.00010 -0.00020 -0.00007
Rb3 -0.00072 0.00033 -0.00041
Rb4 -0.00057 -0.00012 -0.00048
Cs1 0.00191 0.00088 -0.00039
Cs2 -0.00027 0.00061 0.00015
Cs3 -0.01462 0.00085 0.00012
Cs4 0.00045 -0.00093 0.00161
Au1 0.00137 0.00100 -0.00202
Au2 -0.00066 -0.00075 0.00034
Au3 0.07828 -0.00285 0.00736
Au4 -0.00696 0.00021 0.00157

Au3 moved by -0.00084 0.01498 -0.00003
H1 -0.00010 0.00002 -0.00010
H2 -0.00049 -0.00074 0.00022
H3 0.00019 -0.00012 -0.00005
H4 0.00043 0.00095 -0.00018
H5 0.00004 0.00014 0.00049
H6 0.00007 -0.00001 0.00000
H7 -0.00101 0.00142 0.00061
H8 -0.00088 0.00378 0.00124
H9 -0.00112 0.00195 -0.00151
H10 0.00015 -0.00024 -0.00039
H11 0.00028 -0.00037 0.00013
H12 0.00028 -0.00018 0.00025
H13 -0.00084 -0.00340 -0.00511
H14 0.00010 -0.00005 -0.00004
H15 0.00068 0.00324 0.00060
H16 -0.00018 0.00062 0.00024
H17 -0.00041 0.00017 0.00029
H18 0.00074 -0.00020 0.00009
H19 -0.00032 -0.00029 0.00016
H20 -0.00015 0.00017 0.00011
H21 0.00031 -0.00027 -0.00052
H22 -0.00018 -0.00009 -0.00016
H23 0.00005 0.00023 -0.00035
H24 -0.00114 0.00064 0.00036
H25 0.00024 0.00067 0.00046
H26 0.00008 0.00021 -0.00010
H27 -0.00092 0.00029 0.00009
H28 -0.00061 0.00131 0.00176
H29 0.00020 0.00246 -0.00428
H30 0.00089 0.00032 0.00041
H31 -0.00030 -0.00020 0.00069
H32 0.00034 -0.00027 -0.00010
H33 -0.00093 0.00004 -0.00020
H34 0.00022 0.00164 0.00334
H35 -0.00058 -0.00023 -0.00037
H36 0.00071 0.00223 0.00016
Zn1 -0.01060 0.02221 -0.02724
Zn2 0.00177 0.00046 0.00045
Zn3 0.00576 0.03496 0.01800
Zn4 -0.00060 0.00051 -0.00021
Zn5 -0.00008 -0.00039 0.00116
Zn6 -0.00001 -0.00072 0.00029
Zn7 0.00091 -0.00069 0.00048
Zn8 -0.00007 0.00030 -0.00037
Zn9 0.00039 0.00011 -0.00044
Zn10 0.00549 0.00680 0.02312
Zn11 -0.00955 0.01500 -0.01243
Zn12 0.00539 0.00243 -0.01160
Rb1 0.00102 -0.00027 -0.00028
Rb2 0.00010 -0.00019 -0.00045
Rb3 -0.00070 0.00035 -0.00037
Rb4 -0.00032 0.00018 -0.00091
Cs1 0.00042 -0.00001 0.00036
Cs2 0.00017 0.00012 -0.00034
Cs3 -0.00205 -0.00085 0.00011
Cs4 -0.00036 -0.00010 0.00031
Au1 0.00133 0.00103 -0.00200
Au2 -0.00069 -0.00070 0.00036
Au3 0.00883 -0.11654 0.01471
Au4 -0.00238 0.02022 -0.00097

Au3 moved by 0.00084 -0.01498 0.00003
H1 -0.00026 -0.00011 0.00003
H2 -0.00052 -0.00068 0.00029
H3 0.00020 -0.00017 -0.00005
H4 0.00047 0.00089 -0.00029
H5 0.00006 0.00025 0.00050
H6 0.00006 0.00004 -0.00003
H7 0.00087 -0.00049 0.00001
H8 0.00106 -0.00344 -0.00103
H9 0.00052 -0.00142 0.00110
H10 0.00018 -0.00023 -0.00049
H11 0.00029 -0.00032 -0.00010
H12 0.00023 -0.00019 0.00013
H13 0.00048 0.00286 0.00540
H14 0.00021 -0.00023 0.00004
H15 -0.00246 -0.00319 -0.00096
H16 -0.00022 0.00067 -0.00004
H17 -0.00036 0.00020 0.00016
H18 0.00068 -0.00021 -0.00004
H19 -0.00032 -0.00025 0.00019
H20 -0.00032 0.00002 0.00009
H21 0.00007 -0.00024 -0.00052
H22 0.00002 0.00007 -0.00023
H23 0.00004 0.00013 -0.00034
H24 -0.00078 0.00043 0.00024
H25 0.00025 0.00063 0.00018
H26 0.00009 0.00023 -0.00028
H27 -0.00097 0.00030 -0.00005
H28 0.00090 -0.00196 -0.00202
H29 0.00001 -0.00315 0.00455
H30 0.00220 -0.00032 0.00075
H31 -0.00035 -0.00012 0.00045
H32 0.00039 -0.00030 -0.00021
H33 -0.00097 -0.00002 -0.00037
H34 -0.00075 -0.00105 -0.00240
H35 -0.00070 0.00012 0.00000
H36 0.00091 -0.00231 0.00037
Zn1 0.01147 -0.02455 0.02986
Zn2 -0.00158 0.00103 -0.00047
Zn3 -0.00409 -0.03161 -0.01844
Zn4 -0.00046 0.00051 -0.00005
Zn5 -0.00004 -0.00035 0.00134
Zn6 -0.00015 -0.00080 0.00042
Zn7 0.00101 -0.00076 0.00070
Zn8 -0.00015 0.00032 -0.00017
Zn9 0.00045 0.00013 -0.00030
Zn10 -0.00802 -0.00613 -0.02520
Zn11 0.00825 -0.01390 0.01281
Zn12 -0.00526 -0.00380 0.01092
Rb1 0.00102 -0.00026 -0.00002
Rb2 0.00034 -0.00016 0.00018
Rb3 -0.00071 0.00034 -0.00021
Rb4 -0.00028 -0.00036 0.00073
Cs1 0.00050 -0.00021 -0.00016
Cs2 0.00008 0.00060 -0.00010
Cs3 0.00151 0.00089 -0.00094
Cs4 0.00005 -0.00079 0.00092
Au1 0.00136 0.00095 -0.00201
Au2 -0.00066 -0.00079 0.00034
Au3 -0.00596 0.11627 -0.01697
Au4 0.00010 -0.02301 0.00177

Au3 moved by -0.00199 -0.00056 0.01486
H1 -0.00007 0.00002 -0.00013
H2 -0.00048 -0.00075 0.00022
H3 0.00018 0.00000 0.00000
H4 0.00044 0.00097 -0.00019
H5 0.00006 0.00014 0.00053
H6 0.00009 -0.00010 -0.00011
H7 0.00085 0.00245 0.00049
H8 -0.00014 0.00274 0.00243
H9 -0.00006 0.00013 0.00153
H10 0.00011 -0.00018 -0.00042
H11 0.00025 -0.00041 0.00013
H12 0.00026 -0.00012 0.00021
H13 -0.00968 0.01132 0.09057
H14 0.00011 0.00036 0.00007
H15 0.00019 0.00238 0.00020
H16 -0.00021 0.00065 0.00025
H17 -0.00030 0.00017 0.00026
H18 0.00068 -0.00028 -0.00001
H19 -0.00029 -0.00022 0.00021
H20 -0.00031 0.00004 0.00008
H21 0.00031 -0.00036 -0.00052
H22 -0.00002 0.00006 -0.00019
H23 0.00003 0.00015 -0.00038
H24 -0.00107 0.00064 0.00027
H25 0.00026 0.00065 0.00036
H26 0.00008 0.00021 -0.00014
H27 -0.00087 0.00031 0.00014
H28 0.00013 0.00099 0.00580
H29 0.00035 -0.00282 0.00363
H30 0.00156 0.00057 0.00050
H31 -0.00030 -0.00018 0.00065
H32 0.00034 -0.00029 -0.00012
H33 -0.00092 0.00000 -0.00023
H34 -0.00045 0.00338 0.00107
H35 -0.00235 -0.00063 0.00139
H36 0.00090 -0.00034 -0.00029
Zn1 0.01583 -0.04194 0.02030
Zn2 0.00044 -0.00143 0.00024
Zn3 0.00002 0.00505 0.00199
Zn4 -0.00053 0.00047 -0.00016
Zn5 -0.00001 -0.00037 0.00116
Zn6 -0.00009 -0.00071 0.00028
Zn7 0.00084 -0.00073 0.00053
Zn8 -0.00004 0.00032 -0.00031
Zn9 0.00037 0.00011 -0.00042
Zn10 0.01037 0.02334 0.03795
Zn11 0.00268 -0.01142 0.00846
Zn12 -0.01739 -0.01252 0.03830
Rb1 0.00101 -0.00027 -0.00028
Rb2 0.00014 -0.00041 -0.00073
Rb3 -0.00072 0.00034 -0.00037
Rb4 -0.00059 0.00056 -0.00003
Cs1 0.00074 -0.00003 0.00065
Cs2 0.00001 0.00038 -0.00023
Cs3 -0.00343 0.00063 -0.00151
Cs4 -0.00028 -0.00045 0.00095
Au1 0.00135 0.00099 -0.00198
Au2 -0.00069 -0.00074 0.00031
Au3 0.00326 0.02006 -0.21474
Au4 -0.00295 -0.00286 0.00138

Au3 moved by 0.00199 0.00056 -0.01486
H1 -0.00030 -0.00011 0.00006
H2 -0.00053 -0.00067 0.00029
H3 0.00021 -0.00028 -0.00010
H4 0.00046 0.00087 -0.00027
H5 0.00003 0.00024 0.00047
H6 0.00004 0.00014 0.00008
H7 -0.00098 -0.00159 0.00016
H8 0.00033 -0.00241 -0.00227
H9 -0.00052 0.00039 -0.00194
H10 0.00022 -0.00030 -0.00046
H11 0.00032 -0.00028 -0.00010
H12 0.00026 -0.00026 0.00017
H13 0.00905 -0.01185 -0.08175
H14 0.00020 -0.00065 -0.00007
H15 -0.00201 -0.00235 -0.00063
H16 -0.00019 0.00064 -0.00004
H17 -0.00047 0.00020 0.00019
H18 0.00074 -0.00013 0.00006
H19 -0.00035 -0.00032 0.00014
H20 -0.00016 0.00015 0.00011
H21 0.00006 -0.00015 -0.00052
H22 -0.00014 -0.00008 -0.00021
H23 0.00006 0.00021 -0.00031
H24 -0.00084 0.00044 0.00033
H25 0.00023 0.00065 0.00029
H26 0.00009 0.00023 -0.00024
H27 -0.00101 0.00028 -0.00010
H28 0.00017 -0.00172 -0.00627
H29 -0.00014 0.00222 -0.00337
H30 0.00151 -0.00058 0.00067
H31 -0.00035 -0.00014 0.00049
H32 0.00039 -0.00028 -0.00019
H33 -0.00098 0.00001 -0.00034
H34 -0.00010 -0.00280 -0.00004
H35 0.00112 0.00054 -0.00180
H36 0.00074 0.00023 0.00086
Zn1 -0.01493 0.03915 -0.01841
Zn2 -0.00026 0.00295 -0.00025
Zn3 0.00118 -0.00406 -0.00353
Zn4 -0.00054 0.00055 -0.00011
Zn5 -0.00011 -0.00037 0.00134
Zn6 -0.00007 -0.00081 0.00043
Zn7 0.00107 -0.00072 0.00065
Zn8 -0.00018 0.00030 -0.00022
Zn9 0.00048 0.00013 -0.00032
Zn10 -0.01346 -0.02403 -0.04116
Zn11 -0.00362 0.01177 -0.00728
Zn12 0.01875 0.01222 -0.04183
Rb1 0.00102 -0.00026 -0.00003
Rb2 0.00030 0.00005 0.00047
Rb3 -0.00070 0.00035 -0.00021
Rb4 -0.00001 -0.00074 -0.00015
Cs1 0.00018 -0.00019 -0.00045
Cs2 0.00024 0.00035 -0.00021
Cs3 0.00288 -0.00056 0.00068
Cs4 -0.00003 -0.00044 0.00027
Au1 0.00134 0.00098 -0.00203
Au2 -0.00066 -0.00075 0.00039
Au3 -0.00074 -0.01758 0.20921
Au4 0.00068 0.00120 -0.00060

Au4 moved by 0.01500 -0.00003 0.00000
H1 -0.00030 -0.00056 0.00015
H2 -0.00043 -0.00063 0.00042
H3 0.00029 -0.00045 -0.00015
H4 0.00049 0.00092 -0.00057
H5 0.00025 0.00059 0.00029
H6 0.00008 0.00033 0.00023
H7 -0.00016 0.00186 -0.00002
H8 0.00032 -0.00048 -0.00077
H9 0.00273 0.00310 0.00529
H10 0.00025 -0.00014 -0.00005
H11 0.00033 -0.00032 0.00007
H12 0.00021 -0.00021 0.00020
H13 -0.00081 -0.00201 0.00018
H14 0.00376 0.00158 -0.00635
H15 0.00097 -0.00456 0.00185
H16 -0.00019 0.00062 0.00014
H17 -0.00037 0.00026 0.00022
H18 0.00068 -0.00018 0.00000
H19 -0.00032 -0.00026 0.00015
H20 -0.00025 0.00004 0.00010
H21 0.00009 -0.00021 -0.00035
H22 -0.00016 0.00002 -0.00015
H23 0.00003 0.00016 -0.00030
H24 -0.00090 0.00049 0.00027
H25 0.00026 0.00066 0.00040
H26 0.00010 0.00019 -0.00013
H27 -0.00097 0.00028 -0.00001
H28 0.00122 0.00080 -0.00192
H29 -0.00039 -0.00126 -0.00002
H30 0.00458 -0.00211 0.00353
H31 -0.00032 -0.00018 0.00073
H32 0.00036 -0.00029 -0.00015
H33 -0.00095 0.00001 -0.00028
H34 0.00910 -0.00119 -0.00807
H35 -0.00027 0.00006 -0.00014
H36 0.00298 0.00403 0.00228
Zn1 0.00809 0.00193 0.00900
Zn2 0.01127 0.00355 -0.00624
Zn3 0.00635 0.00108 0.00073
Zn4 -0.00041 0.00064 -0.00029
Zn5 0.00000 -0.00038 0.00125
Zn6 -0.00023 -0.00093 0.00024
Zn7 0.00100 -0.00067 0.00056
Zn8 -0.00014 0.00030 -0.00031
Zn9 0.00043 0.00011 -0.00041
Zn10 0.00358 -0.00654 0.00880
Zn11 0.00443 0.00264 0.00084
Zn12 -0.00001 -0.00162 -0.00160
Rb1 0.00103 -0.00024 -0.00005
Rb2 -0.00053 0.00026 -0.00104
Rb3 -0.00070 0.00034 -0.00026
Rb4 0.00017 -0.00041 -0.00047
Cs1 0.01531 -0.00089 -0.00031
Cs2 0.00048 0.00039 -0.00005
Cs3 -0.00160 -0.00092 0.00000
Cs4 0.00012 -0.00048 0.00063
Au1 0.00136 0.00102 -0.00198
Au2 -0.00070 -0.00076 0.00037
Au3 0.00751 -0.00044 -0.00207
Au4 -0.07913 0.00107 -0.00440

Au4 moved by -0.01500 0.00003 0.00000
H1 -0.00007 0.00047 -0.00022
H2 -0.00059 -0.00079 0.00009
H3 0.00010 0.00016 0.00006
H4 0.00041 0.00091 0.00011
H5 -0.00016 -0.00021 0.00071
H6 0.00005 -0.00030 -0.00025
H7 0.00003 -0.00093 0.00047
H8 -0.00011 0.00082 0.00086
H9 -0.00332 -0.00250 -0.00563
H10 0.00008 -0.00034 -0.00084
H11 0.00024 -0.00036 -0.00004
H12 0.00029 -0.00016 0.00017
H13 0.00032 0.00154 0.00061
H14 -0.00350 -0.00188 0.00645
H15 -0.00276 0.00458 -0.00218
H16 -0.00021 0.00067 0.00006
H17 -0.00040 0.00011 0.00022
H18 0.00074 -0.00023 0.00004
H19 -0.00032 -0.00029 0.00021
H20 -0.00023 0.00014 0.00010
H21 0.00029 -0.00030 -0.00069
H22 0.00001 -0.00004 -0.00025
H23 0.00006 0.00021 -0.00039
H24 -0.00102 0.00059 0.00033
H25 0.00023 0.00064 0.00024
H26 0.00008 0.00025 -0.00026
H27 -0.00092 0.00032 0.00004
H28 -0.00094 -0.00144 0.00164
H29 0.00059 0.00055 0.00040
H30 -0.00152 0.00215 -0.00236
H31 -0.00033 -0.00014 0.00040
H32 0.00038 -0.00028 -0.00016
H33 -0.00094 0.00000 -0.00030
H34 -0.00987 0.00197 0.00954
H35 -0.00102 -0.00015 -0.00025
H36 -0.00133 -0.00414 -0.00174
Zn1 -0.00776 -0.00328 -0.00809
Zn2 -0.01126 -0.00221 0.00647
Zn3 -0.00513 -0.00040 -0.00236
Zn4 -0.00064 0.00038 0.00003
Zn5 -0.00012 -0.00035 0.00126
Zn6 0.00007 -0.00059 0.00048
Zn7 0.00092 -0.00078 0.00064
Zn8 -0.00008 0.00032 -0.00022
Zn9 0.00042 0.00013 -0.00032
Zn10 -0.00563 0.00725 -0.01008
Zn11 -0.00520 -0.00260 0.00057
Zn12 0.00008 0.00027 0.00105
Rb1 0.00101 -0.00029 -0.00025
Rb2 0.00097 -0.00062 0.00075
Rb3 -0.00071 0.00035 -0.00031
Rb4 -0.00077 0.00024 0.00031
Cs1 -0.01415 0.00059 0.00040
Cs2 -0.00023 0.00034 -0.00036
Cs3 0.00105 0.00099 -0.00085
Cs4 -0.00045 -0.00041 0.00060
Au1 0.00133 0.00096 -0.00203
Au2 -0.00065 -0.00074 0.00033
Au3 -0.00412 0.00147 0.00010
Au4 0.07670 -0.00261 0.00475

Au4 moved by -0.00084 0.01498 -0.00003
H1 -0.00028 -0.00013 0.00000
H2 -0.00049 -0.00063 0.00024
H3 0.00002 -0.00007 -0.00001
H4 0.00046 0.00088 -0.00026
H5 0.00013 0.00025 0.00051
H6 0.00019 0.00001 0.00000
H7 -0.00059 0.00229 0.00260
H8 0.00019 0.00307 -0.00459
H9 -0.00071 0.00068 -0.00029
H10 0.00021 -0.00018 -0.00021
H11 0.00027 -0.00033 0.00009
H12 0.00028 -0.00018 0.00030
H13 0.00054 0.00111 0.00373
H14 0.00020 -0.00041 -0.00026
H15 -0.00111 0.00207 -0.00039
H16 -0.00017 0.00061 0.00023
H17 -0.00040 0.00022 0.00028
H18 0.00072 -0.00018 0.00009
H19 -0.00032 -0.00024 0.00022
H20 -0.00026 0.00004 0.00009
H21 0.00018 -0.00028 -0.00049
H22 0.00002 0.00006 -0.00027
H23 0.00005 0.00015 -0.00037
H24 -0.00095 0.00056 0.00029
H25 0.00024 0.00065 0.00042
H26 0.00008 0.00020 -0.00008
H27 -0.00092 0.00030 0.00008
H28 -0.00068 0.00058 0.00014
H29 -0.00083 0.00310 0.00151
H30 0.00072 0.00161 -0.00066
H31 -0.00031 -0.00019 0.00074
H32 0.00035 -0.00030 -0.00009
H33 -0.00093 0.00001 -0.00023
H34 -0.00020 -0.00220 -0.00497
H35 -0.00070 0.00003 -0.00027
H36 0.00247 0.00300 0.00108
Zn1 0.00643 0.00587 0.02497
Zn2 0.00546 0.00463 -0.01142
Zn3 -0.00778 0.01450 -0.01301
Zn4 -0.00058 0.00057 -0.00027
Zn5 -0.00008 -0.00039 0.00118
Zn6 -0.00006 -0.00084 0.00021
Zn7 0.00091 -0.00070 0.00050
Zn8 -0.00006 0.00032 -0.00035
Zn9 0.00041 0.00010 -0.00045
Zn10 -0.01239 0.02518 -0.03170
Zn11 0.00422 0.03361 0.01860
Zn12 0.00155 -0.00090 0.00007
Rb1 0.00102 -0.00025 -0.00023
Rb2 0.00002 0.00022 -0.00044
Rb3 -0.00071 0.00033 -0.00041
Rb4 -0.00018 -0.00057 -0.00022
Cs1 -0.00119 -0.00103 0.00060
Cs2 -0.00001 0.00061 -0.00114
Cs3 -0.00037 0.00012 -0.00012
Cs4 -0.00024 -0.00047 0.00032
Au1 0.00136 0.00103 -0.00199
Au2 -0.00070 -0.00070 0.00035
Au3 0.00038 0.02270 -0.00227
Au4 0.00512 -0.12012 0.01801

Au4 moved by 0.00084 -0.01498 0.00003
H1 -0.00008 0.00003 -0.00006
H2 -0.00052 -0.00079 0.00027
H3 0.00037 -0.00021 -0.00008
H4 0.00044 0.00096 -0.00020
H5 -0.00004 0.00013 0.00049
H6 -0.00006 0.00002 -0.00003
H7 0.00046 -0.00137 -0.00203
H8 0.00002 -0.00283 0.00487
H9 0.00008 -0.00010 -0.00009
H10 0.00012 -0.00030 -0.00068
H11 0.00030 -0.00035 -0.00007
H12 0.00023 -0.00019 0.00008
H13 -0.00103 -0.00151 -0.00280
H14 0.00012 0.00014 0.00025
H15 -0.00068 -0.00205 0.00004
H16 -0.00023 0.00068 -0.00003
H17 -0.00037 0.00015 0.00016
H18 0.00070 -0.00023 -0.00004
H19 -0.00032 -0.00030 0.00013
H20 -0.00022 0.00015 0.00011
H21 0.00020 -0.00023 -0.00054
H22 -0.00017 -0.00009 -0.00013
H23 0.00005 0.00022 -0.00033
H24 -0.00096 0.00051 0.00031
H25 0.00025 0.00065 0.00023
H26 0.00010 0.00024 -0.00030
H27 -0.00097 0.00029 -0.00005
H28 0.00098 -0.00123 -0.00043
H29 0.00106 -0.00387 -0.00120
H30 0.00233 -0.00155 0.00187
H31 -0.00034 -0.00013 0.00040
H32 0.00039 -0.00027 -0.00022
H33 -0.00097 0.00001 -0.00034
H34 -0.00050 0.00288 0.00656
H35 -0.00058 -0.00012 -0.00011
H36 -0.00086 -0.00312 -0.00055
Zn1 -0.00584 -0.00710 -0.02321
Zn2 -0.00535 -0.00310 0.01148
Zn3 0.00945 -0.01487 0.01231
Zn4 -0.00048 0.00045 0.00001
Zn5 -0.00004 -0.00035 0.00133
Zn6 -0.00010 -0.00068 0.00050
Zn7 0.00101 -0.00076 0.00068
Zn8 -0.00016 0.00030 -0.00019
Zn9 0.00044 0.00013 -0.00029
Zn10 0.00961 -0.02336 0.02873
Zn11 -0.00551 -0.03634 -0.01851
Zn12 -0.00150 -0.00041 -0.00068
Rb1 0.00102 -0.00028 -0.00008
Rb2 0.00041 -0.00058 0.00016
Rb3 -0.00071 0.00035 -0.00016
Rb4 -0.00043 0.00040 0.00007
Cs1 0.00208 0.00084 -0.00041
Cs2 0.00025 0.00012 0.00072
Cs3 -0.00018 -0.00004 -0.00072
Cs4 -0.00008 -0.00042 0.00090
Au1 0.00133 0.00095 -0.00202
Au2 -0.00065 -0.00079 0.00034
Au3 0.00301 -0.02052 0.00035
Au4 -0.00687 0.11985 -0.01678

Au4 moved by -0.00199 -0.00056 0.01486
H1 -0.00014 0.00001 -0.00003
H2 -0.00051 -0.00074 0.00022
H3 0.00009 -0.00006 -0.00007
H4 0.00046 0.00097 -0.00019
H5 -0.00001 0.00014 0.00048
H6 0.00018 -0.00007 -0.00001
H7 0.00019 0.00199 0.00638
H8 0.00052 -0.00256 0.00350
H9 0.00016 0.00105 -0.00007
H10 0.00022 -0.00021 -0.00040
H11 0.00029 -0.00035 0.00004
H12 0.00031 -0.00016 0.00032
H13 -0.00036 0.00262 0.00085
H14 -0.00139 -0.00071 0.00152
H15 -0.00073 -0.00041 -0.00066
H16 -0.00016 0.00062 0.00019
H17 -0.00042 0.00018 0.00024
H18 0.00074 -0.00021 0.00007
H19 -0.00032 -0.00023 0.00022
H20 -0.00025 0.00001 0.00014
H21 0.00020 -0.00044 -0.00058
H22 0.00006 0.00011 -0.00032
H23 0.00007 0.00014 -0.00038
H24 -0.00098 0.00072 0.00033
H25 0.00022 0.00071 0.00039
H26 0.00005 0.00016 -0.00008
H27 -0.00095 0.00037 0.00006
H28 0.00100 0.00171 -0.00010
H29 -0.00022 0.00231 0.00257
H30 0.00197 -0.00031 0.00243
H31 -0.00034 -0.00016 0.00074
H32 0.00045 -0.00029 -0.00015
H33 -0.00099 -0.00008 -0.00036
H34 -0.01592 0.01065 0.08584
H35 -0.00067 0.00045 -0.00012
H36 0.00212 0.00258 0.00075
Zn1 0.01291 0.02343 0.04039
Zn2 -0.01929 -0.01226 0.04371
Zn3 0.00425 -0.01114 0.00709
Zn4 -0.00066 0.00048 -0.00019
Zn5 -0.00012 -0.00037 0.00122
Zn6 -0.00003 -0.00076 0.00031
Zn7 0.00098 -0.00077 0.00053
Zn8 -0.00016 0.00032 -0.00036
Zn9 0.00050 0.00012 -0.00045
Zn10 0.01512 -0.03990 0.02018
Zn11 -0.00075 0.00453 0.00348
Zn12 0.00038 -0.00279 -0.00003
Rb1 0.00101 -0.00027 -0.00022
Rb2 0.00007 -0.00018 0.00024
Rb3 -0.00071 0.00034 -0.00039
Rb4 -0.00031 -0.00009 -0.00009
Cs1 -0.00314 0.00049 -0.00101
Cs2 0.00004 0.00090 -0.00025
Cs3 -0.00002 0.00011 0.00014
Cs4 -0.00022 -0.00067 -0.00004
Au1 0.00135 0.00100 -0.00206
Au2 -0.00066 -0.00073 0.00037
Au3 -0.00017 -0.00158 0.00003
Au4 0.00470 0.01927 -0.21636

Au4 moved by 0.00199 0.00056 -0.01486
H1 -0.00022 -0.00010 -0.00004
H2 -0.00050 -0.00068 0.00028
H3 0.00029 -0.00022 -0.00003
H4 0.00044 0.00087 -0.00027
H5 0.00011 0.00024 0.00053
H6 -0.00005 0.00010 -0.00001
H7 -0.00031 -0.00100 -0.00558
H8 -0.00031 0.00272 -0.00322
H9 -0.00076 -0.00045 -0.00031
H10 0.00011 -0.00027 -0.00048
H11 0.00028 -0.00034 -0.00002
H12 0.00020 -0.00021 0.00006
H13 -0.00013 -0.00302 -0.00003
H14 0.00166 0.00041 -0.00149
H15 -0.00108 0.00044 0.00026
H16 -0.00024 0.00067 0.00001
H17 -0.00035 0.00019 0.00020
H18 0.00068 -0.00020 -0.00002
H19 -0.00032 -0.00031 0.00014
H20 -0.00022 0.00018 0.00006
H21 0.00017 -0.00007 -0.00045
H22 -0.00021 -0.00013 -0.00008
H23 0.00002 0.00023 -0.00031
H24 -0.00094 0.00036 0.00026
H25 0.00027 0.00059 0.00025
H26 0.00013 0.00028 -0.00031
H27 -0.00094 0.00022 -0.00002
H28 -0.00070 -0.00230 -0.00022
H29 0.00043 -0.00308 -0.00220
H30 0.00106 0.00039 -0.00124
H31 -0.00031 -0.00016 0.00039
H32 0.00028 -0.00028 -0.00017
H33 -0.00090 0.00009 -0.00021
H34 0.01622 -0.00979 -0.09309
H35 -0.00062 -0.00055 -0.00026
H36 -0.00047 -0.00269 -0.00015
Zn1 -0.01174 -0.02336 -0.03754
Zn2 0.01811 0.01270 -0.04067
Zn3 -0.00294 0.01152 -0.00857
Zn4 -0.00040 0.00053 -0.00007
Zn5 0.00000 -0.00037 0.00129
Zn6 -0.00013 -0.00076 0.00041
Zn7 0.00094 -0.00068 0.00066
Zn8 -0.00006 0.00030 -0.00017
Zn9 0.00034 0.00011 -0.00029
Zn10 -0.01796 0.04217 -0.02244
Zn11 -0.00008 -0.00480 -0.00225
Zn12 -0.00033 0.00144 -0.00060
Rb1 0.00103 -0.00025 -0.00009
Rb2 0.00036 -0.00017 -0.00050
Rb3 -0.00070 0.00034 -0.00018
Rb4 -0.00029 -0.00009 -0.00005
Cs1 0.00407 -0.00070 0.00120
Cs2 0.00020 -0.00016 -0.00017
Cs3 -0.00054 -0.00003 -0.00097
Cs4 -0.00011 -0.00023 0.00126
Au1 0.00134 0.00097 -0.00195
Au2 -0.00068 -0.00076 0.00033
Au3 0.00356 0.00263 -0.00194
Au4 -0.00677 -0.02249 0.22106
```

### The stretched cell

Its vectors, as rows in Å, are:

```
 7.1094   0.0060   0.0094
-0.4177   7.8111  -0.0096
-2.3635  -0.6629  17.7130
```

It returned this stress in GPa, positive in tension:

```
0.1849  0.0014  0.0012
0.0014  0.1837  0.0004
0.0012  0.0004  0.1830
```

So its pressure is -0.1837 GPa from the relaxed cell's -0.0002, at a volume +1.20% from it. The largest force left on an atom is 2.2 meV/Å. Its displaced cells returned these forces in eV/Å, with the shifts in Å:

```
at rest
H1 -0.00014 0.00001 0.00004
H2 -0.00055 -0.00060 0.00035
H3 0.00018 -0.00015 -0.00010
H4 0.00051 0.00080 -0.00035
H5 -0.00003 0.00015 0.00047
H6 0.00008 0.00001 0.00004
H7 -0.00010 -0.00056 -0.00075
H8 0.00005 -0.00035 -0.00014
H9 -0.00005 0.00004 0.00010
H10 0.00025 0.00085 0.00057
H11 0.00032 0.00022 0.00024
H12 -0.00003 0.00015 0.00003
H13 -0.00016 0.00039 0.00042
H14 0.00024 0.00008 -0.00004
H15 -0.00106 0.00008 -0.00062
H16 -0.00027 -0.00008 0.00009
H17 -0.00044 -0.00001 0.00027
H18 0.00088 -0.00024 0.00042
H19 -0.00033 -0.00019 0.00023
H20 -0.00014 0.00010 0.00009
H21 0.00008 -0.00021 -0.00069
H22 -0.00014 -0.00004 -0.00022
H23 0.00004 0.00010 -0.00038
H24 -0.00087 0.00051 0.00046
H25 0.00018 -0.00047 -0.00072
H26 0.00006 -0.00039 -0.00040
H27 -0.00063 0.00002 0.00023
H28 0.00011 0.00073 0.00091
H29 0.00015 0.00016 0.00036
H30 0.00126 0.00011 0.00017
H31 -0.00026 0.00055 0.00066
H32 0.00040 -0.00010 -0.00019
H33 -0.00110 0.00005 -0.00068
H34 -0.00032 -0.00029 0.00042
H35 -0.00070 -0.00026 -0.00016
H36 0.00096 -0.00009 0.00070
Zn1 -0.00004 0.00097 -0.00046
Zn2 -0.00006 -0.00015 0.00013
Zn3 0.00086 -0.00067 0.00068
Zn4 -0.00018 -0.00130 0.00074
Zn5 -0.00042 0.00061 -0.00027
Zn6 0.00017 0.00009 0.00015
Zn7 0.00062 0.00115 -0.00034
Zn8 -0.00042 -0.00050 -0.00013
Zn9 0.00077 -0.00082 0.00107
Zn10 -0.00093 -0.00130 0.00041
Zn11 -0.00065 0.00095 -0.00072
Zn12 0.00026 0.00018 -0.00037
Rb1 0.00102 -0.00020 -0.00018
Rb2 0.00030 -0.00035 -0.00001
Rb3 -0.00070 0.00028 -0.00026
Rb4 -0.00037 0.00012 -0.00021
Cs1 0.00048 0.00002 0.00009
Cs2 0.00021 0.00016 -0.00011
Cs3 -0.00032 -0.00009 -0.00040
Cs4 -0.00027 -0.00026 0.00051
Au1 0.00202 0.00067 -0.00054
Au2 -0.00134 -0.00053 -0.00111
Au3 0.00191 0.00043 0.00049
Au4 -0.00137 -0.00055 -0.00102

H1 moved by 0.01500 0.00001 0.00002
H1 -0.11947 -0.14936 0.13485
H2 -0.00048 -0.00033 0.00071
H3 0.00035 -0.00021 -0.00021
H4 0.00061 0.00090 -0.00030
H5 0.11685 0.15093 -0.13470
H6 -0.00002 -0.00012 0.00025
H7 -0.00012 -0.00073 -0.00081
H8 -0.00030 -0.00055 0.00021
H9 -0.00015 0.00001 0.00008
H10 0.00029 0.00088 0.00063
H11 0.00048 0.00017 -0.00022
H12 0.00001 0.00012 0.00010
H13 -0.00024 0.00044 0.00038
H14 0.00077 0.00031 -0.00030
H15 -0.00148 0.00001 -0.00049
H16 -0.00026 -0.00011 0.00016
H17 -0.00052 -0.00027 0.00100
H18 0.00094 -0.00020 0.00046
H19 -0.00033 -0.00019 0.00023
H20 -0.00014 0.00011 0.00009
H21 0.00008 -0.00021 -0.00069
H22 -0.00014 -0.00004 -0.00022
H23 0.00004 0.00010 -0.00038
H24 -0.00087 0.00051 0.00046
H25 0.00018 -0.00042 -0.00074
H26 0.00005 -0.00039 -0.00037
H27 -0.00067 0.00005 0.00024
H28 0.00010 0.00070 0.00093
H29 0.00014 0.00017 0.00036
H30 0.00131 0.00008 0.00015
H31 -0.00032 0.00063 0.00048
H32 0.00040 -0.00010 -0.00018
H33 -0.00112 0.00004 -0.00066
H34 -0.00029 -0.00037 0.00058
H35 -0.00074 -0.00025 -0.00022
H36 0.00100 -0.00005 0.00066
Zn1 0.00011 0.00108 -0.00038
Zn2 -0.00029 0.00056 -0.00003
Zn3 0.00138 -0.00085 0.00018
Zn4 -0.00030 -0.00136 0.00066
Zn5 -0.00061 0.00072 -0.00012
Zn6 0.00091 0.00021 -0.00076
Zn7 0.00064 0.00106 -0.00039
Zn8 -0.00044 -0.00052 -0.00015
Zn9 0.00083 -0.00076 0.00110
Zn10 -0.00099 -0.00121 0.00043
Zn11 -0.00075 0.00085 -0.00077
Zn12 0.00033 0.00019 -0.00037
Rb1 0.00100 -0.00021 -0.00030
Rb2 0.00179 -0.00140 -0.00062
Rb3 -0.00071 0.00029 -0.00037
Rb4 0.00018 -0.00086 0.00086
Cs1 0.00049 0.00002 0.00014
Cs2 0.00021 0.00015 -0.00013
Cs3 -0.00057 0.00004 0.00000
Cs4 -0.00028 -0.00025 0.00054
Au1 0.00211 0.00072 -0.00053
Au2 -0.00136 -0.00056 -0.00114
Au3 0.00182 0.00050 0.00061
Au4 -0.00147 -0.00066 -0.00100

H1 moved by -0.01500 -0.00001 -0.00002
H1 0.11310 0.15411 -0.13918
H2 -0.00061 -0.00086 0.00000
H3 0.00000 -0.00009 0.00000
H4 0.00041 0.00069 -0.00040
H5 -0.11089 -0.15537 0.13993
H6 0.00019 0.00015 -0.00016
H7 -0.00007 -0.00040 -0.00069
H8 0.00039 -0.00018 -0.00047
H9 0.00004 0.00007 0.00012
H10 0.00021 0.00081 0.00052
H11 0.00016 0.00028 0.00072
H12 -0.00007 0.00018 -0.00003
H13 -0.00008 0.00035 0.00045
H14 -0.00028 -0.00011 0.00020
H15 -0.00062 0.00015 -0.00072
H16 -0.00028 -0.00006 0.00002
H17 -0.00035 0.00025 -0.00044
H18 0.00082 -0.00028 0.00038
H19 -0.00033 -0.00019 0.00023
H20 -0.00014 0.00010 0.00009
H21 0.00008 -0.00021 -0.00069
H22 -0.00014 -0.00003 -0.00023
H23 0.00003 0.00010 -0.00038
H24 -0.00086 0.00051 0.00046
H25 0.00018 -0.00051 -0.00070
H26 0.00006 -0.00038 -0.00043
H27 -0.00059 0.00000 0.00022
H28 0.00011 0.00076 0.00090
H29 0.00015 0.00015 0.00037
H30 0.00122 0.00015 0.00019
H31 -0.00020 0.00047 0.00084
H32 0.00040 -0.00010 -0.00021
H33 -0.00109 0.00005 -0.00070
H34 -0.00035 -0.00022 0.00027
H35 -0.00065 -0.00027 -0.00010
H36 0.00093 -0.00013 0.00074
Zn1 -0.00018 0.00087 -0.00054
Zn2 0.00012 -0.00086 0.00029
Zn3 0.00033 -0.00050 0.00116
Zn4 -0.00006 -0.00124 0.00082
Zn5 -0.00022 0.00049 -0.00043
Zn6 -0.00055 -0.00002 0.00102
Zn7 0.00059 0.00125 -0.00029
Zn8 -0.00040 -0.00047 -0.00010
Zn9 0.00071 -0.00088 0.00103
Zn10 -0.00087 -0.00139 0.00039
Zn11 -0.00055 0.00104 -0.00068
Zn12 0.00019 0.00017 -0.00038
Rb1 0.00104 -0.00019 -0.00006
Rb2 -0.00119 0.00076 0.00062
Rb3 -0.00069 0.00027 -0.00016
Rb4 -0.00083 0.00105 -0.00121
Cs1 0.00047 0.00002 0.00005
Cs2 0.00021 0.00016 -0.00009
Cs3 -0.00005 -0.00022 -0.00078
Cs4 -0.00026 -0.00027 0.00048
Au1 0.00192 0.00062 -0.00054
Au2 -0.00133 -0.00050 -0.00109
Au3 0.00201 0.00035 0.00038
Au4 -0.00127 -0.00045 -0.00104

H1 moved by -0.00080 0.01498 -0.00002
H1 -0.14028 -0.21633 0.17781
H2 -0.00038 -0.00017 0.00099
H3 0.00002 0.00004 -0.00005
H4 0.00060 0.00105 -0.00026
H5 0.14125 0.21364 -0.17916
H6 0.00025 0.00002 -0.00011
H7 -0.00041 -0.00072 -0.00073
H8 0.00000 0.00009 -0.00028
H9 -0.00015 -0.00015 0.00007
H10 0.00027 0.00085 0.00058
H11 -0.00007 0.00024 0.00100
H12 -0.00003 0.00013 0.00005
H13 -0.00007 0.00038 0.00036
H14 -0.00051 -0.00062 0.00053
H15 -0.00130 0.00043 -0.00090
H16 -0.00029 -0.00009 0.00011
H17 -0.00034 -0.00020 0.00028
H18 0.00089 -0.00025 0.00055
H19 -0.00033 -0.00018 0.00023
H20 -0.00014 0.00011 0.00008
H21 0.00008 -0.00021 -0.00069
H22 -0.00014 -0.00004 -0.00021
H23 0.00004 0.00009 -0.00038
H24 -0.00086 0.00050 0.00045
H25 0.00019 -0.00045 -0.00067
H26 0.00006 -0.00039 -0.00034
H27 -0.00063 0.00003 0.00026
H28 0.00009 0.00069 0.00095
H29 0.00014 0.00018 0.00038
H30 0.00132 0.00005 0.00018
H31 -0.00029 0.00055 0.00064
H32 0.00039 -0.00010 -0.00016
H33 -0.00109 0.00006 -0.00064
H34 -0.00019 -0.00037 0.00068
H35 -0.00075 -0.00025 -0.00019
H36 0.00097 -0.00005 0.00069
Zn1 -0.00008 0.00137 -0.00052
Zn2 0.00186 -0.00017 0.00010
Zn3 0.00109 -0.00088 0.00058
Zn4 -0.00019 -0.00137 0.00072
Zn5 -0.00031 0.00060 -0.00071
Zn6 0.00034 0.00061 -0.00100
Zn7 0.00061 0.00113 -0.00038
Zn8 -0.00041 -0.00052 -0.00016
Zn9 0.00074 -0.00084 0.00103
Zn10 -0.00098 -0.00111 0.00038
Zn11 -0.00070 0.00085 -0.00081
Zn12 0.00031 0.00020 -0.00039
Rb1 0.00101 -0.00023 -0.00027
Rb2 -0.00118 0.00022 0.00110
Rb3 -0.00070 0.00029 -0.00030
Rb4 -0.00089 0.00081 -0.00075
Cs1 0.00043 0.00005 -0.00014
Cs2 0.00020 0.00015 -0.00022
Cs3 -0.00002 0.00052 0.00122
Cs4 -0.00028 -0.00026 0.00044
Au1 0.00211 0.00066 -0.00048
Au2 -0.00134 -0.00050 -0.00106
Au3 0.00196 0.00048 0.00056
Au4 -0.00187 -0.00065 -0.00104

H1 moved by 0.00080 -0.01498 0.00002
H1 0.15107 0.21808 -0.19084
H2 -0.00071 -0.00101 -0.00026
H3 0.00034 -0.00034 -0.00016
H4 0.00042 0.00055 -0.00044
H5 -0.15228 -0.21511 0.19310
H6 -0.00009 0.00000 0.00020
H7 0.00021 -0.00041 -0.00077
H8 0.00012 -0.00078 -0.00001
H9 0.00005 0.00022 0.00013
H10 0.00023 0.00084 0.00058
H11 0.00071 0.00021 -0.00049
H12 -0.00003 0.00017 0.00002
H13 -0.00025 0.00041 0.00048
H14 0.00093 0.00074 -0.00056
H15 -0.00082 -0.00027 -0.00035
H16 -0.00025 -0.00008 0.00007
H17 -0.00053 0.00017 0.00028
H18 0.00088 -0.00023 0.00029
H19 -0.00033 -0.00019 0.00023
H20 -0.00015 0.00010 0.00010
H21 0.00008 -0.00021 -0.00070
H22 -0.00014 -0.00003 -0.00023
H23 0.00004 0.00010 -0.00038
H24 -0.00087 0.00052 0.00047
H25 0.00018 -0.00049 -0.00076
H26 0.00005 -0.00038 -0.00046
H27 -0.00063 0.00002 0.00020
H28 0.00012 0.00076 0.00088
H29 0.00016 0.00015 0.00035
H30 0.00122 0.00018 0.00016
H31 -0.00023 0.00055 0.00068
H32 0.00041 -0.00010 -0.00022
H33 -0.00111 0.00004 -0.00072
H34 -0.00044 -0.00023 0.00017
H35 -0.00065 -0.00027 -0.00013
H36 0.00095 -0.00013 0.00071
Zn1 0.00001 0.00058 -0.00040
Zn2 -0.00191 -0.00017 0.00018
Zn3 0.00063 -0.00047 0.00080
Zn4 -0.00017 -0.00123 0.00075
Zn5 -0.00052 0.00062 0.00016
Zn6 0.00003 -0.00041 0.00126
Zn7 0.00062 0.00118 -0.00030
Zn8 -0.00042 -0.00048 -0.00009
Zn9 0.00080 -0.00080 0.00110
Zn10 -0.00088 -0.00150 0.00044
Zn11 -0.00060 0.00104 -0.00064
Zn12 0.00020 0.00016 -0.00035
Rb1 0.00103 -0.00017 -0.00009
Rb2 0.00169 -0.00085 -0.00108
Rb3 -0.00070 0.00026 -0.00022
Rb4 0.00014 -0.00054 0.00034
Cs1 0.00053 -0.00001 0.00032
Cs2 0.00022 0.00016 0.00000
Cs3 -0.00062 -0.00068 -0.00202
Cs4 -0.00026 -0.00026 0.00057
Au1 0.00192 0.00068 -0.00059
Au2 -0.00135 -0.00057 -0.00117
Au3 0.00187 0.00037 0.00042
Au4 -0.00090 -0.00046 -0.00101

H1 moved by -0.00198 -0.00056 0.01486
H1 0.16190 0.22665 -0.20939
H2 -0.00054 -0.00059 0.00038
H3 0.00008 -0.00004 0.00013
H4 0.00059 0.00103 0.00014
H5 -0.16208 -0.22873 0.20145
H6 0.00012 0.00015 -0.00020
H7 0.00012 -0.00040 -0.00073
H8 -0.00003 -0.00048 0.00018
H9 0.00014 0.00021 0.00017
H10 0.00027 0.00084 0.00024
H11 0.00008 0.00038 0.00046
H12 -0.00011 0.00012 -0.00016
H13 -0.00011 0.00040 0.00053
H14 0.00053 0.00050 0.00039
H15 -0.00085 -0.00012 -0.00026
H16 -0.00026 -0.00004 0.00000
H17 -0.00040 -0.00020 0.00084
H18 0.00083 -0.00020 0.00029
H19 -0.00033 -0.00019 0.00024
H20 -0.00014 0.00010 0.00009
H21 0.00008 -0.00022 -0.00069
H22 -0.00013 -0.00002 -0.00022
H23 0.00004 0.00010 -0.00039
H24 -0.00086 0.00051 0.00045
H25 0.00018 -0.00052 -0.00063
H26 0.00005 -0.00038 -0.00038
H27 -0.00056 -0.00005 0.00026
H28 0.00011 0.00074 0.00099
H29 0.00015 0.00013 0.00042
H30 0.00124 0.00015 0.00025
H31 -0.00005 0.00043 0.00100
H32 0.00038 -0.00011 -0.00017
H33 -0.00109 0.00007 -0.00066
H34 -0.00038 -0.00029 0.00041
H35 -0.00064 -0.00029 -0.00003
H36 0.00096 -0.00012 0.00077
Zn1 -0.00020 0.00077 -0.00046
Zn2 -0.00092 -0.00032 0.00016
Zn3 0.00065 -0.00059 0.00076
Zn4 -0.00017 -0.00115 0.00103
Zn5 -0.00028 0.00035 -0.00034
Zn6 0.00016 -0.00032 0.00185
Zn7 0.00058 0.00137 -0.00032
Zn8 -0.00038 -0.00046 -0.00015
Zn9 0.00070 -0.00094 0.00096
Zn10 -0.00090 -0.00137 0.00037
Zn11 -0.00059 0.00097 -0.00073
Zn12 0.00019 0.00018 -0.00043
Rb1 0.00103 -0.00019 -0.00002
Rb2 -0.00054 0.00040 0.00017
Rb3 -0.00073 0.00029 -0.00032
Rb4 0.00015 -0.00037 0.00062
Cs1 0.00052 -0.00005 0.00015
Cs2 0.00019 0.00016 -0.00024
Cs3 0.00061 0.00210 0.00266
Cs4 -0.00027 -0.00027 0.00031
Au1 0.00146 0.00055 -0.00052
Au2 -0.00133 -0.00047 -0.00104
Au3 0.00196 0.00035 0.00038
Au4 -0.00118 -0.00050 -0.00099

H1 moved by 0.00198 0.00056 -0.01486
H1 -0.15198 -0.21008 0.20797
H2 -0.00055 -0.00060 0.00032
H3 0.00028 -0.00026 -0.00034
H4 0.00042 0.00057 -0.00083
H5 0.15184 0.21261 -0.19877
H6 0.00004 -0.00012 0.00029
H7 -0.00032 -0.00073 -0.00076
H8 0.00015 -0.00023 -0.00048
H9 -0.00024 -0.00013 0.00003
H10 0.00023 0.00085 0.00092
H11 0.00056 0.00007 0.00004
H12 0.00005 0.00019 0.00023
H13 -0.00020 0.00039 0.00030
H14 -0.00006 -0.00034 -0.00049
H15 -0.00126 0.00028 -0.00099
H16 -0.00028 -0.00012 0.00019
H17 -0.00046 0.00018 -0.00028
H18 0.00094 -0.00028 0.00055
H19 -0.00033 -0.00019 0.00022
H20 -0.00014 0.00011 0.00009
H21 0.00008 -0.00020 -0.00069
H22 -0.00014 -0.00005 -0.00022
H23 0.00004 0.00009 -0.00037
H24 -0.00087 0.00050 0.00047
H25 0.00019 -0.00041 -0.00081
H26 0.00006 -0.00039 -0.00042
H27 -0.00070 0.00010 0.00020
H28 0.00010 0.00071 0.00084
H29 0.00014 0.00020 0.00030
H30 0.00129 0.00008 0.00009
H31 -0.00046 0.00068 0.00033
H32 0.00042 -0.00010 -0.00021
H33 -0.00112 0.00002 -0.00070
H34 -0.00026 -0.00030 0.00043
H35 -0.00076 -0.00023 -0.00029
H36 0.00096 -0.00006 0.00063
Zn1 0.00013 0.00118 -0.00047
Zn2 0.00081 -0.00001 0.00009
Zn3 0.00106 -0.00075 0.00062
Zn4 -0.00019 -0.00145 0.00045
Zn5 -0.00056 0.00087 -0.00021
Zn6 0.00020 0.00051 -0.00159
Zn7 0.00065 0.00094 -0.00035
Zn8 -0.00046 -0.00053 -0.00010
Zn9 0.00085 -0.00070 0.00118
Zn10 -0.00096 -0.00124 0.00045
Zn11 -0.00071 0.00092 -0.00072
Zn12 0.00033 0.00018 -0.00032
Rb1 0.00101 -0.00021 -0.00033
Rb2 0.00115 -0.00111 -0.00021
Rb3 -0.00067 0.00027 -0.00020
Rb4 -0.00090 0.00062 -0.00105
Cs1 0.00044 0.00009 0.00004
Cs2 0.00022 0.00016 0.00003
Cs3 -0.00128 -0.00238 -0.00361
Cs4 -0.00028 -0.00025 0.00071
Au1 0.00257 0.00079 -0.00055
Au2 -0.00136 -0.00060 -0.00119
Au3 0.00187 0.00050 0.00060
Au4 -0.00157 -0.00061 -0.00105

H2 moved by 0.01500 0.00001 0.00002
H1 -0.00007 0.00018 0.00006
H2 -0.13611 -0.18483 0.11158
H3 0.00030 -0.00013 -0.00021
H4 0.13364 0.18449 -0.11249
H5 -0.00005 0.00011 0.00045
H6 -0.00001 0.00004 0.00013
H7 -0.00010 -0.00074 -0.00037
H8 0.00017 -0.00033 -0.00015
H9 -0.00012 0.00002 0.00014
H10 0.00026 0.00088 0.00055
H11 0.00060 0.00042 0.00006
H12 0.00003 0.00003 -0.00012
H13 -0.00015 0.00038 0.00043
H14 0.00034 0.00011 -0.00039
H15 -0.00108 0.00007 -0.00063
H16 -0.00030 -0.00002 0.00000
H17 -0.00052 -0.00006 0.00033
H18 0.00180 -0.00045 0.00090
H19 -0.00033 -0.00018 0.00023
H20 -0.00015 0.00010 0.00009
H21 0.00008 -0.00021 -0.00069
H22 -0.00014 -0.00003 -0.00022
H23 0.00004 0.00010 -0.00038
H24 -0.00087 0.00051 0.00046
H25 0.00018 -0.00047 -0.00072
H26 0.00005 -0.00040 -0.00040
H27 -0.00069 0.00005 0.00025
H28 0.00010 0.00071 0.00095
H29 0.00014 0.00016 0.00039
H30 0.00128 0.00011 0.00018
H31 -0.00029 0.00056 0.00060
H32 0.00044 -0.00011 -0.00014
H33 -0.00110 0.00003 -0.00059
H34 -0.00034 -0.00031 0.00051
H35 -0.00070 -0.00026 -0.00015
H36 0.00097 -0.00009 0.00070
Zn1 0.00014 0.00111 -0.00069
Zn2 -0.00052 -0.00031 0.00013
Zn3 0.00093 -0.00069 0.00069
Zn4 -0.00018 -0.00131 0.00074
Zn5 -0.00095 0.00053 -0.00008
Zn6 0.00050 0.00018 0.00018
Zn7 0.00065 0.00113 -0.00031
Zn8 -0.00050 -0.00052 -0.00011
Zn9 0.00095 -0.00081 0.00102
Zn10 -0.00095 -0.00127 0.00039
Zn11 -0.00066 0.00095 -0.00075
Zn12 0.00028 0.00018 -0.00039
Rb1 0.00106 -0.00026 0.00010
Rb2 0.00200 -0.00002 0.00013
Rb3 -0.00070 0.00033 -0.00034
Rb4 -0.00086 0.00052 0.00009
Cs1 0.00050 0.00001 0.00012
Cs2 0.00021 0.00015 -0.00019
Cs3 -0.00030 -0.00009 -0.00033
Cs4 -0.00027 -0.00026 0.00047
Au1 0.00208 0.00068 -0.00058
Au2 -0.00130 -0.00058 -0.00112
Au3 0.00189 0.00044 0.00051
Au4 -0.00130 -0.00053 -0.00101

H2 moved by -0.01500 -0.00001 -0.00002
H1 -0.00020 -0.00016 0.00002
H2 0.12973 0.19081 -0.11523
H3 0.00006 -0.00016 0.00001
H4 -0.12727 -0.19007 0.11617
H5 -0.00001 0.00019 0.00048
H6 0.00017 -0.00002 -0.00005
H7 -0.00008 -0.00039 -0.00112
H8 -0.00005 -0.00038 -0.00013
H9 0.00002 0.00007 0.00006
H10 0.00025 0.00081 0.00059
H11 0.00004 0.00002 0.00043
H12 -0.00008 0.00028 0.00019
H13 -0.00016 0.00041 0.00040
H14 0.00013 0.00006 0.00031
H15 -0.00103 0.00009 -0.00060
H16 -0.00025 -0.00015 0.00018
H17 -0.00035 0.00003 0.00022
H18 -0.00003 -0.00004 -0.00006
H19 -0.00033 -0.00019 0.00023
H20 -0.00014 0.00010 0.00009
H21 0.00008 -0.00021 -0.00069
H22 -0.00014 -0.00004 -0.00022
H23 0.00003 0.00010 -0.00038
H24 -0.00086 0.00051 0.00046
H25 0.00019 -0.00046 -0.00072
H26 0.00006 -0.00038 -0.00041
H27 -0.00057 0.00000 0.00021
H28 0.00011 0.00074 0.00088
H29 0.00015 0.00017 0.00033
H30 0.00125 0.00012 0.00016
H31 -0.00023 0.00054 0.00073
H32 0.00036 -0.00010 -0.00024
H33 -0.00110 0.00007 -0.00076
H34 -0.00030 -0.00028 0.00033
H35 -0.00069 -0.00026 -0.00017
H36 0.00095 -0.00009 0.00069
Zn1 -0.00022 0.00083 -0.00023
Zn2 0.00038 0.00000 0.00015
Zn3 0.00079 -0.00065 0.00069
Zn4 -0.00019 -0.00129 0.00075
Zn5 0.00012 0.00068 -0.00046
Zn6 -0.00015 0.00002 0.00012
Zn7 0.00058 0.00118 -0.00036
Zn8 -0.00034 -0.00048 -0.00014
Zn9 0.00060 -0.00083 0.00111
Zn10 -0.00091 -0.00134 0.00043
Zn11 -0.00064 0.00094 -0.00070
Zn12 0.00024 0.00018 -0.00036
Rb1 0.00097 -0.00013 -0.00045
Rb2 -0.00147 -0.00067 -0.00020
Rb3 -0.00069 0.00022 -0.00018
Rb4 0.00011 -0.00028 -0.00050
Cs1 0.00047 0.00003 0.00007
Cs2 0.00020 0.00016 -0.00003
Cs3 -0.00033 -0.00009 -0.00047
Cs4 -0.00027 -0.00026 0.00055
Au1 0.00195 0.00065 -0.00049
Au2 -0.00138 -0.00049 -0.00110
Au3 0.00194 0.00042 0.00047
Au4 -0.00144 -0.00057 -0.00103

H2 moved by -0.00080 0.01498 -0.00002
H1 0.00012 0.00043 0.00009
H2 -0.17332 -0.27097 0.15786
H3 0.00006 -0.00011 0.00004
H4 0.17360 0.26922 -0.15773
H5 -0.00007 0.00014 0.00057
H6 0.00013 0.00006 -0.00019
H7 -0.00028 -0.00045 -0.00039
H8 0.00018 -0.00040 -0.00054
H9 -0.00006 0.00008 0.00016
H10 0.00041 0.00095 0.00044
H11 0.00044 0.00010 0.00025
H12 -0.00026 0.00019 -0.00021
H13 -0.00017 0.00038 0.00047
H14 0.00019 0.00025 -0.00023
H15 -0.00105 0.00005 -0.00069
H16 -0.00046 -0.00006 0.00013
H17 0.00002 0.00066 0.00002
H18 0.00069 -0.00031 0.00033
H19 -0.00033 -0.00018 0.00023
H20 -0.00015 0.00010 0.00009
H21 0.00008 -0.00021 -0.00069
H22 -0.00014 -0.00003 -0.00022
H23 0.00004 0.00009 -0.00038
H24 -0.00086 0.00051 0.00046
H25 0.00020 -0.00045 -0.00071
H26 0.00006 -0.00041 -0.00040
H27 -0.00068 0.00010 0.00026
H28 0.00010 0.00073 0.00092
H29 0.00014 0.00016 0.00038
H30 0.00126 0.00012 0.00017
H31 -0.00033 0.00057 0.00054
H32 0.00045 -0.00012 -0.00013
H33 -0.00114 0.00000 -0.00066
H34 -0.00034 -0.00028 0.00043
H35 -0.00069 -0.00026 -0.00016
H36 0.00096 -0.00010 0.00069
Zn1 0.00006 0.00107 -0.00068
Zn2 -0.00030 -0.00055 0.00043
Zn3 0.00079 -0.00062 0.00094
Zn4 0.00012 -0.00172 0.00079
Zn5 -0.00039 0.00084 -0.00024
Zn6 -0.00039 0.00062 0.00015
Zn7 0.00067 0.00101 -0.00031
Zn8 -0.00050 -0.00049 -0.00013
Zn9 0.00087 -0.00076 0.00112
Zn10 -0.00093 -0.00131 0.00039
Zn11 -0.00064 0.00099 -0.00071
Zn12 0.00027 0.00017 -0.00038
Rb1 0.00106 -0.00008 0.00039
Rb2 -0.00019 -0.00051 0.00003
Rb3 -0.00070 0.00028 -0.00018
Rb4 -0.00001 0.00062 -0.00052
Cs1 0.00049 0.00001 0.00011
Cs2 0.00022 0.00016 -0.00014
Cs3 -0.00032 -0.00007 -0.00043
Cs4 -0.00027 -0.00026 0.00052
Au1 0.00218 0.00072 -0.00056
Au2 -0.00151 -0.00060 -0.00118
Au3 0.00189 0.00039 0.00044
Au4 -0.00130 -0.00048 -0.00104

H2 moved by 0.00080 -0.01498 0.00002
H1 -0.00040 -0.00041 -0.00002
H2 0.18827 0.27784 -0.17096
H3 0.00029 -0.00018 -0.00024
H4 -0.18861 -0.27568 0.17086
H5 0.00002 0.00016 0.00036
H6 0.00003 -0.00003 0.00027
H7 0.00009 -0.00066 -0.00110
H8 -0.00007 -0.00031 0.00026
H9 -0.00004 0.00001 0.00004
H10 0.00009 0.00074 0.00070
H11 0.00020 0.00035 0.00024
H12 0.00018 0.00011 0.00027
H13 -0.00015 0.00041 0.00036
H14 0.00028 -0.00009 0.00014
H15 -0.00106 0.00010 -0.00055
H16 -0.00009 -0.00011 0.00006
H17 -0.00089 -0.00070 0.00052
H18 0.00106 -0.00017 0.00050
H19 -0.00033 -0.00020 0.00023
H20 -0.00014 0.00010 0.00009
H21 0.00008 -0.00021 -0.00069
H22 -0.00014 -0.00004 -0.00022
H23 0.00004 0.00010 -0.00038
H24 -0.00087 0.00051 0.00046
H25 0.00017 -0.00048 -0.00073
H26 0.00005 -0.00036 -0.00041
H27 -0.00058 -0.00005 0.00020
H28 0.00011 0.00073 0.00091
H29 0.00015 0.00016 0.00034
H30 0.00127 0.00011 0.00017
H31 -0.00018 0.00053 0.00079
H32 0.00035 -0.00009 -0.00026
H33 -0.00107 0.00009 -0.00069
H34 -0.00030 -0.00031 0.00042
H35 -0.00070 -0.00026 -0.00016
H36 0.00097 -0.00008 0.00071
Zn1 -0.00014 0.00087 -0.00025
Zn2 0.00016 0.00025 -0.00015
Zn3 0.00093 -0.00072 0.00043
Zn4 -0.00048 -0.00089 0.00069
Zn5 -0.00044 0.00038 -0.00031
Zn6 0.00074 -0.00042 0.00015
Zn7 0.00057 0.00129 -0.00036
Zn8 -0.00034 -0.00050 -0.00013
Zn9 0.00068 -0.00088 0.00102
Zn10 -0.00093 -0.00130 0.00043
Zn11 -0.00066 0.00091 -0.00074
Zn12 0.00025 0.00019 -0.00036
Rb1 0.00098 -0.00032 -0.00074
Rb2 0.00078 -0.00018 -0.00005
Rb3 -0.00070 0.00028 -0.00035
Rb4 -0.00072 -0.00039 0.00011
Cs1 0.00047 0.00003 0.00008
Cs2 0.00020 0.00015 -0.00008
Cs3 -0.00031 -0.00011 -0.00037
Cs4 -0.00027 -0.00026 0.00050
Au1 0.00185 0.00062 -0.00051
Au2 -0.00119 -0.00047 -0.00104
Au3 0.00194 0.00046 0.00054
Au4 -0.00144 -0.00062 -0.00100

H2 moved by -0.00198 -0.00056 0.01486
H1 0.00019 0.00060 0.00013
H2 0.13893 0.20830 -0.12718
H3 0.00016 -0.00009 -0.00010
H4 -0.13952 -0.20733 0.12495
H5 -0.00004 0.00023 0.00102
H6 0.00015 -0.00011 0.00010
H7 0.00023 -0.00022 -0.00101
H8 0.00010 -0.00049 -0.00002
H9 0.00004 0.00007 0.00011
H10 0.00015 0.00081 0.00058
H11 0.00034 0.00025 0.00011
H12 -0.00038 -0.00016 -0.00006
H13 -0.00016 0.00041 0.00040
H14 0.00014 -0.00002 -0.00009
H15 -0.00095 0.00005 -0.00052
H16 -0.00035 -0.00013 -0.00004
H17 -0.00058 -0.00026 0.00015
H18 0.00103 -0.00030 0.00040
H19 -0.00033 -0.00019 0.00022
H20 -0.00015 0.00010 0.00010
H21 0.00008 -0.00021 -0.00070
H22 -0.00014 -0.00004 -0.00023
H23 0.00004 0.00010 -0.00038
H24 -0.00087 0.00051 0.00047
H25 0.00019 -0.00046 -0.00081
H26 0.00005 -0.00037 -0.00046
H27 -0.00064 0.00002 0.00020
H28 0.00012 0.00076 0.00084
H29 0.00016 0.00017 0.00031
H30 0.00123 0.00014 0.00014
H31 -0.00024 0.00055 0.00058
H32 0.00042 -0.00010 -0.00023
H33 -0.00110 0.00007 -0.00071
H34 -0.00036 -0.00024 0.00022
H35 -0.00067 -0.00026 -0.00018
H36 0.00095 -0.00011 0.00067
Zn1 -0.00028 0.00071 -0.00015
Zn2 -0.00021 -0.00010 0.00046
Zn3 0.00074 -0.00057 0.00070
Zn4 0.00014 -0.00125 0.00080
Zn5 -0.00049 0.00058 -0.00017
Zn6 0.00015 -0.00015 0.00031
Zn7 0.00066 0.00116 -0.00028
Zn8 -0.00045 -0.00053 -0.00007
Zn9 0.00075 -0.00082 0.00110
Zn10 -0.00089 -0.00141 0.00045
Zn11 -0.00062 0.00097 -0.00065
Zn12 0.00021 0.00018 -0.00033
Rb1 0.00086 -0.00055 0.00159
Rb2 0.00052 -0.00006 -0.00026
Rb3 -0.00072 0.00032 -0.00017
Rb4 0.00005 -0.00036 -0.00037
Cs1 0.00048 0.00003 0.00013
Cs2 0.00022 0.00016 0.00003
Cs3 -0.00031 -0.00011 -0.00055
Cs4 -0.00026 -0.00026 0.00062
Au1 0.00192 0.00069 -0.00055
Au2 -0.00142 -0.00050 -0.00100
Au3 0.00196 0.00040 0.00046
Au4 -0.00123 -0.00057 -0.00103

H2 moved by 0.00198 0.00056 -0.01486
H1 -0.00047 -0.00059 -0.00006
H2 -0.13484 -0.20006 0.13263
H3 0.00019 -0.00020 -0.00011
H4 0.13537 0.19948 -0.13051
H5 -0.00001 0.00007 -0.00010
H6 0.00000 0.00014 -0.00001
H7 -0.00043 -0.00092 -0.00049
H8 0.00001 -0.00021 -0.00027
H9 -0.00014 0.00001 0.00009
H10 0.00036 0.00088 0.00057
H11 0.00030 0.00019 0.00038
H12 0.00032 0.00048 0.00013
H13 -0.00015 0.00038 0.00044
H14 0.00034 0.00018 0.00000
H15 -0.00116 0.00011 -0.00072
H16 -0.00020 -0.00004 0.00023
H17 -0.00029 0.00023 0.00040
H18 0.00073 -0.00017 0.00044
H19 -0.00033 -0.00018 0.00024
H20 -0.00014 0.00010 0.00008
H21 0.00008 -0.00021 -0.00069
H22 -0.00014 -0.00003 -0.00021
H23 0.00004 0.00010 -0.00039
H24 -0.00086 0.00051 0.00045
H25 0.00017 -0.00047 -0.00062
H26 0.00006 -0.00040 -0.00034
H27 -0.00062 0.00003 0.00026
H28 0.00010 0.00070 0.00099
H29 0.00014 0.00016 0.00042
H30 0.00130 0.00008 0.00021
H31 -0.00027 0.00055 0.00075
H32 0.00038 -0.00011 -0.00015
H33 -0.00110 0.00003 -0.00064
H34 -0.00028 -0.00035 0.00064
H35 -0.00072 -0.00026 -0.00014
H36 0.00098 -0.00007 0.00072
Zn1 0.00021 0.00125 -0.00077
Zn2 0.00009 -0.00021 -0.00017
Zn3 0.00098 -0.00078 0.00067
Zn4 -0.00051 -0.00136 0.00069
Zn5 -0.00035 0.00064 -0.00038
Zn6 0.00020 0.00034 -0.00001
Zn7 0.00057 0.00115 -0.00040
Zn8 -0.00039 -0.00046 -0.00018
Zn9 0.00079 -0.00082 0.00103
Zn10 -0.00097 -0.00119 0.00038
Zn11 -0.00068 0.00092 -0.00080
Zn12 0.00031 0.00018 -0.00041
Rb1 0.00119 0.00016 -0.00185
Rb2 0.00007 -0.00063 0.00026
Rb3 -0.00068 0.00023 -0.00035
Rb4 -0.00080 0.00062 -0.00002
Cs1 0.00048 0.00002 0.00006
Cs2 0.00019 0.00015 -0.00025
Cs3 -0.00032 -0.00007 -0.00025
Cs4 -0.00028 -0.00026 0.00039
Au1 0.00212 0.00065 -0.00052
Au2 -0.00127 -0.00057 -0.00123
Au3 0.00187 0.00045 0.00052
Au4 -0.00153 -0.00054 -0.00101

H3 moved by 0.01500 0.00001 0.00002
H1 0.00004 -0.00014 -0.00004
H2 -0.00043 -0.00070 0.00035
H3 -0.19167 0.15272 0.19533
H4 0.00045 0.00088 -0.00035
H5 -0.00022 -0.00006 0.00060
H6 0.18692 -0.15310 -0.19462
H7 0.00105 -0.00128 -0.00159
H8 0.00008 -0.00048 -0.00020
H9 0.00109 0.00011 0.00027
H10 0.00015 0.00088 0.00108
H11 0.00038 0.00036 0.00020
H12 -0.00030 0.00013 0.00009
H13 -0.00007 0.00041 0.00048
H14 0.00008 0.00041 0.00031
H15 -0.00098 0.00006 -0.00058
H16 -0.00031 -0.00016 0.00018
H17 0.00007 -0.00033 -0.00026
H18 0.00084 -0.00025 0.00035
H19 -0.00033 -0.00019 0.00023
H20 -0.00014 0.00010 0.00009
H21 0.00008 -0.00021 -0.00069
H22 -0.00014 -0.00003 -0.00022
H23 0.00004 0.00010 -0.00038
H24 -0.00086 0.00051 0.00046
H25 0.00018 -0.00049 -0.00067
H26 0.00005 -0.00039 -0.00035
H27 -0.00060 0.00001 0.00023
H28 0.00010 0.00074 0.00096
H29 0.00015 0.00015 0.00039
H30 0.00126 0.00012 0.00021
H31 -0.00021 0.00051 0.00088
H32 0.00039 -0.00010 -0.00019
H33 -0.00108 0.00004 -0.00068
H34 -0.00035 -0.00022 0.00029
H35 -0.00069 -0.00026 -0.00012
H36 0.00095 -0.00011 0.00074
Zn1 -0.00055 0.00059 0.00000
Zn2 0.00086 -0.00017 0.00009
Zn3 0.00071 -0.00063 0.00063
Zn4 0.00034 -0.00087 0.00003
Zn5 -0.00026 0.00056 -0.00019
Zn6 -0.00053 -0.00070 -0.00044
Zn7 0.00057 0.00124 -0.00035
Zn8 -0.00037 -0.00051 -0.00014
Zn9 0.00074 -0.00080 0.00104
Zn10 -0.00088 -0.00137 0.00037
Zn11 -0.00063 0.00097 -0.00073
Zn12 0.00023 0.00018 -0.00040
Rb1 0.00107 -0.00022 0.00000
Rb2 0.00022 0.00058 0.00047
Rb3 -0.00068 0.00027 -0.00017
Rb4 0.00194 0.00118 -0.00013
Cs1 0.00046 0.00000 -0.00002
Cs2 0.00020 0.00016 -0.00016
Cs3 -0.00039 0.00018 -0.00094
Cs4 -0.00027 -0.00026 0.00042
Au1 0.00198 0.00074 -0.00044
Au2 -0.00144 -0.00053 -0.00110
Au3 0.00198 0.00042 0.00049
Au4 -0.00129 -0.00072 -0.00111

H3 moved by -0.01500 -0.00001 -0.00002
H1 -0.00031 0.00016 0.00012
H2 -0.00067 -0.00049 0.00036
H3 0.19262 -0.14358 -0.18369
H4 0.00057 0.00072 -0.00035
H5 0.00017 0.00036 0.00033
H6 -0.18742 0.14370 0.18287
H7 -0.00123 0.00016 0.00009
H8 0.00003 -0.00023 -0.00008
H9 -0.00120 -0.00002 -0.00007
H10 0.00037 0.00080 0.00003
H11 0.00026 0.00008 0.00029
H12 0.00024 0.00018 -0.00003
H13 -0.00024 0.00038 0.00035
H14 0.00039 -0.00024 -0.00040
H15 -0.00113 0.00010 -0.00066
H16 -0.00024 0.00000 0.00000
H17 -0.00094 0.00032 0.00083
H18 0.00092 -0.00023 0.00049
H19 -0.00033 -0.00019 0.00023
H20 -0.00015 0.00010 0.00009
H21 0.00008 -0.00021 -0.00069
H22 -0.00014 -0.00004 -0.00023
H23 0.00004 0.00010 -0.00038
H24 -0.00087 0.00051 0.00046
H25 0.00019 -0.00044 -0.00077
H26 0.00006 -0.00039 -0.00046
H27 -0.00067 0.00003 0.00022
H28 0.00011 0.00072 0.00087
H29 0.00014 0.00017 0.00033
H30 0.00127 0.00011 0.00013
H31 -0.00030 0.00060 0.00044
H32 0.00041 -0.00010 -0.00019
H33 -0.00113 0.00005 -0.00068
H34 -0.00030 -0.00037 0.00056
H35 -0.00070 -0.00026 -0.00020
H36 0.00098 -0.00008 0.00065
Zn1 0.00048 0.00135 -0.00092
Zn2 -0.00099 -0.00012 0.00017
Zn3 0.00100 -0.00071 0.00074
Zn4 -0.00072 -0.00175 0.00148
Zn5 -0.00058 0.00066 -0.00035
Zn6 0.00093 0.00090 0.00074
Zn7 0.00066 0.00106 -0.00032
Zn8 -0.00047 -0.00048 -0.00011
Zn9 0.00080 -0.00084 0.00110
Zn10 -0.00098 -0.00123 0.00045
Zn11 -0.00067 0.00093 -0.00072
Zn12 0.00028 0.00018 -0.00034
Rb1 0.00097 -0.00017 -0.00037
Rb2 0.00037 -0.00133 -0.00050
Rb3 -0.00072 0.00028 -0.00035
Rb4 -0.00265 -0.00087 -0.00028
Cs1 0.00050 0.00004 0.00021
Cs2 0.00022 0.00016 -0.00005
Cs3 -0.00024 -0.00037 0.00015
Cs4 -0.00027 -0.00026 0.00060
Au1 0.00205 0.00059 -0.00063
Au2 -0.00125 -0.00053 -0.00113
Au3 0.00185 0.00043 0.00049
Au4 -0.00146 -0.00038 -0.00093

H3 moved by -0.00080 0.01498 -0.00002
H1 -0.00021 0.00021 0.00015
H2 -0.00054 -0.00055 0.00041
H3 0.15506 -0.14509 -0.16164
H4 0.00050 0.00077 -0.00035
H5 -0.00009 0.00103 0.00022
H6 -0.15495 0.13984 0.15948
H7 -0.00072 -0.00071 -0.00048
H8 -0.00015 -0.00023 -0.00006
H9 -0.00036 -0.00011 -0.00004
H10 0.00020 0.00130 0.00076
H11 0.00046 0.00019 0.00030
H12 0.00004 0.00019 0.00014
H13 -0.00003 0.00037 0.00021
H14 -0.00013 0.00069 0.00055
H15 -0.00112 0.00020 -0.00060
H16 -0.00031 -0.00007 0.00014
H17 -0.00044 0.00017 0.00005
H18 0.00089 -0.00027 0.00046
H19 -0.00033 -0.00019 0.00023
H20 -0.00014 0.00011 0.00009
H21 0.00008 -0.00020 -0.00069
H22 -0.00014 -0.00004 -0.00022
H23 0.00004 0.00009 -0.00038
H24 -0.00086 0.00051 0.00046
H25 0.00019 -0.00044 -0.00074
H26 0.00006 -0.00039 -0.00041
H27 -0.00065 0.00005 0.00022
H28 0.00011 0.00068 0.00087
H29 0.00014 0.00019 0.00031
H30 0.00128 0.00007 0.00015
H31 -0.00034 0.00057 0.00056
H32 0.00040 -0.00010 -0.00019
H33 -0.00111 0.00004 -0.00069
H34 -0.00025 -0.00037 0.00054
H35 -0.00071 -0.00025 -0.00020
H36 0.00098 -0.00005 0.00068
Zn1 0.00027 0.00136 -0.00071
Zn2 0.00017 0.00055 0.00062
Zn3 0.00085 -0.00088 0.00061
Zn4 -0.00035 -0.00145 0.00082
Zn5 -0.00044 0.00075 -0.00027
Zn6 -0.00051 0.00012 0.00029
Zn7 0.00062 0.00107 -0.00035
Zn8 -0.00043 -0.00049 -0.00013
Zn9 0.00078 -0.00079 0.00110
Zn10 -0.00093 -0.00115 0.00047
Zn11 -0.00065 0.00085 -0.00077
Zn12 0.00024 0.00017 -0.00032
Rb1 0.00100 -0.00014 -0.00027
Rb2 0.00077 0.00119 0.00058
Rb3 -0.00068 0.00025 -0.00023
Rb4 0.00097 0.00075 -0.00041
Cs1 0.00048 0.00008 0.00008
Cs2 0.00021 0.00015 -0.00009
Cs3 -0.00014 -0.00043 0.00016
Cs4 -0.00027 -0.00026 0.00057
Au1 0.00227 0.00072 -0.00056
Au2 -0.00133 -0.00054 -0.00114
Au3 0.00189 0.00045 0.00063
Au4 -0.00168 -0.00049 -0.00098

H3 moved by 0.00080 -0.01498 0.00002
H1 -0.00006 -0.00017 -0.00008
H2 -0.00055 -0.00064 0.00030
H3 -0.16143 0.14017 0.16902
H4 0.00051 0.00083 -0.00035
H5 0.00003 -0.00070 0.00071
H6 0.16184 -0.13521 -0.16695
H7 0.00053 -0.00041 -0.00101
H8 0.00026 -0.00048 -0.00021
H9 0.00026 0.00019 0.00024
H10 0.00029 0.00040 0.00040
H11 0.00019 0.00026 0.00019
H12 -0.00011 0.00011 -0.00006
H13 -0.00028 0.00041 0.00062
H14 0.00060 -0.00053 -0.00064
H15 -0.00099 -0.00004 -0.00063
H16 -0.00024 -0.00010 0.00005
H17 -0.00043 -0.00018 0.00049
H18 0.00087 -0.00021 0.00037
H19 -0.00033 -0.00019 0.00023
H20 -0.00015 0.00010 0.00009
H21 0.00008 -0.00022 -0.00069
H22 -0.00014 -0.00003 -0.00022
H23 0.00004 0.00010 -0.00038
H24 -0.00087 0.00051 0.00046
H25 0.00018 -0.00049 -0.00070
H26 0.00005 -0.00038 -0.00040
H27 -0.00061 0.00000 0.00023
H28 0.00011 0.00077 0.00095
H29 0.00015 0.00014 0.00041
H30 0.00125 0.00016 0.00019
H31 -0.00018 0.00053 0.00076
H32 0.00040 -0.00010 -0.00019
H33 -0.00110 0.00006 -0.00067
H34 -0.00039 -0.00022 0.00030
H35 -0.00069 -0.00027 -0.00012
H36 0.00095 -0.00013 0.00072
Zn1 -0.00035 0.00059 -0.00021
Zn2 -0.00031 -0.00085 -0.00035
Zn3 0.00086 -0.00046 0.00075
Zn4 -0.00001 -0.00114 0.00065
Zn5 -0.00040 0.00047 -0.00027
Zn6 0.00084 0.00005 -0.00001
Zn7 0.00062 0.00124 -0.00032
Zn8 -0.00041 -0.00050 -0.00012
Zn9 0.00077 -0.00085 0.00103
Zn10 -0.00093 -0.00145 0.00036
Zn11 -0.00065 0.00104 -0.00068
Zn12 0.00027 0.00019 -0.00042
Rb1 0.00104 -0.00026 -0.00009
Rb2 -0.00022 -0.00193 -0.00061
Rb3 -0.00072 0.00031 -0.00029
Rb4 -0.00165 -0.00047 0.00001
Cs1 0.00048 -0.00004 0.00011
Cs2 0.00020 0.00016 -0.00013
Cs3 -0.00049 0.00025 -0.00096
Cs4 -0.00028 -0.00026 0.00045
Au1 0.00177 0.00062 -0.00051
Au2 -0.00136 -0.00053 -0.00108
Au3 0.00194 0.00041 0.00035
Au4 -0.00107 -0.00061 -0.00106

H3 moved by -0.00198 -0.00056 0.01486
H1 -0.00026 0.00007 0.00027
H2 -0.00067 -0.00045 0.00035
H3 0.20117 -0.16222 -0.21414
H4 0.00062 0.00077 -0.00038
H5 0.00015 -0.00009 0.00021
H6 -0.19990 0.16047 0.21318
H7 -0.00023 -0.00039 -0.00093
H8 -0.00010 -0.00025 -0.00016
H9 -0.00008 0.00003 0.00004
H10 0.00032 0.00092 0.00081
H11 0.00052 0.00006 0.00035
H12 0.00020 0.00026 0.00017
H13 -0.00026 0.00047 0.00031
H14 0.00000 0.00051 -0.00008
H15 -0.00112 0.00016 -0.00066
H16 -0.00021 -0.00003 0.00005
H17 -0.00046 -0.00016 0.00042
H18 0.00094 -0.00031 0.00047
H19 -0.00033 -0.00019 0.00022
H20 -0.00014 0.00011 0.00009
H21 0.00008 -0.00021 -0.00069
H22 -0.00014 -0.00004 -0.00023
H23 0.00003 0.00009 -0.00037
H24 -0.00087 0.00051 0.00047
H25 0.00019 -0.00045 -0.00077
H26 0.00006 -0.00038 -0.00046
H27 -0.00065 0.00005 0.00020
H28 0.00011 0.00073 0.00084
H29 0.00016 0.00016 0.00031
H30 0.00126 0.00010 0.00012
H31 -0.00032 0.00058 0.00056
H32 0.00041 -0.00010 -0.00021
H33 -0.00112 0.00003 -0.00071
H34 -0.00029 -0.00031 0.00037
H35 -0.00070 -0.00026 -0.00020
H36 0.00097 -0.00008 0.00066
Zn1 0.00009 0.00098 -0.00040
Zn2 -0.00015 0.00037 0.00053
Zn3 0.00090 -0.00071 0.00070
Zn4 -0.00054 -0.00156 0.00106
Zn5 -0.00047 0.00071 -0.00028
Zn6 -0.00058 0.00066 0.00057
Zn7 0.00064 0.00109 -0.00030
Zn8 -0.00045 -0.00049 -0.00010
Zn9 0.00078 -0.00080 0.00112
Zn10 -0.00093 -0.00131 0.00045
Zn11 -0.00066 0.00094 -0.00070
Zn12 0.00027 0.00017 -0.00034
Rb1 0.00100 -0.00018 -0.00035
Rb2 0.00047 -0.00039 -0.00015
Rb3 -0.00067 0.00026 -0.00018
Rb4 -0.00046 0.00022 -0.00055
Cs1 0.00047 0.00005 0.00015
Cs2 0.00022 0.00016 -0.00001
Cs3 -0.00037 -0.00009 -0.00005
Cs4 -0.00027 -0.00026 0.00062
Au1 0.00222 0.00064 -0.00057
Au2 -0.00125 -0.00054 -0.00118
Au3 0.00189 0.00042 0.00053
Au4 -0.00147 -0.00051 -0.00104

H3 moved by 0.00198 0.00056 -0.01486
H1 -0.00001 -0.00005 -0.00019
H2 -0.00042 -0.00074 0.00036
H3 -0.21508 0.17565 0.21684
H4 0.00040 0.00083 -0.00032
H5 -0.00020 0.00038 0.00073
H6 0.21432 -0.17414 -0.21600
H7 0.00004 -0.00073 -0.00057
H8 0.00021 -0.00046 -0.00012
H9 -0.00001 0.00006 0.00017
H10 0.00018 0.00077 0.00035
H11 0.00013 0.00038 0.00014
H12 -0.00026 0.00005 -0.00010
H13 -0.00005 0.00032 0.00052
H14 0.00048 -0.00036 -0.00001
H15 -0.00099 -0.00001 -0.00058
H16 -0.00033 -0.00013 0.00014
H17 -0.00041 0.00013 0.00014
H18 0.00083 -0.00017 0.00037
H19 -0.00033 -0.00019 0.00024
H20 -0.00014 0.00010 0.00009
H21 0.00008 -0.00021 -0.00069
H22 -0.00014 -0.00003 -0.00022
H23 0.00004 0.00010 -0.00039
H24 -0.00086 0.00051 0.00046
H25 0.00018 -0.00048 -0.00067
H26 0.00005 -0.00039 -0.00035
H27 -0.00061 0.00000 0.00025
H28 0.00011 0.00072 0.00098
H29 0.00014 0.00017 0.00041
H30 0.00127 0.00012 0.00022
H31 -0.00019 0.00053 0.00076
H32 0.00039 -0.00010 -0.00018
H33 -0.00109 0.00006 -0.00065
H34 -0.00035 -0.00028 0.00047
H35 -0.00070 -0.00026 -0.00012
H36 0.00096 -0.00010 0.00074
Zn1 -0.00017 0.00096 -0.00052
Zn2 0.00002 -0.00066 -0.00026
Zn3 0.00082 -0.00063 0.00067
Zn4 0.00017 -0.00104 0.00043
Zn5 -0.00037 0.00051 -0.00026
Zn6 0.00091 -0.00049 -0.00028
Zn7 0.00059 0.00122 -0.00037
Zn8 -0.00039 -0.00050 -0.00015
Zn9 0.00077 -0.00084 0.00101
Zn10 -0.00093 -0.00130 0.00037
Zn11 -0.00064 0.00095 -0.00075
Zn12 0.00025 0.00019 -0.00040
Rb1 0.00104 -0.00022 -0.00001
Rb2 0.00014 -0.00029 0.00012
Rb3 -0.00073 0.00029 -0.00034
Rb4 -0.00031 0.00001 0.00013
Cs1 0.00049 0.00000 0.00005
Cs2 0.00020 0.00016 -0.00020
Cs3 -0.00026 -0.00009 -0.00076
Cs4 -0.00028 -0.00026 0.00040
Au1 0.00182 0.00070 -0.00050
Au2 -0.00143 -0.00053 -0.00105
Au3 0.00194 0.00043 0.00045
Au4 -0.00127 -0.00059 -0.00100

H4 moved by 0.01500 0.00001 0.00002
H1 -0.00003 0.00011 0.00014
H2 0.12723 0.19099 -0.11616
H3 0.00012 -0.00015 0.00000
H4 -0.12892 -0.19038 0.11460
H5 0.00007 0.00044 0.00083
H6 0.00017 -0.00001 -0.00001
H7 -0.00002 -0.00042 -0.00095
H8 0.00006 -0.00041 -0.00024
H9 -0.00001 0.00003 0.00013
H10 0.00027 0.00076 0.00053
H11 -0.00005 -0.00003 0.00048
H12 -0.00004 0.00025 0.00011
H13 -0.00016 0.00038 0.00045
H14 0.00022 0.00006 0.00029
H15 -0.00102 0.00010 -0.00057
H16 -0.00029 -0.00009 0.00009
H17 -0.00009 0.00007 0.00018
H18 0.00039 -0.00030 0.00045
H19 -0.00033 -0.00019 0.00023
H20 -0.00014 0.00010 0.00009
H21 0.00008 -0.00021 -0.00069
H22 -0.00014 -0.00003 -0.00022
H23 0.00003 0.00010 -0.00038
H24 -0.00086 0.00051 0.00046
H25 0.00019 -0.00048 -0.00072
H26 0.00005 -0.00038 -0.00039
H27 -0.00058 -0.00001 0.00021
H28 0.00011 0.00076 0.00090
H29 0.00015 0.00016 0.00037
H30 0.00124 0.00013 0.00018
H31 -0.00022 0.00051 0.00074
H32 0.00037 -0.00009 -0.00023
H33 -0.00107 0.00009 -0.00073
H34 -0.00033 -0.00025 0.00028
H35 -0.00069 -0.00026 -0.00015
H36 0.00096 -0.00010 0.00071
Zn1 -0.00017 0.00088 -0.00040
Zn2 0.00036 -0.00004 -0.00037
Zn3 0.00075 -0.00061 0.00068
Zn4 -0.00016 -0.00121 0.00084
Zn5 0.00000 0.00052 -0.00052
Zn6 -0.00008 0.00051 0.00015
Zn7 0.00057 0.00120 -0.00036
Zn8 -0.00036 -0.00050 -0.00014
Zn9 0.00062 -0.00089 0.00107
Zn10 -0.00091 -0.00138 0.00039
Zn11 -0.00063 0.00097 -0.00070
Zn12 0.00024 0.00017 -0.00039
Rb1 0.00104 0.00005 0.00030
Rb2 0.00116 -0.00119 0.00121
Rb3 -0.00068 0.00024 -0.00017
Rb4 0.00036 -0.00037 -0.00053
Cs1 0.00047 0.00003 0.00003
Cs2 0.00020 0.00016 -0.00008
Cs3 -0.00032 -0.00009 -0.00050
Cs4 -0.00027 -0.00026 0.00050
Au1 0.00199 0.00064 -0.00051
Au2 -0.00148 -0.00048 -0.00100
Au3 0.00193 0.00041 0.00048
Au4 -0.00134 -0.00054 -0.00100

H4 moved by -0.01500 -0.00001 -0.00002
H1 -0.00024 -0.00009 -0.00006
H2 -0.13368 -0.18500 0.11243
H3 0.00023 -0.00014 -0.00020
H4 0.13540 0.18478 -0.11074
H5 -0.00012 -0.00015 0.00009
H6 -0.00001 0.00003 0.00010
H7 -0.00017 -0.00070 -0.00055
H8 0.00005 -0.00030 -0.00005
H9 -0.00009 0.00006 0.00008
H10 0.00024 0.00094 0.00062
H11 0.00070 0.00049 0.00000
H12 -0.00002 0.00006 -0.00004
H13 -0.00016 0.00041 0.00038
H14 0.00025 0.00011 -0.00038
H15 -0.00109 0.00005 -0.00067
H16 -0.00025 -0.00008 0.00009
H17 -0.00079 -0.00011 0.00037
H18 0.00136 -0.00017 0.00036
H19 -0.00033 -0.00019 0.00023
H20 -0.00015 0.00010 0.00009
H21 0.00008 -0.00021 -0.00069
H22 -0.00014 -0.00004 -0.00022
H23 0.00004 0.00010 -0.00038
H24 -0.00087 0.00051 0.00046
H25 0.00018 -0.00046 -0.00072
H26 0.00006 -0.00039 -0.00041
H27 -0.00068 0.00006 0.00025
H28 0.00010 0.00069 0.00093
H29 0.00015 0.00017 0.00035
H30 0.00129 0.00010 0.00017
H31 -0.00029 0.00059 0.00059
H32 0.00043 -0.00011 -0.00015
H33 -0.00115 0.00001 -0.00063
H34 -0.00032 -0.00034 0.00057
H35 -0.00070 -0.00026 -0.00017
H36 0.00097 -0.00009 0.00068
Zn1 0.00009 0.00106 -0.00051
Zn2 -0.00049 -0.00027 0.00065
Zn3 0.00097 -0.00073 0.00069
Zn4 -0.00021 -0.00140 0.00064
Zn5 -0.00083 0.00070 -0.00001
Zn6 0.00046 -0.00034 0.00015
Zn7 0.00067 0.00110 -0.00032
Zn8 -0.00048 -0.00049 -0.00011
Zn9 0.00092 -0.00074 0.00106
Zn10 -0.00095 -0.00123 0.00044
Zn11 -0.00067 0.00092 -0.00075
Zn12 0.00028 0.00019 -0.00036
Rb1 0.00098 -0.00045 -0.00066
Rb2 -0.00065 0.00054 -0.00132
Rb3 -0.00072 0.00031 -0.00036
Rb4 -0.00111 0.00060 0.00010
Cs1 0.00049 0.00001 0.00016
Cs2 0.00022 0.00015 -0.00014
Cs3 -0.00031 -0.00009 -0.00030
Cs4 -0.00027 -0.00026 0.00052
Au1 0.00204 0.00070 -0.00056
Au2 -0.00121 -0.00059 -0.00123
Au3 0.00190 0.00044 0.00049
Au4 -0.00140 -0.00056 -0.00104

H4 moved by -0.00080 0.01498 -0.00002
H1 -0.00004 0.00026 0.00028
H2 0.18789 0.27585 -0.17031
H3 0.00026 -0.00017 -0.00013
H4 -0.18815 -0.27686 0.16926
H5 0.00022 0.00065 0.00112
H6 0.00004 0.00006 0.00005
H7 -0.00001 -0.00058 -0.00091
H8 -0.00010 -0.00026 0.00028
H9 -0.00006 0.00000 0.00009
H10 0.00007 0.00073 0.00064
H11 0.00008 0.00044 0.00030
H12 0.00018 0.00018 0.00019
H13 -0.00016 0.00039 0.00040
H14 0.00029 0.00003 0.00009
H15 -0.00104 0.00009 -0.00053
H16 -0.00014 -0.00009 0.00004
H17 -0.00092 -0.00066 0.00055
H18 0.00059 0.00014 0.00013
H19 -0.00033 -0.00019 0.00023
H20 -0.00014 0.00010 0.00009
H21 0.00008 -0.00021 -0.00069
H22 -0.00014 -0.00003 -0.00022
H23 0.00004 0.00010 -0.00038
H24 -0.00086 0.00051 0.00046
H25 0.00017 -0.00049 -0.00070
H26 0.00005 -0.00036 -0.00039
H27 -0.00058 -0.00004 0.00022
H28 0.00011 0.00074 0.00093
H29 0.00015 0.00016 0.00037
H30 0.00127 0.00011 0.00019
H31 -0.00015 0.00052 0.00082
H32 0.00036 -0.00009 -0.00023
H33 -0.00110 0.00008 -0.00069
H34 -0.00032 -0.00030 0.00041
H35 -0.00070 -0.00026 -0.00015
H36 0.00097 -0.00008 0.00072
Zn1 -0.00008 0.00093 -0.00041
Zn2 0.00015 0.00012 -0.00049
Zn3 0.00092 -0.00069 0.00042
Zn4 -0.00043 -0.00087 0.00070
Zn5 -0.00019 0.00041 -0.00045
Zn6 0.00130 0.00000 0.00009
Zn7 0.00057 0.00131 -0.00036
Zn8 -0.00036 -0.00049 -0.00012
Zn9 0.00068 -0.00089 0.00103
Zn10 -0.00093 -0.00131 0.00040
Zn11 -0.00066 0.00092 -0.00075
Zn12 0.00025 0.00018 -0.00038
Rb1 0.00127 0.00002 0.00053
Rb2 -0.00003 0.00003 -0.00051
Rb3 -0.00074 0.00029 -0.00044
Rb4 -0.00075 -0.00020 0.00026
Cs1 0.00048 0.00003 0.00006
Cs2 0.00020 0.00015 -0.00012
Cs3 -0.00032 -0.00012 -0.00043
Cs4 -0.00028 -0.00026 0.00045
Au1 0.00173 0.00057 -0.00049
Au2 -0.00118 -0.00046 -0.00106
Au3 0.00193 0.00046 0.00054
Au4 -0.00137 -0.00059 -0.00098

H4 moved by 0.00080 -0.01498 0.00002
H1 -0.00024 -0.00024 -0.00022
H2 -0.17290 -0.26897 0.15714
H3 0.00010 -0.00012 -0.00008
H4 0.17305 0.27041 -0.15602
H5 -0.00028 -0.00036 -0.00021
H6 0.00013 -0.00003 0.00004
H7 -0.00018 -0.00054 -0.00059
H8 0.00022 -0.00046 -0.00057
H9 -0.00004 0.00009 0.00011
H10 0.00044 0.00097 0.00050
H11 0.00057 0.00000 0.00019
H12 -0.00023 0.00014 -0.00012
H13 -0.00016 0.00040 0.00044
H14 0.00019 0.00014 -0.00018
H15 -0.00107 0.00006 -0.00071
H16 -0.00040 -0.00008 0.00015
H17 0.00007 0.00067 -0.00002
H18 0.00118 -0.00063 0.00071
H19 -0.00033 -0.00018 0.00023
H20 -0.00014 0.00010 0.00009
H21 0.00008 -0.00021 -0.00069
H22 -0.00014 -0.00004 -0.00022
H23 0.00003 0.00009 -0.00038
H24 -0.00087 0.00051 0.00046
H25 0.00020 -0.00044 -0.00073
H26 0.00006 -0.00041 -0.00042
H27 -0.00068 0.00009 0.00024
H28 0.00010 0.00072 0.00089
H29 0.00014 0.00017 0.00035
H30 0.00126 0.00012 0.00016
H31 -0.00036 0.00058 0.00050
H32 0.00044 -0.00011 -0.00015
H33 -0.00111 0.00001 -0.00066
H34 -0.00032 -0.00029 0.00044
H35 -0.00069 -0.00026 -0.00017
H36 0.00096 -0.00010 0.00067
Zn1 0.00000 0.00101 -0.00051
Zn2 -0.00028 -0.00043 0.00077
Zn3 0.00079 -0.00065 0.00095
Zn4 0.00007 -0.00174 0.00078
Zn5 -0.00065 0.00081 -0.00009
Zn6 -0.00100 0.00020 0.00021
Zn7 0.00066 0.00099 -0.00031
Zn8 -0.00048 -0.00050 -0.00014
Zn9 0.00087 -0.00075 0.00111
Zn10 -0.00093 -0.00130 0.00043
Zn11 -0.00064 0.00098 -0.00070
Zn12 0.00026 0.00018 -0.00036
Rb1 0.00077 -0.00044 -0.00090
Rb2 0.00064 -0.00074 0.00049
Rb3 -0.00066 0.00027 -0.00007
Rb4 0.00003 0.00043 -0.00069
Cs1 0.00048 0.00001 0.00013
Cs2 0.00022 0.00016 -0.00009
Cs3 -0.00031 -0.00006 -0.00037
Cs4 -0.00027 -0.00026 0.00057
Au1 0.00232 0.00077 -0.00058
Au2 -0.00151 -0.00061 -0.00116
Au3 0.00190 0.00039 0.00044
Au4 -0.00138 -0.00052 -0.00107

H4 moved by -0.00198 -0.00056 0.01486
H1 -0.00011 0.00008 0.00050
H2 -0.13542 -0.19996 0.13054
H3 0.00018 -0.00015 -0.00015
H4 0.13397 0.19838 -0.13669
H5 0.00007 0.00032 0.00052
H6 0.00002 0.00010 0.00009
H7 -0.00030 -0.00086 -0.00063
H8 0.00002 -0.00017 -0.00011
H9 -0.00011 0.00005 0.00001
H10 0.00038 0.00091 0.00057
H11 0.00029 0.00015 0.00042
H12 0.00025 0.00039 0.00011
H13 -0.00015 0.00040 0.00040
H14 0.00035 0.00016 0.00014
H15 -0.00111 0.00010 -0.00073
H16 -0.00027 -0.00005 0.00021
H17 -0.00034 0.00017 0.00055
H18 0.00108 -0.00038 0.00074
H19 -0.00033 -0.00018 0.00024
H20 -0.00014 0.00010 0.00008
H21 0.00009 -0.00021 -0.00069
H22 -0.00014 -0.00003 -0.00021
H23 0.00004 0.00009 -0.00039
H24 -0.00086 0.00051 0.00045
H25 0.00018 -0.00048 -0.00062
H26 0.00008 -0.00042 -0.00038
H27 -0.00066 0.00006 0.00031
H28 0.00010 0.00067 0.00101
H29 0.00014 0.00016 0.00040
H30 0.00132 0.00007 0.00021
H31 -0.00028 0.00052 0.00074
H32 0.00044 -0.00013 -0.00009
H33 -0.00110 0.00002 -0.00063
H34 -0.00024 -0.00040 0.00077
H35 -0.00072 -0.00026 -0.00014
H36 0.00098 -0.00007 0.00072
Zn1 0.00012 0.00119 -0.00054
Zn2 -0.00010 -0.00024 0.00088
Zn3 0.00097 -0.00084 0.00070
Zn4 -0.00048 -0.00143 0.00070
Zn5 -0.00051 0.00061 -0.00034
Zn6 -0.00005 0.00002 0.00012
Zn7 0.00063 0.00114 -0.00037
Zn8 -0.00047 -0.00044 -0.00017
Zn9 0.00088 -0.00083 0.00102
Zn10 -0.00098 -0.00113 0.00040
Zn11 -0.00069 0.00088 -0.00083
Zn12 0.00031 0.00020 -0.00040
Rb1 0.00222 0.00147 0.00235
Rb2 0.00090 -0.00081 0.00082
Rb3 -0.00067 0.00016 -0.00029
Rb4 -0.00090 0.00062 0.00012
Cs1 0.00047 0.00002 0.00005
Cs2 0.00020 0.00016 -0.00030
Cs3 -0.00032 -0.00007 -0.00026
Cs4 -0.00028 -0.00026 0.00037
Au1 0.00212 0.00068 -0.00052
Au2 -0.00125 -0.00065 -0.00129
Au3 0.00189 0.00047 0.00052
Au4 -0.00169 -0.00059 -0.00103

H4 moved by 0.00198 0.00056 -0.01486
H1 -0.00016 -0.00006 -0.00044
H2 0.13949 0.20819 -0.12486
H3 0.00017 -0.00015 -0.00006
H4 -0.13814 -0.20626 0.13080
H5 -0.00013 -0.00002 0.00042
H6 0.00014 -0.00007 0.00000
H7 0.00011 -0.00027 -0.00087
H8 0.00009 -0.00054 -0.00017
H9 0.00000 0.00004 0.00019
H10 0.00012 0.00078 0.00058
H11 0.00035 0.00028 0.00008
H12 -0.00031 -0.00008 -0.00004
H13 -0.00017 0.00038 0.00043
H14 0.00012 0.00001 -0.00023
H15 -0.00100 0.00006 -0.00051
H16 -0.00028 -0.00012 -0.00002
H17 -0.00053 -0.00020 0.00001
H18 0.00069 -0.00010 0.00010
H19 -0.00033 -0.00020 0.00022
H20 -0.00015 0.00010 0.00010
H21 0.00007 -0.00021 -0.00070
H22 -0.00014 -0.00004 -0.00023
H23 0.00003 0.00010 -0.00037
H24 -0.00087 0.00051 0.00047
H25 0.00019 -0.00045 -0.00081
H26 0.00004 -0.00036 -0.00043
H27 -0.00060 -0.00001 0.00015
H28 0.00012 0.00078 0.00082
H29 0.00015 0.00017 0.00032
H30 0.00121 0.00016 0.00013
H31 -0.00023 0.00057 0.00060
H32 0.00036 -0.00007 -0.00029
H33 -0.00111 0.00007 -0.00072
H34 -0.00040 -0.00019 0.00008
H35 -0.00067 -0.00026 -0.00018
H36 0.00095 -0.00011 0.00067
Zn1 -0.00019 0.00076 -0.00038
Zn2 -0.00003 -0.00006 -0.00060
Zn3 0.00075 -0.00050 0.00067
Zn4 0.00011 -0.00117 0.00078
Zn5 -0.00032 0.00060 -0.00021
Zn6 0.00041 0.00017 0.00018
Zn7 0.00060 0.00116 -0.00031
Zn8 -0.00037 -0.00055 -0.00008
Zn9 0.00067 -0.00081 0.00111
Zn10 -0.00088 -0.00148 0.00042
Zn11 -0.00061 0.00101 -0.00062
Zn12 0.00021 0.00016 -0.00034
Rb1 -0.00012 -0.00179 -0.00255
Rb2 -0.00031 0.00012 -0.00083
Rb3 -0.00073 0.00039 -0.00023
Rb4 0.00015 -0.00036 -0.00051
Cs1 0.00049 0.00002 0.00013
Cs2 0.00021 0.00016 0.00008
Cs3 -0.00031 -0.00011 -0.00054
Cs4 -0.00026 -0.00026 0.00065
Au1 0.00191 0.00066 -0.00054
Au2 -0.00143 -0.00042 -0.00094
Au3 0.00194 0.00038 0.00046
Au4 -0.00106 -0.00052 -0.00101

H5 moved by 0.01500 0.00001 0.00002
H1 0.11073 0.15507 -0.13941
H2 -0.00056 -0.00064 0.00034
H3 -0.00002 -0.00021 0.00005
H4 0.00060 0.00105 -0.00022
H5 -0.11456 -0.15558 0.13974
H6 0.00023 0.00012 -0.00011
H7 -0.00004 -0.00045 -0.00077
H8 0.00072 0.00004 -0.00059
H9 0.00001 0.00001 0.00005
H10 0.00018 0.00059 0.00074
H11 0.00049 0.00025 0.00032
H12 -0.00008 0.00016 0.00005
H13 -0.00017 0.00042 0.00041
H14 0.00016 0.00011 0.00002
H15 -0.00030 -0.00008 -0.00020
H16 -0.00028 -0.00009 0.00008
H17 -0.00017 0.00019 -0.00049
H18 0.00083 -0.00026 0.00042
H19 -0.00033 -0.00019 0.00023
H20 -0.00014 0.00010 0.00009
H21 0.00008 -0.00021 -0.00069
H22 -0.00014 -0.00003 -0.00022
H23 0.00004 0.00009 -0.00038
H24 -0.00086 0.00051 0.00046
H25 0.00018 -0.00049 -0.00068
H26 0.00006 -0.00039 -0.00039
H27 -0.00061 0.00002 0.00023
H28 0.00011 0.00075 0.00092
H29 0.00014 0.00015 0.00038
H30 0.00122 0.00014 0.00020
H31 -0.00025 0.00051 0.00079
H32 0.00039 -0.00010 -0.00019
H33 -0.00109 0.00005 -0.00068
H34 -0.00037 -0.00023 0.00027
H35 -0.00066 -0.00027 -0.00010
H36 0.00096 -0.00012 0.00077
Zn1 -0.00012 0.00086 -0.00051
Zn2 0.00039 0.00011 -0.00001
Zn3 0.00019 -0.00061 0.00106
Zn4 0.00000 -0.00119 0.00058
Zn5 -0.00026 0.00054 -0.00043
Zn6 -0.00057 0.00022 0.00011
Zn7 0.00058 0.00120 -0.00033
Zn8 -0.00040 -0.00049 -0.00014
Zn9 0.00074 -0.00084 0.00103
Zn10 -0.00088 -0.00139 0.00039
Zn11 -0.00051 0.00102 -0.00072
Zn12 0.00020 0.00015 -0.00039
Rb1 0.00104 -0.00019 -0.00011
Rb2 0.00010 -0.00071 0.00025
Rb3 -0.00068 0.00027 -0.00019
Rb4 0.00202 0.00010 -0.00002
Cs1 0.00049 0.00003 0.00006
Cs2 0.00020 0.00016 -0.00014
Cs3 -0.00023 -0.00010 -0.00018
Cs4 -0.00027 -0.00027 0.00044
Au1 0.00208 0.00064 -0.00054
Au2 -0.00136 -0.00050 -0.00106
Au3 0.00191 0.00042 0.00050
Au4 -0.00118 -0.00045 -0.00105

H5 moved by -0.01500 -0.00001 -0.00002
H1 -0.11701 -0.15033 0.13525
H2 -0.00052 -0.00055 0.00037
H3 0.00037 -0.00008 -0.00025
H4 0.00041 0.00054 -0.00047
H5 0.12043 0.15115 -0.13459
H6 -0.00007 -0.00009 0.00020
H7 -0.00015 -0.00068 -0.00073
H8 -0.00060 -0.00075 0.00031
H9 -0.00012 0.00007 0.00015
H10 0.00032 0.00111 0.00041
H11 0.00015 0.00020 0.00017
H12 0.00002 0.00015 0.00002
H13 -0.00014 0.00036 0.00042
H14 0.00031 0.00005 -0.00011
H15 -0.00182 0.00023 -0.00104
H16 -0.00027 -0.00008 0.00010
H17 -0.00069 -0.00022 0.00106
H18 0.00094 -0.00022 0.00042
H19 -0.00033 -0.00019 0.00023
H20 -0.00015 0.00011 0.00009
H21 0.00008 -0.00021 -0.00069
H22 -0.00014 -0.00004 -0.00022
H23 0.00004 0.00010 -0.00038
H24 -0.00087 0.00051 0.00046
H25 0.00018 -0.00044 -0.00076
H26 0.00005 -0.00038 -0.00042
H27 -0.00065 0.00003 0.00022
H28 0.00011 0.00070 0.00090
H29 0.00015 0.00018 0.00034
H30 0.00131 0.00008 0.00014
H31 -0.00026 0.00059 0.00054
H32 0.00041 -0.00010 -0.00020
H33 -0.00112 0.00004 -0.00068
H34 -0.00027 -0.00036 0.00058
H35 -0.00074 -0.00025 -0.00022
H36 0.00096 -0.00006 0.00062
Zn1 0.00004 0.00109 -0.00041
Zn2 -0.00051 -0.00043 0.00028
Zn3 0.00152 -0.00073 0.00031
Zn4 -0.00036 -0.00142 0.00090
Zn5 -0.00058 0.00068 -0.00010
Zn6 0.00095 -0.00003 0.00014
Zn7 0.00065 0.00111 -0.00034
Zn8 -0.00044 -0.00051 -0.00011
Zn9 0.00081 -0.00079 0.00111
Zn10 -0.00098 -0.00122 0.00043
Zn11 -0.00079 0.00087 -0.00073
Zn12 0.00032 0.00021 -0.00035
Rb1 0.00100 -0.00021 -0.00025
Rb2 0.00049 0.00006 -0.00026
Rb3 -0.00072 0.00029 -0.00034
Rb4 -0.00267 0.00011 -0.00035
Cs1 0.00047 0.00001 0.00013
Cs2 0.00021 0.00015 -0.00008
Cs3 -0.00040 -0.00008 -0.00062
Cs4 -0.00028 -0.00025 0.00058
Au1 0.00195 0.00070 -0.00053
Au2 -0.00133 -0.00057 -0.00117
Au3 0.00191 0.00043 0.00048
Au4 -0.00157 -0.00065 -0.00099

H5 moved by -0.00080 0.01498 -0.00002
H1 0.15252 0.21527 -0.19296
H2 -0.00059 -0.00061 0.00043
H3 -0.00002 0.00070 -0.00033
H4 0.00080 0.00131 -0.00012
H5 -0.15271 -0.22011 0.19450
H6 -0.00001 0.00018 0.00000
H7 0.00014 -0.00045 -0.00089
H8 0.00011 -0.00057 -0.00011
H9 -0.00005 0.00012 -0.00003
H10 -0.00004 0.00072 0.00083
H11 0.00062 0.00029 -0.00051
H12 -0.00004 0.00017 0.00007
H13 -0.00022 0.00041 0.00045
H14 0.00102 0.00141 -0.00091
H15 -0.00103 -0.00006 -0.00054
H16 -0.00026 -0.00011 0.00014
H17 -0.00050 0.00042 0.00006
H18 0.00088 -0.00023 0.00031
H19 -0.00033 -0.00019 0.00023
H20 -0.00015 0.00009 0.00009
H21 0.00008 -0.00022 -0.00069
H22 -0.00014 -0.00003 -0.00023
H23 0.00004 0.00010 -0.00038
H24 -0.00086 0.00052 0.00046
H25 0.00018 -0.00048 -0.00071
H26 0.00005 -0.00039 -0.00040
H27 -0.00063 0.00003 0.00023
H28 0.00013 0.00077 0.00091
H29 0.00016 0.00014 0.00038
H30 0.00121 0.00019 0.00021
H31 -0.00025 0.00056 0.00070
H32 0.00040 -0.00011 -0.00019
H33 -0.00111 0.00004 -0.00069
H34 -0.00043 -0.00023 0.00018
H35 -0.00061 -0.00028 -0.00006
H36 0.00093 -0.00014 0.00074
Zn1 0.00008 0.00057 -0.00037
Zn2 -0.00085 0.00083 -0.00021
Zn3 0.00071 -0.00046 0.00073
Zn4 -0.00008 -0.00114 0.00049
Zn5 -0.00054 0.00064 0.00014
Zn6 0.00029 -0.00036 0.00042
Zn7 0.00061 0.00117 -0.00035
Zn8 -0.00041 -0.00049 -0.00013
Zn9 0.00080 -0.00079 0.00107
Zn10 -0.00087 -0.00148 0.00042
Zn11 -0.00058 0.00103 -0.00066
Zn12 0.00016 0.00015 -0.00037
Rb1 0.00102 -0.00018 -0.00017
Rb2 0.00040 0.00094 -0.00054
Rb3 -0.00070 0.00027 -0.00026
Rb4 -0.00092 -0.00009 -0.00014
Cs1 0.00050 0.00003 0.00018
Cs2 0.00021 0.00016 -0.00010
Cs3 -0.00036 0.00017 0.00056
Cs4 -0.00026 -0.00026 0.00047
Au1 0.00199 0.00073 -0.00057
Au2 -0.00138 -0.00057 -0.00117
Au3 0.00186 0.00037 0.00043
Au4 -0.00099 -0.00048 -0.00102

H5 moved by 0.00080 -0.01498 0.00002
H1 -0.14191 -0.21352 0.18012
H2 -0.00051 -0.00059 0.00028
H3 0.00038 -0.00102 0.00015
H4 0.00022 0.00029 -0.00057
H5 0.14176 0.21868 -0.18064
H6 0.00018 -0.00018 0.00008
H7 -0.00034 -0.00068 -0.00060
H8 -0.00001 -0.00014 -0.00017
H9 -0.00005 -0.00004 0.00024
H10 0.00055 0.00097 0.00032
H11 0.00002 0.00017 0.00102
H12 -0.00002 0.00014 -0.00001
H13 -0.00009 0.00038 0.00039
H14 -0.00055 -0.00123 0.00082
H15 -0.00108 0.00022 -0.00070
H16 -0.00029 -0.00006 0.00004
H17 -0.00037 -0.00046 0.00050
H18 0.00088 -0.00025 0.00053
H19 -0.00033 -0.00019 0.00023
H20 -0.00014 0.00011 0.00009
H21 0.00008 -0.00020 -0.00069
H22 -0.00014 -0.00005 -0.00022
H23 0.00004 0.00010 -0.00038
H24 -0.00087 0.00050 0.00046
H25 0.00019 -0.00045 -0.00073
H26 0.00006 -0.00038 -0.00041
H27 -0.00063 0.00002 0.00023
H28 0.00009 0.00069 0.00091
H29 0.00014 0.00019 0.00034
H30 0.00132 0.00003 0.00014
H31 -0.00027 0.00054 0.00062
H32 0.00040 -0.00010 -0.00019
H33 -0.00110 0.00006 -0.00067
H34 -0.00021 -0.00036 0.00066
H35 -0.00078 -0.00024 -0.00026
H36 0.00099 -0.00004 0.00066
Zn1 -0.00016 0.00138 -0.00056
Zn2 0.00073 -0.00115 0.00047
Zn3 0.00100 -0.00088 0.00064
Zn4 -0.00028 -0.00146 0.00100
Zn5 -0.00029 0.00057 -0.00068
Zn6 0.00007 0.00056 -0.00017
Zn7 0.00062 0.00113 -0.00032
Zn8 -0.00043 -0.00051 -0.00012
Zn9 0.00074 -0.00085 0.00107
Zn10 -0.00099 -0.00113 0.00040
Zn11 -0.00072 0.00086 -0.00079
Zn12 0.00036 0.00021 -0.00037
Rb1 0.00102 -0.00022 -0.00018
Rb2 0.00017 -0.00159 0.00051
Rb3 -0.00069 0.00029 -0.00026
Rb4 0.00019 0.00034 -0.00027
Cs1 0.00046 0.00001 0.00001
Cs2 0.00021 0.00015 -0.00012
Cs3 -0.00028 -0.00035 -0.00138
Cs4 -0.00028 -0.00026 0.00055
Au1 0.00205 0.00060 -0.00050
Au2 -0.00131 -0.00050 -0.00106
Au3 0.00197 0.00048 0.00055
Au4 -0.00176 -0.00063 -0.00102

H5 moved by -0.00198 -0.00056 0.01486
H1 -0.15199 -0.21197 0.19922
H2 -0.00055 -0.00048 0.00092
H3 0.00035 -0.00040 -0.00037
H4 0.00085 0.00143 -0.00025
H5 0.15216 0.21382 -0.20166
H6 0.00000 -0.00006 0.00035
H7 -0.00023 -0.00064 -0.00075
H8 0.00001 -0.00043 -0.00034
H9 -0.00024 -0.00016 -0.00001
H10 0.00053 0.00117 0.00076
H11 0.00038 0.00008 0.00059
H12 0.00007 0.00023 0.00014
H13 -0.00016 0.00039 0.00026
H14 -0.00020 -0.00061 -0.00009
H15 -0.00106 0.00012 -0.00075
H16 -0.00030 -0.00008 0.00014
H17 -0.00052 -0.00015 0.00046
H18 0.00102 -0.00032 0.00049
H19 -0.00033 -0.00019 0.00022
H20 -0.00014 0.00011 0.00010
H21 0.00008 -0.00020 -0.00070
H22 -0.00015 -0.00005 -0.00023
H23 0.00003 0.00009 -0.00037
H24 -0.00087 0.00051 0.00047
H25 0.00019 -0.00044 -0.00081
H26 0.00006 -0.00038 -0.00045
H27 -0.00068 0.00008 0.00019
H28 0.00011 0.00071 0.00081
H29 0.00015 0.00019 0.00026
H30 0.00125 0.00009 0.00011
H31 -0.00037 0.00062 0.00045
H32 0.00042 -0.00010 -0.00023
H33 -0.00112 0.00002 -0.00072
H34 -0.00027 -0.00033 0.00042
H35 -0.00068 -0.00026 -0.00022
H36 0.00096 -0.00008 0.00062
Zn1 0.00011 0.00113 -0.00040
Zn2 -0.00001 -0.00088 0.00053
Zn3 0.00101 -0.00077 0.00075
Zn4 -0.00030 -0.00153 0.00075
Zn5 -0.00053 0.00082 -0.00011
Zn6 -0.00055 -0.00034 0.00039
Zn7 0.00066 0.00101 -0.00031
Zn8 -0.00046 -0.00051 -0.00008
Zn9 0.00081 -0.00074 0.00118
Zn10 -0.00090 -0.00124 0.00051
Zn11 -0.00067 0.00091 -0.00069
Zn12 0.00023 0.00017 -0.00029
Rb1 0.00101 -0.00021 -0.00035
Rb2 0.00065 -0.00068 -0.00007
Rb3 -0.00067 0.00027 -0.00017
Rb4 -0.00035 0.00034 -0.00075
Cs1 0.00046 0.00001 0.00017
Cs2 0.00022 0.00015 0.00004
Cs3 -0.00052 0.00001 0.00144
Cs4 -0.00026 -0.00026 0.00069
Au1 0.00232 0.00073 -0.00054
Au2 -0.00134 -0.00059 -0.00121
Au3 0.00193 0.00042 0.00052
Au4 -0.00161 -0.00057 -0.00107

H5 moved by 0.00198 0.00056 -0.01486
H1 0.16193 0.22844 -0.20102
H2 -0.00053 -0.00071 -0.00020
H3 0.00001 0.00011 0.00016
H4 0.00017 0.00018 -0.00045
H5 -0.16244 -0.22997 0.20459
H6 0.00015 0.00009 -0.00025
H7 0.00005 -0.00048 -0.00074
H8 0.00011 -0.00028 0.00005
H9 0.00014 0.00024 0.00021
H10 -0.00002 0.00053 0.00041
H11 0.00027 0.00036 -0.00008
H12 -0.00013 0.00008 -0.00007
H13 -0.00015 0.00040 0.00057
H14 0.00067 0.00079 0.00000
H15 -0.00105 0.00003 -0.00049
H16 -0.00025 -0.00009 0.00005
H17 -0.00035 0.00013 0.00010
H18 0.00075 -0.00017 0.00035
H19 -0.00033 -0.00019 0.00024
H20 -0.00015 0.00010 0.00008
H21 0.00008 -0.00022 -0.00069
H22 -0.00013 -0.00002 -0.00022
H23 0.00004 0.00010 -0.00039
H24 -0.00086 0.00051 0.00045
H25 0.00018 -0.00050 -0.00063
H26 0.00005 -0.00039 -0.00035
H27 -0.00059 -0.00002 0.00026
H28 0.00010 0.00074 0.00101
H29 0.00014 0.00014 0.00045
H30 0.00128 0.00014 0.00023
H31 -0.00015 0.00049 0.00086
H32 0.00038 -0.00010 -0.00016
H33 -0.00109 0.00007 -0.00064
H34 -0.00037 -0.00026 0.00042
H35 -0.00072 -0.00026 -0.00011
H36 0.00097 -0.00011 0.00077
Zn1 -0.00018 0.00081 -0.00052
Zn2 -0.00013 0.00055 -0.00027
Zn3 0.00071 -0.00057 0.00063
Zn4 -0.00006 -0.00108 0.00072
Zn5 -0.00030 0.00041 -0.00043
Zn6 0.00088 0.00053 -0.00016
Zn7 0.00058 0.00128 -0.00037
Zn8 -0.00038 -0.00048 -0.00017
Zn9 0.00073 -0.00090 0.00096
Zn10 -0.00096 -0.00137 0.00032
Zn11 -0.00063 0.00099 -0.00076
Zn12 0.00029 0.00019 -0.00045
Rb1 0.00103 -0.00019 -0.00001
Rb2 -0.00004 -0.00003 0.00003
Rb3 -0.00073 0.00029 -0.00034
Rb4 -0.00041 -0.00008 0.00030
Cs1 0.00050 0.00003 0.00002
Cs2 0.00019 0.00016 -0.00025
Cs3 -0.00012 -0.00021 -0.00230
Cs4 -0.00028 -0.00026 0.00034
Au1 0.00173 0.00061 -0.00053
Au2 -0.00135 -0.00048 -0.00102
Au3 0.00190 0.00043 0.00046
Au4 -0.00114 -0.00053 -0.00097

H6 moved by 0.01500 0.00001 0.00002
H1 -0.00024 0.00017 0.00007
H2 -0.00064 -0.00055 0.00042
H3 0.18768 -0.14399 -0.18334
H4 0.00060 0.00076 -0.00040
H5 0.00013 0.00006 0.00041
H6 -0.19161 0.14292 0.18377
H7 -0.00003 -0.00046 -0.00047
H8 0.00013 -0.00018 -0.00017
H9 -0.00018 0.00010 0.00050
H10 0.00116 0.00047 -0.00035
H11 0.00033 0.00016 0.00032
H12 0.00021 0.00012 -0.00004
H13 -0.00021 0.00029 0.00057
H14 0.00078 -0.00024 -0.00038
H15 -0.00112 0.00008 -0.00069
H16 -0.00025 -0.00006 0.00011
H17 -0.00066 0.00030 0.00075
H18 0.00092 -0.00023 0.00050
H19 -0.00033 -0.00019 0.00023
H20 -0.00015 0.00010 0.00009
H21 0.00008 -0.00021 -0.00069
H22 -0.00013 -0.00003 -0.00022
H23 0.00004 0.00010 -0.00038
H24 -0.00086 0.00051 0.00046
H25 0.00018 -0.00044 -0.00069
H26 0.00006 -0.00039 -0.00038
H27 -0.00065 0.00003 0.00026
H28 0.00010 0.00071 0.00095
H29 0.00014 0.00016 0.00041
H30 0.00130 0.00011 0.00018
H31 -0.00031 0.00060 0.00053
H32 0.00040 -0.00010 -0.00017
H33 -0.00111 0.00005 -0.00064
H34 -0.00033 -0.00034 0.00060
H35 -0.00073 -0.00026 -0.00019
H36 0.00100 -0.00008 0.00068
Zn1 0.00063 0.00142 -0.00125
Zn2 -0.00062 -0.00124 -0.00064
Zn3 0.00104 -0.00071 0.00078
Zn4 -0.00054 -0.00161 0.00118
Zn5 -0.00053 0.00064 -0.00040
Zn6 0.00108 0.00015 -0.00017
Zn7 0.00064 0.00107 -0.00037
Zn8 -0.00043 -0.00049 -0.00016
Zn9 0.00078 -0.00083 0.00106
Zn10 -0.00098 -0.00124 0.00038
Zn11 -0.00070 0.00096 -0.00075
Zn12 0.00033 0.00017 -0.00039
Rb1 0.00098 -0.00017 -0.00035
Rb2 0.00182 0.00029 -0.00028
Rb3 -0.00071 0.00028 -0.00039
Rb4 0.00000 0.00160 0.00057
Cs1 0.00052 0.00004 0.00020
Cs2 0.00020 0.00015 -0.00017
Cs3 -0.00017 -0.00032 0.00017
Cs4 -0.00028 -0.00026 0.00049
Au1 0.00209 0.00057 -0.00059
Au2 -0.00129 -0.00052 -0.00110
Au3 0.00182 0.00042 0.00050
Au4 -0.00135 -0.00043 -0.00090

H6 moved by -0.01500 -0.00001 -0.00002
H1 -0.00003 -0.00015 0.00001
H2 -0.00046 -0.00064 0.00029
H3 -0.18666 0.15315 0.19500
H4 0.00042 0.00084 -0.00030
H5 -0.00018 0.00023 0.00052
H6 0.19110 -0.15238 -0.19559
H7 -0.00018 -0.00063 -0.00100
H8 -0.00001 -0.00052 -0.00010
H9 0.00008 -0.00002 -0.00029
H10 -0.00067 0.00122 0.00151
H11 0.00031 0.00029 0.00017
H12 -0.00027 0.00019 0.00011
H13 -0.00010 0.00049 0.00026
H14 -0.00030 0.00039 0.00028
H15 -0.00100 0.00007 -0.00055
H16 -0.00030 -0.00010 0.00007
H17 -0.00021 -0.00031 -0.00020
H18 0.00084 -0.00025 0.00034
H19 -0.00033 -0.00019 0.00023
H20 -0.00014 0.00010 0.00009
H21 0.00008 -0.00021 -0.00070
H22 -0.00014 -0.00004 -0.00022
H23 0.00003 0.00010 -0.00038
H24 -0.00087 0.00051 0.00046
H25 0.00018 -0.00049 -0.00074
H26 0.00005 -0.00038 -0.00042
H27 -0.00061 0.00002 0.00020
H28 0.00012 0.00075 0.00087
H29 0.00016 0.00017 0.00032
H30 0.00123 0.00012 0.00017
H31 -0.00021 0.00050 0.00080
H32 0.00040 -0.00010 -0.00022
H33 -0.00109 0.00005 -0.00071
H34 -0.00031 -0.00025 0.00025
H35 -0.00067 -0.00026 -0.00013
H36 0.00093 -0.00010 0.00072
Zn1 -0.00069 0.00054 0.00029
Zn2 0.00045 0.00091 0.00087
Zn3 0.00069 -0.00063 0.00060
Zn4 0.00018 -0.00099 0.00030
Zn5 -0.00031 0.00058 -0.00014
Zn6 -0.00072 0.00002 0.00046
Zn7 0.00059 0.00123 -0.00031
Zn8 -0.00041 -0.00050 -0.00010
Zn9 0.00076 -0.00082 0.00107
Zn10 -0.00088 -0.00137 0.00044
Zn11 -0.00060 0.00093 -0.00070
Zn12 0.00019 0.00019 -0.00036
Rb1 0.00106 -0.00022 -0.00001
Rb2 -0.00123 -0.00103 0.00027
Rb3 -0.00069 0.00028 -0.00014
Rb4 -0.00070 -0.00127 -0.00094
Cs1 0.00044 0.00001 -0.00001
Cs2 0.00021 0.00016 -0.00006
Cs3 -0.00045 0.00014 -0.00095
Cs4 -0.00026 -0.00026 0.00053
Au1 0.00194 0.00076 -0.00048
Au2 -0.00139 -0.00055 -0.00112
Au3 0.00201 0.00043 0.00048
Au4 -0.00139 -0.00067 -0.00113

H6 moved by -0.00080 0.01498 -0.00002
H1 -0.00027 0.00001 0.00016
H2 -0.00051 -0.00056 0.00023
H3 -0.16144 0.13509 0.16713
H4 0.00048 0.00084 -0.00026
H5 0.00007 0.00034 0.00042
H6 0.16118 -0.13834 -0.16904
H7 -0.00006 -0.00001 -0.00063
H8 0.00030 -0.00045 -0.00013
H9 0.00028 0.00018 0.00026
H10 0.00016 0.00057 0.00058
H11 0.00026 0.00023 0.00023
H12 -0.00013 0.00015 -0.00008
H13 -0.00027 0.00044 0.00056
H14 0.00036 -0.00005 -0.00034
H15 -0.00103 0.00000 -0.00062
H16 -0.00027 -0.00009 0.00001
H17 -0.00058 0.00009 0.00073
H18 0.00085 -0.00020 0.00040
H19 -0.00033 -0.00019 0.00023
H20 -0.00015 0.00010 0.00009
H21 0.00008 -0.00021 -0.00070
H22 -0.00014 -0.00003 -0.00023
H23 0.00004 0.00010 -0.00038
H24 -0.00087 0.00051 0.00047
H25 0.00018 -0.00049 -0.00075
H26 0.00006 -0.00037 -0.00044
H27 -0.00062 0.00000 0.00020
H28 0.00011 0.00077 0.00090
H29 0.00015 0.00014 0.00036
H30 0.00124 0.00015 0.00016
H31 -0.00019 0.00053 0.00071
H32 0.00041 -0.00010 -0.00022
H33 -0.00110 0.00005 -0.00069
H34 -0.00038 -0.00024 0.00029
H35 -0.00068 -0.00026 -0.00015
H36 0.00095 -0.00012 0.00068
Zn1 -0.00046 0.00058 -0.00010
Zn2 -0.00122 0.00018 0.00052
Zn3 0.00083 -0.00046 0.00077
Zn4 -0.00005 -0.00119 0.00080
Zn5 -0.00043 0.00048 -0.00026
Zn6 0.00029 0.00061 0.00072
Zn7 0.00063 0.00122 -0.00028
Zn8 -0.00043 -0.00050 -0.00008
Zn9 0.00078 -0.00084 0.00107
Zn10 -0.00092 -0.00144 0.00040
Zn11 -0.00065 0.00102 -0.00065
Zn12 0.00026 0.00019 -0.00039
Rb1 0.00106 -0.00028 -0.00004
Rb2 0.00124 -0.00007 -0.00059
Rb3 -0.00070 0.00032 -0.00024
Rb4 0.00032 0.00155 0.00057
Cs1 0.00050 -0.00002 0.00019
Cs2 0.00021 0.00016 -0.00004
Cs3 -0.00044 0.00024 -0.00074
Cs4 -0.00027 -0.00026 0.00054
Au1 0.00179 0.00064 -0.00053
Au2 -0.00135 -0.00054 -0.00107
Au3 0.00194 0.00041 0.00037
Au4 -0.00108 -0.00055 -0.00107

H6 moved by 0.00080 -0.01498 0.00002
H1 -0.00001 0.00002 -0.00008
H2 -0.00058 -0.00064 0.00048
H3 0.15502 -0.13997 -0.15976
H4 0.00053 0.00075 -0.00043
H5 -0.00012 -0.00004 0.00052
H6 -0.15423 0.14298 0.16149
H7 -0.00013 -0.00113 -0.00088
H8 -0.00020 -0.00026 -0.00015
H9 -0.00038 -0.00010 -0.00006
H10 0.00034 0.00112 0.00057
H11 0.00038 0.00022 0.00026
H12 0.00007 0.00016 0.00015
H13 -0.00005 0.00034 0.00028
H14 0.00010 0.00022 0.00028
H15 -0.00108 0.00017 -0.00062
H16 -0.00028 -0.00008 0.00018
H17 -0.00029 -0.00011 -0.00017
H18 0.00091 -0.00029 0.00044
H19 -0.00033 -0.00018 0.00023
H20 -0.00014 0.00011 0.00008
H21 0.00008 -0.00021 -0.00069
H22 -0.00014 -0.00004 -0.00022
H23 0.00004 0.00009 -0.00038
H24 -0.00086 0.00051 0.00046
H25 0.00018 -0.00044 -0.00068
H26 0.00006 -0.00040 -0.00036
H27 -0.00064 0.00005 0.00025
H28 0.00010 0.00069 0.00093
H29 0.00014 0.00018 0.00037
H30 0.00129 0.00007 0.00018
H31 -0.00032 0.00057 0.00062
H32 0.00039 -0.00010 -0.00016
H33 -0.00110 0.00004 -0.00066
H34 -0.00025 -0.00035 0.00056
H35 -0.00071 -0.00025 -0.00017
H36 0.00098 -0.00006 0.00071
Zn1 0.00040 0.00137 -0.00082
Zn2 0.00113 -0.00045 -0.00025
Zn3 0.00088 -0.00089 0.00059
Zn4 -0.00031 -0.00141 0.00068
Zn5 -0.00041 0.00074 -0.00028
Zn6 0.00007 -0.00044 -0.00043
Zn7 0.00060 0.00109 -0.00039
Zn8 -0.00041 -0.00049 -0.00017
Zn9 0.00076 -0.00080 0.00107
Zn10 -0.00094 -0.00117 0.00042
Zn11 -0.00065 0.00087 -0.00080
Zn12 0.00026 0.00017 -0.00036
Rb1 0.00098 -0.00011 -0.00032
Rb2 -0.00072 -0.00066 0.00058
Rb3 -0.00070 0.00023 -0.00028
Rb4 -0.00103 -0.00128 -0.00095
Cs1 0.00046 0.00006 0.00000
Cs2 0.00020 0.00015 -0.00018
Cs3 -0.00019 -0.00042 -0.00006
Cs4 -0.00028 -0.00026 0.00047
Au1 0.00225 0.00070 -0.00054
Au2 -0.00134 -0.00053 -0.00115
Au3 0.00188 0.00045 0.00061
Au4 -0.00168 -0.00055 -0.00097

H6 moved by -0.00198 -0.00056 0.01486
H1 0.00009 -0.00016 -0.00019
H2 -0.00045 -0.00083 0.00040
H3 -0.21364 0.17381 0.21597
H4 0.00044 0.00080 -0.00031
H5 -0.00020 0.00011 0.00075
H6 0.21540 -0.17570 -0.21901
H7 -0.00038 -0.00036 -0.00030
H8 0.00022 -0.00047 -0.00006
H9 0.00083 0.00028 0.00070
H10 -0.00037 0.00109 0.00086
H11 0.00015 0.00034 0.00019
H12 -0.00017 0.00014 -0.00003
H13 -0.00004 0.00039 0.00042
H14 0.00031 -0.00009 0.00023
H15 -0.00099 0.00001 -0.00058
H16 -0.00029 -0.00008 0.00003
H17 -0.00067 0.00052 0.00057
H18 0.00080 -0.00015 0.00036
H19 -0.00033 -0.00019 0.00023
H20 -0.00015 0.00010 0.00009
H21 0.00008 -0.00021 -0.00069
H22 -0.00014 -0.00003 -0.00022
H23 0.00004 0.00010 -0.00038
H24 -0.00086 0.00051 0.00046
H25 0.00018 -0.00048 -0.00071
H26 0.00005 -0.00038 -0.00039
H27 -0.00061 -0.00001 0.00023
H28 0.00011 0.00073 0.00093
H29 0.00015 0.00017 0.00038
H30 0.00127 0.00012 0.00020
H31 -0.00017 0.00048 0.00077
H32 0.00039 -0.00010 -0.00019
H33 -0.00110 0.00006 -0.00067
H34 -0.00036 -0.00031 0.00045
H35 -0.00068 -0.00027 -0.00012
H36 0.00095 -0.00011 0.00072
Zn1 -0.00066 0.00099 -0.00040
Zn2 -0.00079 0.00027 0.00037
Zn3 0.00078 -0.00061 0.00070
Zn4 0.00005 -0.00108 0.00054
Zn5 -0.00041 0.00051 -0.00023
Zn6 0.00011 0.00053 0.00082
Zn7 0.00060 0.00125 -0.00034
Zn8 -0.00041 -0.00050 -0.00014
Zn9 0.00076 -0.00086 0.00102
Zn10 -0.00091 -0.00129 0.00039
Zn11 -0.00065 0.00094 -0.00073
Zn12 0.00023 0.00018 -0.00040
Rb1 0.00103 -0.00021 -0.00006
Rb2 -0.00026 -0.00068 0.00011
Rb3 -0.00072 0.00030 -0.00029
Rb4 -0.00011 0.00036 0.00023
Cs1 0.00050 0.00001 0.00013
Cs2 0.00020 0.00016 -0.00015
Cs3 -0.00025 -0.00002 -0.00096
Cs4 -0.00027 -0.00026 0.00044
Au1 0.00178 0.00076 -0.00052
Au2 -0.00137 -0.00052 -0.00107
Au3 0.00207 0.00045 0.00042
Au4 -0.00117 -0.00054 -0.00101

H6 moved by 0.00198 0.00056 -0.01486
H1 -0.00036 0.00018 0.00027
H2 -0.00064 -0.00036 0.00030
H3 0.19975 -0.16042 -0.21331
H4 0.00057 0.00079 -0.00039
H5 0.00015 0.00019 0.00018
H6 -0.20101 0.16203 0.21630
H7 0.00021 -0.00078 -0.00121
H8 -0.00011 -0.00024 -0.00022
H9 -0.00094 -0.00020 -0.00051
H10 0.00088 0.00060 0.00029
H11 0.00049 0.00010 0.00030
H12 0.00010 0.00016 0.00010
H13 -0.00027 0.00040 0.00041
H14 0.00016 0.00026 -0.00033
H15 -0.00112 0.00015 -0.00065
H16 -0.00026 -0.00008 0.00015
H17 -0.00020 -0.00053 -0.00002
H18 0.00096 -0.00033 0.00048
H19 -0.00033 -0.00019 0.00023
H20 -0.00014 0.00011 0.00009
H21 0.00008 -0.00021 -0.00069
H22 -0.00014 -0.00004 -0.00022
H23 0.00004 0.00009 -0.00038
H24 -0.00087 0.00051 0.00046
H25 0.00019 -0.00045 -0.00073
H26 0.00006 -0.00039 -0.00041
H27 -0.00065 0.00006 0.00022
H28 0.00011 0.00072 0.00089
H29 0.00015 0.00016 0.00034
H30 0.00126 0.00011 0.00014
H31 -0.00034 0.00062 0.00056
H32 0.00041 -0.00010 -0.00020
H33 -0.00111 0.00003 -0.00069
H34 -0.00028 -0.00028 0.00039
H35 -0.00071 -0.00025 -0.00020
H36 0.00098 -0.00008 0.00068
Zn1 0.00059 0.00095 -0.00052
Zn2 0.00067 -0.00056 -0.00010
Zn3 0.00093 -0.00073 0.00067
Zn4 -0.00041 -0.00152 0.00094
Zn5 -0.00042 0.00071 -0.00031
Zn6 0.00025 -0.00036 -0.00054
Zn7 0.00063 0.00106 -0.00033
Zn8 -0.00043 -0.00049 -0.00011
Zn9 0.00078 -0.00078 0.00111
Zn10 -0.00095 -0.00131 0.00043
Zn11 -0.00065 0.00095 -0.00072
Zn12 0.00028 0.00018 -0.00034
Rb1 0.00101 -0.00019 -0.00030
Rb2 0.00087 0.00000 -0.00014
Rb3 -0.00068 0.00025 -0.00024
Rb4 -0.00064 -0.00013 -0.00066
Cs1 0.00046 0.00003 0.00006
Cs2 0.00021 0.00016 -0.00006
Cs3 -0.00038 -0.00016 0.00016
Cs4 -0.00027 -0.00026 0.00057
Au1 0.00226 0.00057 -0.00055
Au2 -0.00132 -0.00054 -0.00116
Au3 0.00176 0.00040 0.00056
Au4 -0.00158 -0.00056 -0.00103

H7 moved by 0.01500 0.00001 0.00002
H1 -0.00016 -0.00030 0.00025
H2 -0.00056 -0.00078 0.00068
H3 0.00130 -0.00070 -0.00010
H4 0.00059 0.00088 -0.00055
H5 0.00003 0.00039 0.00034
H6 0.00016 0.00006 -0.00024
H7 -0.03995 -0.02221 0.01002
H8 -0.00013 -0.00044 0.00052
H9 0.00630 0.00310 -0.00670
H10 0.00059 0.00113 0.00078
H11 0.00037 0.00021 0.00027
H12 -0.00020 0.00016 0.00004
H13 -0.00028 0.00029 0.00027
H14 0.00455 0.00481 0.00510
H15 -0.00079 0.00017 -0.00055
H16 -0.00027 -0.00011 0.00014
H17 -0.00037 -0.00002 0.00017
H18 0.00082 -0.00024 0.00037
H19 -0.00033 -0.00019 0.00022
H20 -0.00015 0.00012 0.00009
H21 0.00007 -0.00021 -0.00069
H22 -0.00014 -0.00004 -0.00022
H23 0.00003 0.00009 -0.00038
H24 -0.00087 0.00051 0.00046
H25 0.00019 -0.00047 -0.00074
H26 0.00006 -0.00038 -0.00041
H27 -0.00063 0.00003 0.00021
H28 0.00016 0.00089 0.00075
H29 0.00016 0.00033 0.00056
H30 0.00108 0.00015 0.00011
H31 -0.00027 0.00054 0.00069
H32 0.00039 -0.00010 -0.00021
H33 -0.00110 0.00005 -0.00070
H34 -0.00040 0.00005 0.00036
H35 -0.00072 -0.00022 -0.00021
H36 0.00096 -0.00008 0.00063
Zn1 0.01527 0.01032 -0.01258
Zn2 0.01043 0.00646 0.00311
Zn3 0.00162 -0.00123 -0.00007
Zn4 -0.00007 -0.00138 0.00055
Zn5 -0.00033 0.00064 -0.00025
Zn6 -0.00015 -0.00010 0.00001
Zn7 0.00060 0.00115 -0.00032
Zn8 -0.00040 -0.00049 -0.00011
Zn9 0.00075 -0.00081 0.00109
Zn10 -0.00099 -0.00115 0.00007
Zn11 -0.00093 0.00064 -0.00076
Zn12 0.00009 -0.00001 -0.00032
Rb1 0.00105 -0.00019 0.00000
Rb2 0.00073 0.00016 -0.00024
Rb3 -0.00069 0.00027 -0.00020
Rb4 0.00043 -0.00011 -0.00030
Cs1 0.00043 0.00039 -0.00007
Cs2 0.00019 0.00020 -0.00002
Cs3 -0.00047 -0.00058 -0.00060
Cs4 -0.00029 -0.00027 0.00057
Au1 0.00209 0.00072 -0.00049
Au2 -0.00135 -0.00055 -0.00118
Au3 0.00299 -0.00047 0.00153
Au4 -0.00153 -0.00106 -0.00076

H7 moved by -0.01500 -0.00001 -0.00002
H1 -0.00011 0.00032 -0.00017
H2 -0.00053 -0.00041 0.00003
H3 -0.00098 0.00043 -0.00009
H4 0.00043 0.00071 -0.00015
H5 -0.00008 -0.00009 0.00059
H6 0.00000 -0.00003 0.00033
H7 0.03961 0.02103 -0.01053
H8 0.00023 -0.00023 -0.00079
H9 -0.00627 -0.00295 0.00682
H10 -0.00009 0.00057 0.00037
H11 0.00028 0.00024 0.00023
H12 0.00014 0.00015 0.00003
H13 -0.00003 0.00048 0.00060
H14 -0.00418 -0.00474 -0.00525
H15 -0.00133 -0.00001 -0.00070
H16 -0.00027 -0.00006 0.00004
H17 -0.00051 0.00000 0.00038
H18 0.00094 -0.00024 0.00046
H19 -0.00033 -0.00019 0.00024
H20 -0.00014 0.00009 0.00008
H21 0.00009 -0.00021 -0.00069
H22 -0.00014 -0.00003 -0.00022
H23 0.00004 0.00010 -0.00039
H24 -0.00086 0.00051 0.00046
H25 0.00018 -0.00047 -0.00070
H26 0.00005 -0.00039 -0.00039
H27 -0.00063 0.00002 0.00025
H28 0.00005 0.00056 0.00108
H29 0.00013 0.00000 0.00017
H30 0.00145 0.00008 0.00023
H31 -0.00025 0.00056 0.00064
H32 0.00040 -0.00010 -0.00017
H33 -0.00111 0.00005 -0.00065
H34 -0.00024 -0.00065 0.00052
H35 -0.00068 -0.00030 -0.00011
H36 0.00097 -0.00010 0.00076
Zn1 -0.01531 -0.00799 0.01096
Zn2 -0.01052 -0.00707 -0.00315
Zn3 0.00010 -0.00010 0.00146
Zn4 -0.00029 -0.00122 0.00093
Zn5 -0.00051 0.00057 -0.00029
Zn6 0.00050 0.00028 0.00029
Zn7 0.00063 0.00116 -0.00035
Zn8 -0.00043 -0.00051 -0.00014
Zn9 0.00079 -0.00083 0.00104
Zn10 -0.00088 -0.00145 0.00074
Zn11 -0.00038 0.00125 -0.00069
Zn12 0.00043 0.00037 -0.00042
Rb1 0.00099 -0.00021 -0.00036
Rb2 -0.00002 -0.00089 0.00024
Rb3 -0.00071 0.00028 -0.00033
Rb4 -0.00118 0.00035 -0.00011
Cs1 0.00054 -0.00035 0.00026
Cs2 0.00022 0.00011 -0.00020
Cs3 -0.00016 0.00040 -0.00019
Cs4 -0.00026 -0.00025 0.00044
Au1 0.00194 0.00062 -0.00058
Au2 -0.00133 -0.00052 -0.00105
Au3 0.00085 0.00131 -0.00054
Au4 -0.00122 -0.00004 -0.00125

H7 moved by -0.00080 0.01498 -0.00002
H1 -0.00030 -0.00014 0.00017
H2 -0.00072 -0.00049 0.00067
H3 -0.00061 -0.00030 -0.00002
H4 0.00064 0.00078 -0.00062
H5 0.00009 0.00026 0.00041
H6 0.00017 0.00058 0.00030
H7 -0.01930 -0.04785 -0.00198
H8 -0.00015 0.00638 0.00574
H9 0.00136 0.00002 -0.00354
H10 0.00047 0.00109 0.00101
H11 0.00033 0.00036 0.00016
H12 -0.00006 0.00009 0.00024
H13 0.00044 0.00360 -0.00567
H14 0.00070 0.00161 0.00311
H15 -0.00123 0.00031 -0.00031
H16 -0.00024 -0.00011 0.00002
H17 -0.00046 0.00015 0.00031
H18 0.00084 -0.00016 0.00040
H19 -0.00031 -0.00017 0.00018
H20 -0.00012 0.00015 0.00008
H21 0.00006 -0.00017 -0.00070
H22 -0.00017 -0.00008 -0.00021
H23 0.00003 0.00009 -0.00035
H24 -0.00085 0.00046 0.00047
H25 0.00017 -0.00049 -0.00070
H26 0.00006 -0.00037 -0.00038
H27 -0.00063 0.00000 0.00022
H28 0.00030 0.00096 0.00019
H29 0.00005 0.00073 0.00014
H30 0.00118 -0.00017 0.00018
H31 -0.00026 0.00053 0.00078
H32 0.00038 -0.00010 -0.00018
H33 -0.00110 0.00006 -0.00067
H34 -0.00054 -0.00093 0.00148
H35 -0.00070 -0.00024 -0.00022
H36 0.00090 0.00034 0.00070
Zn1 0.00700 0.01426 -0.00706
Zn2 0.00785 0.01819 0.00712
Zn3 0.00328 -0.00041 -0.00120
Zn4 -0.00021 -0.00109 0.00051
Zn5 -0.00039 0.00057 -0.00019
Zn6 0.00006 -0.00027 -0.00003
Zn7 0.00062 0.00124 -0.00037
Zn8 -0.00041 -0.00051 -0.00013
Zn9 0.00075 -0.00084 0.00104
Zn10 -0.00124 0.00024 0.00030
Zn11 -0.00090 -0.00031 -0.00142
Zn12 -0.00034 -0.00002 -0.00044
Rb1 0.00103 -0.00014 0.00001
Rb2 -0.00044 0.00123 0.00014
Rb3 -0.00069 0.00026 -0.00028
Rb4 0.00002 -0.00182 -0.00093
Cs1 0.00029 0.00033 -0.00017
Cs2 0.00020 0.00022 -0.00023
Cs3 -0.00060 -0.00071 -0.00054
Cs4 -0.00027 -0.00026 0.00050
Au1 0.00207 0.00072 -0.00050
Au2 -0.00132 -0.00054 -0.00106
Au3 0.00321 0.00152 0.00281
Au4 -0.00003 0.00136 0.00074

H7 moved by 0.00080 -0.01498 0.00002
H1 0.00003 0.00015 -0.00009
H2 -0.00037 -0.00070 0.00003
H3 0.00095 0.00001 -0.00017
H4 0.00037 0.00081 -0.00008
H5 -0.00014 0.00005 0.00052
H6 0.00000 -0.00055 -0.00022
H7 0.01959 0.04767 0.00222
H8 0.00026 -0.00727 -0.00612
H9 -0.00146 0.00003 0.00375
H10 0.00003 0.00060 0.00014
H11 0.00031 0.00008 0.00033
H12 0.00000 0.00022 -0.00017
H13 -0.00075 -0.00273 0.00638
H14 -0.00023 -0.00143 -0.00321
H15 -0.00088 -0.00014 -0.00093
H16 -0.00031 -0.00005 0.00017
H17 -0.00042 -0.00017 0.00023
H18 0.00092 -0.00032 0.00043
H19 -0.00036 -0.00020 0.00028
H20 -0.00017 0.00006 0.00010
H21 0.00010 -0.00025 -0.00069
H22 -0.00011 0.00001 -0.00023
H23 0.00005 0.00010 -0.00041
H24 -0.00088 0.00056 0.00045
H25 0.00019 -0.00045 -0.00073
H26 0.00005 -0.00040 -0.00042
H27 -0.00063 0.00005 0.00023
H28 -0.00009 0.00049 0.00163
H29 0.00024 -0.00040 0.00057
H30 0.00136 0.00039 0.00016
H31 -0.00026 0.00057 0.00055
H32 0.00042 -0.00010 -0.00020
H33 -0.00111 0.00003 -0.00069
H34 -0.00010 0.00032 -0.00057
H35 -0.00070 -0.00028 -0.00010
H36 0.00103 -0.00052 0.00070
Zn1 -0.00679 -0.01229 0.00566
Zn2 -0.00878 -0.01937 -0.00801
Zn3 -0.00158 -0.00099 0.00261
Zn4 -0.00015 -0.00151 0.00097
Zn5 -0.00045 0.00064 -0.00035
Zn6 0.00029 0.00045 0.00033
Zn7 0.00061 0.00107 -0.00030
Zn8 -0.00042 -0.00049 -0.00012
Zn9 0.00079 -0.00080 0.00109
Zn10 -0.00063 -0.00281 0.00052
Zn11 -0.00040 0.00220 -0.00004
Zn12 0.00086 0.00038 -0.00031
Rb1 0.00101 -0.00026 -0.00037
Rb2 0.00106 -0.00193 -0.00015
Rb3 -0.00071 0.00030 -0.00025
Rb4 -0.00076 0.00209 0.00051
Cs1 0.00067 -0.00029 0.00036
Cs2 0.00021 0.00009 0.00001
Cs3 -0.00002 0.00053 -0.00025
Cs4 -0.00028 -0.00026 0.00051
Au1 0.00196 0.00061 -0.00057
Au2 -0.00137 -0.00053 -0.00116
Au3 0.00062 -0.00064 -0.00184
Au4 -0.00272 -0.00242 -0.00273

H7 moved by -0.00198 -0.00056 0.01486
H1 -0.00019 0.00007 0.00002
H2 -0.00016 -0.00020 0.00010
H3 -0.00079 0.00016 -0.00039
H4 0.00029 0.00061 -0.00022
H5 -0.00006 -0.00003 0.00047
H6 0.00033 0.00013 0.00057
H7 0.01560 0.00197 -0.08066
H8 0.00078 -0.00259 -0.00277
H9 0.00029 -0.00048 0.00106
H10 0.00047 0.00123 0.00102
H11 0.00028 0.00021 0.00050
H12 0.00026 0.00054 0.00112
H13 -0.00054 0.00069 0.00070
H14 -0.00148 -0.00053 -0.00152
H15 -0.00128 -0.00021 -0.00161
H16 -0.00006 -0.00029 0.00075
H17 -0.00051 0.00009 0.00043
H18 0.00100 -0.00028 0.00065
H19 -0.00032 -0.00016 0.00031
H20 -0.00015 0.00009 0.00001
H21 0.00013 -0.00022 -0.00066
H22 -0.00010 0.00001 -0.00017
H23 0.00004 0.00009 -0.00043
H24 -0.00082 0.00048 0.00038
H25 0.00017 -0.00045 -0.00006
H26 0.00001 -0.00045 0.00021
H27 -0.00050 -0.00003 0.00066
H28 -0.00006 0.00002 0.00154
H29 0.00007 0.00031 0.00110
H30 0.00171 -0.00016 0.00031
H31 -0.00021 0.00042 0.00138
H32 0.00025 -0.00013 0.00019
H33 -0.00101 0.00011 -0.00030
H34 -0.00043 -0.00144 0.00521
H35 -0.00086 -0.00027 -0.00009
H36 0.00114 -0.00021 0.00082
Zn1 -0.02223 -0.02017 0.04081
Zn2 0.01016 0.01918 0.02539
Zn3 0.00131 -0.00086 0.00409
Zn4 -0.00107 -0.00134 0.00010
Zn5 -0.00058 0.00062 -0.00055
Zn6 0.00034 -0.00014 -0.00027
Zn7 0.00041 0.00136 -0.00092
Zn8 -0.00019 -0.00047 -0.00065
Zn9 0.00066 -0.00093 0.00061
Zn10 -0.00157 0.00090 0.00011
Zn11 -0.00085 0.00117 -0.00150
Zn12 0.00061 -0.00019 -0.00037
Rb1 0.00105 -0.00012 -0.00092
Rb2 0.00021 -0.00002 0.00117
Rb3 -0.00069 0.00021 -0.00080
Rb4 -0.00059 -0.00103 0.00022
Cs1 0.00071 -0.00012 0.00070
Cs2 0.00007 0.00013 -0.00144
Cs3 -0.00019 0.00000 0.00059
Cs4 -0.00037 -0.00025 -0.00052
Au1 0.00228 0.00090 -0.00048
Au2 -0.00136 -0.00046 -0.00107
Au3 0.00016 0.00069 0.00023
Au4 -0.00162 0.00187 0.00481

H7 moved by 0.00198 0.00056 -0.01486
H1 -0.00009 -0.00005 0.00007
H2 -0.00092 -0.00098 0.00060
H3 0.00112 -0.00044 0.00019
H4 0.00071 0.00097 -0.00047
H5 0.00001 0.00033 0.00046
H6 -0.00016 -0.00010 -0.00048
H7 -0.01712 -0.00416 0.08187
H8 -0.00067 0.00192 0.00249
H9 -0.00042 0.00058 -0.00086
H10 0.00004 0.00047 0.00013
H11 0.00036 0.00024 -0.00001
H12 -0.00032 -0.00022 -0.00103
H13 0.00024 0.00009 0.00014
H14 0.00198 0.00073 0.00144
H15 -0.00084 0.00037 0.00037
H16 -0.00048 0.00012 -0.00056
H17 -0.00036 -0.00011 0.00011
H18 0.00077 -0.00020 0.00018
H19 -0.00035 -0.00022 0.00015
H20 -0.00014 0.00012 0.00017
H21 0.00003 -0.00020 -0.00072
H22 -0.00018 -0.00008 -0.00028
H23 0.00003 0.00010 -0.00033
H24 -0.00091 0.00054 0.00054
H25 0.00020 -0.00048 -0.00137
H26 0.00010 -0.00033 -0.00101
H27 -0.00076 0.00008 -0.00020
H28 0.00027 0.00143 0.00030
H29 0.00023 0.00002 -0.00037
H30 0.00083 0.00039 0.00004
H31 -0.00031 0.00068 -0.00004
H32 0.00055 -0.00007 -0.00057
H33 -0.00119 -0.00001 -0.00106
H34 -0.00022 0.00087 -0.00439
H35 -0.00053 -0.00025 -0.00023
H36 0.00079 0.00003 0.00058
Zn1 0.02403 0.02399 -0.04408
Zn2 -0.01086 -0.02035 -0.02538
Zn3 0.00041 -0.00049 -0.00273
Zn4 0.00068 -0.00127 0.00138
Zn5 -0.00026 0.00060 0.00001
Zn6 0.00001 0.00032 0.00057
Zn7 0.00082 0.00095 0.00024
Zn8 -0.00065 -0.00052 0.00039
Zn9 0.00088 -0.00071 0.00152
Zn10 -0.00029 -0.00352 0.00070
Zn11 -0.00046 0.00073 0.00005
Zn12 -0.00009 0.00055 -0.00039
Rb1 0.00099 -0.00028 0.00055
Rb2 0.00040 -0.00067 -0.00115
Rb3 -0.00071 0.00035 0.00027
Rb4 -0.00016 0.00127 -0.00060
Cs1 0.00025 0.00017 -0.00053
Cs2 0.00035 0.00019 0.00120
Cs3 -0.00044 -0.00018 -0.00139
Cs4 -0.00018 -0.00027 0.00152
Au1 0.00176 0.00044 -0.00059
Au2 -0.00133 -0.00061 -0.00115
Au3 0.00369 0.00018 0.00074
Au4 -0.00113 -0.00304 -0.00699

H8 moved by 0.01500 0.00001 0.00002
H1 -0.00048 -0.00007 -0.00010
H2 -0.00044 -0.00047 0.00042
H3 0.00021 -0.00035 -0.00026
H4 0.00051 0.00064 -0.00039
H5 0.00063 0.00025 0.00051
H6 0.00015 0.00026 0.00022
H7 -0.00028 -0.00079 -0.00005
H8 -0.04207 0.02542 0.00921
H9 0.00024 -0.00012 0.00018
H10 0.00031 0.00087 0.00052
H11 0.00043 0.00017 0.00026
H12 -0.00006 0.00014 0.00001
H13 -0.00025 -0.00002 0.00051
H14 0.00635 -0.00706 0.00337
H15 0.00631 0.00010 -0.00805
H16 -0.00029 -0.00007 0.00006
H17 -0.00042 0.00001 0.00015
H18 0.00084 -0.00023 0.00040
H19 -0.00033 -0.00019 0.00022
H20 -0.00015 0.00011 0.00009
H21 0.00007 -0.00020 -0.00070
H22 -0.00014 -0.00004 -0.00022
H23 0.00003 0.00009 -0.00037
H24 -0.00086 0.00050 0.00047
H25 0.00019 -0.00047 -0.00079
H26 0.00006 -0.00038 -0.00046
H27 -0.00064 0.00004 0.00018
H28 0.00012 0.00061 0.00083
H29 0.00021 0.00014 0.00058
H30 0.00129 0.00021 0.00013
H31 -0.00028 0.00057 0.00059
H32 0.00041 -0.00010 -0.00023
H33 -0.00111 0.00004 -0.00072
H34 -0.00044 -0.00023 -0.00030
H35 -0.00069 -0.00028 -0.00020
H36 0.00102 0.00001 0.00072
Zn1 0.00049 0.00208 -0.00091
Zn2 0.01578 -0.01593 0.00402
Zn3 0.01279 -0.00189 -0.00727
Zn4 -0.00014 -0.00135 0.00079
Zn5 -0.00037 0.00064 -0.00027
Zn6 -0.00001 0.00015 0.00019
Zn7 0.00063 0.00112 -0.00028
Zn8 -0.00043 -0.00049 -0.00008
Zn9 0.00078 -0.00081 0.00112
Zn10 -0.00100 -0.00141 0.00021
Zn11 0.00001 0.00072 0.00006
Zn12 0.00022 0.00009 -0.00027
Rb1 0.00104 -0.00019 -0.00004
Rb2 -0.00043 -0.00119 -0.00062
Rb3 -0.00069 0.00028 -0.00019
Rb4 0.00020 0.00008 -0.00043
Cs1 0.00062 -0.00001 -0.00034
Cs2 0.00021 0.00017 0.00003
Cs3 -0.00089 0.00000 -0.00106
Cs4 -0.00025 -0.00027 0.00067
Au1 0.00207 0.00065 -0.00054
Au2 -0.00133 -0.00054 -0.00114
Au3 0.00143 -0.00053 0.00014
Au4 -0.00118 -0.00049 -0.00058

H8 moved by -0.01500 -0.00001 -0.00002
H1 0.00021 0.00009 0.00018
H2 -0.00066 -0.00073 0.00029
H3 0.00015 0.00006 0.00006
H4 0.00050 0.00096 -0.00031
H5 -0.00070 0.00005 0.00043
H6 0.00001 -0.00024 -0.00014
H7 0.00008 -0.00039 -0.00144
H8 0.04205 -0.02692 -0.00848
H9 -0.00035 0.00020 0.00003
H10 0.00020 0.00082 0.00063
H11 0.00022 0.00028 0.00023
H12 0.00000 0.00017 0.00006
H13 -0.00007 0.00081 0.00033
H14 -0.00601 0.00735 -0.00348
H15 -0.00828 0.00005 0.00669
H16 -0.00026 -0.00010 0.00013
H17 -0.00045 -0.00004 0.00039
H18 0.00092 -0.00025 0.00044
H19 -0.00033 -0.00019 0.00024
H20 -0.00014 0.00010 0.00008
H21 0.00009 -0.00022 -0.00069
H22 -0.00014 -0.00003 -0.00023
H23 0.00004 0.00010 -0.00039
H24 -0.00087 0.00051 0.00045
H25 0.00018 -0.00047 -0.00065
H26 0.00005 -0.00039 -0.00034
H27 -0.00062 0.00001 0.00027
H28 0.00009 0.00084 0.00100
H29 0.00008 0.00019 0.00015
H30 0.00124 0.00001 0.00021
H31 -0.00023 0.00053 0.00074
H32 0.00039 -0.00010 -0.00015
H33 -0.00110 0.00005 -0.00063
H34 -0.00020 -0.00038 0.00117
H35 -0.00071 -0.00024 -0.00012
H36 0.00091 -0.00019 0.00068
Zn1 -0.00055 -0.00015 -0.00001
Zn2 -0.01590 0.01643 -0.00408
Zn3 -0.01097 0.00048 0.00801
Zn4 -0.00022 -0.00125 0.00069
Zn5 -0.00046 0.00058 -0.00027
Zn6 0.00035 0.00003 0.00011
Zn7 0.00060 0.00119 -0.00039
Zn8 -0.00040 -0.00050 -0.00018
Zn9 0.00076 -0.00084 0.00101
Zn10 -0.00087 -0.00119 0.00062
Zn11 -0.00132 0.00115 -0.00151
Zn12 0.00030 0.00027 -0.00047
Rb1 0.00100 -0.00021 -0.00032
Rb2 0.00108 0.00051 0.00060
Rb3 -0.00071 0.00028 -0.00033
Rb4 -0.00095 0.00019 0.00000
Cs1 0.00034 0.00006 0.00053
Cs2 0.00021 0.00015 -0.00025
Cs3 0.00027 -0.00017 0.00027
Cs4 -0.00030 -0.00025 0.00034
Au1 0.00196 0.00069 -0.00053
Au2 -0.00136 -0.00052 -0.00108
Au3 0.00239 0.00139 0.00085
Au4 -0.00157 -0.00063 -0.00144

H8 moved by -0.00080 0.01498 -0.00002
H1 -0.00030 0.00044 -0.00009
H2 -0.00052 -0.00065 0.00021
H3 0.00004 -0.00002 0.00000
H4 0.00046 0.00090 -0.00016
H5 0.00033 -0.00005 0.00043
H6 0.00025 -0.00008 -0.00007
H7 -0.00020 0.00634 -0.00282
H8 0.02966 -0.07222 0.02163
H9 0.00005 0.00059 0.00010
H10 0.00022 0.00099 0.00057
H11 0.00027 0.00022 0.00005
H12 -0.00009 0.00040 -0.00005
H13 -0.00101 0.00302 0.00057
H14 -0.00052 0.00305 -0.00249
H15 -0.00272 -0.00068 0.00193
H16 -0.00032 -0.00006 0.00008
H17 -0.00033 0.00004 0.00018
H18 0.00085 -0.00032 0.00028
H19 -0.00034 -0.00019 0.00023
H20 -0.00016 0.00008 0.00011
H21 0.00008 -0.00023 -0.00068
H22 -0.00013 -0.00002 -0.00025
H23 0.00004 0.00010 -0.00038
H24 -0.00088 0.00053 0.00045
H25 0.00019 -0.00046 -0.00079
H26 0.00006 -0.00038 -0.00048
H27 -0.00065 0.00005 0.00019
H28 0.00026 0.00131 0.00110
H29 0.00010 0.00044 0.00063
H30 0.00122 0.00026 0.00045
H31 -0.00028 0.00057 0.00059
H32 0.00043 -0.00010 -0.00024
H33 -0.00113 0.00003 -0.00074
H34 -0.00007 0.00068 -0.00086
H35 -0.00069 -0.00021 -0.00006
H36 0.00095 -0.00029 0.00062
Zn1 -0.00154 -0.00021 0.00043
Zn2 -0.02400 0.04300 -0.01112
Zn3 0.00201 0.00467 -0.00575
Zn4 -0.00011 -0.00137 0.00074
Zn5 -0.00037 0.00067 -0.00012
Zn6 0.00008 -0.00004 0.00021
Zn7 0.00064 0.00111 -0.00028
Zn8 -0.00045 -0.00049 -0.00007
Zn9 0.00078 -0.00079 0.00114
Zn10 -0.00020 -0.00164 0.00008
Zn11 -0.00154 0.00205 -0.00037
Zn12 0.00010 -0.00017 -0.00088
Rb1 0.00101 -0.00019 -0.00020
Rb2 0.00032 0.00083 -0.00019
Rb3 -0.00071 0.00027 -0.00015
Rb4 -0.00052 0.00202 -0.00164
Cs1 0.00059 0.00027 0.00008
Cs2 0.00023 0.00019 0.00024
Cs3 -0.00078 -0.00058 -0.00084
Cs4 -0.00027 -0.00022 0.00064
Au1 0.00205 0.00068 -0.00055
Au2 -0.00137 -0.00056 -0.00118
Au3 0.00102 0.00406 0.00322
Au4 -0.00209 0.00237 -0.00367

H8 moved by 0.00080 -0.01498 0.00002
H1 0.00004 -0.00042 0.00017
H2 -0.00057 -0.00055 0.00050
H3 0.00030 -0.00028 -0.00020
H4 0.00056 0.00069 -0.00054
H5 -0.00039 0.00035 0.00050
H6 -0.00008 0.00011 0.00015
H7 0.00000 -0.00730 0.00131
H8 -0.02718 0.06839 -0.02085
H9 -0.00015 -0.00052 0.00010
H10 0.00029 0.00070 0.00058
H11 0.00037 0.00023 0.00045
H12 0.00003 -0.00010 0.00012
H13 0.00073 -0.00229 0.00023
H14 0.00099 -0.00287 0.00239
H15 0.00059 0.00086 -0.00313
H16 -0.00023 -0.00011 0.00010
H17 -0.00055 -0.00006 0.00036
H18 0.00092 -0.00016 0.00056
H19 -0.00032 -0.00018 0.00023
H20 -0.00013 0.00013 0.00007
H21 0.00008 -0.00019 -0.00071
H22 -0.00015 -0.00005 -0.00020
H23 0.00004 0.00009 -0.00038
H24 -0.00085 0.00048 0.00047
H25 0.00018 -0.00048 -0.00064
H26 0.00005 -0.00039 -0.00032
H27 -0.00061 0.00000 0.00027
H28 -0.00004 0.00014 0.00073
H29 0.00020 -0.00012 0.00009
H30 0.00132 -0.00004 -0.00011
H31 -0.00023 0.00053 0.00074
H32 0.00037 -0.00010 -0.00014
H33 -0.00108 0.00007 -0.00061
H34 -0.00057 -0.00127 0.00170
H35 -0.00070 -0.00031 -0.00026
H36 0.00097 0.00012 0.00078
Zn1 0.00145 0.00224 -0.00131
Zn2 0.02171 -0.04025 0.00998
Zn3 -0.00046 -0.00601 0.00739
Zn4 -0.00025 -0.00123 0.00074
Zn5 -0.00047 0.00054 -0.00042
Zn6 0.00027 0.00022 0.00009
Zn7 0.00059 0.00119 -0.00039
Zn8 -0.00039 -0.00050 -0.00019
Zn9 0.00076 -0.00085 0.00099
Zn10 -0.00167 -0.00096 0.00074
Zn11 0.00023 -0.00017 -0.00110
Zn12 0.00041 0.00053 0.00014
Rb1 0.00103 -0.00021 -0.00016
Rb2 0.00028 -0.00151 0.00018
Rb3 -0.00069 0.00029 -0.00037
Rb4 -0.00023 -0.00187 0.00133
Cs1 0.00037 -0.00023 0.00011
Cs2 0.00018 0.00012 -0.00047
Cs3 0.00016 0.00040 0.00005
Cs4 -0.00028 -0.00031 0.00038
Au1 0.00198 0.00066 -0.00052
Au2 -0.00132 -0.00050 -0.00104
Au3 0.00282 -0.00324 -0.00227
Au4 -0.00068 -0.00347 0.00162

H8 moved by -0.00198 -0.00056 0.01486
H1 0.00026 -0.00011 0.00044
H2 -0.00057 -0.00101 0.00046
H3 0.00012 -0.00006 -0.00011
H4 0.00041 0.00124 -0.00031
H5 -0.00058 0.00015 0.00020
H6 0.00003 -0.00001 0.00010
H7 0.00059 0.00511 -0.00310
H8 0.01258 0.02044 -0.06172
H9 -0.00021 0.00034 -0.00085
H10 0.00030 0.00073 0.00084
H11 0.00038 0.00007 0.00081
H12 0.00018 -0.00007 0.00042
H13 -0.00050 0.00179 -0.00125
H14 -0.00190 0.00140 -0.00236
H15 -0.00225 -0.00025 0.00108
H16 -0.00010 -0.00021 0.00064
H17 -0.00063 -0.00015 0.00056
H18 0.00108 -0.00021 0.00091
H19 -0.00030 -0.00016 0.00026
H20 -0.00013 0.00011 0.00001
H21 0.00014 -0.00021 -0.00067
H22 -0.00013 -0.00002 -0.00018
H23 0.00004 0.00010 -0.00041
H24 -0.00084 0.00048 0.00041
H25 0.00017 -0.00046 -0.00010
H26 0.00002 -0.00046 0.00016
H27 -0.00051 -0.00004 0.00060
H28 0.00030 0.00054 0.00168
H29 0.00036 0.00043 0.00068
H30 0.00168 -0.00027 0.00047
H31 -0.00016 0.00043 0.00124
H32 0.00028 -0.00011 0.00016
H33 -0.00100 0.00012 -0.00030
H34 -0.00027 -0.00171 0.00324
H35 -0.00088 -0.00020 -0.00015
H36 0.00116 0.00026 0.00097
Zn1 -0.00030 0.00042 0.00348
Zn2 0.00960 -0.02106 0.01629
Zn3 -0.01390 0.00071 0.03257
Zn4 -0.00052 -0.00121 0.00048
Zn5 -0.00069 0.00049 -0.00080
Zn6 0.00049 0.00035 -0.00019
Zn7 0.00044 0.00132 -0.00081
Zn8 -0.00022 -0.00051 -0.00059
Zn9 0.00071 -0.00095 0.00062
Zn10 -0.00152 -0.00025 0.00101
Zn11 -0.00286 -0.00105 -0.00148
Zn12 0.00034 0.00016 -0.00022
Rb1 0.00104 -0.00026 -0.00079
Rb2 -0.00061 -0.00090 0.00081
Rb3 -0.00069 0.00030 -0.00078
Rb4 -0.00081 -0.00168 0.00224
Cs1 0.00046 -0.00013 0.00090
Cs2 0.00012 0.00004 -0.00126
Cs3 -0.00012 -0.00018 0.00079
Cs4 -0.00039 -0.00024 -0.00046
Au1 0.00200 0.00075 -0.00049
Au2 -0.00138 -0.00042 -0.00097
Au3 0.00187 0.00154 0.00280
Au4 -0.00218 -0.00529 0.00203

H8 moved by 0.00198 0.00056 -0.01486
H1 -0.00052 0.00013 -0.00035
H2 -0.00052 -0.00019 0.00025
H3 0.00023 -0.00024 -0.00009
H4 0.00060 0.00037 -0.00038
H5 0.00051 0.00015 0.00073
H6 0.00013 0.00004 -0.00001
H7 -0.00076 -0.00627 0.00158
H8 -0.01430 -0.02062 0.06383
H9 0.00011 -0.00026 0.00105
H10 0.00021 0.00096 0.00031
H11 0.00027 0.00037 -0.00032
H12 -0.00024 0.00037 -0.00035
H13 0.00019 -0.00101 0.00209
H14 0.00241 -0.00129 0.00228
H15 0.00013 0.00040 -0.00233
H16 -0.00044 0.00004 -0.00045
H17 -0.00024 0.00013 -0.00001
H18 0.00068 -0.00027 -0.00007
H19 -0.00036 -0.00022 0.00020
H20 -0.00015 0.00009 0.00016
H21 0.00002 -0.00021 -0.00071
H22 -0.00015 -0.00005 -0.00026
H23 0.00003 0.00009 -0.00035
H24 -0.00089 0.00054 0.00052
H25 0.00020 -0.00048 -0.00133
H26 0.00009 -0.00032 -0.00096
H27 -0.00075 0.00009 -0.00014
H28 -0.00009 0.00092 0.00015
H29 -0.00007 -0.00011 0.00003
H30 0.00085 0.00050 -0.00013
H31 -0.00035 0.00067 0.00009
H32 0.00052 -0.00009 -0.00054
H33 -0.00121 -0.00002 -0.00105
H34 -0.00037 0.00112 -0.00241
H35 -0.00051 -0.00032 -0.00016
H36 0.00076 -0.00044 0.00044
Zn1 0.00024 0.00154 -0.00439
Zn2 -0.00978 0.02080 -0.01566
Zn3 0.01742 -0.00248 -0.03393
Zn4 0.00015 -0.00139 0.00101
Zn5 -0.00015 0.00072 0.00026
Zn6 -0.00014 -0.00016 0.00049
Zn7 0.00079 0.00098 0.00013
Zn8 -0.00061 -0.00049 0.00034
Zn9 0.00083 -0.00070 0.00151
Zn10 -0.00034 -0.00236 -0.00020
Zn11 0.00157 0.00294 -0.00003
Zn12 0.00019 0.00021 -0.00053
Rb1 0.00100 -0.00014 0.00043
Rb2 0.00121 0.00021 -0.00080
Rb3 -0.00071 0.00026 0.00026
Rb4 0.00006 0.00182 -0.00255
Cs1 0.00050 0.00018 -0.00072
Cs2 0.00030 0.00027 0.00102
Cs3 -0.00051 0.00000 -0.00159
Cs4 -0.00015 -0.00028 0.00147
Au1 0.00203 0.00058 -0.00058
Au2 -0.00130 -0.00065 -0.00125
Au3 0.00197 -0.00069 -0.00183
Au4 -0.00055 0.00427 -0.00413

H9 moved by 0.01500 0.00001 0.00002
H1 -0.00023 -0.00009 0.00021
H2 -0.00061 -0.00061 0.00044
H3 0.00134 -0.00040 0.00001
H4 0.00055 0.00079 -0.00040
H5 0.00004 0.00015 0.00028
H6 -0.00005 0.00034 0.00095
H7 0.00615 0.00117 0.00052
H8 0.00036 -0.00023 -0.00026
H9 -0.14195 -0.00416 -0.01898
H10 0.00008 0.00079 0.00075
H11 0.00029 0.00013 0.00046
H12 -0.00005 0.00013 0.00001
H13 0.00435 0.00063 0.00189
H14 0.00337 0.00117 0.00004
H15 -0.00155 -0.00013 -0.00082
H16 -0.00028 -0.00010 0.00026
H17 -0.00041 0.00006 0.00040
H18 0.00085 -0.00024 0.00043
H19 -0.00034 -0.00019 0.00027
H20 -0.00020 0.00004 0.00007
H21 0.00012 -0.00023 -0.00068
H22 -0.00008 0.00002 -0.00025
H23 0.00004 0.00009 -0.00041
H24 -0.00088 0.00053 0.00045
H25 0.00019 -0.00047 -0.00059
H26 0.00005 -0.00040 -0.00029
H27 -0.00059 0.00001 0.00031
H28 -0.00010 0.00061 0.00131
H29 0.00016 0.00011 0.00079
H30 0.00171 0.00008 0.00036
H31 -0.00021 0.00051 0.00082
H32 0.00037 -0.00011 -0.00013
H33 -0.00108 0.00006 -0.00061
H34 -0.00074 -0.00010 0.00059
H35 -0.00105 -0.00028 -0.00010
H36 0.00157 0.00009 0.00035
Zn1 0.11901 0.00346 0.01357
Zn2 0.00000 -0.00337 -0.00065
Zn3 0.00130 -0.00047 0.00114
Zn4 -0.00005 -0.00120 0.00058
Zn5 -0.00036 0.00057 -0.00040
Zn6 0.00021 0.00008 -0.00004
Zn7 0.00056 0.00120 -0.00043
Zn8 -0.00036 -0.00049 -0.00021
Zn9 0.00073 -0.00085 0.00097
Zn10 -0.00097 -0.00114 -0.00041
Zn11 -0.00180 0.00094 -0.00089
Zn12 0.00075 0.00023 -0.00119
Rb1 0.00101 -0.00019 -0.00024
Rb2 0.00161 -0.00132 0.00104
Rb3 -0.00071 0.00027 -0.00035
Rb4 -0.00068 0.00039 0.00040
Cs1 0.00016 0.00048 0.00102
Cs2 0.00016 0.00014 -0.00031
Cs3 0.00121 0.00256 -0.00188
Cs4 -0.00035 -0.00021 0.00041
Au1 0.00195 0.00068 -0.00048
Au2 -0.00139 -0.00051 -0.00111
Au3 0.00512 -0.00025 0.00113
Au4 0.00172 -0.00074 -0.00016

H9 moved by -0.01500 -0.00001 -0.00002
H1 -0.00004 0.00012 -0.00013
H2 -0.00048 -0.00058 0.00027
H3 -0.00095 0.00010 -0.00020
H4 0.00047 0.00080 -0.00030
H5 -0.00009 0.00015 0.00065
H6 0.00022 -0.00031 -0.00084
H7 -0.00641 -0.00233 -0.00200
H8 -0.00024 -0.00047 -0.00003
H9 0.15148 0.00436 0.02096
H10 0.00043 0.00090 0.00040
H11 0.00036 0.00031 0.00003
H12 -0.00001 0.00018 0.00006
H13 -0.00471 0.00020 -0.00106
H14 -0.00289 -0.00103 -0.00013
H15 -0.00057 0.00028 -0.00042
H16 -0.00026 -0.00007 -0.00008
H17 -0.00047 -0.00008 0.00015
H18 0.00091 -0.00024 0.00041
H19 -0.00032 -0.00019 0.00019
H20 -0.00009 0.00017 0.00011
H21 0.00004 -0.00019 -0.00070
H22 -0.00019 -0.00009 -0.00020
H23 0.00003 0.00010 -0.00035
H24 -0.00085 0.00049 0.00047
H25 0.00018 -0.00046 -0.00085
H26 0.00006 -0.00037 -0.00051
H27 -0.00067 0.00004 0.00015
H28 0.00031 0.00085 0.00052
H29 0.00014 0.00022 -0.00006
H30 0.00083 0.00015 -0.00001
H31 -0.00030 0.00059 0.00051
H32 0.00043 -0.00010 -0.00025
H33 -0.00113 0.00003 -0.00075
H34 0.00009 -0.00049 0.00027
H35 -0.00035 -0.00023 -0.00023
H36 0.00036 -0.00027 0.00104
Zn1 -0.12862 -0.00170 -0.01629
Zn2 -0.00020 0.00302 0.00092
Zn3 0.00043 -0.00086 0.00024
Zn4 -0.00031 -0.00140 0.00090
Zn5 -0.00048 0.00065 -0.00014
Zn6 0.00014 0.00011 0.00034
Zn7 0.00067 0.00111 -0.00025
Zn8 -0.00047 -0.00050 -0.00004
Zn9 0.00081 -0.00079 0.00116
Zn10 -0.00090 -0.00147 0.00122
Zn11 0.00049 0.00095 -0.00056
Zn12 -0.00022 0.00013 0.00044
Rb1 0.00103 -0.00021 -0.00011
Rb2 -0.00101 0.00065 -0.00110
Rb3 -0.00069 0.00028 -0.00017
Rb4 -0.00008 -0.00014 -0.00081
Cs1 0.00081 -0.00044 -0.00082
Cs2 0.00025 0.00018 0.00008
Cs3 -0.00182 -0.00266 0.00103
Cs4 -0.00020 -0.00030 0.00060
Au1 0.00208 0.00065 -0.00059
Au2 -0.00129 -0.00056 -0.00111
Au3 -0.00129 0.00110 -0.00015
Au4 -0.00443 -0.00035 -0.00187

H9 moved by -0.00080 0.01498 -0.00002
H1 -0.00016 -0.00017 0.00019
H2 -0.00056 -0.00056 0.00038
H3 0.00018 -0.00028 -0.00012
H4 0.00049 0.00075 -0.00035
H5 -0.00006 0.00023 0.00027
H6 0.00015 0.00014 0.00025
H7 0.00262 -0.00048 -0.00093
H8 -0.00012 0.00019 0.00017
H9 0.00292 -0.02070 0.00863
H10 0.00028 0.00078 0.00107
H11 0.00032 0.00049 0.00001
H12 -0.00005 0.00008 0.00002
H13 -0.00623 0.00280 -0.00167
H14 0.00074 0.00096 -0.00031
H15 -0.00100 0.00098 -0.00024
H16 -0.00026 -0.00009 -0.00012
H17 -0.00045 0.00005 0.00030
H18 0.00089 -0.00020 0.00038
H19 -0.00032 -0.00019 0.00019
H20 -0.00010 0.00019 0.00007
H21 0.00007 -0.00016 -0.00070
H22 -0.00018 -0.00011 -0.00019
H23 0.00003 0.00010 -0.00035
H24 -0.00085 0.00046 0.00045
H25 0.00018 -0.00049 -0.00079
H26 0.00006 -0.00036 -0.00046
H27 -0.00064 0.00001 0.00018
H28 0.00018 0.00046 0.00061
H29 0.00026 0.00032 -0.00006
H30 0.00114 0.00009 0.00020
H31 -0.00025 0.00055 0.00066
H32 0.00040 -0.00010 -0.00023
H33 -0.00111 0.00005 -0.00070
H34 -0.00097 -0.00066 0.00151
H35 -0.00065 -0.00020 -0.00062
H36 0.00103 0.00026 0.00058
Zn1 -0.00458 0.00721 -0.00013
Zn2 0.00182 0.00027 -0.00018
Zn3 0.00089 -0.00149 0.00007
Zn4 -0.00005 -0.00106 0.00060
Zn5 -0.00043 0.00058 -0.00014
Zn6 0.00017 -0.00021 0.00008
Zn7 0.00065 0.00122 -0.00029
Zn8 -0.00045 -0.00052 -0.00007
Zn9 0.00078 -0.00081 0.00110
Zn10 -0.00096 -0.00033 0.00046
Zn11 -0.00021 0.00036 -0.00133
Zn12 0.00020 0.00016 0.00036
Rb1 0.00103 -0.00019 -0.00008
Rb2 -0.00031 0.00406 -0.00335
Rb3 -0.00070 0.00028 -0.00022
Rb4 0.00008 -0.00028 -0.00095
Cs1 0.00073 0.00015 -0.00073
Cs2 0.00022 0.00014 -0.00006
Cs3 0.00207 0.00342 -0.00270
Cs4 -0.00026 -0.00026 0.00066
Au1 0.00199 0.00067 -0.00051
Au2 -0.00132 -0.00054 -0.00104
Au3 -0.00054 0.00198 0.00010
Au4 0.00121 0.00003 0.00006

H9 moved by 0.00080 -0.01498 0.00002
H1 -0.00011 0.00019 -0.00011
H2 -0.00053 -0.00063 0.00033
H3 0.00017 -0.00002 -0.00008
H4 0.00053 0.00084 -0.00035
H5 0.00001 0.00007 0.00066
H6 0.00001 -0.00011 -0.00017
H7 -0.00277 -0.00062 -0.00054
H8 0.00023 -0.00089 -0.00045
H9 -0.00429 0.02091 -0.00867
H10 0.00023 0.00091 0.00008
H11 0.00033 -0.00004 0.00048
H12 -0.00001 0.00022 0.00005
H13 0.00587 -0.00198 0.00248
H14 -0.00025 -0.00078 0.00023
H15 -0.00111 -0.00083 -0.00100
H16 -0.00028 -0.00007 0.00031
H17 -0.00043 -0.00007 0.00024
H18 0.00087 -0.00028 0.00045
H19 -0.00034 -0.00019 0.00027
H20 -0.00019 0.00002 0.00011
H21 0.00009 -0.00026 -0.00069
H22 -0.00010 0.00004 -0.00026
H23 0.00004 0.00009 -0.00041
H24 -0.00088 0.00056 0.00047
H25 0.00019 -0.00044 -0.00065
H26 0.00005 -0.00041 -0.00034
H27 -0.00062 0.00004 0.00028
H28 0.00004 0.00099 0.00122
H29 0.00003 0.00001 0.00079
H30 0.00140 0.00014 0.00015
H31 -0.00026 0.00055 0.00067
H32 0.00040 -0.00011 -0.00016
H33 -0.00110 0.00004 -0.00065
H34 0.00033 0.00007 -0.00067
H35 -0.00075 -0.00032 0.00030
H36 0.00090 -0.00044 0.00082
Zn1 0.00559 -0.00531 -0.00065
Zn2 -0.00195 -0.00062 0.00043
Zn3 0.00083 0.00014 0.00131
Zn4 -0.00032 -0.00154 0.00089
Zn5 -0.00040 0.00064 -0.00040
Zn6 0.00018 0.00040 0.00023
Zn7 0.00058 0.00109 -0.00038
Zn8 -0.00039 -0.00047 -0.00019
Zn9 0.00076 -0.00083 0.00103
Zn10 -0.00090 -0.00227 0.00036
Zn11 -0.00110 0.00153 -0.00012
Zn12 0.00032 0.00019 -0.00111
Rb1 0.00101 -0.00021 -0.00028
Rb2 0.00094 -0.00493 0.00353
Rb3 -0.00070 0.00028 -0.00031
Rb4 -0.00082 0.00053 0.00053
Cs1 0.00023 -0.00012 0.00090
Cs2 0.00019 0.00017 -0.00016
Cs3 -0.00260 -0.00350 0.00180
Cs4 -0.00028 -0.00026 0.00036
Au1 0.00204 0.00067 -0.00056
Au2 -0.00136 -0.00053 -0.00118
Au3 0.00438 -0.00113 0.00089
Au4 -0.00394 -0.00114 -0.00210

H9 moved by -0.00198 -0.00056 0.01486
H1 -0.00014 -0.00001 0.00007
H2 -0.00050 -0.00054 0.00036
H3 0.00019 -0.00024 -0.00016
H4 0.00053 0.00079 -0.00043
H5 -0.00008 0.00001 0.00038
H6 0.00049 0.00015 0.00058
H7 -0.00773 -0.00478 -0.00100
H8 0.00010 -0.00039 -0.00108
H9 -0.00090 0.00894 -0.01855
H10 0.00031 0.00105 0.00175
H11 0.00029 0.00014 0.00060
H12 -0.00005 0.00013 0.00026
H13 -0.00054 0.00209 -0.00132
H14 -0.00032 -0.00038 -0.00187
H15 -0.00113 -0.00038 -0.00162
H16 -0.00020 -0.00019 0.00054
H17 -0.00037 0.00011 0.00042
H18 0.00086 -0.00024 0.00050
H19 -0.00031 -0.00016 0.00025
H20 -0.00012 0.00014 0.00006
H21 0.00008 -0.00022 -0.00066
H22 -0.00015 -0.00003 -0.00016
H23 0.00003 0.00009 -0.00040
H24 -0.00082 0.00050 0.00041
H25 0.00017 -0.00047 -0.00029
H26 0.00003 -0.00043 -0.00002
H27 -0.00054 -0.00002 0.00045
H28 0.00009 0.00075 0.00097
H29 0.00011 0.00040 0.00060
H30 0.00132 0.00014 0.00102
H31 -0.00016 0.00045 0.00118
H32 0.00032 -0.00011 0.00002
H33 -0.00104 0.00008 -0.00048
H34 -0.00124 0.00005 0.00046
H35 -0.00073 -0.00020 0.00003
H36 0.00057 -0.00016 0.00086
Zn1 0.00523 0.00155 0.00794
Zn2 0.00030 0.00124 0.00435
Zn3 0.00000 -0.00048 0.00193
Zn4 -0.00003 -0.00099 0.00015
Zn5 -0.00035 0.00055 -0.00051
Zn6 -0.00003 -0.00028 -0.00037
Zn7 0.00049 0.00132 -0.00066
Zn8 -0.00027 -0.00050 -0.00043
Zn9 0.00071 -0.00089 0.00078
Zn10 -0.00003 -0.00073 -0.00087
Zn11 -0.00102 0.00071 -0.00077
Zn12 -0.00012 -0.00009 -0.00058
Rb1 0.00102 -0.00017 -0.00041
Rb2 0.00039 -0.00362 0.00420
Rb3 -0.00071 0.00026 -0.00051
Rb4 0.00016 -0.00051 -0.00018
Cs1 0.00038 -0.00042 0.00020
Cs2 0.00013 0.00016 -0.00077
Cs3 -0.00263 -0.00323 0.00237
Cs4 -0.00029 -0.00022 -0.00020
Au1 0.00197 0.00077 -0.00039
Au2 -0.00147 -0.00048 -0.00108
Au3 0.00429 -0.00072 0.00244
Au4 0.00345 -0.00031 -0.00036

H9 moved by 0.00198 0.00056 -0.01486
H1 -0.00013 0.00002 0.00001
H2 -0.00060 -0.00066 0.00035
H3 0.00016 -0.00006 -0.00004
H4 0.00049 0.00080 -0.00027
H5 0.00003 0.00029 0.00055
H6 -0.00032 -0.00012 -0.00049
H7 0.00754 0.00363 -0.00051
H8 0.00001 -0.00032 0.00080
H9 -0.00049 -0.00875 0.01848
H10 0.00019 0.00064 -0.00059
H11 0.00035 0.00031 -0.00010
H12 -0.00001 0.00017 -0.00019
H13 0.00026 -0.00130 0.00216
H14 0.00081 0.00055 0.00179
H15 -0.00098 0.00054 0.00039
H16 -0.00034 0.00002 -0.00036
H17 -0.00050 -0.00013 0.00012
H18 0.00090 -0.00024 0.00033
H19 -0.00035 -0.00021 0.00021
H20 -0.00017 0.00007 0.00012
H21 0.00008 -0.00020 -0.00073
H22 -0.00013 -0.00004 -0.00029
H23 0.00004 0.00010 -0.00036
H24 -0.00091 0.00052 0.00052
H25 0.00020 -0.00046 -0.00115
H26 0.00008 -0.00034 -0.00079
H27 -0.00072 0.00007 0.00001
H28 0.00012 0.00070 0.00086
H29 0.00018 -0.00008 0.00013
H30 0.00121 0.00009 -0.00068
H31 -0.00035 0.00065 0.00016
H32 0.00048 -0.00009 -0.00040
H33 -0.00117 0.00002 -0.00087
H34 0.00060 -0.00064 0.00039
H35 -0.00066 -0.00031 -0.00035
H36 0.00136 -0.00003 0.00054
Zn1 -0.00423 0.00042 -0.00866
Zn2 -0.00043 -0.00157 -0.00409
Zn3 0.00171 -0.00085 -0.00056
Zn4 -0.00033 -0.00161 0.00133
Zn5 -0.00049 0.00067 -0.00003
Zn6 0.00037 0.00046 0.00067
Zn7 0.00074 0.00099 -0.00002
Zn8 -0.00057 -0.00050 0.00018
Zn9 0.00083 -0.00075 0.00136
Zn10 -0.00184 -0.00188 0.00169
Zn11 -0.00029 0.00118 -0.00068
Zn12 0.00064 0.00045 -0.00017
Rb1 0.00102 -0.00023 0.00005
Rb2 0.00025 0.00274 -0.00410
Rb3 -0.00069 0.00030 -0.00001
Rb4 -0.00089 0.00075 -0.00023
Cs1 0.00060 0.00044 -0.00007
Cs2 0.00028 0.00015 0.00055
Cs3 0.00207 0.00315 -0.00321
Cs4 -0.00025 -0.00030 0.00121
Au1 0.00206 0.00056 -0.00068
Au2 -0.00122 -0.00059 -0.00114
Au3 -0.00044 0.00158 -0.00146
Au4 -0.00618 -0.00081 -0.00167

H10 moved by 0.01500 0.00001 0.00002
H1 -0.00010 0.00003 0.00007
H2 -0.00054 -0.00043 0.00025
H3 0.00007 -0.00020 -0.00005
H4 0.00052 0.00061 -0.00022
H5 -0.00009 -0.00015 0.00072
H6 0.00101 -0.00003 -0.00048
H7 0.00025 -0.00032 -0.00048
H8 0.00011 -0.00039 -0.00009
H9 -0.00023 0.00006 0.00014
H10 -0.03871 -0.02008 0.00667
H11 0.00020 0.00013 0.00102
H12 0.00536 0.00286 -0.00680
H13 -0.00015 0.00036 0.00046
H14 0.00033 0.00004 -0.00011
H15 -0.00111 0.00007 -0.00067
H16 -0.00051 -0.00004 -0.00028
H17 0.00428 0.00483 0.00530
H18 0.00117 -0.00017 0.00049
H19 -0.00033 -0.00020 0.00023
H20 -0.00014 0.00010 0.00009
H21 0.00008 -0.00021 -0.00070
H22 -0.00014 -0.00003 -0.00022
H23 0.00003 0.00011 -0.00037
H24 -0.00087 0.00051 0.00047
H25 0.00024 -0.00032 -0.00088
H26 0.00003 -0.00016 -0.00014
H27 -0.00079 0.00005 0.00013
H28 0.00011 0.00072 0.00090
H29 0.00015 0.00017 0.00035
H30 0.00127 0.00011 0.00016
H31 -0.00036 0.00081 0.00078
H32 0.00036 -0.00005 -0.00026
H33 -0.00110 0.00005 -0.00072
H34 -0.00034 -0.00030 0.00046
H35 -0.00071 -0.00026 -0.00018
H36 0.00097 -0.00009 0.00067
Zn1 0.00008 0.00090 -0.00067
Zn2 -0.00037 -0.00032 -0.00004
Zn3 0.00096 -0.00064 0.00070
Zn4 0.01335 0.00569 -0.00837
Zn5 0.00045 0.00002 -0.00100
Zn6 0.01186 0.00847 0.00419
Zn7 0.00043 0.00140 -0.00066
Zn8 -0.00056 -0.00074 -0.00005
Zn9 0.00048 -0.00115 0.00098
Zn10 -0.00095 -0.00129 0.00042
Zn11 -0.00068 0.00095 -0.00071
Zn12 0.00028 0.00019 -0.00036
Rb1 0.00090 -0.00071 -0.00023
Rb2 0.00113 -0.00060 -0.00016
Rb3 -0.00083 0.00080 -0.00052
Rb4 0.00106 -0.00007 -0.00021
Cs1 0.00049 0.00002 0.00016
Cs2 0.00018 0.00013 -0.00004
Cs3 -0.00031 -0.00013 -0.00015
Cs4 -0.00029 -0.00021 0.00058
Au1 0.00185 0.00047 0.00007
Au2 -0.00045 -0.00128 -0.00009
Au3 0.00191 0.00041 0.00044
Au4 -0.00129 -0.00051 -0.00096

H10 moved by -0.01500 -0.00001 -0.00002
H1 -0.00018 -0.00001 0.00002
H2 -0.00055 -0.00076 0.00045
H3 0.00029 -0.00010 -0.00015
H4 0.00049 0.00098 -0.00047
H5 0.00004 0.00045 0.00021
H6 -0.00082 0.00006 0.00054
H7 -0.00044 -0.00081 -0.00102
H8 0.00000 -0.00032 -0.00019
H9 0.00012 0.00003 0.00006
H10 0.03927 0.02152 -0.00641
H11 0.00046 0.00027 -0.00055
H12 -0.00554 -0.00261 0.00697
H13 -0.00016 0.00042 0.00037
H14 0.00015 0.00013 0.00003
H15 -0.00100 0.00009 -0.00056
H16 -0.00004 -0.00011 0.00044
H17 -0.00503 -0.00475 -0.00468
H18 0.00061 -0.00031 0.00035
H19 -0.00033 -0.00018 0.00023
H20 -0.00015 0.00011 0.00009
H21 0.00008 -0.00021 -0.00069
H22 -0.00014 -0.00004 -0.00022
H23 0.00004 0.00008 -0.00039
H24 -0.00086 0.00051 0.00046
H25 0.00013 -0.00061 -0.00056
H26 0.00008 -0.00062 -0.00067
H27 -0.00047 0.00000 0.00032
H28 0.00010 0.00073 0.00092
H29 0.00015 0.00015 0.00037
H30 0.00126 0.00012 0.00018
H31 -0.00016 0.00029 0.00052
H32 0.00044 -0.00015 -0.00013
H33 -0.00112 0.00004 -0.00063
H34 -0.00030 -0.00028 0.00038
H35 -0.00068 -0.00026 -0.00014
H36 0.00095 -0.00009 0.00072
Zn1 -0.00016 0.00104 -0.00025
Zn2 0.00024 0.00002 0.00030
Zn3 0.00076 -0.00070 0.00067
Zn4 -0.01367 -0.00855 0.01038
Zn5 -0.00129 0.00119 0.00045
Zn6 -0.01150 -0.00786 -0.00349
Zn7 0.00080 0.00090 -0.00001
Zn8 -0.00028 -0.00025 -0.00021
Zn9 0.00107 -0.00049 0.00115
Zn10 -0.00091 -0.00131 0.00041
Zn11 -0.00062 0.00094 -0.00073
Zn12 0.00024 0.00017 -0.00038
Rb1 0.00114 0.00031 -0.00013
Rb2 -0.00053 -0.00009 0.00013
Rb3 -0.00057 -0.00024 -0.00001
Rb4 -0.00195 0.00040 -0.00023
Cs1 0.00047 0.00003 0.00003
Cs2 0.00024 0.00018 -0.00017
Cs3 -0.00032 -0.00005 -0.00064
Cs4 -0.00025 -0.00031 0.00045
Au1 0.00218 0.00087 -0.00117
Au2 -0.00225 0.00022 -0.00214
Au3 0.00192 0.00044 0.00054
Au4 -0.00145 -0.00060 -0.00108

H10 moved by -0.00080 0.01498 -0.00002
H1 -0.00010 0.00002 0.00004
H2 -0.00051 -0.00050 0.00033
H3 0.00022 0.00031 0.00000
H4 0.00041 0.00069 -0.00031
H5 -0.00028 0.00003 0.00073
H6 -0.00034 -0.00028 0.00025
H7 0.00016 -0.00032 -0.00034
H8 0.00008 -0.00021 -0.00025
H9 -0.00010 -0.00002 0.00029
H10 -0.01872 -0.04819 -0.00288
H11 0.00022 0.00741 0.00628
H12 0.00102 0.00017 -0.00329
H13 -0.00012 0.00037 0.00033
H14 0.00023 0.00023 -0.00003
H15 -0.00107 0.00016 -0.00063
H16 -0.00016 0.00308 -0.00589
H17 0.00004 0.00144 0.00334
H18 0.00067 0.00006 0.00078
H19 -0.00034 -0.00021 0.00021
H20 -0.00016 0.00009 0.00012
H21 0.00011 -0.00023 -0.00072
H22 -0.00010 -0.00002 -0.00027
H23 0.00004 0.00011 -0.00037
H24 -0.00090 0.00053 0.00048
H25 0.00035 -0.00024 -0.00143
H26 -0.00009 0.00020 -0.00056
H27 -0.00074 -0.00029 0.00020
H28 0.00011 0.00071 0.00091
H29 0.00015 0.00018 0.00037
H30 0.00126 0.00009 0.00017
H31 -0.00030 -0.00013 0.00171
H32 0.00038 -0.00007 -0.00016
H33 -0.00120 0.00045 -0.00070
H34 -0.00035 -0.00031 0.00051
H35 -0.00072 -0.00026 -0.00016
H36 0.00097 -0.00008 0.00071
Zn1 -0.00007 0.00115 -0.00067
Zn2 -0.00018 -0.00049 -0.00005
Zn3 0.00086 -0.00069 0.00078
Zn4 0.00565 0.01077 -0.00464
Zn5 0.00177 0.00087 -0.00248
Zn6 0.01003 0.02017 0.00828
Zn7 0.00027 0.00272 -0.00041
Zn8 -0.00105 -0.00075 -0.00026
Zn9 0.00031 -0.00204 0.00045
Zn10 -0.00092 -0.00123 0.00038
Zn11 -0.00067 0.00094 -0.00074
Zn12 0.00026 0.00017 -0.00037
Rb1 0.00084 -0.00067 -0.00027
Rb2 0.00081 -0.00189 -0.00075
Rb3 -0.00095 0.00072 -0.00053
Rb4 -0.00146 0.00201 -0.00013
Cs1 0.00049 0.00001 0.00009
Cs2 0.00020 0.00014 -0.00010
Cs3 -0.00035 -0.00005 -0.00017
Cs4 -0.00028 -0.00018 0.00041
Au1 0.00337 0.00266 0.00095
Au2 0.00032 0.00080 0.00087
Au3 0.00193 0.00042 0.00054
Au4 -0.00128 -0.00050 -0.00098

H10 moved by 0.00080 -0.01498 0.00002
H1 -0.00017 0.00000 0.00005
H2 -0.00058 -0.00070 0.00038
H3 0.00013 -0.00060 -0.00019
H4 0.00060 0.00091 -0.00039
H5 0.00023 0.00028 0.00020
H6 0.00050 0.00031 -0.00017
H7 -0.00036 -0.00081 -0.00116
H8 0.00003 -0.00050 -0.00003
H9 0.00000 0.00011 -0.00009
H10 0.01860 0.04889 0.00237
H11 0.00042 -0.00677 -0.00568
H12 -0.00108 0.00017 0.00335
H13 -0.00019 0.00042 0.00050
H14 0.00025 -0.00006 -0.00005
H15 -0.00104 -0.00001 -0.00061
H16 -0.00039 -0.00334 0.00619
H17 -0.00091 -0.00147 -0.00278
H18 0.00109 -0.00055 0.00006
H19 -0.00032 -0.00016 0.00025
H20 -0.00012 0.00012 0.00006
H21 0.00005 -0.00019 -0.00066
H22 -0.00017 -0.00006 -0.00017
H23 0.00004 0.00008 -0.00039
H24 -0.00083 0.00049 0.00044
H25 0.00002 -0.00068 0.00000
H26 0.00020 -0.00098 -0.00024
H27 -0.00052 0.00035 0.00026
H28 0.00011 0.00075 0.00091
H29 0.00014 0.00015 0.00035
H30 0.00127 0.00014 0.00018
H31 -0.00023 0.00125 -0.00044
H32 0.00042 -0.00013 -0.00023
H33 -0.00101 -0.00036 -0.00066
H34 -0.00030 -0.00028 0.00033
H35 -0.00068 -0.00026 -0.00016
H36 0.00096 -0.00011 0.00069
Zn1 0.00000 0.00079 -0.00025
Zn2 0.00006 0.00019 0.00030
Zn3 0.00085 -0.00065 0.00059
Zn4 -0.00624 -0.01337 0.00655
Zn5 -0.00260 0.00041 0.00189
Zn6 -0.00878 -0.01908 -0.00685
Zn7 0.00097 -0.00045 -0.00027
Zn8 0.00022 -0.00025 0.00001
Zn9 0.00123 0.00040 0.00170
Zn10 -0.00094 -0.00138 0.00045
Zn11 -0.00063 0.00096 -0.00071
Zn12 0.00025 0.00019 -0.00037
Rb1 0.00120 0.00027 -0.00009
Rb2 -0.00021 0.00116 0.00073
Rb3 -0.00044 -0.00016 0.00000
Rb4 0.00068 -0.00174 -0.00030
Cs1 0.00047 0.00004 0.00010
Cs2 0.00022 0.00018 -0.00011
Cs3 -0.00029 -0.00013 -0.00063
Cs4 -0.00026 -0.00034 0.00061
Au1 0.00067 -0.00136 -0.00207
Au2 -0.00301 -0.00189 -0.00308
Au3 0.00190 0.00043 0.00043
Au4 -0.00146 -0.00061 -0.00106

H10 moved by -0.00198 -0.00056 0.01486
H1 -0.00008 0.00001 -0.00029
H2 -0.00057 -0.00075 0.00036
H3 0.00070 0.00005 0.00019
H4 0.00046 0.00090 -0.00038
H5 0.00015 0.00045 0.00063
H6 -0.00093 -0.00002 0.00026
H7 0.00005 -0.00017 -0.00032
H8 -0.00001 -0.00036 0.00012
H9 0.00014 0.00054 0.00128
H10 0.01341 0.00371 -0.08206
H11 0.00103 -0.00212 -0.00246
H12 0.00036 -0.00035 0.00121
H13 -0.00005 0.00019 0.00108
H14 0.00017 0.00024 0.00014
H15 -0.00097 0.00006 -0.00037
H16 -0.00061 0.00014 0.00056
H17 -0.00244 -0.00085 -0.00140
H18 0.00062 -0.00042 -0.00050
H19 -0.00030 -0.00016 0.00030
H20 -0.00013 0.00010 0.00003
H21 0.00010 -0.00025 -0.00066
H22 -0.00013 0.00002 -0.00015
H23 0.00003 0.00010 -0.00045
H24 -0.00082 0.00051 0.00040
H25 0.00003 -0.00118 -0.00005
H26 0.00000 -0.00029 0.00034
H27 -0.00015 -0.00027 0.00031
H28 0.00008 0.00076 0.00155
H29 0.00009 0.00009 0.00094
H30 0.00142 0.00006 0.00063
H31 0.00081 -0.00053 0.00535
H32 0.00026 -0.00016 -0.00010
H33 -0.00087 -0.00008 -0.00056
H34 -0.00037 -0.00042 0.00113
H35 -0.00084 -0.00028 0.00022
H36 0.00106 -0.00003 0.00111
Zn1 -0.00095 0.00095 -0.00114
Zn2 0.00011 -0.00038 -0.00025
Zn3 0.00073 -0.00066 0.00039
Zn4 -0.02212 -0.02295 0.04474
Zn5 0.00019 0.00041 0.00312
Zn6 0.01173 0.02032 0.02454
Zn7 0.00010 0.00339 -0.00051
Zn8 -0.00007 -0.00080 -0.00016
Zn9 0.00071 -0.00058 0.00028
Zn10 -0.00116 -0.00112 -0.00018
Zn11 -0.00074 0.00084 -0.00118
Zn12 0.00048 0.00022 -0.00085
Rb1 0.00120 0.00004 0.00051
Rb2 0.00016 -0.00148 0.00054
Rb3 -0.00068 0.00006 0.00049
Rb4 -0.00026 0.00015 0.00101
Cs1 0.00050 -0.00003 -0.00049
Cs2 0.00009 0.00015 -0.00116
Cs3 -0.00019 0.00006 -0.00119
Cs4 -0.00035 -0.00028 -0.00083
Au1 0.00116 0.00283 0.00538
Au2 -0.00328 -0.00052 -0.00104
Au3 0.00197 0.00049 0.00052
Au4 -0.00104 -0.00032 -0.00093

H10 moved by 0.00198 0.00056 -0.01486
H1 -0.00018 0.00001 0.00038
H2 -0.00053 -0.00044 0.00034
H3 -0.00037 -0.00034 -0.00039
H4 0.00055 0.00070 -0.00032
H5 -0.00021 -0.00016 0.00030
H6 0.00113 0.00004 -0.00019
H7 -0.00025 -0.00097 -0.00118
H8 0.00012 -0.00035 -0.00040
H9 -0.00025 -0.00046 -0.00111
H10 -0.01165 -0.00082 0.08040
H11 -0.00039 0.00252 0.00295
H12 -0.00041 0.00064 -0.00113
H13 -0.00026 0.00060 -0.00025
H14 0.00031 -0.00007 -0.00022
H15 -0.00115 0.00010 -0.00086
H16 0.00005 -0.00030 -0.00038
H17 0.00154 0.00080 0.00194
H18 0.00115 -0.00007 0.00133
H19 -0.00036 -0.00021 0.00015
H20 -0.00016 0.00011 0.00015
H21 0.00006 -0.00017 -0.00072
H22 -0.00015 -0.00009 -0.00029
H23 0.00005 0.00009 -0.00031
H24 -0.00091 0.00051 0.00052
H25 0.00034 0.00024 -0.00140
H26 0.00011 -0.00048 -0.00116
H27 -0.00112 0.00032 0.00014
H28 0.00013 0.00069 0.00027
H29 0.00021 0.00024 -0.00022
H30 0.00111 0.00017 -0.00030
H31 -0.00131 0.00161 -0.00400
H32 0.00054 -0.00005 -0.00029
H33 -0.00134 0.00018 -0.00080
H34 -0.00027 -0.00016 -0.00029
H35 -0.00055 -0.00024 -0.00054
H36 0.00087 -0.00015 0.00028
Zn1 0.00090 0.00100 0.00023
Zn2 -0.00023 0.00007 0.00051
Zn3 0.00099 -0.00068 0.00098
Zn4 0.01999 0.01848 -0.04068
Zn5 -0.00103 0.00082 -0.00364
Zn6 -0.01084 -0.01939 -0.02413
Zn7 0.00113 -0.00107 -0.00016
Zn8 -0.00077 -0.00019 -0.00008
Zn9 0.00083 -0.00106 0.00185
Zn10 -0.00070 -0.00149 0.00101
Zn11 -0.00056 0.00105 -0.00026
Zn12 0.00003 0.00014 0.00011
Rb1 0.00084 -0.00044 -0.00086
Rb2 0.00045 0.00080 -0.00059
Rb3 -0.00071 0.00050 -0.00100
Rb4 -0.00049 0.00010 -0.00146
Cs1 0.00046 0.00008 0.00069
Cs2 0.00032 0.00016 0.00095
Cs3 -0.00045 -0.00025 0.00040
Cs4 -0.00019 -0.00024 0.00187
Au1 0.00287 -0.00144 -0.00631
Au2 0.00057 -0.00057 -0.00117
Au3 0.00186 0.00037 0.00045
Au4 -0.00171 -0.00079 -0.00111

H11 moved by 0.01500 0.00001 0.00002
H1 0.00003 -0.00038 -0.00020
H2 -0.00026 -0.00046 0.00041
H3 0.00024 -0.00001 0.00011
H4 0.00013 0.00053 -0.00044
H5 0.00015 0.00046 0.00055
H6 0.00009 -0.00005 -0.00013
H7 -0.00005 -0.00055 -0.00078
H8 0.00016 -0.00040 -0.00007
H9 -0.00008 0.00004 0.00007
H10 0.00013 0.00078 0.00127
H11 -0.04108 0.02774 0.00527
H12 0.00035 -0.00001 0.00013
H13 -0.00017 0.00041 0.00042
H14 0.00028 0.00013 -0.00012
H15 -0.00111 0.00009 -0.00064
H16 -0.00037 -0.00044 0.00007
H17 0.00576 -0.00702 0.00341
H18 0.00711 -0.00047 -0.00686
H19 -0.00033 -0.00019 0.00025
H20 -0.00014 0.00010 0.00009
H21 0.00008 -0.00021 -0.00070
H22 -0.00014 -0.00004 -0.00022
H23 0.00003 0.00010 -0.00039
H24 -0.00087 0.00051 0.00047
H25 0.00016 -0.00063 -0.00080
H26 0.00015 -0.00040 -0.00014
H27 -0.00062 0.00010 0.00020
H28 0.00011 0.00073 0.00086
H29 0.00015 0.00017 0.00032
H30 0.00126 0.00012 0.00013
H31 -0.00054 0.00057 0.00006
H32 0.00037 -0.00015 -0.00026
H33 -0.00095 0.00018 -0.00066
H34 -0.00033 -0.00028 0.00036
H35 -0.00069 -0.00026 -0.00020
H36 0.00096 -0.00009 0.00066
Zn1 0.00002 0.00092 -0.00043
Zn2 -0.00023 -0.00006 0.00013
Zn3 0.00091 -0.00064 0.00066
Zn4 0.00035 -0.00021 0.00040
Zn5 0.00960 -0.00044 -0.00529
Zn6 0.01740 -0.01820 0.00451
Zn7 0.00050 0.00106 -0.00052
Zn8 -0.00041 -0.00057 -0.00004
Zn9 0.00129 -0.00114 0.00172
Zn10 -0.00092 -0.00134 0.00046
Zn11 -0.00065 0.00096 -0.00068
Zn12 0.00025 0.00019 -0.00034
Rb1 0.00074 0.00013 -0.00050
Rb2 0.00090 -0.00023 -0.00034
Rb3 -0.00070 0.00004 -0.00077
Rb4 -0.00006 -0.00013 -0.00032
Cs1 0.00049 0.00002 0.00016
Cs2 0.00022 0.00016 0.00004
Cs3 -0.00030 -0.00007 -0.00023
Cs4 -0.00027 -0.00025 0.00062
Au1 0.00224 0.00059 -0.00002
Au2 -0.00190 -0.00137 -0.00116
Au3 0.00191 0.00042 0.00045
Au4 -0.00133 -0.00057 -0.00101

H11 moved by -0.01500 -0.00001 -0.00002
H1 -0.00030 0.00039 0.00028
H2 -0.00082 -0.00073 0.00029
H3 0.00012 -0.00029 -0.00031
H4 0.00088 0.00106 -0.00026
H5 -0.00020 -0.00016 0.00037
H6 0.00007 0.00008 0.00021
H7 -0.00014 -0.00057 -0.00071
H8 -0.00005 -0.00031 -0.00021
H9 -0.00002 0.00005 0.00014
H10 0.00039 0.00097 -0.00012
H11 0.04172 -0.02632 -0.00548
H12 -0.00040 0.00032 -0.00006
H13 -0.00015 0.00038 0.00041
H14 0.00019 0.00003 0.00004
H15 -0.00100 0.00007 -0.00060
H16 -0.00017 0.00026 0.00012
H17 -0.00649 0.00688 -0.00284
H18 -0.00547 0.00001 0.00782
H19 -0.00033 -0.00018 0.00021
H20 -0.00015 0.00011 0.00009
H21 0.00008 -0.00021 -0.00068
H22 -0.00014 -0.00003 -0.00022
H23 0.00004 0.00009 -0.00037
H24 -0.00086 0.00051 0.00045
H25 0.00020 -0.00030 -0.00064
H26 -0.00004 -0.00038 -0.00067
H27 -0.00065 -0.00005 0.00026
H28 0.00010 0.00073 0.00096
H29 0.00014 0.00016 0.00040
H30 0.00127 0.00011 0.00021
H31 0.00002 0.00055 0.00125
H32 0.00043 -0.00005 -0.00013
H33 -0.00126 -0.00009 -0.00070
H34 -0.00031 -0.00031 0.00048
H35 -0.00070 -0.00026 -0.00012
H36 0.00096 -0.00009 0.00074
Zn1 -0.00010 0.00102 -0.00050
Zn2 0.00011 -0.00024 0.00012
Zn3 0.00080 -0.00070 0.00071
Zn4 -0.00072 -0.00238 0.00108
Zn5 -0.01041 0.00169 0.00509
Zn6 -0.01701 0.01746 -0.00388
Zn7 0.00074 0.00123 -0.00016
Zn8 -0.00044 -0.00042 -0.00022
Zn9 0.00026 -0.00049 0.00042
Zn10 -0.00094 -0.00127 0.00037
Zn11 -0.00065 0.00094 -0.00076
Zn12 0.00026 0.00017 -0.00040
Rb1 0.00130 -0.00053 0.00014
Rb2 -0.00031 -0.00048 0.00033
Rb3 -0.00070 0.00051 0.00024
Rb4 -0.00078 0.00034 -0.00013
Cs1 0.00047 0.00002 0.00003
Cs2 0.00020 0.00016 -0.00026
Cs3 -0.00033 -0.00011 -0.00057
Cs4 -0.00027 -0.00027 0.00041
Au1 0.00180 0.00076 -0.00107
Au2 -0.00079 0.00029 -0.00108
Au3 0.00192 0.00043 0.00052
Au4 -0.00141 -0.00054 -0.00103

H11 moved by -0.00080 0.01498 -0.00002
H1 -0.00020 0.00005 0.00020
H2 -0.00036 -0.00072 0.00040
H3 0.00031 -0.00018 -0.00026
H4 0.00027 0.00102 -0.00044
H5 -0.00001 0.00020 0.00033
H6 0.00001 0.00002 0.00016
H7 -0.00011 -0.00042 -0.00076
H8 -0.00001 -0.00036 -0.00030
H9 -0.00014 0.00030 0.00001
H10 0.00019 0.00784 -0.00154
H11 0.02835 -0.06902 0.01862
H12 0.00009 0.00073 0.00000
H13 -0.00020 0.00042 0.00041
H14 0.00032 0.00009 -0.00012
H15 -0.00109 0.00000 -0.00076
H16 -0.00104 0.00239 0.00026
H17 -0.00109 0.00286 -0.00208
H18 -0.00086 -0.00087 0.00315
H19 -0.00033 -0.00017 0.00021
H20 -0.00015 0.00010 0.00009
H21 0.00007 -0.00020 -0.00069
H22 -0.00015 -0.00004 -0.00022
H23 0.00003 0.00007 -0.00037
H24 -0.00086 0.00050 0.00046
H25 0.00040 0.00014 -0.00057
H26 0.00002 -0.00014 -0.00007
H27 -0.00067 0.00019 0.00053
H28 0.00011 0.00074 0.00085
H29 0.00015 0.00017 0.00030
H30 0.00125 0.00014 0.00013
H31 -0.00032 0.00159 -0.00070
H32 0.00040 -0.00001 -0.00008
H33 -0.00115 -0.00010 -0.00077
H34 -0.00033 -0.00028 0.00036
H35 -0.00067 -0.00026 -0.00020
H36 0.00094 -0.00011 0.00064
Zn1 0.00002 0.00091 -0.00046
Zn2 -0.00013 -0.00028 0.00017
Zn3 0.00091 -0.00062 0.00082
Zn4 -0.00156 -0.00243 0.00174
Zn5 0.00015 0.00581 -0.00713
Zn6 -0.02279 0.04057 -0.00861
Zn7 0.00128 0.00077 -0.00080
Zn8 -0.00065 -0.00096 -0.00069
Zn9 -0.00005 0.00030 0.00156
Zn10 -0.00091 -0.00134 0.00046
Zn11 -0.00064 0.00097 -0.00066
Zn12 0.00023 0.00018 -0.00032
Rb1 0.00098 -0.00046 -0.00039
Rb2 0.00026 0.00129 -0.00107
Rb3 -0.00043 0.00062 -0.00020
Rb4 -0.00008 0.00159 -0.00016
Cs1 0.00047 0.00001 0.00018
Cs2 0.00022 0.00020 0.00000
Cs3 -0.00033 -0.00007 -0.00045
Cs4 -0.00027 -0.00024 0.00084
Au1 0.00163 0.00349 -0.00306
Au2 -0.00205 0.00314 0.00168
Au3 0.00190 0.00040 0.00042
Au4 -0.00135 -0.00054 -0.00102

H11 moved by 0.00080 -0.01498 0.00002
H1 -0.00007 -0.00002 -0.00012
H2 -0.00072 -0.00047 0.00031
H3 0.00004 -0.00011 0.00006
H4 0.00074 0.00058 -0.00026
H5 -0.00005 0.00011 0.00061
H6 0.00015 0.00001 -0.00008
H7 -0.00008 -0.00070 -0.00074
H8 0.00012 -0.00035 0.00002
H9 0.00004 -0.00021 0.00019
H10 0.00032 -0.00632 0.00270
H11 -0.03016 0.07259 -0.01910
H12 -0.00016 -0.00041 0.00008
H13 -0.00012 0.00037 0.00043
H14 0.00016 0.00007 0.00004
H15 -0.00102 0.00016 -0.00048
H16 0.00047 -0.00251 -0.00004
H17 0.00022 -0.00290 0.00265
H18 0.00264 0.00037 -0.00235
H19 -0.00033 -0.00021 0.00025
H20 -0.00014 0.00010 0.00009
H21 0.00009 -0.00022 -0.00070
H22 -0.00013 -0.00003 -0.00023
H23 0.00005 0.00012 -0.00039
H24 -0.00087 0.00052 0.00046
H25 -0.00004 -0.00107 -0.00087
H26 0.00009 -0.00063 -0.00073
H27 -0.00060 -0.00014 -0.00008
H28 0.00010 0.00072 0.00097
H29 0.00014 0.00016 0.00042
H30 0.00128 0.00009 0.00021
H31 -0.00020 -0.00049 0.00204
H32 0.00040 -0.00019 -0.00030
H33 -0.00106 0.00019 -0.00058
H34 -0.00031 -0.00031 0.00048
H35 -0.00072 -0.00026 -0.00012
H36 0.00099 -0.00007 0.00076
Zn1 -0.00009 0.00103 -0.00046
Zn2 0.00001 -0.00002 0.00009
Zn3 0.00080 -0.00072 0.00056
Zn4 0.00121 -0.00026 -0.00031
Zn5 -0.00085 -0.00459 0.00633
Zn6 0.02542 -0.04344 0.01020
Zn7 -0.00005 0.00153 0.00013
Zn8 -0.00018 -0.00003 0.00043
Zn9 0.00161 -0.00192 0.00059
Zn10 -0.00095 -0.00127 0.00036
Zn11 -0.00066 0.00092 -0.00079
Zn12 0.00029 0.00018 -0.00042
Rb1 0.00105 0.00006 0.00002
Rb2 0.00035 -0.00188 0.00096
Rb3 -0.00097 -0.00007 -0.00032
Rb4 -0.00066 -0.00134 -0.00026
Cs1 0.00049 0.00003 0.00001
Cs2 0.00019 0.00012 -0.00022
Cs3 -0.00031 -0.00011 -0.00035
Cs4 -0.00027 -0.00028 0.00019
Au1 0.00243 -0.00215 0.00199
Au2 -0.00064 -0.00417 -0.00388
Au3 0.00193 0.00045 0.00055
Au4 -0.00139 -0.00056 -0.00101

H11 moved by -0.00198 -0.00056 0.01486
H1 -0.00061 0.00077 0.00023
H2 -0.00077 -0.00062 0.00018
H3 0.00012 -0.00011 -0.00003
H4 0.00080 0.00089 -0.00013
H5 0.00002 -0.00064 0.00077
H6 0.00015 0.00001 0.00002
H7 -0.00008 -0.00065 -0.00049
H8 0.00006 -0.00054 0.00042
H9 0.00017 -0.00018 0.00048
H10 0.00104 0.00659 -0.00181
H11 0.01102 0.01778 -0.06417
H12 -0.00027 0.00042 -0.00094
H13 -0.00007 0.00027 0.00099
H14 0.00007 -0.00010 0.00026
H15 -0.00086 0.00009 -0.00006
H16 -0.00079 0.00129 -0.00152
H17 -0.00281 0.00159 -0.00209
H18 -0.00045 -0.00048 0.00251
H19 -0.00030 -0.00017 0.00024
H20 -0.00015 0.00009 0.00007
H21 0.00010 -0.00025 -0.00067
H22 -0.00009 0.00003 -0.00022
H23 0.00003 0.00010 -0.00042
H24 -0.00081 0.00052 0.00040
H25 0.00044 -0.00061 0.00007
H26 0.00031 -0.00004 -0.00003
H27 -0.00008 -0.00041 0.00047
H28 0.00008 0.00075 0.00153
H29 0.00010 0.00007 0.00091
H30 0.00140 0.00005 0.00058
H31 0.00053 -0.00089 0.00353
H32 0.00024 -0.00002 -0.00009
H33 -0.00096 0.00029 -0.00050
H34 -0.00030 -0.00042 0.00102
H35 -0.00081 -0.00026 0.00019
H36 0.00108 -0.00002 0.00112
Zn1 -0.00037 0.00104 -0.00074
Zn2 0.00024 0.00011 -0.00017
Zn3 0.00060 -0.00079 0.00011
Zn4 -0.00034 -0.00190 0.00478
Zn5 -0.01434 0.00257 0.03488
Zn6 0.00989 -0.01995 0.01512
Zn7 0.00025 0.00238 0.00030
Zn8 -0.00039 -0.00059 -0.00002
Zn9 -0.00166 -0.00274 0.00069
Zn10 -0.00114 -0.00115 -0.00008
Zn11 -0.00069 0.00083 -0.00118
Zn12 0.00045 0.00018 -0.00082
Rb1 0.00127 -0.00037 0.00078
Rb2 -0.00023 -0.00140 0.00179
Rb3 -0.00071 0.00025 0.00067
Rb4 -0.00085 -0.00004 0.00096
Cs1 0.00050 0.00005 -0.00046
Cs2 0.00005 0.00016 -0.00113
Cs3 -0.00026 -0.00019 -0.00108
Cs4 -0.00033 -0.00036 -0.00068
Au1 0.00087 -0.00402 0.00271
Au2 -0.00095 0.00068 0.00112
Au3 0.00193 0.00054 0.00062
Au4 -0.00133 -0.00047 -0.00098

H11 moved by 0.00198 0.00056 -0.01486
H1 0.00037 -0.00076 -0.00017
H2 -0.00032 -0.00058 0.00052
H3 0.00024 -0.00019 -0.00018
H4 0.00021 0.00070 -0.00057
H5 -0.00008 0.00096 0.00016
H6 0.00001 0.00002 0.00007
H7 -0.00011 -0.00047 -0.00101
H8 0.00005 -0.00016 -0.00070
H9 -0.00027 0.00027 -0.00028
H10 -0.00055 -0.00486 0.00298
H11 -0.00876 -0.01800 0.06200
H12 0.00021 -0.00011 0.00102
H13 -0.00024 0.00052 -0.00016
H14 0.00041 0.00027 -0.00034
H15 -0.00126 0.00007 -0.00118
H16 0.00024 -0.00145 0.00169
H17 0.00191 -0.00156 0.00264
H18 0.00221 0.00001 -0.00165
H19 -0.00036 -0.00021 0.00022
H20 -0.00014 0.00011 0.00011
H21 0.00006 -0.00017 -0.00071
H22 -0.00019 -0.00010 -0.00023
H23 0.00004 0.00009 -0.00034
H24 -0.00092 0.00050 0.00053
H25 -0.00008 -0.00032 -0.00152
H26 -0.00020 -0.00073 -0.00076
H27 -0.00118 0.00045 -0.00002
H28 0.00013 0.00071 0.00029
H29 0.00019 0.00026 -0.00019
H30 0.00113 0.00018 -0.00024
H31 -0.00104 0.00200 -0.00220
H32 0.00056 -0.00018 -0.00029
H33 -0.00125 -0.00020 -0.00087
H34 -0.00034 -0.00017 -0.00019
H35 -0.00058 -0.00026 -0.00052
H36 0.00085 -0.00017 0.00027
Zn1 0.00030 0.00091 -0.00018
Zn2 -0.00037 -0.00042 0.00043
Zn3 0.00112 -0.00055 0.00127
Zn4 -0.00003 -0.00071 -0.00330
Zn5 0.01194 -0.00086 -0.03244
Zn6 -0.00954 0.02017 -0.01519
Zn7 0.00099 -0.00007 -0.00096
Zn8 -0.00045 -0.00041 -0.00023
Zn9 0.00320 0.00110 0.00150
Zn10 -0.00072 -0.00146 0.00091
Zn11 -0.00061 0.00107 -0.00027
Zn12 0.00007 0.00018 0.00008
Rb1 0.00077 -0.00002 -0.00114
Rb2 0.00084 0.00080 -0.00190
Rb3 -0.00069 0.00030 -0.00118
Rb4 0.00010 0.00029 -0.00140
Cs1 0.00046 0.00000 0.00066
Cs2 0.00036 0.00015 0.00093
Cs3 -0.00037 0.00001 0.00029
Cs4 -0.00022 -0.00016 0.00171
Au1 0.00315 0.00528 -0.00372
Au2 -0.00175 -0.00175 -0.00333
Au3 0.00190 0.00031 0.00035
Au4 -0.00142 -0.00064 -0.00106

H12 moved by 0.01500 0.00001 0.00002
H1 -0.00010 0.00001 -0.00003
H2 -0.00049 -0.00081 0.00001
H3 -0.00009 -0.00009 0.00010
H4 0.00050 0.00100 -0.00006
H5 -0.00008 0.00014 0.00056
H6 0.00032 -0.00007 -0.00006
H7 -0.00026 -0.00060 -0.00048
H8 0.00003 -0.00042 0.00007
H9 -0.00007 0.00002 0.00008
H10 0.00573 0.00220 0.00173
H11 0.00069 0.00037 0.00006
H12 -0.14416 -0.00235 -0.01150
H13 -0.00019 0.00038 0.00058
H14 0.00028 0.00012 0.00006
H15 -0.00108 0.00007 -0.00061
H16 0.00434 0.00007 0.00137
H17 0.00305 0.00094 0.00017
H18 0.00027 -0.00049 0.00027
H19 -0.00027 -0.00013 0.00021
H20 -0.00013 0.00011 0.00005
H21 0.00006 -0.00021 -0.00066
H22 -0.00016 -0.00004 -0.00017
H23 -0.00002 0.00004 -0.00040
H24 -0.00083 0.00049 0.00043
H25 0.00001 -0.00059 -0.00026
H26 0.00005 -0.00043 0.00016
H27 -0.00005 0.00001 0.00025
H28 0.00010 0.00073 0.00103
H29 0.00013 0.00015 0.00047
H30 0.00131 0.00010 0.00026
H31 -0.00079 0.00073 0.00108
H32 0.00005 -0.00010 -0.00012
H33 -0.00042 0.00011 -0.00099
H34 -0.00030 -0.00034 0.00059
H35 -0.00073 -0.00026 -0.00009
H36 0.00099 -0.00008 0.00078
Zn1 0.00012 0.00109 -0.00064
Zn2 -0.00008 -0.00018 -0.00007
Zn3 0.00094 -0.00071 0.00057
Zn4 0.12209 0.00080 0.00949
Zn5 0.00007 0.00084 0.00033
Zn6 0.00016 -0.00312 -0.00016
Zn7 0.00035 0.00136 -0.00125
Zn8 0.00012 -0.00060 -0.00100
Zn9 -0.00062 -0.00079 0.00109
Zn10 -0.00100 -0.00126 0.00032
Zn11 -0.00069 0.00092 -0.00082
Zn12 0.00032 0.00019 -0.00045
Rb1 0.00185 0.00115 -0.00089
Rb2 -0.00005 -0.00008 0.00048
Rb3 -0.00071 0.00053 0.00008
Rb4 0.00096 -0.00023 0.00009
Cs1 0.00048 0.00002 -0.00001
Cs2 0.00012 0.00018 -0.00016
Cs3 -0.00035 -0.00008 -0.00049
Cs4 -0.00033 -0.00027 0.00031
Au1 0.00589 0.00047 -0.00006
Au2 0.00220 -0.00092 -0.00120
Au3 0.00188 0.00045 0.00048
Au4 -0.00141 -0.00053 -0.00096

H12 moved by -0.01500 -0.00001 -0.00002
H1 -0.00018 0.00001 0.00011
H2 -0.00060 -0.00038 0.00071
H3 0.00045 -0.00021 -0.00030
H4 0.00052 0.00059 -0.00064
H5 0.00003 0.00017 0.00037
H6 -0.00016 0.00010 0.00015
H7 0.00008 -0.00053 -0.00102
H8 0.00008 -0.00029 -0.00035
H9 -0.00003 0.00007 0.00013
H10 -0.00516 -0.00048 -0.00060
H11 -0.00006 0.00008 0.00044
H12 0.13466 0.00254 0.01047
H13 -0.00013 0.00041 0.00025
H14 0.00020 0.00005 -0.00014
H15 -0.00103 0.00008 -0.00062
H16 -0.00484 -0.00028 -0.00118
H17 -0.00393 -0.00093 0.00038
H18 0.00150 0.00002 0.00057
H19 -0.00039 -0.00024 0.00025
H20 -0.00016 0.00010 0.00013
H21 0.00010 -0.00021 -0.00072
H22 -0.00012 -0.00004 -0.00028
H23 0.00010 0.00015 -0.00036
H24 -0.00090 0.00053 0.00049
H25 0.00035 -0.00034 -0.00118
H26 0.00006 -0.00034 -0.00097
H27 -0.00122 0.00004 0.00021
H28 0.00011 0.00073 0.00079
H29 0.00016 0.00018 0.00025
H30 0.00122 0.00013 0.00008
H31 0.00027 0.00037 0.00023
H32 0.00075 -0.00010 -0.00026
H33 -0.00180 -0.00002 -0.00037
H34 -0.00034 -0.00025 0.00025
H35 -0.00066 -0.00026 -0.00023
H36 0.00093 -0.00011 0.00062
Zn1 -0.00020 0.00085 -0.00029
Zn2 -0.00005 -0.00012 0.00033
Zn3 0.00078 -0.00063 0.00081
Zn4 -0.11313 -0.00327 -0.00691
Zn5 -0.00091 0.00037 -0.00088
Zn6 0.00026 0.00335 0.00044
Zn7 0.00089 0.00094 0.00058
Zn8 -0.00097 -0.00040 0.00076
Zn9 0.00218 -0.00086 0.00104
Zn10 -0.00086 -0.00135 0.00050
Zn11 -0.00061 0.00098 -0.00063
Zn12 0.00019 0.00017 -0.00029
Rb1 0.00018 -0.00159 0.00055
Rb2 0.00065 -0.00061 -0.00051
Rb3 -0.00070 0.00004 -0.00060
Rb4 -0.00172 0.00045 -0.00048
Cs1 0.00048 0.00002 0.00020
Cs2 0.00030 0.00014 -0.00005
Cs3 -0.00028 -0.00011 -0.00032
Cs4 -0.00022 -0.00025 0.00071
Au1 -0.00188 0.00086 -0.00101
Au2 -0.00487 -0.00016 -0.00103
Au3 0.00195 0.00040 0.00050
Au4 -0.00133 -0.00058 -0.00107

H12 moved by -0.00080 0.01498 -0.00002
H1 -0.00017 -0.00001 0.00001
H2 -0.00067 -0.00055 0.00004
H3 0.00017 -0.00011 -0.00001
H4 0.00060 0.00081 -0.00011
H5 -0.00002 0.00017 0.00054
H6 0.00003 0.00001 0.00003
H7 -0.00008 -0.00063 -0.00038
H8 0.00004 -0.00010 -0.00037
H9 -0.00007 -0.00003 0.00008
H10 0.00268 0.00091 0.00037
H11 0.00014 0.00077 0.00052
H12 0.00558 -0.02013 0.00567
H13 -0.00013 0.00039 0.00021
H14 0.00023 0.00013 -0.00001
H15 -0.00104 0.00012 -0.00065
H16 -0.00657 0.00221 -0.00170
H17 -0.00006 0.00084 -0.00015
H18 0.00091 0.00063 0.00081
H19 -0.00037 -0.00026 0.00026
H20 -0.00015 0.00010 0.00014
H21 0.00009 -0.00022 -0.00073
H22 -0.00012 -0.00003 -0.00028
H23 0.00007 0.00018 -0.00038
H24 -0.00088 0.00053 0.00049
H25 0.00024 -0.00077 -0.00105
H26 0.00014 -0.00022 -0.00086
H27 -0.00072 -0.00005 0.00023
H28 0.00011 0.00070 0.00085
H29 0.00016 0.00019 0.00030
H30 0.00125 0.00010 0.00012
H31 -0.00077 0.00006 0.00201
H32 0.00039 -0.00002 -0.00070
H33 -0.00104 0.00045 -0.00070
H34 -0.00032 -0.00029 0.00040
H35 -0.00070 -0.00025 -0.00019
H36 0.00096 -0.00008 0.00067
Zn1 0.00009 0.00116 -0.00056
Zn2 -0.00004 -0.00041 0.00005
Zn3 0.00082 -0.00069 0.00081
Zn4 -0.00577 0.00577 0.00073
Zn5 -0.00023 -0.00021 -0.00087
Zn6 0.00206 0.00060 -0.00010
Zn7 0.00055 0.00223 -0.00026
Zn8 -0.00046 -0.00050 0.00061
Zn9 0.00123 -0.00143 0.00030
Zn10 -0.00089 -0.00125 0.00046
Zn11 -0.00065 0.00096 -0.00069
Zn12 0.00023 0.00016 -0.00032
Rb1 0.00233 0.00266 -0.00202
Rb2 0.00062 -0.00060 -0.00070
Rb3 -0.00077 0.00115 -0.00031
Rb4 -0.00050 0.00278 -0.00190
Cs1 0.00048 0.00002 0.00016
Cs2 0.00021 0.00013 0.00005
Cs3 -0.00031 -0.00009 -0.00028
Cs4 -0.00025 -0.00027 0.00054
Au1 0.00475 0.00148 0.00023
Au2 -0.00391 0.00096 -0.00096
Au3 0.00191 0.00043 0.00056
Au4 -0.00140 -0.00055 -0.00100

H12 moved by 0.00080 -0.01498 0.00002
H1 -0.00010 0.00003 0.00008
H2 -0.00042 -0.00064 0.00067
H3 0.00019 -0.00018 -0.00019
H4 0.00041 0.00078 -0.00059
H5 -0.00004 0.00013 0.00039
H6 0.00013 0.00002 0.00005
H7 -0.00011 -0.00050 -0.00112
H8 0.00007 -0.00061 0.00009
H9 -0.00003 0.00011 0.00013
H10 -0.00221 0.00076 0.00076
H11 0.00051 -0.00034 -0.00003
H12 -0.00446 0.02036 -0.00553
H13 -0.00018 0.00040 0.00062
H14 0.00024 0.00004 -0.00007
H15 -0.00107 0.00004 -0.00059
H16 0.00607 -0.00241 0.00190
H17 -0.00082 -0.00087 0.00069
H18 0.00086 -0.00110 0.00003
H19 -0.00029 -0.00011 0.00020
H20 -0.00014 0.00010 0.00004
H21 0.00007 -0.00020 -0.00065
H22 -0.00016 -0.00004 -0.00016
H23 0.00000 0.00001 -0.00038
H24 -0.00085 0.00049 0.00043
H25 0.00013 -0.00017 -0.00039
H26 -0.00003 -0.00055 0.00005
H27 -0.00055 0.00010 0.00022
H28 0.00010 0.00075 0.00098
H29 0.00014 0.00014 0.00042
H30 0.00128 0.00013 0.00022
H31 0.00026 0.00104 -0.00068
H32 0.00041 -0.00018 0.00031
H33 -0.00117 -0.00035 -0.00066
H34 -0.00032 -0.00030 0.00044
H35 -0.00069 -0.00027 -0.00013
H36 0.00097 -0.00010 0.00072
Zn1 -0.00017 0.00078 -0.00036
Zn2 -0.00008 0.00010 0.00020
Zn3 0.00089 -0.00065 0.00056
Zn4 0.00440 -0.00830 0.00067
Zn5 -0.00061 0.00144 0.00032
Zn6 -0.00171 -0.00038 0.00041
Zn7 0.00068 0.00007 -0.00040
Zn8 -0.00038 -0.00048 -0.00086
Zn9 0.00033 -0.00021 0.00183
Zn10 -0.00097 -0.00136 0.00036
Zn11 -0.00065 0.00094 -0.00076
Zn12 0.00028 0.00020 -0.00042
Rb1 -0.00037 -0.00317 0.00178
Rb2 -0.00003 -0.00010 0.00068
Rb3 -0.00064 -0.00056 -0.00017
Rb4 -0.00027 -0.00241 0.00135
Cs1 0.00048 0.00002 0.00003
Cs2 0.00020 0.00018 -0.00027
Cs3 -0.00032 -0.00009 -0.00052
Cs4 -0.00030 -0.00025 0.00048
Au1 -0.00075 -0.00014 -0.00130
Au2 0.00121 -0.00203 -0.00128
Au3 0.00192 0.00043 0.00042
Au4 -0.00135 -0.00055 -0.00104

H12 moved by -0.00198 -0.00056 0.01486
H1 -0.00007 0.00003 -0.00013
H2 -0.00070 -0.00082 0.00029
H3 0.00027 -0.00006 0.00002
H4 0.00058 0.00093 -0.00030
H5 -0.00001 0.00019 0.00056
H6 -0.00002 -0.00009 -0.00002
H7 -0.00007 -0.00036 0.00028
H8 0.00003 -0.00044 0.00022
H9 -0.00007 0.00003 0.00033
H10 -0.00738 -0.00298 0.00055
H11 0.00037 0.00015 -0.00071
H12 0.00822 0.00615 -0.01763
H13 -0.00015 0.00030 0.00085
H14 0.00030 0.00019 0.00011
H15 -0.00107 0.00007 -0.00053
H16 -0.00119 0.00152 -0.00169
H17 -0.00116 -0.00059 -0.00155
H18 0.00088 -0.00078 -0.00058
H19 -0.00035 -0.00020 0.00029
H20 -0.00015 0.00009 0.00007
H21 0.00011 -0.00024 -0.00068
H22 -0.00011 0.00000 -0.00021
H23 0.00005 0.00012 -0.00039
H24 -0.00086 0.00052 0.00043
H25 0.00012 -0.00048 -0.00070
H26 0.00003 -0.00012 -0.00023
H27 -0.00073 0.00002 0.00105
H28 0.00008 0.00073 0.00131
H29 0.00011 0.00011 0.00071
H30 0.00135 0.00008 0.00040
H31 -0.00135 0.00077 0.00092
H32 0.00042 -0.00006 0.00007
H33 -0.00169 -0.00003 -0.00051
H34 -0.00032 -0.00039 0.00090
H35 -0.00077 -0.00026 0.00003
H36 0.00102 -0.00006 0.00090
Zn1 0.00009 0.00124 -0.00099
Zn2 -0.00023 -0.00046 -0.00036
Zn3 0.00094 -0.00072 0.00046
Zn4 -0.00211 -0.00136 0.00920
Zn5 -0.00123 0.00081 0.00107
Zn6 0.00050 0.00155 0.00430
Zn7 0.00151 0.00179 -0.00163
Zn8 -0.00090 -0.00078 -0.00024
Zn9 0.00049 -0.00108 0.00113
Zn10 -0.00106 -0.00116 0.00010
Zn11 -0.00070 0.00089 -0.00100
Zn12 0.00039 0.00019 -0.00064
Rb1 -0.00055 -0.00281 0.00274
Rb2 0.00076 -0.00090 0.00000
Rb3 -0.00118 0.00056 0.00130
Rb4 -0.00085 -0.00133 0.00236
Cs1 0.00049 0.00001 -0.00017
Cs2 0.00019 0.00019 -0.00080
Cs3 -0.00032 -0.00005 -0.00063
Cs4 -0.00033 -0.00025 -0.00012
Au1 0.00676 0.00104 -0.00050
Au2 0.00109 -0.00143 0.00042
Au3 0.00186 0.00048 0.00050
Au4 -0.00135 -0.00045 -0.00090

H12 moved by 0.00198 0.00056 -0.01486
H1 -0.00020 -0.00001 0.00021
H2 -0.00039 -0.00038 0.00042
H3 0.00008 -0.00024 -0.00022
H4 0.00043 0.00067 -0.00040
H5 -0.00005 0.00011 0.00037
H6 0.00019 0.00012 0.00011
H7 -0.00013 -0.00077 -0.00179
H8 0.00008 -0.00027 -0.00050
H9 -0.00003 0.00005 -0.00012
H10 0.00790 0.00470 0.00060
H11 0.00028 0.00030 0.00120
H12 -0.00708 -0.00592 0.01769
H13 -0.00016 0.00049 -0.00002
H14 0.00018 -0.00002 -0.00019
H15 -0.00104 0.00008 -0.00071
H16 0.00060 -0.00170 0.00187
H17 0.00028 0.00056 0.00210
H18 0.00089 0.00030 0.00141
H19 -0.00032 -0.00018 0.00017
H20 -0.00014 0.00011 0.00011
H21 0.00005 -0.00018 -0.00070
H22 -0.00016 -0.00007 -0.00024
H23 0.00002 0.00007 -0.00037
H24 -0.00087 0.00050 0.00049
H25 0.00025 -0.00045 -0.00075
H26 0.00008 -0.00065 -0.00058
H27 -0.00054 0.00002 -0.00059
H28 0.00013 0.00073 0.00052
H29 0.00018 0.00021 0.00001
H30 0.00118 0.00015 -0.00005
H31 0.00083 0.00033 0.00039
H32 0.00038 -0.00014 -0.00045
H33 -0.00053 0.00013 -0.00085
H34 -0.00033 -0.00020 -0.00006
H35 -0.00063 -0.00025 -0.00035
H36 0.00091 -0.00012 0.00049
Zn1 -0.00016 0.00070 0.00007
Zn2 0.00011 0.00016 0.00062
Zn3 0.00077 -0.00062 0.00091
Zn4 0.00074 -0.00127 -0.00773
Zn5 0.00039 0.00041 -0.00161
Zn6 -0.00015 -0.00134 -0.00400
Zn7 -0.00027 0.00051 0.00096
Zn8 0.00005 -0.00021 0.00000
Zn9 0.00107 -0.00056 0.00101
Zn10 -0.00080 -0.00145 0.00072
Zn11 -0.00060 0.00100 -0.00045
Zn12 0.00012 0.00017 -0.00010
Rb1 0.00252 0.00229 -0.00303
Rb2 -0.00016 0.00022 -0.00003
Rb3 -0.00026 0.00007 -0.00173
Rb4 0.00009 0.00171 -0.00287
Cs1 0.00047 0.00003 0.00036
Cs2 0.00023 0.00013 0.00058
Cs3 -0.00031 -0.00013 -0.00018
Cs4 -0.00022 -0.00027 0.00114
Au1 -0.00276 0.00030 -0.00057
Au2 -0.00380 0.00036 -0.00265
Au3 0.00197 0.00037 0.00048
Au4 -0.00139 -0.00066 -0.00114

H13 moved by 0.01500 0.00001 0.00002
H1 -0.00022 0.00010 0.00008
H2 -0.00054 -0.00061 0.00035
H3 0.00026 -0.00002 -0.00019
H4 0.00051 0.00080 -0.00034
H5 -0.00004 0.00009 0.00046
H6 0.00002 -0.00009 0.00015
H7 -0.00022 0.00003 -0.00114
H8 -0.00003 -0.00122 -0.00053
H9 0.00452 -0.00581 0.00009
H10 0.00026 0.00088 0.00068
H11 0.00031 0.00018 0.00033
H12 -0.00006 0.00018 0.00004
H13 -0.01803 0.01394 0.00815
H14 0.00053 -0.00019 0.00011
H15 -0.00052 0.00124 -0.00090
H16 -0.00028 -0.00009 0.00019
H17 -0.00042 -0.00001 0.00028
H18 0.00085 -0.00028 0.00038
H19 -0.00033 -0.00019 0.00029
H20 -0.00020 0.00000 0.00013
H21 0.00009 -0.00028 -0.00073
H22 -0.00010 0.00009 -0.00027
H23 0.00003 0.00008 -0.00042
H24 -0.00091 0.00058 0.00049
H25 0.00017 -0.00048 -0.00071
H26 0.00004 -0.00040 -0.00036
H27 -0.00061 0.00003 0.00026
H28 0.00002 0.00058 0.00127
H29 -0.00004 0.00033 0.00059
H30 0.00102 -0.00049 -0.00083
H31 -0.00024 0.00054 0.00074
H32 0.00039 -0.00011 -0.00017
H33 -0.00109 0.00004 -0.00066
H34 -0.00005 -0.00020 0.00097
H35 -0.00123 -0.00077 0.00111
H36 0.00082 0.00026 0.00047
Zn1 0.00950 -0.00904 0.00118
Zn2 -0.00042 0.00076 -0.00031
Zn3 0.00261 -0.00074 0.00064
Zn4 -0.00011 -0.00129 0.00066
Zn5 -0.00035 0.00061 -0.00031
Zn6 0.00009 0.00006 0.00007
Zn7 0.00057 0.00115 -0.00036
Zn8 -0.00038 -0.00047 -0.00015
Zn9 0.00074 -0.00082 0.00103
Zn10 -0.00351 -0.00036 0.00170
Zn11 -0.00138 -0.00009 -0.00044
Zn12 -0.00096 0.00140 -0.00292
Rb1 0.00102 -0.00020 -0.00020
Rb2 0.00043 -0.00019 -0.00047
Rb3 -0.00071 0.00027 -0.00029
Rb4 -0.00025 -0.00023 -0.00103
Cs1 0.00056 0.00011 0.00051
Cs2 0.00011 0.00025 -0.00006
Cs3 -0.00087 -0.00035 0.00029
Cs4 -0.00015 -0.00034 0.00063
Au1 0.00201 0.00068 -0.00051
Au2 -0.00138 -0.00053 -0.00114
Au3 0.01007 0.00044 -0.00775
Au4 -0.00192 0.00021 -0.00113

H13 moved by -0.01500 -0.00001 -0.00002
H1 -0.00006 -0.00008 0.00000
H2 -0.00055 -0.00059 0.00036
H3 0.00009 -0.00028 -0.00001
H4 0.00051 0.00080 -0.00036
H5 -0.00001 0.00022 0.00047
H6 0.00013 0.00013 -0.00006
H7 0.00003 -0.00114 -0.00036
H8 0.00015 0.00052 0.00025
H9 -0.00455 0.00583 0.00013
H10 0.00025 0.00081 0.00047
H11 0.00033 0.00026 0.00016
H12 0.00000 0.00013 0.00003
H13 0.01795 -0.01282 -0.00817
H14 -0.00005 0.00036 -0.00020
H15 -0.00159 -0.00108 -0.00034
H16 -0.00026 -0.00008 0.00000
H17 -0.00046 -0.00001 0.00027
H18 0.00091 -0.00020 0.00046
H19 -0.00033 -0.00019 0.00017
H20 -0.00009 0.00021 0.00004
H21 0.00007 -0.00014 -0.00066
H22 -0.00017 -0.00016 -0.00017
H23 0.00005 0.00011 -0.00034
H24 -0.00082 0.00044 0.00043
H25 0.00020 -0.00046 -0.00073
H26 0.00007 -0.00038 -0.00044
H27 -0.00065 0.00002 0.00020
H28 0.00019 0.00088 0.00060
H29 0.00033 -0.00001 0.00015
H30 0.00151 0.00073 0.00118
H31 -0.00027 0.00056 0.00060
H32 0.00041 -0.00009 -0.00021
H33 -0.00112 0.00005 -0.00070
H34 -0.00059 -0.00039 -0.00012
H35 -0.00016 0.00025 -0.00144
H36 0.00111 -0.00044 0.00092
Zn1 -0.00968 0.01072 -0.00214
Zn2 0.00029 -0.00106 0.00056
Zn3 -0.00089 -0.00057 0.00072
Zn4 -0.00025 -0.00131 0.00082
Zn5 -0.00048 0.00061 -0.00023
Zn6 0.00026 0.00013 0.00023
Zn7 0.00065 0.00116 -0.00032
Zn8 -0.00046 -0.00052 -0.00011
Zn9 0.00080 -0.00082 0.00110
Zn10 0.00162 -0.00229 -0.00086
Zn11 0.00007 0.00200 -0.00099
Zn12 0.00154 -0.00101 0.00219
Rb1 0.00102 -0.00020 -0.00016
Rb2 0.00017 -0.00051 0.00044
Rb3 -0.00069 0.00029 -0.00024
Rb4 -0.00049 0.00047 0.00058
Cs1 0.00040 -0.00006 -0.00031
Cs2 0.00031 0.00007 -0.00016
Cs3 0.00021 0.00016 -0.00109
Cs4 -0.00040 -0.00017 0.00039
Au1 0.00202 0.00065 -0.00056
Au2 -0.00131 -0.00054 -0.00109
Au3 -0.00644 0.00034 0.00952
Au4 -0.00083 -0.00130 -0.00090

H13 moved by -0.00080 0.01498 -0.00002
H1 -0.00008 -0.00001 0.00005
H2 -0.00056 -0.00061 0.00037
H3 0.00018 -0.00017 -0.00002
H4 0.00050 0.00080 -0.00034
H5 0.00000 0.00017 0.00047
H6 -0.00002 0.00006 0.00002
H7 -0.00018 0.00252 -0.00032
H8 -0.00037 0.00236 0.00135
H9 -0.00007 0.00273 0.00193
H10 0.00022 0.00082 0.00036
H11 0.00034 0.00025 0.00011
H12 -0.00005 0.00015 -0.00006
H13 0.01361 -0.03521 -0.00877
H14 0.00024 0.00022 0.00002
H15 -0.00130 -0.00025 -0.00084
H16 -0.00029 -0.00005 -0.00008
H17 -0.00044 -0.00002 0.00020
H18 0.00088 -0.00024 0.00036
H19 -0.00031 -0.00019 0.00015
H20 -0.00008 0.00019 0.00006
H21 0.00003 -0.00016 -0.00072
H22 -0.00023 -0.00013 -0.00022
H23 0.00003 0.00011 -0.00033
H24 -0.00079 0.00043 0.00045
H25 0.00019 -0.00047 -0.00085
H26 0.00007 -0.00037 -0.00053
H27 -0.00068 0.00003 0.00013
H28 0.00054 0.00019 -0.00009
H29 0.00026 0.00116 -0.00102
H30 0.00153 -0.00017 0.00065
H31 -0.00029 0.00059 0.00050
H32 0.00042 -0.00009 -0.00026
H33 -0.00113 0.00004 -0.00076
H34 -0.00025 0.00072 0.00061
H35 -0.00049 -0.00018 -0.00047
H36 0.00087 0.00064 0.00094
Zn1 -0.01092 0.02459 -0.00704
Zn2 -0.00121 -0.00055 -0.00017
Zn3 0.00186 -0.00003 0.00210
Zn4 -0.00016 -0.00135 0.00089
Zn5 -0.00042 0.00063 -0.00018
Zn6 0.00018 0.00014 0.00028
Zn7 0.00069 0.00111 -0.00023
Zn8 -0.00048 -0.00051 -0.00002
Zn9 0.00081 -0.00080 0.00117
Zn10 -0.00010 0.00201 0.00050
Zn11 -0.00015 0.00073 -0.00329
Zn12 -0.00093 -0.00006 -0.00047
Rb1 0.00102 -0.00020 -0.00007
Rb2 0.00042 -0.00054 0.00041
Rb3 -0.00069 0.00029 -0.00014
Rb4 -0.00084 0.00059 0.00201
Cs1 0.00042 0.00009 -0.00026
Cs2 0.00029 0.00015 0.00009
Cs3 -0.00007 -0.00009 -0.00072
Cs4 -0.00007 -0.00030 0.00083
Au1 0.00202 0.00063 -0.00057
Au2 -0.00132 -0.00056 -0.00112
Au3 0.00052 -0.00251 0.01147
Au4 -0.00313 0.00068 0.00150

H13 moved by 0.00080 -0.01498 0.00002
H1 -0.00019 0.00003 0.00003
H2 -0.00053 -0.00058 0.00034
H3 0.00017 -0.00012 -0.00018
H4 0.00052 0.00080 -0.00036
H5 -0.00006 0.00013 0.00046
H6 0.00018 -0.00004 0.00006
H7 0.00000 -0.00375 -0.00117
H8 0.00046 -0.00300 -0.00161
H9 -0.00001 -0.00271 -0.00173
H10 0.00028 0.00088 0.00079
H11 0.00031 0.00020 0.00038
H12 -0.00001 0.00016 0.00013
H13 -0.01515 0.03859 0.00884
H14 0.00024 -0.00005 -0.00011
H15 -0.00080 0.00043 -0.00041
H16 -0.00025 -0.00012 0.00027
H17 -0.00043 0.00000 0.00035
H18 0.00089 -0.00025 0.00048
H19 -0.00035 -0.00018 0.00031
H20 -0.00021 0.00002 0.00012
H21 0.00013 -0.00027 -0.00067
H22 -0.00005 0.00006 -0.00022
H23 0.00004 0.00008 -0.00043
H24 -0.00094 0.00059 0.00047
H25 0.00018 -0.00046 -0.00059
H26 0.00004 -0.00041 -0.00027
H27 -0.00058 0.00001 0.00033
H28 -0.00033 0.00126 0.00195
H29 0.00004 -0.00084 0.00176
H30 0.00100 0.00039 -0.00031
H31 -0.00022 0.00051 0.00083
H32 0.00038 -0.00011 -0.00012
H33 -0.00108 0.00005 -0.00060
H34 -0.00039 -0.00129 0.00020
H35 -0.00091 -0.00034 0.00016
H36 0.00106 -0.00082 0.00046
Zn1 0.01204 -0.02498 0.00614
Zn2 0.00110 0.00021 0.00049
Zn3 -0.00014 -0.00137 -0.00061
Zn4 -0.00020 -0.00125 0.00059
Zn5 -0.00041 0.00058 -0.00036
Zn6 0.00017 0.00004 0.00002
Zn7 0.00054 0.00119 -0.00044
Zn8 -0.00035 -0.00049 -0.00024
Zn9 0.00073 -0.00085 0.00096
Zn10 -0.00177 -0.00464 0.00035
Zn11 -0.00117 0.00116 0.00184
Zn12 0.00148 0.00042 -0.00029
Rb1 0.00102 -0.00019 -0.00029
Rb2 0.00018 -0.00015 -0.00043
Rb3 -0.00070 0.00027 -0.00038
Rb4 0.00010 -0.00036 -0.00246
Cs1 0.00054 -0.00005 0.00046
Cs2 0.00012 0.00016 -0.00031
Cs3 -0.00056 -0.00009 -0.00007
Cs4 -0.00047 -0.00022 0.00019
Au1 0.00201 0.00071 -0.00050
Au2 -0.00137 -0.00050 -0.00111
Au3 0.00328 0.00339 -0.00993
Au4 0.00039 -0.00186 -0.00355

H13 moved by -0.00198 -0.00056 0.01486
H1 -0.00016 -0.00006 0.00014
H2 -0.00053 -0.00054 0.00034
H3 0.00023 -0.00036 -0.00020
H4 0.00054 0.00078 -0.00036
H5 -0.00003 0.00019 0.00031
H6 0.00025 0.00017 0.00006
H7 -0.00024 -0.00678 -0.00069
H8 0.00018 -0.00017 -0.00181
H9 0.00081 -0.00125 -0.00159
H10 0.00030 0.00076 0.00124
H11 0.00033 0.00022 0.00082
H12 0.00014 -0.00004 0.00049
H13 0.01002 -0.00885 -0.11404
H14 0.00005 -0.00020 -0.00068
H15 -0.00135 -0.00068 -0.00116
H16 -0.00009 -0.00026 0.00072
H17 -0.00075 -0.00002 0.00069
H18 0.00109 -0.00002 0.00099
H19 -0.00037 -0.00020 0.00047
H20 -0.00028 -0.00012 0.00006
H21 0.00026 -0.00034 -0.00060
H22 0.00003 0.00020 -0.00020
H23 0.00007 0.00010 -0.00054
H24 -0.00100 0.00064 0.00037
H25 0.00018 -0.00043 -0.00003
H26 0.00000 -0.00046 0.00019
H27 -0.00044 -0.00002 0.00071
H28 -0.00021 0.00185 0.00563
H29 -0.00060 -0.00125 0.00294
H30 0.00137 0.00148 0.00066
H31 -0.00012 0.00040 0.00136
H32 0.00027 -0.00012 0.00016
H33 -0.00097 0.00010 -0.00027
H34 0.00011 -0.00012 0.00068
H35 -0.00096 -0.00071 0.00005
H36 0.00125 -0.00111 -0.00004
Zn1 -0.00731 0.01769 0.00748
Zn2 0.00063 0.00086 0.00293
Zn3 0.00040 0.00126 0.00146
Zn4 -0.00048 -0.00098 0.00014
Zn5 -0.00067 0.00046 -0.00075
Zn6 0.00051 0.00006 -0.00039
Zn7 0.00034 0.00138 -0.00088
Zn8 -0.00019 -0.00054 -0.00064
Zn9 0.00067 -0.00096 0.00056
Zn10 -0.00255 -0.00606 0.00342
Zn11 -0.00108 0.00393 0.00296
Zn12 0.00418 0.00217 0.00132
Rb1 0.00103 -0.00021 -0.00070
Rb2 0.00020 -0.00027 -0.00011
Rb3 -0.00068 0.00029 -0.00095
Rb4 -0.00120 0.00129 0.00457
Cs1 0.00033 0.00009 0.00138
Cs2 -0.00004 0.00026 -0.00078
Cs3 0.00018 -0.00036 0.00157
Cs4 -0.00068 0.00000 -0.00058
Au1 0.00197 0.00080 -0.00043
Au2 -0.00135 -0.00039 -0.00095
Au3 -0.00215 -0.00575 0.08297
Au4 -0.00148 0.00221 -0.00049

H13 moved by 0.00198 0.00056 -0.01486
H1 -0.00011 0.00008 -0.00006
H2 -0.00056 -0.00065 0.00037
H3 0.00012 0.00006 0.00000
H4 0.00047 0.00082 -0.00034
H5 -0.00002 0.00012 0.00062
H6 -0.00008 -0.00014 0.00003
H7 0.00004 0.00558 -0.00083
H8 -0.00006 -0.00055 0.00149
H9 -0.00090 0.00136 0.00178
H10 0.00021 0.00093 -0.00008
H11 0.00032 0.00023 -0.00033
H12 -0.00020 0.00035 -0.00042
H13 -0.01023 0.00887 0.12264
H14 0.00042 0.00036 0.00059
H15 -0.00076 0.00084 -0.00009
H16 -0.00045 0.00009 -0.00053
H17 -0.00013 0.00000 -0.00014
H18 0.00068 -0.00046 -0.00015
H19 -0.00029 -0.00017 -0.00001
H20 -0.00001 0.00032 0.00012
H21 -0.00011 -0.00008 -0.00078
H22 -0.00031 -0.00027 -0.00024
H23 0.00000 0.00009 -0.00022
H24 -0.00073 0.00038 0.00055
H25 0.00019 -0.00050 -0.00140
H26 0.00011 -0.00032 -0.00099
H27 -0.00082 0.00006 -0.00025
H28 0.00043 -0.00040 -0.00382
H29 0.00090 0.00160 -0.00224
H30 0.00117 -0.00125 -0.00030
H31 -0.00040 0.00070 -0.00002
H32 0.00052 -0.00008 -0.00054
H33 -0.00124 0.00000 -0.00108
H34 -0.00075 -0.00046 0.00017
H35 -0.00045 0.00019 -0.00035
H36 0.00068 0.00093 0.00145
Zn1 0.00712 -0.01553 -0.00818
Zn2 -0.00076 -0.00117 -0.00263
Zn3 0.00132 -0.00260 -0.00004
Zn4 0.00011 -0.00162 0.00134
Zn5 -0.00017 0.00075 0.00021
Zn6 -0.00016 0.00012 0.00068
Zn7 0.00089 0.00093 0.00020
Zn8 -0.00065 -0.00046 0.00038
Zn9 0.00087 -0.00068 0.00156
Zn10 0.00064 0.00338 -0.00275
Zn11 -0.00024 -0.00200 -0.00447
Zn12 -0.00363 -0.00174 -0.00227
Rb1 0.00101 -0.00019 0.00033
Rb2 0.00040 -0.00042 0.00010
Rb3 -0.00071 0.00027 0.00042
Rb4 0.00040 -0.00095 -0.00465
Cs1 0.00063 -0.00005 -0.00119
Cs2 0.00045 0.00006 0.00054
Cs3 -0.00082 0.00018 -0.00235
Cs4 0.00014 -0.00052 0.00158
Au1 0.00206 0.00054 -0.00064
Au2 -0.00134 -0.00068 -0.00127
Au3 0.00607 0.00708 -0.08994
Au4 -0.00129 -0.00333 -0.00156

H14 moved by 0.01500 0.00001 0.00002
H1 0.00039 -0.00068 0.00038
H2 -0.00044 -0.00064 0.00027
H3 0.00002 -0.00052 -0.00038
H4 0.00049 0.00085 -0.00024
H5 -0.00010 0.00093 0.00005
H6 0.00062 0.00017 0.00019
H7 0.00430 0.00014 -0.00188
H8 0.00626 -0.00080 -0.00150
H9 0.00307 0.00071 -0.00003
H10 0.00034 0.00085 0.00052
H11 0.00037 0.00030 0.00008
H12 0.00001 0.00015 0.00010
H13 0.00013 0.00041 0.00027
H14 -0.17143 -0.00561 0.00924
H15 0.00340 -0.00015 -0.00067
H16 -0.00028 -0.00010 -0.00024
H17 -0.00048 0.00001 0.00016
H18 0.00092 -0.00023 0.00041
H19 -0.00034 -0.00019 0.00021
H20 -0.00011 0.00016 0.00012
H21 0.00005 -0.00020 -0.00069
H22 -0.00018 -0.00008 -0.00019
H23 0.00004 0.00010 -0.00037
H24 -0.00086 0.00050 0.00047
H25 0.00018 -0.00048 -0.00085
H26 0.00006 -0.00036 -0.00051
H27 -0.00067 0.00003 0.00016
H28 0.00009 0.00072 0.00076
H29 0.00016 0.00018 0.00019
H30 0.00093 0.00015 0.00009
H31 -0.00029 0.00057 0.00056
H32 0.00043 -0.00010 -0.00025
H33 -0.00113 0.00004 -0.00074
H34 -0.00089 -0.00009 0.00000
H35 -0.00062 -0.00025 -0.00020
H36 0.00078 -0.00005 0.00073
Zn1 0.00014 -0.00102 0.00058
Zn2 0.14379 0.00504 -0.00374
Zn3 0.00039 0.00077 0.00279
Zn4 -0.00029 -0.00123 0.00080
Zn5 -0.00048 0.00059 -0.00013
Zn6 0.00014 -0.00001 0.00027
Zn7 0.00067 0.00117 -0.00026
Zn8 -0.00048 -0.00051 -0.00004
Zn9 0.00081 -0.00083 0.00113
Zn10 -0.00072 -0.00172 0.00065
Zn11 -0.00017 0.00127 -0.00035
Zn12 0.00008 0.00017 -0.00022
Rb1 0.00103 -0.00020 -0.00013
Rb2 0.00453 -0.00002 -0.00436
Rb3 -0.00069 0.00028 -0.00020
Rb4 -0.00022 0.00016 -0.00063
Cs1 0.00109 0.00005 0.00103
Cs2 0.00021 0.00016 0.00011
Cs3 -0.00018 -0.00042 -0.00100
Cs4 -0.00022 -0.00028 0.00069
Au1 0.00207 0.00065 -0.00057
Au2 -0.00129 -0.00057 -0.00104
Au3 0.00235 0.00038 0.00049
Au4 0.00223 -0.00033 -0.00207

H14 moved by -0.01500 -0.00001 -0.00002
H1 -0.00066 0.00071 -0.00031
H2 -0.00065 -0.00056 0.00044
H3 0.00033 0.00022 0.00018
H4 0.00052 0.00075 -0.00046
H5 0.00005 -0.00063 0.00089
H6 -0.00046 -0.00014 -0.00011
H7 -0.00445 -0.00126 0.00039
H8 -0.00609 0.00006 0.00123
H9 -0.00318 -0.00062 0.00023
H10 0.00016 0.00085 0.00063
H11 0.00028 0.00014 0.00041
H12 -0.00007 0.00016 -0.00003
H13 -0.00045 0.00038 0.00057
H14 0.16134 0.00523 -0.00899
H15 -0.00552 0.00030 -0.00058
H16 -0.00026 -0.00007 0.00043
H17 -0.00039 -0.00003 0.00038
H18 0.00084 -0.00025 0.00042
H19 -0.00033 -0.00018 0.00025
H20 -0.00018 0.00004 0.00006
H21 0.00011 -0.00022 -0.00070
H22 -0.00010 0.00001 -0.00026
H23 0.00004 0.00009 -0.00039
H24 -0.00087 0.00052 0.00046
H25 0.00019 -0.00045 -0.00058
H26 0.00005 -0.00041 -0.00029
H27 -0.00059 0.00002 0.00030
H28 0.00012 0.00073 0.00107
H29 0.00014 0.00015 0.00053
H30 0.00160 0.00008 0.00025
H31 -0.00022 0.00053 0.00076
H32 0.00037 -0.00011 -0.00014
H33 -0.00107 0.00006 -0.00062
H34 0.00025 -0.00051 0.00087
H35 -0.00077 -0.00027 -0.00012
H36 0.00115 -0.00013 0.00067
Zn1 -0.00016 0.00300 -0.00151
Zn2 -0.13327 -0.00477 0.00345
Zn3 0.00138 -0.00214 -0.00143
Zn4 -0.00007 -0.00137 0.00069
Zn5 -0.00036 0.00063 -0.00041
Zn6 0.00020 0.00020 0.00003
Zn7 0.00056 0.00114 -0.00041
Zn8 -0.00035 -0.00048 -0.00022
Zn9 0.00074 -0.00081 0.00101
Zn10 -0.00115 -0.00088 0.00017
Zn11 -0.00114 0.00062 -0.00110
Zn12 0.00044 0.00019 -0.00052
Rb1 0.00101 -0.00020 -0.00022
Rb2 -0.00414 -0.00068 0.00455
Rb3 -0.00071 0.00028 -0.00032
Rb4 -0.00052 0.00009 0.00022
Cs1 -0.00014 -0.00001 -0.00086
Cs2 0.00020 0.00015 -0.00033
Cs3 -0.00046 0.00024 0.00020
Cs4 -0.00032 -0.00024 0.00033
Au1 0.00197 0.00068 -0.00050
Au2 -0.00140 -0.00050 -0.00119
Au3 0.00147 0.00047 0.00049
Au4 -0.00500 -0.00078 0.00004

H14 moved by -0.00080 0.01498 -0.00002
H1 0.00004 -0.00061 0.00044
H2 -0.00053 -0.00042 0.00027
H3 0.00051 0.00051 0.00043
H4 0.00048 0.00074 -0.00029
H5 0.00000 0.00140 -0.00014
H6 -0.00026 -0.00015 -0.00019
H7 0.00443 0.00117 -0.00061
H8 -0.00746 0.00225 0.00043
H9 0.00088 0.00093 -0.00017
H10 0.00020 0.00099 0.00073
H11 0.00037 0.00023 0.00008
H12 0.00000 0.00020 0.00014
H13 -0.00045 0.00051 0.00011
H14 0.00433 -0.01265 0.00000
H15 -0.00178 0.00050 0.00054
H16 -0.00027 -0.00010 0.00011
H17 -0.00043 0.00018 0.00018
H18 0.00086 -0.00024 0.00036
H19 -0.00033 -0.00019 0.00023
H20 -0.00015 0.00008 0.00009
H21 0.00008 -0.00022 -0.00070
H22 -0.00013 -0.00002 -0.00024
H23 0.00004 0.00009 -0.00038
H24 -0.00087 0.00052 0.00047
H25 0.00018 -0.00046 -0.00073
H26 0.00005 -0.00039 -0.00040
H27 -0.00064 0.00004 0.00022
H28 0.00015 0.00075 0.00092
H29 0.00013 0.00020 0.00042
H30 0.00125 0.00018 0.00023
H31 -0.00028 0.00056 0.00065
H32 0.00041 -0.00010 -0.00020
H33 -0.00111 0.00004 -0.00070
H34 -0.00078 -0.00022 -0.00021
H35 -0.00068 -0.00021 -0.00013
H36 0.00101 -0.00013 0.00087
Zn1 0.00186 0.00116 0.00130
Zn2 -0.00289 0.00569 0.00054
Zn3 -0.00022 -0.00019 -0.00210
Zn4 -0.00022 -0.00129 0.00061
Zn5 -0.00043 0.00067 -0.00015
Zn6 0.00007 -0.00009 0.00014
Zn7 0.00062 0.00113 -0.00035
Zn8 -0.00043 -0.00050 -0.00012
Zn9 0.00078 -0.00080 0.00108
Zn10 -0.00084 -0.00163 0.00049
Zn11 -0.00060 0.00088 -0.00096
Zn12 0.00019 0.00006 -0.00035
Rb1 0.00102 -0.00016 -0.00017
Rb2 0.00007 0.00108 0.00021
Rb3 -0.00070 0.00026 -0.00025
Rb4 -0.00032 -0.00068 0.00005
Cs1 0.00036 0.00081 -0.00042
Cs2 0.00022 0.00016 -0.00011
Cs3 -0.00035 -0.00216 -0.00079
Cs4 -0.00027 -0.00028 0.00050
Au1 0.00210 0.00071 -0.00054
Au2 -0.00135 -0.00055 -0.00115
Au3 0.00198 0.00054 0.00102
Au4 0.00010 -0.00076 -0.00131

H14 moved by 0.00080 -0.01498 0.00002
H1 -0.00031 0.00064 -0.00037
H2 -0.00056 -0.00077 0.00044
H3 -0.00015 -0.00078 -0.00061
H4 0.00053 0.00086 -0.00041
H5 -0.00007 -0.00115 0.00111
H6 0.00042 0.00018 0.00027
H7 -0.00462 -0.00230 -0.00087
H8 0.00759 -0.00296 -0.00070
H9 -0.00099 -0.00086 0.00038
H10 0.00030 0.00070 0.00042
H11 0.00027 0.00022 0.00042
H12 -0.00007 0.00010 -0.00007
H13 0.00013 0.00027 0.00072
H14 -0.00262 0.01288 -0.00018
H15 -0.00034 -0.00034 -0.00178
H16 -0.00028 -0.00007 0.00007
H17 -0.00044 -0.00020 0.00036
H18 0.00090 -0.00024 0.00047
H19 -0.00033 -0.00019 0.00023
H20 -0.00014 0.00012 0.00009
H21 0.00008 -0.00020 -0.00069
H22 -0.00015 -0.00005 -0.00020
H23 0.00004 0.00010 -0.00038
H24 -0.00086 0.00050 0.00046
H25 0.00018 -0.00047 -0.00070
H26 0.00006 -0.00039 -0.00040
H27 -0.00062 0.00001 0.00023
H28 0.00006 0.00071 0.00091
H29 0.00016 0.00013 0.00031
H30 0.00128 0.00005 0.00012
H31 -0.00023 0.00054 0.00068
H32 0.00039 -0.00010 -0.00018
H33 -0.00110 0.00006 -0.00066
H34 0.00015 -0.00037 0.00106
H35 -0.00071 -0.00031 -0.00019
H36 0.00092 -0.00005 0.00052
Zn1 -0.00193 0.00081 -0.00223
Zn2 0.00156 -0.00601 -0.00026
Zn3 0.00194 -0.00117 0.00346
Zn4 -0.00015 -0.00131 0.00087
Zn5 -0.00041 0.00055 -0.00039
Zn6 0.00028 0.00027 0.00016
Zn7 0.00061 0.00117 -0.00033
Zn8 -0.00041 -0.00050 -0.00013
Zn9 0.00076 -0.00084 0.00105
Zn10 -0.00102 -0.00097 0.00033
Zn11 -0.00070 0.00101 -0.00049
Zn12 0.00032 0.00030 -0.00040
Rb1 0.00102 -0.00024 -0.00019
Rb2 0.00056 -0.00178 -0.00026
Rb3 -0.00070 0.00029 -0.00027
Rb4 -0.00043 0.00092 -0.00046
Cs1 0.00060 -0.00077 0.00062
Cs2 0.00020 0.00016 -0.00012
Cs3 -0.00028 0.00197 0.00001
Cs4 -0.00028 -0.00024 0.00052
Au1 0.00193 0.00062 -0.00053
Au2 -0.00134 -0.00051 -0.00108
Au3 0.00185 0.00032 -0.00004
Au4 -0.00287 -0.00034 -0.00072

H14 moved by -0.00198 -0.00056 0.01486
H1 -0.00046 0.00066 0.00041
H2 -0.00091 -0.00080 0.00027
H3 0.00054 0.00050 -0.00005
H4 0.00084 0.00094 -0.00012
H5 0.00004 -0.00087 0.00048
H6 -0.00031 -0.00033 0.00026
H7 0.00426 0.00268 -0.00128
H8 0.00288 -0.00263 -0.00192
H9 -0.00042 -0.00035 -0.00170
H10 0.00017 0.00085 0.00075
H11 0.00023 0.00013 0.00056
H12 0.00006 0.00019 0.00018
H13 -0.00003 0.00046 -0.00016
H14 0.03208 0.00184 -0.02002
H15 -0.00191 0.00100 -0.00193
H16 -0.00020 -0.00015 0.00058
H17 -0.00049 -0.00008 0.00052
H18 0.00096 -0.00027 0.00059
H19 -0.00031 -0.00016 0.00025
H20 -0.00010 0.00016 0.00006
H21 0.00007 -0.00020 -0.00066
H22 -0.00017 -0.00005 -0.00015
H23 0.00003 0.00009 -0.00039
H24 -0.00082 0.00048 0.00041
H25 0.00017 -0.00046 -0.00030
H26 0.00003 -0.00044 -0.00003
H27 -0.00056 -0.00001 0.00045
H28 0.00006 0.00063 0.00101
H29 0.00011 0.00023 0.00039
H30 0.00143 -0.00035 0.00036
H31 -0.00019 0.00048 0.00103
H32 0.00033 -0.00011 0.00004
H33 -0.00105 0.00008 -0.00046
H34 0.00113 -0.00065 0.00125
H35 -0.00077 -0.00024 -0.00003
H36 0.00082 0.00008 0.00079
Zn1 -0.00127 0.00138 0.00305
Zn2 -0.02612 -0.00119 0.00908
Zn3 -0.00074 -0.00188 0.00331
Zn4 -0.00031 -0.00130 0.00053
Zn5 -0.00048 0.00057 -0.00057
Zn6 0.00041 0.00020 -0.00009
Zn7 0.00052 0.00124 -0.00064
Zn8 -0.00028 -0.00048 -0.00044
Zn9 0.00073 -0.00087 0.00080
Zn10 -0.00075 -0.00031 0.00043
Zn11 -0.00069 0.00037 -0.00105
Zn12 0.00017 0.00019 -0.00042
Rb1 0.00099 -0.00022 -0.00062
Rb2 -0.00370 -0.00053 0.00492
Rb3 -0.00071 0.00027 -0.00055
Rb4 -0.00069 0.00023 0.00003
Cs1 0.00168 -0.00019 0.00273
Cs2 0.00015 0.00014 -0.00085
Cs3 -0.00038 -0.00020 0.00031
Cs4 -0.00028 -0.00026 -0.00015
Au1 0.00196 0.00073 -0.00049
Au2 -0.00144 -0.00046 -0.00109
Au3 0.00189 0.00038 0.00054
Au4 -0.00822 -0.00114 -0.00021

H14 moved by 0.00198 0.00056 -0.01486
H1 0.00019 -0.00063 -0.00032
H2 -0.00019 -0.00040 0.00044
H3 -0.00019 -0.00077 -0.00015
H4 0.00017 0.00065 -0.00056
H5 -0.00010 0.00115 0.00046
H6 0.00047 0.00035 -0.00017
H7 -0.00449 -0.00382 -0.00023
H8 -0.00282 0.00193 0.00165
H9 0.00031 0.00043 0.00191
H10 0.00033 0.00084 0.00040
H11 0.00041 0.00032 -0.00007
H12 -0.00012 0.00012 -0.00012
H13 -0.00028 0.00033 0.00100
H14 -0.03035 -0.00165 0.01947
H15 -0.00021 -0.00084 0.00071
H16 -0.00035 -0.00002 -0.00040
H17 -0.00038 0.00005 0.00003
H18 0.00081 -0.00022 0.00024
H19 -0.00035 -0.00021 0.00021
H20 -0.00018 0.00004 0.00012
H21 0.00009 -0.00022 -0.00073
H22 -0.00011 -0.00002 -0.00030
H23 0.00004 0.00010 -0.00037
H24 -0.00091 0.00054 0.00051
H25 0.00020 -0.00047 -0.00113
H26 0.00008 -0.00034 -0.00077
H27 -0.00070 0.00006 0.00000
H28 0.00016 0.00082 0.00082
H29 0.00018 0.00010 0.00034
H30 0.00110 0.00058 -0.00002
H31 -0.00033 0.00062 0.00030
H32 0.00047 -0.00009 -0.00042
H33 -0.00116 0.00001 -0.00089
H34 -0.00178 0.00006 -0.00040
H35 -0.00063 -0.00028 -0.00029
H36 0.00111 -0.00026 0.00061
Zn1 0.00120 0.00058 -0.00399
Zn2 0.02514 0.00084 -0.00833
Zn3 0.00247 0.00052 -0.00197
Zn4 -0.00006 -0.00130 0.00096
Zn5 -0.00035 0.00065 0.00003
Zn6 -0.00006 -0.00002 0.00039
Zn7 0.00071 0.00107 -0.00004
Zn8 -0.00056 -0.00051 0.00018
Zn9 0.00082 -0.00077 0.00134
Zn10 -0.00112 -0.00230 0.00039
Zn11 -0.00061 0.00152 -0.00041
Zn12 0.00035 0.00017 -0.00033
Rb1 0.00105 -0.00018 0.00026
Rb2 0.00408 -0.00016 -0.00480
Rb3 -0.00069 0.00028 0.00003
Rb4 -0.00007 0.00002 -0.00044
Cs1 -0.00080 0.00026 -0.00271
Cs2 0.00027 0.00018 0.00063
Cs3 -0.00025 0.00002 -0.00112
Cs4 -0.00027 -0.00026 0.00117
Au1 0.00207 0.00060 -0.00058
Au2 -0.00125 -0.00061 -0.00113
Au3 0.00194 0.00047 0.00044
Au4 0.00549 0.00004 -0.00185

H15 moved by 0.01500 0.00001 0.00002
H1 -0.00056 -0.00026 0.00018
H2 -0.00057 -0.00059 0.00046
H3 0.00025 -0.00021 -0.00016
H4 0.00055 0.00082 -0.00040
H5 0.00074 0.00021 0.00057
H6 0.00002 0.00004 0.00010
H7 0.00018 -0.00073 -0.00095
H8 0.00729 -0.00161 -0.00040
H9 -0.00055 0.00007 -0.00004
H10 0.00020 0.00083 0.00066
H11 0.00027 0.00019 0.00044
H12 -0.00006 0.00016 0.00001
H13 0.00038 0.00016 0.00018
H14 0.00470 -0.00038 -0.00032
H15 -0.13234 -0.00441 -0.02812
H16 -0.00029 -0.00009 0.00030
H17 -0.00040 -0.00005 0.00037
H18 0.00085 -0.00025 0.00042
H19 -0.00033 -0.00018 0.00024
H20 -0.00016 0.00007 0.00008
H21 0.00012 -0.00022 -0.00070
H22 -0.00010 -0.00001 -0.00023
H23 0.00004 0.00009 -0.00039
H24 -0.00088 0.00053 0.00046
H25 0.00019 -0.00046 -0.00062
H26 0.00005 -0.00041 -0.00031
H27 -0.00060 0.00001 0.00029
H28 0.00010 0.00068 0.00111
H29 0.00019 0.00016 0.00057
H30 0.00184 0.00023 -0.00009
H31 -0.00022 0.00052 0.00080
H32 0.00037 -0.00011 -0.00014
H33 -0.00108 0.00006 -0.00062
H34 -0.00050 -0.00039 0.00063
H35 -0.00091 -0.00022 -0.00036
H36 0.00273 0.00008 0.00220
Zn1 0.00095 0.00091 0.00027
Zn2 -0.00029 0.00301 0.00076
Zn3 0.10758 0.00411 0.02788
Zn4 -0.00012 -0.00129 0.00068
Zn5 -0.00035 0.00059 -0.00041
Zn6 0.00020 0.00017 0.00001
Zn7 0.00057 0.00116 -0.00040
Zn8 -0.00037 -0.00048 -0.00020
Zn9 0.00074 -0.00083 0.00100
Zn10 -0.00164 -0.00123 0.00001
Zn11 0.00093 0.00082 -0.00286
Zn12 0.00088 0.00007 -0.00066
Rb1 0.00101 -0.00020 -0.00023
Rb2 0.00151 -0.00030 0.00029
Rb3 -0.00071 0.00028 -0.00032
Rb4 -0.00044 -0.00002 0.00013
Cs1 0.00105 0.00147 -0.00083
Cs2 0.00021 0.00021 -0.00029
Cs3 0.00192 -0.00410 -0.00117
Cs4 -0.00034 -0.00036 0.00037
Au1 0.00196 0.00068 -0.00051
Au2 -0.00139 -0.00051 -0.00113
Au3 0.00415 0.00215 0.00199
Au4 0.00048 -0.00064 -0.00061

H15 moved by -0.01500 -0.00001 -0.00002
H1 0.00029 0.00027 -0.00010
H2 -0.00052 -0.00060 0.00025
H3 0.00010 -0.00008 -0.00004
H4 0.00047 0.00078 -0.00030
H5 -0.00078 0.00009 0.00038
H6 0.00014 -0.00001 -0.00001
H7 -0.00036 -0.00040 -0.00056
H8 -0.00728 0.00092 0.00016
H9 0.00044 0.00002 0.00024
H10 0.00031 0.00086 0.00049
H11 0.00038 0.00026 0.00005
H12 0.00000 0.00014 0.00005
H13 -0.00070 0.00061 0.00065
H14 -0.00422 0.00058 0.00024
H15 0.13851 0.00528 0.02976
H16 -0.00026 -0.00008 -0.00012
H17 -0.00047 0.00003 0.00018
H18 0.00091 -0.00023 0.00041
H19 -0.00033 -0.00019 0.00022
H20 -0.00013 0.00013 0.00010
H21 0.00004 -0.00020 -0.00069
H22 -0.00018 -0.00006 -0.00022
H23 0.00003 0.00010 -0.00037
H24 -0.00085 0.00049 0.00046
H25 0.00018 -0.00048 -0.00081
H26 0.00006 -0.00037 -0.00050
H27 -0.00066 0.00003 0.00017
H28 0.00012 0.00078 0.00072
H29 0.00010 0.00016 0.00016
H30 0.00070 0.00000 0.00043
H31 -0.00029 0.00058 0.00053
H32 0.00043 -0.00009 -0.00024
H33 -0.00113 0.00004 -0.00073
H34 -0.00014 -0.00020 0.00021
H35 -0.00049 -0.00030 0.00003
H36 -0.00080 -0.00026 -0.00080
Zn1 -0.00102 0.00104 -0.00117
Zn2 0.00009 -0.00328 -0.00046
Zn3 -0.11409 -0.00611 -0.02938
Zn4 -0.00024 -0.00131 0.00080
Zn5 -0.00048 0.00062 -0.00013
Zn6 0.00015 0.00001 0.00029
Zn7 0.00066 0.00115 -0.00028
Zn8 -0.00047 -0.00051 -0.00006
Zn9 0.00080 -0.00081 0.00114
Zn10 -0.00023 -0.00138 0.00081
Zn11 -0.00226 0.00106 0.00137
Zn12 -0.00035 0.00029 -0.00009
Rb1 0.00103 -0.00020 -0.00013
Rb2 -0.00090 -0.00041 -0.00035
Rb3 -0.00069 0.00028 -0.00020
Rb4 -0.00032 0.00027 -0.00054
Cs1 -0.00008 -0.00140 0.00100
Cs2 0.00021 0.00011 0.00007
Cs3 -0.00249 0.00378 0.00033
Cs4 -0.00021 -0.00016 0.00065
Au1 0.00207 0.00066 -0.00056
Au2 -0.00130 -0.00056 -0.00109
Au3 -0.00030 -0.00127 -0.00099
Au4 -0.00321 -0.00046 -0.00143

H15 moved by -0.00080 0.01498 -0.00002
H1 -0.00018 0.00037 -0.00016
H2 -0.00056 -0.00062 0.00031
H3 0.00015 -0.00003 -0.00001
H4 0.00053 0.00081 -0.00032
H5 -0.00022 0.00000 0.00048
H6 0.00009 -0.00007 -0.00003
H7 -0.00002 -0.00033 -0.00101
H8 -0.00028 -0.00106 -0.00048
H9 -0.00023 0.00094 -0.00035
H10 0.00025 0.00093 0.00055
H11 0.00033 0.00015 0.00024
H12 -0.00003 0.00019 0.00003
H13 0.00097 0.00012 -0.00019
H14 -0.00022 0.00051 0.00089
H15 0.00075 -0.02000 -0.00385
H16 -0.00030 -0.00008 0.00031
H17 -0.00042 0.00000 0.00024
H18 0.00088 -0.00027 0.00041
H19 -0.00033 -0.00018 0.00024
H20 -0.00018 0.00006 0.00010
H21 0.00009 -0.00024 -0.00070
H22 -0.00010 0.00001 -0.00025
H23 0.00004 0.00009 -0.00039
H24 -0.00088 0.00055 0.00047
H25 0.00019 -0.00045 -0.00067
H26 0.00005 -0.00041 -0.00035
H27 -0.00062 0.00003 0.00026
H28 0.00013 0.00110 0.00080
H29 0.00024 -0.00001 0.00065
H30 0.00148 0.00039 0.00010
H31 -0.00026 0.00055 0.00069
H32 0.00039 -0.00011 -0.00017
H33 -0.00110 0.00004 -0.00066
H34 0.00004 0.00049 -0.00036
H35 -0.00063 -0.00031 0.00000
H36 0.00104 -0.00101 0.00086
Zn1 0.00025 -0.00002 0.00050
Zn2 -0.00202 -0.00002 -0.00025
Zn3 0.00278 0.00524 0.00106
Zn4 -0.00018 -0.00140 0.00075
Zn5 -0.00042 0.00066 -0.00027
Zn6 0.00013 0.00009 0.00017
Zn7 0.00059 0.00111 -0.00037
Zn8 -0.00039 -0.00048 -0.00017
Zn9 0.00076 -0.00080 0.00105
Zn10 -0.00096 -0.00203 0.00005
Zn11 -0.00078 0.00273 -0.00043
Zn12 0.00066 0.00007 -0.00077
Rb1 0.00102 -0.00020 -0.00023
Rb2 0.00054 0.00142 0.00166
Rb3 -0.00070 0.00027 -0.00028
Rb4 -0.00059 0.00006 0.00020
Cs1 0.00103 0.00163 -0.00137
Cs2 0.00022 0.00021 -0.00022
Cs3 -0.00334 0.00450 0.00118
Cs4 -0.00031 -0.00029 0.00030
Au1 0.00204 0.00070 -0.00054
Au2 -0.00138 -0.00053 -0.00118
Au3 0.00595 0.00371 0.00345
Au4 -0.00599 0.00121 -0.00198

H15 moved by 0.00080 -0.01498 0.00002
H1 -0.00009 -0.00035 0.00025
H2 -0.00054 -0.00057 0.00040
H3 0.00020 -0.00027 -0.00019
H4 0.00048 0.00078 -0.00038
H5 0.00017 0.00030 0.00045
H6 0.00007 0.00010 0.00011
H7 -0.00017 -0.00080 -0.00049
H8 0.00043 0.00034 0.00020
H9 0.00013 -0.00084 0.00055
H10 0.00026 0.00076 0.00059
H11 0.00031 0.00030 0.00025
H12 -0.00003 0.00012 0.00004
H13 -0.00130 0.00064 0.00103
H14 0.00070 -0.00035 -0.00097
H15 -0.00416 0.02017 0.00241
H16 -0.00024 -0.00009 -0.00013
H17 -0.00045 -0.00003 0.00031
H18 0.00089 -0.00021 0.00042
H19 -0.00033 -0.00020 0.00022
H20 -0.00011 0.00014 0.00008
H21 0.00007 -0.00018 -0.00068
H22 -0.00018 -0.00008 -0.00020
H23 0.00004 0.00011 -0.00037
H24 -0.00085 0.00047 0.00045
H25 0.00018 -0.00048 -0.00077
H26 0.00006 -0.00037 -0.00045
H27 -0.00064 0.00002 0.00020
H28 0.00009 0.00035 0.00103
H29 0.00006 0.00034 0.00007
H30 0.00105 -0.00017 0.00024
H31 -0.00026 0.00055 0.00063
H32 0.00041 -0.00010 -0.00021
H33 -0.00111 0.00005 -0.00069
H34 -0.00067 -0.00108 0.00120
H35 -0.00076 -0.00021 -0.00032
H36 0.00089 0.00083 0.00055
Zn1 -0.00032 0.00198 -0.00141
Zn2 0.00189 -0.00026 0.00051
Zn3 -0.00006 -0.00650 0.00060
Zn4 -0.00018 -0.00120 0.00073
Zn5 -0.00042 0.00056 -0.00027
Zn6 0.00022 0.00009 0.00014
Zn7 0.00064 0.00119 -0.00031
Zn8 -0.00045 -0.00051 -0.00009
Zn9 0.00078 -0.00084 0.00108
Zn10 -0.00091 -0.00058 0.00077
Zn11 -0.00051 -0.00083 -0.00105
Zn12 -0.00014 0.00029 0.00003
Rb1 0.00102 -0.00020 -0.00013
Rb2 0.00007 -0.00209 -0.00160
Rb3 -0.00070 0.00028 -0.00024
Rb4 -0.00016 0.00019 -0.00061
Cs1 -0.00002 -0.00155 0.00148
Cs2 0.00020 0.00011 0.00000
Cs3 0.00288 -0.00484 -0.00206
Cs4 -0.00024 -0.00024 0.00071
Au1 0.00199 0.00064 -0.00053
Au2 -0.00130 -0.00054 -0.00104
Au3 -0.00211 -0.00284 -0.00247
Au4 0.00323 -0.00232 -0.00006

H15 moved by -0.00198 -0.00056 0.01486
H1 0.00004 -0.00024 0.00040
H2 -0.00056 -0.00067 0.00044
H3 0.00021 -0.00012 -0.00013
H4 0.00055 0.00089 -0.00045
H5 0.00030 0.00025 0.00038
H6 0.00002 0.00001 0.00006
H7 -0.00006 -0.00025 -0.00168
H8 -0.00821 0.00197 0.00071
H9 -0.00017 0.00037 -0.00088
H10 0.00021 0.00084 0.00080
H11 0.00031 0.00009 0.00077
H12 -0.00002 0.00012 0.00012
H13 -0.00055 0.00020 -0.00011
H14 -0.00039 0.00128 -0.00133
H15 -0.01203 -0.00335 -0.02591
H16 -0.00025 -0.00016 0.00065
H17 -0.00045 -0.00008 0.00046
H18 0.00089 -0.00024 0.00060
H19 -0.00031 -0.00016 0.00024
H20 -0.00010 0.00014 0.00005
H21 0.00005 -0.00022 -0.00067
H22 -0.00017 -0.00004 -0.00018
H23 0.00003 0.00008 -0.00039
H24 -0.00082 0.00050 0.00042
H25 0.00017 -0.00045 -0.00033
H26 0.00003 -0.00044 -0.00004
H27 -0.00056 0.00000 0.00043
H28 0.00004 0.00071 0.00097
H29 0.00018 0.00010 0.00055
H30 0.00086 -0.00006 0.00032
H31 -0.00018 0.00046 0.00106
H32 0.00034 -0.00011 0.00001
H33 -0.00105 0.00007 -0.00050
H34 -0.00046 -0.00003 -0.00037
H35 -0.00066 -0.00009 -0.00006
H36 0.00218 0.00015 0.00220
Zn1 0.00004 0.00077 0.00097
Zn2 -0.00074 -0.00260 0.00357
Zn3 0.01665 -0.00103 0.01314
Zn4 -0.00019 -0.00129 0.00055
Zn5 -0.00039 0.00056 -0.00065
Zn6 0.00023 0.00029 -0.00016
Zn7 0.00052 0.00122 -0.00061
Zn8 -0.00028 -0.00047 -0.00041
Zn9 0.00072 -0.00088 0.00080
Zn10 -0.00078 -0.00155 0.00033
Zn11 0.00209 0.00119 -0.00029
Zn12 0.00006 -0.00012 -0.00046
Rb1 0.00101 -0.00021 -0.00043
Rb2 0.00057 0.00127 0.00397
Rb3 -0.00071 0.00028 -0.00051
Rb4 0.00003 0.00091 -0.00082
Cs1 -0.00064 -0.00209 0.00349
Cs2 0.00017 0.00020 -0.00075
Cs3 -0.00205 0.00191 0.00191
Cs4 -0.00023 -0.00033 -0.00023
Au1 0.00194 0.00073 -0.00048
Au2 -0.00145 -0.00046 -0.00112
Au3 0.00344 0.00091 0.00084
Au4 0.00058 -0.00072 -0.00127

H15 moved by 0.00198 0.00056 -0.01486
H1 -0.00030 0.00025 -0.00031
H2 -0.00053 -0.00052 0.00027
H3 0.00015 -0.00017 -0.00007
H4 0.00046 0.00071 -0.00025
H5 -0.00035 0.00006 0.00055
H6 0.00014 0.00002 0.00002
H7 -0.00013 -0.00089 0.00018
H8 0.00832 -0.00267 -0.00101
H9 0.00007 -0.00029 0.00108
H10 0.00030 0.00086 0.00035
H11 0.00033 0.00036 -0.00028
H12 -0.00004 0.00019 -0.00006
H13 0.00024 0.00058 0.00094
H14 0.00087 -0.00112 0.00123
H15 0.00901 0.00321 0.02404
H16 -0.00029 -0.00001 -0.00046
H17 -0.00042 0.00006 0.00009
H18 0.00087 -0.00024 0.00024
H19 -0.00036 -0.00022 0.00022
H20 -0.00019 0.00007 0.00013
H21 0.00011 -0.00020 -0.00072
H22 -0.00011 -0.00003 -0.00026
H23 0.00004 0.00011 -0.00037
H24 -0.00091 0.00052 0.00050
H25 0.00020 -0.00048 -0.00110
H26 0.00008 -0.00033 -0.00076
H27 -0.00070 0.00005 0.00003
H28 0.00018 0.00074 0.00085
H29 0.00012 0.00022 0.00018
H30 0.00168 0.00030 0.00003
H31 -0.00033 0.00064 0.00027
H32 0.00046 -0.00009 -0.00039
H33 -0.00116 0.00002 -0.00086
H34 -0.00018 -0.00056 0.00122
H35 -0.00074 -0.00043 -0.00026
H36 -0.00025 -0.00032 -0.00079
Zn1 -0.00011 0.00117 -0.00188
Zn2 0.00061 0.00231 -0.00330
Zn3 -0.01420 -0.00029 -0.01124
Zn4 -0.00018 -0.00132 0.00094
Zn5 -0.00044 0.00066 0.00011
Zn6 0.00012 -0.00011 0.00046
Zn7 0.00071 0.00108 -0.00007
Zn8 -0.00055 -0.00052 0.00016
Zn9 0.00082 -0.00076 0.00133
Zn10 -0.00109 -0.00105 0.00049
Zn11 -0.00339 0.00070 -0.00120
Zn12 0.00046 0.00047 -0.00028
Rb1 0.00102 -0.00019 0.00007
Rb2 0.00007 -0.00181 -0.00377
Rb3 -0.00069 0.00027 -0.00002
Rb4 -0.00077 -0.00066 0.00041
Cs1 0.00168 0.00227 -0.00343
Cs2 0.00025 0.00012 0.00052
Cs3 0.00144 -0.00212 -0.00269
Cs4 -0.00031 -0.00019 0.00124
Au1 0.00209 0.00061 -0.00059
Au2 -0.00124 -0.00060 -0.00111
Au3 0.00039 -0.00005 0.00016
Au4 -0.00332 -0.00037 -0.00076

H16 moved by 0.01500 0.00001 0.00002
H1 -0.00012 -0.00001 0.00005
H2 -0.00057 -0.00079 0.00027
H3 0.00014 -0.00019 -0.00005
H4 0.00049 0.00093 -0.00034
H5 -0.00003 0.00017 0.00044
H6 0.00010 0.00002 0.00003
H7 -0.00009 -0.00053 -0.00053
H8 0.00004 -0.00040 0.00003
H9 -0.00006 0.00005 0.00017
H10 0.00002 0.00093 0.00022
H11 0.00022 -0.00054 -0.00032
H12 0.00453 -0.00589 -0.00049
H13 -0.00017 0.00037 0.00060
H14 0.00023 0.00009 0.00003
H15 -0.00107 0.00005 -0.00060
H16 -0.01680 0.01146 -0.00441
H17 -0.00013 -0.00034 0.00042
H18 0.00145 0.00112 0.00002
H19 -0.00029 -0.00008 0.00022
H20 -0.00014 0.00012 -0.00002
H21 0.00004 -0.00017 -0.00059
H22 -0.00016 -0.00006 -0.00008
H23 0.00000 0.00001 -0.00037
H24 -0.00082 0.00045 0.00038
H25 0.00006 -0.00046 0.00053
H26 -0.00026 -0.00051 0.00042
H27 -0.00105 -0.00046 -0.00091
H28 0.00009 0.00073 0.00100
H29 0.00012 0.00014 0.00047
H30 0.00132 0.00012 0.00028
H31 0.00022 0.00065 0.00118
H32 -0.00014 -0.00065 0.00106
H33 -0.00113 0.00029 -0.00108
H34 -0.00032 -0.00033 0.00059
H35 -0.00072 -0.00027 -0.00009
H36 0.00100 -0.00009 0.00078
Zn1 0.00000 0.00102 -0.00062
Zn2 -0.00010 -0.00019 -0.00002
Zn3 0.00092 -0.00069 0.00058
Zn4 0.00855 -0.00833 0.00258
Zn5 0.00143 0.00077 -0.00037
Zn6 -0.00021 0.00109 -0.00005
Zn7 -0.00241 0.00131 0.00187
Zn8 -0.00076 0.00107 -0.00255
Zn9 -0.00017 -0.00134 0.00208
Zn10 -0.00103 -0.00128 0.00032
Zn11 -0.00070 0.00093 -0.00083
Zn12 0.00034 0.00020 -0.00045
Rb1 -0.00006 -0.00050 0.00061
Rb2 0.00040 -0.00088 -0.00169
Rb3 -0.00074 0.00042 0.00038
Rb4 -0.00021 0.00030 -0.00079
Cs1 0.00048 0.00002 -0.00005
Cs2 0.00024 0.00013 -0.00007
Cs3 -0.00033 -0.00009 -0.00051
Cs4 -0.00042 -0.00014 0.00054
Au1 0.00134 0.00161 -0.00057
Au2 0.00690 -0.00130 0.00084
Au3 0.00190 0.00045 0.00048
Au4 -0.00136 -0.00052 -0.00098

H16 moved by -0.01500 -0.00001 -0.00002
H1 -0.00015 0.00003 0.00003
H2 -0.00052 -0.00041 0.00044
H3 0.00021 -0.00011 -0.00015
H4 0.00053 0.00067 -0.00036
H5 -0.00002 0.00014 0.00049
H6 0.00006 0.00001 0.00006
H7 -0.00010 -0.00060 -0.00097
H8 0.00007 -0.00031 -0.00031
H9 -0.00004 0.00003 0.00003
H10 0.00048 0.00074 0.00093
H11 0.00042 0.00098 0.00081
H12 -0.00467 0.00628 0.00055
H13 -0.00015 0.00042 0.00023
H14 0.00025 0.00008 -0.00012
H15 -0.00104 0.00011 -0.00064
H16 0.01644 -0.01187 0.00536
H17 -0.00075 0.00032 0.00012
H18 0.00032 -0.00160 0.00082
H19 -0.00037 -0.00030 0.00024
H20 -0.00015 0.00009 0.00020
H21 0.00012 -0.00025 -0.00079
H22 -0.00011 -0.00001 -0.00037
H23 0.00007 0.00018 -0.00039
H24 -0.00091 0.00057 0.00054
H25 0.00030 -0.00048 -0.00201
H26 0.00037 -0.00026 -0.00124
H27 -0.00022 0.00049 0.00136
H28 0.00013 0.00072 0.00082
H29 0.00018 0.00019 0.00025
H30 0.00121 0.00011 0.00006
H31 -0.00073 0.00045 0.00014
H32 0.00093 0.00044 -0.00142
H33 -0.00108 -0.00019 -0.00027
H34 -0.00033 -0.00026 0.00025
H35 -0.00067 -0.00025 -0.00023
H36 0.00093 -0.00009 0.00061
Zn1 -0.00008 0.00092 -0.00030
Zn2 -0.00002 -0.00011 0.00028
Zn3 0.00080 -0.00065 0.00080
Zn4 -0.00882 0.00591 -0.00105
Zn5 -0.00227 0.00043 -0.00016
Zn6 0.00057 -0.00091 0.00036
Zn7 0.00365 0.00104 -0.00255
Zn8 -0.00014 -0.00208 0.00229
Zn9 0.00171 -0.00032 0.00003
Zn10 -0.00083 -0.00133 0.00051
Zn11 -0.00060 0.00097 -0.00062
Zn12 0.00018 0.00016 -0.00029
Rb1 0.00210 0.00011 -0.00099
Rb2 0.00018 0.00020 0.00170
Rb3 -0.00066 0.00013 -0.00091
Rb4 -0.00054 -0.00005 0.00038
Cs1 0.00048 0.00003 0.00024
Cs2 0.00018 0.00019 -0.00015
Cs3 -0.00031 -0.00010 -0.00029
Cs4 -0.00013 -0.00038 0.00048
Au1 0.00269 -0.00029 -0.00051
Au2 -0.00969 0.00029 -0.00378
Au3 0.00193 0.00040 0.00050
Au4 -0.00138 -0.00058 -0.00106

H16 moved by -0.00080 0.01498 -0.00002
H1 -0.00016 0.00000 0.00008
H2 -0.00048 -0.00056 0.00033
H3 0.00010 -0.00014 -0.00006
H4 0.00050 0.00078 -0.00031
H5 -0.00003 0.00012 0.00047
H6 0.00010 0.00001 0.00005
H7 -0.00012 -0.00060 -0.00097
H8 0.00007 -0.00033 -0.00028
H9 -0.00007 0.00003 -0.00001
H10 0.00029 0.00412 0.00093
H11 -0.00002 0.00267 0.00169
H12 -0.00012 0.00284 0.00180
H13 -0.00016 0.00043 0.00023
H14 0.00023 0.00007 -0.00011
H15 -0.00106 0.00008 -0.00069
H16 0.01299 -0.03878 -0.01033
H17 -0.00042 0.00010 0.00032
H18 0.00079 -0.00022 0.00014
H19 -0.00038 -0.00024 0.00020
H20 -0.00017 0.00010 0.00017
H21 0.00011 -0.00022 -0.00077
H22 -0.00009 -0.00003 -0.00034
H23 0.00005 0.00014 -0.00039
H24 -0.00090 0.00052 0.00050
H25 0.00050 -0.00110 -0.00177
H26 0.00011 0.00068 -0.00187
H27 -0.00037 -0.00040 0.00057
H28 0.00011 0.00071 0.00078
H29 0.00017 0.00019 0.00024
H30 0.00121 0.00012 0.00006
H31 -0.00018 0.00170 0.00075
H32 0.00058 -0.00004 -0.00041
H33 -0.00117 0.00083 -0.00037
H34 -0.00032 -0.00025 0.00025
H35 -0.00067 -0.00025 -0.00024
H36 0.00093 -0.00010 0.00060
Zn1 -0.00001 0.00092 -0.00030
Zn2 -0.00006 -0.00011 0.00026
Zn3 0.00085 -0.00065 0.00078
Zn4 -0.01258 0.02573 -0.00449
Zn5 0.00100 0.00116 0.00103
Zn6 -0.00106 -0.00026 -0.00012
Zn7 0.00133 0.00469 -0.00031
Zn8 -0.00183 -0.00073 -0.00015
Zn9 0.00110 -0.00119 -0.00167
Zn10 -0.00084 -0.00134 0.00053
Zn11 -0.00061 0.00097 -0.00061
Zn12 0.00019 0.00017 -0.00027
Rb1 0.00117 -0.00023 -0.00047
Rb2 -0.00033 -0.00004 0.00241
Rb3 -0.00070 0.00031 -0.00060
Rb4 -0.00025 -0.00009 0.00020
Cs1 0.00047 0.00003 0.00024
Cs2 0.00043 0.00008 0.00021
Cs3 -0.00032 -0.00010 -0.00027
Cs4 -0.00021 -0.00029 0.00067
Au1 0.00046 0.00190 0.00218
Au2 -0.00067 -0.00371 0.01007
Au3 0.00192 0.00040 0.00049
Au4 -0.00140 -0.00059 -0.00105

H16 moved by 0.00080 -0.01498 0.00002
H1 -0.00011 0.00001 0.00000
H2 -0.00061 -0.00064 0.00038
H3 0.00025 -0.00016 -0.00014
H4 0.00051 0.00081 -0.00039
H5 -0.00003 0.00018 0.00046
H6 0.00006 0.00002 0.00004
H7 -0.00007 -0.00053 -0.00053
H8 0.00004 -0.00038 -0.00001
H9 -0.00004 0.00005 0.00021
H10 0.00020 -0.00231 0.00021
H11 0.00068 -0.00228 -0.00122
H12 0.00003 -0.00246 -0.00172
H13 -0.00015 0.00036 0.00060
H14 0.00025 0.00010 0.00003
H15 -0.00105 0.00008 -0.00054
H16 -0.01223 0.03596 0.01117
H17 -0.00045 -0.00012 0.00023
H18 0.00095 -0.00029 0.00071
H19 -0.00028 -0.00014 0.00026
H20 -0.00012 0.00010 0.00001
H21 0.00005 -0.00020 -0.00061
H22 -0.00019 -0.00004 -0.00011
H23 0.00002 0.00005 -0.00038
H24 -0.00083 0.00049 0.00042
H25 -0.00014 0.00017 0.00030
H26 0.00000 -0.00144 0.00105
H27 -0.00090 0.00045 -0.00011
H28 0.00010 0.00074 0.00104
H29 0.00012 0.00014 0.00048
H30 0.00132 0.00011 0.00028
H31 -0.00033 -0.00061 0.00060
H32 0.00022 -0.00016 0.00002
H33 -0.00104 -0.00073 -0.00099
H34 -0.00032 -0.00033 0.00059
H35 -0.00072 -0.00027 -0.00008
H36 0.00099 -0.00009 0.00079
Zn1 -0.00006 0.00102 -0.00062
Zn2 -0.00006 -0.00020 -0.00001
Zn3 0.00087 -0.00069 0.00059
Zn4 0.01105 -0.02591 0.00607
Zn5 -0.00185 0.00012 -0.00170
Zn6 0.00139 0.00047 0.00037
Zn7 -0.00009 -0.00236 -0.00038
Zn8 0.00095 -0.00027 -0.00009
Zn9 0.00046 -0.00045 0.00380
Zn10 -0.00102 -0.00127 0.00030
Zn11 -0.00069 0.00092 -0.00084
Zn12 0.00033 0.00019 -0.00047
Rb1 0.00088 -0.00017 0.00011
Rb2 0.00091 -0.00062 -0.00239
Rb3 -0.00069 0.00025 0.00007
Rb4 -0.00049 0.00035 -0.00061
Cs1 0.00049 0.00002 -0.00005
Cs2 -0.00001 0.00024 -0.00042
Cs3 -0.00031 -0.00008 -0.00053
Cs4 -0.00033 -0.00023 0.00035
Au1 0.00356 -0.00050 -0.00324
Au2 -0.00206 0.00260 -0.01289
Au3 0.00191 0.00045 0.00049
Au4 -0.00135 -0.00051 -0.00099

H16 moved by -0.00198 -0.00056 0.01486
H1 -0.00007 0.00003 -0.00005
H2 -0.00063 -0.00054 0.00022
H3 0.00028 -0.00009 -0.00014
H4 0.00051 0.00073 -0.00024
H5 -0.00004 0.00020 0.00052
H6 0.00009 -0.00007 -0.00002
H7 -0.00005 -0.00063 -0.00011
H8 0.00002 -0.00036 0.00038
H9 0.00012 -0.00016 0.00056
H10 -0.00006 -0.00526 0.00082
H11 0.00033 0.00038 -0.00132
H12 0.00062 -0.00086 -0.00163
H13 -0.00006 0.00023 0.00103
H14 -0.00009 0.00009 0.00039
H15 -0.00085 0.00031 -0.00003
H16 -0.00399 -0.01101 -0.12553
H17 -0.00063 -0.00025 -0.00031
H18 0.00045 -0.00116 -0.00010
H19 -0.00024 -0.00004 0.00031
H20 -0.00007 0.00014 -0.00008
H21 -0.00004 -0.00018 -0.00054
H22 -0.00022 -0.00005 0.00001
H23 -0.00003 -0.00002 -0.00048
H24 -0.00065 0.00045 0.00032
H25 0.00019 0.00070 0.00376
H26 -0.00053 -0.00182 0.00215
H27 -0.00021 0.00161 0.00093
H28 0.00007 0.00079 0.00156
H29 0.00008 0.00008 0.00091
H30 0.00145 0.00008 0.00067
H31 0.00015 0.00058 0.00101
H32 0.00038 -0.00037 -0.00041
H33 -0.00083 -0.00100 -0.00139
H34 -0.00029 -0.00044 0.00110
H35 -0.00080 -0.00026 0.00018
H36 0.00110 -0.00004 0.00112
Zn1 -0.00035 0.00126 -0.00106
Zn2 0.00027 -0.00018 -0.00035
Zn3 0.00062 -0.00080 0.00022
Zn4 -0.00688 0.01609 0.00853
Zn5 -0.00095 0.00242 0.00036
Zn6 0.00100 0.00110 0.00281
Zn7 -0.00005 -0.00346 0.00264
Zn8 0.00392 0.00109 0.00217
Zn9 0.00100 0.00236 0.00462
Zn10 -0.00122 -0.00110 -0.00014
Zn11 -0.00073 0.00083 -0.00121
Zn12 0.00048 0.00013 -0.00083
Rb1 0.00082 -0.00039 0.00141
Rb2 -0.00092 0.00089 0.00593
Rb3 -0.00091 0.00033 0.00090
Rb4 -0.00054 0.00010 -0.00028
Cs1 0.00052 0.00004 -0.00059
Cs2 -0.00022 0.00044 -0.00116
Cs3 -0.00029 -0.00010 -0.00091
Cs4 -0.00046 -0.00016 -0.00011
Au1 0.00206 0.00324 -0.00001
Au2 0.00674 -0.00601 0.09174
Au3 0.00198 0.00056 0.00065
Au4 -0.00134 -0.00042 -0.00093

H16 moved by 0.00198 0.00056 -0.01486
H1 -0.00020 -0.00002 0.00013
H2 -0.00046 -0.00066 0.00049
H3 0.00008 -0.00020 -0.00006
H4 0.00051 0.00087 -0.00046
H5 -0.00002 0.00010 0.00041
H6 0.00007 0.00010 0.00010
H7 -0.00014 -0.00049 -0.00139
H8 0.00009 -0.00035 -0.00066
H9 -0.00022 0.00025 -0.00036
H10 0.00058 0.00703 0.00035
H11 0.00032 0.00007 0.00184
H12 -0.00069 0.00114 0.00171
H13 -0.00025 0.00056 -0.00020
H14 0.00057 0.00008 -0.00048
H15 -0.00127 -0.00016 -0.00122
H16 0.00187 0.01147 0.11835
H17 -0.00024 0.00023 0.00086
H18 0.00132 0.00068 0.00094
H19 -0.00042 -0.00034 0.00015
H20 -0.00022 0.00006 0.00026
H21 0.00019 -0.00024 -0.00084
H22 -0.00007 -0.00002 -0.00045
H23 0.00010 0.00022 -0.00029
H24 -0.00108 0.00057 0.00060
H25 0.00017 -0.00162 -0.00519
H26 0.00063 0.00102 -0.00294
H27 -0.00105 -0.00155 -0.00048
H28 0.00014 0.00067 0.00026
H29 0.00022 0.00025 -0.00019
H30 0.00108 0.00015 -0.00033
H31 -0.00066 0.00050 0.00032
H32 0.00043 0.00018 -0.00001
H33 -0.00139 0.00109 0.00002
H34 -0.00035 -0.00015 -0.00027
H35 -0.00059 -0.00025 -0.00050
H36 0.00083 -0.00014 0.00027
Zn1 0.00027 0.00068 0.00014
Zn2 -0.00040 -0.00012 0.00061
Zn3 0.00110 -0.00054 0.00116
Zn4 0.00664 -0.01889 -0.00729
Zn5 0.00011 -0.00121 -0.00095
Zn6 -0.00065 -0.00091 -0.00255
Zn7 0.00136 0.00584 -0.00316
Zn8 -0.00477 -0.00214 -0.00223
Zn9 0.00057 -0.00403 -0.00243
Zn10 -0.00064 -0.00151 0.00097
Zn11 -0.00057 0.00107 -0.00023
Zn12 0.00004 0.00023 0.00010
Rb1 0.00121 0.00000 -0.00179
Rb2 0.00161 -0.00168 -0.00635
Rb3 -0.00049 0.00023 -0.00143
Rb4 -0.00020 0.00015 -0.00015
Cs1 0.00044 0.00001 0.00078
Cs2 0.00063 -0.00012 0.00095
Cs3 -0.00035 -0.00008 0.00012
Cs4 -0.00008 -0.00036 0.00115
Au1 0.00199 -0.00187 -0.00106
Au2 -0.00814 0.00458 -0.08630
Au3 0.00185 0.00029 0.00033
Au4 -0.00141 -0.00068 -0.00111

H17 moved by 0.01500 0.00001 0.00002
H1 -0.00022 0.00010 0.00006
H2 -0.00063 -0.00014 0.00021
H3 0.00068 -0.00013 -0.00006
H4 0.00086 0.00032 -0.00022
H5 0.00023 0.00010 0.00042
H6 -0.00014 -0.00014 -0.00022
H7 -0.00002 -0.00058 -0.00081
H8 0.00007 -0.00024 -0.00033
H9 -0.00002 0.00003 0.00017
H10 0.00490 0.00157 -0.00079
H11 0.00642 -0.00009 -0.00134
H12 0.00346 0.00072 -0.00021
H13 -0.00014 0.00039 0.00010
H14 0.00019 0.00009 -0.00010
H15 -0.00102 0.00010 -0.00063
H16 0.00005 -0.00005 -0.00007
H17 -0.16180 -0.00439 0.01318
H18 0.00511 -0.00060 0.00025
H19 -0.00037 -0.00022 0.00026
H20 -0.00015 0.00011 0.00010
H21 0.00008 -0.00020 -0.00070
H22 -0.00014 -0.00005 -0.00024
H23 0.00007 0.00014 -0.00036
H24 -0.00088 0.00051 0.00048
H25 0.00014 -0.00049 -0.00085
H26 0.00002 -0.00038 -0.00055
H27 -0.00097 0.00001 0.00019
H28 0.00011 0.00071 0.00078
H29 0.00016 0.00019 0.00025
H30 0.00123 0.00012 0.00010
H31 -0.00086 0.00073 0.00052
H32 0.00045 -0.00009 -0.00025
H33 -0.00132 0.00013 -0.00059
H34 -0.00033 -0.00027 0.00032
H35 -0.00067 -0.00026 -0.00022
H36 0.00093 -0.00010 0.00063
Zn1 -0.00015 0.00104 -0.00041
Zn2 -0.00004 -0.00028 0.00024
Zn3 0.00078 -0.00070 0.00083
Zn4 -0.00027 -0.00335 0.00201
Zn5 -0.00078 0.00197 0.00189
Zn6 0.13328 0.00400 -0.00629
Zn7 0.00085 0.00077 -0.00010
Zn8 -0.00055 -0.00049 0.00002
Zn9 0.00133 -0.00053 0.00136
Zn10 -0.00087 -0.00129 0.00049
Zn11 -0.00062 0.00094 -0.00066
Zn12 0.00019 0.00016 -0.00028
Rb1 0.00087 -0.00046 -0.00065
Rb2 0.00043 -0.00033 -0.00044
Rb3 0.00011 0.00029 0.00049
Rb4 0.00484 0.00062 -0.00487
Cs1 0.00048 0.00002 0.00016
Cs2 0.00025 0.00014 0.00007
Cs3 -0.00029 -0.00010 -0.00034
Cs4 -0.00026 -0.00026 0.00074
Au1 0.00526 0.00093 -0.00210
Au2 -0.00093 -0.00057 -0.00116
Au3 0.00194 0.00040 0.00057
Au4 -0.00136 -0.00057 -0.00105

H17 moved by -0.01500 -0.00001 -0.00002
H1 -0.00005 -0.00008 0.00002
H2 -0.00046 -0.00105 0.00049
H3 -0.00033 -0.00017 -0.00014
H4 0.00016 0.00127 -0.00047
H5 -0.00028 0.00020 0.00052
H6 0.00030 0.00017 0.00031
H7 -0.00017 -0.00055 -0.00068
H8 0.00004 -0.00046 0.00005
H9 -0.00008 0.00005 0.00004
H10 -0.00444 0.00011 0.00193
H11 -0.00583 0.00057 0.00183
H12 -0.00351 -0.00042 0.00028
H13 -0.00018 0.00040 0.00072
H14 0.00028 0.00008 0.00002
H15 -0.00109 0.00006 -0.00061
H16 -0.00058 -0.00012 0.00025
H17 0.17141 0.00482 -0.01333
H18 -0.00332 0.00013 0.00059
H19 -0.00030 -0.00015 0.00020
H20 -0.00014 0.00010 0.00008
H21 0.00008 -0.00022 -0.00068
H22 -0.00013 -0.00002 -0.00021
H23 0.00000 0.00005 -0.00040
H24 -0.00086 0.00051 0.00045
H25 0.00022 -0.00044 -0.00058
H26 0.00009 -0.00039 -0.00025
H27 -0.00029 0.00004 0.00026
H28 0.00011 0.00074 0.00104
H29 0.00014 0.00014 0.00047
H30 0.00130 0.00011 0.00025
H31 0.00033 0.00038 0.00079
H32 0.00035 -0.00011 -0.00014
H33 -0.00090 -0.00004 -0.00076
H34 -0.00031 -0.00031 0.00053
H35 -0.00073 -0.00026 -0.00010
H36 0.00099 -0.00008 0.00076
Zn1 0.00007 0.00090 -0.00051
Zn2 -0.00008 -0.00003 0.00001
Zn3 0.00093 -0.00064 0.00054
Zn4 -0.00015 0.00071 -0.00052
Zn5 -0.00011 -0.00072 -0.00242
Zn6 -0.14355 -0.00431 0.00750
Zn7 0.00039 0.00152 -0.00058
Zn8 -0.00029 -0.00050 -0.00027
Zn9 0.00022 -0.00110 0.00078
Zn10 -0.00099 -0.00132 0.00033
Zn11 -0.00068 0.00095 -0.00079
Zn12 0.00032 0.00020 -0.00046
Rb1 0.00117 0.00006 0.00028
Rb2 0.00016 -0.00037 0.00042
Rb3 -0.00148 0.00026 -0.00097
Rb4 -0.00532 -0.00035 0.00422
Cs1 0.00048 0.00002 0.00003
Cs2 0.00016 0.00018 -0.00029
Cs3 -0.00035 -0.00008 -0.00046
Cs4 -0.00029 -0.00026 0.00028
Au1 -0.00119 0.00041 0.00101
Au2 -0.00175 -0.00051 -0.00107
Au3 0.00189 0.00045 0.00041
Au4 -0.00139 -0.00054 -0.00099

H17 moved by -0.00080 0.01498 -0.00002
H1 -0.00039 -0.00019 -0.00020
H2 -0.00058 0.00007 0.00013
H3 -0.00017 0.00001 -0.00028
H4 0.00058 0.00015 -0.00018
H5 0.00016 0.00061 0.00037
H6 0.00040 0.00013 0.00062
H7 -0.00011 -0.00040 -0.00064
H8 0.00008 -0.00031 -0.00027
H9 0.00002 0.00010 0.00023
H10 0.00478 0.00251 0.00050
H11 -0.00696 0.00276 0.00108
H12 0.00073 0.00103 -0.00037
H13 -0.00016 0.00038 0.00042
H14 0.00026 0.00027 -0.00010
H15 -0.00109 0.00009 -0.00070
H16 -0.00062 0.00001 -0.00018
H17 0.00324 -0.01261 0.00037
H18 0.00022 0.00014 0.00163
H19 -0.00032 -0.00018 0.00021
H20 -0.00015 0.00010 0.00009
H21 0.00008 -0.00021 -0.00069
H22 -0.00014 -0.00003 -0.00023
H23 0.00003 0.00008 -0.00038
H24 -0.00087 0.00051 0.00046
H25 0.00024 -0.00044 -0.00075
H26 0.00001 -0.00030 -0.00032
H27 -0.00062 0.00010 0.00028
H28 0.00011 0.00073 0.00090
H29 0.00015 0.00016 0.00036
H30 0.00126 0.00012 0.00017
H31 -0.00080 0.00060 0.00025
H32 0.00041 -0.00003 -0.00017
H33 -0.00110 -0.00001 -0.00047
H34 -0.00034 -0.00028 0.00041
H35 -0.00069 -0.00026 -0.00017
H36 0.00095 -0.00010 0.00068
Zn1 -0.00011 0.00099 -0.00056
Zn2 -0.00013 -0.00032 0.00010
Zn3 0.00086 -0.00062 0.00079
Zn4 0.00186 -0.00115 0.00236
Zn5 -0.00177 0.00111 -0.00285
Zn6 -0.00214 0.00583 0.00047
Zn7 0.00070 0.00086 -0.00026
Zn8 -0.00048 -0.00067 -0.00008
Zn9 0.00083 -0.00089 0.00084
Zn10 -0.00092 -0.00132 0.00040
Zn11 -0.00065 0.00096 -0.00071
Zn12 0.00025 0.00018 -0.00037
Rb1 0.00092 -0.00167 -0.00048
Rb2 0.00038 -0.00123 0.00023
Rb3 -0.00091 0.00137 -0.00067
Rb4 -0.00031 0.00140 -0.00016
Cs1 0.00048 0.00001 0.00010
Cs2 0.00021 0.00013 -0.00012
Cs3 -0.00033 0.00001 -0.00039
Cs4 -0.00027 -0.00025 0.00052
Au1 0.00347 0.00046 -0.00102
Au2 -0.00116 -0.00042 -0.00067
Au3 0.00192 0.00041 0.00046
Au4 -0.00130 -0.00052 -0.00101

H17 moved by 0.00080 -0.01498 0.00002
H1 0.00012 0.00021 0.00027
H2 -0.00050 -0.00124 0.00057
H3 0.00053 -0.00031 0.00008
H4 0.00043 0.00143 -0.00051
H5 -0.00022 -0.00030 0.00056
H6 -0.00023 -0.00011 -0.00055
H7 -0.00008 -0.00072 -0.00086
H8 0.00003 -0.00040 -0.00001
H9 -0.00012 -0.00002 -0.00002
H10 -0.00427 -0.00082 0.00062
H11 0.00758 -0.00231 -0.00060
H12 -0.00078 -0.00072 0.00044
H13 -0.00015 0.00041 0.00041
H14 0.00022 -0.00011 0.00001
H15 -0.00102 0.00007 -0.00054
H16 0.00007 -0.00017 0.00037
H17 -0.00534 0.01257 0.00029
H18 0.00155 -0.00063 -0.00080
H19 -0.00034 -0.00020 0.00025
H20 -0.00014 0.00011 0.00009
H21 0.00008 -0.00021 -0.00069
H22 -0.00014 -0.00004 -0.00022
H23 0.00004 0.00011 -0.00039
H24 -0.00086 0.00051 0.00046
H25 0.00013 -0.00049 -0.00069
H26 0.00010 -0.00047 -0.00049
H27 -0.00064 -0.00006 0.00017
H28 0.00011 0.00072 0.00093
H29 0.00015 0.00017 0.00036
H30 0.00127 0.00011 0.00018
H31 0.00028 0.00051 0.00107
H32 0.00039 -0.00018 -0.00021
H33 -0.00111 0.00011 -0.00089
H34 -0.00030 -0.00031 0.00044
H35 -0.00070 -0.00026 -0.00015
H36 0.00097 -0.00008 0.00072
Zn1 0.00003 0.00095 -0.00036
Zn2 0.00000 0.00002 0.00016
Zn3 0.00085 -0.00072 0.00058
Zn4 -0.00223 -0.00148 -0.00087
Zn5 0.00094 0.00013 0.00232
Zn6 0.00371 -0.00566 -0.00023
Zn7 0.00053 0.00144 -0.00042
Zn8 -0.00036 -0.00032 -0.00018
Zn9 0.00072 -0.00075 0.00129
Zn10 -0.00094 -0.00129 0.00042
Zn11 -0.00065 0.00093 -0.00074
Zn12 0.00026 0.00018 -0.00037
Rb1 0.00111 0.00127 0.00011
Rb2 0.00022 0.00054 -0.00025
Rb3 -0.00048 -0.00081 0.00014
Rb4 -0.00047 -0.00115 -0.00023
Cs1 0.00048 0.00004 0.00009
Cs2 0.00021 0.00019 -0.00010
Cs3 -0.00031 -0.00019 -0.00041
Cs4 -0.00028 -0.00027 0.00050
Au1 0.00059 0.00088 -0.00007
Au2 -0.00153 -0.00065 -0.00156
Au3 0.00191 0.00044 0.00052
Au4 -0.00144 -0.00059 -0.00103

H17 moved by -0.00198 -0.00056 0.01486
H1 0.00060 0.00005 0.00068
H2 -0.00048 -0.00093 0.00025
H3 -0.00041 -0.00040 -0.00004
H4 0.00036 0.00116 -0.00010
H5 -0.00083 -0.00012 0.00054
H6 0.00057 0.00049 0.00042
H7 -0.00021 -0.00053 -0.00060
H8 -0.00007 -0.00047 0.00015
H9 0.00007 0.00008 0.00026
H10 0.00442 0.00400 -0.00012
H11 0.00290 -0.00201 -0.00161
H12 -0.00063 -0.00037 -0.00178
H13 -0.00015 0.00032 0.00087
H14 0.00014 -0.00002 0.00020
H15 -0.00096 0.00005 -0.00042
H16 -0.00015 -0.00004 -0.00044
H17 0.03431 0.00178 -0.02027
H18 0.00004 0.00080 -0.00081
H19 -0.00034 -0.00021 0.00029
H20 -0.00015 0.00009 0.00007
H21 0.00011 -0.00024 -0.00068
H22 -0.00011 0.00000 -0.00021
H23 0.00006 0.00013 -0.00040
H24 -0.00086 0.00052 0.00043
H25 0.00012 -0.00046 -0.00058
H26 0.00000 -0.00030 -0.00028
H27 -0.00047 -0.00048 0.00048
H28 0.00009 0.00074 0.00132
H29 0.00011 0.00010 0.00072
H30 0.00134 0.00008 0.00042
H31 0.00121 0.00033 0.00087
H32 0.00032 -0.00009 -0.00001
H33 -0.00124 0.00020 -0.00052
H34 -0.00030 -0.00037 0.00080
H35 -0.00075 -0.00027 0.00008
H36 0.00102 -0.00006 0.00095
Zn1 -0.00019 0.00098 -0.00067
Zn2 0.00021 -0.00005 -0.00006
Zn3 0.00079 -0.00071 0.00037
Zn4 -0.00150 -0.00094 0.00426
Zn5 -0.00212 -0.00049 0.00244
Zn6 -0.02848 -0.00102 0.00918
Zn7 0.00092 0.00203 -0.00046
Zn8 -0.00049 -0.00050 -0.00024
Zn9 0.00069 -0.00132 0.00078
Zn10 -0.00104 -0.00123 0.00010
Zn11 -0.00067 0.00089 -0.00100
Zn12 0.00038 0.00019 -0.00066
Rb1 0.00096 -0.00027 0.00016
Rb2 -0.00002 -0.00027 0.00039
Rb3 0.00072 0.00006 0.00254
Rb4 -0.00422 -0.00019 0.00463
Cs1 0.00048 0.00002 -0.00024
Cs2 0.00017 0.00015 -0.00085
Cs3 -0.00035 -0.00011 -0.00095
Cs4 -0.00031 -0.00026 -0.00026
Au1 -0.00471 0.00001 0.00112
Au2 -0.00135 -0.00057 -0.00104
Au3 0.00188 0.00050 0.00051
Au4 -0.00138 -0.00049 -0.00099

H17 moved by 0.00198 0.00056 -0.01486
H1 -0.00087 -0.00002 -0.00064
H2 -0.00061 -0.00026 0.00045
H3 0.00077 0.00011 -0.00016
H4 0.00065 0.00043 -0.00059
H5 0.00079 0.00042 0.00039
H6 -0.00041 -0.00049 -0.00036
H7 0.00002 -0.00059 -0.00090
H8 0.00018 -0.00024 -0.00043
H9 -0.00017 0.00001 -0.00005
H10 -0.00388 -0.00229 0.00128
H11 -0.00219 0.00245 0.00209
H12 0.00057 0.00069 0.00184
H13 -0.00016 0.00046 -0.00004
H14 0.00034 0.00019 -0.00028
H15 -0.00115 0.00011 -0.00082
H16 -0.00039 -0.00013 0.00062
H17 -0.03630 -0.00183 0.02136
H18 0.00172 -0.00128 0.00163
H19 -0.00032 -0.00016 0.00017
H20 -0.00014 0.00011 0.00011
H21 0.00005 -0.00018 -0.00071
H22 -0.00016 -0.00007 -0.00024
H23 0.00001 0.00006 -0.00036
H24 -0.00087 0.00050 0.00049
H25 0.00025 -0.00047 -0.00086
H26 0.00011 -0.00047 -0.00053
H27 -0.00079 0.00053 -0.00002
H28 0.00013 0.00071 0.00050
H29 0.00018 0.00023 0.00000
H30 0.00119 0.00015 -0.00008
H31 -0.00172 0.00077 0.00044
H32 0.00048 -0.00011 -0.00037
H33 -0.00097 -0.00011 -0.00084
H34 -0.00034 -0.00022 0.00004
H35 -0.00064 -0.00025 -0.00040
H36 0.00091 -0.00012 0.00045
Zn1 0.00012 0.00096 -0.00025
Zn2 -0.00034 -0.00026 0.00032
Zn3 0.00093 -0.00063 0.00101
Zn4 0.00113 -0.00169 -0.00276
Zn5 0.00128 0.00172 -0.00295
Zn6 0.02955 0.00123 -0.00944
Zn7 0.00032 0.00027 -0.00021
Zn8 -0.00035 -0.00049 -0.00001
Zn9 0.00085 -0.00032 0.00136
Zn10 -0.00082 -0.00138 0.00073
Zn11 -0.00062 0.00100 -0.00044
Zn12 0.00014 0.00017 -0.00008
Rb1 0.00108 -0.00013 -0.00052
Rb2 0.00063 -0.00042 -0.00043
Rb3 -0.00201 0.00047 -0.00289
Rb4 0.00368 0.00046 -0.00516
Cs1 0.00048 0.00002 0.00043
Cs2 0.00025 0.00016 0.00064
Cs3 -0.00028 -0.00007 0.00015
Cs4 -0.00023 -0.00026 0.00129
Au1 0.00872 0.00132 -0.00218
Au2 -0.00133 -0.00049 -0.00119
Au3 0.00195 0.00035 0.00046
Au4 -0.00136 -0.00061 -0.00105

H18 moved by 0.01500 0.00001 0.00002
H1 -0.00007 0.00002 -0.00001
H2 0.00036 -0.00073 0.00061
H3 0.00014 -0.00014 -0.00005
H4 0.00003 0.00048 -0.00023
H5 -0.00008 0.00015 0.00059
H6 0.00012 -0.00002 -0.00003
H7 -0.00015 -0.00060 -0.00064
H8 0.00001 -0.00039 0.00005
H9 -0.00008 0.00005 0.00008
H10 0.00053 0.00065 0.00034
H11 0.00664 -0.00120 -0.00033
H12 -0.00064 0.00015 -0.00006
H13 -0.00019 0.00039 0.00062
H14 0.00028 0.00007 0.00004
H15 -0.00108 0.00007 -0.00061
H16 0.00030 -0.00013 -0.00028
H17 0.00377 -0.00046 -0.00004
H18 -0.13804 -0.00142 -0.01983
H19 -0.00029 -0.00017 0.00023
H20 -0.00014 0.00010 0.00008
H21 0.00007 -0.00021 -0.00068
H22 -0.00014 -0.00003 -0.00021
H23 0.00002 0.00006 -0.00038
H24 -0.00084 0.00051 0.00045
H25 0.00019 -0.00054 -0.00047
H26 0.00020 -0.00041 -0.00025
H27 0.00003 0.00013 -0.00022
H28 0.00011 0.00073 0.00100
H29 0.00014 0.00014 0.00045
H30 0.00130 0.00010 0.00023
H31 -0.00032 0.00048 0.00091
H32 0.00017 -0.00011 -0.00038
H33 0.00125 0.00019 0.00071
H34 -0.00031 -0.00033 0.00056
H35 -0.00073 -0.00026 -0.00011
H36 0.00098 -0.00008 0.00076
Zn1 0.00004 0.00099 -0.00054
Zn2 -0.00005 -0.00008 -0.00001
Zn3 0.00093 -0.00068 0.00056
Zn4 0.00093 -0.00141 0.00153
Zn5 0.11392 0.00084 0.02175
Zn6 -0.00003 0.00300 0.00100
Zn7 -0.00034 0.00126 -0.00070
Zn8 0.00022 -0.00052 -0.00051
Zn9 0.00211 -0.00110 -0.00144
Zn10 -0.00099 -0.00130 0.00035
Zn11 -0.00068 0.00094 -0.00079
Zn12 0.00031 0.00020 -0.00043
Rb1 0.00265 -0.00340 -0.00080
Rb2 0.00023 -0.00044 0.00022
Rb3 0.00049 0.00287 -0.00188
Rb4 0.00092 -0.00006 -0.00034
Cs1 0.00048 0.00002 0.00003
Cs2 0.00013 0.00007 -0.00021
Cs3 -0.00033 -0.00009 -0.00045
Cs4 -0.00028 -0.00023 0.00033
Au1 0.00389 0.00060 -0.00031
Au2 0.00142 0.00139 0.00026
Au3 0.00189 0.00045 0.00046
Au4 -0.00141 -0.00054 -0.00100

H18 moved by -0.01500 -0.00001 -0.00002
H1 -0.00020 0.00000 0.00009
H2 -0.00146 -0.00046 0.00008
H3 0.00022 -0.00016 -0.00015
H4 0.00100 0.00112 -0.00047
H5 0.00003 0.00015 0.00034
H6 0.00004 0.00005 0.00012
H7 -0.00004 -0.00052 -0.00086
H8 0.00010 -0.00032 -0.00033
H9 -0.00002 0.00004 0.00012
H10 -0.00003 0.00104 0.00082
H11 -0.00592 0.00162 0.00078
H12 0.00059 0.00016 0.00012
H13 -0.00013 0.00040 0.00021
H14 0.00020 0.00010 -0.00012
H15 -0.00103 0.00009 -0.00062
H16 -0.00084 -0.00002 0.00046
H17 -0.00466 0.00041 0.00057
H18 0.13120 0.00072 0.01849
H19 -0.00037 -0.00020 0.00023
H20 -0.00015 0.00011 0.00010
H21 0.00009 -0.00021 -0.00070
H22 -0.00014 -0.00004 -0.00024
H23 0.00005 0.00013 -0.00038
H24 -0.00089 0.00051 0.00047
H25 0.00018 -0.00039 -0.00097
H26 -0.00009 -0.00036 -0.00057
H27 -0.00131 -0.00009 0.00068
H28 0.00011 0.00072 0.00083
H29 0.00015 0.00018 0.00027
H30 0.00123 0.00013 0.00011
H31 -0.00020 0.00062 0.00042
H32 0.00063 -0.00010 -0.00001
H33 -0.00346 -0.00009 -0.00206
H34 -0.00034 -0.00026 0.00028
H35 -0.00067 -0.00026 -0.00021
H36 0.00094 -0.00010 0.00064
Zn1 -0.00011 0.00095 -0.00039
Zn2 -0.00007 -0.00023 0.00027
Zn3 0.00078 -0.00066 0.00081
Zn4 -0.00130 -0.00119 -0.00007
Zn5 -0.10622 0.00059 -0.02015
Zn6 0.00045 -0.00285 -0.00074
Zn7 0.00159 0.00105 0.00003
Zn8 -0.00107 -0.00046 0.00026
Zn9 -0.00052 -0.00053 0.00362
Zn10 -0.00087 -0.00131 0.00047
Zn11 -0.00062 0.00096 -0.00065
Zn12 0.00021 0.00016 -0.00031
Rb1 -0.00066 0.00311 0.00049
Rb2 0.00038 -0.00025 -0.00025
Rb3 -0.00190 -0.00237 0.00140
Rb4 -0.00169 0.00032 -0.00005
Cs1 0.00048 0.00002 0.00016
Cs2 0.00028 0.00025 -0.00001
Cs3 -0.00030 -0.00009 -0.00036
Cs4 -0.00026 -0.00029 0.00069
Au1 0.00013 0.00074 -0.00076
Au2 -0.00412 -0.00247 -0.00250
Au3 0.00194 0.00040 0.00052
Au4 -0.00134 -0.00056 -0.00104

H18 moved by -0.00080 0.01498 -0.00002
H1 -0.00010 0.00000 0.00009
H2 -0.00080 -0.00067 0.00024
H3 0.00016 -0.00018 -0.00018
H4 0.00047 0.00120 -0.00049
H5 -0.00005 0.00016 0.00038
H6 0.00008 0.00006 0.00014
H7 -0.00009 -0.00048 -0.00079
H8 0.00006 -0.00044 -0.00012
H9 -0.00005 0.00008 0.00011
H10 0.00031 0.00117 0.00043
H11 -0.00026 -0.00033 -0.00003
H12 -0.00025 0.00100 -0.00051
H13 -0.00019 0.00040 0.00062
H14 0.00025 0.00009 -0.00007
H15 -0.00106 0.00005 -0.00062
H16 0.00107 0.00005 -0.00063
H17 -0.00103 0.00038 0.00130
H18 0.00770 -0.02261 0.00033
H19 -0.00029 -0.00015 0.00021
H20 -0.00014 0.00010 0.00007
H21 0.00009 -0.00021 -0.00068
H22 -0.00014 -0.00003 -0.00021
H23 0.00001 0.00006 -0.00036
H24 -0.00087 0.00051 0.00045
H25 0.00019 -0.00010 -0.00086
H26 0.00017 -0.00050 -0.00019
H27 -0.00055 0.00038 0.00016
H28 0.00010 0.00074 0.00096
H29 0.00014 0.00015 0.00041
H30 0.00128 0.00012 0.00020
H31 0.00000 0.00135 -0.00021
H32 0.00051 -0.00016 -0.00003
H33 -0.00109 -0.00100 -0.00050
H34 -0.00032 -0.00030 0.00045
H35 -0.00070 -0.00026 -0.00014
H36 0.00097 -0.00010 0.00072
Zn1 -0.00006 0.00088 -0.00045
Zn2 -0.00009 -0.00014 0.00014
Zn3 0.00086 -0.00063 0.00067
Zn4 -0.00005 -0.00244 0.00161
Zn5 -0.00422 0.00691 -0.00104
Zn6 -0.00178 0.00014 -0.00027
Zn7 0.00060 0.00049 -0.00060
Zn8 -0.00016 -0.00053 -0.00044
Zn9 0.00083 0.00104 0.00153
Zn10 -0.00095 -0.00134 0.00038
Zn11 -0.00065 0.00096 -0.00074
Zn12 0.00028 0.00020 -0.00041
Rb1 -0.00199 0.00467 0.00171
Rb2 0.00016 -0.00039 0.00035
Rb3 0.00103 0.00370 -0.00282
Rb4 -0.00030 0.00135 0.00047
Cs1 0.00048 0.00002 0.00006
Cs2 0.00019 0.00015 -0.00032
Cs3 -0.00032 -0.00008 -0.00047
Cs4 -0.00027 -0.00020 0.00041
Au1 -0.00291 0.00235 -0.00089
Au2 0.00316 0.00247 0.00106
Au3 0.00190 0.00043 0.00042
Au4 -0.00134 -0.00052 -0.00102

H18 moved by 0.00080 -0.01498 0.00002
H1 -0.00017 0.00002 -0.00001
H2 -0.00029 -0.00053 0.00046
H3 0.00019 -0.00011 -0.00002
H4 0.00054 0.00040 -0.00021
H5 -0.00001 0.00014 0.00055
H6 0.00008 -0.00003 -0.00005
H7 -0.00010 -0.00065 -0.00071
H8 0.00005 -0.00027 -0.00016
H9 -0.00005 0.00001 0.00010
H10 0.00020 0.00054 0.00072
H11 0.00087 0.00079 0.00052
H12 0.00019 -0.00070 0.00057
H13 -0.00012 0.00039 0.00021
H14 0.00023 0.00008 -0.00001
H15 -0.00105 0.00011 -0.00062
H16 -0.00159 -0.00018 0.00081
H17 0.00015 -0.00039 -0.00076
H18 -0.00462 0.02198 0.00051
H19 -0.00037 -0.00022 0.00025
H20 -0.00015 0.00011 0.00011
H21 0.00007 -0.00021 -0.00070
H22 -0.00014 -0.00004 -0.00024
H23 0.00006 0.00013 -0.00040
H24 -0.00086 0.00051 0.00047
H25 0.00018 -0.00084 -0.00058
H26 -0.00007 -0.00027 -0.00061
H27 -0.00072 -0.00033 0.00030
H28 0.00011 0.00071 0.00086
H29 0.00015 0.00018 0.00031
H30 0.00125 0.00011 0.00014
H31 -0.00052 -0.00025 0.00155
H32 0.00029 -0.00005 -0.00035
H33 -0.00113 0.00110 -0.00086
H34 -0.00032 -0.00029 0.00039
H35 -0.00069 -0.00025 -0.00018
H36 0.00096 -0.00009 0.00068
Zn1 -0.00002 0.00106 -0.00048
Zn2 -0.00003 -0.00017 0.00011
Zn3 0.00085 -0.00071 0.00070
Zn4 -0.00032 -0.00017 -0.00014
Zn5 0.00240 -0.00563 0.00029
Zn6 0.00213 0.00001 0.00056
Zn7 0.00065 0.00181 -0.00008
Zn8 -0.00069 -0.00045 0.00019
Zn9 0.00071 -0.00268 0.00063
Zn10 -0.00091 -0.00127 0.00045
Zn11 -0.00065 0.00094 -0.00071
Zn12 0.00023 0.00016 -0.00033
Rb1 0.00386 -0.00486 -0.00196
Rb2 0.00043 -0.00030 -0.00037
Rb3 -0.00253 -0.00326 0.00244
Rb4 -0.00046 -0.00111 -0.00093
Cs1 0.00048 0.00002 0.00012
Cs2 0.00022 0.00017 0.00010
Cs3 -0.00031 -0.00010 -0.00033
Cs4 -0.00027 -0.00032 0.00061
Au1 0.00695 -0.00101 -0.00018
Au2 -0.00587 -0.00357 -0.00328
Au3 0.00193 0.00042 0.00056
Au4 -0.00140 -0.00058 -0.00102

H18 moved by -0.00198 -0.00056 0.01486
H1 -0.00010 0.00014 -0.00007
H2 -0.00018 -0.00064 0.00036
H3 0.00011 -0.00011 -0.00006
H4 0.00062 0.00054 -0.00005
H5 -0.00002 0.00004 0.00051
H6 0.00015 0.00000 0.00000
H7 -0.00013 -0.00058 -0.00053
H8 0.00004 -0.00049 0.00032
H9 -0.00004 0.00001 0.00019
H10 0.00028 0.00123 -0.00028
H11 -0.00776 0.00276 0.00153
H12 -0.00009 0.00050 -0.00094
H13 -0.00019 0.00034 0.00094
H14 0.00023 0.00003 0.00012
H15 -0.00104 0.00007 -0.00044
H16 -0.00080 -0.00038 -0.00041
H17 -0.00115 0.00123 -0.00091
H18 0.00032 -0.00028 -0.02154
H19 -0.00037 -0.00020 0.00026
H20 -0.00015 0.00009 0.00008
H21 0.00012 -0.00023 -0.00068
H22 -0.00011 0.00000 -0.00022
H23 0.00010 0.00012 -0.00039
H24 -0.00087 0.00052 0.00044
H25 0.00014 -0.00049 -0.00065
H26 0.00005 -0.00046 -0.00030
H27 -0.00104 -0.00007 0.00041
H28 0.00009 0.00074 0.00126
H29 0.00012 0.00010 0.00067
H30 0.00133 0.00009 0.00037
H31 -0.00063 0.00086 -0.00011
H32 0.00049 0.00011 -0.00002
H33 -0.00009 0.00030 0.00075
H34 -0.00031 -0.00037 0.00080
H35 -0.00075 -0.00027 0.00001
H36 0.00101 -0.00007 0.00088
Zn1 -0.00005 0.00098 -0.00065
Zn2 -0.00002 0.00002 -0.00013
Zn3 0.00090 -0.00070 0.00036
Zn4 -0.00016 -0.00145 0.00211
Zn5 0.00704 -0.00021 0.00961
Zn6 -0.00042 -0.00226 0.00363
Zn7 0.00079 0.00084 -0.00040
Zn8 -0.00078 -0.00076 -0.00012
Zn9 0.00378 -0.00075 0.00131
Zn10 -0.00104 -0.00125 0.00016
Zn11 -0.00068 0.00090 -0.00097
Zn12 0.00037 0.00021 -0.00062
Rb1 -0.00063 0.00198 0.00227
Rb2 0.00057 0.00027 -0.00049
Rb3 -0.00289 -0.00347 0.00392
Rb4 -0.00056 0.00070 0.00205
Cs1 0.00048 0.00003 -0.00015
Cs2 0.00025 0.00008 -0.00083
Cs3 -0.00033 -0.00011 -0.00064
Cs4 -0.00030 -0.00022 -0.00007
Au1 0.00401 0.00045 -0.00110
Au2 -0.00021 -0.00046 -0.00105
Au3 0.00188 0.00049 0.00046
Au4 -0.00139 -0.00049 -0.00098

H18 moved by 0.00198 0.00056 -0.01486
H1 -0.00017 -0.00012 0.00015
H2 -0.00092 -0.00056 0.00034
H3 0.00024 -0.00019 -0.00014
H4 0.00039 0.00106 -0.00066
H5 -0.00004 0.00026 0.00042
H6 0.00001 0.00003 0.00008
H7 -0.00006 -0.00055 -0.00097
H8 0.00007 -0.00022 -0.00060
H9 -0.00006 0.00008 0.00001
H10 0.00022 0.00047 0.00143
H11 0.00843 -0.00233 -0.00103
H12 0.00003 -0.00019 0.00101
H13 -0.00012 0.00045 -0.00011
H14 0.00025 0.00013 -0.00020
H15 -0.00107 0.00008 -0.00080
H16 0.00025 0.00022 0.00060
H17 0.00027 -0.00125 0.00147
H18 0.00252 0.00004 0.02280
H19 -0.00029 -0.00017 0.00020
H20 -0.00014 0.00012 0.00010
H21 0.00004 -0.00019 -0.00070
H22 -0.00017 -0.00008 -0.00023
H23 -0.00002 0.00007 -0.00037
H24 -0.00086 0.00050 0.00048
H25 0.00023 -0.00044 -0.00079
H26 0.00006 -0.00031 -0.00051
H27 -0.00022 0.00011 0.00005
H28 0.00013 0.00071 0.00057
H29 0.00018 0.00022 0.00005
H30 0.00120 0.00014 -0.00002
H31 0.00012 0.00025 0.00143
H32 0.00031 -0.00031 -0.00036
H33 -0.00213 -0.00021 -0.00212
H34 -0.00033 -0.00022 0.00005
H35 -0.00065 -0.00025 -0.00033
H36 0.00091 -0.00011 0.00052
Zn1 -0.00003 0.00096 -0.00028
Zn2 -0.00011 -0.00033 0.00039
Zn3 0.00082 -0.00063 0.00102
Zn4 -0.00021 -0.00115 -0.00063
Zn5 -0.00877 0.00144 -0.01048
Zn6 0.00077 0.00243 -0.00335
Zn7 0.00045 0.00146 -0.00027
Zn8 -0.00006 -0.00023 -0.00013
Zn9 -0.00223 -0.00088 0.00086
Zn10 -0.00082 -0.00136 0.00066
Zn11 -0.00062 0.00099 -0.00048
Zn12 0.00014 0.00015 -0.00013
Rb1 0.00265 -0.00233 -0.00264
Rb2 0.00002 -0.00097 0.00047
Rb3 0.00140 0.00385 -0.00435
Rb4 -0.00020 -0.00056 -0.00265
Cs1 0.00048 0.00002 0.00034
Cs2 0.00016 0.00024 0.00061
Cs3 -0.00030 -0.00007 -0.00016
Cs4 -0.00025 -0.00030 0.00109
Au1 0.00000 0.00089 0.00002
Au2 -0.00249 -0.00063 -0.00119
Au3 0.00195 0.00037 0.00052
Au4 -0.00136 -0.00061 -0.00106

H19 moved by 0.01500 0.00001 0.00002
H1 -0.00014 0.00001 0.00004
H2 -0.00055 -0.00060 0.00035
H3 0.00018 -0.00015 -0.00010
H4 0.00051 0.00080 -0.00035
H5 -0.00002 0.00015 0.00046
H6 0.00008 0.00001 0.00004
H7 -0.00009 -0.00054 -0.00073
H8 0.00005 -0.00036 -0.00011
H9 -0.00006 0.00005 0.00012
H10 0.00025 0.00084 0.00061
H11 0.00032 0.00022 0.00027
H12 0.00003 0.00012 0.00003
H13 -0.00016 0.00041 0.00037
H14 0.00023 0.00008 -0.00002
H15 -0.00105 0.00008 -0.00059
H16 -0.00024 -0.00013 0.00019
H17 -0.00047 -0.00001 0.00025
H18 0.00093 -0.00020 0.00038
H19 -0.13619 -0.18499 0.11176
H20 -0.00004 0.00031 0.00035
H21 0.00014 -0.00019 -0.00076
H22 -0.00006 -0.00002 -0.00019
H23 0.13453 0.18533 -0.11331
H24 -0.00091 0.00052 0.00052
H25 0.00019 -0.00059 -0.00080
H26 -0.00034 -0.00076 -0.00006
H27 -0.00062 0.00015 0.00030
H28 0.00008 0.00076 0.00083
H29 0.00011 0.00015 0.00036
H30 0.00128 0.00010 0.00020
H31 -0.00029 0.00056 0.00068
H32 0.00073 0.00004 -0.00032
H33 -0.00157 0.00001 -0.00066
H34 -0.00032 -0.00031 0.00048
H35 -0.00066 -0.00027 0.00001
H36 0.00099 -0.00007 0.00074
Zn1 -0.00004 0.00094 -0.00050
Zn2 -0.00006 -0.00016 0.00010
Zn3 0.00087 -0.00066 0.00068
Zn4 -0.00024 -0.00124 0.00071
Zn5 -0.00057 0.00052 -0.00030
Zn6 0.00024 0.00009 0.00012
Zn7 0.00063 0.00124 -0.00020
Zn8 -0.00084 0.00005 -0.00013
Zn9 0.00120 -0.00094 0.00069
Zn10 -0.00099 -0.00133 0.00037
Zn11 -0.00070 0.00098 -0.00078
Zn12 0.00054 0.00028 -0.00080
Rb1 0.00104 -0.00023 -0.00009
Rb2 0.00030 -0.00035 -0.00007
Rb3 -0.00059 0.00052 0.00029
Rb4 -0.00039 0.00013 -0.00023
Cs1 0.00047 0.00002 0.00001
Cs2 0.00103 -0.00042 -0.00041
Cs3 -0.00032 -0.00008 -0.00047
Cs4 0.00050 -0.00091 0.00161
Au1 0.00189 0.00075 -0.00040
Au2 -0.00138 -0.00056 -0.00108
Au3 0.00192 0.00043 0.00052
Au4 -0.00137 -0.00055 -0.00102

H19 moved by -0.01500 -0.00001 -0.00002
H1 -0.00013 0.00001 0.00004
H2 -0.00054 -0.00060 0.00036
H3 0.00017 -0.00015 -0.00010
H4 0.00051 0.00080 -0.00035
H5 -0.00003 0.00015 0.00047
H6 0.00008 0.00002 0.00004
H7 -0.00010 -0.00059 -0.00076
H8 0.00006 -0.00035 -0.00017
H9 -0.00004 0.00004 0.00008
H10 0.00025 0.00086 0.00054
H11 0.00032 0.00022 0.00022
H12 -0.00009 0.00019 0.00004
H13 -0.00016 0.00037 0.00046
H14 0.00024 0.00008 -0.00006
H15 -0.00106 0.00008 -0.00064
H16 -0.00031 -0.00004 -0.00001
H17 -0.00040 -0.00002 0.00029
H18 0.00084 -0.00028 0.00045
H19 0.13017 0.19199 -0.11594
H20 -0.00025 -0.00010 -0.00017
H21 0.00002 -0.00023 -0.00063
H22 -0.00022 -0.00005 -0.00025
H23 -0.12917 -0.19249 0.11709
H24 -0.00082 0.00049 0.00040
H25 0.00018 -0.00035 -0.00064
H26 0.00044 -0.00003 -0.00073
H27 -0.00064 -0.00010 0.00015
H28 0.00013 0.00069 0.00100
H29 0.00018 0.00018 0.00037
H30 0.00125 0.00013 0.00015
H31 -0.00023 0.00054 0.00065
H32 0.00008 -0.00022 -0.00008
H33 -0.00063 0.00008 -0.00068
H34 -0.00032 -0.00028 0.00037
H35 -0.00073 -0.00025 -0.00033
H36 0.00094 -0.00011 0.00065
Zn1 -0.00004 0.00100 -0.00043
Zn2 -0.00006 -0.00014 0.00016
Zn3 0.00085 -0.00068 0.00069
Zn4 -0.00013 -0.00136 0.00078
Zn5 -0.00026 0.00070 -0.00025
Zn6 0.00011 0.00010 0.00018
Zn7 0.00061 0.00107 -0.00047
Zn8 -0.00003 -0.00103 -0.00012
Zn9 0.00034 -0.00071 0.00143
Zn10 -0.00087 -0.00128 0.00044
Zn11 -0.00060 0.00092 -0.00067
Zn12 -0.00002 0.00008 0.00004
Rb1 0.00100 -0.00017 -0.00026
Rb2 0.00030 -0.00034 0.00005
Rb3 -0.00079 0.00004 -0.00080
Rb4 -0.00036 0.00012 -0.00018
Cs1 0.00049 0.00002 0.00017
Cs2 -0.00060 0.00075 0.00021
Cs3 -0.00031 -0.00010 -0.00034
Cs4 -0.00096 0.00036 -0.00053
Au1 0.00214 0.00059 -0.00067
Au2 -0.00131 -0.00051 -0.00115
Au3 0.00191 0.00042 0.00046
Au4 -0.00138 -0.00055 -0.00102

H19 moved by -0.00080 0.01498 -0.00002
H1 -0.00014 0.00001 0.00004
H2 -0.00054 -0.00059 0.00035
H3 0.00018 -0.00015 -0.00010
H4 0.00051 0.00079 -0.00034
H5 -0.00002 0.00015 0.00047
H6 0.00008 0.00001 0.00004
H7 -0.00009 -0.00055 -0.00072
H8 0.00005 -0.00036 -0.00011
H9 -0.00005 0.00004 0.00013
H10 0.00024 0.00082 0.00060
H11 0.00032 0.00024 0.00026
H12 0.00002 0.00008 0.00003
H13 -0.00016 0.00039 0.00041
H14 0.00023 0.00009 -0.00002
H15 -0.00105 0.00009 -0.00059
H16 -0.00016 -0.00013 0.00025
H17 -0.00047 0.00000 0.00025
H18 0.00089 -0.00021 0.00041
H19 -0.17373 -0.26867 0.15596
H20 0.00005 0.00043 0.00050
H21 0.00006 -0.00018 -0.00071
H22 -0.00012 0.00007 -0.00012
H23 0.17362 0.26747 -0.15715
H24 -0.00082 0.00049 0.00047
H25 -0.00003 -0.00062 -0.00070
H26 -0.00022 -0.00019 -0.00032
H27 -0.00042 0.00004 0.00036
H28 0.00017 0.00072 0.00075
H29 0.00003 0.00025 0.00072
H30 0.00126 0.00008 0.00018
H31 -0.00015 0.00056 0.00059
H32 0.00002 -0.00071 0.00009
H33 -0.00131 0.00035 -0.00086
H34 -0.00032 -0.00030 0.00043
H35 -0.00068 -0.00031 -0.00005
H36 0.00097 -0.00008 0.00078
Zn1 -0.00004 0.00096 -0.00049
Zn2 -0.00006 -0.00016 0.00010
Zn3 0.00085 -0.00070 0.00065
Zn4 -0.00022 -0.00114 0.00072
Zn5 -0.00052 0.00053 -0.00032
Zn6 0.00023 0.00009 0.00015
Zn7 0.00038 0.00156 -0.00036
Zn8 0.00056 -0.00054 -0.00016
Zn9 0.00101 -0.00106 0.00086
Zn10 -0.00097 -0.00135 0.00043
Zn11 -0.00060 0.00093 -0.00097
Zn12 0.00044 0.00044 -0.00085
Rb1 0.00098 -0.00019 -0.00034
Rb2 0.00030 -0.00035 -0.00009
Rb3 -0.00050 0.00048 0.00036
Rb4 -0.00039 0.00012 -0.00024
Cs1 0.00048 0.00000 0.00005
Cs2 -0.00038 0.00019 0.00056
Cs3 -0.00032 -0.00008 -0.00045
Cs4 -0.00052 0.00014 0.00008
Au1 0.00216 0.00074 -0.00045
Au2 -0.00165 -0.00064 -0.00107
Au3 0.00191 0.00041 0.00054
Au4 -0.00136 -0.00052 -0.00098

H19 moved by 0.00080 -0.01498 0.00002
H1 -0.00014 0.00001 0.00004
H2 -0.00055 -0.00061 0.00036
H3 0.00018 -0.00015 -0.00010
H4 0.00051 0.00081 -0.00036
H5 -0.00003 0.00015 0.00047
H6 0.00008 0.00002 0.00004
H7 -0.00010 -0.00058 -0.00078
H8 0.00005 -0.00035 -0.00017
H9 -0.00005 0.00005 0.00008
H10 0.00026 0.00087 0.00055
H11 0.00033 0.00020 0.00023
H12 -0.00008 0.00022 0.00004
H13 -0.00016 0.00040 0.00043
H14 0.00024 0.00008 -0.00006
H15 -0.00106 0.00007 -0.00065
H16 -0.00038 -0.00004 -0.00007
H17 -0.00040 -0.00002 0.00030
H18 0.00087 -0.00027 0.00042
H19 0.18917 0.27615 -0.16932
H20 -0.00034 -0.00022 -0.00031
H21 0.00010 -0.00024 -0.00068
H22 -0.00016 -0.00014 -0.00032
H23 -0.18961 -0.27517 0.17015
H24 -0.00091 0.00053 0.00046
H25 0.00039 -0.00032 -0.00074
H26 0.00034 -0.00057 -0.00049
H27 -0.00084 0.00000 0.00009
H28 0.00004 0.00073 0.00108
H29 0.00027 0.00008 0.00001
H30 0.00126 0.00015 0.00017
H31 -0.00037 0.00054 0.00074
H32 0.00076 0.00048 -0.00046
H33 -0.00091 -0.00024 -0.00050
H34 -0.00032 -0.00029 0.00042
H35 -0.00071 -0.00021 -0.00027
H36 0.00096 -0.00010 0.00061
Zn1 -0.00004 0.00098 -0.00043
Zn2 -0.00006 -0.00015 0.00015
Zn3 0.00087 -0.00064 0.00071
Zn4 -0.00014 -0.00146 0.00076
Zn5 -0.00032 0.00069 -0.00022
Zn6 0.00012 0.00009 0.00016
Zn7 0.00085 0.00076 -0.00032
Zn8 -0.00137 -0.00048 -0.00009
Zn9 0.00053 -0.00058 0.00128
Zn10 -0.00089 -0.00126 0.00039
Zn11 -0.00070 0.00096 -0.00048
Zn12 0.00008 -0.00008 0.00008
Rb1 0.00105 -0.00021 -0.00002
Rb2 0.00030 -0.00034 0.00006
Rb3 -0.00090 0.00009 -0.00087
Rb4 -0.00036 0.00013 -0.00017
Cs1 0.00048 0.00005 0.00014
Cs2 0.00076 0.00016 -0.00075
Cs3 -0.00031 -0.00010 -0.00035
Cs4 -0.00003 -0.00064 0.00093
Au1 0.00188 0.00060 -0.00062
Au2 -0.00106 -0.00043 -0.00115
Au3 0.00192 0.00044 0.00045
Au4 -0.00139 -0.00058 -0.00106

H19 moved by -0.00198 -0.00056 0.01486
H1 -0.00014 0.00001 0.00005
H2 -0.00054 -0.00060 0.00035
H3 0.00018 -0.00015 -0.00011
H4 0.00051 0.00080 -0.00034
H5 -0.00003 0.00015 0.00046
H6 0.00008 0.00001 0.00005
H7 -0.00010 -0.00062 -0.00068
H8 0.00005 -0.00036 -0.00012
H9 -0.00001 0.00001 0.00013
H10 0.00025 0.00083 0.00064
H11 0.00034 0.00020 0.00026
H12 -0.00006 0.00019 0.00009
H13 -0.00010 0.00031 0.00066
H14 0.00022 0.00008 -0.00003
H15 -0.00104 0.00009 -0.00061
H16 -0.00030 -0.00010 0.00015
H17 -0.00041 -0.00003 0.00034
H18 0.00087 -0.00027 0.00045
H19 0.13968 0.20700 -0.12938
H20 -0.00007 0.00024 0.00010
H21 0.00002 -0.00017 -0.00065
H22 -0.00016 -0.00002 0.00007
H23 -0.14119 -0.20851 0.12508
H24 -0.00085 0.00050 0.00042
H25 0.00035 -0.00036 -0.00068
H26 0.00008 -0.00038 -0.00023
H27 -0.00031 0.00028 0.00035
H28 -0.00007 0.00046 0.00110
H29 0.00009 0.00032 0.00046
H30 0.00120 0.00012 0.00011
H31 -0.00024 0.00058 0.00078
H32 0.00051 0.00014 0.00003
H33 -0.00094 -0.00005 -0.00045
H34 -0.00032 -0.00028 0.00039
H35 -0.00061 -0.00020 -0.00021
H36 0.00091 -0.00009 0.00061
Zn1 -0.00007 0.00110 -0.00046
Zn2 -0.00002 -0.00013 0.00011
Zn3 0.00082 -0.00072 0.00061
Zn4 -0.00016 -0.00131 0.00073
Zn5 -0.00031 0.00061 -0.00029
Zn6 0.00013 0.00014 0.00013
Zn7 0.00031 0.00105 -0.00042
Zn8 -0.00062 -0.00067 -0.00016
Zn9 0.00065 -0.00081 0.00104
Zn10 -0.00078 -0.00111 0.00032
Zn11 -0.00053 0.00081 -0.00074
Zn12 0.00013 0.00010 0.00007
Rb1 0.00105 -0.00030 -0.00021
Rb2 0.00029 -0.00035 -0.00009
Rb3 0.00024 0.00146 0.00120
Rb4 -0.00037 0.00013 -0.00033
Cs1 0.00048 0.00004 0.00022
Cs2 -0.00033 0.00062 0.00019
Cs3 -0.00032 -0.00010 -0.00040
Cs4 0.00032 -0.00063 0.00118
Au1 0.00213 0.00056 -0.00074
Au2 -0.00123 -0.00054 -0.00110
Au3 0.00171 0.00040 0.00048
Au4 -0.00140 -0.00052 -0.00099

H19 moved by 0.00198 0.00056 -0.01486
H1 -0.00014 0.00001 0.00003
H2 -0.00055 -0.00060 0.00036
H3 0.00017 -0.00014 -0.00009
H4 0.00051 0.00079 -0.00036
H5 -0.00003 0.00015 0.00048
H6 0.00008 0.00001 0.00004
H7 -0.00009 -0.00051 -0.00082
H8 0.00006 -0.00035 -0.00016
H9 -0.00009 0.00008 0.00008
H10 0.00026 0.00086 0.00050
H11 0.00031 0.00024 0.00023
H12 0.00000 0.00012 -0.00002
H13 -0.00022 0.00048 0.00017
H14 0.00025 0.00009 -0.00005
H15 -0.00107 0.00007 -0.00063
H16 -0.00025 -0.00007 0.00003
H17 -0.00047 0.00001 0.00020
H18 0.00089 -0.00021 0.00039
H19 -0.13510 -0.19793 0.13501
H20 -0.00022 -0.00003 0.00007
H21 0.00014 -0.00025 -0.00073
H22 -0.00012 -0.00005 -0.00051
H23 0.13606 0.19929 -0.13085
H24 -0.00088 0.00052 0.00050
H25 0.00002 -0.00058 -0.00076
H26 0.00004 -0.00038 -0.00059
H27 -0.00095 -0.00023 0.00010
H28 0.00028 0.00099 0.00073
H29 0.00020 0.00001 0.00027
H30 0.00133 0.00011 0.00024
H31 -0.00028 0.00051 0.00054
H32 0.00029 -0.00034 -0.00043
H33 -0.00127 0.00014 -0.00092
H34 -0.00032 -0.00031 0.00045
H35 -0.00079 -0.00031 -0.00011
H36 0.00102 -0.00009 0.00079
Zn1 0.00000 0.00084 -0.00046
Zn2 -0.00010 -0.00017 0.00015
Zn3 0.00089 -0.00062 0.00076
Zn4 -0.00020 -0.00129 0.00076
Zn5 -0.00052 0.00060 -0.00024
Zn6 0.00022 0.00004 0.00018
Zn7 0.00093 0.00126 -0.00025
Zn8 -0.00022 -0.00034 -0.00009
Zn9 0.00089 -0.00083 0.00110
Zn10 -0.00108 -0.00149 0.00050
Zn11 -0.00077 0.00108 -0.00071
Zn12 0.00039 0.00025 -0.00083
Rb1 0.00099 -0.00010 -0.00014
Rb2 0.00031 -0.00035 0.00007
Rb3 -0.00169 -0.00096 -0.00184
Rb4 -0.00038 0.00012 -0.00008
Cs1 0.00048 0.00001 -0.00003
Cs2 0.00075 -0.00031 -0.00043
Cs3 -0.00031 -0.00009 -0.00040
Cs4 -0.00085 0.00011 -0.00018
Au1 0.00189 0.00078 -0.00032
Au2 -0.00146 -0.00053 -0.00112
Au3 0.00212 0.00045 0.00050
Au4 -0.00135 -0.00059 -0.00105

H20 moved by 0.01500 0.00001 0.00002
H1 -0.00014 0.00001 0.00004
H2 -0.00055 -0.00060 0.00035
H3 0.00018 -0.00014 -0.00010
H4 0.00051 0.00080 -0.00035
H5 -0.00002 0.00015 0.00047
H6 0.00008 0.00001 0.00004
H7 -0.00010 -0.00054 -0.00075
H8 0.00005 -0.00037 -0.00013
H9 -0.00011 0.00008 0.00013
H10 0.00025 0.00083 0.00059
H11 0.00033 0.00022 0.00024
H12 -0.00002 0.00015 0.00003
H13 -0.00021 0.00046 0.00027
H14 0.00027 0.00008 0.00000
H15 -0.00107 0.00005 -0.00057
H16 -0.00027 -0.00011 0.00017
H17 -0.00044 -0.00001 0.00027
H18 0.00089 -0.00024 0.00041
H19 -0.00023 0.00001 0.00033
H20 -0.12680 -0.15219 0.14122
H21 0.00023 -0.00003 -0.00086
H22 0.12266 0.15253 -0.14138
H23 0.00003 0.00004 -0.00038
H24 -0.00115 0.00040 0.00065
H25 0.00019 -0.00067 -0.00058
H26 0.00025 -0.00043 -0.00028
H27 -0.00066 0.00001 0.00024
H28 0.00016 0.00085 0.00096
H29 0.00093 0.00066 -0.00019
H30 0.00130 0.00006 0.00014
H31 -0.00026 0.00055 0.00062
H32 0.00047 0.00000 -0.00067
H33 -0.00114 0.00004 -0.00068
H34 -0.00032 -0.00028 0.00044
H35 -0.00072 -0.00031 -0.00008
H36 0.00148 -0.00016 0.00087
Zn1 0.00001 0.00088 -0.00047
Zn2 -0.00012 -0.00017 0.00011
Zn3 0.00098 -0.00057 0.00072
Zn4 -0.00020 -0.00126 0.00076
Zn5 -0.00044 0.00059 -0.00029
Zn6 0.00019 0.00010 0.00015
Zn7 0.00073 0.00124 -0.00041
Zn8 -0.00098 -0.00045 0.00012
Zn9 0.00088 -0.00089 0.00098
Zn10 -0.00099 -0.00141 0.00031
Zn11 -0.00120 0.00107 -0.00032
Zn12 0.00079 0.00033 -0.00056
Rb1 0.00103 -0.00021 -0.00012
Rb2 0.00031 -0.00035 -0.00005
Rb3 -0.00069 0.00028 -0.00020
Rb4 -0.00038 0.00013 -0.00020
Cs1 0.00060 0.00002 0.00017
Cs2 0.00220 0.00017 -0.00007
Cs3 -0.00031 -0.00008 -0.00044
Cs4 0.00005 -0.00141 0.00052
Au1 0.00201 0.00069 -0.00048
Au2 -0.00129 -0.00056 -0.00113
Au3 0.00211 0.00052 0.00045
Au4 -0.00138 -0.00057 -0.00103

H20 moved by -0.01500 -0.00001 -0.00002
H1 -0.00014 0.00001 0.00004
H2 -0.00054 -0.00060 0.00036
H3 0.00018 -0.00015 -0.00010
H4 0.00051 0.00080 -0.00035
H5 -0.00003 0.00015 0.00047
H6 0.00008 0.00002 0.00004
H7 -0.00009 -0.00059 -0.00075
H8 0.00006 -0.00034 -0.00015
H9 0.00001 0.00000 0.00008
H10 0.00025 0.00087 0.00056
H11 0.00032 0.00022 0.00025
H12 -0.00005 0.00016 0.00004
H13 -0.00010 0.00033 0.00056
H14 0.00020 0.00009 -0.00009
H15 -0.00104 0.00011 -0.00066
H16 -0.00028 -0.00006 0.00001
H17 -0.00044 -0.00001 0.00027
H18 0.00087 -0.00024 0.00042
H19 -0.00043 -0.00039 0.00013
H20 0.12075 0.15765 -0.14588
H21 -0.00008 -0.00038 -0.00053
H22 -0.11713 -0.15784 0.14580
H23 0.00004 0.00015 -0.00039
H24 -0.00058 0.00060 0.00028
H25 0.00018 -0.00026 -0.00086
H26 -0.00013 -0.00035 -0.00053
H27 -0.00060 0.00003 0.00022
H28 0.00005 0.00061 0.00086
H29 -0.00064 -0.00033 0.00092
H30 0.00123 0.00017 0.00021
H31 -0.00026 0.00055 0.00071
H32 0.00033 -0.00021 0.00028
H33 -0.00107 0.00006 -0.00068
H34 -0.00032 -0.00031 0.00040
H35 -0.00066 -0.00021 -0.00024
H36 0.00045 -0.00002 0.00052
Zn1 -0.00009 0.00106 -0.00045
Zn2 -0.00001 -0.00014 0.00014
Zn3 0.00073 -0.00076 0.00065
Zn4 -0.00016 -0.00134 0.00073
Zn5 -0.00039 0.00063 -0.00024
Zn6 0.00016 0.00008 0.00015
Zn7 0.00050 0.00106 -0.00026
Zn8 0.00013 -0.00055 -0.00033
Zn9 0.00066 -0.00076 0.00115
Zn10 -0.00087 -0.00120 0.00051
Zn11 -0.00010 0.00083 -0.00113
Zn12 -0.00027 0.00005 -0.00019
Rb1 0.00101 -0.00019 -0.00024
Rb2 0.00029 -0.00034 0.00002
Rb3 -0.00071 0.00027 -0.00032
Rb4 -0.00037 0.00012 -0.00021
Cs1 0.00036 0.00002 0.00001
Cs2 -0.00186 0.00017 -0.00019
Cs3 -0.00033 -0.00010 -0.00036
Cs4 -0.00058 0.00083 0.00049
Au1 0.00202 0.00065 -0.00059
Au2 -0.00139 -0.00051 -0.00109
Au3 0.00172 0.00033 0.00053
Au4 -0.00137 -0.00053 -0.00100

H20 moved by -0.00080 0.01498 -0.00002
H1 -0.00013 0.00002 0.00003
H2 -0.00055 -0.00060 0.00035
H3 0.00018 -0.00014 -0.00010
H4 0.00051 0.00080 -0.00035
H5 -0.00003 0.00014 0.00047
H6 0.00008 0.00001 0.00004
H7 -0.00008 -0.00052 -0.00076
H8 0.00006 -0.00038 -0.00013
H9 -0.00011 0.00012 0.00013
H10 0.00025 0.00083 0.00057
H11 0.00032 0.00022 0.00023
H12 -0.00003 0.00015 0.00002
H13 -0.00026 0.00047 0.00019
H14 0.00030 0.00007 0.00003
H15 -0.00109 0.00004 -0.00059
H16 -0.00026 -0.00008 0.00013
H17 -0.00043 -0.00002 0.00026
H18 0.00088 -0.00025 0.00040
H19 -0.00013 0.00014 0.00039
H20 -0.14336 -0.21002 0.18105
H21 -0.00009 0.00027 -0.00077
H22 0.14376 0.20500 -0.18006
H23 -0.00001 0.00004 -0.00035
H24 -0.00118 0.00189 0.00018
H25 -0.00007 -0.00057 -0.00041
H26 0.00032 -0.00033 -0.00115
H27 -0.00065 0.00004 0.00025
H28 0.00030 0.00083 0.00083
H29 0.00041 0.00006 0.00023
H30 0.00121 0.00016 0.00006
H31 -0.00025 0.00053 0.00069
H32 0.00035 0.00013 -0.00023
H33 -0.00110 0.00005 -0.00079
H34 -0.00037 -0.00029 0.00047
H35 -0.00032 0.00051 -0.00067
H36 0.00105 -0.00021 0.00079
Zn1 0.00001 0.00080 -0.00046
Zn2 -0.00014 -0.00017 0.00013
Zn3 0.00094 -0.00057 0.00076
Zn4 -0.00018 -0.00128 0.00075
Zn5 -0.00039 0.00064 -0.00026
Zn6 0.00018 0.00010 0.00016
Zn7 0.00072 0.00130 -0.00055
Zn8 -0.00042 -0.00095 0.00020
Zn9 0.00066 -0.00078 0.00148
Zn10 -0.00082 -0.00168 0.00046
Zn11 -0.00085 0.00118 -0.00058
Zn12 -0.00012 0.00095 -0.00073
Rb1 0.00102 -0.00021 -0.00015
Rb2 0.00031 -0.00035 -0.00002
Rb3 -0.00070 0.00030 -0.00023
Rb4 -0.00037 0.00013 -0.00017
Cs1 0.00047 0.00014 0.00050
Cs2 -0.00035 -0.00003 -0.00007
Cs3 -0.00029 -0.00009 -0.00033
Cs4 -0.00060 0.00141 0.00004
Au1 0.00198 0.00063 -0.00060
Au2 -0.00138 -0.00048 -0.00114
Au3 0.00227 0.00051 0.00049
Au4 -0.00142 -0.00060 -0.00111

H20 moved by 0.00080 -0.01498 0.00002
H1 -0.00014 0.00000 0.00005
H2 -0.00054 -0.00060 0.00035
H3 0.00018 -0.00015 -0.00010
H4 0.00051 0.00080 -0.00035
H5 -0.00002 0.00016 0.00046
H6 0.00008 0.00002 0.00005
H7 -0.00011 -0.00061 -0.00074
H8 0.00005 -0.00033 -0.00015
H9 0.00001 -0.00004 0.00007
H10 0.00026 0.00086 0.00058
H11 0.00033 0.00022 0.00026
H12 -0.00003 0.00016 0.00004
H13 -0.00005 0.00032 0.00064
H14 0.00018 0.00010 -0.00011
H15 -0.00103 0.00012 -0.00065
H16 -0.00029 -0.00009 0.00005
H17 -0.00044 -0.00001 0.00028
H18 0.00089 -0.00023 0.00043
H19 -0.00053 -0.00051 0.00006
H20 0.15353 0.21088 -0.19306
H21 0.00023 -0.00065 -0.00060
H22 -0.15450 -0.20574 0.19180
H23 0.00009 0.00015 -0.00041
H24 -0.00055 -0.00083 0.00072
H25 0.00043 -0.00036 -0.00103
H26 -0.00020 -0.00046 0.00033
H27 -0.00061 0.00001 0.00021
H28 -0.00009 0.00063 0.00100
H29 -0.00012 0.00027 0.00049
H30 0.00131 0.00008 0.00028
H31 -0.00027 0.00057 0.00064
H32 0.00044 -0.00033 -0.00016
H33 -0.00111 0.00005 -0.00057
H34 -0.00027 -0.00029 0.00037
H35 -0.00107 -0.00103 0.00036
H36 0.00088 0.00002 0.00061
Zn1 -0.00009 0.00114 -0.00047
Zn2 0.00001 -0.00013 0.00012
Zn3 0.00078 -0.00076 0.00061
Zn4 -0.00018 -0.00133 0.00074
Zn5 -0.00045 0.00058 -0.00028
Zn6 0.00017 0.00008 0.00015
Zn7 0.00051 0.00101 -0.00012
Zn8 -0.00043 -0.00005 -0.00042
Zn9 0.00088 -0.00086 0.00067
Zn10 -0.00104 -0.00094 0.00037
Zn11 -0.00045 0.00072 -0.00087
Zn12 0.00065 -0.00058 -0.00002
Rb1 0.00102 -0.00019 -0.00020
Rb2 0.00029 -0.00035 0.00000
Rb3 -0.00070 0.00025 -0.00029
Rb4 -0.00037 0.00012 -0.00025
Cs1 0.00050 -0.00010 -0.00030
Cs2 0.00075 0.00034 -0.00016
Cs3 -0.00034 -0.00009 -0.00047
Cs4 0.00010 -0.00198 0.00097
Au1 0.00205 0.00071 -0.00048
Au2 -0.00131 -0.00058 -0.00108
Au3 0.00157 0.00034 0.00049
Au4 -0.00133 -0.00050 -0.00093

H20 moved by -0.00198 -0.00056 0.01486
H1 -0.00014 0.00000 0.00004
H2 -0.00055 -0.00060 0.00036
H3 0.00017 -0.00015 -0.00010
H4 0.00051 0.00080 -0.00036
H5 -0.00003 0.00015 0.00047
H6 0.00008 0.00002 0.00004
H7 -0.00009 -0.00058 -0.00083
H8 0.00006 -0.00033 -0.00021
H9 -0.00006 0.00002 0.00007
H10 0.00025 0.00088 0.00051
H11 0.00033 0.00022 0.00023
H12 -0.00007 0.00020 0.00002
H13 -0.00010 0.00035 0.00042
H14 0.00026 0.00008 -0.00008
H15 -0.00106 0.00009 -0.00066
H16 -0.00038 -0.00001 -0.00010
H17 -0.00042 -0.00001 0.00026
H18 0.00087 -0.00026 0.00040
H19 -0.00010 0.00018 0.00028
H20 0.16986 0.23004 -0.20907
H21 0.00004 -0.00045 -0.00038
H22 -0.16963 -0.22840 0.20739
H23 0.00003 0.00015 0.00000
H24 -0.00063 0.00016 0.00012
H25 0.00043 -0.00014 -0.00060
H26 0.00008 -0.00046 -0.00031
H27 -0.00054 0.00007 0.00034
H28 -0.00005 0.00060 0.00081
H29 -0.00011 -0.00005 0.00027
H30 0.00104 -0.00010 -0.00001
H31 -0.00027 0.00055 0.00075
H32 0.00033 -0.00011 -0.00022
H33 -0.00099 0.00001 -0.00059
H34 -0.00034 -0.00029 0.00026
H35 -0.00102 -0.00079 -0.00021
H36 0.00091 -0.00007 0.00060
Zn1 -0.00001 0.00103 -0.00039
Zn2 -0.00009 -0.00016 0.00020
Zn3 0.00083 -0.00073 0.00069
Zn4 -0.00016 -0.00143 0.00074
Zn5 -0.00036 0.00069 -0.00018
Zn6 0.00014 0.00007 0.00018
Zn7 0.00047 0.00095 -0.00034
Zn8 -0.00061 -0.00077 -0.00012
Zn9 0.00061 -0.00062 0.00120
Zn10 -0.00075 -0.00117 0.00055
Zn11 -0.00049 0.00083 -0.00076
Zn12 0.00019 -0.00037 0.00007
Rb1 0.00104 -0.00020 -0.00017
Rb2 0.00030 -0.00034 0.00010
Rb3 -0.00071 0.00026 -0.00043
Rb4 -0.00036 0.00012 -0.00012
Cs1 0.00028 -0.00005 0.00140
Cs2 0.00042 0.00032 -0.00052
Cs3 -0.00035 -0.00009 -0.00034
Cs4 -0.00029 -0.00010 0.00063
Au1 0.00202 0.00062 -0.00063
Au2 -0.00108 -0.00048 -0.00112
Au3 0.00165 0.00040 0.00045
Au4 -0.00138 -0.00056 -0.00098

H20 moved by 0.00198 0.00056 -0.01486
H1 -0.00013 0.00002 0.00004
H2 -0.00054 -0.00060 0.00034
H3 0.00018 -0.00015 -0.00010
H4 0.00051 0.00080 -0.00034
H5 -0.00003 0.00015 0.00046
H6 0.00008 0.00001 0.00004
H7 -0.00010 -0.00054 -0.00067
H8 0.00005 -0.00038 -0.00006
H9 -0.00004 0.00007 0.00014
H10 0.00025 0.00081 0.00064
H11 0.00032 0.00022 0.00027
H12 0.00001 0.00010 0.00005
H13 -0.00021 0.00044 0.00041
H14 0.00022 0.00008 0.00000
H15 -0.00105 0.00006 -0.00057
H16 -0.00016 -0.00016 0.00029
H17 -0.00045 -0.00001 0.00029
H18 0.00090 -0.00022 0.00043
H19 -0.00057 -0.00057 0.00018
H20 -0.15919 -0.21320 0.20687
H21 0.00012 0.00004 -0.00101
H22 0.15841 0.21168 -0.20555
H23 0.00004 0.00004 -0.00077
H24 -0.00110 0.00085 0.00082
H25 -0.00006 -0.00079 -0.00086
H26 0.00002 -0.00031 -0.00050
H27 -0.00072 -0.00003 0.00011
H28 0.00027 0.00086 0.00102
H29 0.00039 0.00038 0.00046
H30 0.00149 0.00033 0.00036
H31 -0.00024 0.00055 0.00058
H32 0.00047 -0.00009 -0.00017
H33 -0.00122 0.00009 -0.00077
H34 -0.00030 -0.00030 0.00059
H35 -0.00037 0.00027 -0.00010
H36 0.00102 -0.00011 0.00081
Zn1 -0.00007 0.00091 -0.00054
Zn2 -0.00003 -0.00015 0.00005
Zn3 0.00088 -0.00061 0.00067
Zn4 -0.00021 -0.00116 0.00075
Zn5 -0.00047 0.00052 -0.00036
Zn6 0.00021 0.00011 0.00013
Zn7 0.00076 0.00137 -0.00032
Zn8 -0.00023 -0.00022 -0.00008
Zn9 0.00094 -0.00104 0.00092
Zn10 -0.00112 -0.00144 0.00027
Zn11 -0.00082 0.00106 -0.00069
Zn12 0.00034 0.00075 -0.00083
Rb1 0.00100 -0.00020 -0.00019
Rb2 0.00030 -0.00035 -0.00013
Rb3 -0.00069 0.00029 -0.00009
Rb4 -0.00038 0.00013 -0.00030
Cs1 0.00068 0.00010 -0.00117
Cs2 0.00000 -0.00001 0.00033
Cs3 -0.00029 -0.00009 -0.00047
Cs4 -0.00026 -0.00041 0.00040
Au1 0.00201 0.00072 -0.00044
Au2 -0.00163 -0.00059 -0.00110
Au3 0.00218 0.00045 0.00053
Au4 -0.00137 -0.00054 -0.00106

H21 moved by 0.01500 0.00001 0.00002
H1 -0.00013 0.00001 0.00004
H2 -0.00054 -0.00060 0.00035
H3 0.00018 -0.00015 -0.00010
H4 0.00051 0.00080 -0.00034
H5 -0.00003 0.00015 0.00046
H6 0.00008 0.00001 0.00005
H7 -0.00010 -0.00058 -0.00070
H8 0.00004 -0.00036 -0.00008
H9 -0.00001 0.00003 0.00010
H10 0.00026 0.00088 0.00060
H11 0.00032 0.00022 0.00027
H12 -0.00005 0.00016 0.00006
H13 -0.00015 0.00035 0.00060
H14 0.00021 0.00008 -0.00006
H15 -0.00101 0.00009 -0.00064
H16 -0.00031 -0.00005 -0.00003
H17 -0.00044 -0.00001 0.00030
H18 0.00087 -0.00023 0.00045
H19 -0.00028 -0.00021 0.00018
H20 0.00001 -0.00004 0.00006
H21 -0.18599 0.13956 0.20258
H22 -0.00024 0.00024 -0.00023
H23 -0.00003 0.00016 -0.00034
H24 0.18059 -0.14087 -0.20198
H25 0.00097 -0.00080 -0.00193
H26 0.00006 -0.00042 -0.00025
H27 -0.00053 -0.00001 0.00017
H28 0.00026 0.00092 0.00110
H29 0.00020 0.00036 0.00034
H30 0.00117 0.00019 0.00054
H31 -0.00024 0.00057 0.00068
H32 0.00034 0.00014 0.00026
H33 -0.00107 0.00006 -0.00059
H34 -0.00040 -0.00040 0.00060
H35 -0.00023 -0.00053 -0.00042
H36 0.00089 -0.00008 0.00062
Zn1 -0.00010 0.00103 -0.00050
Zn2 0.00002 -0.00016 0.00009
Zn3 0.00080 -0.00064 0.00066
Zn4 -0.00017 -0.00137 0.00071
Zn5 -0.00041 0.00058 -0.00028
Zn6 0.00016 0.00010 0.00012
Zn7 0.00032 0.00088 0.00004
Zn8 0.00044 -0.00031 -0.00048
Zn9 0.00067 -0.00079 0.00089
Zn10 -0.00021 -0.00085 -0.00034
Zn11 -0.00046 0.00092 -0.00064
Zn12 -0.00033 -0.00092 -0.00117
Rb1 0.00101 -0.00019 -0.00031
Rb2 0.00028 -0.00034 -0.00004
Rb3 -0.00073 0.00028 -0.00040
Rb4 -0.00037 0.00012 -0.00027
Cs1 0.00061 -0.00022 0.00068
Cs2 0.00103 0.00172 0.00074
Cs3 -0.00028 -0.00007 -0.00029
Cs4 0.00130 0.00052 0.00017
Au1 0.00207 0.00069 -0.00052
Au2 -0.00130 -0.00059 -0.00114
Au3 0.00192 0.00054 0.00060
Au4 -0.00147 -0.00056 -0.00103

H21 moved by -0.01500 -0.00001 -0.00002
H1 -0.00014 0.00001 0.00004
H2 -0.00055 -0.00060 0.00036
H3 0.00018 -0.00015 -0.00010
H4 0.00051 0.00080 -0.00036
H5 -0.00002 0.00015 0.00047
H6 0.00008 0.00001 0.00004
H7 -0.00009 -0.00054 -0.00080
H8 0.00007 -0.00035 -0.00020
H9 -0.00009 0.00005 0.00010
H10 0.00025 0.00081 0.00055
H11 0.00032 0.00023 0.00022
H12 -0.00001 0.00015 0.00000
H13 -0.00016 0.00044 0.00023
H14 0.00027 0.00009 -0.00003
H15 -0.00110 0.00007 -0.00060
H16 -0.00023 -0.00012 0.00021
H17 -0.00043 -0.00001 0.00024
H18 0.00089 -0.00025 0.00038
H19 -0.00039 -0.00017 0.00028
H20 -0.00030 0.00026 0.00012
H21 0.18727 -0.13145 -0.19189
H22 -0.00004 -0.00032 -0.00022
H23 0.00010 0.00003 -0.00042
H24 -0.18343 0.13342 0.19089
H25 -0.00060 -0.00012 0.00048
H26 0.00005 -0.00035 -0.00056
H27 -0.00073 0.00006 0.00029
H28 -0.00002 0.00049 0.00069
H29 0.00009 -0.00004 0.00038
H30 0.00136 0.00004 -0.00020
H31 -0.00027 0.00054 0.00065
H32 0.00045 -0.00035 -0.00065
H33 -0.00114 0.00003 -0.00077
H34 -0.00024 -0.00019 0.00024
H35 -0.00117 0.00002 0.00012
H36 0.00104 -0.00010 0.00078
Zn1 0.00003 0.00090 -0.00042
Zn2 -0.00015 -0.00015 0.00016
Zn3 0.00092 -0.00069 0.00071
Zn4 -0.00019 -0.00123 0.00078
Zn5 -0.00042 0.00063 -0.00025
Zn6 0.00018 0.00009 0.00019
Zn7 0.00091 0.00143 -0.00070
Zn8 -0.00129 -0.00067 0.00025
Zn9 0.00087 -0.00085 0.00125
Zn10 -0.00167 -0.00178 0.00120
Zn11 -0.00085 0.00098 -0.00082
Zn12 0.00089 0.00131 0.00045
Rb1 0.00103 -0.00021 -0.00004
Rb2 0.00032 -0.00035 0.00002
Rb3 -0.00067 0.00027 -0.00012
Rb4 -0.00037 0.00013 -0.00014
Cs1 0.00034 0.00026 -0.00050
Cs2 -0.00067 -0.00149 -0.00100
Cs3 -0.00036 -0.00011 -0.00051
Cs4 -0.00184 -0.00100 0.00082
Au1 0.00196 0.00065 -0.00056
Au2 -0.00139 -0.00048 -0.00108
Au3 0.00191 0.00030 0.00037
Au4 -0.00128 -0.00054 -0.00101

H21 moved by -0.00080 0.01498 -0.00002
H1 -0.00013 0.00001 0.00003
H2 -0.00055 -0.00060 0.00035
H3 0.00017 -0.00014 -0.00010
H4 0.00051 0.00080 -0.00035
H5 -0.00003 0.00014 0.00047
H6 0.00008 0.00001 0.00004
H7 -0.00009 -0.00052 -0.00076
H8 0.00006 -0.00038 -0.00015
H9 -0.00008 0.00009 0.00009
H10 0.00025 0.00083 0.00053
H11 0.00033 0.00023 0.00020
H12 -0.00003 0.00014 0.00001
H13 -0.00023 0.00045 0.00027
H14 0.00025 0.00008 -0.00003
H15 -0.00107 0.00005 -0.00063
H16 -0.00023 -0.00009 0.00013
H17 -0.00043 -0.00001 0.00024
H18 0.00088 -0.00024 0.00039
H19 -0.00032 -0.00016 0.00028
H20 0.00002 0.00058 -0.00011
H21 0.14282 -0.12621 -0.16060
H22 -0.00041 0.00000 0.00000
H23 0.00006 0.00003 -0.00040
H24 -0.14496 0.12339 0.15915
H25 0.00006 -0.00073 -0.00061
H26 0.00004 -0.00038 -0.00046
H27 -0.00064 0.00003 0.00018
H28 0.00013 0.00126 0.00106
H29 0.00045 0.00004 0.00037
H30 0.00154 0.00026 0.00025
H31 -0.00026 0.00056 0.00057
H32 0.00041 -0.00019 -0.00013
H33 -0.00112 0.00006 -0.00071
H34 -0.00047 -0.00026 0.00062
H35 -0.00055 -0.00048 -0.00052
H36 0.00101 -0.00018 0.00072
Zn1 -0.00004 0.00081 -0.00046
Zn2 -0.00006 -0.00013 0.00011
Zn3 0.00086 -0.00059 0.00077
Zn4 -0.00017 -0.00125 0.00080
Zn5 -0.00041 0.00061 -0.00025
Zn6 0.00016 0.00009 0.00019
Zn7 0.00068 0.00124 -0.00027
Zn8 -0.00049 -0.00022 0.00032
Zn9 0.00078 -0.00091 0.00112
Zn10 -0.00138 -0.00179 0.00083
Zn11 -0.00069 0.00118 -0.00063
Zn12 -0.00079 0.00059 0.00004
Rb1 0.00102 -0.00018 -0.00013
Rb2 0.00030 -0.00035 0.00004
Rb3 -0.00068 0.00024 -0.00017
Rb4 -0.00037 0.00013 -0.00013
Cs1 0.00035 0.00034 -0.00026
Cs2 0.00118 0.00140 0.00064
Cs3 -0.00030 -0.00013 -0.00031
Cs4 0.00113 0.00053 -0.00024
Au1 0.00201 0.00066 -0.00051
Au2 -0.00149 -0.00057 -0.00113
Au3 0.00222 0.00042 0.00043
Au4 -0.00134 -0.00057 -0.00119

H21 moved by 0.00080 -0.01498 0.00002
H1 -0.00014 0.00001 0.00005
H2 -0.00054 -0.00060 0.00035
H3 0.00018 -0.00015 -0.00010
H4 0.00051 0.00080 -0.00035
H5 -0.00002 0.00016 0.00046
H6 0.00008 0.00002 0.00005
H7 -0.00010 -0.00061 -0.00074
H8 0.00005 -0.00033 -0.00013
H9 -0.00003 0.00000 0.00012
H10 0.00025 0.00087 0.00061
H11 0.00032 0.00021 0.00029
H12 -0.00004 0.00017 0.00006
H13 -0.00009 0.00034 0.00056
H14 0.00022 0.00009 -0.00005
H15 -0.00104 0.00011 -0.00060
H16 -0.00032 -0.00007 0.00005
H17 -0.00044 -0.00001 0.00030
H18 0.00088 -0.00024 0.00044
H19 -0.00035 -0.00022 0.00018
H20 -0.00031 -0.00038 0.00029
H21 -0.14776 0.12013 0.16542
H22 0.00014 -0.00008 -0.00044
H23 0.00001 0.00016 -0.00036
H24 0.14828 -0.11674 -0.16438
H25 0.00031 -0.00020 -0.00083
H26 0.00007 -0.00039 -0.00035
H27 -0.00063 0.00002 0.00028
H28 0.00008 0.00021 0.00077
H29 -0.00015 0.00028 0.00036
H30 0.00099 -0.00003 0.00009
H31 -0.00026 0.00054 0.00075
H32 0.00038 -0.00002 -0.00026
H33 -0.00108 0.00003 -0.00064
H34 -0.00017 -0.00033 0.00022
H35 -0.00084 -0.00004 0.00019
H36 0.00092 0.00000 0.00068
Zn1 -0.00004 0.00113 -0.00046
Zn2 -0.00006 -0.00018 0.00014
Zn3 0.00085 -0.00075 0.00060
Zn4 -0.00019 -0.00135 0.00069
Zn5 -0.00042 0.00061 -0.00028
Zn6 0.00018 0.00010 0.00011
Zn7 0.00055 0.00107 -0.00040
Zn8 -0.00036 -0.00076 -0.00055
Zn9 0.00076 -0.00073 0.00102
Zn10 -0.00049 -0.00082 0.00000
Zn11 -0.00061 0.00072 -0.00081
Zn12 0.00129 -0.00025 -0.00080
Rb1 0.00102 -0.00022 -0.00022
Rb2 0.00030 -0.00035 -0.00006
Rb3 -0.00072 0.00032 -0.00035
Rb4 -0.00038 0.00012 -0.00028
Cs1 0.00062 -0.00029 0.00044
Cs2 -0.00080 -0.00109 -0.00088
Cs3 -0.00033 -0.00005 -0.00049
Cs4 -0.00160 -0.00100 0.00124
Au1 0.00202 0.00068 -0.00056
Au2 -0.00120 -0.00050 -0.00110
Au3 0.00162 0.00043 0.00055
Au4 -0.00141 -0.00053 -0.00085

H21 moved by -0.00198 -0.00056 0.01486
H1 -0.00014 0.00001 0.00004
H2 -0.00054 -0.00060 0.00035
H3 0.00018 -0.00015 -0.00010
H4 0.00051 0.00080 -0.00034
H5 -0.00003 0.00015 0.00046
H6 0.00008 0.00001 0.00004
H7 -0.00010 -0.00057 -0.00072
H8 0.00005 -0.00034 -0.00013
H9 -0.00004 0.00004 0.00014
H10 0.00025 0.00082 0.00060
H11 0.00032 0.00023 0.00026
H12 0.00000 0.00012 0.00004
H13 -0.00019 0.00037 0.00048
H14 0.00025 0.00008 0.00000
H15 -0.00107 0.00007 -0.00059
H16 -0.00017 -0.00016 0.00027
H17 -0.00044 -0.00001 0.00028
H18 0.00089 -0.00023 0.00042
H19 -0.00040 -0.00020 0.00027
H20 -0.00034 0.00002 0.00039
H21 0.20760 -0.15827 -0.23882
H22 0.00012 -0.00042 -0.00046
H23 0.00011 -0.00001 -0.00037
H24 -0.20658 0.15756 0.23517
H25 -0.00086 -0.00016 0.00012
H26 -0.00004 -0.00027 -0.00053
H27 -0.00078 0.00001 0.00019
H28 -0.00027 0.00092 0.00152
H29 0.00032 0.00004 0.00045
H30 0.00220 0.00037 0.00080
H31 -0.00026 0.00053 0.00061
H32 0.00035 0.00010 -0.00015
H33 -0.00118 0.00011 -0.00077
H34 -0.00015 -0.00030 0.00040
H35 -0.00057 -0.00046 0.00005
H36 0.00104 -0.00016 0.00076
Zn1 -0.00002 0.00102 -0.00049
Zn2 -0.00010 -0.00015 0.00010
Zn3 0.00086 -0.00070 0.00066
Zn4 -0.00020 -0.00117 0.00074
Zn5 -0.00042 0.00058 -0.00032
Zn6 0.00019 0.00008 0.00014
Zn7 0.00090 0.00150 -0.00073
Zn8 -0.00078 -0.00036 0.00051
Zn9 0.00080 -0.00093 0.00119
Zn10 -0.00169 -0.00125 0.00041
Zn11 -0.00074 0.00098 -0.00073
Zn12 -0.00037 0.00057 -0.00015
Rb1 0.00101 -0.00019 -0.00017
Rb2 0.00030 -0.00034 -0.00009
Rb3 -0.00069 0.00028 -0.00015
Rb4 -0.00038 0.00012 -0.00026
Cs1 0.00057 0.00004 -0.00046
Cs2 0.00059 0.00048 0.00046
Cs3 -0.00030 -0.00010 -0.00040
Cs4 -0.00095 -0.00067 0.00076
Au1 0.00197 0.00067 -0.00051
Au2 -0.00159 -0.00042 -0.00108
Au3 0.00211 0.00043 0.00050
Au4 -0.00120 -0.00052 -0.00106

H21 moved by 0.00198 0.00056 -0.01486
H1 -0.00014 0.00000 0.00004
H2 -0.00055 -0.00060 0.00036
H3 0.00018 -0.00015 -0.00010
H4 0.00051 0.00080 -0.00035
H5 -0.00003 0.00015 0.00047
H6 0.00008 0.00002 0.00004
H7 -0.00009 -0.00056 -0.00077
H8 0.00006 -0.00037 -0.00015
H9 -0.00006 0.00005 0.00006
H10 0.00026 0.00088 0.00055
H11 0.00033 0.00022 0.00023
H12 -0.00006 0.00019 0.00002
H13 -0.00012 0.00041 0.00035
H14 0.00023 0.00009 -0.00008
H15 -0.00105 0.00009 -0.00065
H16 -0.00037 -0.00001 -0.00008
H17 -0.00043 -0.00001 0.00026
H18 0.00087 -0.00025 0.00041
H19 -0.00026 -0.00017 0.00019
H20 0.00005 0.00019 -0.00021
H21 -0.22360 0.17241 0.24285
H22 -0.00039 0.00034 0.00001
H23 -0.00004 0.00020 -0.00039
H24 0.22102 -0.17108 -0.23973
H25 0.00123 -0.00077 -0.00156
H26 0.00015 -0.00050 -0.00027
H27 -0.00048 0.00004 0.00027
H28 0.00047 0.00054 0.00033
H29 -0.00002 0.00029 0.00027
H30 0.00034 -0.00014 -0.00045
H31 -0.00026 0.00057 0.00071
H32 0.00045 -0.00031 -0.00024
H33 -0.00103 -0.00002 -0.00059
H34 -0.00048 -0.00029 0.00045
H35 -0.00082 -0.00005 -0.00036
H36 0.00089 -0.00003 0.00064
Zn1 -0.00006 0.00093 -0.00044
Zn2 -0.00003 -0.00016 0.00015
Zn3 0.00085 -0.00064 0.00071
Zn4 -0.00017 -0.00143 0.00075
Zn5 -0.00041 0.00063 -0.00022
Zn6 0.00015 0.00010 0.00017
Zn7 0.00033 0.00081 0.00006
Zn8 -0.00007 -0.00063 -0.00075
Zn9 0.00074 -0.00072 0.00094
Zn10 -0.00018 -0.00135 0.00041
Zn11 -0.00056 0.00091 -0.00072
Zn12 0.00088 -0.00023 -0.00060
Rb1 0.00103 -0.00021 -0.00018
Rb2 0.00029 -0.00035 0.00007
Rb3 -0.00071 0.00027 -0.00037
Rb4 -0.00037 0.00013 -0.00015
Cs1 0.00039 -0.00001 0.00065
Cs2 -0.00016 -0.00015 -0.00066
Cs3 -0.00034 -0.00008 -0.00041
Cs4 0.00039 0.00013 0.00027
Au1 0.00206 0.00067 -0.00056
Au2 -0.00110 -0.00064 -0.00114
Au3 0.00172 0.00043 0.00048
Au4 -0.00154 -0.00059 -0.00098

H22 moved by 0.01500 0.00001 0.00002
H1 -0.00014 0.00001 0.00004
H2 -0.00054 -0.00060 0.00035
H3 0.00018 -0.00015 -0.00010
H4 0.00051 0.00080 -0.00035
H5 -0.00003 0.00015 0.00046
H6 0.00008 0.00002 0.00005
H7 -0.00009 -0.00059 -0.00071
H8 0.00005 -0.00035 -0.00013
H9 0.00000 0.00000 0.00009
H10 0.00025 0.00088 0.00058
H11 0.00032 0.00022 0.00029
H12 -0.00005 0.00017 0.00006
H13 -0.00012 0.00031 0.00058
H14 0.00020 0.00009 -0.00007
H15 -0.00102 0.00012 -0.00064
H16 -0.00030 -0.00004 0.00002
H17 -0.00044 -0.00001 0.00030
H18 0.00088 -0.00024 0.00044
H19 -0.00025 -0.00016 0.00022
H20 0.11686 0.15813 -0.14591
H21 -0.00002 -0.00049 -0.00046
H22 -0.11937 -0.15620 0.14542
H23 0.00011 0.00027 -0.00013
H24 -0.00064 0.00039 0.00034
H25 0.00020 -0.00048 -0.00066
H26 0.00007 -0.00041 -0.00067
H27 -0.00060 0.00000 0.00028
H28 0.00009 0.00054 0.00081
H29 -0.00025 -0.00017 0.00085
H30 0.00119 0.00012 0.00015
H31 -0.00024 0.00053 0.00074
H32 0.00047 -0.00022 0.00020
H33 -0.00106 0.00007 -0.00063
H34 -0.00043 -0.00023 0.00041
H35 -0.00027 -0.00002 -0.00042
H36 0.00051 -0.00013 0.00073
Zn1 -0.00010 0.00106 -0.00046
Zn2 0.00000 -0.00014 0.00012
Zn3 0.00075 -0.00078 0.00061
Zn4 -0.00018 -0.00135 0.00069
Zn5 -0.00038 0.00064 -0.00027
Zn6 0.00017 0.00007 0.00011
Zn7 0.00055 0.00113 -0.00042
Zn8 0.00008 -0.00040 -0.00086
Zn9 0.00065 -0.00075 0.00110
Zn10 -0.00080 -0.00122 0.00053
Zn11 -0.00008 0.00075 -0.00133
Zn12 -0.00022 0.00093 -0.00051
Rb1 0.00101 -0.00019 -0.00028
Rb2 0.00028 -0.00034 -0.00003
Rb3 -0.00071 0.00027 -0.00037
Rb4 -0.00037 0.00012 -0.00027
Cs1 0.00030 0.00021 0.00061
Cs2 0.00087 -0.00070 0.00094
Cs3 -0.00031 -0.00009 -0.00035
Cs4 0.00132 -0.00156 -0.00012
Au1 0.00200 0.00066 -0.00054
Au2 -0.00130 -0.00052 -0.00108
Au3 0.00181 0.00033 0.00052
Au4 -0.00146 -0.00047 -0.00089

H22 moved by -0.01500 -0.00001 -0.00002
H1 -0.00014 0.00001 0.00004
H2 -0.00055 -0.00060 0.00036
H3 0.00018 -0.00014 -0.00010
H4 0.00051 0.00080 -0.00035
H5 -0.00003 0.00015 0.00047
H6 0.00008 0.00001 0.00004
H7 -0.00010 -0.00053 -0.00079
H8 0.00006 -0.00036 -0.00015
H9 -0.00011 0.00008 0.00011
H10 0.00025 0.00081 0.00056
H11 0.00033 0.00023 0.00020
H12 -0.00001 0.00014 0.00001
H13 -0.00019 0.00048 0.00024
H14 0.00028 0.00008 -0.00001
H15 -0.00110 0.00003 -0.00060
H16 -0.00025 -0.00013 0.00017
H17 -0.00043 -0.00001 0.00025
H18 0.00088 -0.00024 0.00039
H19 -0.00041 -0.00021 0.00024
H20 -0.12293 -0.15266 0.14117
H21 0.00018 0.00008 -0.00092
H22 0.12493 0.15086 -0.14084
H23 -0.00004 -0.00008 -0.00064
H24 -0.00109 0.00062 0.00059
H25 0.00017 -0.00045 -0.00079
H26 0.00004 -0.00037 -0.00015
H27 -0.00066 0.00005 0.00018
H28 0.00012 0.00092 0.00102
H29 0.00056 0.00052 -0.00016
H30 0.00134 0.00011 0.00020
H31 -0.00027 0.00057 0.00059
H32 0.00032 0.00003 -0.00059
H33 -0.00115 0.00002 -0.00073
H34 -0.00021 -0.00036 0.00043
H35 -0.00113 -0.00052 0.00012
H36 0.00141 -0.00005 0.00065
Zn1 0.00003 0.00088 -0.00047
Zn2 -0.00013 -0.00017 0.00014
Zn3 0.00097 -0.00055 0.00076
Zn4 -0.00019 -0.00125 0.00080
Zn5 -0.00045 0.00057 -0.00027
Zn6 0.00018 0.00011 0.00019
Zn7 0.00068 0.00118 -0.00024
Zn8 -0.00092 -0.00060 0.00064
Zn9 0.00089 -0.00089 0.00104
Zn10 -0.00107 -0.00140 0.00028
Zn11 -0.00122 0.00115 -0.00009
Zn12 0.00078 -0.00059 -0.00024
Rb1 0.00103 -0.00021 -0.00008
Rb2 0.00031 -0.00035 0.00001
Rb3 -0.00068 0.00029 -0.00015
Rb4 -0.00037 0.00013 -0.00014
Cs1 0.00065 -0.00017 -0.00044
Cs2 -0.00054 0.00106 -0.00121
Cs3 -0.00032 -0.00009 -0.00045
Cs4 -0.00186 0.00099 0.00112
Au1 0.00203 0.00068 -0.00053
Au2 -0.00139 -0.00055 -0.00114
Au3 0.00202 0.00053 0.00046
Au4 -0.00129 -0.00064 -0.00115

H22 moved by -0.00080 0.01498 -0.00002
H1 -0.00014 0.00001 0.00005
H2 -0.00054 -0.00060 0.00035
H3 0.00018 -0.00015 -0.00011
H4 0.00051 0.00080 -0.00035
H5 -0.00002 0.00016 0.00046
H6 0.00008 0.00002 0.00005
H7 -0.00010 -0.00061 -0.00071
H8 0.00005 -0.00034 -0.00012
H9 0.00000 -0.00002 0.00011
H10 0.00025 0.00087 0.00063
H11 0.00032 0.00022 0.00031
H12 -0.00003 0.00016 0.00007
H13 -0.00004 0.00031 0.00065
H14 0.00019 0.00009 -0.00006
H15 -0.00104 0.00012 -0.00062
H16 -0.00029 -0.00008 0.00008
H17 -0.00045 -0.00001 0.00031
H18 0.00089 -0.00023 0.00046
H19 -0.00032 -0.00008 0.00025
H20 0.15404 0.20580 -0.19166
H21 0.00036 -0.00014 -0.00106
H22 -0.15259 -0.20888 0.18975
H23 0.00016 0.00035 -0.00001
H24 -0.00119 0.00098 0.00068
H25 0.00022 -0.00042 -0.00072
H26 -0.00020 -0.00036 0.00013
H27 -0.00063 0.00001 0.00025
H28 -0.00022 0.00057 0.00089
H29 0.00002 0.00054 0.00032
H30 0.00118 -0.00003 0.00010
H31 -0.00027 0.00055 0.00071
H32 0.00044 -0.00023 -0.00009
H33 -0.00111 0.00005 -0.00057
H34 -0.00022 -0.00031 0.00032
H35 -0.00117 -0.00083 0.00033
H36 0.00085 0.00016 0.00057
Zn1 -0.00008 0.00116 -0.00048
Zn2 -0.00001 -0.00014 0.00010
Zn3 0.00080 -0.00077 0.00058
Zn4 -0.00019 -0.00132 0.00069
Zn5 -0.00043 0.00059 -0.00030
Zn6 0.00018 0.00008 0.00011
Zn7 0.00059 0.00108 -0.00036
Zn8 -0.00029 -0.00011 -0.00088
Zn9 0.00084 -0.00082 0.00073
Zn10 -0.00094 -0.00092 0.00036
Zn11 -0.00042 0.00070 -0.00091
Zn12 0.00159 0.00023 -0.00036
Rb1 0.00102 -0.00019 -0.00024
Rb2 0.00029 -0.00034 -0.00008
Rb3 -0.00070 0.00025 -0.00034
Rb4 -0.00038 0.00012 -0.00032
Cs1 0.00076 0.00039 0.00131
Cs2 -0.00026 0.00077 -0.00057
Cs3 -0.00036 -0.00007 -0.00058
Cs4 -0.00207 0.00088 0.00177
Au1 0.00201 0.00070 -0.00050
Au2 -0.00128 -0.00053 -0.00106
Au3 0.00148 0.00033 0.00049
Au4 -0.00133 -0.00049 -0.00091

H22 moved by 0.00080 -0.01498 0.00002
H1 -0.00013 0.00001 0.00003
H2 -0.00055 -0.00060 0.00036
H3 0.00017 -0.00014 -0.00009
H4 0.00051 0.00080 -0.00035
H5 -0.00003 0.00014 0.00048
H6 0.00008 0.00001 0.00004
H7 -0.00009 -0.00052 -0.00079
H8 0.00006 -0.00037 -0.00016
H9 -0.00011 0.00011 0.00009
H10 0.00025 0.00083 0.00052
H11 0.00032 0.00023 0.00018
H12 -0.00003 0.00015 0.00000
H13 -0.00028 0.00048 0.00017
H14 0.00028 0.00008 -0.00002
H15 -0.00107 0.00004 -0.00062
H16 -0.00025 -0.00008 0.00010
H17 -0.00043 -0.00001 0.00023
H18 0.00087 -0.00025 0.00038
H19 -0.00034 -0.00029 0.00021
H20 -0.14381 -0.20491 0.17957
H21 -0.00021 -0.00027 -0.00034
H22 0.14170 0.20818 -0.17784
H23 -0.00009 -0.00016 -0.00077
H24 -0.00054 0.00005 0.00025
H25 0.00015 -0.00051 -0.00073
H26 0.00031 -0.00042 -0.00094
H27 -0.00063 0.00003 0.00020
H28 0.00044 0.00089 0.00093
H29 0.00026 -0.00023 0.00042
H30 0.00135 0.00027 0.00025
H31 -0.00024 0.00055 0.00061
H32 0.00036 0.00003 -0.00030
H33 -0.00110 0.00005 -0.00079
H34 -0.00042 -0.00028 0.00052
H35 -0.00020 0.00033 -0.00067
H36 0.00108 -0.00035 0.00083
Zn1 0.00000 0.00077 -0.00044
Zn2 -0.00011 -0.00017 0.00015
Zn3 0.00091 -0.00056 0.00079
Zn4 -0.00017 -0.00128 0.00080
Zn5 -0.00040 0.00062 -0.00023
Zn6 0.00016 0.00011 0.00020
Zn7 0.00064 0.00123 -0.00031
Zn8 -0.00056 -0.00089 0.00067
Zn9 0.00070 -0.00082 0.00141
Zn10 -0.00092 -0.00170 0.00046
Zn11 -0.00088 0.00120 -0.00055
Zn12 -0.00112 0.00016 -0.00041
Rb1 0.00102 -0.00021 -0.00012
Rb2 0.00031 -0.00035 0.00007
Rb3 -0.00069 0.00030 -0.00017
Rb4 -0.00037 0.00013 -0.00009
Cs1 0.00021 -0.00037 -0.00113
Cs2 0.00067 -0.00047 0.00035
Cs3 -0.00027 -0.00011 -0.00022
Cs4 0.00162 -0.00146 -0.00080
Au1 0.00202 0.00064 -0.00057
Au2 -0.00140 -0.00054 -0.00117
Au3 0.00237 0.00052 0.00049
Au4 -0.00141 -0.00062 -0.00113

H22 moved by -0.00198 -0.00056 0.01486
H1 -0.00013 0.00002 0.00004
H2 -0.00054 -0.00060 0.00035
H3 0.00018 -0.00014 -0.00010
H4 0.00051 0.00080 -0.00034
H5 -0.00003 0.00015 0.00046
H6 0.00008 0.00001 0.00004
H7 -0.00009 -0.00055 -0.00070
H8 0.00006 -0.00038 -0.00010
H9 -0.00008 0.00008 0.00017
H10 0.00025 0.00079 0.00064
H11 0.00032 0.00023 0.00024
H12 0.00003 0.00010 0.00005
H13 -0.00022 0.00040 0.00040
H14 0.00028 0.00006 0.00005
H15 -0.00106 0.00005 -0.00058
H16 -0.00012 -0.00020 0.00035
H17 -0.00045 -0.00002 0.00028
H18 0.00090 -0.00022 0.00042
H19 -0.00031 -0.00009 0.00053
H20 -0.15875 -0.21196 0.20544
H21 0.00008 0.00004 -0.00094
H22 0.15824 0.20970 -0.21164
H23 0.00005 0.00010 -0.00040
H24 -0.00097 0.00062 0.00065
H25 0.00016 -0.00052 -0.00101
H26 -0.00020 -0.00027 -0.00003
H27 -0.00070 0.00002 0.00006
H28 0.00034 0.00094 0.00101
H29 0.00016 0.00015 0.00068
H30 0.00147 0.00029 0.00031
H31 -0.00026 0.00060 0.00056
H32 0.00048 -0.00010 -0.00017
H33 -0.00117 0.00006 -0.00078
H34 -0.00023 -0.00032 0.00053
H35 -0.00044 0.00018 0.00014
H36 0.00111 -0.00021 0.00092
Zn1 -0.00001 0.00091 -0.00049
Zn2 -0.00011 -0.00015 0.00009
Zn3 0.00091 -0.00063 0.00070
Zn4 -0.00020 -0.00113 0.00078
Zn5 -0.00049 0.00051 -0.00036
Zn6 0.00021 0.00013 0.00015
Zn7 0.00066 0.00128 -0.00010
Zn8 -0.00060 -0.00067 0.00109
Zn9 0.00094 -0.00105 0.00095
Zn10 -0.00113 -0.00147 0.00034
Zn11 -0.00089 0.00104 -0.00058
Zn12 -0.00032 -0.00003 -0.00041
Rb1 0.00100 -0.00019 -0.00017
Rb2 0.00031 -0.00035 -0.00013
Rb3 -0.00069 0.00029 -0.00011
Rb4 -0.00038 0.00013 -0.00027
Cs1 0.00140 0.00167 0.00238
Cs2 0.00068 -0.00028 0.00058
Cs3 -0.00028 -0.00015 -0.00037
Cs4 -0.00106 0.00038 0.00064
Au1 0.00203 0.00073 -0.00046
Au2 -0.00173 -0.00062 -0.00111
Au3 0.00212 0.00049 0.00052
Au4 -0.00131 -0.00063 -0.00116

H22 moved by 0.00198 0.00056 -0.01486
H1 -0.00014 0.00000 0.00004
H2 -0.00055 -0.00060 0.00036
H3 0.00017 -0.00015 -0.00010
H4 0.00051 0.00080 -0.00036
H5 -0.00003 0.00016 0.00047
H6 0.00008 0.00002 0.00004
H7 -0.00010 -0.00058 -0.00080
H8 0.00005 -0.00033 -0.00018
H9 -0.00002 0.00000 0.00004
H10 0.00025 0.00090 0.00051
H11 0.00032 0.00022 0.00025
H12 -0.00009 0.00021 0.00002
H13 -0.00010 0.00038 0.00043
H14 0.00020 0.00010 -0.00013
H15 -0.00105 0.00011 -0.00066
H16 -0.00042 0.00003 -0.00017
H17 -0.00042 -0.00001 0.00026
H18 0.00087 -0.00026 0.00042
H19 -0.00035 -0.00028 -0.00007
H20 0.16937 0.22881 -0.20745
H21 0.00008 -0.00046 -0.00045
H22 -0.16946 -0.22651 0.21319
H23 0.00003 0.00009 -0.00035
H24 -0.00076 0.00040 0.00027
H25 0.00021 -0.00041 -0.00043
H26 0.00031 -0.00051 -0.00079
H27 -0.00056 0.00003 0.00039
H28 -0.00012 0.00052 0.00081
H29 0.00013 0.00017 0.00006
H30 0.00106 -0.00006 0.00004
H31 -0.00025 0.00050 0.00077
H32 0.00032 -0.00010 -0.00023
H33 -0.00104 0.00003 -0.00058
H34 -0.00041 -0.00027 0.00032
H35 -0.00094 -0.00069 -0.00044
H36 0.00082 0.00003 0.00048
Zn1 -0.00007 0.00103 -0.00043
Zn2 -0.00001 -0.00016 0.00017
Zn3 0.00080 -0.00071 0.00067
Zn4 -0.00016 -0.00147 0.00071
Zn5 -0.00034 0.00071 -0.00018
Zn6 0.00014 0.00006 0.00016
Zn7 0.00057 0.00103 -0.00056
Zn8 -0.00025 -0.00033 -0.00131
Zn9 0.00060 -0.00059 0.00119
Zn10 -0.00074 -0.00114 0.00048
Zn11 -0.00041 0.00085 -0.00087
Zn12 0.00083 0.00041 -0.00034
Rb1 0.00104 -0.00020 -0.00019
Rb2 0.00029 -0.00034 0.00011
Rb3 -0.00071 0.00027 -0.00041
Rb4 -0.00036 0.00012 -0.00014
Cs1 -0.00040 -0.00156 -0.00207
Cs2 -0.00026 0.00059 -0.00078
Cs3 -0.00035 -0.00004 -0.00043
Cs4 0.00050 -0.00088 0.00039
Au1 0.00200 0.00061 -0.00061
Au2 -0.00096 -0.00044 -0.00112
Au3 0.00171 0.00037 0.00046
Au4 -0.00144 -0.00048 -0.00089

H23 moved by 0.01500 0.00001 0.00002
H1 -0.00013 0.00001 0.00004
H2 -0.00054 -0.00060 0.00035
H3 0.00018 -0.00015 -0.00010
H4 0.00051 0.00080 -0.00035
H5 -0.00003 0.00015 0.00046
H6 0.00008 0.00002 0.00004
H7 -0.00010 -0.00057 -0.00074
H8 0.00005 -0.00035 -0.00013
H9 -0.00005 0.00004 0.00010
H10 0.00025 0.00085 0.00057
H11 0.00032 0.00021 0.00024
H12 -0.00009 0.00018 0.00004
H13 -0.00017 0.00039 0.00045
H14 0.00024 0.00008 -0.00004
H15 -0.00105 0.00008 -0.00062
H16 -0.00031 -0.00007 0.00002
H17 -0.00040 -0.00001 0.00030
H18 0.00087 -0.00026 0.00047
H19 0.12887 0.19207 -0.11730
H20 -0.00015 0.00005 0.00008
H21 0.00002 -0.00018 -0.00062
H22 -0.00006 0.00009 -0.00020
H23 -0.13174 -0.19246 0.11668
H24 -0.00078 0.00051 0.00038
H25 0.00021 -0.00041 -0.00070
H26 0.00045 -0.00010 -0.00064
H27 -0.00059 -0.00008 0.00009
H28 0.00021 0.00064 0.00115
H29 0.00025 0.00016 0.00036
H30 0.00123 0.00008 0.00019
H31 -0.00023 0.00060 0.00062
H32 0.00034 -0.00016 -0.00014
H33 -0.00043 -0.00006 -0.00039
H34 -0.00031 -0.00030 0.00040
H35 -0.00068 -0.00024 -0.00033
H36 0.00096 -0.00009 0.00069
Zn1 -0.00005 0.00099 -0.00046
Zn2 -0.00005 -0.00016 0.00012
Zn3 0.00085 -0.00067 0.00068
Zn4 -0.00015 -0.00134 0.00078
Zn5 -0.00026 0.00064 -0.00028
Zn6 0.00011 0.00008 0.00017
Zn7 0.00063 0.00113 -0.00038
Zn8 -0.00006 -0.00047 -0.00014
Zn9 0.00033 -0.00083 0.00128
Zn10 -0.00084 -0.00123 0.00033
Zn11 -0.00062 0.00093 -0.00070
Zn12 -0.00001 0.00007 -0.00026
Rb1 0.00101 -0.00016 -0.00025
Rb2 0.00030 -0.00034 -0.00001
Rb3 -0.00064 0.00020 -0.00020
Rb4 -0.00036 0.00012 -0.00024
Cs1 0.00049 0.00002 0.00014
Cs2 -0.00009 0.00025 0.00006
Cs3 -0.00031 -0.00009 -0.00038
Cs4 0.00118 -0.00003 0.00055
Au1 0.00206 0.00062 -0.00057
Au2 -0.00127 -0.00051 -0.00116
Au3 0.00196 0.00043 0.00048
Au4 -0.00139 -0.00055 -0.00100

H23 moved by -0.01500 -0.00001 -0.00002
H1 -0.00014 0.00001 0.00004
H2 -0.00055 -0.00060 0.00035
H3 0.00018 -0.00015 -0.00010
H4 0.00051 0.00080 -0.00035
H5 -0.00003 0.00015 0.00047
H6 0.00008 0.00001 0.00004
H7 -0.00009 -0.00055 -0.00075
H8 0.00006 -0.00036 -0.00015
H9 -0.00005 0.00004 0.00010
H10 0.00025 0.00085 0.00058
H11 0.00032 0.00023 0.00025
H12 0.00003 0.00012 0.00003
H13 -0.00015 0.00040 0.00038
H14 0.00024 0.00008 -0.00004
H15 -0.00106 0.00008 -0.00062
H16 -0.00024 -0.00010 0.00016
H17 -0.00047 -0.00001 0.00024
H18 0.00090 -0.00022 0.00036
H19 -0.13483 -0.18510 0.11327
H20 -0.00014 0.00015 0.00010
H21 0.00014 -0.00023 -0.00076
H22 -0.00022 -0.00017 -0.00025
H23 0.13708 0.18530 -0.11299
H24 -0.00095 0.00051 0.00054
H25 0.00016 -0.00052 -0.00073
H26 -0.00034 -0.00067 -0.00017
H27 -0.00067 0.00013 0.00036
H28 0.00000 0.00081 0.00068
H29 0.00004 0.00017 0.00036
H30 0.00129 0.00015 0.00015
H31 -0.00028 0.00050 0.00072
H32 0.00046 -0.00005 -0.00024
H33 -0.00179 0.00015 -0.00097
H34 -0.00033 -0.00029 0.00044
H35 -0.00071 -0.00028 0.00001
H36 0.00097 -0.00009 0.00070
Zn1 -0.00003 0.00095 -0.00046
Zn2 -0.00007 -0.00015 0.00013
Zn3 0.00086 -0.00067 0.00069
Zn4 -0.00022 -0.00126 0.00071
Zn5 -0.00057 0.00058 -0.00025
Zn6 0.00024 0.00010 0.00013
Zn7 0.00061 0.00118 -0.00029
Zn8 -0.00078 -0.00053 -0.00011
Zn9 0.00122 -0.00081 0.00085
Zn10 -0.00102 -0.00138 0.00049
Zn11 -0.00068 0.00096 -0.00075
Zn12 0.00052 0.00030 -0.00050
Rb1 0.00103 -0.00024 -0.00011
Rb2 0.00030 -0.00035 -0.00001
Rb3 -0.00076 0.00035 -0.00033
Rb4 -0.00038 0.00013 -0.00018
Cs1 0.00047 0.00002 0.00004
Cs2 0.00051 0.00008 -0.00027
Cs3 -0.00033 -0.00009 -0.00042
Cs4 -0.00167 -0.00050 0.00051
Au1 0.00198 0.00071 -0.00050
Au2 -0.00142 -0.00055 -0.00107
Au3 0.00187 0.00042 0.00050
Au4 -0.00136 -0.00055 -0.00104

H23 moved by -0.00080 0.01498 -0.00002
H1 -0.00013 0.00001 0.00004
H2 -0.00055 -0.00061 0.00035
H3 0.00018 -0.00015 -0.00010
H4 0.00051 0.00081 -0.00035
H5 -0.00003 0.00015 0.00046
H6 0.00008 0.00002 0.00004
H7 -0.00010 -0.00057 -0.00076
H8 0.00005 -0.00035 -0.00014
H9 -0.00005 0.00005 0.00010
H10 0.00027 0.00087 0.00058
H11 0.00033 0.00020 0.00025
H12 -0.00008 0.00023 0.00006
H13 -0.00017 0.00041 0.00042
H14 0.00024 0.00008 -0.00005
H15 -0.00106 0.00007 -0.00063
H16 -0.00035 -0.00005 -0.00003
H17 -0.00040 -0.00002 0.00031
H18 0.00085 -0.00028 0.00043
H19 0.18963 0.27509 -0.17062
H20 -0.00020 0.00005 0.00013
H21 0.00015 -0.00027 -0.00079
H22 0.00003 0.00022 -0.00018
H23 -0.18976 -0.27685 0.17080
H24 -0.00094 0.00051 0.00059
H25 0.00033 -0.00034 -0.00081
H26 0.00028 -0.00042 -0.00048
H27 -0.00080 0.00011 0.00005
H28 0.00001 0.00084 0.00123
H29 0.00026 0.00014 -0.00003
H30 0.00125 0.00015 0.00020
H31 -0.00043 0.00057 0.00072
H32 0.00071 0.00043 -0.00041
H33 -0.00115 -0.00004 -0.00070
H34 -0.00033 -0.00030 0.00046
H35 -0.00071 -0.00016 -0.00022
H36 0.00097 -0.00011 0.00062
Zn1 -0.00004 0.00097 -0.00047
Zn2 -0.00006 -0.00016 0.00013
Zn3 0.00087 -0.00063 0.00070
Zn4 -0.00014 -0.00144 0.00076
Zn5 -0.00032 0.00068 -0.00022
Zn6 0.00011 0.00010 0.00016
Zn7 0.00086 0.00077 -0.00032
Zn8 -0.00081 -0.00004 -0.00019
Zn9 0.00072 -0.00058 0.00116
Zn10 -0.00084 -0.00123 0.00028
Zn11 -0.00071 0.00099 -0.00048
Zn12 0.00008 -0.00017 -0.00015
Rb1 0.00103 -0.00020 -0.00010
Rb2 0.00030 -0.00034 0.00002
Rb3 -0.00068 0.00035 -0.00011
Rb4 -0.00036 0.00013 -0.00021
Cs1 0.00048 0.00004 0.00009
Cs2 0.00043 0.00084 -0.00046
Cs3 -0.00031 -0.00010 -0.00037
Cs4 -0.00080 -0.00046 0.00058
Au1 0.00188 0.00061 -0.00063
Au2 -0.00114 -0.00049 -0.00114
Au3 0.00196 0.00047 0.00047
Au4 -0.00140 -0.00058 -0.00107

H23 moved by 0.00080 -0.01498 0.00002
H1 -0.00014 0.00001 0.00004
H2 -0.00054 -0.00059 0.00035
H3 0.00018 -0.00015 -0.00010
H4 0.00051 0.00079 -0.00035
H5 -0.00003 0.00015 0.00047
H6 0.00008 0.00001 0.00004
H7 -0.00009 -0.00056 -0.00074
H8 0.00006 -0.00036 -0.00014
H9 -0.00005 0.00003 0.00011
H10 0.00024 0.00083 0.00057
H11 0.00032 0.00025 0.00024
H12 0.00002 0.00007 0.00001
H13 -0.00015 0.00038 0.00041
H14 0.00023 0.00009 -0.00004
H15 -0.00105 0.00009 -0.00060
H16 -0.00019 -0.00012 0.00022
H17 -0.00048 0.00000 0.00023
H18 0.00091 -0.00020 0.00040
H19 -0.17426 -0.26759 0.15736
H20 -0.00009 0.00016 0.00005
H21 0.00001 -0.00015 -0.00059
H22 -0.00031 -0.00029 -0.00026
H23 0.17379 0.26916 -0.15785
H24 -0.00078 0.00050 0.00033
H25 0.00004 -0.00059 -0.00062
H26 -0.00017 -0.00035 -0.00033
H27 -0.00046 -0.00006 0.00041
H28 0.00020 0.00061 0.00059
H29 0.00004 0.00020 0.00076
H30 0.00128 0.00008 0.00014
H31 -0.00008 0.00053 0.00061
H32 0.00008 -0.00063 0.00002
H33 -0.00106 0.00013 -0.00066
H34 -0.00031 -0.00029 0.00039
H35 -0.00068 -0.00036 -0.00010
H36 0.00096 -0.00007 0.00078
Zn1 -0.00004 0.00097 -0.00046
Zn2 -0.00007 -0.00015 0.00013
Zn3 0.00084 -0.00071 0.00066
Zn4 -0.00022 -0.00116 0.00072
Zn5 -0.00052 0.00054 -0.00032
Zn6 0.00024 0.00008 0.00015
Zn7 0.00036 0.00155 -0.00035
Zn8 -0.00003 -0.00096 -0.00006
Zn9 0.00082 -0.00107 0.00097
Zn10 -0.00102 -0.00138 0.00054
Zn11 -0.00059 0.00090 -0.00098
Zn12 0.00044 0.00053 -0.00061
Rb1 0.00101 -0.00020 -0.00025
Rb2 0.00030 -0.00035 -0.00005
Rb3 -0.00072 0.00021 -0.00041
Rb4 -0.00038 0.00012 -0.00020
Cs1 0.00048 0.00000 0.00010
Cs2 -0.00003 -0.00050 0.00024
Cs3 -0.00032 -0.00008 -0.00043
Cs4 0.00027 -0.00006 0.00043
Au1 0.00215 0.00073 -0.00044
Au2 -0.00155 -0.00058 -0.00109
Au3 0.00187 0.00038 0.00051
Au4 -0.00135 -0.00052 -0.00097

H23 moved by -0.00198 -0.00056 0.01486
H1 -0.00013 0.00001 0.00003
H2 -0.00055 -0.00060 0.00036
H3 0.00017 -0.00014 -0.00009
H4 0.00051 0.00080 -0.00036
H5 -0.00003 0.00015 0.00047
H6 0.00008 0.00001 0.00004
H7 -0.00009 -0.00053 -0.00080
H8 0.00006 -0.00036 -0.00017
H9 -0.00008 0.00007 0.00008
H10 0.00026 0.00086 0.00050
H11 0.00032 0.00023 0.00020
H12 -0.00004 0.00015 0.00002
H13 -0.00020 0.00044 0.00024
H14 0.00025 0.00008 -0.00005
H15 -0.00107 0.00007 -0.00063
H16 -0.00026 -0.00009 0.00001
H17 -0.00042 0.00000 0.00025
H18 0.00088 -0.00022 0.00040
H19 -0.13629 -0.19900 0.13068
H20 -0.00014 0.00014 0.00048
H21 0.00013 -0.00023 -0.00069
H22 0.00010 0.00033 -0.00020
H23 0.13596 0.19966 -0.13177
H24 -0.00088 0.00056 0.00045
H25 0.00004 -0.00055 -0.00077
H26 -0.00001 -0.00044 -0.00052
H27 -0.00100 -0.00029 0.00008
H28 0.00031 0.00103 0.00064
H29 0.00015 0.00006 0.00041
H30 0.00135 0.00014 0.00021
H31 -0.00037 0.00051 0.00054
H32 0.00025 -0.00037 -0.00032
H33 -0.00103 -0.00001 -0.00069
H34 -0.00032 -0.00029 0.00044
H35 -0.00078 -0.00031 -0.00025
H36 0.00104 -0.00011 0.00079
Zn1 -0.00001 0.00088 -0.00045
Zn2 -0.00010 -0.00016 0.00015
Zn3 0.00088 -0.00065 0.00074
Zn4 -0.00014 -0.00130 0.00078
Zn5 -0.00044 0.00059 -0.00026
Zn6 0.00015 0.00006 0.00019
Zn7 0.00096 0.00119 -0.00023
Zn8 -0.00046 -0.00069 0.00006
Zn9 0.00072 -0.00085 0.00113
Zn10 -0.00116 -0.00154 0.00063
Zn11 -0.00077 0.00104 -0.00074
Zn12 0.00032 0.00029 -0.00029
Rb1 0.00100 -0.00015 -0.00010
Rb2 0.00031 -0.00035 0.00006
Rb3 -0.00090 -0.00013 0.00088
Rb4 -0.00037 0.00013 -0.00012
Cs1 0.00048 0.00000 -0.00005
Cs2 0.00050 -0.00010 -0.00016
Cs3 -0.00031 -0.00008 -0.00040
Cs4 -0.00001 0.00000 0.00027
Au1 0.00191 0.00070 -0.00041
Au2 -0.00147 -0.00051 -0.00113
Au3 0.00205 0.00043 0.00048
Au4 -0.00133 -0.00057 -0.00105

H23 moved by 0.00198 0.00056 -0.01486
H1 -0.00014 0.00001 0.00005
H2 -0.00054 -0.00060 0.00035
H3 0.00018 -0.00015 -0.00011
H4 0.00051 0.00080 -0.00034
H5 -0.00002 0.00015 0.00046
H6 0.00008 0.00001 0.00005
H7 -0.00010 -0.00059 -0.00070
H8 0.00005 -0.00035 -0.00011
H9 -0.00002 0.00002 0.00012
H10 0.00024 0.00084 0.00064
H11 0.00033 0.00021 0.00029
H12 -0.00003 0.00016 0.00004
H13 -0.00012 0.00035 0.00058
H14 0.00022 0.00008 -0.00003
H15 -0.00105 0.00009 -0.00061
H16 -0.00029 -0.00008 0.00017
H17 -0.00045 -0.00002 0.00030
H18 0.00088 -0.00026 0.00043
H19 0.14083 0.20803 -0.12530
H20 -0.00015 0.00007 -0.00029
H21 0.00003 -0.00019 -0.00070
H22 -0.00037 -0.00039 -0.00024
H23 -0.14110 -0.20888 0.12619
H24 -0.00085 0.00046 0.00047
H25 0.00033 -0.00038 -0.00067
H26 0.00013 -0.00033 -0.00029
H27 -0.00026 0.00033 0.00037
H28 -0.00009 0.00044 0.00119
H29 0.00014 0.00027 0.00031
H30 0.00118 0.00009 0.00014
H31 -0.00014 0.00059 0.00078
H32 0.00055 0.00017 -0.00007
H33 -0.00118 0.00011 -0.00067
H34 -0.00032 -0.00030 0.00041
H35 -0.00061 -0.00021 -0.00007
H36 0.00089 -0.00007 0.00061
Zn1 -0.00007 0.00106 -0.00048
Zn2 -0.00003 -0.00015 0.00010
Zn3 0.00083 -0.00069 0.00063
Zn4 -0.00022 -0.00130 0.00071
Zn5 -0.00039 0.00062 -0.00028
Zn6 0.00019 0.00013 0.00012
Zn7 0.00028 0.00112 -0.00044
Zn8 -0.00039 -0.00031 -0.00031
Zn9 0.00082 -0.00080 0.00101
Zn10 -0.00071 -0.00107 0.00019
Zn11 -0.00054 0.00086 -0.00071
Zn12 0.00020 0.00007 -0.00047
Rb1 0.00104 -0.00025 -0.00025
Rb2 0.00029 -0.00035 -0.00008
Rb3 -0.00051 0.00068 -0.00147
Rb4 -0.00038 0.00012 -0.00029
Cs1 0.00048 0.00004 0.00023
Cs2 -0.00008 0.00041 -0.00007
Cs3 -0.00032 -0.00010 -0.00041
Cs4 -0.00053 -0.00052 0.00072
Au1 0.00212 0.00063 -0.00066
Au2 -0.00122 -0.00056 -0.00110
Au3 0.00179 0.00042 0.00050
Au4 -0.00142 -0.00053 -0.00099

H24 moved by 0.01500 0.00001 0.00002
H1 -0.00014 0.00001 0.00005
H2 -0.00055 -0.00060 0.00035
H3 0.00018 -0.00015 -0.00010
H4 0.00051 0.00080 -0.00034
H5 -0.00002 0.00015 0.00046
H6 0.00008 0.00001 0.00004
H7 -0.00010 -0.00055 -0.00070
H8 0.00006 -0.00037 -0.00011
H9 -0.00007 0.00006 0.00015
H10 0.00025 0.00081 0.00062
H11 0.00032 0.00023 0.00030
H12 0.00000 0.00014 0.00004
H13 -0.00020 0.00047 0.00028
H14 0.00025 0.00008 0.00000
H15 -0.00107 0.00006 -0.00057
H16 -0.00023 -0.00012 0.00032
H17 -0.00045 -0.00001 0.00028
H18 0.00090 -0.00025 0.00041
H19 -0.00037 -0.00015 0.00024
H20 -0.00043 -0.00022 0.00027
H21 0.18265 -0.13308 -0.19080
H22 0.00008 -0.00035 -0.00031
H23 0.00012 0.00002 -0.00039
H24 -0.18896 0.13286 0.19125
H25 0.00021 -0.00034 -0.00005
H26 0.00011 -0.00025 -0.00045
H27 -0.00083 0.00000 0.00025
H28 0.00141 -0.00015 -0.00004
H29 0.00020 0.00003 0.00032
H30 0.00240 0.00021 0.00027
H31 -0.00028 0.00049 0.00070
H32 0.00068 -0.00028 -0.00066
H33 -0.00114 0.00003 -0.00075
H34 -0.00023 -0.00028 0.00051
H35 -0.00076 0.00004 0.00014
H36 0.00105 -0.00012 0.00075
Zn1 0.00001 0.00089 -0.00050
Zn2 -0.00008 -0.00015 0.00010
Zn3 0.00088 -0.00065 0.00068
Zn4 -0.00022 -0.00119 0.00073
Zn5 -0.00044 0.00063 -0.00030
Zn6 0.00021 0.00007 0.00013
Zn7 0.00110 0.00160 -0.00096
Zn8 -0.00126 -0.00119 -0.00053
Zn9 0.00093 -0.00087 0.00116
Zn10 -0.00143 -0.00174 0.00083
Zn11 -0.00079 0.00099 -0.00080
Zn12 0.00120 0.00020 -0.00037
Rb1 0.00103 -0.00021 -0.00009
Rb2 0.00030 -0.00035 -0.00010
Rb3 -0.00066 0.00027 -0.00012
Rb4 -0.00039 0.00013 -0.00026
Cs1 0.00040 0.00031 -0.00051
Cs2 0.00252 0.00097 0.00003
Cs3 -0.00034 -0.00011 -0.00053
Cs4 0.00010 0.00126 0.00090
Au1 0.00193 0.00066 -0.00051
Au2 -0.00136 -0.00048 -0.00104
Au3 0.00203 0.00026 0.00039
Au4 -0.00131 -0.00054 -0.00103

H24 moved by -0.01500 -0.00001 -0.00002
H1 -0.00013 0.00001 0.00003
H2 -0.00054 -0.00060 0.00036
H3 0.00017 -0.00015 -0.00010
H4 0.00051 0.00080 -0.00035
H5 -0.00003 0.00015 0.00047
H6 0.00008 0.00002 0.00004
H7 -0.00009 -0.00057 -0.00079
H8 0.00005 -0.00034 -0.00017
H9 -0.00003 0.00003 0.00006
H10 0.00026 0.00088 0.00053
H11 0.00033 0.00022 0.00019
H12 -0.00006 0.00016 0.00003
H13 -0.00011 0.00032 0.00056
H14 0.00023 0.00008 -0.00008
H15 -0.00104 0.00010 -0.00066
H16 -0.00032 -0.00005 -0.00012
H17 -0.00043 -0.00001 0.00027
H18 0.00086 -0.00023 0.00042
H19 -0.00029 -0.00023 0.00022
H20 0.00013 0.00044 -0.00009
H21 -0.18138 0.14111 0.20140
H22 -0.00036 0.00027 -0.00014
H23 -0.00004 0.00017 -0.00037
H24 0.18617 -0.14031 -0.20233
H25 0.00014 -0.00057 -0.00134
H26 0.00001 -0.00052 -0.00036
H27 -0.00043 0.00005 0.00021
H28 -0.00121 0.00160 0.00187
H29 0.00010 0.00030 0.00040
H30 0.00013 0.00002 0.00008
H31 -0.00023 0.00061 0.00063
H32 0.00012 0.00008 0.00027
H33 -0.00107 0.00006 -0.00061
H34 -0.00041 -0.00031 0.00033
H35 -0.00063 -0.00056 -0.00045
H36 0.00088 -0.00007 0.00065
Zn1 -0.00009 0.00105 -0.00042
Zn2 -0.00004 -0.00015 0.00015
Zn3 0.00084 -0.00069 0.00069
Zn4 -0.00014 -0.00141 0.00076
Zn5 -0.00039 0.00058 -0.00024
Zn6 0.00013 0.00011 0.00017
Zn7 0.00015 0.00073 0.00026
Zn8 0.00039 0.00018 0.00028
Zn9 0.00061 -0.00077 0.00098
Zn10 -0.00043 -0.00086 -0.00001
Zn11 -0.00051 0.00090 -0.00065
Zn12 -0.00068 0.00015 -0.00038
Rb1 0.00101 -0.00019 -0.00026
Rb2 0.00029 -0.00034 0.00007
Rb3 -0.00073 0.00028 -0.00040
Rb4 -0.00036 0.00012 -0.00016
Cs1 0.00056 -0.00026 0.00068
Cs2 -0.00215 -0.00071 -0.00026
Cs3 -0.00029 -0.00007 -0.00028
Cs4 -0.00063 -0.00171 0.00013
Au1 0.00210 0.00067 -0.00056
Au2 -0.00133 -0.00058 -0.00118
Au3 0.00180 0.00059 0.00059
Au4 -0.00143 -0.00056 -0.00101

H24 moved by -0.00080 0.01498 -0.00002
H1 -0.00014 0.00000 0.00004
H2 -0.00055 -0.00060 0.00036
H3 0.00018 -0.00015 -0.00010
H4 0.00051 0.00080 -0.00035
H5 -0.00002 0.00016 0.00046
H6 0.00008 0.00002 0.00004
H7 -0.00010 -0.00061 -0.00078
H8 0.00005 -0.00033 -0.00017
H9 -0.00003 -0.00001 0.00009
H10 0.00025 0.00087 0.00057
H11 0.00032 0.00022 0.00026
H12 -0.00005 0.00017 0.00004
H13 -0.00008 0.00031 0.00056
H14 0.00023 0.00009 -0.00007
H15 -0.00104 0.00012 -0.00062
H16 -0.00033 -0.00007 0.00001
H17 -0.00044 -0.00001 0.00028
H18 0.00088 -0.00024 0.00042
H19 -0.00031 -0.00021 0.00022
H20 -0.00022 0.00146 -0.00023
H21 -0.14910 0.11704 0.16396
H22 -0.00027 0.00042 -0.00010
H23 0.00003 0.00010 -0.00033
H24 0.14804 -0.12299 -0.16603
H25 0.00008 -0.00002 -0.00048
H26 0.00016 -0.00043 -0.00034
H27 -0.00059 0.00002 0.00032
H28 -0.00085 0.00074 0.00141
H29 -0.00004 0.00033 0.00044
H30 0.00089 -0.00004 0.00005
H31 -0.00028 0.00055 0.00072
H32 0.00037 0.00003 -0.00034
H33 -0.00109 0.00004 -0.00062
H34 -0.00017 -0.00030 0.00020
H35 -0.00090 0.00020 0.00021
H36 0.00089 0.00002 0.00070
Zn1 -0.00004 0.00114 -0.00043
Zn2 -0.00007 -0.00017 0.00016
Zn3 0.00085 -0.00076 0.00062
Zn4 -0.00019 -0.00137 0.00072
Zn5 -0.00041 0.00062 -0.00025
Zn6 0.00017 0.00009 0.00014
Zn7 0.00049 0.00106 -0.00031
Zn8 -0.00071 -0.00049 -0.00010
Zn9 0.00073 -0.00071 0.00105
Zn10 -0.00059 -0.00079 0.00006
Zn11 -0.00064 0.00074 -0.00078
Zn12 0.00030 0.00067 -0.00002
Rb1 0.00103 -0.00021 -0.00019
Rb2 0.00030 -0.00035 0.00001
Rb3 -0.00071 0.00030 -0.00033
Rb4 -0.00037 0.00012 -0.00022
Cs1 0.00065 -0.00026 0.00063
Cs2 0.00128 0.00070 -0.00025
Cs3 -0.00032 -0.00004 -0.00043
Cs4 0.00077 0.00185 0.00112
Au1 0.00203 0.00067 -0.00055
Au2 -0.00116 -0.00048 -0.00111
Au3 0.00163 0.00052 0.00055
Au4 -0.00142 -0.00054 -0.00086

H24 moved by 0.00080 -0.01498 0.00002
H1 -0.00013 0.00002 0.00004
H2 -0.00054 -0.00060 0.00035
H3 0.00017 -0.00014 -0.00010
H4 0.00051 0.00080 -0.00035
H5 -0.00003 0.00015 0.00047
H6 0.00008 0.00001 0.00004
H7 -0.00009 -0.00052 -0.00072
H8 0.00006 -0.00038 -0.00011
H9 -0.00007 0.00009 0.00012
H10 0.00025 0.00082 0.00058
H11 0.00032 0.00023 0.00023
H12 -0.00001 0.00014 0.00003
H13 -0.00023 0.00048 0.00027
H14 0.00025 0.00008 -0.00001
H15 -0.00107 0.00004 -0.00061
H16 -0.00021 -0.00010 0.00017
H17 -0.00044 -0.00001 0.00026
H18 0.00088 -0.00024 0.00041
H19 -0.00035 -0.00017 0.00024
H20 -0.00005 -0.00129 0.00041
H21 0.14425 -0.12309 -0.15923
H22 -0.00002 -0.00053 -0.00034
H23 0.00004 0.00009 -0.00043
H24 -0.14481 0.12969 0.16084
H25 0.00030 -0.00091 -0.00098
H26 -0.00005 -0.00035 -0.00047
H27 -0.00067 0.00003 0.00014
H28 0.00106 0.00071 0.00041
H29 0.00033 0.00000 0.00028
H30 0.00165 0.00027 0.00029
H31 -0.00024 0.00056 0.00061
H32 0.00042 -0.00024 -0.00005
H33 -0.00112 0.00006 -0.00074
H34 -0.00047 -0.00029 0.00064
H35 -0.00049 -0.00072 -0.00052
H36 0.00104 -0.00020 0.00070
Zn1 -0.00004 0.00081 -0.00050
Zn2 -0.00005 -0.00013 0.00009
Zn3 0.00086 -0.00057 0.00075
Zn4 -0.00018 -0.00124 0.00077
Zn5 -0.00042 0.00060 -0.00028
Zn6 0.00018 0.00009 0.00017
Zn7 0.00073 0.00124 -0.00035
Zn8 -0.00013 -0.00049 -0.00013
Zn9 0.00081 -0.00093 0.00108
Zn10 -0.00128 -0.00182 0.00076
Zn11 -0.00066 0.00115 -0.00067
Zn12 0.00022 -0.00032 -0.00073
Rb1 0.00101 -0.00019 -0.00016
Rb2 0.00030 -0.00035 -0.00003
Rb3 -0.00069 0.00025 -0.00019
Rb4 -0.00037 0.00013 -0.00019
Cs1 0.00031 0.00031 -0.00045
Cs2 -0.00091 -0.00040 0.00001
Cs3 -0.00032 -0.00014 -0.00037
Cs4 -0.00125 -0.00232 -0.00009
Au1 0.00200 0.00067 -0.00052
Au2 -0.00153 -0.00059 -0.00111
Au3 0.00221 0.00033 0.00043
Au4 -0.00133 -0.00057 -0.00118

H24 moved by -0.00198 -0.00056 0.01486
H1 -0.00014 0.00000 0.00003
H2 -0.00055 -0.00060 0.00036
H3 0.00017 -0.00015 -0.00010
H4 0.00051 0.00080 -0.00036
H5 -0.00003 0.00015 0.00047
H6 0.00008 0.00002 0.00004
H7 -0.00009 -0.00055 -0.00083
H8 0.00006 -0.00036 -0.00019
H9 -0.00006 0.00003 0.00004
H10 0.00026 0.00087 0.00051
H11 0.00033 0.00022 0.00018
H12 -0.00006 0.00018 0.00000
H13 -0.00012 0.00038 0.00035
H14 0.00024 0.00009 -0.00009
H15 -0.00105 0.00009 -0.00066
H16 -0.00035 -0.00004 -0.00008
H17 -0.00042 -0.00001 0.00025
H18 0.00087 -0.00025 0.00039
H19 -0.00027 -0.00019 0.00020
H20 0.00008 -0.00016 -0.00026
H21 -0.22215 0.17153 0.23949
H22 -0.00029 0.00019 -0.00004
H23 -0.00005 0.00023 -0.00040
H24 0.22248 -0.17258 -0.23993
H25 0.00031 -0.00047 -0.00066
H26 0.00022 -0.00057 -0.00026
H27 -0.00048 0.00008 0.00026
H28 -0.00010 0.00098 0.00065
H29 -0.00002 0.00028 0.00032
H30 0.00113 0.00005 0.00005
H31 -0.00021 0.00061 0.00063
H32 0.00033 -0.00026 -0.00020
H33 -0.00104 0.00000 -0.00059
H34 -0.00048 -0.00022 0.00033
H35 -0.00095 0.00010 -0.00021
H36 0.00088 0.00000 0.00064
Zn1 -0.00004 0.00095 -0.00041
Zn2 -0.00005 -0.00016 0.00016
Zn3 0.00085 -0.00067 0.00073
Zn4 -0.00015 -0.00141 0.00079
Zn5 -0.00040 0.00061 -0.00021
Zn6 0.00013 0.00011 0.00019
Zn7 0.00023 0.00076 0.00015
Zn8 -0.00066 0.00017 0.00034
Zn9 0.00069 -0.00072 0.00100
Zn10 -0.00078 -0.00130 0.00052
Zn11 -0.00060 0.00092 -0.00069
Zn12 0.00013 0.00065 -0.00001
Rb1 0.00104 -0.00020 -0.00015
Rb2 0.00030 -0.00035 0.00012
Rb3 -0.00071 0.00028 -0.00039
Rb4 -0.00036 0.00013 -0.00010
Cs1 0.00041 0.00005 0.00046
Cs2 0.00032 0.00042 -0.00053
Cs3 -0.00032 -0.00007 -0.00033
Cs4 -0.00041 -0.00068 0.00029
Au1 0.00210 0.00067 -0.00059
Au2 -0.00115 -0.00058 -0.00115
Au3 0.00180 0.00048 0.00046
Au4 -0.00140 -0.00056 -0.00099

H24 moved by 0.00198 0.00056 -0.01486
H1 -0.00014 0.00002 0.00005
H2 -0.00054 -0.00059 0.00034
H3 0.00018 -0.00015 -0.00011
H4 0.00051 0.00080 -0.00034
H5 -0.00002 0.00015 0.00046
H6 0.00008 0.00001 0.00004
H7 -0.00010 -0.00057 -0.00066
H8 0.00004 -0.00035 -0.00008
H9 -0.00004 0.00005 0.00016
H10 0.00025 0.00082 0.00064
H11 0.00031 0.00022 0.00032
H12 0.00000 0.00013 0.00006
H13 -0.00019 0.00041 0.00049
H14 0.00023 0.00008 0.00001
H15 -0.00106 0.00007 -0.00057
H16 -0.00019 -0.00013 0.00027
H17 -0.00045 -0.00001 0.00030
H18 0.00090 -0.00023 0.00044
H19 -0.00039 -0.00019 0.00026
H20 -0.00037 0.00038 0.00044
H21 0.20610 -0.15739 -0.23533
H22 0.00001 -0.00027 -0.00041
H23 0.00013 -0.00004 -0.00036
H24 -0.20798 0.15902 0.23528
H25 0.00003 -0.00046 -0.00077
H26 -0.00012 -0.00019 -0.00054
H27 -0.00079 -0.00004 0.00019
H28 0.00031 0.00047 0.00118
H29 0.00032 0.00005 0.00040
H30 0.00139 0.00018 0.00029
H31 -0.00030 0.00049 0.00070
H32 0.00046 0.00006 -0.00020
H33 -0.00117 0.00010 -0.00077
H34 -0.00017 -0.00037 0.00052
H35 -0.00044 -0.00061 -0.00010
H36 0.00104 -0.00018 0.00076
Zn1 -0.00003 0.00099 -0.00052
Zn2 -0.00007 -0.00015 0.00009
Zn3 0.00087 -0.00067 0.00063
Zn4 -0.00021 -0.00119 0.00070
Zn5 -0.00043 0.00060 -0.00034
Zn6 0.00022 0.00008 0.00011
Zn7 0.00101 0.00156 -0.00085
Zn8 -0.00018 -0.00117 -0.00058
Zn9 0.00085 -0.00093 0.00113
Zn10 -0.00108 -0.00131 0.00030
Zn11 -0.00070 0.00098 -0.00076
Zn12 0.00040 -0.00031 -0.00075
Rb1 0.00100 -0.00019 -0.00021
Rb2 0.00030 -0.00035 -0.00015
Rb3 -0.00069 0.00027 -0.00013
Rb4 -0.00039 0.00012 -0.00032
Cs1 0.00055 -0.00001 -0.00027
Cs2 0.00012 -0.00010 0.00033
Cs3 -0.00031 -0.00011 -0.00047
Cs4 -0.00015 0.00015 0.00074
Au1 0.00193 0.00067 -0.00048
Au2 -0.00154 -0.00048 -0.00107
Au3 0.00203 0.00037 0.00052
Au4 -0.00134 -0.00054 -0.00105

H25 moved by 0.01500 0.00001 0.00002
H1 -0.00014 0.00001 0.00004
H2 -0.00055 -0.00058 0.00036
H3 0.00017 -0.00014 -0.00010
H4 0.00051 0.00079 -0.00035
H5 -0.00003 0.00014 0.00047
H6 0.00008 0.00001 0.00004
H7 -0.00009 -0.00057 -0.00076
H8 0.00006 -0.00035 -0.00015
H9 -0.00005 0.00004 0.00009
H10 0.00030 0.00102 0.00044
H11 0.00030 0.00045 0.00052
H12 -0.00020 0.00020 -0.00005
H13 -0.00017 0.00040 0.00041
H14 0.00023 0.00008 -0.00006
H15 -0.00105 0.00008 -0.00063
H16 -0.00039 0.00023 0.00012
H17 -0.00048 0.00004 0.00021
H18 0.00089 -0.00024 0.00037
H19 -0.00033 -0.00039 0.00039
H20 -0.00014 -0.00014 0.00033
H21 0.00085 -0.00029 -0.00163
H22 -0.00012 0.00000 -0.00025
H23 0.00006 0.00024 -0.00052
H24 -0.00083 0.00040 0.00060
H25 -0.03939 -0.02127 0.00529
H26 -0.00001 -0.00033 0.00049
H27 0.00509 0.00284 -0.00641
H28 0.00032 0.00077 0.00097
H29 0.00021 0.00009 0.00044
H30 0.00118 0.00013 0.00026
H31 -0.00050 0.00051 0.00046
H32 0.00528 0.00482 0.00497
H33 -0.00084 0.00011 -0.00066
H34 -0.00030 -0.00030 0.00045
H35 -0.00066 -0.00034 -0.00021
H36 0.00094 -0.00009 0.00070
Zn1 -0.00004 0.00097 -0.00045
Zn2 -0.00005 -0.00015 0.00014
Zn3 0.00084 -0.00067 0.00069
Zn4 -0.00037 -0.00112 0.00044
Zn5 -0.00070 0.00031 -0.00030
Zn6 0.00005 -0.00015 0.00023
Zn7 0.01364 0.00833 -0.00964
Zn8 0.01136 0.00794 0.00383
Zn9 0.00167 -0.00138 0.00029
Zn10 -0.00093 -0.00136 0.00035
Zn11 -0.00061 0.00095 -0.00074
Zn12 0.00008 0.00017 -0.00042
Rb1 0.00091 0.00032 -0.00043
Rb2 0.00029 -0.00031 0.00003
Rb3 -0.00082 -0.00023 -0.00028
Rb4 -0.00040 0.00009 -0.00014
Cs1 0.00051 -0.00002 0.00026
Cs2 0.00218 -0.00051 0.00031
Cs3 -0.00031 -0.00009 -0.00036
Cs4 0.00050 -0.00045 0.00023
Au1 0.00285 -0.00002 0.00044
Au2 -0.00151 -0.00087 -0.00060
Au3 0.00197 0.00043 0.00052
Au4 -0.00136 -0.00056 -0.00104

H25 moved by -0.01500 -0.00001 -0.00002
H1 -0.00013 0.00000 0.00005
H2 -0.00054 -0.00061 0.00034
H3 0.00018 -0.00015 -0.00010
H4 0.00051 0.00081 -0.00035
H5 -0.00003 0.00016 0.00046
H6 0.00008 0.00001 0.00005
H7 -0.00010 -0.00055 -0.00073
H8 0.00005 -0.00036 -0.00012
H9 -0.00005 0.00005 0.00012
H10 0.00020 0.00068 0.00072
H11 0.00034 0.00000 -0.00002
H12 0.00014 0.00011 0.00012
H13 -0.00014 0.00039 0.00042
H14 0.00024 0.00009 -0.00002
H15 -0.00106 0.00008 -0.00060
H16 -0.00015 -0.00040 0.00009
H17 -0.00040 -0.00006 0.00034
H18 0.00088 -0.00025 0.00046
H19 -0.00034 0.00002 0.00007
H20 -0.00015 0.00035 -0.00015
H21 -0.00072 -0.00012 0.00028
H22 -0.00015 -0.00007 -0.00020
H23 0.00001 -0.00005 -0.00024
H24 -0.00090 0.00061 0.00032
H25 0.03968 0.02060 -0.00586
H26 0.00012 -0.00040 -0.00127
H27 -0.00623 -0.00273 0.00678
H28 -0.00011 0.00069 0.00086
H29 0.00009 0.00024 0.00028
H30 0.00135 0.00010 0.00009
H31 -0.00001 0.00058 0.00089
H32 -0.00460 -0.00512 -0.00543
H33 -0.00138 -0.00002 -0.00070
H34 -0.00035 -0.00029 0.00040
H35 -0.00073 -0.00018 -0.00011
H36 0.00099 -0.00009 0.00070
Zn1 -0.00003 0.00097 -0.00048
Zn2 -0.00007 -0.00016 0.00011
Zn3 0.00087 -0.00067 0.00067
Zn4 0.00000 -0.00147 0.00104
Zn5 -0.00014 0.00091 -0.00024
Zn6 0.00030 0.00033 0.00008
Zn7 -0.01245 -0.00577 0.00845
Zn8 -0.01220 -0.00937 -0.00449
Zn9 -0.00012 -0.00026 0.00185
Zn10 -0.00093 -0.00125 0.00047
Zn11 -0.00069 0.00094 -0.00071
Zn12 0.00043 0.00019 -0.00032
Rb1 0.00113 -0.00072 0.00008
Rb2 0.00031 -0.00039 -0.00006
Rb3 -0.00057 0.00079 -0.00023
Rb4 -0.00035 0.00016 -0.00028
Cs1 0.00045 0.00006 -0.00007
Cs2 -0.00163 0.00075 -0.00049
Cs3 -0.00033 -0.00009 -0.00045
Cs4 -0.00105 -0.00008 0.00079
Au1 0.00119 0.00134 -0.00151
Au2 -0.00118 -0.00020 -0.00160
Au3 0.00186 0.00042 0.00046
Au4 -0.00138 -0.00054 -0.00100

H25 moved by -0.00080 0.01498 -0.00002
H1 -0.00009 0.00003 -0.00001
H2 -0.00055 -0.00058 0.00036
H3 0.00015 -0.00012 -0.00009
H4 0.00050 0.00078 -0.00036
H5 -0.00005 0.00014 0.00049
H6 0.00011 -0.00001 0.00003
H7 -0.00010 -0.00058 -0.00073
H8 0.00006 -0.00035 -0.00013
H9 -0.00005 0.00002 0.00009
H10 0.00040 0.00106 -0.00011
H11 0.00016 0.00081 0.00008
H12 -0.00014 -0.00016 -0.00001
H13 -0.00016 0.00039 0.00045
H14 0.00023 0.00009 -0.00003
H15 -0.00105 0.00009 -0.00060
H16 -0.00025 -0.00074 0.00126
H17 -0.00046 0.00001 0.00028
H18 0.00080 0.00013 0.00039
H19 -0.00045 -0.00033 0.00031
H20 -0.00035 0.00000 0.00037
H21 -0.00030 -0.00049 -0.00039
H22 -0.00016 0.00001 -0.00028
H23 0.00009 0.00022 -0.00045
H24 -0.00075 0.00097 0.00048
H25 -0.01825 -0.04961 -0.00377
H26 -0.00006 0.00650 0.00534
H27 0.00088 0.00011 -0.00336
H28 0.00021 0.00076 0.00107
H29 0.00020 0.00027 0.00029
H30 0.00125 0.00001 0.00024
H31 -0.00009 0.00381 -0.00497
H32 0.00092 0.00139 0.00297
H33 -0.00133 0.00039 -0.00032
H34 -0.00028 -0.00031 0.00034
H35 -0.00077 -0.00018 -0.00011
H36 0.00102 0.00001 0.00084
Zn1 -0.00002 0.00102 -0.00048
Zn2 -0.00006 -0.00017 0.00011
Zn3 0.00086 -0.00068 0.00067
Zn4 -0.00052 0.00027 0.00072
Zn5 -0.00084 -0.00058 -0.00088
Zn6 -0.00043 -0.00014 0.00007
Zn7 0.00650 0.01271 -0.00555
Zn8 0.00902 0.01915 0.00736
Zn9 0.00295 -0.00060 -0.00103
Zn10 -0.00099 -0.00118 0.00030
Zn11 -0.00075 0.00092 -0.00067
Zn12 0.00028 0.00004 -0.00042
Rb1 0.00077 0.00026 -0.00040
Rb2 0.00031 -0.00032 -0.00016
Rb3 -0.00088 -0.00021 -0.00032
Rb4 -0.00035 0.00011 -0.00020
Cs1 0.00048 0.00004 0.00024
Cs2 -0.00124 0.00202 -0.00016
Cs3 -0.00031 -0.00009 -0.00042
Cs4 -0.00004 -0.00038 -0.00001
Au1 0.00346 0.00201 0.00141
Au2 -0.00009 0.00141 0.00034
Au3 0.00195 0.00045 0.00049
Au4 -0.00136 -0.00055 -0.00096

H25 moved by 0.00080 -0.01498 0.00002
H1 -0.00018 -0.00001 0.00009
H2 -0.00054 -0.00061 0.00035
H3 0.00020 -0.00017 -0.00011
H4 0.00052 0.00082 -0.00033
H5 0.00000 0.00017 0.00044
H6 0.00006 0.00004 0.00006
H7 -0.00009 -0.00054 -0.00076
H8 0.00005 -0.00036 -0.00015
H9 -0.00005 0.00007 0.00011
H10 0.00010 0.00063 0.00126
H11 0.00048 -0.00036 0.00040
H12 0.00009 0.00046 0.00007
H13 -0.00015 0.00040 0.00039
H14 0.00025 0.00008 -0.00005
H15 -0.00106 0.00007 -0.00063
H16 -0.00028 0.00056 -0.00102
H17 -0.00041 -0.00003 0.00027
H18 0.00096 -0.00061 0.00044
H19 -0.00021 -0.00004 0.00015
H20 0.00006 0.00021 -0.00019
H21 0.00046 0.00007 -0.00099
H22 -0.00012 -0.00008 -0.00017
H23 -0.00002 -0.00003 -0.00031
H24 -0.00098 0.00005 0.00044
H25 0.01928 0.04966 0.00399
H26 0.00018 -0.00746 -0.00625
H27 -0.00213 -0.00009 0.00382
H28 0.00001 0.00070 0.00076
H29 0.00009 0.00006 0.00043
H30 0.00128 0.00021 0.00011
H31 -0.00042 -0.00262 0.00619
H32 -0.00012 -0.00158 -0.00337
H33 -0.00088 -0.00028 -0.00104
H34 -0.00037 -0.00028 0.00051
H35 -0.00063 -0.00034 -0.00020
H36 0.00091 -0.00019 0.00056
Zn1 -0.00006 0.00092 -0.00044
Zn2 -0.00006 -0.00013 0.00014
Zn3 0.00085 -0.00066 0.00070
Zn4 0.00015 -0.00283 0.00076
Zn5 0.00000 0.00179 0.00033
Zn6 0.00077 0.00033 0.00023
Zn7 -0.00505 -0.01040 0.00445
Zn8 -0.01078 -0.02108 -0.00877
Zn9 -0.00142 -0.00110 0.00320
Zn10 -0.00087 -0.00142 0.00052
Zn11 -0.00056 0.00097 -0.00078
Zn12 0.00024 0.00032 -0.00032
Rb1 0.00127 -0.00066 0.00005
Rb2 0.00029 -0.00038 0.00013
Rb3 -0.00051 0.00077 -0.00020
Rb4 -0.00040 0.00014 -0.00022
Cs1 0.00048 0.00000 -0.00006
Cs2 0.00168 -0.00171 -0.00004
Cs3 -0.00032 -0.00009 -0.00039
Cs4 -0.00051 -0.00007 0.00105
Au1 0.00057 -0.00065 -0.00249
Au2 -0.00261 -0.00244 -0.00252
Au3 0.00188 0.00040 0.00048
Au4 -0.00138 -0.00055 -0.00108

H25 moved by -0.00198 -0.00056 0.01486
H1 -0.00016 0.00005 0.00013
H2 -0.00054 -0.00059 0.00026
H3 0.00022 -0.00017 -0.00015
H4 0.00051 0.00082 -0.00025
H5 0.00001 0.00016 0.00038
H6 0.00010 -0.00002 0.00006
H7 -0.00012 -0.00055 -0.00009
H8 -0.00002 -0.00043 0.00046
H9 0.00008 -0.00002 0.00055
H10 0.00008 0.00010 0.00125
H11 0.00025 0.00031 0.00101
H12 0.00046 -0.00014 0.00013
H13 -0.00014 0.00026 0.00110
H14 0.00010 0.00006 0.00036
H15 -0.00096 0.00013 -0.00021
H16 0.00099 -0.00105 0.00465
H17 -0.00057 -0.00006 0.00040
H18 0.00113 -0.00038 0.00053
H19 -0.00041 -0.00014 0.00024
H20 0.00001 0.00046 0.00021
H21 -0.00123 -0.00013 0.00012
H22 -0.00008 -0.00004 -0.00050
H23 0.00005 -0.00002 -0.00041
H24 -0.00022 0.00078 0.00059
H25 0.01123 -0.00001 -0.07967
H26 0.00083 -0.00253 -0.00306
H27 -0.00037 -0.00047 0.00134
H28 0.00003 0.00095 0.00140
H29 0.00007 0.00015 0.00073
H30 0.00156 0.00040 0.00105
H31 -0.00062 0.00065 0.00127
H32 -0.00142 -0.00070 -0.00197
H33 -0.00139 -0.00011 -0.00166
H34 -0.00028 -0.00046 0.00111
H35 -0.00077 -0.00009 0.00010
H36 0.00108 -0.00009 0.00104
Zn1 -0.00024 0.00118 -0.00105
Zn2 0.00016 -0.00014 -0.00039
Zn3 0.00079 -0.00077 0.00020
Zn4 -0.00062 0.00095 0.00055
Zn5 -0.00046 0.00094 -0.00108
Zn6 0.00058 -0.00024 0.00005
Zn7 -0.01859 -0.01779 0.03979
Zn8 0.01055 0.01901 0.02407
Zn9 0.00142 -0.00099 0.00448
Zn10 -0.00166 -0.00118 -0.00025
Zn11 -0.00080 0.00088 -0.00111
Zn12 0.00053 0.00003 -0.00077
Rb1 0.00100 -0.00042 0.00059
Rb2 0.00030 -0.00037 -0.00130
Rb3 -0.00053 0.00052 0.00047
Rb4 -0.00049 0.00010 -0.00124
Cs1 0.00054 0.00014 -0.00070
Cs2 0.00081 -0.00005 0.00125
Cs3 -0.00031 -0.00012 -0.00104
Cs4 -0.00064 -0.00085 0.00123
Au1 -0.00004 0.00066 -0.00052
Au2 -0.00260 0.00130 0.00467
Au3 0.00208 0.00058 0.00055
Au4 -0.00130 -0.00045 -0.00094

H25 moved by 0.00198 0.00056 -0.01486
H1 -0.00011 -0.00003 -0.00005
H2 -0.00055 -0.00061 0.00045
H3 0.00013 -0.00013 -0.00005
H4 0.00050 0.00078 -0.00044
H5 -0.00007 0.00014 0.00055
H6 0.00006 0.00005 0.00003
H7 -0.00007 -0.00058 -0.00140
H8 0.00012 -0.00028 -0.00074
H9 -0.00018 0.00010 -0.00034
H10 0.00042 0.00160 -0.00009
H11 0.00040 0.00013 -0.00051
H12 -0.00052 0.00045 -0.00005
H13 -0.00017 0.00052 -0.00026
H14 0.00037 0.00011 -0.00044
H15 -0.00115 0.00003 -0.00102
H16 -0.00155 0.00090 -0.00449
H17 -0.00031 0.00004 0.00015
H18 0.00063 -0.00010 0.00031
H19 -0.00026 -0.00024 0.00022
H20 -0.00029 -0.00024 -0.00003
H21 0.00133 -0.00027 -0.00147
H22 -0.00021 -0.00004 0.00006
H23 0.00003 0.00022 -0.00035
H24 -0.00148 0.00023 0.00032
H25 -0.01207 -0.00207 0.08098
H26 -0.00072 0.00180 0.00226
H27 -0.00091 0.00052 -0.00089
H28 0.00018 0.00051 0.00043
H29 0.00023 0.00018 0.00000
H30 0.00097 -0.00017 -0.00069
H31 0.00012 0.00045 0.00007
H32 0.00225 0.00053 0.00160
H33 -0.00082 0.00021 0.00030
H34 -0.00036 -0.00013 -0.00026
H35 -0.00063 -0.00043 -0.00042
H36 0.00085 -0.00009 0.00036
Zn1 0.00016 0.00076 0.00012
Zn2 -0.00028 -0.00016 0.00064
Zn3 0.00093 -0.00057 0.00116
Zn4 0.00026 -0.00356 0.00092
Zn5 -0.00038 0.00028 0.00054
Zn6 -0.00023 0.00043 0.00024
Zn7 0.02156 0.02193 -0.04299
Zn8 -0.01193 -0.02075 -0.02443
Zn9 0.00013 -0.00067 -0.00237
Zn10 -0.00021 -0.00143 0.00106
Zn11 -0.00050 0.00101 -0.00034
Zn12 -0.00001 0.00033 0.00002
Rb1 0.00104 0.00002 -0.00096
Rb2 0.00030 -0.00032 0.00126
Rb3 -0.00086 0.00004 -0.00100
Rb4 -0.00026 0.00014 0.00081
Cs1 0.00042 -0.00010 0.00088
Cs2 -0.00038 0.00037 -0.00143
Cs3 -0.00033 -0.00006 0.00023
Cs4 0.00009 0.00033 -0.00018
Au1 0.00408 0.00069 -0.00056
Au2 -0.00008 -0.00243 -0.00704
Au3 0.00176 0.00028 0.00042
Au4 -0.00144 -0.00065 -0.00110

H26 moved by 0.01500 0.00001 0.00002
H1 -0.00014 0.00001 0.00004
H2 -0.00055 -0.00059 0.00035
H3 0.00017 -0.00014 -0.00009
H4 0.00051 0.00079 -0.00033
H5 -0.00002 0.00015 0.00047
H6 0.00008 0.00001 0.00004
H7 -0.00009 -0.00056 -0.00079
H8 0.00006 -0.00035 -0.00017
H9 -0.00006 0.00005 0.00007
H10 0.00023 0.00070 0.00051
H11 0.00042 0.00019 0.00052
H12 -0.00003 0.00023 0.00001
H13 -0.00017 0.00041 0.00036
H14 0.00024 0.00008 -0.00007
H15 -0.00106 0.00008 -0.00064
H16 -0.00058 -0.00006 -0.00052
H17 -0.00047 -0.00006 0.00021
H18 0.00103 -0.00011 0.00044
H19 -0.00072 -0.00049 0.00019
H20 0.00004 0.00037 0.00016
H21 0.00009 -0.00023 -0.00079
H22 -0.00013 -0.00029 -0.00049
H23 0.00042 0.00034 -0.00039
H24 -0.00082 0.00062 0.00064
H25 0.00011 -0.00060 0.00005
H26 -0.04179 0.02758 0.00452
H27 -0.00024 -0.00009 0.00028
H28 0.00015 0.00077 0.00088
H29 0.00023 0.00014 0.00035
H30 0.00127 0.00008 0.00019
H31 -0.00036 0.00023 0.00075
H32 0.00652 -0.00727 0.00309
H33 0.00526 -0.00016 -0.00766
H34 -0.00032 -0.00029 0.00045
H35 -0.00070 -0.00021 -0.00020
H36 0.00094 -0.00008 0.00070
Zn1 -0.00004 0.00094 -0.00043
Zn2 -0.00006 -0.00014 0.00015
Zn3 0.00086 -0.00065 0.00072
Zn4 -0.00032 -0.00143 0.00055
Zn5 0.00012 0.00032 0.00039
Zn6 0.00020 0.00002 0.00023
Zn7 0.00123 0.00222 -0.00072
Zn8 0.01715 -0.01920 0.00411
Zn9 0.01063 -0.00186 -0.00468
Zn10 -0.00093 -0.00136 0.00044
Zn11 -0.00065 0.00098 -0.00070
Zn12 0.00018 0.00020 -0.00036
Rb1 0.00105 -0.00043 -0.00069
Rb2 0.00029 -0.00033 0.00006
Rb3 -0.00099 0.00059 -0.00060
Rb4 -0.00037 0.00012 -0.00009
Cs1 0.00049 0.00004 0.00022
Cs2 0.00074 0.00013 0.00005
Cs3 -0.00031 -0.00009 -0.00036
Cs4 0.00020 -0.00048 0.00045
Au1 0.00143 -0.00013 -0.00061
Au2 -0.00105 -0.00061 -0.00067
Au3 0.00196 0.00042 0.00049
Au4 -0.00136 -0.00056 -0.00106

H26 moved by -0.01500 -0.00001 -0.00002
H1 -0.00013 0.00001 0.00004
H2 -0.00054 -0.00061 0.00036
H3 0.00018 -0.00015 -0.00011
H4 0.00051 0.00080 -0.00037
H5 -0.00003 0.00016 0.00046
H6 0.00008 0.00001 0.00005
H7 -0.00010 -0.00057 -0.00070
H8 0.00005 -0.00036 -0.00011
H9 -0.00004 0.00004 0.00013
H10 0.00028 0.00099 0.00064
H11 0.00023 0.00025 -0.00003
H12 -0.00003 0.00007 0.00005
H13 -0.00015 0.00038 0.00047
H14 0.00023 0.00008 -0.00001
H15 -0.00105 0.00008 -0.00059
H16 0.00005 -0.00012 0.00073
H17 -0.00040 0.00003 0.00033
H18 0.00074 -0.00037 0.00040
H19 0.00006 0.00011 0.00027
H20 -0.00033 -0.00017 0.00003
H21 0.00008 -0.00019 -0.00059
H22 -0.00015 0.00022 0.00004
H23 -0.00036 -0.00016 -0.00037
H24 -0.00092 0.00040 0.00028
H25 0.00024 -0.00039 -0.00148
H26 0.04187 -0.02930 -0.00462
H27 -0.00104 0.00013 0.00018
H28 0.00006 0.00068 0.00095
H29 0.00007 0.00018 0.00038
H30 0.00126 0.00015 0.00016
H31 -0.00015 0.00088 0.00057
H32 -0.00586 0.00719 -0.00350
H33 -0.00734 0.00023 0.00619
H34 -0.00032 -0.00030 0.00040
H35 -0.00069 -0.00031 -0.00011
H36 0.00099 -0.00010 0.00070
Zn1 -0.00004 0.00101 -0.00049
Zn2 -0.00006 -0.00016 0.00010
Zn3 0.00086 -0.00069 0.00065
Zn4 -0.00005 -0.00116 0.00094
Zn5 -0.00096 0.00087 -0.00093
Zn6 0.00015 0.00016 0.00008
Zn7 0.00001 0.00009 0.00005
Zn8 -0.01800 0.01913 -0.00469
Zn9 -0.00910 0.00017 0.00645
Zn10 -0.00093 -0.00125 0.00038
Zn11 -0.00065 0.00091 -0.00075
Zn12 0.00034 0.00016 -0.00039
Rb1 0.00099 0.00004 0.00034
Rb2 0.00030 -0.00036 -0.00009
Rb3 -0.00040 -0.00004 0.00009
Rb4 -0.00038 0.00013 -0.00033
Cs1 0.00047 0.00000 -0.00003
Cs2 -0.00024 0.00022 -0.00024
Cs3 -0.00032 -0.00009 -0.00044
Cs4 -0.00075 -0.00003 0.00056
Au1 0.00259 0.00148 -0.00044
Au2 -0.00165 -0.00048 -0.00154
Au3 0.00187 0.00043 0.00049
Au4 -0.00138 -0.00054 -0.00098

H26 moved by -0.00080 0.01498 -0.00002
H1 -0.00014 0.00001 0.00004
H2 -0.00056 -0.00062 0.00036
H3 0.00018 -0.00015 -0.00010
H4 0.00051 0.00082 -0.00038
H5 -0.00003 0.00015 0.00047
H6 0.00007 0.00003 0.00005
H7 -0.00009 -0.00055 -0.00081
H8 0.00006 -0.00035 -0.00021
H9 -0.00007 0.00006 0.00006
H10 0.00048 0.00145 0.00073
H11 0.00031 0.00047 0.00059
H12 -0.00007 0.00031 0.00031
H13 -0.00017 0.00041 0.00035
H14 0.00026 0.00008 -0.00009
H15 -0.00108 0.00006 -0.00068
H16 -0.00038 0.00096 -0.00129
H17 -0.00043 0.00007 0.00037
H18 0.00084 -0.00037 0.00033
H19 -0.00067 0.00000 0.00019
H20 -0.00019 0.00015 0.00000
H21 0.00004 -0.00021 -0.00057
H22 -0.00016 0.00000 -0.00009
H23 0.00029 0.00006 -0.00039
H24 -0.00073 0.00047 0.00027
H25 0.00022 0.00660 -0.00268
H26 0.03202 -0.07504 0.01970
H27 -0.00049 0.00067 0.00017
H28 0.00006 0.00082 0.00087
H29 0.00011 0.00014 0.00028
H30 0.00116 0.00040 0.00003
H31 -0.00097 0.00289 0.00056
H32 -0.00023 0.00295 -0.00268
H33 -0.00297 -0.00056 0.00207
H34 -0.00038 -0.00026 0.00040
H35 -0.00061 -0.00025 -0.00025
H36 0.00093 -0.00016 0.00058
Zn1 -0.00002 0.00094 -0.00040
Zn2 -0.00009 -0.00015 0.00018
Zn3 0.00087 -0.00065 0.00075
Zn4 0.00037 -0.00170 0.00026
Zn5 -0.00121 0.00169 0.00019
Zn6 -0.00008 -0.00036 -0.00038
Zn7 -0.00071 0.00011 0.00073
Zn8 -0.02727 0.04614 -0.01090
Zn9 0.00145 0.00418 -0.00572
Zn10 -0.00084 -0.00133 0.00045
Zn11 -0.00058 0.00099 -0.00065
Zn12 0.00017 0.00014 -0.00033
Rb1 0.00128 0.00016 -0.00012
Rb2 0.00028 -0.00032 0.00030
Rb3 -0.00074 0.00001 -0.00047
Rb4 -0.00035 0.00016 -0.00009
Cs1 0.00046 0.00004 0.00007
Cs2 0.00045 0.00146 -0.00012
Cs3 -0.00032 -0.00010 -0.00031
Cs4 -0.00044 0.00084 -0.00017
Au1 0.00136 0.00421 0.00230
Au2 -0.00171 0.00219 -0.00355
Au3 0.00193 0.00042 0.00048
Au4 -0.00140 -0.00057 -0.00108

H26 moved by 0.00080 -0.01498 0.00002
H1 -0.00013 0.00001 0.00004
H2 -0.00054 -0.00057 0.00034
H3 0.00018 -0.00014 -0.00010
H4 0.00050 0.00077 -0.00032
H5 -0.00002 0.00016 0.00046
H6 0.00009 0.00000 0.00004
H7 -0.00010 -0.00058 -0.00069
H8 0.00005 -0.00036 -0.00007
H9 -0.00003 0.00002 0.00015
H10 0.00002 0.00024 0.00043
H11 0.00034 -0.00002 -0.00010
H12 0.00002 -0.00001 -0.00024
H13 -0.00015 0.00037 0.00049
H14 0.00021 0.00008 0.00001
H15 -0.00103 0.00010 -0.00056
H16 -0.00016 -0.00114 0.00147
H17 -0.00044 -0.00010 0.00018
H18 0.00092 -0.00011 0.00050
H19 0.00002 -0.00037 0.00027
H20 -0.00010 0.00006 0.00017
H21 0.00011 -0.00021 -0.00081
H22 -0.00012 -0.00008 -0.00036
H23 -0.00023 0.00013 -0.00036
H24 -0.00100 0.00055 0.00065
H25 0.00015 -0.00736 0.00123
H26 -0.02937 0.07092 -0.01945
H27 -0.00077 -0.00063 0.00027
H28 0.00015 0.00064 0.00096
H29 0.00018 0.00019 0.00044
H30 0.00138 -0.00017 0.00032
H31 0.00048 -0.00184 0.00074
H32 0.00103 -0.00313 0.00228
H33 0.00075 0.00068 -0.00340
H34 -0.00026 -0.00033 0.00045
H35 -0.00079 -0.00027 -0.00007
H36 0.00100 -0.00003 0.00082
Zn1 -0.00006 0.00101 -0.00052
Zn2 -0.00003 -0.00015 0.00007
Zn3 0.00085 -0.00069 0.00062
Zn4 -0.00074 -0.00090 0.00122
Zn5 0.00036 -0.00049 -0.00074
Zn6 0.00042 0.00054 0.00069
Zn7 0.00193 0.00228 -0.00135
Zn8 0.02406 -0.04389 0.00930
Zn9 -0.00005 -0.00583 0.00811
Zn10 -0.00103 -0.00128 0.00037
Zn11 -0.00072 0.00091 -0.00080
Zn12 0.00035 0.00022 -0.00041
Rb1 0.00076 -0.00056 -0.00023
Rb2 0.00032 -0.00037 -0.00033
Rb3 -0.00065 0.00055 -0.00004
Rb4 -0.00039 0.00009 -0.00033
Cs1 0.00050 0.00001 0.00012
Cs2 -0.00005 -0.00115 -0.00010
Cs3 -0.00031 -0.00008 -0.00050
Cs4 -0.00010 -0.00143 0.00124
Au1 0.00268 -0.00290 -0.00340
Au2 -0.00100 -0.00326 0.00132
Au3 0.00190 0.00044 0.00049
Au4 -0.00135 -0.00053 -0.00096

H26 moved by -0.00198 -0.00056 0.01486
H1 -0.00011 0.00007 0.00007
H2 -0.00054 -0.00059 0.00029
H3 0.00023 -0.00015 -0.00015
H4 0.00052 0.00081 -0.00032
H5 -0.00001 0.00016 0.00042
H6 0.00010 -0.00003 0.00005
H7 -0.00011 -0.00054 -0.00013
H8 -0.00001 -0.00043 0.00042
H9 0.00006 -0.00001 0.00051
H10 0.00051 0.00070 0.00136
H11 0.00057 0.00056 0.00060
H12 0.00053 -0.00029 0.00027
H13 -0.00012 0.00026 0.00102
H14 0.00013 0.00008 0.00032
H15 -0.00096 0.00014 -0.00024
H16 0.00059 -0.00153 0.00283
H17 -0.00058 0.00007 0.00038
H18 0.00103 -0.00004 0.00055
H19 0.00007 -0.00005 0.00047
H20 -0.00004 -0.00067 0.00016
H21 0.00023 -0.00025 -0.00080
H22 -0.00041 0.00052 0.00019
H23 -0.00026 -0.00002 -0.00053
H24 -0.00092 0.00056 0.00058
H25 0.00107 0.00506 -0.00309
H26 0.00831 0.01838 -0.06142
H27 -0.00089 0.00027 -0.00083
H28 0.00013 0.00068 0.00128
H29 0.00007 0.00003 0.00088
H30 0.00154 -0.00012 0.00066
H31 -0.00075 0.00197 -0.00083
H32 -0.00192 0.00151 -0.00281
H33 -0.00242 -0.00021 0.00135
H34 -0.00027 -0.00044 0.00103
H35 -0.00083 -0.00039 0.00016
H36 0.00113 -0.00008 0.00116
Zn1 -0.00023 0.00115 -0.00098
Zn2 0.00013 -0.00016 -0.00035
Zn3 0.00081 -0.00078 0.00022
Zn4 -0.00046 -0.00011 0.00136
Zn5 -0.00289 -0.00135 -0.00063
Zn6 0.00024 0.00003 0.00025
Zn7 0.00052 0.00051 0.00374
Zn8 0.00936 -0.02120 0.01525
Zn9 -0.01173 0.00041 0.03290
Zn10 -0.00131 -0.00123 0.00004
Zn11 -0.00084 0.00082 -0.00124
Zn12 0.00056 0.00031 -0.00070
Rb1 0.00100 -0.00021 0.00078
Rb2 0.00028 -0.00044 -0.00117
Rb3 -0.00045 0.00010 0.00073
Rb4 -0.00050 0.00013 -0.00116
Cs1 0.00051 -0.00005 -0.00059
Cs2 0.00009 0.00020 0.00094
Cs3 -0.00030 -0.00008 -0.00097
Cs4 -0.00063 -0.00120 0.00211
Au1 0.00237 0.00201 0.00171
Au2 -0.00283 -0.00490 0.00220
Au3 0.00192 0.00052 0.00055
Au4 -0.00131 -0.00044 -0.00088

H26 moved by 0.00198 0.00056 -0.01486
H1 -0.00016 -0.00005 0.00001
H2 -0.00055 -0.00060 0.00042
H3 0.00012 -0.00014 -0.00005
H4 0.00050 0.00079 -0.00037
H5 -0.00004 0.00015 0.00051
H6 0.00006 0.00006 0.00003
H7 -0.00008 -0.00058 -0.00136
H8 0.00012 -0.00028 -0.00069
H9 -0.00016 0.00010 -0.00030
H10 0.00000 0.00100 -0.00020
H11 0.00007 -0.00012 -0.00012
H12 -0.00059 0.00059 -0.00019
H13 -0.00020 0.00052 -0.00018
H14 0.00035 0.00009 -0.00040
H15 -0.00115 0.00002 -0.00099
H16 -0.00115 0.00135 -0.00265
H17 -0.00029 -0.00009 0.00016
H18 0.00074 -0.00044 0.00029
H19 -0.00073 -0.00032 -0.00001
H20 -0.00024 0.00086 0.00001
H21 -0.00007 -0.00017 -0.00059
H22 0.00011 -0.00058 -0.00060
H23 0.00033 0.00021 -0.00023
H24 -0.00081 0.00046 0.00034
H25 -0.00069 -0.00603 0.00163
H26 -0.00987 -0.01852 0.06322
H27 -0.00037 -0.00022 0.00128
H28 0.00008 0.00077 0.00055
H29 0.00022 0.00030 -0.00016
H30 0.00100 0.00035 -0.00032
H31 0.00024 -0.00087 0.00217
H32 0.00274 -0.00177 0.00242
H33 0.00021 0.00030 -0.00272
H34 -0.00037 -0.00015 -0.00019
H35 -0.00056 -0.00014 -0.00047
H36 0.00080 -0.00010 0.00025
Zn1 0.00015 0.00079 0.00005
Zn2 -0.00025 -0.00015 0.00060
Zn3 0.00090 -0.00056 0.00114
Zn4 0.00009 -0.00249 0.00011
Zn5 0.00207 0.00256 0.00003
Zn6 0.00011 0.00017 0.00005
Zn7 0.00072 0.00181 -0.00441
Zn8 -0.01020 0.02015 -0.01511
Zn9 0.01485 -0.00253 -0.03371
Zn10 -0.00056 -0.00138 0.00078
Zn11 -0.00047 0.00107 -0.00022
Zn12 -0.00004 0.00005 -0.00004
Rb1 0.00104 -0.00018 -0.00115
Rb2 0.00032 -0.00025 0.00114
Rb3 -0.00095 0.00046 -0.00126
Rb4 -0.00025 0.00012 0.00074
Cs1 0.00045 0.00009 0.00076
Cs2 0.00035 0.00012 -0.00112
Cs3 -0.00033 -0.00010 0.00016
Cs4 0.00008 0.00062 -0.00102
Au1 0.00167 -0.00067 -0.00279
Au2 0.00015 0.00391 -0.00449
Au3 0.00191 0.00033 0.00043
Au4 -0.00143 -0.00067 -0.00115

H27 moved by 0.01500 0.00001 0.00002
H1 -0.00017 0.00001 0.00010
H2 -0.00060 -0.00065 0.00033
H3 0.00021 -0.00017 -0.00012
H4 0.00056 0.00085 -0.00037
H5 0.00000 0.00016 0.00043
H6 0.00006 0.00002 0.00006
H7 -0.00009 -0.00056 -0.00061
H8 0.00004 -0.00037 -0.00002
H9 -0.00001 0.00003 0.00020
H10 0.00009 0.00073 0.00104
H11 0.00033 0.00019 0.00080
H12 0.00056 0.00010 0.00002
H13 -0.00013 0.00034 0.00061
H14 0.00020 0.00008 0.00003
H15 -0.00102 0.00009 -0.00054
H16 -0.00069 0.00016 0.00048
H17 -0.00078 -0.00002 0.00038
H18 0.00156 -0.00012 0.00010
H19 -0.00032 0.00003 0.00056
H20 -0.00017 0.00008 0.00018
H21 0.00018 -0.00021 -0.00083
H22 -0.00011 -0.00003 -0.00029
H23 0.00008 -0.00008 -0.00076
H24 -0.00107 0.00054 0.00059
H25 0.00580 0.00133 0.00039
H26 0.00046 -0.00023 -0.00061
H27 -0.13387 -0.00751 -0.01555
H28 0.00002 0.00072 0.00128
H29 0.00015 0.00009 0.00060
H30 0.00121 0.00010 0.00016
H31 0.00455 0.00063 0.00212
H32 0.00367 0.00088 -0.00017
H33 -0.00173 -0.00011 -0.00085
H34 -0.00035 -0.00032 0.00061
H35 -0.00063 -0.00024 -0.00009
H36 0.00093 -0.00010 0.00070
Zn1 -0.00012 0.00102 -0.00056
Zn2 0.00001 -0.00015 0.00003
Zn3 0.00081 -0.00070 0.00057
Zn4 -0.00050 -0.00111 -0.00010
Zn5 -0.00178 0.00063 -0.00023
Zn6 0.00068 0.00001 -0.00075
Zn7 0.11216 0.00749 0.01245
Zn8 -0.00059 -0.00379 -0.00058
Zn9 0.00126 -0.00058 0.00165
Zn10 -0.00077 -0.00119 0.00019
Zn11 -0.00055 0.00090 -0.00085
Zn12 0.00018 0.00013 -0.00060
Rb1 0.00096 0.00019 0.00038
Rb2 0.00028 -0.00035 -0.00024
Rb3 0.00022 0.00183 -0.00111
Rb4 -0.00047 0.00014 -0.00027
Cs1 0.00046 0.00003 0.00003
Cs2 0.00139 -0.00027 0.00018
Cs3 -0.00031 -0.00009 -0.00051
Cs4 -0.00039 0.00016 0.00122
Au1 0.00555 0.00027 -0.00048
Au2 0.00209 -0.00092 -0.00090
Au3 0.00188 0.00045 0.00055
Au4 -0.00139 -0.00053 -0.00103

H27 moved by -0.01500 -0.00001 -0.00002
H1 -0.00010 0.00001 -0.00002
H2 -0.00049 -0.00055 0.00038
H3 0.00014 -0.00013 -0.00008
H4 0.00046 0.00075 -0.00033
H5 -0.00005 0.00015 0.00051
H6 0.00010 0.00001 0.00002
H7 -0.00010 -0.00056 -0.00088
H8 0.00007 -0.00034 -0.00026
H9 -0.00009 0.00005 0.00001
H10 0.00041 0.00096 0.00011
H11 0.00031 0.00026 -0.00030
H12 -0.00062 0.00021 0.00005
H13 -0.00018 0.00044 0.00023
H14 0.00027 0.00009 -0.00011
H15 -0.00109 0.00007 -0.00070
H16 0.00014 -0.00033 -0.00028
H17 -0.00010 0.00000 0.00016
H18 0.00022 -0.00036 0.00073
H19 -0.00034 -0.00039 -0.00010
H20 -0.00012 0.00013 0.00000
H21 -0.00002 -0.00021 -0.00055
H22 -0.00017 -0.00004 -0.00016
H23 0.00000 0.00026 -0.00001
H24 -0.00067 0.00048 0.00033
H25 -0.00550 -0.00229 -0.00181
H26 -0.00034 -0.00054 -0.00020
H27 0.14182 0.00813 0.01765
H28 0.00019 0.00074 0.00055
H29 0.00014 0.00024 0.00012
H30 0.00132 0.00012 0.00018
H31 -0.00512 0.00052 -0.00080
H32 -0.00286 -0.00111 -0.00022
H33 -0.00049 0.00020 -0.00051
H34 -0.00030 -0.00027 0.00024
H35 -0.00076 -0.00027 -0.00023
H36 0.00099 -0.00008 0.00070
Zn1 0.00004 0.00092 -0.00036
Zn2 -0.00013 -0.00016 0.00022
Zn3 0.00090 -0.00064 0.00079
Zn4 0.00013 -0.00149 0.00158
Zn5 0.00093 0.00059 -0.00031
Zn6 -0.00032 0.00017 0.00105
Zn7 -0.12002 -0.00579 -0.01476
Zn8 -0.00032 0.00276 0.00035
Zn9 0.00029 -0.00106 0.00050
Zn10 -0.00109 -0.00142 0.00063
Zn11 -0.00075 0.00099 -0.00060
Zn12 0.00034 0.00023 -0.00015
Rb1 0.00110 -0.00060 -0.00074
Rb2 0.00032 -0.00034 0.00021
Rb3 -0.00161 -0.00123 0.00057
Rb4 -0.00028 0.00011 -0.00015
Cs1 0.00050 0.00002 0.00016
Cs2 -0.00096 0.00061 -0.00042
Cs3 -0.00032 -0.00009 -0.00029
Cs4 -0.00016 -0.00068 -0.00020
Au1 -0.00153 0.00107 -0.00059
Au2 -0.00475 -0.00014 -0.00133
Au3 0.00195 0.00040 0.00043
Au4 -0.00135 -0.00058 -0.00101

H27 moved by -0.00080 0.01498 -0.00002
H1 -0.00011 0.00001 -0.00003
H2 -0.00052 -0.00052 0.00036
H3 0.00017 -0.00012 -0.00008
H4 0.00047 0.00073 -0.00032
H5 -0.00003 0.00015 0.00052
H6 0.00009 -0.00001 0.00001
H7 -0.00009 -0.00059 -0.00081
H8 0.00007 -0.00033 -0.00021
H9 -0.00007 0.00002 0.00005
H10 0.00029 0.00054 0.00024
H11 0.00040 0.00039 -0.00020
H12 -0.00008 0.00008 0.00003
H13 -0.00015 0.00041 0.00037
H14 0.00024 0.00010 -0.00008
H15 -0.00107 0.00008 -0.00065
H16 -0.00073 -0.00054 0.00158
H17 -0.00043 0.00007 -0.00024
H18 0.00096 0.00012 0.00037
H19 -0.00020 -0.00017 0.00049
H20 -0.00015 0.00012 0.00013
H21 0.00004 -0.00020 -0.00070
H22 -0.00016 -0.00005 -0.00023
H23 -0.00007 0.00018 -0.00069
H24 -0.00088 0.00050 0.00051
H25 0.00268 -0.00030 -0.00088
H26 -0.00007 0.00025 -0.00013
H27 -0.00163 -0.01942 0.00581
H28 0.00012 0.00064 0.00112
H29 0.00011 0.00041 0.00014
H30 0.00125 0.00003 0.00014
H31 -0.00648 0.00280 -0.00116
H32 0.00092 0.00077 -0.00060
H33 -0.00115 0.00081 -0.00041
H34 -0.00030 -0.00030 0.00021
H35 -0.00074 -0.00023 -0.00012
H36 0.00098 -0.00005 0.00069
Zn1 0.00002 0.00101 -0.00041
Zn2 -0.00010 -0.00018 0.00018
Zn3 0.00087 -0.00066 0.00073
Zn4 -0.00025 -0.00020 0.00080
Zn5 -0.00006 0.00005 -0.00094
Zn6 0.00018 0.00008 0.00088
Zn7 0.00053 0.00829 0.00050
Zn8 0.00133 -0.00018 -0.00031
Zn9 0.00106 -0.00170 0.00051
Zn10 -0.00085 -0.00115 0.00035
Zn11 -0.00070 0.00093 -0.00062
Zn12 0.00032 -0.00002 -0.00040
Rb1 0.00109 0.00041 -0.00050
Rb2 0.00034 -0.00038 0.00000
Rb3 0.00081 0.00327 -0.00231
Rb4 -0.00038 0.00011 -0.00003
Cs1 0.00048 0.00002 0.00019
Cs2 0.00024 0.00239 -0.00145
Cs3 -0.00032 -0.00009 -0.00033
Cs4 0.00022 -0.00061 -0.00062
Au1 -0.00055 0.00213 -0.00053
Au2 0.00158 0.00022 -0.00043
Au3 0.00188 0.00042 0.00049
Au4 -0.00139 -0.00055 -0.00095

H27 moved by 0.00080 -0.01498 0.00002
H1 -0.00016 0.00001 0.00011
H2 -0.00057 -0.00068 0.00035
H3 0.00019 -0.00017 -0.00012
H4 0.00054 0.00087 -0.00038
H5 -0.00002 0.00015 0.00041
H6 0.00007 0.00004 0.00008
H7 -0.00010 -0.00054 -0.00068
H8 0.00004 -0.00038 -0.00007
H9 -0.00003 0.00006 0.00015
H10 0.00022 0.00116 0.00091
H11 0.00025 0.00005 0.00069
H12 0.00002 0.00023 0.00004
H13 -0.00016 0.00038 0.00047
H14 0.00023 0.00007 0.00000
H15 -0.00104 0.00007 -0.00058
H16 0.00018 0.00038 -0.00140
H17 -0.00044 -0.00009 0.00079
H18 0.00081 -0.00060 0.00046
H19 -0.00045 -0.00020 -0.00003
H20 -0.00013 0.00008 0.00005
H21 0.00012 -0.00022 -0.00068
H22 -0.00011 -0.00002 -0.00022
H23 0.00014 0.00001 -0.00008
H24 -0.00085 0.00052 0.00041
H25 -0.00229 -0.00061 -0.00053
H26 0.00019 -0.00102 -0.00067
H27 -0.00080 0.01939 -0.00547
H28 0.00010 0.00081 0.00070
H29 0.00019 -0.00009 0.00059
H30 0.00128 0.00020 0.00020
H31 0.00593 -0.00168 0.00247
H32 -0.00011 -0.00095 0.00022
H33 -0.00106 -0.00072 -0.00095
H34 -0.00035 -0.00029 0.00064
H35 -0.00065 -0.00029 -0.00020
H36 0.00094 -0.00014 0.00071
Zn1 -0.00009 0.00093 -0.00051
Zn2 -0.00002 -0.00012 0.00007
Zn3 0.00084 -0.00068 0.00064
Zn4 -0.00011 -0.00240 0.00068
Zn5 -0.00078 0.00117 0.00040
Zn6 0.00017 0.00009 -0.00059
Zn7 0.00172 -0.00591 -0.00104
Zn8 -0.00218 -0.00085 0.00006
Zn9 0.00049 0.00005 0.00163
Zn10 -0.00101 -0.00146 0.00047
Zn11 -0.00060 0.00097 -0.00083
Zn12 0.00020 0.00038 -0.00034
Rb1 0.00097 -0.00083 0.00011
Rb2 0.00026 -0.00031 -0.00003
Rb3 -0.00212 -0.00262 0.00167
Rb4 -0.00037 0.00014 -0.00038
Cs1 0.00048 0.00002 0.00000
Cs2 0.00019 -0.00217 0.00134
Cs3 -0.00031 -0.00009 -0.00047
Cs4 -0.00076 0.00010 0.00164
Au1 0.00460 -0.00079 -0.00053
Au2 -0.00424 -0.00129 -0.00179
Au3 0.00195 0.00044 0.00049
Au4 -0.00136 -0.00055 -0.00109

H27 moved by -0.00198 -0.00056 0.01486
H1 -0.00012 0.00004 0.00007
H2 -0.00052 -0.00056 0.00033
H3 0.00018 -0.00015 -0.00012
H4 0.00048 0.00078 -0.00027
H5 -0.00003 0.00015 0.00043
H6 0.00011 -0.00001 0.00005
H7 -0.00012 -0.00057 -0.00034
H8 0.00001 -0.00040 0.00021
H9 0.00003 0.00000 0.00032
H10 0.00018 0.00084 0.00060
H11 0.00029 0.00052 0.00044
H12 -0.00008 0.00017 0.00086
H13 -0.00013 0.00030 0.00087
H14 0.00017 0.00008 0.00017
H15 -0.00100 0.00011 -0.00042
H16 -0.00133 0.00018 0.00056
H17 -0.00043 0.00004 0.00052
H18 0.00035 -0.00036 0.00058
H19 -0.00026 -0.00008 0.00032
H20 -0.00013 0.00013 0.00020
H21 0.00000 -0.00026 -0.00072
H22 -0.00009 -0.00001 -0.00037
H23 -0.00010 -0.00007 -0.00049
H24 -0.00081 0.00060 0.00048
H25 -0.00720 -0.00464 -0.00077
H26 0.00006 -0.00048 -0.00144
H27 0.00086 0.00648 -0.01698
H28 0.00015 0.00083 0.00168
H29 0.00017 0.00003 0.00080
H30 0.00126 0.00011 0.00040
H31 -0.00103 0.00228 -0.00102
H32 -0.00024 -0.00057 -0.00203
H33 -0.00115 -0.00051 -0.00168
H34 -0.00033 -0.00039 0.00085
H35 -0.00069 -0.00021 0.00002
H36 0.00096 -0.00009 0.00083
Zn1 -0.00015 0.00113 -0.00078
Zn2 0.00007 -0.00016 -0.00017
Zn3 0.00081 -0.00074 0.00040
Zn4 0.00065 -0.00066 -0.00062
Zn5 -0.00078 0.00035 -0.00020
Zn6 -0.00024 -0.00020 -0.00001
Zn7 0.00423 0.00176 0.00875
Zn8 -0.00007 0.00067 0.00405
Zn9 -0.00006 -0.00060 0.00243
Zn10 -0.00088 -0.00109 -0.00005
Zn11 -0.00057 0.00087 -0.00100
Zn12 0.00017 0.00004 -0.00079
Rb1 0.00081 -0.00032 0.00079
Rb2 0.00024 -0.00035 -0.00062
Rb3 -0.00234 -0.00233 0.00281
Rb4 -0.00036 0.00017 -0.00086
Cs1 0.00048 0.00004 -0.00014
Cs2 -0.00040 -0.00134 0.00226
Cs3 -0.00031 -0.00009 -0.00069
Cs4 0.00055 -0.00111 0.00002
Au1 0.00455 -0.00018 0.00101
Au2 0.00363 -0.00020 -0.00114
Au3 0.00190 0.00050 0.00059
Au4 -0.00139 -0.00049 -0.00099

H27 moved by 0.00198 0.00056 -0.01486
H1 -0.00015 -0.00002 0.00001
H2 -0.00057 -0.00063 0.00038
H3 0.00018 -0.00014 -0.00008
H4 0.00053 0.00082 -0.00042
H5 -0.00003 0.00015 0.00050
H6 0.00005 0.00004 0.00004
H7 -0.00007 -0.00056 -0.00116
H8 0.00010 -0.00031 -0.00049
H9 -0.00013 0.00008 -0.00012
H10 0.00033 0.00085 0.00055
H11 0.00036 -0.00008 0.00006
H12 0.00003 0.00014 -0.00079
H13 -0.00018 0.00049 -0.00004
H14 0.00030 0.00009 -0.00025
H15 -0.00111 0.00005 -0.00082
H16 0.00078 -0.00034 -0.00036
H17 -0.00045 -0.00006 0.00002
H18 0.00142 -0.00012 0.00025
H19 -0.00040 -0.00030 0.00014
H20 -0.00015 0.00008 -0.00002
H21 0.00015 -0.00015 -0.00066
H22 -0.00019 -0.00006 -0.00008
H23 0.00017 0.00026 -0.00027
H24 -0.00092 0.00042 0.00044
H25 0.00756 0.00368 -0.00068
H26 0.00005 -0.00029 0.00063
H27 -0.00332 -0.00644 0.01730
H28 0.00006 0.00063 0.00015
H29 0.00013 0.00030 -0.00008
H30 0.00127 0.00012 -0.00005
H31 0.00056 -0.00117 0.00237
H32 0.00105 0.00038 0.00164
H33 -0.00107 0.00060 0.00032
H34 -0.00031 -0.00020 -0.00001
H35 -0.00071 -0.00031 -0.00034
H36 0.00097 -0.00010 0.00057
Zn1 0.00008 0.00082 -0.00015
Zn2 -0.00019 -0.00015 0.00042
Zn3 0.00090 -0.00060 0.00097
Zn4 -0.00102 -0.00194 0.00210
Zn5 -0.00007 0.00087 -0.00034
Zn6 0.00060 0.00038 0.00031
Zn7 -0.00201 0.00061 -0.00926
Zn8 -0.00077 -0.00169 -0.00429
Zn9 0.00160 -0.00104 -0.00029
Zn10 -0.00098 -0.00152 0.00087
Zn11 -0.00072 0.00102 -0.00045
Zn12 0.00035 0.00032 0.00004
Rb1 0.00127 -0.00013 -0.00122
Rb2 0.00036 -0.00034 0.00059
Rb3 0.00102 0.00301 -0.00340
Rb4 -0.00039 0.00008 0.00044
Cs1 0.00048 0.00000 0.00033
Cs2 0.00083 0.00155 -0.00239
Cs3 -0.00032 -0.00009 -0.00011
Cs4 -0.00109 0.00059 0.00100
Au1 -0.00050 0.00152 -0.00208
Au2 -0.00629 -0.00088 -0.00109
Au3 0.00193 0.00036 0.00039
Au4 -0.00135 -0.00061 -0.00105

H28 moved by 0.01500 0.00001 0.00002
H1 -0.00014 0.00000 0.00004
H2 -0.00055 -0.00060 0.00036
H3 0.00018 -0.00015 -0.00010
H4 0.00051 0.00080 -0.00036
H5 -0.00003 0.00017 0.00047
H6 0.00007 0.00002 0.00004
H7 -0.00004 -0.00037 -0.00090
H8 0.00007 -0.00020 0.00006
H9 -0.00025 0.00010 0.00006
H10 0.00025 0.00085 0.00055
H11 0.00033 0.00023 0.00022
H12 -0.00004 0.00016 0.00001
H13 -0.00025 0.00082 0.00009
H14 0.00022 0.00013 -0.00009
H15 -0.00107 0.00010 -0.00069
H16 -0.00029 -0.00008 0.00006
H17 -0.00043 -0.00001 0.00025
H18 0.00088 -0.00024 0.00040
H19 -0.00035 -0.00012 0.00005
H20 -0.00009 0.00030 -0.00006
H21 0.00022 -0.00018 -0.00104
H22 -0.00015 -0.00037 0.00000
H23 0.00014 0.00001 -0.00017
H24 0.00047 -0.00039 0.00038
H25 0.00040 -0.00035 -0.00076
H26 0.00010 -0.00043 -0.00037
H27 -0.00071 0.00003 0.00026
H28 -0.03970 -0.02049 0.00949
H29 -0.00001 0.00007 0.00105
H30 0.00781 0.00331 -0.00598
H31 -0.00025 0.00055 0.00069
H32 0.00041 -0.00012 -0.00026
H33 -0.00113 0.00005 -0.00068
H34 -0.00043 -0.00050 0.00047
H35 0.00392 0.00471 0.00525
H36 0.00127 -0.00001 0.00075
Zn1 -0.00008 0.00097 -0.00077
Zn2 -0.00022 -0.00033 0.00017
Zn3 0.00062 -0.00095 0.00074
Zn4 -0.00018 -0.00132 0.00077
Zn5 -0.00042 0.00062 -0.00024
Zn6 0.00017 0.00010 0.00018
Zn7 0.00062 0.00107 -0.00037
Zn8 -0.00058 -0.00053 -0.00014
Zn9 0.00080 -0.00080 0.00107
Zn10 0.01365 0.00743 -0.01033
Zn11 0.00009 0.00041 -0.00159
Zn12 0.01054 0.00733 0.00302
Rb1 0.00103 -0.00020 -0.00013
Rb2 0.00029 -0.00037 0.00007
Rb3 -0.00067 0.00028 -0.00014
Rb4 -0.00038 0.00016 -0.00013
Cs1 0.00033 -0.00044 -0.00011
Cs2 0.00101 -0.00002 -0.00029
Cs3 -0.00036 0.00027 -0.00060
Cs4 0.00026 0.00003 0.00051
Au1 0.00202 0.00066 -0.00058
Au2 -0.00128 -0.00052 -0.00110
Au3 0.00174 -0.00029 0.00050
Au4 -0.00033 -0.00134 -0.00005

H28 moved by -0.01500 -0.00001 -0.00002
H1 -0.00013 0.00002 0.00004
H2 -0.00054 -0.00059 0.00035
H3 0.00018 -0.00015 -0.00010
H4 0.00050 0.00080 -0.00034
H5 -0.00003 0.00013 0.00046
H6 0.00009 0.00001 0.00004
H7 -0.00015 -0.00076 -0.00060
H8 0.00004 -0.00051 -0.00035
H9 0.00015 -0.00002 0.00014
H10 0.00025 0.00085 0.00060
H11 0.00032 0.00022 0.00027
H12 -0.00003 0.00015 0.00005
H13 -0.00007 -0.00003 0.00071
H14 0.00026 0.00004 0.00001
H15 -0.00105 0.00006 -0.00055
H16 -0.00025 -0.00009 0.00012
H17 -0.00044 -0.00001 0.00029
H18 0.00088 -0.00024 0.00044
H19 -0.00031 -0.00025 0.00041
H20 -0.00020 -0.00009 0.00024
H21 -0.00006 -0.00024 -0.00034
H22 -0.00013 0.00030 -0.00044
H23 -0.00007 0.00019 -0.00060
H24 -0.00215 0.00138 0.00052
H25 -0.00003 -0.00058 -0.00068
H26 0.00001 -0.00034 -0.00043
H27 -0.00055 0.00002 0.00019
H28 0.04012 0.02204 -0.00859
H29 0.00031 0.00022 -0.00035
H30 -0.00541 -0.00316 0.00641
H31 -0.00026 0.00056 0.00064
H32 0.00039 -0.00008 -0.00013
H33 -0.00108 0.00004 -0.00068
H34 -0.00021 -0.00007 0.00035
H35 -0.00521 -0.00514 -0.00549
H36 0.00067 -0.00017 0.00066
Zn1 0.00001 0.00096 -0.00015
Zn2 0.00009 0.00003 0.00008
Zn3 0.00111 -0.00039 0.00063
Zn4 -0.00018 -0.00128 0.00072
Zn5 -0.00041 0.00060 -0.00030
Zn6 0.00017 0.00008 0.00013
Zn7 0.00061 0.00124 -0.00030
Zn8 -0.00025 -0.00047 -0.00011
Zn9 0.00074 -0.00084 0.00106
Zn10 -0.01556 -0.01042 0.01184
Zn11 -0.00139 0.00148 0.00013
Zn12 -0.01010 -0.00670 -0.00350
Rb1 0.00101 -0.00020 -0.00022
Rb2 0.00031 -0.00032 -0.00009
Rb3 -0.00072 0.00027 -0.00038
Rb4 -0.00036 0.00009 -0.00028
Cs1 0.00063 0.00047 0.00028
Cs2 -0.00059 0.00034 0.00007
Cs3 -0.00028 -0.00045 -0.00021
Cs4 -0.00092 -0.00051 0.00048
Au1 0.00201 0.00068 -0.00049
Au2 -0.00140 -0.00055 -0.00112
Au3 0.00210 0.00114 0.00046
Au4 -0.00243 0.00025 -0.00200

H28 moved by -0.00080 0.01498 -0.00002
H1 -0.00016 -0.00003 0.00005
H2 -0.00056 -0.00060 0.00038
H3 0.00019 -0.00019 -0.00010
H4 0.00054 0.00081 -0.00040
H5 0.00000 0.00019 0.00045
H6 0.00006 0.00005 0.00005
H7 0.00007 -0.00033 -0.00142
H8 -0.00006 0.00021 -0.00033
H9 -0.00016 -0.00023 0.00010
H10 0.00025 0.00083 0.00061
H11 0.00032 0.00023 0.00026
H12 -0.00003 0.00013 0.00003
H13 -0.00031 -0.00016 0.00149
H14 0.00023 0.00010 -0.00013
H15 -0.00110 0.00045 -0.00062
H16 -0.00026 -0.00010 0.00015
H17 -0.00045 -0.00001 0.00029
H18 0.00089 -0.00023 0.00043
H19 -0.00030 -0.00020 -0.00002
H20 -0.00003 0.00020 -0.00002
H21 0.00028 0.00033 -0.00044
H22 -0.00033 -0.00019 -0.00005
H23 -0.00005 0.00021 -0.00010
H24 -0.00180 0.00053 0.00060
H25 0.00021 -0.00044 -0.00049
H26 0.00010 -0.00029 -0.00044
H27 -0.00064 -0.00006 0.00032
H28 -0.01922 -0.04892 -0.00437
H29 -0.00019 0.00708 0.00631
H30 0.00346 0.00034 -0.00376
H31 -0.00022 0.00053 0.00059
H32 0.00033 -0.00001 -0.00012
H33 -0.00109 0.00014 -0.00059
H34 0.00040 0.00266 -0.00493
H35 -0.00022 0.00133 0.00315
H36 0.00074 0.00018 0.00103
Zn1 -0.00032 0.00242 -0.00052
Zn2 -0.00061 -0.00032 0.00014
Zn3 0.00063 -0.00187 0.00005
Zn4 -0.00017 -0.00123 0.00072
Zn5 -0.00041 0.00059 -0.00030
Zn6 0.00018 0.00007 0.00013
Zn7 0.00057 0.00132 -0.00050
Zn8 -0.00040 -0.00066 -0.00020
Zn9 0.00072 -0.00086 0.00111
Zn10 0.00524 0.01142 -0.00469
Zn11 0.00180 0.00130 -0.00270
Zn12 0.00933 0.02039 0.00858
Rb1 0.00103 -0.00020 -0.00021
Rb2 0.00032 -0.00034 -0.00003
Rb3 -0.00068 0.00031 -0.00013
Rb4 -0.00037 0.00014 -0.00037
Cs1 0.00018 -0.00059 0.00001
Cs2 0.00033 -0.00075 -0.00078
Cs3 -0.00048 0.00023 -0.00064
Cs4 -0.00133 0.00134 0.00060
Au1 0.00204 0.00067 -0.00048
Au2 -0.00134 -0.00051 -0.00110
Au3 0.00313 0.00215 0.00209
Au4 -0.00030 0.00045 0.00125

H28 moved by 0.00080 -0.01498 0.00002
H1 -0.00011 0.00005 0.00003
H2 -0.00053 -0.00060 0.00032
H3 0.00017 -0.00010 -0.00010
H4 0.00047 0.00079 -0.00030
H5 -0.00005 0.00011 0.00048
H6 0.00010 -0.00002 0.00004
H7 -0.00026 -0.00079 -0.00007
H8 0.00017 -0.00092 0.00006
H9 0.00006 0.00032 0.00010
H10 0.00026 0.00087 0.00054
H11 0.00032 0.00021 0.00022
H12 -0.00003 0.00018 0.00003
H13 -0.00001 0.00097 -0.00071
H14 0.00024 0.00007 0.00005
H15 -0.00101 -0.00029 -0.00061
H16 -0.00028 -0.00007 0.00003
H17 -0.00042 -0.00002 0.00026
H18 0.00087 -0.00026 0.00040
H19 -0.00037 -0.00018 0.00048
H20 -0.00026 0.00001 0.00019
H21 -0.00013 -0.00075 -0.00094
H22 0.00005 0.00012 -0.00039
H23 0.00013 -0.00002 -0.00066
H24 0.00009 0.00049 0.00031
H25 0.00015 -0.00049 -0.00095
H26 0.00001 -0.00048 -0.00037
H27 -0.00062 0.00011 0.00013
H28 0.01893 0.04941 0.00441
H29 0.00047 -0.00657 -0.00548
H30 -0.00094 -0.00008 0.00410
H31 -0.00030 0.00057 0.00073
H32 0.00047 -0.00019 -0.00027
H33 -0.00112 -0.00004 -0.00077
H34 -0.00106 -0.00333 0.00588
H35 -0.00117 -0.00186 -0.00345
H36 0.00118 -0.00037 0.00038
Zn1 0.00025 -0.00051 -0.00040
Zn2 0.00049 0.00001 0.00012
Zn3 0.00108 0.00054 0.00133
Zn4 -0.00019 -0.00137 0.00077
Zn5 -0.00042 0.00063 -0.00024
Zn6 0.00017 0.00011 0.00017
Zn7 0.00066 0.00099 -0.00017
Zn8 -0.00044 -0.00033 -0.00005
Zn9 0.00082 -0.00078 0.00103
Zn10 -0.00739 -0.01406 0.00598
Zn11 -0.00309 0.00065 0.00121
Zn12 -0.00801 -0.01910 -0.00810
Rb1 0.00101 -0.00020 -0.00014
Rb2 0.00028 -0.00035 0.00002
Rb3 -0.00072 0.00025 -0.00039
Rb4 -0.00038 0.00011 -0.00003
Cs1 0.00077 0.00063 0.00017
Cs2 0.00009 0.00101 0.00056
Cs3 -0.00015 -0.00041 -0.00017
Cs4 0.00077 -0.00185 0.00041
Au1 0.00199 0.00067 -0.00059
Au2 -0.00135 -0.00056 -0.00113
Au3 0.00071 -0.00134 -0.00115
Au4 -0.00245 -0.00158 -0.00327

H28 moved by -0.00198 -0.00056 0.01486
H1 -0.00012 0.00005 0.00012
H2 -0.00051 -0.00059 0.00028
H3 0.00022 -0.00019 -0.00016
H4 0.00049 0.00081 -0.00025
H5 -0.00002 0.00015 0.00037
H6 0.00012 0.00000 0.00007
H7 -0.00027 -0.00132 -0.00014
H8 -0.00003 -0.00022 0.00060
H9 0.00037 -0.00023 0.00020
H10 0.00024 0.00085 0.00121
H11 0.00027 0.00016 0.00085
H12 0.00009 0.00010 0.00044
H13 0.00019 -0.00064 0.00516
H14 0.00009 0.00007 0.00004
H15 -0.00086 -0.00004 -0.00053
H16 -0.00018 -0.00020 0.00075
H17 -0.00057 -0.00003 0.00066
H18 0.00097 -0.00019 0.00078
H19 -0.00041 -0.00036 0.00042
H20 -0.00011 -0.00001 0.00001
H21 0.00025 -0.00007 -0.00003
H22 -0.00023 -0.00001 -0.00018
H23 0.00025 0.00043 -0.00065
H24 -0.00194 0.00106 0.00010
H25 0.00021 -0.00033 -0.00022
H26 0.00001 -0.00043 -0.00005
H27 -0.00026 0.00025 0.00104
H28 0.01587 0.00193 -0.07947
H29 0.00098 -0.00201 -0.00227
H30 0.00157 -0.00031 0.00089
H31 -0.00009 0.00039 0.00129
H32 0.00032 -0.00003 0.00004
H33 -0.00097 0.00003 -0.00038
H34 -0.00077 -0.00007 0.00076
H35 -0.00226 -0.00062 -0.00166
H36 0.00072 -0.00035 -0.00037
Zn1 -0.00056 0.00325 -0.00073
Zn2 0.00033 -0.00056 0.00008
Zn3 0.00070 -0.00035 -0.00010
Zn4 -0.00037 -0.00108 0.00018
Zn5 -0.00051 0.00050 -0.00074
Zn6 0.00040 0.00010 -0.00037
Zn7 -0.00007 0.00127 -0.00091
Zn8 -0.00017 -0.00063 -0.00054
Zn9 0.00060 -0.00089 0.00071
Zn10 -0.02335 -0.02306 0.04159
Zn11 -0.00017 0.00077 0.00277
Zn12 0.01086 0.02099 0.02562
Rb1 0.00102 -0.00025 -0.00073
Rb2 0.00021 -0.00036 -0.00097
Rb3 -0.00069 0.00033 -0.00099
Rb4 -0.00042 0.00010 -0.00144
Cs1 0.00057 0.00009 0.00115
Cs2 -0.00019 -0.00056 0.00030
Cs3 -0.00013 -0.00023 0.00022
Cs4 0.00000 0.00000 0.00164
Au1 0.00200 0.00076 -0.00044
Au2 -0.00124 -0.00039 -0.00106
Au3 0.00084 0.00252 0.00640
Au4 -0.00331 -0.00034 -0.00136

H28 moved by 0.00198 0.00056 -0.01486
H1 -0.00015 -0.00003 -0.00004
H2 -0.00058 -0.00060 0.00043
H3 0.00013 -0.00011 -0.00004
H4 0.00053 0.00078 -0.00045
H5 -0.00004 0.00016 0.00057
H6 0.00004 0.00003 0.00002
H7 0.00008 0.00019 -0.00137
H8 0.00014 -0.00049 -0.00089
H9 -0.00048 0.00032 -0.00001
H10 0.00027 0.00085 -0.00007
H11 0.00037 0.00028 -0.00037
H12 -0.00015 0.00021 -0.00038
H13 -0.00049 0.00141 -0.00430
H14 0.00039 0.00010 -0.00012
H15 -0.00125 0.00020 -0.00071
H16 -0.00036 0.00004 -0.00058
H17 -0.00030 0.00001 -0.00012
H18 0.00080 -0.00029 0.00005
H19 -0.00025 -0.00001 0.00002
H20 -0.00018 0.00021 0.00017
H21 -0.00010 -0.00034 -0.00136
H22 -0.00004 -0.00006 -0.00027
H23 -0.00019 -0.00025 -0.00010
H24 0.00023 -0.00006 0.00083
H25 0.00015 -0.00061 -0.00122
H26 0.00010 -0.00034 -0.00076
H27 -0.00101 -0.00021 -0.00060
H28 -0.01441 0.00045 0.07870
H29 -0.00069 0.00229 0.00300
H30 0.00099 0.00054 -0.00054
H31 -0.00043 0.00071 0.00003
H32 0.00048 -0.00017 -0.00042
H33 -0.00124 0.00007 -0.00098
H34 0.00012 -0.00051 0.00008
H35 0.00083 0.00007 0.00133
H36 0.00121 0.00017 0.00178
Zn1 0.00049 -0.00130 -0.00018
Zn2 -0.00046 0.00025 0.00019
Zn3 0.00102 -0.00099 0.00147
Zn4 0.00001 -0.00153 0.00131
Zn5 -0.00033 0.00072 0.00020
Zn6 -0.00005 0.00009 0.00068
Zn7 0.00132 0.00103 0.00024
Zn8 -0.00067 -0.00036 0.00029
Zn9 0.00094 -0.00075 0.00143
Zn10 0.01968 0.01866 -0.03856
Zn11 -0.00115 0.00114 -0.00420
Zn12 -0.00975 -0.01971 -0.02609
Rb1 0.00102 -0.00015 0.00039
Rb2 0.00039 -0.00034 0.00096
Rb3 -0.00070 0.00022 0.00048
Rb4 -0.00032 0.00015 0.00104
Cs1 0.00039 -0.00005 -0.00096
Cs2 0.00061 0.00088 -0.00055
Cs3 -0.00051 0.00005 -0.00101
Cs4 -0.00056 -0.00052 -0.00066
Au1 0.00203 0.00057 -0.00063
Au2 -0.00145 -0.00068 -0.00117
Au3 0.00297 -0.00161 -0.00528
Au4 0.00055 -0.00078 -0.00067

H29 moved by 0.01500 0.00001 0.00002
H1 -0.00014 0.00000 0.00005
H2 -0.00055 -0.00060 0.00036
H3 0.00018 -0.00015 -0.00009
H4 0.00051 0.00080 -0.00036
H5 -0.00003 0.00016 0.00047
H6 0.00007 0.00002 0.00004
H7 -0.00008 -0.00065 -0.00083
H8 0.00012 -0.00040 0.00008
H9 -0.00004 0.00016 0.00008
H10 0.00025 0.00085 0.00051
H11 0.00033 0.00023 0.00020
H12 -0.00004 0.00017 0.00000
H13 -0.00034 0.00050 -0.00037
H14 0.00025 0.00007 -0.00007
H15 -0.00101 0.00017 -0.00058
H16 -0.00030 -0.00006 0.00002
H17 -0.00043 -0.00001 0.00024
H18 0.00087 -0.00025 0.00038
H19 -0.00036 -0.00031 0.00017
H20 0.00065 0.00042 -0.00005
H21 0.00014 0.00009 -0.00050
H22 -0.00054 -0.00018 -0.00026
H23 0.00014 0.00021 -0.00036
H24 -0.00082 0.00033 0.00029
H25 0.00024 -0.00041 -0.00079
H26 0.00014 -0.00042 -0.00047
H27 -0.00062 -0.00002 0.00025
H28 -0.00005 0.00043 0.00172
H29 -0.04254 0.02818 0.00697
H30 0.00155 0.00001 0.00020
H31 -0.00026 0.00056 0.00064
H32 0.00036 -0.00007 -0.00026
H33 -0.00112 0.00006 -0.00068
H34 -0.00046 -0.00069 0.00065
H35 0.00560 -0.00773 0.00354
H36 0.00813 -0.00003 -0.00617
Zn1 -0.00012 0.00081 -0.00068
Zn2 -0.00010 -0.00024 0.00021
Zn3 0.00157 -0.00081 0.00148
Zn4 -0.00017 -0.00134 0.00079
Zn5 -0.00040 0.00063 -0.00022
Zn6 0.00016 0.00010 0.00020
Zn7 0.00060 0.00109 -0.00028
Zn8 -0.00050 -0.00049 -0.00007
Zn9 0.00076 -0.00078 0.00112
Zn10 -0.00029 -0.00020 -0.00009
Zn11 0.01070 -0.00004 -0.00776
Zn12 0.01687 -0.01802 0.00433
Rb1 0.00103 -0.00020 -0.00014
Rb2 0.00032 -0.00036 0.00012
Rb3 -0.00068 0.00029 -0.00016
Rb4 -0.00038 0.00015 -0.00010
Cs1 -0.00011 0.00009 -0.00057
Cs2 0.00072 -0.00024 -0.00005
Cs3 -0.00012 -0.00012 -0.00085
Cs4 -0.00076 -0.00089 0.00009
Au1 0.00203 0.00066 -0.00057
Au2 -0.00128 -0.00054 -0.00113
Au3 0.00225 0.00052 0.00080
Au4 -0.00187 -0.00149 -0.00145

H29 moved by -0.01500 -0.00001 -0.00002
H1 -0.00013 0.00002 0.00003
H2 -0.00054 -0.00059 0.00034
H3 0.00017 -0.00014 -0.00011
H4 0.00051 0.00079 -0.00034
H5 -0.00002 0.00014 0.00046
H6 0.00009 0.00001 0.00004
H7 -0.00011 -0.00047 -0.00067
H8 -0.00001 -0.00031 -0.00036
H9 -0.00006 -0.00007 0.00013
H10 0.00025 0.00084 0.00063
H11 0.00032 0.00022 0.00029
H12 -0.00002 0.00014 0.00007
H13 0.00003 0.00030 0.00118
H14 0.00023 0.00010 -0.00001
H15 -0.00111 -0.00001 -0.00066
H16 -0.00024 -0.00011 0.00016
H17 -0.00045 -0.00001 0.00030
H18 0.00089 -0.00023 0.00045
H19 -0.00030 -0.00007 0.00029
H20 -0.00092 -0.00020 0.00022
H21 0.00002 -0.00051 -0.00088
H22 0.00026 0.00011 -0.00018
H23 -0.00007 -0.00002 -0.00040
H24 -0.00091 0.00069 0.00063
H25 0.00012 -0.00053 -0.00065
H26 -0.00003 -0.00035 -0.00034
H27 -0.00064 0.00007 0.00021
H28 0.00027 0.00108 0.00011
H29 0.04299 -0.02703 -0.00725
H30 0.00099 0.00022 0.00014
H31 -0.00025 0.00054 0.00068
H32 0.00043 -0.00013 -0.00012
H33 -0.00109 0.00004 -0.00068
H34 -0.00018 0.00009 0.00019
H35 -0.00685 0.00709 -0.00382
H36 -0.00636 -0.00014 0.00768
Zn1 0.00005 0.00112 -0.00024
Zn2 -0.00003 -0.00007 0.00004
Zn3 0.00015 -0.00051 -0.00011
Zn4 -0.00019 -0.00126 0.00070
Zn5 -0.00043 0.00059 -0.00031
Zn6 0.00019 0.00008 0.00011
Zn7 0.00063 0.00122 -0.00039
Zn8 -0.00033 -0.00050 -0.00018
Zn9 0.00078 -0.00086 0.00102
Zn10 -0.00158 -0.00241 0.00091
Zn11 -0.01211 0.00200 0.00693
Zn12 -0.01637 0.01754 -0.00475
Rb1 0.00101 -0.00020 -0.00022
Rb2 0.00028 -0.00033 -0.00014
Rb3 -0.00071 0.00027 -0.00036
Rb4 -0.00037 0.00010 -0.00031
Cs1 0.00107 -0.00005 0.00074
Cs2 -0.00029 0.00053 -0.00015
Cs3 -0.00052 -0.00006 0.00004
Cs4 0.00017 0.00035 0.00092
Au1 0.00200 0.00068 -0.00051
Au2 -0.00140 -0.00053 -0.00110
Au3 0.00159 0.00035 0.00016
Au4 -0.00087 0.00037 -0.00060

H29 moved by -0.00080 0.01498 -0.00002
H1 -0.00013 0.00002 0.00001
H2 -0.00055 -0.00060 0.00036
H3 0.00017 -0.00012 -0.00010
H4 0.00050 0.00079 -0.00035
H5 -0.00004 0.00012 0.00049
H6 0.00008 -0.00001 0.00005
H7 0.00007 0.00001 -0.00056
H8 0.00003 -0.00007 0.00013
H9 -0.00011 0.00019 0.00034
H10 0.00026 0.00086 0.00050
H11 0.00033 0.00023 0.00015
H12 -0.00005 0.00018 -0.00002
H13 0.00002 0.00140 -0.00091
H14 0.00025 0.00012 0.00003
H15 -0.00106 -0.00011 -0.00069
H16 -0.00029 -0.00006 0.00001
H17 -0.00041 -0.00001 0.00021
H18 0.00086 -0.00026 0.00035
H19 -0.00035 -0.00009 0.00039
H20 0.00031 0.00001 -0.00006
H21 0.00027 -0.00034 -0.00080
H22 -0.00047 0.00034 -0.00026
H23 0.00003 0.00006 -0.00049
H24 -0.00100 0.00067 0.00057
H25 0.00011 -0.00037 -0.00074
H26 0.00003 -0.00041 -0.00054
H27 -0.00071 0.00027 0.00009
H28 0.00004 0.00747 -0.00104
H29 0.02881 -0.07053 0.02182
H30 0.00140 0.00079 0.00017
H31 -0.00032 0.00058 0.00064
H32 0.00051 -0.00007 -0.00029
H33 -0.00114 -0.00002 -0.00080
H34 -0.00110 0.00237 0.00037
H35 -0.00130 0.00272 -0.00261
H36 -0.00085 -0.00086 0.00325
Zn1 0.00056 0.00059 -0.00084
Zn2 -0.00025 -0.00046 -0.00035
Zn3 0.00005 0.00043 0.00103
Zn4 -0.00016 -0.00135 0.00082
Zn5 -0.00040 0.00064 -0.00019
Zn6 0.00014 0.00009 0.00022
Zn7 0.00072 0.00111 -0.00031
Zn8 -0.00054 -0.00055 -0.00006
Zn9 0.00083 -0.00077 0.00117
Zn10 -0.00240 -0.00258 0.00129
Zn11 0.00093 0.00609 -0.00774
Zn12 -0.02325 0.04304 -0.01114
Rb1 0.00101 -0.00021 -0.00006
Rb2 0.00031 -0.00031 0.00014
Rb3 -0.00071 0.00028 -0.00026
Rb4 -0.00038 0.00016 0.00014
Cs1 0.00003 -0.00046 -0.00036
Cs2 -0.00006 0.00160 -0.00115
Cs3 -0.00021 0.00016 -0.00044
Cs4 -0.00016 0.00088 0.00032
Au1 0.00198 0.00065 -0.00060
Au2 -0.00132 -0.00054 -0.00112
Au3 0.00126 0.00323 -0.00202
Au4 -0.00221 0.00298 0.00185

H29 moved by 0.00080 -0.01498 0.00002
H1 -0.00015 0.00000 0.00007
H2 -0.00054 -0.00060 0.00035
H3 0.00019 -0.00017 -0.00010
H4 0.00051 0.00080 -0.00035
H5 -0.00001 0.00018 0.00044
H6 0.00008 0.00003 0.00004
H7 -0.00026 -0.00114 -0.00094
H8 0.00008 -0.00064 -0.00041
H9 0.00001 -0.00010 -0.00014
H10 0.00024 0.00083 0.00065
H11 0.00032 0.00022 0.00033
H12 -0.00001 0.00013 0.00008
H13 -0.00034 -0.00061 0.00176
H14 0.00023 0.00004 -0.00011
H15 -0.00105 0.00026 -0.00055
H16 -0.00025 -0.00011 0.00017
H17 -0.00046 -0.00001 0.00033
H18 0.00090 -0.00022 0.00048
H19 -0.00032 -0.00028 0.00007
H20 -0.00059 0.00020 0.00023
H21 -0.00012 -0.00008 -0.00058
H22 0.00018 -0.00041 -0.00018
H23 0.00005 0.00013 -0.00027
H24 -0.00072 0.00035 0.00035
H25 0.00026 -0.00056 -0.00070
H26 0.00008 -0.00036 -0.00027
H27 -0.00055 -0.00022 0.00036
H28 0.00018 -0.00619 0.00288
H29 -0.03098 0.07414 -0.02226
H30 0.00113 -0.00055 0.00019
H31 -0.00020 0.00052 0.00069
H32 0.00029 -0.00013 -0.00009
H33 -0.00107 0.00011 -0.00056
H34 0.00043 -0.00290 0.00051
H35 -0.00009 -0.00326 0.00231
H36 0.00280 0.00066 -0.00189
Zn1 -0.00063 0.00135 -0.00008
Zn2 0.00013 0.00015 0.00060
Zn3 0.00167 -0.00175 0.00035
Zn4 -0.00020 -0.00126 0.00067
Zn5 -0.00043 0.00057 -0.00035
Zn6 0.00021 0.00009 0.00008
Zn7 0.00051 0.00119 -0.00036
Zn8 -0.00030 -0.00044 -0.00019
Zn9 0.00071 -0.00087 0.00096
Zn10 0.00056 -0.00012 -0.00052
Zn11 -0.00207 -0.00418 0.00603
Zn12 0.02604 -0.04588 0.01186
Rb1 0.00103 -0.00019 -0.00030
Rb2 0.00029 -0.00038 -0.00016
Rb3 -0.00068 0.00027 -0.00027
Rb4 -0.00037 0.00009 -0.00055
Cs1 0.00092 0.00050 0.00054
Cs2 0.00047 -0.00121 0.00086
Cs3 -0.00042 -0.00034 -0.00037
Cs4 -0.00038 -0.00140 0.00069
Au1 0.00205 0.00069 -0.00048
Au2 -0.00137 -0.00053 -0.00110
Au3 0.00259 -0.00238 0.00301
Au4 -0.00054 -0.00406 -0.00386

H29 moved by -0.00198 -0.00056 0.01486
H1 -0.00014 0.00002 0.00010
H2 -0.00052 -0.00058 0.00030
H3 0.00020 -0.00019 -0.00015
H4 0.00052 0.00081 -0.00031
H5 -0.00001 0.00017 0.00037
H6 0.00013 0.00001 0.00007
H7 0.00009 -0.00078 0.00001
H8 0.00026 -0.00008 0.00019
H9 0.00037 -0.00038 0.00037
H10 0.00024 0.00086 0.00116
H11 0.00028 0.00016 0.00080
H12 0.00008 0.00010 0.00040
H13 0.00008 -0.00102 0.00314
H14 0.00007 0.00013 -0.00004
H15 -0.00086 0.00037 -0.00040
H16 -0.00016 -0.00020 0.00066
H17 -0.00055 -0.00002 0.00062
H18 0.00097 -0.00018 0.00075
H19 -0.00033 0.00018 0.00033
H20 -0.00081 -0.00009 -0.00006
H21 0.00005 -0.00024 -0.00063
H22 0.00042 -0.00006 0.00015
H23 0.00002 -0.00030 -0.00035
H24 -0.00091 0.00060 0.00044
H25 0.00026 -0.00054 -0.00034
H26 0.00003 -0.00046 0.00012
H27 -0.00039 -0.00019 0.00069
H28 0.00081 0.00642 -0.00143
H29 0.01281 0.02104 -0.06231
H30 0.00111 0.00039 -0.00088
H31 -0.00011 0.00042 0.00122
H32 0.00024 -0.00019 0.00011
H33 -0.00094 0.00007 -0.00028
H34 -0.00058 0.00119 -0.00119
H35 -0.00270 0.00101 -0.00265
H36 -0.00024 -0.00044 0.00245
Zn1 -0.00049 0.00202 0.00018
Zn2 0.00005 -0.00015 0.00028
Zn3 -0.00141 -0.00273 0.00001
Zn4 -0.00035 -0.00111 0.00025
Zn5 -0.00049 0.00049 -0.00070
Zn6 0.00037 0.00008 -0.00033
Zn7 0.00028 0.00127 -0.00067
Zn8 -0.00011 -0.00039 -0.00050
Zn9 0.00057 -0.00094 0.00060
Zn10 -0.00120 -0.00193 0.00444
Zn11 -0.01678 0.00235 0.03289
Zn12 0.01041 -0.02143 0.01553
Rb1 0.00103 -0.00019 -0.00069
Rb2 0.00020 -0.00032 -0.00090
Rb3 -0.00070 0.00024 -0.00085
Rb4 -0.00043 0.00002 -0.00129
Cs1 0.00065 -0.00008 0.00130
Cs2 -0.00003 -0.00126 0.00177
Cs3 -0.00039 -0.00026 0.00041
Cs4 -0.00083 -0.00061 0.00121
Au1 0.00200 0.00078 -0.00040
Au2 -0.00139 -0.00044 -0.00105
Au3 0.00067 -0.00416 0.00369
Au4 -0.00147 0.00075 0.00134

H29 moved by 0.00198 0.00056 -0.01486
H1 -0.00013 -0.00001 -0.00002
H2 -0.00058 -0.00062 0.00041
H3 0.00015 -0.00010 -0.00005
H4 0.00049 0.00078 -0.00039
H5 -0.00005 0.00013 0.00056
H6 0.00003 0.00002 0.00002
H7 -0.00028 -0.00035 -0.00151
H8 -0.00015 -0.00062 -0.00046
H9 -0.00047 0.00047 -0.00017
H10 0.00026 0.00084 -0.00002
H11 0.00037 0.00029 -0.00031
H12 -0.00014 0.00021 -0.00033
H13 -0.00039 0.00181 -0.00230
H14 0.00041 0.00004 -0.00005
H15 -0.00125 -0.00022 -0.00084
H16 -0.00038 0.00004 -0.00048
H17 -0.00033 0.00000 -0.00008
H18 0.00079 -0.00030 0.00008
H19 -0.00032 -0.00056 0.00011
H20 0.00054 0.00031 0.00024
H21 0.00011 -0.00018 -0.00076
H22 -0.00071 -0.00002 -0.00060
H23 0.00005 0.00050 -0.00042
H24 -0.00083 0.00042 0.00049
H25 0.00011 -0.00039 -0.00110
H26 0.00008 -0.00031 -0.00093
H27 -0.00087 0.00024 -0.00024
H28 -0.00062 -0.00493 0.00328
H29 -0.01070 -0.02120 0.06072
H30 0.00142 -0.00016 0.00123
H31 -0.00041 0.00069 0.00010
H32 0.00056 0.00000 -0.00050
H33 -0.00127 0.00002 -0.00108
H34 -0.00006 -0.00177 0.00202
H35 0.00128 -0.00147 0.00232
H36 0.00218 0.00026 -0.00104
Zn1 0.00042 -0.00008 -0.00109
Zn2 -0.00018 -0.00017 -0.00002
Zn3 0.00311 0.00139 0.00142
Zn4 -0.00001 -0.00149 0.00124
Zn5 -0.00035 0.00073 0.00017
Zn6 -0.00003 0.00011 0.00063
Zn7 0.00096 0.00104 0.00000
Zn8 -0.00073 -0.00061 0.00025
Zn9 0.00097 -0.00069 0.00154
Zn10 -0.00068 -0.00070 -0.00362
Zn11 0.01371 -0.00005 -0.03167
Zn12 -0.00985 0.02175 -0.01667
Rb1 0.00101 -0.00021 0.00034
Rb2 0.00040 -0.00037 0.00089
Rb3 -0.00070 0.00032 0.00033
Rb4 -0.00032 0.00022 0.00089
Cs1 0.00031 0.00012 -0.00111
Cs2 0.00043 0.00166 -0.00207
Cs3 -0.00024 0.00007 -0.00120
Cs4 0.00027 0.00010 -0.00023
Au1 0.00203 0.00056 -0.00068
Au2 -0.00129 -0.00063 -0.00118
Au3 0.00314 0.00493 -0.00265
Au4 -0.00129 -0.00185 -0.00337

H30 moved by 0.01500 0.00001 0.00002
H1 -0.00009 0.00006 0.00002
H2 -0.00053 -0.00060 0.00032
H3 0.00017 -0.00013 -0.00011
H4 0.00049 0.00080 -0.00030
H5 -0.00007 0.00009 0.00045
H6 0.00011 -0.00001 0.00005
H7 -0.00028 -0.00066 -0.00033
H8 0.00008 -0.00040 0.00028
H9 0.00039 -0.00006 0.00022
H10 0.00026 0.00085 0.00073
H11 0.00031 0.00020 0.00038
H12 0.00002 0.00014 0.00013
H13 -0.00040 0.00065 0.00048
H14 -0.00010 0.00005 0.00008
H15 -0.00049 0.00032 -0.00095
H16 -0.00022 -0.00013 0.00028
H17 -0.00047 -0.00002 0.00035
H18 0.00091 -0.00023 0.00049
H19 -0.00031 -0.00019 0.00017
H20 -0.00011 0.00006 -0.00013
H21 -0.00002 0.00006 0.00023
H22 -0.00021 -0.00012 -0.00003
H23 0.00001 0.00008 -0.00030
H24 0.00026 0.00019 0.00046
H25 0.00010 -0.00049 -0.00043
H26 0.00006 -0.00050 -0.00013
H27 -0.00068 0.00001 0.00022
H28 0.00675 0.00331 0.00217
H29 0.00042 0.00031 0.00025
H30 -0.14455 -0.01333 -0.03108
H31 -0.00025 0.00052 0.00087
H32 0.00047 -0.00006 -0.00010
H33 -0.00114 0.00004 -0.00067
H34 0.00459 -0.00051 0.00231
H35 0.00206 0.00102 0.00012
H36 0.00049 -0.00015 0.00047
Zn1 -0.00015 0.00108 -0.00115
Zn2 0.00034 -0.00010 -0.00070
Zn3 -0.00019 -0.00068 0.00053
Zn4 -0.00025 -0.00125 0.00063
Zn5 -0.00046 0.00057 -0.00038
Zn6 0.00024 0.00009 0.00004
Zn7 0.00077 0.00126 -0.00056
Zn8 -0.00047 -0.00053 -0.00036
Zn9 0.00086 -0.00087 0.00092
Zn10 0.12202 0.01007 0.02628
Zn11 -0.00021 0.00114 -0.00035
Zn12 0.00039 -0.00299 -0.00143
Rb1 0.00101 -0.00020 -0.00028
Rb2 0.00024 -0.00031 -0.00014
Rb3 -0.00070 0.00028 -0.00032
Rb4 -0.00040 0.00011 -0.00045
Cs1 0.00203 0.00244 -0.00138
Cs2 0.00018 0.00063 0.00080
Cs3 -0.00068 0.00045 0.00058
Cs4 0.00092 -0.00133 0.00169
Au1 0.00197 0.00069 -0.00054
Au2 -0.00140 -0.00051 -0.00104
Au3 0.00423 -0.00004 0.00087
Au4 0.00174 -0.00122 -0.00022

H30 moved by -0.01500 -0.00001 -0.00002
H1 -0.00018 -0.00004 0.00006
H2 -0.00056 -0.00060 0.00039
H3 0.00019 -0.00016 -0.00009
H4 0.00053 0.00080 -0.00040
H5 0.00002 0.00021 0.00049
H6 0.00005 0.00004 0.00003
H7 0.00009 -0.00046 -0.00117
H8 0.00003 -0.00031 -0.00056
H9 -0.00049 0.00015 -0.00001
H10 0.00025 0.00085 0.00042
H11 0.00033 0.00024 0.00011
H12 -0.00008 0.00017 -0.00006
H13 0.00009 0.00014 0.00033
H14 0.00058 0.00012 -0.00016
H15 -0.00163 -0.00017 -0.00028
H16 -0.00033 -0.00003 -0.00010
H17 -0.00040 -0.00001 0.00020
H18 0.00085 -0.00025 0.00034
H19 -0.00035 -0.00019 0.00029
H20 -0.00018 0.00015 0.00031
H21 0.00017 -0.00049 -0.00164
H22 -0.00006 0.00005 -0.00042
H23 0.00007 0.00011 -0.00046
H24 -0.00202 0.00083 0.00044
H25 0.00027 -0.00045 -0.00101
H26 0.00005 -0.00028 -0.00067
H27 -0.00058 0.00004 0.00024
H28 -0.00646 -0.00181 -0.00036
H29 -0.00013 0.00001 0.00048
H30 0.13818 0.01266 0.02876
H31 -0.00026 0.00058 0.00045
H32 0.00033 -0.00015 -0.00029
H33 -0.00107 0.00005 -0.00069
H34 -0.00518 -0.00014 -0.00145
H35 -0.00346 -0.00151 -0.00044
H36 0.00144 -0.00003 0.00093
Zn1 0.00008 0.00086 0.00024
Zn2 -0.00048 -0.00021 0.00096
Zn3 0.00192 -0.00066 0.00084
Zn4 -0.00011 -0.00136 0.00086
Zn5 -0.00037 0.00064 -0.00016
Zn6 0.00010 0.00009 0.00026
Zn7 0.00046 0.00105 -0.00011
Zn8 -0.00037 -0.00046 0.00011
Zn9 0.00068 -0.00077 0.00122
Zn10 -0.11508 -0.01169 -0.02279
Zn11 -0.00110 0.00075 -0.00111
Zn12 0.00019 0.00339 0.00066
Rb1 0.00103 -0.00020 -0.00008
Rb2 0.00036 -0.00038 0.00012
Rb3 -0.00069 0.00027 -0.00020
Rb4 -0.00035 0.00014 0.00004
Cs1 -0.00109 -0.00248 0.00162
Cs2 0.00024 -0.00032 -0.00102
Cs3 0.00004 -0.00063 -0.00140
Cs4 -0.00147 0.00078 -0.00064
Au1 0.00206 0.00064 -0.00053
Au2 -0.00128 -0.00056 -0.00118
Au3 -0.00043 0.00088 0.00010
Au4 -0.00448 0.00011 -0.00182

H30 moved by -0.00080 0.01498 -0.00002
H1 -0.00017 -0.00006 0.00007
H2 -0.00055 -0.00059 0.00039
H3 0.00019 -0.00020 -0.00011
H4 0.00052 0.00080 -0.00040
H5 0.00001 0.00024 0.00045
H6 0.00007 0.00005 0.00005
H7 -0.00005 -0.00084 -0.00106
H8 0.00015 -0.00020 -0.00053
H9 -0.00012 0.00002 0.00012
H10 0.00025 0.00083 0.00051
H11 0.00033 0.00025 0.00017
H12 -0.00005 0.00014 -0.00001
H13 -0.00075 0.00007 0.00169
H14 0.00029 0.00015 -0.00051
H15 -0.00098 0.00035 -0.00075
H16 -0.00027 -0.00007 0.00005
H17 -0.00043 0.00000 0.00023
H18 0.00087 -0.00024 0.00039
H19 -0.00034 -0.00022 0.00024
H20 -0.00020 0.00014 -0.00012
H21 0.00016 -0.00007 -0.00047
H22 -0.00013 -0.00018 -0.00006
H23 0.00001 0.00013 -0.00037
H24 -0.00083 0.00038 0.00040
H25 0.00020 -0.00056 -0.00045
H26 0.00002 -0.00010 -0.00065
H27 -0.00064 -0.00007 0.00022
H28 0.00298 0.00097 0.00085
H29 0.00003 0.00081 0.00066
H30 -0.00351 -0.01972 0.00761
H31 -0.00025 0.00055 0.00043
H32 0.00032 -0.00006 -0.00012
H33 -0.00108 0.00010 -0.00068
H34 -0.00625 0.00207 -0.00174
H35 -0.00001 0.00065 -0.00040
H36 0.00096 0.00062 0.00092
Zn1 -0.00008 0.00195 -0.00043
Zn2 -0.00004 -0.00017 0.00084
Zn3 0.00115 -0.00119 0.00019
Zn4 -0.00013 -0.00125 0.00079
Zn5 -0.00040 0.00062 -0.00023
Zn6 0.00013 0.00006 0.00021
Zn7 0.00068 0.00136 -0.00043
Zn8 -0.00033 -0.00074 -0.00017
Zn9 0.00071 -0.00085 0.00118
Zn10 0.00148 0.00542 0.00240
Zn11 -0.00049 0.00005 -0.00127
Zn12 0.00202 0.00035 -0.00060
Rb1 0.00102 -0.00019 -0.00014
Rb2 0.00030 -0.00034 0.00016
Rb3 -0.00070 0.00028 -0.00017
Rb4 -0.00034 0.00009 -0.00017
Cs1 0.00259 0.00293 -0.00201
Cs2 0.00082 -0.00037 -0.00141
Cs3 -0.00001 -0.00019 -0.00138
Cs4 -0.00081 0.00407 -0.00267
Au1 0.00204 0.00066 -0.00045
Au2 -0.00138 -0.00055 -0.00111
Au3 0.00472 0.00097 0.00147
Au4 -0.00372 0.00094 -0.00160

H30 moved by 0.00080 -0.01498 0.00002
H1 -0.00010 0.00008 0.00001
H2 -0.00054 -0.00061 0.00032
H3 0.00017 -0.00010 -0.00009
H4 0.00049 0.00080 -0.00030
H5 -0.00006 0.00007 0.00048
H6 0.00009 -0.00003 0.00004
H7 -0.00014 -0.00029 -0.00044
H8 -0.00004 -0.00051 0.00025
H9 0.00001 0.00007 0.00009
H10 0.00025 0.00087 0.00064
H11 0.00031 0.00020 0.00032
H12 -0.00001 0.00017 0.00008
H13 0.00044 0.00072 -0.00086
H14 0.00018 0.00002 0.00043
H15 -0.00114 -0.00020 -0.00048
H16 -0.00028 -0.00009 0.00013
H17 -0.00044 -0.00002 0.00031
H18 0.00089 -0.00024 0.00044
H19 -0.00032 -0.00015 0.00022
H20 -0.00009 0.00006 0.00030
H21 0.00000 -0.00034 -0.00091
H22 -0.00015 0.00011 -0.00039
H23 0.00007 0.00006 -0.00039
H24 -0.00090 0.00064 0.00052
H25 0.00016 -0.00037 -0.00099
H26 0.00009 -0.00068 -0.00016
H27 -0.00062 0.00011 0.00024
H28 -0.00279 0.00046 0.00095
H29 0.00027 -0.00049 0.00007
H30 0.00724 0.02007 -0.00694
H31 -0.00026 0.00056 0.00090
H32 0.00048 -0.00014 -0.00026
H33 -0.00113 0.00000 -0.00067
H34 0.00563 -0.00268 0.00260
H35 -0.00139 -0.00119 0.00008
H36 0.00097 -0.00080 0.00048
Zn1 0.00001 -0.00001 -0.00048
Zn2 -0.00009 -0.00013 -0.00058
Zn3 0.00057 -0.00014 0.00118
Zn4 -0.00023 -0.00135 0.00070
Zn5 -0.00044 0.00060 -0.00031
Zn6 0.00021 0.00012 0.00009
Zn7 0.00055 0.00095 -0.00024
Zn8 -0.00051 -0.00025 -0.00009
Zn9 0.00083 -0.00079 0.00095
Zn10 -0.00438 -0.00823 -0.00181
Zn11 -0.00081 0.00185 -0.00019
Zn12 -0.00150 0.00005 -0.00014
Rb1 0.00102 -0.00020 -0.00021
Rb2 0.00030 -0.00035 -0.00018
Rb3 -0.00070 0.00027 -0.00035
Rb4 -0.00040 0.00016 -0.00024
Cs1 -0.00172 -0.00296 0.00228
Cs2 -0.00040 0.00068 0.00119
Cs3 -0.00063 0.00002 0.00058
Cs4 0.00023 -0.00444 0.00352
Au1 0.00200 0.00067 -0.00062
Au2 -0.00131 -0.00052 -0.00112
Au3 -0.00091 -0.00011 -0.00050
Au4 0.00095 -0.00203 -0.00046

H30 moved by -0.00198 -0.00056 0.01486
H1 -0.00016 0.00001 0.00012
H2 -0.00054 -0.00060 0.00032
H3 0.00022 -0.00017 -0.00014
H4 0.00052 0.00081 -0.00031
H5 0.00001 0.00019 0.00042
H6 0.00008 0.00000 0.00007
H7 -0.00013 -0.00053 -0.00067
H8 0.00001 -0.00008 0.00012
H9 0.00008 0.00010 0.00096
H10 0.00024 0.00084 0.00102
H11 0.00029 0.00018 0.00063
H12 0.00005 0.00011 0.00026
H13 -0.00110 0.00079 0.00072
H14 0.00020 0.00014 0.00014
H15 -0.00139 -0.00005 -0.00046
H16 -0.00017 -0.00018 0.00058
H17 -0.00051 -0.00002 0.00051
H18 0.00094 -0.00021 0.00061
H19 -0.00031 -0.00018 0.00017
H20 -0.00018 0.00000 -0.00007
H21 0.00045 -0.00015 -0.00015
H22 -0.00015 -0.00009 -0.00012
H23 0.00006 0.00013 -0.00036
H24 -0.00093 0.00044 0.00035
H25 0.00028 -0.00039 0.00011
H26 0.00007 -0.00052 0.00006
H27 -0.00063 0.00000 0.00045
H28 -0.00703 -0.00385 0.00049
H29 0.00015 0.00011 -0.00068
H30 -0.00861 0.00821 -0.01922
H31 -0.00019 0.00044 0.00110
H32 0.00039 -0.00005 0.00001
H33 -0.00110 0.00006 -0.00054
H34 -0.00040 0.00154 -0.00118
H35 -0.00112 -0.00056 -0.00199
H36 0.00083 -0.00058 -0.00033
Zn1 0.00078 0.00152 -0.00185
Zn2 -0.00037 -0.00041 -0.00012
Zn3 0.00041 -0.00090 0.00065
Zn4 -0.00030 -0.00112 0.00041
Zn5 -0.00048 0.00053 -0.00058
Zn6 0.00032 0.00008 -0.00018
Zn7 0.00069 0.00141 -0.00086
Zn8 -0.00052 -0.00069 -0.00059
Zn9 0.00083 -0.00091 0.00076
Zn10 0.01194 0.00084 0.01089
Zn11 -0.00152 0.00118 0.00054
Zn12 0.00063 0.00116 0.00387
Rb1 0.00101 -0.00021 -0.00046
Rb2 0.00030 -0.00029 -0.00068
Rb3 -0.00070 0.00029 -0.00051
Rb4 -0.00044 0.00011 -0.00085
Cs1 -0.00203 -0.00305 0.00316
Cs2 0.00113 -0.00081 -0.00058
Cs3 -0.00023 -0.00080 -0.00083
Cs4 -0.00029 -0.00311 0.00418
Au1 0.00193 0.00073 -0.00048
Au2 -0.00141 -0.00046 -0.00099
Au3 0.00696 0.00067 0.00108
Au4 0.00113 -0.00166 0.00101

H30 moved by 0.00198 0.00056 -0.01486
H1 -0.00011 0.00000 -0.00004
H2 -0.00055 -0.00060 0.00038
H3 0.00013 -0.00013 -0.00006
H4 0.00050 0.00078 -0.00039
H5 -0.00006 0.00011 0.00051
H6 0.00008 0.00002 0.00001
H7 -0.00006 -0.00059 -0.00084
H8 0.00010 -0.00063 -0.00041
H9 -0.00018 -0.00001 -0.00075
H10 0.00027 0.00085 0.00013
H11 0.00036 0.00026 -0.00014
H12 -0.00011 0.00020 -0.00019
H13 0.00079 -0.00001 0.00011
H14 0.00028 0.00003 -0.00023
H15 -0.00072 0.00020 -0.00078
H16 -0.00037 0.00002 -0.00040
H17 -0.00037 0.00000 0.00004
H18 0.00082 -0.00027 0.00022
H19 -0.00035 -0.00019 0.00029
H20 -0.00011 0.00021 0.00025
H21 -0.00030 -0.00027 -0.00124
H22 -0.00013 0.00002 -0.00032
H23 0.00001 0.00007 -0.00041
H24 -0.00081 0.00058 0.00057
H25 0.00009 -0.00054 -0.00156
H26 0.00004 -0.00025 -0.00086
H27 -0.00063 0.00005 0.00000
H28 0.00722 0.00531 0.00136
H29 0.00015 0.00022 0.00141
H30 0.01224 -0.00797 0.02007
H31 -0.00033 0.00066 0.00022
H32 0.00041 -0.00015 -0.00039
H33 -0.00110 0.00003 -0.00082
H34 -0.00027 -0.00214 0.00200
H35 -0.00028 0.00003 0.00168
H36 0.00110 0.00040 0.00172
Zn1 -0.00085 0.00042 0.00093
Zn2 0.00024 0.00010 0.00038
Zn3 0.00132 -0.00043 0.00072
Zn4 -0.00006 -0.00148 0.00108
Zn5 -0.00036 0.00069 0.00004
Zn6 0.00002 0.00010 0.00048
Zn7 0.00054 0.00090 0.00019
Zn8 -0.00032 -0.00030 0.00034
Zn9 0.00072 -0.00073 0.00137
Zn10 -0.01469 -0.00354 -0.01052
Zn11 0.00022 0.00071 -0.00199
Zn12 -0.00012 -0.00077 -0.00462
Rb1 0.00103 -0.00019 0.00010
Rb2 0.00030 -0.00040 0.00066
Rb3 -0.00070 0.00026 -0.00001
Rb4 -0.00030 0.00013 0.00044
Cs1 0.00290 0.00298 -0.00292
Cs2 -0.00072 0.00113 0.00035
Cs3 -0.00041 0.00062 0.00005
Cs4 -0.00029 0.00274 -0.00326
Au1 0.00210 0.00061 -0.00059
Au2 -0.00127 -0.00061 -0.00124
Au3 -0.00314 0.00020 -0.00009
Au4 -0.00390 0.00055 -0.00305

H31 moved by 0.01500 0.00001 0.00002
H1 -0.00019 -0.00002 0.00024
H2 -0.00058 -0.00067 0.00036
H3 0.00022 -0.00022 -0.00016
H4 0.00054 0.00091 -0.00036
H5 -0.00002 0.00016 0.00035
H6 0.00003 0.00008 0.00012
H7 -0.00011 -0.00056 -0.00070
H8 0.00003 -0.00038 -0.00004
H9 -0.00001 0.00005 0.00021
H10 0.00015 0.00082 0.00166
H11 0.00004 0.00014 0.00100
H12 -0.00055 -0.00038 -0.00115
H13 -0.00014 0.00036 0.00056
H14 0.00020 0.00006 0.00003
H15 -0.00102 0.00008 -0.00054
H16 0.00020 0.00002 0.00057
H17 -0.00103 -0.00058 0.00165
H18 0.00082 0.00002 0.00004
H19 -0.00036 -0.00008 0.00025
H20 -0.00014 0.00011 0.00008
H21 0.00010 -0.00021 -0.00069
H22 -0.00013 -0.00005 -0.00023
H23 0.00006 -0.00008 -0.00050
H24 -0.00089 0.00049 0.00050
H25 -0.00006 -0.00031 -0.00112
H26 -0.00005 -0.00111 -0.00094
H27 0.00425 -0.00598 -0.00014
H28 0.00011 0.00077 0.00109
H29 0.00014 0.00011 0.00051
H30 0.00127 0.00012 0.00025
H31 -0.01664 0.01236 -0.00202
H32 0.00066 -0.00043 -0.00004
H33 -0.00048 0.00142 -0.00107
H34 -0.00033 -0.00031 0.00059
H35 -0.00075 -0.00026 -0.00007
H36 0.00096 -0.00011 0.00074
Zn1 -0.00015 0.00098 -0.00054
Zn2 0.00003 -0.00012 0.00006
Zn3 0.00081 -0.00069 0.00058
Zn4 -0.00307 -0.00092 0.00293
Zn5 -0.00133 -0.00002 0.00063
Zn6 -0.00055 0.00154 -0.00237
Zn7 0.00981 -0.00667 0.00151
Zn8 -0.00077 0.00044 -0.00038
Zn9 0.00258 -0.00070 0.00104
Zn10 -0.00093 -0.00128 0.00029
Zn11 -0.00062 0.00092 -0.00082
Zn12 0.00026 0.00017 -0.00047
Rb1 0.00099 -0.00007 0.00042
Rb2 0.00017 -0.00024 -0.00001
Rb3 -0.00180 0.00001 0.00045
Rb4 -0.00031 0.00007 -0.00012
Cs1 0.00048 0.00002 -0.00001
Cs2 0.00032 0.00029 -0.00064
Cs3 -0.00031 -0.00010 -0.00056
Cs4 -0.00052 -0.00049 0.00004
Au1 0.01010 0.00032 -0.00134
Au2 -0.00208 0.00028 -0.00117
Au3 0.00192 0.00045 0.00052
Au4 -0.00137 -0.00053 -0.00103

H31 moved by -0.01500 -0.00001 -0.00002
H1 -0.00008 0.00004 -0.00016
H2 -0.00051 -0.00052 0.00035
H3 0.00013 -0.00007 -0.00004
H4 0.00047 0.00069 -0.00033
H5 -0.00003 0.00014 0.00058
H6 0.00013 -0.00005 -0.00004
H7 -0.00008 -0.00056 -0.00079
H8 0.00008 -0.00033 -0.00023
H9 -0.00009 0.00003 0.00000
H10 0.00035 0.00089 -0.00047
H11 0.00060 0.00029 -0.00050
H12 0.00050 0.00070 0.00123
H13 -0.00017 0.00043 0.00028
H14 0.00027 0.00011 -0.00011
H15 -0.00109 0.00008 -0.00070
H16 -0.00075 -0.00019 -0.00038
H17 0.00016 0.00056 -0.00112
H18 0.00094 -0.00050 0.00079
H19 -0.00030 -0.00030 0.00021
H20 -0.00014 0.00009 0.00010
H21 0.00006 -0.00021 -0.00069
H22 -0.00015 -0.00002 -0.00022
H23 0.00001 0.00028 -0.00026
H24 -0.00084 0.00053 0.00042
H25 0.00043 -0.00061 -0.00032
H26 0.00016 0.00034 0.00013
H27 -0.00543 0.00594 0.00061
H28 0.00010 0.00069 0.00074
H29 0.00015 0.00022 0.00021
H30 0.00126 0.00011 0.00010
H31 0.01601 -0.01093 0.00248
H32 0.00014 0.00023 -0.00034
H33 -0.00173 -0.00133 -0.00029
H34 -0.00031 -0.00028 0.00025
H35 -0.00064 -0.00026 -0.00024
H36 0.00096 -0.00007 0.00066
Zn1 0.00007 0.00096 -0.00039
Zn2 -0.00015 -0.00018 0.00019
Zn3 0.00090 -0.00065 0.00078
Zn4 0.00269 -0.00173 -0.00144
Zn5 0.00050 0.00126 -0.00114
Zn6 0.00097 -0.00134 0.00269
Zn7 -0.00863 0.00872 -0.00222
Zn8 -0.00008 -0.00142 0.00013
Zn9 -0.00103 -0.00092 0.00108
Zn10 -0.00094 -0.00133 0.00053
Zn11 -0.00068 0.00097 -0.00063
Zn12 0.00026 0.00019 -0.00027
Rb1 0.00105 -0.00033 -0.00077
Rb2 0.00043 -0.00045 -0.00001
Rb3 0.00039 0.00053 -0.00094
Rb4 -0.00044 0.00018 -0.00029
Cs1 0.00048 0.00002 0.00019
Cs2 0.00009 0.00002 0.00041
Cs3 -0.00032 -0.00008 -0.00024
Cs4 -0.00002 -0.00004 0.00093
Au1 -0.00604 0.00095 0.00108
Au2 -0.00061 -0.00133 -0.00104
Au3 0.00191 0.00040 0.00046
Au4 -0.00137 -0.00057 -0.00100

H31 moved by -0.00080 0.01498 -0.00002
H1 -0.00006 0.00001 -0.00009
H2 -0.00054 -0.00057 0.00035
H3 0.00013 -0.00012 -0.00008
H4 0.00047 0.00076 -0.00038
H5 -0.00006 0.00015 0.00054
H6 0.00014 -0.00001 -0.00002
H7 -0.00010 -0.00059 -0.00088
H8 0.00007 -0.00033 -0.00026
H9 -0.00009 0.00004 -0.00001
H10 0.00052 0.00017 -0.00054
H11 0.00035 0.00126 -0.00120
H12 0.00018 -0.00030 0.00033
H13 -0.00017 0.00043 0.00026
H14 0.00026 0.00010 -0.00011
H15 -0.00109 0.00007 -0.00071
H16 -0.00021 0.00108 0.00015
H17 -0.00023 0.00007 0.00000
H18 0.00082 0.00054 0.00076
H19 -0.00032 -0.00018 0.00027
H20 -0.00014 0.00008 0.00009
H21 0.00009 -0.00020 -0.00071
H22 -0.00016 -0.00004 -0.00018
H23 0.00009 0.00012 -0.00040
H24 -0.00092 0.00050 0.00051
H25 0.00017 0.00269 -0.00047
H26 -0.00028 0.00203 0.00111
H27 -0.00083 0.00256 0.00208
H28 0.00010 0.00070 0.00074
H29 0.00016 0.00020 0.00022
H30 0.00123 0.00011 0.00006
H31 0.01167 -0.03263 -0.00907
H32 0.00042 -0.00005 -0.00016
H33 -0.00121 0.00003 -0.00096
H34 -0.00032 -0.00027 0.00023
H35 -0.00068 -0.00027 -0.00024
H36 0.00094 -0.00009 0.00059
Zn1 0.00005 0.00094 -0.00036
Zn2 -0.00013 -0.00016 0.00023
Zn3 0.00089 -0.00065 0.00080
Zn4 0.00060 0.00217 0.00079
Zn5 -0.00003 0.00023 -0.00304
Zn6 -0.00118 -0.00025 0.00015
Zn7 -0.01037 0.02341 -0.00553
Zn8 -0.00161 -0.00075 -0.00035
Zn9 0.00216 -0.00038 0.00236
Zn10 -0.00089 -0.00134 0.00054
Zn11 -0.00064 0.00097 -0.00063
Zn12 0.00023 0.00019 -0.00026
Rb1 0.00102 -0.00016 -0.00050
Rb2 0.00031 -0.00036 0.00010
Rb3 -0.00052 0.00024 -0.00053
Rb4 -0.00013 0.00005 0.00005
Cs1 0.00048 0.00002 0.00022
Cs2 0.00031 -0.00002 0.00027
Cs3 -0.00032 -0.00009 -0.00025
Cs4 -0.00044 -0.00022 0.00259
Au1 0.00230 -0.00239 0.01031
Au2 -0.00301 0.00067 0.00177
Au3 0.00191 0.00039 0.00047
Au4 -0.00139 -0.00058 -0.00103

H31 moved by 0.00080 -0.01498 0.00002
H1 -0.00022 0.00001 0.00017
H2 -0.00056 -0.00062 0.00036
H3 0.00023 -0.00017 -0.00012
H4 0.00055 0.00084 -0.00032
H5 0.00001 0.00015 0.00040
H6 0.00003 0.00004 0.00011
H7 -0.00009 -0.00054 -0.00061
H8 0.00004 -0.00038 -0.00002
H9 -0.00001 0.00004 0.00022
H10 -0.00002 0.00152 0.00172
H11 0.00029 -0.00083 0.00171
H12 -0.00023 0.00060 -0.00026
H13 -0.00014 0.00035 0.00058
H14 0.00021 0.00007 0.00004
H15 -0.00102 0.00008 -0.00052
H16 -0.00035 -0.00123 0.00001
H17 -0.00064 -0.00010 0.00055
H18 0.00095 -0.00103 0.00007
H19 -0.00034 -0.00019 0.00019
H20 -0.00015 0.00013 0.00009
H21 0.00007 -0.00022 -0.00068
H22 -0.00011 -0.00003 -0.00027
H23 -0.00002 0.00007 -0.00036
H24 -0.00081 0.00052 0.00041
H25 0.00021 -0.00374 -0.00095
H26 0.00037 -0.00275 -0.00190
H27 -0.00041 -0.00257 -0.00163
H28 0.00011 0.00075 0.00109
H29 0.00014 0.00013 0.00051
H30 0.00130 0.00012 0.00029
H31 -0.01345 0.03616 0.00971
H32 0.00038 -0.00015 -0.00023
H33 -0.00098 0.00009 -0.00042
H34 -0.00033 -0.00032 0.00061
H35 -0.00071 -0.00025 -0.00007
H36 0.00098 -0.00009 0.00081
Zn1 -0.00013 0.00101 -0.00057
Zn2 0.00000 -0.00015 0.00002
Zn3 0.00082 -0.00069 0.00057
Zn4 -0.00098 -0.00479 0.00072
Zn5 -0.00083 0.00098 0.00250
Zn6 0.00157 0.00044 0.00014
Zn7 0.01276 -0.02327 0.00477
Zn8 0.00080 -0.00028 0.00016
Zn9 -0.00060 -0.00132 -0.00011
Zn10 -0.00098 -0.00127 0.00028
Zn11 -0.00066 0.00092 -0.00082
Zn12 0.00028 0.00017 -0.00049
Rb1 0.00102 -0.00024 0.00015
Rb2 0.00028 -0.00033 -0.00013
Rb3 -0.00088 0.00032 0.00002
Rb4 -0.00062 0.00020 -0.00047
Cs1 0.00048 0.00003 -0.00004
Cs2 0.00010 0.00033 -0.00049
Cs3 -0.00031 -0.00009 -0.00056
Cs4 -0.00010 -0.00033 -0.00163
Au1 0.00176 0.00376 -0.01076
Au2 0.00034 -0.00181 -0.00400
Au3 0.00192 0.00047 0.00051
Au4 -0.00135 -0.00052 -0.00101

H31 moved by -0.00198 -0.00056 0.01486
H1 -0.00031 -0.00001 0.00033
H2 -0.00060 -0.00072 0.00025
H3 0.00039 -0.00022 -0.00017
H4 0.00058 0.00095 -0.00026
H5 0.00010 0.00019 0.00029
H6 -0.00005 0.00005 0.00012
H7 -0.00007 -0.00045 -0.00003
H8 -0.00002 -0.00043 0.00042
H9 0.00010 0.00005 0.00062
H10 0.00038 0.00196 0.00520
H11 -0.00023 -0.00118 0.00292
H12 0.00045 0.00160 0.00056
H13 -0.00009 0.00023 0.00110
H14 0.00014 0.00007 0.00031
H15 -0.00092 0.00012 -0.00021
H16 0.00017 -0.00003 0.00044
H17 -0.00051 -0.00036 0.00029
H18 0.00114 -0.00116 -0.00031
H19 -0.00031 -0.00028 0.00034
H20 -0.00019 0.00013 0.00017
H21 0.00009 -0.00030 -0.00074
H22 -0.00006 0.00002 -0.00032
H23 -0.00002 0.00017 -0.00049
H24 -0.00083 0.00057 0.00042
H25 0.00000 -0.00619 -0.00032
H26 0.00017 -0.00047 -0.00190
H27 0.00018 -0.00099 -0.00136
H28 0.00013 0.00066 0.00153
H29 0.00013 0.00014 0.00090
H30 0.00147 -0.00011 0.00063
H31 -0.00002 -0.00966 -0.12326
H32 0.00023 -0.00034 -0.00076
H33 -0.00156 -0.00085 -0.00118
H34 -0.00026 -0.00047 0.00108
H35 -0.00106 -0.00027 0.00030
H36 0.00123 0.00021 0.00145
Zn1 -0.00034 0.00119 -0.00105
Zn2 0.00013 -0.00024 -0.00038
Zn3 0.00081 -0.00077 0.00018
Zn4 -0.00147 -0.00579 0.00359
Zn5 -0.00037 0.00372 0.00319
Zn6 0.00437 0.00173 0.00227
Zn7 -0.00674 0.01818 0.00718
Zn8 0.00024 0.00055 0.00235
Zn9 0.00030 0.00102 0.00165
Zn10 -0.00129 -0.00101 -0.00017
Zn11 -0.00096 0.00080 -0.00122
Zn12 0.00066 0.00022 -0.00080
Rb1 0.00083 -0.00011 0.00096
Rb2 0.00022 -0.00034 -0.00067
Rb3 -0.00076 0.00006 0.00133
Rb4 -0.00090 0.00041 -0.00114
Cs1 0.00052 0.00000 -0.00044
Cs2 0.00007 0.00008 -0.00016
Cs3 -0.00027 -0.00006 -0.00115
Cs4 -0.00051 0.00103 0.00731
Au1 0.00612 -0.00522 0.08954
Au2 -0.00132 0.00180 -0.00052
Au3 0.00191 0.00054 0.00056
Au4 -0.00123 -0.00038 -0.00082

H31 moved by 0.00198 0.00056 -0.01486
H1 0.00004 0.00004 -0.00025
H2 -0.00049 -0.00048 0.00045
H3 -0.00003 -0.00007 -0.00003
H4 0.00044 0.00065 -0.00044
H5 -0.00015 0.00011 0.00064
H6 0.00022 -0.00002 -0.00004
H7 -0.00012 -0.00068 -0.00146
H8 0.00012 -0.00028 -0.00069
H9 -0.00020 0.00004 -0.00042
H10 0.00013 -0.00027 -0.00406
H11 0.00088 0.00165 -0.00245
H12 -0.00051 -0.00129 -0.00048
H13 -0.00022 0.00055 -0.00026
H14 0.00033 0.00010 -0.00038
H15 -0.00119 0.00004 -0.00102
H16 -0.00072 -0.00012 -0.00026
H17 -0.00038 0.00032 0.00028
H18 0.00063 0.00069 0.00115
H19 -0.00035 -0.00010 0.00012
H20 -0.00010 0.00008 0.00001
H21 0.00007 -0.00012 -0.00064
H22 -0.00021 -0.00009 -0.00013
H23 0.00009 0.00002 -0.00027
H24 -0.00090 0.00045 0.00050
H25 0.00035 0.00518 -0.00113
H26 -0.00006 -0.00031 0.00106
H27 -0.00144 0.00106 0.00181
H28 0.00008 0.00080 0.00030
H29 0.00017 0.00019 -0.00018
H30 0.00106 0.00034 -0.00028
H31 0.00068 0.01006 0.13246
H32 0.00057 0.00014 0.00036
H33 -0.00065 0.00094 -0.00019
H34 -0.00038 -0.00012 -0.00024
H35 -0.00034 -0.00025 -0.00062
H36 0.00070 -0.00038 -0.00004
Zn1 0.00026 0.00076 0.00012
Zn2 -0.00025 -0.00007 0.00063
Zn3 0.00091 -0.00057 0.00118
Zn4 0.00104 0.00311 -0.00226
Zn5 -0.00049 -0.00246 -0.00378
Zn6 -0.00401 -0.00148 -0.00218
Zn7 0.00786 -0.01570 -0.00762
Zn8 -0.00109 -0.00154 -0.00256
Zn9 0.00125 -0.00266 0.00053
Zn10 -0.00058 -0.00159 0.00098
Zn11 -0.00034 0.00109 -0.00023
Zn12 -0.00013 0.00014 0.00006
Rb1 0.00121 -0.00029 -0.00131
Rb2 0.00038 -0.00036 0.00063
Rb3 -0.00063 0.00050 -0.00182
Rb4 0.00016 -0.00016 0.00072
Cs1 0.00044 0.00005 0.00062
Cs2 0.00035 0.00023 -0.00004
Cs3 -0.00036 -0.00012 0.00034
Cs4 -0.00005 -0.00146 -0.00590
Au1 -0.00306 0.00703 -0.09875
Au2 -0.00138 -0.00290 -0.00171
Au3 0.00192 0.00031 0.00041
Au4 -0.00152 -0.00072 -0.00121

H32 moved by 0.01500 0.00001 0.00002
H1 -0.00013 0.00000 0.00002
H2 -0.00051 -0.00054 0.00038
H3 0.00017 -0.00014 -0.00009
H4 0.00047 0.00076 -0.00031
H5 -0.00003 0.00015 0.00049
H6 0.00008 0.00002 0.00003
H7 -0.00010 -0.00058 -0.00090
H8 0.00007 -0.00033 -0.00026
H9 -0.00008 0.00004 0.00002
H10 0.00021 0.00082 0.00043
H11 0.00029 0.00022 0.00008
H12 -0.00038 0.00013 0.00000
H13 -0.00016 0.00042 0.00029
H14 0.00027 0.00009 -0.00011
H15 -0.00108 0.00007 -0.00068
H16 -0.00080 0.00007 0.00001
H17 -0.00039 0.00000 0.00020
H18 0.00065 -0.00014 0.00048
H19 -0.00001 -0.00054 0.00037
H20 -0.00007 0.00006 0.00002
H21 0.00003 -0.00020 -0.00075
H22 -0.00007 0.00001 -0.00013
H23 -0.00003 0.00041 -0.00053
H24 -0.00059 0.00050 0.00043
H25 0.00516 0.00033 -0.00188
H26 0.00628 -0.00070 -0.00194
H27 0.00263 0.00072 0.00003
H28 0.00012 0.00066 0.00083
H29 0.00011 0.00027 0.00020
H30 0.00133 0.00004 0.00017
H31 0.00000 0.00058 0.00053
H32 -0.17327 -0.00230 0.01124
H33 0.00285 -0.00042 -0.00092
H34 -0.00033 -0.00028 0.00010
H35 -0.00076 -0.00025 -0.00017
H36 0.00100 -0.00005 0.00067
Zn1 0.00003 0.00098 -0.00037
Zn2 -0.00012 -0.00017 0.00023
Zn3 0.00088 -0.00067 0.00076
Zn4 0.00006 -0.00167 0.00101
Zn5 0.00013 0.00089 0.00004
Zn6 0.00004 0.00010 0.00032
Zn7 0.00069 -0.00079 0.00091
Zn8 0.14502 0.00107 -0.00607
Zn9 0.00053 0.00049 0.00319
Zn10 -0.00098 -0.00122 0.00051
Zn11 -0.00070 0.00090 -0.00059
Zn12 0.00034 0.00010 -0.00025
Rb1 0.00215 -0.00033 0.00137
Rb2 0.00029 -0.00034 0.00023
Rb3 -0.00084 0.00004 -0.00069
Rb4 -0.00033 0.00010 -0.00002
Cs1 0.00047 0.00001 0.00015
Cs2 0.00545 0.00092 -0.00500
Cs3 -0.00032 -0.00009 -0.00033
Cs4 -0.00033 -0.00037 0.00003
Au1 0.00237 0.00063 -0.00059
Au2 0.00174 -0.00030 -0.00272
Au3 0.00189 0.00040 0.00045
Au4 -0.00138 -0.00058 -0.00094

H32 moved by -0.01500 -0.00001 -0.00002
H1 -0.00014 0.00002 0.00006
H2 -0.00059 -0.00066 0.00032
H3 0.00019 -0.00015 -0.00011
H4 0.00054 0.00084 -0.00038
H5 -0.00002 0.00015 0.00044
H6 0.00008 0.00001 0.00005
H7 -0.00009 -0.00054 -0.00060
H8 0.00004 -0.00038 -0.00002
H9 -0.00002 0.00004 0.00018
H10 0.00029 0.00087 0.00073
H11 0.00035 0.00022 0.00041
H12 0.00032 0.00018 0.00006
H13 -0.00015 0.00037 0.00054
H14 0.00021 0.00008 0.00003
H15 -0.00103 0.00009 -0.00055
H16 0.00027 -0.00024 0.00019
H17 -0.00049 -0.00002 0.00034
H18 0.00111 -0.00034 0.00035
H19 -0.00066 0.00017 0.00009
H20 -0.00021 0.00015 0.00016
H21 0.00013 -0.00022 -0.00064
H22 -0.00022 -0.00008 -0.00032
H23 0.00010 -0.00022 -0.00023
H24 -0.00114 0.00052 0.00049
H25 -0.00474 -0.00125 0.00045
H26 -0.00611 -0.00010 0.00114
H27 -0.00390 -0.00066 0.00042
H28 0.00010 0.00080 0.00100
H29 0.00018 0.00005 0.00053
H30 0.00119 0.00019 0.00017
H31 -0.00052 0.00052 0.00080
H32 0.16338 0.00189 -0.01103
H33 -0.00508 0.00051 -0.00045
H34 -0.00031 -0.00031 0.00075
H35 -0.00064 -0.00027 -0.00014
H36 0.00093 -0.00013 0.00073
Zn1 -0.00011 0.00097 -0.00056
Zn2 0.00000 -0.00013 0.00002
Zn3 0.00083 -0.00067 0.00061
Zn4 -0.00043 -0.00092 0.00048
Zn5 -0.00097 0.00032 -0.00059
Zn6 0.00031 0.00008 -0.00001
Zn7 0.00060 0.00314 -0.00158
Zn8 -0.13509 -0.00182 0.00504
Zn9 0.00107 -0.00217 -0.00107
Zn10 -0.00088 -0.00140 0.00031
Zn11 -0.00060 0.00099 -0.00086
Zn12 0.00017 0.00026 -0.00049
Rb1 -0.00013 -0.00007 -0.00178
Rb2 0.00031 -0.00036 -0.00026
Rb3 -0.00056 0.00052 0.00017
Rb4 -0.00042 0.00015 -0.00040
Cs1 0.00049 0.00003 0.00004
Cs2 -0.00523 -0.00063 0.00499
Cs3 -0.00031 -0.00009 -0.00048
Cs4 -0.00021 -0.00015 0.00099
Au1 0.00165 0.00071 -0.00048
Au2 -0.00447 -0.00078 0.00051
Au3 0.00194 0.00045 0.00053
Au4 -0.00137 -0.00053 -0.00110

H32 moved by -0.00080 0.01498 -0.00002
H1 -0.00013 0.00001 0.00004
H2 -0.00055 -0.00062 0.00036
H3 0.00017 -0.00015 -0.00010
H4 0.00052 0.00081 -0.00038
H5 -0.00003 0.00015 0.00047
H6 0.00008 0.00002 0.00004
H7 -0.00010 -0.00056 -0.00077
H8 0.00006 -0.00036 -0.00014
H9 -0.00005 0.00005 0.00009
H10 0.00031 0.00088 0.00053
H11 0.00028 0.00031 0.00033
H12 -0.00001 0.00023 0.00008
H13 -0.00017 0.00040 0.00040
H14 0.00024 0.00008 -0.00005
H15 -0.00106 0.00007 -0.00063
H16 -0.00079 -0.00006 -0.00025
H17 -0.00043 0.00006 0.00029
H18 0.00089 -0.00030 0.00062
H19 -0.00022 -0.00075 0.00046
H20 -0.00004 0.00034 0.00010
H21 0.00033 -0.00028 -0.00045
H22 -0.00027 -0.00017 -0.00025
H23 -0.00002 0.00059 -0.00062
H24 -0.00106 0.00063 0.00029
H25 0.00487 0.00123 -0.00054
H26 -0.00749 0.00229 0.00047
H27 0.00018 0.00090 -0.00007
H28 0.00009 0.00082 0.00099
H29 0.00018 0.00019 0.00028
H30 0.00131 0.00016 0.00023
H31 -0.00060 0.00058 0.00039
H32 0.00790 -0.01207 -0.00010
H33 -0.00189 0.00044 0.00047
H34 -0.00033 -0.00030 0.00040
H35 -0.00068 -0.00017 -0.00018
H36 0.00095 -0.00009 0.00066
Zn1 -0.00003 0.00096 -0.00046
Zn2 -0.00007 -0.00015 0.00014
Zn3 0.00086 -0.00066 0.00070
Zn4 -0.00011 -0.00157 0.00081
Zn5 -0.00037 0.00052 -0.00049
Zn6 0.00012 -0.00008 0.00021
Zn7 0.00264 0.00142 0.00134
Zn8 -0.00655 0.00525 0.00026
Zn9 -0.00048 -0.00037 -0.00170
Zn10 -0.00096 -0.00128 0.00036
Zn11 -0.00065 0.00097 -0.00066
Zn12 0.00023 0.00008 -0.00039
Rb1 0.00071 0.00085 -0.00076
Rb2 0.00030 -0.00033 0.00001
Rb3 -0.00079 -0.00126 -0.00050
Rb4 -0.00037 0.00009 -0.00022
Cs1 0.00048 0.00007 0.00010
Cs2 0.00037 0.00125 -0.00023
Cs3 -0.00032 -0.00010 -0.00040
Cs4 -0.00021 -0.00101 0.00063
Au1 0.00220 0.00079 -0.00009
Au2 0.00001 -0.00070 -0.00156
Au3 0.00195 0.00044 0.00049
Au4 -0.00137 -0.00056 -0.00103

H32 moved by 0.00080 -0.01498 0.00002
H1 -0.00014 0.00000 0.00004
H2 -0.00054 -0.00058 0.00035
H3 0.00018 -0.00015 -0.00010
H4 0.00050 0.00079 -0.00032
H5 -0.00003 0.00016 0.00047
H6 0.00008 0.00001 0.00004
H7 -0.00009 -0.00057 -0.00073
H8 0.00005 -0.00035 -0.00014
H9 -0.00005 0.00004 0.00011
H10 0.00020 0.00082 0.00061
H11 0.00037 0.00013 0.00016
H12 -0.00005 0.00007 -0.00001
H13 -0.00015 0.00038 0.00043
H14 0.00023 0.00008 -0.00003
H15 -0.00105 0.00008 -0.00061
H16 0.00025 -0.00011 0.00044
H17 -0.00044 -0.00009 0.00026
H18 0.00087 -0.00018 0.00021
H19 -0.00044 0.00039 0.00000
H20 -0.00025 -0.00014 0.00008
H21 -0.00017 -0.00014 -0.00093
H22 -0.00001 0.00010 -0.00019
H23 0.00009 -0.00043 -0.00013
H24 -0.00067 0.00039 0.00064
H25 -0.00451 -0.00217 -0.00088
H26 0.00762 -0.00307 -0.00127
H27 -0.00146 -0.00086 0.00053
H28 0.00013 0.00063 0.00084
H29 0.00011 0.00014 0.00044
H30 0.00122 0.00007 0.00011
H31 0.00009 0.00052 0.00094
H32 -0.00587 0.01181 -0.00038
H33 -0.00033 -0.00033 -0.00183
H34 -0.00031 -0.00029 0.00044
H35 -0.00071 -0.00035 -0.00014
H36 0.00098 -0.00010 0.00073
Zn1 -0.00004 0.00098 -0.00046
Zn2 -0.00006 -0.00016 0.00012
Zn3 0.00085 -0.00068 0.00067
Zn4 -0.00025 -0.00103 0.00067
Zn5 -0.00047 0.00069 -0.00005
Zn6 0.00022 0.00027 0.00010
Zn7 -0.00140 0.00092 -0.00202
Zn8 0.00450 -0.00616 -0.00045
Zn9 0.00203 -0.00129 0.00383
Zn10 -0.00090 -0.00133 0.00047
Zn11 -0.00064 0.00092 -0.00079
Zn12 0.00029 0.00028 -0.00036
Rb1 0.00133 -0.00125 0.00041
Rb2 0.00030 -0.00036 -0.00003
Rb3 -0.00060 0.00181 -0.00001
Rb4 -0.00038 0.00016 -0.00020
Cs1 0.00049 -0.00003 0.00009
Cs2 0.00007 -0.00093 -0.00002
Cs3 -0.00032 -0.00008 -0.00041
Cs4 -0.00034 0.00048 0.00038
Au1 0.00183 0.00055 -0.00098
Au2 -0.00273 -0.00037 -0.00065
Au3 0.00188 0.00041 0.00049
Au4 -0.00137 -0.00054 -0.00101

H32 moved by -0.00198 -0.00056 0.01486
H1 -0.00012 0.00004 0.00007
H2 -0.00050 -0.00054 0.00032
H3 0.00018 -0.00015 -0.00012
H4 0.00047 0.00076 -0.00026
H5 -0.00002 0.00015 0.00043
H6 0.00011 -0.00001 0.00005
H7 -0.00012 -0.00055 -0.00035
H8 0.00001 -0.00041 0.00022
H9 0.00002 0.00001 0.00033
H10 0.00019 0.00088 0.00069
H11 0.00026 0.00033 0.00036
H12 0.00008 -0.00034 0.00029
H13 -0.00014 0.00032 0.00079
H14 0.00018 0.00007 0.00019
H15 -0.00100 0.00010 -0.00040
H16 0.00105 -0.00026 0.00008
H17 -0.00050 0.00000 0.00046
H18 0.00073 -0.00010 0.00056
H19 -0.00050 0.00015 0.00042
H20 -0.00063 0.00004 0.00000
H21 0.00053 -0.00012 -0.00058
H22 0.00025 0.00009 -0.00014
H23 0.00009 -0.00018 -0.00048
H24 -0.00136 0.00033 0.00040
H25 0.00448 0.00277 -0.00154
H26 0.00275 -0.00273 -0.00249
H27 -0.00107 -0.00051 -0.00158
H28 0.00004 0.00081 0.00114
H29 0.00008 0.00005 0.00068
H30 0.00135 0.00020 0.00039
H31 -0.00013 0.00059 0.00016
H32 0.03435 0.00133 -0.02120
H33 -0.00184 0.00113 -0.00191
H34 -0.00032 -0.00038 0.00090
H35 -0.00072 -0.00029 0.00000
H36 0.00101 -0.00013 0.00088
Zn1 -0.00015 0.00107 -0.00077
Zn2 0.00007 -0.00014 -0.00018
Zn3 0.00083 -0.00072 0.00041
Zn4 0.00020 -0.00051 0.00057
Zn5 -0.00049 0.00013 -0.00054
Zn6 0.00010 0.00008 0.00003
Zn7 -0.00075 0.00143 0.00320
Zn8 -0.02835 -0.00113 0.00929
Zn9 -0.00103 -0.00182 0.00389
Zn10 -0.00109 -0.00131 0.00013
Zn11 -0.00068 0.00092 -0.00104
Zn12 0.00037 0.00025 -0.00060
Rb1 0.00278 -0.00050 0.00333
Rb2 0.00025 -0.00035 -0.00071
Rb3 -0.00077 0.00022 0.00009
Rb4 -0.00038 0.00012 -0.00088
Cs1 0.00048 0.00003 -0.00035
Cs2 -0.00458 -0.00046 0.00558
Cs3 -0.00032 -0.00009 -0.00072
Cs4 -0.00044 -0.00017 0.00081
Au1 0.00201 0.00061 -0.00047
Au2 -0.00785 -0.00110 0.00061
Au3 0.00192 0.00049 0.00054
Au4 -0.00137 -0.00048 -0.00101

H32 moved by 0.00198 0.00056 -0.01486
H1 -0.00015 -0.00002 0.00001
H2 -0.00059 -0.00066 0.00039
H3 0.00017 -0.00015 -0.00008
H4 0.00054 0.00084 -0.00044
H5 -0.00003 0.00015 0.00050
H6 0.00005 0.00004 0.00003
H7 -0.00007 -0.00057 -0.00115
H8 0.00010 -0.00030 -0.00049
H9 -0.00012 0.00007 -0.00013
H10 0.00031 0.00081 0.00046
H11 0.00038 0.00012 0.00013
H12 -0.00014 0.00065 -0.00022
H13 -0.00018 0.00047 0.00005
H14 0.00030 0.00010 -0.00027
H15 -0.00111 0.00005 -0.00083
H16 -0.00160 0.00009 0.00011
H17 -0.00038 -0.00003 0.00009
H18 0.00104 -0.00038 0.00028
H19 -0.00016 -0.00052 0.00004
H20 0.00033 0.00017 0.00017
H21 -0.00037 -0.00029 -0.00079
H22 -0.00053 -0.00016 -0.00029
H23 -0.00002 0.00036 -0.00028
H24 -0.00038 0.00068 0.00052
H25 -0.00415 -0.00372 0.00010
H26 -0.00269 0.00196 0.00169
H27 -0.00019 0.00056 0.00204
H28 0.00017 0.00065 0.00068
H29 0.00021 0.00028 0.00005
H30 0.00118 0.00003 -0.00004
H31 -0.00038 0.00051 0.00117
H32 -0.03233 -0.00152 0.02033
H33 -0.00037 -0.00104 0.00057
H34 -0.00032 -0.00021 -0.00006
H35 -0.00068 -0.00023 -0.00032
H36 0.00092 -0.00005 0.00051
Zn1 0.00007 0.00088 -0.00015
Zn2 -0.00019 -0.00017 0.00043
Zn3 0.00088 -0.00062 0.00096
Zn4 -0.00057 -0.00209 0.00092
Zn5 -0.00034 0.00108 -0.00001
Zn6 0.00025 0.00010 0.00027
Zn7 0.00198 0.00090 -0.00390
Zn8 0.02673 0.00012 -0.00900
Zn9 0.00258 0.00016 -0.00179
Zn10 -0.00078 -0.00130 0.00069
Zn11 -0.00062 0.00097 -0.00041
Zn12 0.00015 0.00011 -0.00015
Rb1 -0.00087 0.00013 -0.00388
Rb2 0.00035 -0.00034 0.00068
Rb3 -0.00062 0.00034 -0.00062
Rb4 -0.00037 0.00013 0.00046
Cs1 0.00049 0.00001 0.00053
Cs2 0.00478 0.00076 -0.00565
Cs3 -0.00031 -0.00009 -0.00009
Cs4 -0.00011 -0.00034 0.00022
Au1 0.00202 0.00073 -0.00060
Au2 0.00518 0.00004 -0.00285
Au3 0.00191 0.00036 0.00044
Au4 -0.00137 -0.00062 -0.00103

H33 moved by 0.01500 0.00001 0.00002
H1 -0.00015 0.00002 0.00006
H2 -0.00055 -0.00064 0.00035
H3 0.00020 -0.00015 -0.00011
H4 0.00055 0.00080 -0.00034
H5 -0.00001 0.00015 0.00045
H6 0.00007 0.00001 0.00005
H7 -0.00009 -0.00056 -0.00066
H8 0.00005 -0.00038 -0.00003
H9 -0.00002 0.00004 0.00017
H10 0.00026 0.00076 0.00081
H11 0.00048 0.00019 0.00042
H12 0.00066 0.00026 -0.00046
H13 -0.00014 0.00037 0.00055
H14 0.00021 0.00007 0.00001
H15 -0.00103 0.00009 -0.00056
H16 -0.00030 -0.00015 0.00037
H17 -0.00065 -0.00002 0.00011
H18 0.00324 -0.00009 0.00177
H19 -0.00081 -0.00041 0.00033
H20 -0.00018 0.00011 0.00020
H21 0.00012 -0.00023 -0.00077
H22 -0.00009 -0.00003 -0.00028
H23 0.00072 0.00008 -0.00021
H24 -0.00091 0.00053 0.00052
H25 0.00046 -0.00068 -0.00098
H26 0.00631 -0.00190 -0.00093
H27 -0.00125 -0.00005 0.00010
H28 0.00008 0.00074 0.00104
H29 0.00013 0.00013 0.00052
H30 0.00123 0.00013 0.00017
H31 0.00036 0.00046 0.00028
H32 0.00437 -0.00065 -0.00043
H33 -0.13065 0.00047 -0.01983
H34 -0.00034 -0.00031 0.00067
H35 -0.00066 -0.00027 -0.00011
H36 0.00094 -0.00011 0.00070
Zn1 -0.00010 0.00098 -0.00053
Zn2 -0.00001 -0.00012 0.00005
Zn3 0.00083 -0.00067 0.00061
Zn4 -0.00118 -0.00116 0.00040
Zn5 0.00084 0.00031 -0.00279
Zn6 0.00081 0.00005 -0.00025
Zn7 0.00170 0.00106 0.00051
Zn8 -0.00058 0.00245 0.00070
Zn9 0.10590 -0.00162 0.02219
Zn10 -0.00087 -0.00130 0.00033
Zn11 -0.00058 0.00095 -0.00083
Zn12 0.00023 0.00021 -0.00050
Rb1 0.00218 0.00233 -0.00166
Rb2 0.00032 -0.00031 -0.00023
Rb3 0.00124 -0.00350 -0.00114
Rb4 -0.00046 0.00000 -0.00032
Cs1 0.00047 0.00002 0.00005
Cs2 0.00140 -0.00002 -0.00029
Cs3 -0.00031 -0.00009 -0.00047
Cs4 -0.00017 -0.00035 0.00074
Au1 0.00479 0.00265 0.00095
Au2 0.00040 -0.00055 -0.00094
Au3 0.00190 0.00045 0.00052
Au4 -0.00138 -0.00053 -0.00106

H33 moved by -0.01500 -0.00001 -0.00002
H1 -0.00012 0.00000 0.00002
H2 -0.00055 -0.00056 0.00035
H3 0.00015 -0.00014 -0.00009
H4 0.00047 0.00079 -0.00036
H5 -0.00004 0.00016 0.00048
H6 0.00009 0.00001 0.00004
H7 -0.00010 -0.00057 -0.00084
H8 0.00006 -0.00033 -0.00024
H9 -0.00008 0.00005 0.00004
H10 0.00024 0.00094 0.00034
H11 0.00017 0.00026 0.00008
H12 -0.00071 0.00005 0.00052
H13 -0.00017 0.00042 0.00028
H14 0.00027 0.00009 -0.00009
H15 -0.00108 0.00007 -0.00068
H16 -0.00025 -0.00002 -0.00018
H17 -0.00023 -0.00001 0.00043
H18 -0.00147 -0.00039 -0.00094
H19 0.00014 0.00004 0.00013
H20 -0.00011 0.00010 -0.00002
H21 0.00004 -0.00019 -0.00062
H22 -0.00019 -0.00004 -0.00017
H23 -0.00064 0.00010 -0.00054
H24 -0.00083 0.00049 0.00040
H25 -0.00008 -0.00026 -0.00046
H26 -0.00628 0.00114 0.00016
H27 -0.00002 0.00010 0.00036
H28 0.00013 0.00071 0.00078
H29 0.00016 0.00020 0.00020
H30 0.00130 0.00009 0.00018
H31 -0.00089 0.00062 0.00104
H32 -0.00356 0.00048 0.00005
H33 0.13696 -0.00024 0.02077
H34 -0.00030 -0.00028 0.00017
H35 -0.00073 -0.00025 -0.00020
H36 0.00099 -0.00008 0.00069
Zn1 0.00003 0.00097 -0.00040
Zn2 -0.00011 -0.00019 0.00020
Zn3 0.00088 -0.00066 0.00076
Zn4 0.00080 -0.00144 0.00109
Zn5 -0.00172 0.00090 0.00221
Zn6 -0.00045 0.00013 0.00055
Zn7 -0.00045 0.00125 -0.00116
Zn8 -0.00034 -0.00341 -0.00091
Zn9 -0.11282 -0.00014 -0.02232
Zn10 -0.00099 -0.00131 0.00049
Zn11 -0.00071 0.00094 -0.00062
Zn12 0.00029 0.00015 -0.00025
Rb1 -0.00013 -0.00267 0.00127
Rb2 0.00028 -0.00038 0.00020
Rb3 -0.00258 0.00393 0.00057
Rb4 -0.00029 0.00025 -0.00009
Cs1 0.00049 0.00002 0.00014
Cs2 -0.00097 0.00032 0.00004
Cs3 -0.00032 -0.00009 -0.00034
Cs4 -0.00038 -0.00017 0.00028
Au1 -0.00074 -0.00130 -0.00201
Au2 -0.00308 -0.00052 -0.00129
Au3 0.00193 0.00040 0.00046
Au4 -0.00137 -0.00057 -0.00098

H33 moved by -0.00080 0.01498 -0.00002
H1 -0.00014 0.00002 0.00006
H2 -0.00057 -0.00064 0.00037
H3 0.00017 -0.00016 -0.00011
H4 0.00055 0.00083 -0.00037
H5 -0.00002 0.00014 0.00044
H6 0.00008 0.00002 0.00006
H7 -0.00010 -0.00055 -0.00069
H8 0.00005 -0.00038 -0.00008
H9 -0.00004 0.00005 0.00013
H10 0.00026 0.00126 0.00045
H11 0.00045 0.00009 0.00050
H12 0.00000 0.00055 0.00000
H13 -0.00016 0.00039 0.00046
H14 0.00023 0.00007 -0.00001
H15 -0.00105 0.00007 -0.00059
H16 -0.00002 0.00071 -0.00092
H17 -0.00034 -0.00006 0.00045
H18 0.00090 -0.00129 0.00058
H19 -0.00034 0.00012 0.00014
H20 -0.00015 0.00010 0.00004
H21 0.00009 -0.00019 -0.00062
H22 -0.00011 -0.00003 -0.00020
H23 -0.00011 0.00001 -0.00047
H24 -0.00088 0.00050 0.00040
H25 0.00024 -0.00012 -0.00085
H26 -0.00045 -0.00095 -0.00068
H27 -0.00075 0.00078 -0.00032
H28 0.00011 0.00081 0.00089
H29 0.00016 0.00010 0.00038
H30 0.00126 0.00016 0.00019
H31 0.00107 0.00058 -0.00003
H32 -0.00028 0.00028 0.00087
H33 0.00578 -0.02184 -0.00084
H34 -0.00035 -0.00029 0.00066
H35 -0.00067 -0.00026 -0.00018
H36 0.00095 -0.00012 0.00069
Zn1 -0.00007 0.00094 -0.00050
Zn2 -0.00003 -0.00013 0.00008
Zn3 0.00085 -0.00066 0.00066
Zn4 -0.00016 -0.00202 0.00042
Zn5 -0.00038 0.00253 0.00020
Zn6 0.00045 0.00003 -0.00022
Zn7 0.00057 -0.00004 0.00054
Zn8 -0.00235 -0.00037 -0.00062
Zn9 -0.00288 0.00542 0.00008
Zn10 -0.00095 -0.00139 0.00041
Zn11 -0.00064 0.00099 -0.00074
Zn12 0.00022 0.00019 -0.00038
Rb1 0.00279 0.00319 -0.00270
Rb2 0.00031 -0.00028 -0.00009
Rb3 -0.00388 0.00534 0.00168
Rb4 -0.00039 0.00011 -0.00043
Cs1 0.00048 0.00003 0.00004
Cs2 0.00025 0.00110 0.00043
Cs3 -0.00032 -0.00010 -0.00044
Cs4 -0.00047 -0.00037 0.00103
Au1 0.00653 0.00361 0.00177
Au2 -0.00633 0.00121 -0.00137
Au3 0.00194 0.00046 0.00049
Au4 -0.00137 -0.00055 -0.00109

H33 moved by 0.00080 -0.01498 0.00002
H1 -0.00013 0.00000 0.00002
H2 -0.00053 -0.00056 0.00034
H3 0.00018 -0.00014 -0.00009
H4 0.00047 0.00076 -0.00033
H5 -0.00003 0.00016 0.00049
H6 0.00008 0.00001 0.00003
H7 -0.00009 -0.00058 -0.00080
H8 0.00006 -0.00033 -0.00020
H9 -0.00006 0.00004 0.00007
H10 0.00025 0.00044 0.00070
H11 0.00019 0.00036 -0.00001
H12 -0.00006 -0.00025 0.00006
H13 -0.00015 0.00040 0.00038
H14 0.00024 0.00009 -0.00007
H15 -0.00106 0.00008 -0.00064
H16 -0.00052 -0.00088 0.00110
H17 -0.00053 0.00004 0.00009
H18 0.00087 0.00081 0.00026
H19 -0.00032 -0.00049 0.00032
H20 -0.00014 0.00010 0.00014
H21 0.00006 -0.00023 -0.00076
H22 -0.00016 -0.00004 -0.00024
H23 0.00018 0.00018 -0.00029
H24 -0.00085 0.00052 0.00052
H25 0.00013 -0.00082 -0.00060
H26 0.00060 0.00016 -0.00012
H27 -0.00052 -0.00073 0.00077
H28 0.00010 0.00064 0.00094
H29 0.00014 0.00023 0.00035
H30 0.00127 0.00007 0.00016
H31 -0.00161 0.00049 0.00136
H32 0.00108 -0.00050 -0.00125
H33 -0.00930 0.02212 -0.00051
H34 -0.00029 -0.00029 0.00018
H35 -0.00072 -0.00026 -0.00014
H36 0.00097 -0.00006 0.00071
Zn1 -0.00001 0.00100 -0.00043
Zn2 -0.00009 -0.00018 0.00018
Zn3 0.00087 -0.00068 0.00071
Zn4 -0.00021 -0.00058 0.00107
Zn5 -0.00045 -0.00132 -0.00076
Zn6 -0.00009 0.00015 0.00052
Zn7 0.00067 0.00236 -0.00120
Zn8 0.00151 -0.00059 0.00038
Zn9 0.00539 -0.00716 0.00228
Zn10 -0.00091 -0.00122 0.00042
Zn11 -0.00066 0.00090 -0.00071
Zn12 0.00030 0.00017 -0.00037
Rb1 -0.00065 -0.00347 0.00222
Rb2 0.00029 -0.00041 0.00006
Rb3 0.00267 -0.00499 -0.00232
Rb4 -0.00036 0.00014 0.00002
Cs1 0.00048 0.00001 0.00015
Cs2 0.00017 -0.00078 -0.00061
Cs3 -0.00032 -0.00009 -0.00037
Cs4 -0.00007 -0.00015 -0.00002
Au1 -0.00247 -0.00225 -0.00284
Au2 0.00362 -0.00227 -0.00086
Au3 0.00189 0.00040 0.00049
Au4 -0.00138 -0.00055 -0.00095

H33 moved by -0.00198 -0.00056 0.01486
H1 -0.00011 0.00005 0.00006
H2 -0.00046 -0.00057 0.00033
H3 0.00017 -0.00015 -0.00013
H4 0.00045 0.00078 -0.00031
H5 -0.00003 0.00014 0.00043
H6 0.00011 0.00000 0.00006
H7 -0.00012 -0.00056 -0.00039
H8 0.00001 -0.00042 0.00021
H9 0.00001 0.00002 0.00030
H10 0.00020 0.00082 0.00066
H11 0.00032 0.00014 0.00040
H12 -0.00043 0.00009 0.00023
H13 -0.00014 0.00032 0.00080
H14 0.00018 0.00007 0.00016
H15 -0.00101 0.00010 -0.00044
H16 -0.00068 0.00018 -0.00065
H17 -0.00033 0.00020 0.00046
H18 0.00194 0.00004 0.00186
H19 -0.00026 -0.00035 0.00045
H20 -0.00014 -0.00001 0.00016
H21 0.00017 -0.00024 -0.00077
H22 -0.00010 0.00008 -0.00031
H23 0.00024 0.00010 -0.00037
H24 -0.00093 0.00057 0.00054
H25 0.00017 -0.00010 -0.00165
H26 -0.00764 0.00219 0.00088
H27 -0.00071 0.00026 -0.00075
H28 0.00011 0.00081 0.00120
H29 0.00014 0.00005 0.00074
H30 0.00128 0.00011 0.00031
H31 -0.00077 0.00027 0.00018
H32 -0.00034 0.00109 -0.00143
H33 -0.00401 -0.00055 -0.02238
H34 -0.00035 -0.00038 0.00107
H35 -0.00071 -0.00029 0.00000
H36 0.00097 -0.00010 0.00086
Zn1 -0.00015 0.00104 -0.00073
Zn2 0.00008 -0.00010 -0.00016
Zn3 0.00083 -0.00071 0.00042
Zn4 -0.00004 -0.00162 0.00063
Zn5 0.00262 0.00065 -0.00011
Zn6 -0.00016 -0.00020 0.00013
Zn7 0.00063 0.00099 0.00107
Zn8 -0.00102 -0.00262 0.00339
Zn9 0.01009 -0.00196 0.01149
Zn10 -0.00097 -0.00131 0.00018
Zn11 -0.00062 0.00094 -0.00101
Zn12 0.00028 0.00025 -0.00064
Rb1 -0.00092 -0.00346 0.00356
Rb2 0.00025 -0.00029 -0.00057
Rb3 -0.00249 0.00254 0.00221
Rb4 -0.00030 0.00001 -0.00094
Cs1 0.00048 0.00001 -0.00015
Cs2 0.00000 0.00070 0.00200
Cs3 -0.00032 -0.00009 -0.00067
Cs4 0.00011 0.00044 -0.00021
Au1 0.00315 0.00078 -0.00046
Au2 0.00072 -0.00072 -0.00172
Au3 0.00190 0.00050 0.00054
Au4 -0.00137 -0.00050 -0.00107

H33 moved by 0.00198 0.00056 -0.01486
H1 -0.00016 -0.00003 0.00002
H2 -0.00063 -0.00062 0.00038
H3 0.00018 -0.00014 -0.00008
H4 0.00057 0.00082 -0.00038
H5 -0.00002 0.00016 0.00050
H6 0.00005 0.00003 0.00003
H7 -0.00007 -0.00057 -0.00111
H8 0.00010 -0.00029 -0.00049
H9 -0.00011 0.00006 -0.00009
H10 0.00030 0.00087 0.00049
H11 0.00033 0.00031 0.00010
H12 0.00037 0.00022 -0.00016
H13 -0.00018 0.00047 0.00003
H14 0.00029 0.00010 -0.00024
H15 -0.00110 0.00006 -0.00080
H16 0.00014 -0.00035 0.00084
H17 -0.00055 -0.00023 0.00008
H18 -0.00017 -0.00051 -0.00102
H19 -0.00041 -0.00003 0.00001
H20 -0.00015 0.00022 0.00002
H21 -0.00001 -0.00018 -0.00062
H22 -0.00018 -0.00015 -0.00014
H23 -0.00016 0.00009 -0.00039
H24 -0.00080 0.00046 0.00038
H25 0.00020 -0.00084 0.00020
H26 0.00773 -0.00296 -0.00170
H27 -0.00055 -0.00022 0.00120
H28 0.00010 0.00065 0.00062
H29 0.00015 0.00027 -0.00001
H30 0.00125 0.00012 0.00004
H31 0.00026 0.00083 0.00114
H32 0.00114 -0.00129 0.00104
H33 0.00077 0.00044 0.02057
H34 -0.00029 -0.00021 -0.00022
H35 -0.00068 -0.00023 -0.00031
H36 0.00095 -0.00008 0.00053
Zn1 0.00008 0.00091 -0.00020
Zn2 -0.00020 -0.00021 0.00041
Zn3 0.00089 -0.00063 0.00094
Zn4 -0.00034 -0.00097 0.00086
Zn5 -0.00346 0.00055 -0.00046
Zn6 0.00051 0.00038 0.00017
Zn7 0.00061 0.00132 -0.00173
Zn8 0.00018 0.00164 -0.00363
Zn9 -0.00769 0.00030 -0.00899
Zn10 -0.00089 -0.00130 0.00064
Zn11 -0.00068 0.00096 -0.00044
Zn12 0.00023 0.00010 -0.00011
Rb1 0.00305 0.00322 -0.00401
Rb2 0.00035 -0.00040 0.00054
Rb3 0.00112 -0.00203 -0.00272
Rb4 -0.00044 0.00024 0.00052
Cs1 0.00048 0.00003 0.00034
Cs2 0.00044 -0.00030 -0.00206
Cs3 -0.00032 -0.00009 -0.00014
Cs4 -0.00065 -0.00095 0.00122
Au1 0.00090 0.00057 -0.00059
Au2 -0.00339 -0.00034 -0.00051
Au3 0.00193 0.00035 0.00044
Au4 -0.00137 -0.00060 -0.00097

H34 moved by 0.01500 0.00001 0.00002
H1 -0.00010 0.00014 -0.00001
H2 -0.00056 -0.00062 0.00031
H3 0.00015 -0.00008 -0.00007
H4 0.00050 0.00080 -0.00027
H5 -0.00008 0.00004 0.00051
H6 0.00007 -0.00005 0.00000
H7 -0.00017 -0.00079 -0.00089
H8 -0.00007 -0.00011 -0.00010
H9 -0.00046 -0.00063 -0.00090
H10 0.00023 0.00082 0.00052
H11 0.00031 0.00021 0.00026
H12 -0.00001 0.00016 0.00004
H13 0.00011 0.00048 0.00089
H14 -0.00033 -0.00041 0.00133
H15 -0.00124 0.00042 -0.00077
H16 -0.00027 -0.00009 0.00012
H17 -0.00045 -0.00003 0.00029
H18 0.00089 -0.00024 0.00043
H19 -0.00033 -0.00019 0.00023
H20 -0.00015 0.00005 0.00007
H21 0.00000 -0.00037 -0.00054
H22 -0.00025 0.00006 -0.00014
H23 0.00004 0.00009 -0.00038
H24 -0.00078 0.00066 0.00032
H25 0.00021 -0.00042 -0.00067
H26 0.00005 -0.00044 -0.00036
H27 -0.00066 0.00005 0.00022
H28 -0.00001 0.00144 0.00048
H29 0.00001 -0.00061 0.00006
H30 0.00612 -0.00554 0.00053
H31 -0.00026 0.00056 0.00072
H32 0.00039 -0.00011 -0.00020
H33 -0.00113 0.00002 -0.00071
H34 -0.02078 0.01276 0.01352
H35 -0.00047 -0.00051 0.00000
H36 0.00157 0.00110 0.00045
Zn1 -0.00209 0.00238 0.00074
Zn2 -0.00197 0.00077 -0.00253
Zn3 0.00030 -0.00188 0.00072
Zn4 -0.00022 -0.00133 0.00076
Zn5 -0.00044 0.00061 -0.00029
Zn6 0.00023 0.00014 0.00016
Zn7 0.00067 0.00113 -0.00035
Zn8 -0.00048 -0.00051 -0.00015
Zn9 0.00082 -0.00081 0.00105
Zn10 0.00941 -0.01169 0.00225
Zn11 0.00098 0.00066 -0.00066
Zn12 -0.00002 0.00095 -0.00090
Rb1 0.00101 -0.00021 -0.00020
Rb2 0.00049 -0.00045 0.00011
Rb3 -0.00070 0.00028 -0.00027
Rb4 -0.00047 0.00022 -0.00017
Cs1 0.00038 -0.00019 0.00079
Cs2 0.00025 0.00010 0.00016
Cs3 -0.00025 -0.00003 -0.00010
Cs4 -0.00017 -0.00015 0.00018
Au1 0.00199 0.00066 -0.00057
Au2 -0.00134 -0.00052 -0.00110
Au3 0.00130 0.00095 0.00030
Au4 0.00822 0.00030 -0.01520

H34 moved by -0.01500 -0.00001 -0.00002
H1 -0.00017 -0.00012 0.00009
H2 -0.00053 -0.00058 0.00040
H3 0.00020 -0.00021 -0.00013
H4 0.00051 0.00080 -0.00043
H5 0.00003 0.00026 0.00043
H6 0.00009 0.00008 0.00008
H7 -0.00002 -0.00035 -0.00065
H8 0.00018 -0.00060 -0.00020
H9 0.00036 0.00071 0.00111
H10 0.00027 0.00087 0.00062
H11 0.00033 0.00023 0.00023
H12 -0.00005 0.00015 0.00002
H13 -0.00042 0.00031 -0.00006
H14 0.00081 0.00058 -0.00141
H15 -0.00087 -0.00026 -0.00046
H16 -0.00028 -0.00008 0.00006
H17 -0.00043 0.00001 0.00026
H18 0.00087 -0.00024 0.00040
H19 -0.00033 -0.00019 0.00023
H20 -0.00014 0.00015 0.00011
H21 0.00016 -0.00006 -0.00084
H22 -0.00003 -0.00013 -0.00030
H23 0.00003 0.00011 -0.00038
H24 -0.00095 0.00036 0.00060
H25 0.00016 -0.00051 -0.00077
H26 0.00006 -0.00033 -0.00045
H27 -0.00061 0.00000 0.00024
H28 0.00021 0.00000 0.00135
H29 0.00028 0.00093 0.00067
H30 -0.00366 0.00583 -0.00021
H31 -0.00025 0.00055 0.00060
H32 0.00041 -0.00009 -0.00019
H33 -0.00108 0.00008 -0.00065
H34 0.01978 -0.01378 -0.01190
H35 -0.00092 -0.00001 -0.00032
H36 0.00035 -0.00128 0.00095
Zn1 0.00205 -0.00040 -0.00168
Zn2 0.00179 -0.00110 0.00278
Zn3 0.00143 0.00052 0.00062
Zn4 -0.00014 -0.00128 0.00073
Zn5 -0.00039 0.00061 -0.00025
Zn6 0.00012 0.00005 0.00015
Zn7 0.00057 0.00118 -0.00032
Zn8 -0.00036 -0.00048 -0.00010
Zn9 0.00072 -0.00083 0.00109
Zn10 -0.01121 0.00945 -0.00140
Zn11 -0.00229 0.00121 -0.00079
Zn12 0.00054 -0.00060 0.00015
Rb1 0.00103 -0.00019 -0.00016
Rb2 0.00011 -0.00024 -0.00013
Rb3 -0.00070 0.00027 -0.00025
Rb4 -0.00027 0.00003 -0.00024
Cs1 0.00063 0.00023 -0.00060
Cs2 0.00017 0.00022 -0.00033
Cs3 -0.00039 -0.00015 -0.00071
Cs4 -0.00037 -0.00037 0.00084
Au1 0.00204 0.00068 -0.00050
Au2 -0.00135 -0.00054 -0.00113
Au3 0.00252 -0.00012 0.00067
Au4 -0.01064 -0.00134 0.01244

H34 moved by -0.00080 0.01498 -0.00002
H1 -0.00021 -0.00007 0.00003
H2 -0.00056 -0.00059 0.00041
H3 0.00025 -0.00023 -0.00011
H4 0.00056 0.00080 -0.00045
H5 0.00004 0.00023 0.00044
H6 0.00003 0.00007 0.00002
H7 0.00026 -0.00116 -0.00191
H8 0.00014 0.00062 -0.00153
H9 0.00016 -0.00027 0.00052
H10 0.00024 0.00083 0.00044
H11 0.00034 0.00024 0.00012
H12 -0.00008 0.00016 -0.00007
H13 -0.00008 0.00139 0.00063
H14 0.00048 0.00019 -0.00044
H15 -0.00114 0.00084 -0.00033
H16 -0.00031 -0.00005 -0.00006
H17 -0.00042 0.00000 0.00020
H18 0.00085 -0.00025 0.00033
H19 -0.00035 -0.00019 0.00024
H20 -0.00013 0.00011 0.00009
H21 -0.00002 -0.00017 -0.00072
H22 -0.00007 -0.00005 -0.00024
H23 0.00003 0.00009 -0.00037
H24 -0.00085 0.00050 0.00055
H25 0.00018 -0.00049 -0.00089
H26 0.00006 -0.00035 -0.00055
H27 -0.00066 0.00002 0.00013
H28 -0.00011 0.00374 0.00123
H29 -0.00023 0.00279 0.00191
H30 0.00081 0.00282 0.00208
H31 -0.00028 0.00058 0.00048
H32 0.00042 -0.00010 -0.00028
H33 -0.00112 0.00005 -0.00076
H34 0.01463 -0.03494 -0.00658
H35 -0.00071 -0.00019 -0.00011
H36 0.00065 -0.00050 0.00051
Zn1 0.00092 0.00423 -0.00044
Zn2 -0.00122 -0.00055 0.00013
Zn3 0.00150 -0.00096 -0.00189
Zn4 -0.00010 -0.00133 0.00084
Zn5 -0.00038 0.00063 -0.00015
Zn6 0.00011 0.00008 0.00027
Zn7 0.00065 0.00112 -0.00021
Zn8 -0.00045 -0.00049 -0.00001
Zn9 0.00078 -0.00079 0.00116
Zn10 -0.01228 0.02153 -0.00616
Zn11 0.00031 0.00157 0.00041
Zn12 -0.00085 -0.00007 -0.00068
Rb1 0.00102 -0.00019 -0.00004
Rb2 0.00050 -0.00038 0.00025
Rb3 -0.00070 0.00028 -0.00014
Rb4 -0.00033 0.00013 -0.00006
Cs1 0.00067 0.00003 -0.00029
Cs2 0.00016 0.00039 0.00188
Cs3 -0.00036 -0.00002 -0.00078
Cs4 -0.00019 -0.00041 0.00091
Au1 0.00202 0.00064 -0.00054
Au2 -0.00133 -0.00057 -0.00114
Au3 -0.00009 0.00178 0.00321
Au4 -0.00320 -0.00311 0.00852

H34 moved by 0.00080 -0.01498 0.00002
H1 -0.00006 0.00009 0.00005
H2 -0.00053 -0.00061 0.00030
H3 0.00010 -0.00007 -0.00009
H4 0.00046 0.00080 -0.00024
H5 -0.00009 0.00007 0.00049
H6 0.00013 -0.00004 0.00006
H7 -0.00045 0.00003 0.00038
H8 -0.00003 -0.00132 0.00124
H9 -0.00027 0.00036 -0.00031
H10 0.00026 0.00086 0.00070
H11 0.00031 0.00020 0.00037
H12 0.00001 0.00015 0.00014
H13 -0.00023 -0.00062 0.00024
H14 0.00000 -0.00003 0.00035
H15 -0.00097 -0.00069 -0.00091
H16 -0.00024 -0.00012 0.00024
H17 -0.00046 -0.00002 0.00034
H18 0.00091 -0.00024 0.00050
H19 -0.00032 -0.00018 0.00022
H20 -0.00016 0.00010 0.00009
H21 0.00018 -0.00025 -0.00067
H22 -0.00021 -0.00002 -0.00020
H23 0.00004 0.00010 -0.00039
H24 -0.00088 0.00052 0.00038
H25 0.00019 -0.00045 -0.00055
H26 0.00005 -0.00042 -0.00026
H27 -0.00060 0.00003 0.00032
H28 0.00030 -0.00217 0.00058
H29 0.00054 -0.00253 -0.00120
H30 0.00170 -0.00253 -0.00172
H31 -0.00024 0.00052 0.00085
H32 0.00038 -0.00010 -0.00011
H33 -0.00109 0.00005 -0.00060
H34 -0.01411 0.03204 0.00822
H35 -0.00069 -0.00034 -0.00020
H36 0.00127 0.00030 0.00090
Zn1 -0.00098 -0.00227 -0.00051
Zn2 0.00106 0.00023 0.00014
Zn3 0.00023 -0.00037 0.00326
Zn4 -0.00026 -0.00127 0.00065
Zn5 -0.00046 0.00058 -0.00038
Zn6 0.00024 0.00010 0.00004
Zn7 0.00059 0.00119 -0.00046
Zn8 -0.00039 -0.00051 -0.00024
Zn9 0.00076 -0.00085 0.00098
Zn10 0.00925 -0.02211 0.00693
Zn11 -0.00161 0.00037 -0.00197
Zn12 0.00135 0.00046 -0.00013
Rb1 0.00102 -0.00020 -0.00031
Rb2 0.00010 -0.00031 -0.00027
Rb3 -0.00070 0.00028 -0.00038
Rb4 -0.00041 0.00012 -0.00035
Cs1 0.00029 0.00001 0.00047
Cs2 0.00025 -0.00005 -0.00205
Cs3 -0.00028 -0.00016 -0.00003
Cs4 -0.00036 -0.00010 0.00010
Au1 0.00201 0.00070 -0.00053
Au2 -0.00135 -0.00049 -0.00109
Au3 0.00391 -0.00085 -0.00222
Au4 0.00052 0.00199 -0.01114

H34 moved by -0.00198 -0.00056 0.01486
H1 0.00002 0.00025 0.00007
H2 -0.00045 -0.00059 0.00016
H3 0.00004 -0.00004 -0.00017
H4 0.00036 0.00078 -0.00003
H5 -0.00018 -0.00008 0.00044
H6 0.00026 -0.00011 0.00010
H7 -0.00019 0.00051 0.00414
H8 -0.00067 -0.00174 0.00260
H9 0.00015 0.00123 0.00031
H10 0.00030 0.00095 0.00130
H11 0.00027 0.00016 0.00084
H12 0.00014 0.00014 0.00054
H13 0.00035 0.00057 0.00068
H14 -0.00012 -0.00050 0.00052
H15 -0.00082 -0.00076 -0.00140
H16 -0.00011 -0.00025 0.00079
H17 -0.00054 -0.00003 0.00064
H18 0.00102 -0.00020 0.00081
H19 -0.00028 -0.00018 0.00021
H20 -0.00012 0.00016 -0.00006
H21 0.00027 0.00001 -0.00070
H22 -0.00013 -0.00014 -0.00013
H23 0.00001 0.00013 -0.00037
H24 -0.00079 0.00028 0.00038
H25 0.00020 -0.00056 -0.00004
H26 0.00008 -0.00040 0.00021
H27 -0.00044 -0.00018 0.00068
H28 0.00020 -0.00481 0.00111
H29 0.00041 0.00011 -0.00121
H30 0.00249 -0.00129 -0.00136
H31 -0.00009 0.00037 0.00134
H32 0.00008 -0.00014 0.00024
H33 -0.00085 0.00030 0.00001
H34 0.01492 -0.00721 -0.12529
H35 -0.00087 -0.00054 -0.00075
H36 0.00064 -0.00086 0.00021
Zn1 -0.00242 -0.00335 0.00273
Zn2 0.00340 0.00179 0.00177
Zn3 0.00024 0.00211 0.00428
Zn4 -0.00048 -0.00107 0.00016
Zn5 -0.00050 0.00049 -0.00079
Zn6 0.00039 0.00001 -0.00040
Zn7 0.00029 0.00148 -0.00091
Zn8 -0.00004 -0.00047 -0.00064
Zn9 0.00046 -0.00097 0.00057
Zn10 -0.00875 0.01423 0.00750
Zn11 -0.00105 0.00298 -0.00011
Zn12 0.00076 0.00123 0.00213
Rb1 0.00104 -0.00017 -0.00092
Rb2 -0.00013 -0.00013 -0.00090
Rb3 -0.00068 0.00025 -0.00079
Rb4 -0.00053 0.00014 -0.00089
Cs1 0.00138 -0.00030 0.00204
Cs2 0.00017 0.00127 0.00490
Cs3 -0.00041 0.00003 0.00085
Cs4 -0.00033 -0.00025 0.00043
Au1 0.00208 0.00084 -0.00035
Au2 -0.00143 -0.00042 -0.00102
Au3 0.00177 0.00293 0.00111
Au4 -0.01079 -0.00803 0.09245

H34 moved by 0.00198 0.00056 -0.01486
H1 -0.00029 -0.00024 0.00001
H2 -0.00064 -0.00061 0.00054
H3 0.00031 -0.00025 -0.00003
H4 0.00065 0.00082 -0.00066
H5 0.00012 0.00038 0.00050
H6 -0.00009 0.00013 -0.00001
H7 -0.00001 -0.00163 -0.00562
H8 0.00077 0.00101 -0.00285
H9 -0.00026 -0.00115 -0.00012
H10 0.00021 0.00075 -0.00016
H11 0.00038 0.00029 -0.00036
H12 -0.00020 0.00017 -0.00048
H13 -0.00066 0.00020 0.00015
H14 0.00061 0.00068 -0.00062
H15 -0.00129 0.00092 0.00016
H16 -0.00044 0.00008 -0.00061
H17 -0.00033 0.00001 -0.00010
H18 0.00074 -0.00028 0.00002
H19 -0.00039 -0.00020 0.00025
H20 -0.00017 0.00004 0.00025
H21 -0.00011 -0.00044 -0.00068
H22 -0.00014 0.00008 -0.00031
H23 0.00006 0.00006 -0.00039
H24 -0.00094 0.00074 0.00054
H25 0.00017 -0.00038 -0.00140
H26 0.00003 -0.00037 -0.00102
H27 -0.00082 0.00023 -0.00022
H28 0.00003 0.00633 0.00073
H29 -0.00012 0.00022 0.00197
H30 0.00004 0.00150 0.00171
H31 -0.00043 0.00073 -0.00001
H32 0.00072 -0.00007 -0.00063
H33 -0.00136 -0.00021 -0.00138
H34 -0.01499 0.00746 0.11810
H35 -0.00053 0.00002 0.00045
H36 0.00129 0.00067 0.00120
Zn1 0.00239 0.00535 -0.00350
Zn2 -0.00356 -0.00217 -0.00128
Zn3 0.00149 -0.00350 -0.00286
Zn4 0.00012 -0.00154 0.00133
Zn5 -0.00034 0.00073 0.00025
Zn6 -0.00004 0.00017 0.00071
Zn7 0.00095 0.00082 0.00024
Zn8 -0.00081 -0.00052 0.00039
Zn9 0.00109 -0.00066 0.00157
Zn10 0.00701 -0.01704 -0.00688
Zn11 -0.00026 -0.00109 -0.00139
Zn12 -0.00024 -0.00087 -0.00291
Rb1 0.00100 -0.00023 0.00057
Rb2 0.00072 -0.00057 0.00089
Rb3 -0.00071 0.00031 0.00028
Rb4 -0.00022 0.00011 0.00049
Cs1 -0.00041 0.00034 -0.00189
Cs2 0.00024 -0.00104 -0.00545
Cs3 -0.00022 -0.00021 -0.00166
Cs4 -0.00022 -0.00027 0.00057
Au1 0.00195 0.00049 -0.00072
Au2 -0.00126 -0.00065 -0.00121
Au3 0.00208 -0.00205 -0.00013
Au4 0.00736 0.00636 -0.08630

H35 moved by 0.01500 0.00001 0.00002
H1 -0.00018 -0.00004 0.00009
H2 -0.00055 -0.00059 0.00038
H3 0.00019 -0.00016 -0.00010
H4 0.00051 0.00079 -0.00037
H5 0.00001 0.00024 0.00050
H6 0.00005 0.00003 0.00005
H7 -0.00011 -0.00056 -0.00092
H8 0.00007 -0.00035 -0.00033
H9 -0.00041 0.00007 0.00002
H10 0.00024 0.00083 0.00042
H11 0.00033 0.00025 0.00013
H12 -0.00006 0.00015 -0.00004
H13 -0.00069 0.00058 0.00008
H14 0.00031 0.00010 -0.00010
H15 -0.00126 0.00013 -0.00060
H16 -0.00030 -0.00006 -0.00002
H17 -0.00041 -0.00001 0.00022
H18 0.00085 -0.00025 0.00036
H19 -0.00029 -0.00017 0.00033
H20 -0.00018 0.00048 -0.00023
H21 0.00055 -0.00004 -0.00049
H22 0.00029 -0.00050 0.00007
H23 0.00005 0.00008 -0.00047
H24 -0.00093 0.00030 0.00019
H25 0.00022 -0.00053 -0.00079
H26 0.00005 -0.00030 -0.00053
H27 -0.00057 -0.00002 0.00024
H28 0.00466 0.00145 -0.00002
H29 0.00634 -0.00010 -0.00084
H30 0.00403 0.00095 0.00014
H31 -0.00031 0.00056 0.00029
H32 0.00034 -0.00009 -0.00022
H33 -0.00107 0.00007 -0.00069
H34 -0.00009 -0.00029 0.00028
H35 -0.16175 -0.00449 0.00383
H36 0.00528 -0.00043 0.00062
Zn1 0.00018 0.00055 -0.00020
Zn2 -0.00026 -0.00016 0.00030
Zn3 0.00137 -0.00033 0.00109
Zn4 -0.00012 -0.00128 0.00083
Zn5 -0.00039 0.00059 -0.00021
Zn6 0.00011 0.00007 0.00026
Zn7 0.00054 0.00125 -0.00024
Zn8 -0.00036 -0.00056 -0.00002
Zn9 0.00072 -0.00086 0.00119
Zn10 -0.00068 -0.00330 0.00149
Zn11 -0.00106 0.00239 0.00130
Zn12 0.13393 0.00370 0.00002
Rb1 0.00102 -0.00020 -0.00013
Rb2 0.00036 -0.00037 0.00017
Rb3 -0.00071 0.00027 -0.00022
Rb4 -0.00040 0.00014 0.00001
Cs1 0.00064 -0.00026 -0.00043
Cs2 0.00017 0.00006 -0.00060
Cs3 0.00062 -0.00018 0.00127
Cs4 0.00392 0.00026 -0.00404
Au1 0.00205 0.00064 -0.00044
Au2 -0.00134 -0.00056 -0.00115
Au3 0.00545 0.00067 -0.00074
Au4 -0.00099 -0.00061 -0.00102

H35 moved by -0.01500 -0.00001 -0.00002
H1 -0.00009 0.00006 -0.00001
H2 -0.00054 -0.00060 0.00033
H3 0.00017 -0.00014 -0.00010
H4 0.00050 0.00080 -0.00033
H5 -0.00007 0.00006 0.00044
H6 0.00011 0.00000 0.00003
H7 -0.00008 -0.00056 -0.00058
H8 0.00004 -0.00036 0.00005
H9 0.00030 0.00001 0.00018
H10 0.00026 0.00087 0.00072
H11 0.00032 0.00020 0.00036
H12 0.00000 0.00016 0.00011
H13 0.00037 0.00021 0.00073
H14 0.00017 0.00006 0.00002
H15 -0.00085 0.00003 -0.00063
H16 -0.00025 -0.00011 0.00020
H17 -0.00047 -0.00002 0.00033
H18 0.00091 -0.00024 0.00047
H19 -0.00037 -0.00020 0.00013
H20 -0.00011 -0.00027 0.00041
H21 -0.00039 -0.00038 -0.00089
H22 -0.00057 0.00042 -0.00051
H23 0.00002 0.00011 -0.00030
H24 -0.00080 0.00072 0.00073
H25 0.00015 -0.00040 -0.00065
H26 0.00006 -0.00047 -0.00027
H27 -0.00069 0.00006 0.00021
H28 -0.00449 0.00000 0.00183
H29 -0.00610 0.00045 0.00155
H30 -0.00150 -0.00073 0.00020
H31 -0.00021 0.00054 0.00103
H32 0.00046 -0.00011 -0.00016
H33 -0.00114 0.00002 -0.00067
H34 -0.00054 -0.00030 0.00056
H35 0.17106 0.00442 -0.00414
H36 -0.00333 0.00026 0.00078
Zn1 -0.00025 0.00139 -0.00073
Zn2 0.00013 -0.00014 -0.00005
Zn3 0.00035 -0.00100 0.00029
Zn4 -0.00024 -0.00132 0.00066
Zn5 -0.00045 0.00062 -0.00033
Zn6 0.00023 0.00011 0.00005
Zn7 0.00069 0.00106 -0.00044
Zn8 -0.00048 -0.00043 -0.00023
Zn9 0.00082 -0.00078 0.00095
Zn10 -0.00124 0.00066 -0.00067
Zn11 -0.00030 -0.00046 -0.00274
Zn12 -0.14414 -0.00382 -0.00058
Rb1 0.00102 -0.00020 -0.00023
Rb2 0.00024 -0.00032 -0.00019
Rb3 -0.00069 0.00028 -0.00030
Rb4 -0.00034 0.00011 -0.00041
Cs1 0.00033 0.00031 0.00061
Cs2 0.00024 0.00025 0.00037
Cs3 -0.00123 -0.00001 -0.00204
Cs4 -0.00431 -0.00077 0.00488
Au1 0.00198 0.00070 -0.00063
Au2 -0.00135 -0.00050 -0.00108
Au3 -0.00160 0.00019 0.00171
Au4 -0.00175 -0.00050 -0.00102

H35 moved by -0.00080 0.01498 -0.00002
H1 -0.00012 0.00002 0.00001
H2 -0.00055 -0.00060 0.00035
H3 0.00018 -0.00014 -0.00010
H4 0.00051 0.00080 -0.00035
H5 -0.00004 0.00012 0.00046
H6 0.00008 0.00001 0.00004
H7 -0.00006 -0.00054 -0.00075
H8 0.00003 -0.00031 -0.00007
H9 -0.00006 0.00010 0.00016
H10 0.00025 0.00085 0.00056
H11 0.00032 0.00022 0.00025
H12 -0.00003 0.00016 0.00003
H13 -0.00064 0.00044 -0.00009
H14 0.00025 0.00013 -0.00001
H15 -0.00100 0.00003 -0.00045
H16 -0.00028 -0.00008 0.00009
H17 -0.00043 -0.00001 0.00027
H18 0.00088 -0.00025 0.00041
H19 -0.00034 -0.00024 0.00028
H20 -0.00019 0.00087 -0.00042
H21 -0.00022 -0.00046 -0.00095
H22 0.00009 -0.00058 0.00022
H23 0.00005 0.00020 -0.00042
H24 -0.00056 0.00099 0.00088
H25 0.00010 -0.00039 -0.00055
H26 0.00010 -0.00038 -0.00052
H27 -0.00062 0.00006 0.00028
H28 0.00478 0.00255 0.00133
H29 -0.00760 0.00278 0.00078
H30 0.00238 0.00106 0.00008
H31 -0.00026 0.00054 0.00067
H32 0.00041 -0.00001 -0.00021
H33 -0.00111 0.00005 -0.00071
H34 -0.00058 -0.00023 0.00011
H35 0.00313 -0.01235 -0.00002
H36 0.00016 0.00032 0.00178
Zn1 0.00004 0.00066 -0.00041
Zn2 -0.00010 -0.00028 0.00016
Zn3 0.00089 -0.00075 0.00044
Zn4 -0.00018 -0.00131 0.00074
Zn5 -0.00041 0.00062 -0.00026
Zn6 0.00017 0.00009 0.00016
Zn7 0.00062 0.00119 -0.00045
Zn8 -0.00047 -0.00062 -0.00014
Zn9 0.00076 -0.00079 0.00115
Zn10 0.00087 -0.00107 0.00225
Zn11 -0.00166 0.00142 -0.00359
Zn12 -0.00233 0.00606 -0.00021
Rb1 0.00102 -0.00021 -0.00018
Rb2 0.00030 -0.00037 -0.00004
Rb3 -0.00070 0.00030 -0.00025
Rb4 -0.00037 0.00014 -0.00020
Cs1 0.00043 -0.00204 -0.00022
Cs2 0.00027 -0.00053 0.00007
Cs3 -0.00050 0.00065 -0.00115
Cs4 -0.00044 0.00114 0.00070
Au1 0.00201 0.00066 -0.00056
Au2 -0.00131 -0.00051 -0.00111
Au3 0.00337 0.00030 0.00017
Au4 -0.00129 -0.00046 -0.00050

H35 moved by 0.00080 -0.01498 0.00002
H1 -0.00015 0.00000 0.00007
H2 -0.00055 -0.00060 0.00035
H3 0.00018 -0.00016 -0.00010
H4 0.00051 0.00080 -0.00035
H5 -0.00002 0.00018 0.00047
H6 0.00008 0.00002 0.00005
H7 -0.00013 -0.00059 -0.00075
H8 0.00008 -0.00040 -0.00021
H9 -0.00005 -0.00002 0.00004
H10 0.00025 0.00085 0.00058
H11 0.00032 0.00023 0.00024
H12 -0.00003 0.00015 0.00004
H13 0.00032 0.00035 0.00092
H14 0.00023 0.00004 -0.00007
H15 -0.00111 0.00013 -0.00079
H16 -0.00026 -0.00009 0.00009
H17 -0.00044 -0.00001 0.00028
H18 0.00088 -0.00024 0.00042
H19 -0.00032 -0.00013 0.00018
H20 -0.00009 -0.00063 0.00057
H21 0.00038 0.00004 -0.00043
H22 -0.00036 0.00050 -0.00065
H23 0.00002 -0.00001 -0.00034
H24 -0.00117 0.00001 0.00002
H25 0.00027 -0.00054 -0.00089
H26 0.00001 -0.00039 -0.00029
H27 -0.00064 -0.00001 0.00017
H28 -0.00455 -0.00108 0.00047
H29 0.00788 -0.00245 -0.00007
H30 0.00016 -0.00082 0.00026
H31 -0.00026 0.00056 0.00066
H32 0.00039 -0.00019 -0.00017
H33 -0.00109 0.00005 -0.00065
H34 -0.00006 -0.00035 0.00073
H35 -0.00575 0.01181 -0.00024
H36 0.00178 -0.00051 -0.00038
Zn1 -0.00011 0.00128 -0.00051
Zn2 -0.00002 -0.00003 0.00010
Zn3 0.00083 -0.00058 0.00093
Zn4 -0.00018 -0.00129 0.00075
Zn5 -0.00042 0.00060 -0.00027
Zn6 0.00018 0.00009 0.00015
Zn7 0.00061 0.00112 -0.00023
Zn8 -0.00037 -0.00037 -0.00011
Zn9 0.00078 -0.00085 0.00098
Zn10 -0.00274 -0.00156 -0.00142
Zn11 0.00036 0.00049 0.00215
Zn12 0.00405 -0.00571 -0.00053
Rb1 0.00102 -0.00019 -0.00018
Rb2 0.00030 -0.00032 0.00002
Rb3 -0.00070 0.00026 -0.00027
Rb4 -0.00038 0.00011 -0.00021
Cs1 0.00052 0.00209 0.00040
Cs2 0.00015 0.00084 -0.00029
Cs3 -0.00013 -0.00082 0.00034
Cs4 -0.00013 -0.00166 0.00034
Au1 0.00202 0.00068 -0.00052
Au2 -0.00138 -0.00056 -0.00112
Au3 0.00049 0.00055 0.00080
Au4 -0.00145 -0.00065 -0.00154

H35 moved by -0.00198 -0.00056 0.01486
H1 -0.00019 -0.00002 0.00015
H2 -0.00054 -0.00059 0.00033
H3 0.00022 -0.00019 -0.00014
H4 0.00052 0.00081 -0.00032
H5 0.00003 0.00025 0.00042
H6 0.00006 0.00003 0.00008
H7 -0.00015 -0.00062 -0.00067
H8 0.00001 -0.00026 -0.00011
H9 0.00006 -0.00042 0.00029
H10 0.00023 0.00085 0.00097
H11 0.00029 0.00018 0.00061
H12 0.00004 0.00012 0.00024
H13 0.00120 0.00013 0.00084
H14 0.00018 0.00011 0.00009
H15 -0.00122 0.00023 -0.00055
H16 -0.00020 -0.00016 0.00045
H17 -0.00050 -0.00002 0.00051
H18 0.00093 -0.00021 0.00060
H19 -0.00017 -0.00007 0.00019
H20 -0.00006 -0.00047 0.00008
H21 -0.00024 -0.00059 -0.00055
H22 -0.00047 0.00052 -0.00001
H23 -0.00013 0.00003 -0.00048
H24 -0.00057 0.00089 0.00048
H25 0.00013 -0.00042 -0.00046
H26 0.00001 -0.00049 -0.00007
H27 -0.00057 0.00007 0.00041
H28 0.00465 0.00412 0.00038
H29 0.00328 -0.00215 -0.00158
H30 0.00114 -0.00025 -0.00163
H31 -0.00017 0.00047 0.00118
H32 0.00039 -0.00013 -0.00003
H33 -0.00106 0.00002 -0.00052
H34 -0.00018 -0.00025 -0.00012
H35 0.02472 0.00107 -0.01954
H36 0.00023 0.00089 -0.00067
Zn1 0.00030 0.00185 -0.00051
Zn2 -0.00017 -0.00016 0.00008
Zn3 0.00081 -0.00123 0.00041
Zn4 -0.00028 -0.00121 0.00045
Zn5 -0.00046 0.00056 -0.00054
Zn6 0.00033 0.00011 -0.00016
Zn7 0.00051 0.00115 -0.00061
Zn8 -0.00032 -0.00043 -0.00038
Zn9 0.00074 -0.00085 0.00077
Zn10 -0.00227 -0.00104 0.00396
Zn11 -0.00241 -0.00010 0.00211
Zn12 -0.02091 -0.00069 0.00747
Rb1 0.00101 -0.00021 -0.00044
Rb2 0.00032 -0.00035 -0.00062
Rb3 -0.00071 0.00027 -0.00061
Rb4 -0.00045 0.00011 -0.00088
Cs1 0.00041 -0.00006 0.00080
Cs2 0.00007 0.00029 0.00005
Cs3 0.00135 -0.00043 0.00323
Cs4 -0.00426 -0.00061 0.00568
Au1 0.00194 0.00074 -0.00054
Au2 -0.00138 -0.00046 -0.00105
Au3 -0.00466 -0.00012 0.00145
Au4 -0.00139 -0.00062 -0.00097

H35 moved by 0.00198 0.00056 -0.01486
H1 -0.00008 0.00004 -0.00007
H2 -0.00055 -0.00060 0.00038
H3 0.00014 -0.00011 -0.00006
H4 0.00050 0.00078 -0.00038
H5 -0.00008 0.00006 0.00051
H6 0.00010 0.00000 0.00001
H7 -0.00004 -0.00050 -0.00083
H8 0.00010 -0.00044 -0.00017
H9 -0.00016 0.00050 -0.00009
H10 0.00027 0.00085 0.00017
H11 0.00036 0.00027 -0.00012
H12 -0.00010 0.00018 -0.00018
H13 -0.00151 0.00066 -0.00001
H14 0.00029 0.00006 -0.00017
H15 -0.00089 -0.00007 -0.00069
H16 -0.00034 -0.00001 -0.00027
H17 -0.00037 0.00000 0.00004
H18 0.00083 -0.00027 0.00023
H19 -0.00049 -0.00031 0.00027
H20 -0.00023 0.00070 0.00009
H21 0.00040 0.00017 -0.00083
H22 0.00019 -0.00061 -0.00044
H23 0.00021 0.00017 -0.00028
H24 -0.00115 0.00012 0.00044
H25 0.00023 -0.00052 -0.00098
H26 0.00010 -0.00028 -0.00073
H27 -0.00069 -0.00002 0.00004
H28 -0.00441 -0.00266 0.00146
H29 -0.00293 0.00247 0.00230
H30 0.00140 0.00049 0.00197
H31 -0.00035 0.00063 0.00015
H32 0.00041 -0.00007 -0.00035
H33 -0.00114 0.00007 -0.00084
H34 -0.00046 -0.00034 0.00097
H35 -0.02749 -0.00161 0.01957
H36 0.00170 -0.00108 0.00205
Zn1 -0.00037 0.00010 -0.00041
Zn2 0.00004 -0.00015 0.00018
Zn3 0.00090 -0.00011 0.00097
Zn4 -0.00008 -0.00140 0.00104
Zn5 -0.00037 0.00066 0.00000
Zn6 0.00001 0.00007 0.00047
Zn7 0.00072 0.00116 -0.00006
Zn8 -0.00052 -0.00056 0.00013
Zn9 0.00081 -0.00079 0.00137
Zn10 0.00041 -0.00159 -0.00313
Zn11 0.00110 0.00201 -0.00353
Zn12 0.02240 0.00109 -0.00861
Rb1 0.00103 -0.00019 0.00009
Rb2 0.00028 -0.00035 0.00060
Rb3 -0.00069 0.00028 0.00010
Rb4 -0.00030 0.00014 0.00047
Cs1 0.00055 0.00010 -0.00061
Cs2 0.00035 0.00002 -0.00028
Cs3 -0.00187 0.00023 -0.00385
Cs4 0.00392 0.00010 -0.00483
Au1 0.00209 0.00060 -0.00053
Au2 -0.00130 -0.00060 -0.00117
Au3 0.00848 0.00096 -0.00046
Au4 -0.00136 -0.00048 -0.00107

H36 moved by 0.01500 0.00001 0.00002
H1 -0.00010 0.00002 0.00005
H2 -0.00054 -0.00060 0.00034
H3 0.00016 -0.00013 -0.00010
H4 0.00050 0.00080 -0.00033
H5 -0.00003 0.00012 0.00046
H6 0.00012 0.00000 0.00003
H7 -0.00010 -0.00063 -0.00057
H8 0.00011 -0.00036 0.00006
H9 0.00055 0.00014 -0.00021
H10 0.00026 0.00085 0.00067
H11 0.00032 0.00020 0.00036
H12 0.00000 0.00015 0.00009
H13 -0.00030 0.00029 0.00068
H14 0.00006 0.00012 -0.00021
H15 0.00071 0.00025 0.00085
H16 -0.00024 -0.00011 0.00023
H17 -0.00046 -0.00002 0.00032
H18 0.00090 -0.00023 0.00047
H19 -0.00031 -0.00018 0.00018
H20 0.00037 0.00022 0.00011
H21 0.00000 -0.00017 -0.00062
H22 -0.00059 -0.00018 -0.00014
H23 0.00003 0.00010 -0.00031
H24 -0.00078 0.00044 0.00039
H25 0.00016 -0.00041 -0.00060
H26 0.00003 -0.00043 -0.00024
H27 -0.00066 0.00004 0.00022
H28 0.00040 0.00052 0.00070
H29 0.00744 -0.00128 0.00004
H30 0.00079 0.00009 -0.00003
H31 -0.00026 0.00053 0.00093
H32 0.00043 -0.00011 -0.00014
H33 -0.00113 0.00003 -0.00067
H34 0.00029 -0.00056 0.00017
H35 0.00360 -0.00085 -0.00035
H36 -0.13769 -0.00294 -0.03079
Zn1 -0.00078 0.00108 -0.00085
Zn2 0.00053 -0.00028 -0.00017
Zn3 0.00242 -0.00080 -0.00138
Zn4 -0.00024 -0.00130 0.00068
Zn5 -0.00044 0.00060 -0.00035
Zn6 0.00022 0.00013 0.00007
Zn7 0.00067 0.00115 -0.00041
Zn8 -0.00045 -0.00046 -0.00025
Zn9 0.00083 -0.00082 0.00095
Zn10 -0.00002 -0.00133 0.00116
Zn11 0.11363 0.00441 0.03057
Zn12 0.00017 0.00332 0.00014
Rb1 0.00101 -0.00020 -0.00023
Rb2 0.00023 -0.00048 -0.00017
Rb3 -0.00070 0.00028 -0.00031
Rb4 -0.00034 0.00018 -0.00041
Cs1 0.00278 -0.00410 -0.00073
Cs2 0.00034 0.00001 0.00023
Cs3 0.00019 0.00122 -0.00120
Cs4 0.00084 -0.00016 0.00087
Au1 0.00198 0.00069 -0.00058
Au2 -0.00138 -0.00051 -0.00109
Au3 0.00362 0.00042 0.00080
Au4 0.00083 0.00123 0.00062

H36 moved by -0.01500 -0.00001 -0.00002
H1 -0.00017 0.00000 0.00003
H2 -0.00055 -0.00059 0.00037
H3 0.00019 -0.00016 -0.00010
H4 0.00051 0.00079 -0.00037
H5 -0.00003 0.00018 0.00047
H6 0.00004 0.00003 0.00005
H7 -0.00009 -0.00050 -0.00093
H8 0.00000 -0.00035 -0.00035
H9 -0.00066 -0.00006 0.00042
H10 0.00024 0.00084 0.00048
H11 0.00032 0.00025 0.00013
H12 -0.00006 0.00016 -0.00003
H13 -0.00001 0.00050 0.00015
H14 0.00042 0.00004 0.00013
H15 -0.00282 -0.00009 -0.00208
H16 -0.00031 -0.00005 -0.00005
H17 -0.00041 0.00000 0.00022
H18 0.00086 -0.00025 0.00036
H19 -0.00035 -0.00019 0.00028
H20 -0.00066 -0.00001 0.00007
H21 0.00016 -0.00025 -0.00076
H22 0.00032 0.00010 -0.00031
H23 0.00004 0.00009 -0.00045
H24 -0.00095 0.00058 0.00053
H25 0.00021 -0.00052 -0.00084
H26 0.00008 -0.00035 -0.00057
H27 -0.00060 0.00001 0.00024
H28 -0.00020 0.00093 0.00113
H29 -0.00704 0.00159 0.00064
H30 0.00174 0.00014 0.00037
H31 -0.00026 0.00057 0.00040
H32 0.00037 -0.00009 -0.00024
H33 -0.00108 0.00006 -0.00069
H34 -0.00093 -0.00001 0.00068
H35 -0.00501 0.00030 0.00003
H36 0.13141 0.00223 0.02920
Zn1 0.00072 0.00086 -0.00007
Zn2 -0.00067 -0.00002 0.00043
Zn3 -0.00068 -0.00053 0.00279
Zn4 -0.00012 -0.00131 0.00081
Zn5 -0.00039 0.00061 -0.00019
Zn6 0.00012 0.00006 0.00024
Zn7 0.00056 0.00115 -0.00026
Zn8 -0.00039 -0.00053 0.00000
Zn9 0.00071 -0.00082 0.00119
Zn10 -0.00185 -0.00129 -0.00036
Zn11 -0.10677 -0.00204 -0.02905
Zn12 0.00043 -0.00299 -0.00093
Rb1 0.00102 -0.00020 -0.00012
Rb2 0.00037 -0.00021 0.00015
Rb3 -0.00070 0.00028 -0.00021
Rb4 -0.00041 0.00007 0.00000
Cs1 -0.00189 0.00429 0.00097
Cs2 0.00008 0.00030 -0.00045
Cs3 -0.00084 -0.00142 0.00042
Cs4 -0.00139 -0.00034 0.00019
Au1 0.00205 0.00065 -0.00049
Au2 -0.00131 -0.00056 -0.00114
Au3 0.00020 0.00043 0.00018
Au4 -0.00359 -0.00235 -0.00268

H36 moved by -0.00080 0.01498 -0.00002
H1 -0.00010 0.00005 0.00001
H2 -0.00055 -0.00061 0.00034
H3 0.00016 -0.00011 -0.00009
H4 0.00050 0.00081 -0.00033
H5 -0.00005 0.00010 0.00048
H6 0.00009 -0.00001 0.00003
H7 -0.00009 -0.00013 -0.00086
H8 0.00015 -0.00055 0.00020
H9 0.00009 0.00039 0.00009
H10 0.00026 0.00086 0.00063
H11 0.00032 0.00020 0.00031
H12 -0.00002 0.00016 0.00006
H13 0.00020 0.00115 -0.00055
H14 0.00029 0.00004 0.00014
H15 -0.00099 -0.00084 -0.00048
H16 -0.00027 -0.00009 0.00014
H17 -0.00045 -0.00002 0.00030
H18 0.00089 -0.00025 0.00044
H19 -0.00031 -0.00017 0.00024
H20 -0.00024 -0.00002 0.00010
H21 0.00009 -0.00030 -0.00076
H22 -0.00015 0.00022 -0.00035
H23 0.00004 0.00007 -0.00040
H24 -0.00090 0.00063 0.00056
H25 0.00018 -0.00037 -0.00072
H26 0.00007 -0.00045 -0.00040
H27 -0.00064 0.00007 0.00023
H28 0.00017 0.00102 0.00069
H29 -0.00019 -0.00051 0.00000
H30 0.00123 0.00082 -0.00029
H31 -0.00027 0.00055 0.00094
H32 0.00044 -0.00009 -0.00023
H33 -0.00112 0.00001 -0.00070
H34 0.00085 -0.00060 -0.00019
H35 -0.00127 0.00017 0.00081
H36 0.00627 -0.01939 -0.00196
Zn1 0.00003 0.00014 -0.00090
Zn2 0.00036 -0.00030 -0.00031
Zn3 0.00069 0.00119 0.00108
Zn4 -0.00021 -0.00134 0.00071
Zn5 -0.00043 0.00063 -0.00029
Zn6 0.00021 0.00012 0.00010
Zn7 0.00062 0.00106 -0.00034
Zn8 -0.00048 -0.00050 -0.00014
Zn9 0.00078 -0.00076 0.00106
Zn10 -0.00094 -0.00243 0.00132
Zn11 -0.00146 0.00669 -0.00136
Zn12 -0.00167 0.00031 -0.00089
Rb1 0.00102 -0.00021 -0.00020
Rb2 0.00025 -0.00038 -0.00024
Rb3 -0.00070 0.00028 -0.00030
Rb4 -0.00035 0.00019 -0.00030
Cs1 -0.00285 0.00492 0.00181
Cs2 -0.00006 0.00002 0.00049
Cs3 0.00012 0.00135 -0.00169
Cs4 -0.00007 0.00112 0.00191
Au1 0.00198 0.00067 -0.00062
Au2 -0.00132 -0.00050 -0.00111
Au3 -0.00281 0.00236 -0.00035
Au4 0.00258 0.00257 0.00214

H36 moved by 0.00080 -0.01498 0.00002
H1 -0.00017 -0.00003 0.00007
H2 -0.00055 -0.00059 0.00037
H3 0.00019 -0.00019 -0.00011
H4 0.00051 0.00079 -0.00037
H5 0.00000 0.00020 0.00046
H6 0.00007 0.00004 0.00006
H7 -0.00011 -0.00099 -0.00064
H8 -0.00004 -0.00015 -0.00049
H9 -0.00020 -0.00031 0.00012
H10 0.00025 0.00083 0.00051
H11 0.00033 0.00025 0.00018
H12 -0.00004 0.00015 0.00000
H13 -0.00052 -0.00036 0.00139
H14 0.00019 0.00013 -0.00022
H15 -0.00113 0.00100 -0.00077
H16 -0.00027 -0.00008 0.00005
H17 -0.00043 0.00000 0.00025
H18 0.00087 -0.00024 0.00040
H19 -0.00035 -0.00020 0.00022
H20 -0.00005 0.00023 0.00008
H21 0.00007 -0.00012 -0.00062
H22 -0.00013 -0.00029 -0.00010
H23 0.00004 0.00012 -0.00036
H24 -0.00084 0.00039 0.00036
H25 0.00018 -0.00056 -0.00071
H26 0.00004 -0.00032 -0.00040
H27 -0.00062 -0.00002 0.00022
H28 0.00004 0.00044 0.00114
H29 0.00044 0.00086 0.00072
H30 0.00130 -0.00059 0.00064
H31 -0.00024 0.00055 0.00038
H32 0.00036 -0.00011 -0.00016
H33 -0.00109 0.00008 -0.00066
H34 -0.00147 0.00005 0.00103
H35 -0.00012 -0.00068 -0.00113
H36 -0.00306 0.01913 0.00355
Zn1 -0.00010 0.00180 -0.00003
Zn2 -0.00049 0.00000 0.00057
Zn3 0.00102 -0.00253 0.00031
Zn4 -0.00015 -0.00126 0.00078
Zn5 -0.00041 0.00059 -0.00024
Zn6 0.00014 0.00006 0.00020
Zn7 0.00061 0.00125 -0.00033
Zn8 -0.00036 -0.00049 -0.00012
Zn9 0.00076 -0.00088 0.00108
Zn10 -0.00093 -0.00019 -0.00051
Zn11 -0.00084 -0.00481 -0.00039
Zn12 0.00219 0.00002 0.00014
Rb1 0.00102 -0.00019 -0.00016
Rb2 0.00034 -0.00031 0.00022
Rb3 -0.00070 0.00027 -0.00022
Rb4 -0.00040 0.00006 -0.00011
Cs1 0.00364 -0.00472 -0.00154
Cs2 0.00047 0.00030 -0.00070
Cs3 -0.00080 -0.00158 0.00097
Cs4 -0.00049 -0.00165 -0.00095
Au1 0.00205 0.00066 -0.00045
Au2 -0.00137 -0.00057 -0.00111
Au3 0.00666 -0.00151 0.00133
Au4 -0.00535 -0.00370 -0.00418

H36 moved by -0.00198 -0.00056 0.01486
H1 -0.00018 -0.00001 0.00010
H2 -0.00054 -0.00060 0.00033
H3 0.00022 -0.00017 -0.00014
H4 0.00052 0.00082 -0.00033
H5 0.00005 0.00020 0.00041
H6 0.00005 0.00000 0.00006
H7 -0.00016 -0.00057 -0.00066
H8 0.00006 -0.00043 0.00008
H9 -0.00048 -0.00012 0.00026
H10 0.00023 0.00085 0.00097
H11 0.00028 0.00016 0.00064
H12 0.00004 0.00013 0.00024
H13 -0.00037 0.00060 -0.00035
H14 0.00029 0.00025 0.00008
H15 0.00019 0.00033 0.00088
H16 -0.00019 -0.00017 0.00051
H17 -0.00050 -0.00003 0.00050
H18 0.00094 -0.00022 0.00060
H19 -0.00029 -0.00010 0.00016
H20 -0.00004 0.00019 0.00001
H21 0.00001 -0.00019 -0.00065
H22 -0.00004 -0.00015 -0.00001
H23 0.00003 0.00002 -0.00030
H24 -0.00083 0.00052 0.00041
H25 0.00019 -0.00034 -0.00039
H26 0.00005 -0.00050 0.00002
H27 -0.00062 0.00001 0.00036
H28 0.00011 0.00107 -0.00010
H29 -0.00768 0.00256 0.00133
H30 0.00111 0.00030 -0.00083
H31 -0.00022 0.00045 0.00136
H32 0.00037 -0.00014 -0.00002
H33 -0.00109 0.00004 -0.00051
H34 -0.00070 -0.00045 -0.00006
H35 -0.00134 0.00087 -0.00149
H36 -0.01037 -0.00326 -0.02358
Zn1 0.00012 0.00067 -0.00060
Zn2 -0.00023 -0.00047 0.00002
Zn3 0.00365 -0.00044 0.00110
Zn4 -0.00030 -0.00122 0.00046
Zn5 -0.00047 0.00056 -0.00055
Zn6 0.00034 0.00014 -0.00017
Zn7 0.00059 0.00116 -0.00058
Zn8 -0.00040 -0.00042 -0.00044
Zn9 0.00079 -0.00084 0.00074
Zn10 -0.00087 -0.00151 0.00190
Zn11 0.01534 0.00005 0.01146
Zn12 -0.00039 -0.00203 0.00313
Rb1 0.00101 -0.00020 -0.00044
Rb2 0.00036 -0.00045 -0.00076
Rb3 -0.00070 0.00027 -0.00051
Rb4 -0.00044 0.00018 -0.00082
Cs1 -0.00132 0.00201 0.00232
Cs2 0.00070 0.00101 -0.00097
Cs3 -0.00138 -0.00207 0.00284
Cs4 -0.00007 0.00112 0.00417
Au1 0.00193 0.00073 -0.00059
Au2 -0.00141 -0.00045 -0.00104
Au3 0.00390 0.00031 0.00016
Au4 0.00015 -0.00007 -0.00070

H36 moved by 0.00198 0.00056 -0.01486
H1 -0.00009 0.00003 -0.00002
H2 -0.00055 -0.00059 0.00038
H3 0.00013 -0.00013 -0.00006
H4 0.00049 0.00077 -0.00037
H5 -0.00010 0.00010 0.00053
H6 0.00011 0.00003 0.00002
H7 -0.00003 -0.00055 -0.00084
H8 0.00004 -0.00028 -0.00037
H9 0.00037 0.00020 -0.00005
H10 0.00028 0.00084 0.00017
H11 0.00036 0.00028 -0.00016
H12 -0.00011 0.00018 -0.00017
H13 0.00006 0.00019 0.00118
H14 0.00019 -0.00009 -0.00016
H15 -0.00230 -0.00017 -0.00212
H16 -0.00035 0.00000 -0.00033
H17 -0.00037 0.00001 0.00004
H18 0.00083 -0.00026 0.00024
H19 -0.00037 -0.00027 0.00030
H20 -0.00025 0.00002 0.00017
H21 0.00015 -0.00023 -0.00074
H22 -0.00024 0.00008 -0.00044
H23 0.00004 0.00017 -0.00046
H24 -0.00090 0.00050 0.00051
H25 0.00018 -0.00059 -0.00105
H26 0.00006 -0.00028 -0.00083
H27 -0.00064 0.00004 0.00010
H28 0.00010 0.00039 0.00194
H29 0.00797 -0.00224 -0.00059
H30 0.00143 -0.00007 0.00118
H31 -0.00030 0.00065 -0.00004
H32 0.00043 -0.00007 -0.00037
H33 -0.00111 0.00006 -0.00084
H34 0.00005 -0.00013 0.00091
H35 -0.00006 -0.00138 0.00118
H36 0.01315 0.00333 0.02561
Zn1 -0.00018 0.00126 -0.00032
Zn2 0.00011 0.00017 0.00024
Zn3 -0.00193 -0.00088 0.00031
Zn4 -0.00006 -0.00138 0.00103
Zn5 -0.00037 0.00066 0.00002
Zn6 0.00000 0.00004 0.00048
Zn7 0.00064 0.00115 -0.00009
Zn8 -0.00044 -0.00057 0.00019
Zn9 0.00075 -0.00080 0.00140
Zn10 -0.00100 -0.00110 -0.00108
Zn11 -0.01732 0.00184 -0.01345
Zn12 0.00091 0.00237 -0.00388
Rb1 0.00103 -0.00020 0.00008
Rb2 0.00024 -0.00024 0.00074
Rb3 -0.00070 0.00028 -0.00001
Rb4 -0.00030 0.00007 0.00041
Cs1 0.00227 -0.00194 -0.00216
Cs2 -0.00029 -0.00070 0.00076
Cs3 0.00068 0.00176 -0.00353
Cs4 -0.00051 -0.00177 -0.00337
Au1 0.00211 0.00061 -0.00048
Au2 -0.00128 -0.00062 -0.00118
Au3 -0.00008 0.00053 0.00082
Au4 -0.00291 -0.00105 -0.00136

Zn1 moved by 0.01500 0.00001 0.00002
H1 0.00001 -0.00003 -0.00011
H2 -0.00037 -0.00049 0.00014
H3 -0.00034 0.00014 -0.00003
H4 0.00037 0.00075 -0.00021
H5 -0.00011 0.00027 0.00061
H6 0.00074 -0.00038 -0.00051
H7 0.01521 0.00694 -0.02138
H8 0.00057 -0.00182 -0.00040
H9 0.12858 0.00168 0.02235
H10 0.00037 0.00082 -0.00035
H11 0.00038 0.00028 -0.00008
H12 0.00013 0.00029 0.00019
H13 0.00948 -0.01044 -0.00597
H14 0.00037 0.00197 -0.00119
H15 -0.00007 0.00041 -0.00039
H16 -0.00023 -0.00006 -0.00021
H17 -0.00055 -0.00009 0.00010
H18 0.00096 -0.00026 0.00042
H19 -0.00033 -0.00019 0.00020
H20 -0.00009 0.00015 0.00013
H21 0.00002 -0.00021 -0.00068
H22 -0.00020 -0.00008 -0.00020
H23 0.00003 0.00009 -0.00035
H24 -0.00082 0.00051 0.00046
H25 0.00018 -0.00045 -0.00092
H26 0.00006 -0.00037 -0.00059
H27 -0.00071 0.00007 0.00010
H28 0.00006 0.00044 0.00037
H29 0.00006 0.00075 -0.00008
H30 0.00115 0.00007 0.00097
H31 -0.00036 0.00063 0.00035
H32 0.00047 -0.00009 -0.00029
H33 -0.00117 0.00001 -0.00080
H34 -0.00238 0.00056 -0.00224
H35 -0.00048 -0.00017 0.00020
H36 0.00021 -0.00007 0.00075
Zn1 -0.18797 -0.01548 -0.02125
Zn2 0.01970 0.02543 0.00156
Zn3 -0.00211 -0.00124 0.00166
Zn4 -0.00068 -0.00164 0.00115
Zn5 -0.00058 0.00069 -0.00007
Zn6 0.00037 0.00035 0.00059
Zn7 0.00073 0.00104 -0.00021
Zn8 -0.00054 -0.00049 0.00000
Zn9 0.00086 -0.00079 0.00121
Zn10 0.00083 -0.00110 0.00027
Zn11 -0.00093 0.00057 -0.00019
Zn12 -0.00096 -0.00035 -0.00044
Rb1 0.00103 -0.00020 -0.00017
Rb2 0.00156 -0.00464 0.00440
Rb3 -0.00068 0.00028 -0.00016
Rb4 -0.00079 -0.00044 -0.00117
Cs1 0.00123 -0.00127 -0.00263
Cs2 0.00026 0.00011 0.00019
Cs3 0.00240 0.00206 -0.00267
Cs4 -0.00009 -0.00026 0.00083
Au1 0.00217 0.00062 -0.00068
Au2 -0.00122 -0.00059 -0.00112
Au3 0.00742 -0.01038 0.01608
Au4 0.00678 0.00605 0.01249

Zn1 moved by -0.01500 -0.00001 -0.00002
H1 -0.00028 0.00005 0.00019
H2 -0.00072 -0.00071 0.00057
H3 0.00069 -0.00043 -0.00017
H4 0.00064 0.00084 -0.00049
H5 0.00005 0.00003 0.00032
H6 -0.00058 0.00041 0.00060
H7 -0.01541 -0.00846 0.02054
H8 -0.00047 0.00112 0.00011
H9 -0.11903 -0.00143 -0.02040
H10 0.00013 0.00088 0.00149
H11 0.00026 0.00017 0.00058
H12 -0.00019 0.00002 -0.00012
H13 -0.00972 0.01149 0.00680
H14 0.00008 -0.00184 0.00110
H15 -0.00204 -0.00026 -0.00084
H16 -0.00031 -0.00011 0.00040
H17 -0.00033 0.00007 0.00045
H18 0.00081 -0.00022 0.00042
H19 -0.00033 -0.00019 0.00026
H20 -0.00020 0.00005 0.00005
H21 0.00014 -0.00021 -0.00071
H22 -0.00007 0.00001 -0.00024
H23 0.00004 0.00010 -0.00041
H24 -0.00091 0.00051 0.00046
H25 0.00019 -0.00049 -0.00051
H26 0.00005 -0.00041 -0.00021
H27 -0.00055 -0.00003 0.00035
H28 0.00015 0.00102 0.00146
H29 0.00023 -0.00043 0.00081
H30 0.00138 0.00016 -0.00063
H31 -0.00015 0.00047 0.00098
H32 0.00033 -0.00011 -0.00009
H33 -0.00104 0.00008 -0.00055
H34 0.00176 -0.00113 0.00311
H35 -0.00092 -0.00035 -0.00053
H36 0.00172 -0.00012 0.00065
Zn1 0.17802 0.01828 0.01759
Zn2 -0.02013 -0.02658 -0.00115
Zn3 0.00384 -0.00008 -0.00028
Zn4 0.00032 -0.00096 0.00034
Zn5 -0.00026 0.00052 -0.00047
Zn6 -0.00003 -0.00017 -0.00029
Zn7 0.00050 0.00126 -0.00046
Zn8 -0.00030 -0.00050 -0.00026
Zn9 0.00069 -0.00085 0.00092
Zn10 -0.00270 -0.00150 0.00053
Zn11 -0.00038 0.00133 -0.00126
Zn12 0.00149 0.00071 -0.00031
Rb1 0.00100 -0.00020 -0.00019
Rb2 -0.00093 0.00391 -0.00438
Rb3 -0.00072 0.00028 -0.00036
Rb4 0.00005 0.00068 0.00076
Cs1 -0.00024 0.00130 0.00280
Cs2 0.00016 0.00020 -0.00042
Cs3 -0.00299 -0.00218 0.00185
Cs4 -0.00045 -0.00026 0.00019
Au1 0.00186 0.00071 -0.00039
Au2 -0.00147 -0.00048 -0.00111
Au3 -0.00339 0.01115 -0.01499
Au4 -0.00937 -0.00714 -0.01447

Zn1 moved by -0.00080 0.01498 -0.00002
H1 -0.00004 0.00041 -0.00013
H2 -0.00041 -0.00049 0.00011
H3 -0.00018 0.00020 -0.00013
H4 0.00043 0.00076 -0.00015
H5 -0.00014 -0.00027 0.00059
H6 0.00049 -0.00034 0.00014
H7 0.00808 0.01277 -0.01993
H8 0.00114 -0.00149 -0.00059
H9 -0.00478 0.00635 -0.00001
H10 0.00018 0.00103 0.00059
H11 0.00027 0.00016 0.00032
H12 0.00008 0.00035 0.00033
H13 -0.01124 0.02650 0.01720
H14 -0.00178 0.00003 0.00014
H15 -0.00117 -0.00094 -0.00087
H16 -0.00022 -0.00014 0.00041
H17 -0.00036 0.00002 0.00030
H18 0.00090 -0.00033 0.00043
H19 -0.00036 -0.00020 0.00036
H20 -0.00024 -0.00007 0.00013
H21 0.00015 -0.00037 -0.00065
H22 -0.00004 0.00017 -0.00026
H23 0.00006 0.00010 -0.00047
H24 -0.00095 0.00067 0.00044
H25 0.00018 -0.00042 -0.00049
H26 0.00002 -0.00042 -0.00021
H27 -0.00057 0.00006 0.00040
H28 0.00011 0.00220 0.00330
H29 -0.00001 -0.00025 0.00140
H30 0.00138 0.00111 0.00073
H31 -0.00024 0.00051 0.00090
H32 0.00040 -0.00011 -0.00009
H33 -0.00110 0.00002 -0.00061
H34 0.00117 0.00298 -0.00352
H35 -0.00113 -0.00060 0.00064
H36 0.00112 -0.00091 0.00039
Zn1 -0.00464 -0.11991 0.02769
Zn2 0.02304 0.02603 -0.00303
Zn3 -0.00050 0.00809 -0.00046
Zn4 -0.00046 -0.00138 0.00058
Zn5 -0.00044 0.00064 -0.00037
Zn6 0.00023 0.00007 0.00003
Zn7 0.00052 0.00117 -0.00053
Zn8 -0.00037 -0.00050 -0.00031
Zn9 0.00076 -0.00084 0.00092
Zn10 -0.00070 -0.00762 -0.00022
Zn11 -0.00138 0.00557 0.00126
Zn12 0.00149 0.00202 -0.00222
Rb1 0.00101 -0.00019 -0.00047
Rb2 -0.00337 0.00327 -0.00434
Rb3 -0.00071 0.00025 -0.00045
Rb4 -0.00149 0.00109 0.00301
Cs1 -0.00006 0.00012 0.00125
Cs2 0.00016 0.00021 -0.00013
Cs3 0.00158 0.00159 -0.00120
Cs4 -0.00040 -0.00011 0.00000
Au1 0.00209 0.00074 -0.00054
Au2 -0.00136 -0.00052 -0.00114
Au3 -0.00695 0.02565 -0.04204
Au4 0.00076 0.00550 0.02160

Zn1 moved by 0.00080 -0.01498 0.00002
H1 -0.00023 -0.00039 0.00021
H2 -0.00067 -0.00070 0.00059
H3 0.00053 -0.00050 -0.00007
H4 0.00059 0.00084 -0.00055
H5 0.00008 0.00057 0.00034
H6 -0.00032 0.00036 -0.00005
H7 -0.00863 -0.01390 0.01893
H8 -0.00104 0.00068 0.00031
H9 0.00333 -0.00627 -0.00001
H10 0.00033 0.00067 0.00055
H11 0.00038 0.00029 0.00017
H12 -0.00014 -0.00004 -0.00026
H13 0.00964 -0.02325 -0.01613
H14 0.00225 0.00011 -0.00025
H15 -0.00094 0.00111 -0.00035
H16 -0.00032 -0.00003 -0.00022
H17 -0.00051 -0.00004 0.00024
H18 0.00087 -0.00015 0.00041
H19 -0.00030 -0.00018 0.00010
H20 -0.00005 0.00028 0.00005
H21 0.00001 -0.00005 -0.00074
H22 -0.00024 -0.00024 -0.00018
H23 0.00001 0.00009 -0.00029
H24 -0.00078 0.00035 0.00049
H25 0.00019 -0.00052 -0.00094
H26 0.00009 -0.00035 -0.00059
H27 -0.00069 -0.00002 0.00006
H28 0.00011 -0.00076 -0.00146
H29 0.00030 0.00058 -0.00069
H30 0.00115 -0.00088 -0.00039
H31 -0.00027 0.00059 0.00043
H32 0.00040 -0.00009 -0.00029
H33 -0.00111 0.00008 -0.00075
H34 -0.00183 -0.00357 0.00435
H35 -0.00026 0.00008 -0.00095
H36 0.00081 0.00074 0.00102
Zn1 0.00932 0.11927 -0.02699
Zn2 -0.02424 -0.02718 0.00358
Zn3 0.00225 -0.00944 0.00183
Zn4 0.00010 -0.00122 0.00091
Zn5 -0.00040 0.00058 -0.00017
Zn6 0.00012 0.00011 0.00028
Zn7 0.00071 0.00114 -0.00014
Zn8 -0.00047 -0.00050 0.00005
Zn9 0.00078 -0.00080 0.00121
Zn10 -0.00119 0.00500 0.00107
Zn11 0.00011 -0.00366 -0.00273
Zn12 -0.00096 -0.00164 0.00147
Rb1 0.00103 -0.00021 0.00011
Rb2 0.00404 -0.00400 0.00442
Rb3 -0.00069 0.00030 -0.00007
Rb4 0.00073 -0.00083 -0.00339
Cs1 0.00104 -0.00007 -0.00107
Cs2 0.00026 0.00011 -0.00010
Cs3 -0.00217 -0.00175 0.00038
Cs4 -0.00014 -0.00041 0.00101
Au1 0.00194 0.00060 -0.00053
Au2 -0.00133 -0.00055 -0.00108
Au3 0.01016 -0.02358 0.04129
Au4 -0.00369 -0.00672 -0.02438

Zn1 moved by -0.00198 -0.00056 0.01486
H1 -0.00008 -0.00005 0.00008
H2 -0.00080 -0.00084 0.00066
H3 0.00071 -0.00042 0.00001
H4 0.00058 0.00086 -0.00044
H5 -0.00006 0.00024 0.00050
H6 -0.00078 0.00039 0.00009
H7 -0.01514 -0.00991 0.04467
H8 -0.00051 0.00072 0.00381
H9 -0.00237 0.00067 0.00743
H10 0.00003 0.00062 -0.00003
H11 0.00035 0.00022 0.00001
H12 -0.00023 0.00002 -0.00056
H13 0.00063 -0.00562 0.00845
H14 0.00131 0.00163 0.00383
H15 -0.00048 0.00106 0.00091
H16 -0.00044 0.00006 -0.00049
H17 -0.00037 -0.00010 0.00009
H18 0.00080 -0.00023 0.00022
H19 -0.00037 -0.00022 0.00023
H20 -0.00016 0.00011 0.00016
H21 0.00004 -0.00021 -0.00073
H22 -0.00013 -0.00005 -0.00025
H23 0.00003 0.00009 -0.00037
H24 -0.00091 0.00054 0.00051
H25 0.00020 -0.00049 -0.00128
H26 0.00009 -0.00033 -0.00089
H27 -0.00072 0.00006 -0.00009
H28 -0.00019 0.00064 0.00059
H29 -0.00005 -0.00029 0.00097
H30 0.00060 0.00007 -0.00143
H31 -0.00032 0.00064 0.00011
H32 0.00049 -0.00010 -0.00048
H33 -0.00116 0.00001 -0.00094
H34 0.00110 -0.00042 0.00413
H35 -0.00045 -0.00019 -0.00025
H36 0.00068 -0.00051 0.00049
Zn1 0.00782 0.03470 -0.11494
Zn2 -0.00901 -0.01547 -0.01935
Zn3 0.00171 -0.00021 -0.00289
Zn4 0.00023 -0.00142 0.00124
Zn5 -0.00031 0.00063 -0.00004
Zn6 0.00008 0.00035 0.00058
Zn7 0.00074 0.00099 0.00011
Zn8 -0.00057 -0.00048 0.00029
Zn9 0.00083 -0.00075 0.00141
Zn10 -0.00156 -0.00204 0.00420
Zn11 0.00007 0.00251 0.00155
Zn12 0.00080 -0.00072 0.00070
Rb1 0.00101 -0.00024 0.00034
Rb2 0.00423 -0.00479 0.00256
Rb3 -0.00070 0.00031 0.00012
Rb4 -0.00131 0.00301 0.00191
Cs1 -0.00018 0.00089 0.00038
Cs2 0.00024 0.00026 0.00072
Cs3 -0.00171 -0.00149 -0.00112
Cs4 -0.00025 -0.00039 0.00138
Au1 0.00193 0.00053 -0.00059
Au2 -0.00128 -0.00062 -0.00115
Au3 0.00980 -0.02571 0.01772
Au4 0.00547 0.02148 0.03515

Zn1 moved by 0.00198 0.00056 -0.01486
H1 -0.00019 0.00008 0.00000
H2 -0.00029 -0.00035 0.00004
H3 -0.00036 0.00013 -0.00020
H4 0.00043 0.00074 -0.00026
H5 0.00001 0.00006 0.00044
H6 0.00095 -0.00037 0.00000
H7 0.01304 0.00695 -0.04366
H8 0.00062 -0.00144 -0.00411
H9 0.00102 -0.00056 -0.00746
H10 0.00047 0.00107 0.00117
H11 0.00029 0.00023 0.00048
H12 0.00017 0.00029 0.00063
H13 -0.00085 0.00616 -0.00765
H14 -0.00086 -0.00147 -0.00392
H15 -0.00164 -0.00090 -0.00216
H16 -0.00010 -0.00023 0.00068
H17 -0.00050 0.00008 0.00046
H18 0.00097 -0.00026 0.00061
H19 -0.00030 -0.00016 0.00023
H20 -0.00013 0.00010 0.00002
H21 0.00012 -0.00021 -0.00066
H22 -0.00015 -0.00002 -0.00019
H23 0.00004 0.00010 -0.00039
H24 -0.00082 0.00048 0.00041
H25 0.00017 -0.00044 -0.00015
H26 0.00002 -0.00045 0.00009
H27 -0.00054 -0.00001 0.00055
H28 0.00041 0.00082 0.00125
H29 0.00035 0.00062 -0.00025
H30 0.00195 0.00016 0.00179
H31 -0.00019 0.00046 0.00123
H32 0.00031 -0.00011 0.00010
H33 -0.00105 0.00008 -0.00042
H34 -0.00173 -0.00015 -0.00343
H35 -0.00095 -0.00033 -0.00007
H36 0.00125 0.00034 0.00091
Zn1 -0.00361 -0.03062 0.11437
Zn2 0.00894 0.01520 0.01955
Zn3 0.00000 -0.00113 0.00433
Zn4 -0.00060 -0.00119 0.00024
Zn5 -0.00053 0.00058 -0.00050
Zn6 0.00028 -0.00016 -0.00028
Zn7 0.00049 0.00132 -0.00079
Zn8 -0.00027 -0.00051 -0.00055
Zn9 0.00071 -0.00089 0.00072
Zn10 -0.00030 -0.00059 -0.00342
Zn11 -0.00138 -0.00063 -0.00302
Zn12 -0.00027 0.00109 -0.00146
Rb1 0.00103 -0.00016 -0.00070
Rb2 -0.00357 0.00403 -0.00255
Rb3 -0.00069 0.00025 -0.00065
Rb4 0.00053 -0.00271 -0.00228
Cs1 0.00117 -0.00088 -0.00021
Cs2 0.00017 0.00006 -0.00095
Cs3 0.00110 0.00133 0.00035
Cs4 -0.00029 -0.00013 -0.00037
Au1 0.00210 0.00081 -0.00048
Au2 -0.00141 -0.00045 -0.00107
Au3 -0.00654 0.02794 -0.01749
Au4 -0.00901 -0.02402 -0.03888

Zn2 moved by 0.01500 0.00001 0.00002
H1 -0.00034 0.00189 -0.00080
H2 -0.00100 -0.00085 0.00013
H3 0.00110 0.00015 -0.00004
H4 0.00093 0.00104 -0.00032
H5 0.00042 -0.00063 0.00057
H6 -0.00045 -0.00119 -0.00081
H7 0.01032 0.00849 0.01176
H8 0.01584 -0.02269 0.01107
H9 0.00005 0.00195 0.00056
H10 -0.00005 0.00071 0.00070
H11 0.00015 0.00014 0.00053
H12 -0.00004 0.00017 -0.00014
H13 -0.00051 -0.00079 0.00103
H14 0.13339 0.00498 -0.00699
H15 -0.00123 -0.00190 -0.00140
H16 -0.00032 -0.00008 0.00043
H17 -0.00042 -0.00008 0.00055
H18 0.00089 -0.00027 0.00046
H19 -0.00033 -0.00019 0.00027
H20 -0.00020 0.00002 0.00005
H21 0.00016 -0.00020 -0.00072
H22 -0.00007 0.00002 -0.00026
H23 0.00004 0.00010 -0.00041
H24 -0.00089 0.00050 0.00047
H25 0.00019 -0.00047 -0.00050
H26 0.00005 -0.00042 -0.00021
H27 -0.00056 -0.00001 0.00037
H28 -0.00005 0.00017 0.00128
H29 0.00012 -0.00003 0.00047
H30 0.00167 0.00017 -0.00008
H31 -0.00016 0.00049 0.00087
H32 0.00034 -0.00011 -0.00007
H33 -0.00105 0.00008 -0.00053
H34 -0.00222 -0.00154 0.00365
H35 -0.00089 -0.00031 -0.00030
H36 0.00156 0.00037 0.00062
Zn1 0.02004 0.02615 -0.00602
Zn2 -0.21518 -0.00377 0.01300
Zn3 0.02119 -0.01856 -0.01351
Zn4 0.00001 -0.00125 0.00065
Zn5 -0.00038 0.00055 -0.00052
Zn6 0.00042 0.00026 -0.00001
Zn7 0.00052 0.00120 -0.00048
Zn8 -0.00031 -0.00049 -0.00028
Zn9 0.00071 -0.00085 0.00092
Zn10 -0.00217 -0.00045 0.00065
Zn11 -0.00139 -0.00034 -0.00168
Zn12 0.00106 0.00029 -0.00033
Rb1 0.00097 -0.00023 -0.00048
Rb2 0.00576 -0.00039 -0.00077
Rb3 -0.00072 0.00029 -0.00041
Rb4 -0.00090 0.00051 0.00071
Cs1 0.00245 -0.00049 0.00406
Cs2 0.00013 0.00012 -0.00061
Cs3 -0.00012 0.00048 0.00103
Cs4 -0.00039 -0.00025 0.00027
Au1 0.00183 0.00068 -0.00048
Au2 -0.00146 -0.00047 -0.00111
Au3 0.00186 0.00204 0.00088
Au4 0.00964 0.00530 -0.01772

Zn2 moved by -0.01500 -0.00001 -0.00002
H1 0.00007 -0.00185 0.00087
H2 -0.00009 -0.00034 0.00057
H3 -0.00075 -0.00043 -0.00014
H4 0.00009 0.00056 -0.00038
H5 -0.00048 0.00090 0.00038
H6 0.00062 0.00121 0.00089
H7 -0.01061 -0.00935 -0.01301
H8 -0.01583 0.02127 -0.01109
H9 -0.00013 -0.00184 -0.00036
H10 0.00055 0.00098 0.00045
H11 0.00049 0.00030 -0.00004
H12 -0.00002 0.00014 0.00021
H13 0.00020 0.00156 -0.00020
H14 -0.14368 -0.00537 0.00744
H15 -0.00086 0.00203 0.00015
H16 -0.00023 -0.00008 -0.00024
H17 -0.00046 0.00005 0.00000
H18 0.00087 -0.00021 0.00037
H19 -0.00033 -0.00019 0.00019
H20 -0.00009 0.00018 0.00013
H21 0.00000 -0.00022 -0.00067
H22 -0.00021 -0.00009 -0.00018
H23 0.00003 0.00009 -0.00035
H24 -0.00084 0.00052 0.00046
H25 0.00018 -0.00047 -0.00094
H26 0.00006 -0.00035 -0.00059
H27 -0.00070 0.00006 0.00009
H28 0.00026 0.00128 0.00055
H29 0.00018 0.00036 0.00025
H30 0.00086 0.00006 0.00042
H31 -0.00035 0.00061 0.00046
H32 0.00046 -0.00009 -0.00031
H33 -0.00116 0.00001 -0.00083
H34 0.00155 0.00094 -0.00278
H35 -0.00050 -0.00021 -0.00002
H36 0.00036 -0.00055 0.00077
Zn1 -0.01981 -0.02335 0.00501
Zn2 0.22539 0.00427 -0.01312
Zn3 -0.01908 0.01652 0.01446
Zn4 -0.00037 -0.00135 0.00083
Zn5 -0.00046 0.00067 -0.00002
Zn6 -0.00007 -0.00007 0.00031
Zn7 0.00071 0.00111 -0.00020
Zn8 -0.00052 -0.00050 0.00003
Zn9 0.00083 -0.00079 0.00121
Zn10 0.00029 -0.00215 0.00018
Zn11 0.00009 0.00223 0.00023
Zn12 -0.00054 0.00007 -0.00041
Rb1 0.00107 -0.00016 0.00012
Rb2 -0.00512 -0.00031 0.00079
Rb3 -0.00067 0.00027 -0.00011
Rb4 0.00016 -0.00026 -0.00112
Cs1 -0.00153 0.00053 -0.00390
Cs2 0.00029 0.00020 0.00039
Cs3 -0.00051 -0.00066 -0.00182
Cs4 -0.00015 -0.00027 0.00074
Au1 0.00220 0.00066 -0.00059
Au2 -0.00123 -0.00060 -0.00111
Au3 0.00197 -0.00118 0.00010
Au4 -0.01245 -0.00634 0.01549

Zn2 moved by -0.00080 0.01498 -0.00002
H1 0.00059 -0.00005 0.00002
H2 -0.00068 -0.00099 0.00038
H3 0.00009 0.00054 0.00045
H4 0.00060 0.00107 -0.00042
H5 0.00021 0.00118 -0.00018
H6 -0.00096 0.00034 0.00038
H7 0.00648 0.01859 0.02069
H8 -0.01588 0.03996 -0.02180
H9 -0.00324 0.00023 0.00105
H10 0.00010 0.00051 0.00031
H11 0.00042 0.00010 0.00051
H12 -0.00006 -0.00010 -0.00028
H13 0.00078 0.00015 0.00150
H14 -0.00149 0.00595 0.00014
H15 0.00210 0.00046 -0.00264
H16 -0.00031 -0.00004 0.00004
H17 -0.00056 -0.00019 0.00034
H18 0.00095 -0.00022 0.00060
H19 -0.00034 -0.00019 0.00025
H20 -0.00016 0.00009 0.00008
H21 0.00007 -0.00019 -0.00069
H22 -0.00013 -0.00002 -0.00021
H23 0.00003 0.00009 -0.00038
H24 -0.00086 0.00049 0.00046
H25 0.00019 -0.00049 -0.00072
H26 0.00007 -0.00039 -0.00042
H27 -0.00063 0.00000 0.00022
H28 -0.00006 0.00058 0.00046
H29 0.00006 -0.00014 0.00035
H30 0.00130 0.00009 -0.00006
H31 -0.00023 0.00055 0.00057
H32 0.00038 -0.00010 -0.00019
H33 -0.00107 0.00007 -0.00063
H34 0.00071 -0.00056 0.00235
H35 -0.00070 -0.00038 -0.00016
H36 0.00080 -0.00027 0.00036
Zn1 0.02538 0.02808 -0.01112
Zn2 0.00464 -0.11465 0.00137
Zn3 -0.02152 0.01370 0.02413
Zn4 0.00002 -0.00131 0.00103
Zn5 -0.00049 0.00053 -0.00045
Zn6 0.00032 0.00051 0.00029
Zn7 0.00062 0.00114 -0.00029
Zn8 -0.00041 -0.00051 -0.00011
Zn9 0.00077 -0.00085 0.00106
Zn10 -0.00137 0.00035 -0.00064
Zn11 0.00058 0.00217 0.00000
Zn12 0.00034 0.00023 -0.00069
Rb1 0.00101 -0.00028 -0.00021
Rb2 -0.00008 -0.00268 -0.00060
Rb3 -0.00070 0.00032 -0.00028
Rb4 -0.00050 0.00289 -0.00133
Cs1 0.00028 -0.00076 -0.00008
Cs2 0.00020 0.00024 0.00001
Cs3 0.00017 0.00120 -0.00013
Cs4 -0.00027 -0.00022 0.00057
Au1 0.00189 0.00059 -0.00054
Au2 -0.00135 -0.00051 -0.00105
Au3 0.00115 -0.00007 -0.00187
Au4 0.00074 0.00316 -0.01177

Zn2 moved by 0.00080 -0.01498 0.00002
H1 -0.00085 0.00007 0.00005
H2 -0.00041 -0.00020 0.00032
H3 0.00025 -0.00082 -0.00063
H4 0.00041 0.00053 -0.00028
H5 -0.00028 -0.00090 0.00113
H6 0.00113 -0.00031 -0.00029
H7 -0.00583 -0.01877 -0.02101
H8 0.01819 -0.04388 0.02292
H9 0.00315 -0.00012 -0.00089
H10 0.00041 0.00119 0.00084
H11 0.00022 0.00034 -0.00002
H12 0.00000 0.00041 0.00035
H13 -0.00107 0.00069 -0.00069
H14 0.00351 -0.00572 -0.00034
H15 -0.00420 -0.00032 0.00137
H16 -0.00024 -0.00013 0.00014
H17 -0.00031 0.00016 0.00021
H18 0.00081 -0.00026 0.00024
H19 -0.00032 -0.00018 0.00021
H20 -0.00013 0.00012 0.00010
H21 0.00009 -0.00023 -0.00070
H22 -0.00015 -0.00005 -0.00023
H23 0.00004 0.00010 -0.00038
H24 -0.00087 0.00053 0.00047
H25 0.00018 -0.00045 -0.00072
H26 0.00005 -0.00039 -0.00039
H27 -0.00063 0.00005 0.00024
H28 0.00028 0.00087 0.00138
H29 0.00024 0.00046 0.00039
H30 0.00123 0.00014 0.00041
H31 -0.00028 0.00055 0.00076
H32 0.00042 -0.00010 -0.00020
H33 -0.00114 0.00002 -0.00073
H34 -0.00135 -0.00002 -0.00152
H35 -0.00070 -0.00014 -0.00016
H36 0.00112 0.00009 0.00104
Zn1 -0.02441 -0.02524 0.01016
Zn2 -0.01104 0.11622 -0.00314
Zn3 0.02395 -0.01546 -0.02313
Zn4 -0.00038 -0.00130 0.00046
Zn5 -0.00035 0.00068 -0.00009
Zn6 0.00003 -0.00033 0.00001
Zn7 0.00061 0.00117 -0.00038
Zn8 -0.00043 -0.00048 -0.00015
Zn9 0.00078 -0.00079 0.00108
Zn10 -0.00050 -0.00297 0.00145
Zn11 -0.00188 -0.00026 -0.00145
Zn12 0.00017 0.00012 -0.00006
Rb1 0.00103 -0.00012 -0.00015
Rb2 0.00067 0.00199 0.00059
Rb3 -0.00070 0.00023 -0.00024
Rb4 -0.00025 -0.00265 0.00091
Cs1 0.00069 0.00080 0.00026
Cs2 0.00022 0.00008 -0.00023
Cs3 -0.00081 -0.00139 -0.00068
Cs4 -0.00028 -0.00030 0.00044
Au1 0.00214 0.00075 -0.00053
Au2 -0.00133 -0.00056 -0.00117
Au3 0.00269 0.00091 0.00284
Au4 -0.00354 -0.00444 0.00979

Zn2 moved by -0.00198 -0.00056 0.01486
H1 -0.00029 -0.00029 0.00016
H2 -0.00048 -0.00025 0.00071
H3 0.00001 0.00027 0.00028
H4 -0.00007 0.00009 0.00031
H5 -0.00024 -0.00013 0.00085
H6 -0.00056 0.00051 0.00029
H7 0.00161 0.00562 0.02310
H8 0.00257 -0.00914 0.01521
H9 -0.00072 -0.00055 0.00411
H10 0.00013 0.00070 0.00016
H11 0.00035 0.00028 -0.00010
H12 -0.00023 0.00008 -0.00045
H13 -0.00058 0.00022 0.00300
H14 -0.02131 -0.00060 0.00894
H15 -0.00054 -0.00002 0.00306
H16 -0.00042 0.00004 -0.00045
H17 -0.00032 -0.00002 0.00006
H18 0.00074 -0.00023 0.00012
H19 -0.00036 -0.00021 0.00020
H20 -0.00015 0.00012 0.00017
H21 0.00003 -0.00023 -0.00072
H22 -0.00016 -0.00007 -0.00026
H23 0.00003 0.00010 -0.00035
H24 -0.00089 0.00055 0.00049
H25 0.00020 -0.00048 -0.00126
H26 0.00008 -0.00033 -0.00090
H27 -0.00073 0.00008 -0.00010
H28 0.00018 0.00083 0.00084
H29 0.00024 -0.00026 0.00050
H30 0.00039 0.00077 -0.00012
H31 -0.00033 0.00066 0.00013
H32 0.00051 -0.00009 -0.00050
H33 -0.00119 -0.00001 -0.00100
H34 -0.00275 -0.00022 0.00097
H35 -0.00050 -0.00021 -0.00016
H36 0.00059 -0.00060 0.00055
Zn1 -0.00228 -0.00657 -0.01864
Zn2 0.04068 0.00676 -0.08169
Zn3 -0.00960 0.01557 -0.00611
Zn4 0.00021 -0.00140 0.00119
Zn5 -0.00027 0.00068 0.00002
Zn6 -0.00001 0.00018 0.00051
Zn7 0.00076 0.00099 0.00010
Zn8 -0.00059 -0.00050 0.00028
Zn9 0.00085 -0.00073 0.00144
Zn10 -0.00066 -0.00338 0.00139
Zn11 -0.00004 0.00428 0.00176
Zn12 0.00018 -0.00021 -0.00043
Rb1 0.00102 -0.00020 0.00039
Rb2 0.00087 -0.00089 0.00051
Rb3 -0.00070 0.00030 0.00015
Rb4 -0.00028 0.00043 0.00052
Cs1 0.00208 -0.00002 0.00095
Cs2 0.00026 0.00015 0.00089
Cs3 -0.00031 -0.00016 -0.00163
Cs4 -0.00020 -0.00030 0.00132
Au1 0.00198 0.00053 -0.00060
Au2 -0.00128 -0.00062 -0.00120
Au3 0.00057 0.00060 0.00061
Au4 -0.00810 -0.01248 0.04043

Zn2 moved by 0.00198 0.00056 -0.01486
H1 0.00002 0.00031 -0.00009
H2 -0.00060 -0.00092 0.00000
H3 0.00033 -0.00056 -0.00047
H4 0.00106 0.00148 -0.00098
H5 0.00018 0.00043 0.00009
H6 0.00072 -0.00048 -0.00021
H7 -0.00126 -0.00600 -0.02421
H8 -0.00243 0.00850 -0.01573
H9 0.00064 0.00064 -0.00390
H10 0.00037 0.00100 0.00099
H11 0.00030 0.00017 0.00059
H12 0.00016 0.00023 0.00052
H13 0.00027 0.00058 -0.00217
H14 0.02276 0.00079 -0.00946
H15 -0.00156 0.00017 -0.00431
H16 -0.00013 -0.00021 0.00064
H17 -0.00055 0.00000 0.00049
H18 0.00102 -0.00025 0.00071
H19 -0.00030 -0.00016 0.00026
H20 -0.00014 0.00009 0.00001
H21 0.00012 -0.00019 -0.00067
H22 -0.00012 0.00000 -0.00019
H23 0.00004 0.00010 -0.00041
H24 -0.00084 0.00047 0.00043
H25 0.00017 -0.00046 -0.00018
H26 0.00003 -0.00045 0.00009
H27 -0.00053 -0.00003 0.00055
H28 0.00004 0.00064 0.00100
H29 0.00005 0.00060 0.00024
H30 0.00214 -0.00053 0.00047
H31 -0.00018 0.00044 0.00120
H32 0.00029 -0.00012 0.00011
H33 -0.00102 0.00011 -0.00036
H34 0.00208 -0.00029 -0.00036
H35 -0.00090 -0.00031 -0.00015
H36 0.00134 0.00041 0.00084
Zn1 0.00216 0.00850 0.01787
Zn2 -0.04388 -0.00853 0.08522
Zn3 0.01163 -0.01727 0.00756
Zn4 -0.00057 -0.00120 0.00030
Zn5 -0.00056 0.00054 -0.00056
Zn6 0.00036 0.00001 -0.00021
Zn7 0.00047 0.00131 -0.00077
Zn8 -0.00024 -0.00050 -0.00054
Zn9 0.00069 -0.00091 0.00069
Zn10 -0.00119 0.00074 -0.00062
Zn11 -0.00128 -0.00241 -0.00323
Zn12 0.00034 0.00057 -0.00032
Rb1 0.00102 -0.00019 -0.00075
Rb2 -0.00030 0.00020 -0.00053
Rb3 -0.00069 0.00026 -0.00067
Rb4 -0.00046 -0.00020 -0.00094
Cs1 -0.00117 0.00007 -0.00079
Cs2 0.00016 0.00017 -0.00110
Cs3 -0.00031 -0.00002 0.00083
Cs4 -0.00035 -0.00022 -0.00031
Au1 0.00206 0.00081 -0.00047
Au2 -0.00141 -0.00045 -0.00103
Au3 0.00326 0.00023 0.00038
Au4 0.00669 0.01232 -0.04541

Zn3 moved by 0.01500 0.00001 0.00002
H1 0.00039 0.00027 -0.00009
H2 -0.00047 -0.00066 0.00024
H3 0.00003 -0.00016 -0.00008
H4 0.00040 0.00086 -0.00025
H5 -0.00069 -0.00003 0.00052
H6 0.00025 0.00000 -0.00001
H7 0.00065 0.00190 -0.00011
H8 0.01190 0.00154 -0.01391
H9 0.00039 0.00009 -0.00070
H10 0.00035 0.00086 0.00046
H11 0.00038 0.00028 -0.00001
H12 0.00005 0.00013 0.00013
H13 0.00159 0.00147 0.00023
H14 -0.00027 -0.00101 -0.00176
H15 0.11393 0.00780 0.03149
H16 -0.00021 -0.00009 -0.00014
H17 -0.00051 -0.00001 0.00019
H18 0.00096 -0.00023 0.00047
H19 -0.00032 -0.00020 0.00020
H20 -0.00002 0.00019 0.00008
H21 0.00002 -0.00021 -0.00070
H22 -0.00025 -0.00010 -0.00019
H23 0.00003 0.00011 -0.00035
H24 -0.00084 0.00051 0.00045
H25 0.00017 -0.00046 -0.00079
H26 0.00006 -0.00038 -0.00045
H27 -0.00067 0.00003 0.00018
H28 -0.00014 0.00049 0.00070
H29 0.00086 -0.00061 -0.00184
H30 0.00021 0.00034 -0.00042
H31 -0.00030 0.00058 0.00061
H32 0.00043 -0.00010 -0.00022
H33 -0.00113 0.00004 -0.00071
H34 -0.00088 0.00030 -0.00026
H35 -0.00019 -0.00020 -0.00014
H36 0.00250 -0.00017 0.00371
Zn1 -0.00300 -0.00055 -0.00005
Zn2 0.01987 -0.02147 -0.00846
Zn3 -0.17555 0.00505 -0.02951
Zn4 -0.00035 -0.00131 0.00082
Zn5 -0.00056 0.00062 -0.00013
Zn6 0.00023 0.00002 0.00028
Zn7 0.00067 0.00115 -0.00030
Zn8 -0.00048 -0.00050 -0.00009
Zn9 0.00083 -0.00081 0.00110
Zn10 -0.00133 -0.00205 0.00108
Zn11 0.01107 0.00491 0.01865
Zn12 -0.00051 0.00146 0.00028
Rb1 0.00103 -0.00021 -0.00019
Rb2 -0.00014 0.00126 0.00315
Rb3 -0.00069 0.00028 -0.00024
Rb4 -0.00081 0.00034 -0.00034
Cs1 0.00405 0.00380 -0.00376
Cs2 0.00028 0.00019 0.00000
Cs3 0.00411 -0.00226 -0.00116
Cs4 -0.00010 -0.00034 0.00028
Au1 0.00209 0.00066 -0.00060
Au2 -0.00128 -0.00056 -0.00106
Au3 0.00734 0.00568 0.00076
Au4 0.00456 -0.00855 0.00297

Zn3 moved by -0.01500 -0.00001 -0.00002
H1 -0.00066 -0.00025 0.00017
H2 -0.00062 -0.00053 0.00047
H3 0.00032 -0.00013 -0.00012
H4 0.00062 0.00074 -0.00045
H5 0.00064 0.00033 0.00041
H6 -0.00010 0.00003 0.00009
H7 -0.00085 -0.00304 -0.00141
H8 -0.01188 -0.00216 0.01426
H9 -0.00049 -0.00001 0.00091
H10 0.00015 0.00084 0.00069
H11 0.00027 0.00017 0.00050
H12 -0.00011 0.00018 -0.00006
H13 -0.00191 -0.00071 0.00060
H14 0.00071 0.00122 0.00169
H15 -0.10772 -0.00699 -0.02988
H16 -0.00033 -0.00008 0.00033
H17 -0.00036 -0.00002 0.00035
H18 0.00081 -0.00025 0.00037
H19 -0.00034 -0.00018 0.00026
H20 -0.00027 0.00002 0.00010
H21 0.00014 -0.00021 -0.00069
H22 -0.00003 0.00003 -0.00026
H23 0.00004 0.00008 -0.00041
H24 -0.00089 0.00051 0.00047
H25 0.00020 -0.00047 -0.00064
H26 0.00005 -0.00040 -0.00035
H27 -0.00059 0.00001 0.00028
H28 0.00036 0.00097 0.00112
H29 -0.00057 0.00094 0.00260
H30 0.00233 -0.00012 0.00076
H31 -0.00021 0.00052 0.00072
H32 0.00037 -0.00011 -0.00017
H33 -0.00108 0.00006 -0.00064
H34 0.00025 -0.00089 0.00109
H35 -0.00121 -0.00032 -0.00019
H36 -0.00059 -0.00001 -0.00233
Zn1 0.00295 0.00251 -0.00086
Zn2 -0.02040 0.02184 0.00922
Zn3 0.16913 -0.00804 0.02729
Zn4 -0.00001 -0.00129 0.00067
Zn5 -0.00027 0.00059 -0.00041
Zn6 0.00012 0.00016 0.00002
Zn7 0.00056 0.00116 -0.00037
Zn8 -0.00036 -0.00049 -0.00017
Zn9 0.00072 -0.00083 0.00103
Zn10 -0.00054 -0.00056 -0.00026
Zn11 -0.01232 -0.00307 -0.02052
Zn12 0.00104 -0.00113 -0.00101
Rb1 0.00101 -0.00019 -0.00016
Rb2 0.00075 -0.00195 -0.00316
Rb3 -0.00071 0.00027 -0.00028
Rb4 0.00006 -0.00008 -0.00008
Cs1 -0.00301 -0.00369 0.00390
Cs2 0.00013 0.00013 -0.00023
Cs3 -0.00471 0.00200 0.00036
Cs4 -0.00044 -0.00019 0.00073
Au1 0.00194 0.00068 -0.00047
Au2 -0.00141 -0.00051 -0.00116
Au3 -0.00342 -0.00459 0.00032
Au4 -0.00726 0.00749 -0.00503

Zn3 moved by -0.00080 0.01498 -0.00002
H1 -0.00034 -0.00022 0.00009
H2 -0.00057 -0.00054 0.00046
H3 0.00022 -0.00035 -0.00014
H4 0.00057 0.00078 -0.00051
H5 0.00006 0.00037 0.00038
H6 0.00004 0.00023 0.00010
H7 -0.00070 -0.00039 -0.00103
H8 -0.00173 0.00484 0.00211
H9 0.00012 -0.00075 0.00033
H10 0.00028 0.00083 0.00059
H11 0.00035 0.00027 0.00014
H12 -0.00007 0.00013 -0.00002
H13 -0.00034 0.00100 0.00241
H14 0.00171 0.00073 -0.00095
H15 -0.00248 0.00579 -0.00190
H16 -0.00030 -0.00006 -0.00003
H17 -0.00046 0.00004 0.00023
H18 0.00086 -0.00020 0.00038
H19 -0.00032 -0.00021 0.00018
H20 -0.00005 0.00020 0.00004
H21 0.00011 -0.00013 -0.00071
H22 -0.00025 -0.00014 -0.00020
H23 0.00004 0.00013 -0.00036
H24 -0.00084 0.00042 0.00046
H25 0.00018 -0.00048 -0.00082
H26 0.00007 -0.00036 -0.00051
H27 -0.00066 0.00004 0.00016
H28 -0.00016 -0.00048 0.00117
H29 -0.00004 0.00129 -0.00159
H30 0.00131 -0.00042 -0.00005
H31 -0.00027 0.00057 0.00056
H32 0.00040 -0.00009 -0.00024
H33 -0.00111 0.00006 -0.00072
H34 -0.00150 -0.00067 0.00313
H35 -0.00039 -0.00033 -0.00068
H36 0.00073 0.00176 0.00080
Zn1 -0.00045 0.00976 0.00025
Zn2 -0.01905 0.01480 0.01561
Zn3 0.01806 -0.08084 -0.01535
Zn4 -0.00010 -0.00127 0.00077
Zn5 -0.00039 0.00062 -0.00017
Zn6 0.00012 0.00001 0.00022
Zn7 0.00064 0.00115 -0.00027
Zn8 -0.00044 -0.00051 -0.00004
Zn9 0.00077 -0.00080 0.00115
Zn10 -0.00146 0.00324 0.00183
Zn11 0.00287 -0.00889 0.00003
Zn12 -0.00104 0.00136 0.00285
Rb1 0.00103 -0.00018 -0.00003
Rb2 0.00135 0.00044 0.00180
Rb3 -0.00069 0.00028 -0.00017
Rb4 0.00005 -0.00006 -0.00120
Cs1 0.00275 0.00134 -0.00211
Cs2 0.00022 0.00004 -0.00026
Cs3 -0.00228 0.00091 -0.00033
Cs4 -0.00018 -0.00018 0.00092
Au1 0.00202 0.00065 -0.00054
Au2 -0.00133 -0.00055 -0.00112
Au3 0.00388 0.03090 0.00508
Au4 -0.00080 0.01414 -0.01220

Zn3 moved by 0.00080 -0.01498 0.00002
H1 0.00007 0.00024 -0.00001
H2 -0.00052 -0.00065 0.00025
H3 0.00013 0.00006 -0.00006
H4 0.00045 0.00082 -0.00018
H5 -0.00012 -0.00007 0.00055
H6 0.00013 -0.00020 -0.00002
H7 0.00051 -0.00065 -0.00044
H8 0.00190 -0.00554 -0.00260
H9 -0.00022 0.00086 -0.00012
H10 0.00023 0.00087 0.00056
H11 0.00030 0.00017 0.00035
H12 0.00001 0.00018 0.00009
H13 0.00002 -0.00021 -0.00152
H14 -0.00125 -0.00053 0.00086
H15 -0.00076 -0.00570 0.00035
H16 -0.00025 -0.00010 0.00022
H17 -0.00041 -0.00006 0.00031
H18 0.00090 -0.00028 0.00045
H19 -0.00034 -0.00016 0.00028
H20 -0.00023 0.00001 0.00014
H21 0.00005 -0.00029 -0.00067
H22 -0.00003 0.00007 -0.00024
H23 0.00003 0.00006 -0.00040
H24 -0.00089 0.00060 0.00046
H25 0.00018 -0.00046 -0.00062
H26 0.00004 -0.00041 -0.00030
H27 -0.00060 0.00001 0.00030
H28 0.00037 0.00194 0.00066
H29 0.00033 -0.00095 0.00229
H30 0.00122 0.00065 0.00040
H31 -0.00024 0.00053 0.00077
H32 0.00040 -0.00011 -0.00014
H33 -0.00110 0.00004 -0.00064
H34 0.00084 0.00010 -0.00225
H35 -0.00100 -0.00019 0.00037
H36 0.00116 -0.00196 0.00058
Zn1 0.00040 -0.00789 -0.00114
Zn2 0.01816 -0.01478 -0.01481
Zn3 -0.01367 0.08038 0.01863
Zn4 -0.00026 -0.00133 0.00072
Zn5 -0.00044 0.00060 -0.00037
Zn6 0.00023 0.00017 0.00008
Zn7 0.00059 0.00116 -0.00041
Zn8 -0.00040 -0.00048 -0.00022
Zn9 0.00077 -0.00084 0.00098
Zn10 -0.00041 -0.00584 -0.00106
Zn11 -0.00409 0.01086 -0.00140
Zn12 0.00157 -0.00098 -0.00362
Rb1 0.00101 -0.00021 -0.00033
Rb2 -0.00075 -0.00114 -0.00181
Rb3 -0.00070 0.00027 -0.00035
Rb4 -0.00080 0.00031 0.00082
Cs1 -0.00174 -0.00130 0.00228
Cs2 0.00019 0.00028 0.00004
Cs3 0.00169 -0.00110 -0.00049
Cs4 -0.00036 -0.00034 0.00009
Au1 0.00201 0.00069 -0.00053
Au2 -0.00136 -0.00051 -0.00111
Au3 -0.00053 -0.03252 -0.00525
Au4 -0.00241 -0.01412 0.00926

Zn3 moved by -0.00198 -0.00056 0.01486
H1 -0.00068 -0.00015 0.00006
H2 -0.00055 -0.00034 0.00039
H3 0.00013 -0.00021 -0.00010
H4 0.00051 0.00053 -0.00035
H5 0.00043 0.00023 0.00057
H6 0.00015 0.00010 0.00008
H7 -0.00093 -0.00280 0.00242
H8 -0.00996 -0.00749 0.03506
H9 0.00033 -0.00052 0.00148
H10 0.00026 0.00094 0.00030
H11 0.00029 0.00034 -0.00029
H12 -0.00016 0.00027 -0.00021
H13 -0.00043 0.00160 0.00118
H14 0.00233 -0.00243 0.00304
H15 0.01193 0.00059 0.01104
H16 -0.00039 0.00000 -0.00035
H17 -0.00029 0.00010 -0.00001
H18 0.00075 -0.00027 0.00007
H19 -0.00034 -0.00022 0.00016
H20 -0.00013 0.00016 0.00011
H21 0.00006 -0.00013 -0.00072
H22 -0.00020 -0.00013 -0.00023
H23 0.00003 0.00011 -0.00033
H24 -0.00088 0.00045 0.00051
H25 0.00020 -0.00048 -0.00118
H26 0.00009 -0.00032 -0.00084
H27 -0.00073 0.00006 -0.00006
H28 0.00021 0.00018 0.00014
H29 0.00084 0.00060 0.00011
H30 0.00125 -0.00039 0.00019
H31 -0.00035 0.00066 0.00017
H32 0.00047 -0.00009 -0.00045
H33 -0.00118 0.00002 -0.00094
H34 -0.00015 -0.00288 0.00387
H35 -0.00038 -0.00049 -0.00038
H36 -0.00130 0.00012 0.00042
Zn1 0.00133 -0.00025 -0.00405
Zn2 -0.01608 0.02507 -0.00709
Zn3 -0.00250 -0.01747 -0.09765
Zn4 0.00001 -0.00141 0.00098
Zn5 -0.00027 0.00072 0.00013
Zn6 -0.00009 -0.00010 0.00042
Zn7 0.00075 0.00103 0.00001
Zn8 -0.00056 -0.00050 0.00023
Zn9 0.00082 -0.00072 0.00142
Zn10 -0.00052 0.00056 0.00265
Zn11 0.01658 0.00243 0.03165
Zn12 -0.00057 0.00062 0.00172
Rb1 0.00102 -0.00016 0.00026
Rb2 0.00290 0.00203 0.00317
Rb3 -0.00070 0.00027 0.00014
Rb4 -0.00034 -0.00179 0.00196
Cs1 -0.00253 -0.00258 0.00105
Cs2 0.00029 0.00005 0.00072
Cs3 -0.00148 0.00054 -0.00243
Cs4 -0.00016 -0.00020 0.00157
Au1 0.00208 0.00060 -0.00058
Au2 -0.00130 -0.00063 -0.00122
Au3 0.00106 0.01589 0.00378
Au4 -0.00098 -0.01172 0.00626

Zn3 moved by 0.00198 0.00056 -0.01486
H1 0.00042 0.00017 0.00002
H2 -0.00054 -0.00086 0.00032
H3 0.00022 -0.00008 -0.00010
H4 0.00050 0.00107 -0.00035
H5 -0.00048 0.00007 0.00036
H6 0.00001 -0.00007 0.00000
H7 0.00074 0.00173 -0.00390
H8 0.00835 0.00714 -0.03252
H9 -0.00043 0.00061 -0.00128
H10 0.00025 0.00075 0.00085
H11 0.00036 0.00011 0.00078
H12 0.00010 0.00004 0.00028
H13 0.00011 -0.00075 -0.00032
H14 -0.00188 0.00260 -0.00312
H15 -0.01501 -0.00052 -0.01288
H16 -0.00016 -0.00017 0.00054
H17 -0.00059 -0.00012 0.00056
H18 0.00102 -0.00021 0.00077
H19 -0.00032 -0.00016 0.00030
H20 -0.00016 0.00005 0.00007
H21 0.00010 -0.00029 -0.00067
H22 -0.00008 0.00006 -0.00022
H23 0.00004 0.00008 -0.00043
H24 -0.00085 0.00057 0.00041
H25 0.00017 -0.00045 -0.00025
H26 0.00002 -0.00045 0.00004
H27 -0.00053 -0.00002 0.00052
H28 0.00001 0.00129 0.00170
H29 -0.00056 -0.00028 0.00054
H30 0.00128 0.00063 0.00016
H31 -0.00016 0.00044 0.00117
H32 0.00033 -0.00012 0.00007
H33 -0.00103 0.00008 -0.00041
H34 -0.00048 0.00234 -0.00307
H35 -0.00101 -0.00003 0.00006
H36 0.00324 -0.00030 0.00097
Zn1 -0.00142 0.00217 0.00315
Zn2 0.01566 -0.02503 0.00734
Zn3 0.00832 0.01528 0.09834
Zn4 -0.00037 -0.00119 0.00051
Zn5 -0.00057 0.00050 -0.00067
Zn6 0.00044 0.00028 -0.00012
Zn7 0.00048 0.00128 -0.00069
Zn8 -0.00027 -0.00049 -0.00049
Zn9 0.00073 -0.00092 0.00071
Zn10 -0.00135 -0.00318 -0.00184
Zn11 -0.01892 -0.00072 -0.03464
Zn12 0.00109 -0.00025 -0.00247
Rb1 0.00102 -0.00024 -0.00062
Rb2 -0.00225 -0.00267 -0.00312
Rb3 -0.00070 0.00029 -0.00067
Rb4 -0.00041 0.00202 -0.00234
Cs1 0.00356 0.00268 -0.00086
Cs2 0.00013 0.00026 -0.00095
Cs3 0.00085 -0.00073 0.00165
Cs4 -0.00039 -0.00032 -0.00056
Au1 0.00195 0.00074 -0.00049
Au2 -0.00139 -0.00044 -0.00100
Au3 0.00276 -0.01518 -0.00276
Au4 -0.00189 0.01094 -0.00837

Zn4 moved by 0.01500 0.00001 0.00002
H1 -0.00026 -0.00001 0.00003
H2 -0.00054 -0.00029 0.00070
H3 0.00071 -0.00029 -0.00039
H4 0.00053 0.00054 -0.00065
H5 0.00016 0.00026 0.00037
H6 -0.00028 0.00013 0.00023
H7 0.00002 -0.00059 -0.00162
H8 0.00010 -0.00028 -0.00047
H9 0.00008 0.00019 0.00027
H10 0.01374 0.00763 -0.01881
H11 0.00086 -0.00115 0.00012
H12 0.11285 0.00131 0.01382
H13 -0.00009 0.00042 0.00013
H14 0.00013 0.00004 -0.00018
H15 -0.00100 0.00008 -0.00062
H16 0.00838 -0.01153 -0.00597
H17 -0.00049 0.00204 -0.00099
H18 0.00200 -0.00004 0.00060
H19 -0.00039 -0.00023 0.00024
H20 -0.00016 0.00010 0.00011
H21 0.00009 -0.00020 -0.00071
H22 -0.00013 -0.00004 -0.00024
H23 0.00007 0.00014 -0.00033
H24 -0.00090 0.00050 0.00048
H25 0.00000 -0.00082 -0.00120
H26 -0.00008 0.00016 -0.00068
H27 -0.00095 -0.00006 0.00103
H28 0.00011 0.00074 0.00072
H29 0.00016 0.00019 0.00019
H30 0.00119 0.00016 0.00004
H31 -0.00315 0.00118 -0.00097
H32 0.00065 -0.00002 0.00023
H33 -0.00210 0.00002 -0.00066
H34 -0.00036 -0.00021 0.00012
H35 -0.00063 -0.00026 -0.00025
H36 0.00091 -0.00013 0.00057
Zn1 -0.00054 0.00066 -0.00012
Zn2 0.00013 0.00006 0.00055
Zn3 0.00069 -0.00060 0.00086
Zn4 -0.17524 -0.01530 -0.01477
Zn5 -0.00326 0.00021 0.00084
Zn6 0.02013 0.02594 -0.00084
Zn7 0.00236 0.00133 -0.00031
Zn8 -0.00153 -0.00118 -0.00005
Zn9 0.00036 -0.00105 0.00198
Zn10 -0.00081 -0.00140 0.00053
Zn11 -0.00057 0.00097 -0.00058
Zn12 0.00015 0.00019 -0.00026
Rb1 0.00297 0.00248 -0.00302
Rb2 0.00011 -0.00117 -0.00121
Rb3 0.00087 -0.00153 -0.00340
Rb4 0.00038 -0.00417 0.00405
Cs1 0.00048 0.00002 0.00020
Cs2 0.00040 0.00016 0.00019
Cs3 -0.00025 -0.00008 -0.00038
Cs4 -0.00025 -0.00031 0.00080
Au1 0.01338 0.00975 0.01508
Au2 0.00810 -0.01444 0.01518
Au3 0.00201 0.00037 0.00051
Au4 -0.00127 -0.00060 -0.00113

Zn4 moved by -0.01500 -0.00001 -0.00002
H1 -0.00001 0.00003 0.00005
H2 -0.00055 -0.00090 0.00001
H3 -0.00035 -0.00001 0.00019
H4 0.00048 0.00105 -0.00004
H5 -0.00021 0.00004 0.00056
H6 0.00044 -0.00010 -0.00015
H7 -0.00021 -0.00054 0.00012
H8 0.00001 -0.00043 0.00019
H9 -0.00018 -0.00010 -0.00007
H10 -0.01332 -0.00567 0.01948
H11 -0.00021 0.00157 0.00038
H12 -0.12235 -0.00112 -0.01480
H13 -0.00023 0.00037 0.00071
H14 0.00035 0.00012 0.00010
H15 -0.00111 0.00007 -0.00062
H16 -0.00902 0.01116 0.00616
H17 -0.00037 -0.00204 0.00153
H18 -0.00023 -0.00043 0.00023
H19 -0.00028 -0.00015 0.00022
H20 -0.00013 0.00011 0.00007
H21 0.00007 -0.00022 -0.00068
H22 -0.00014 -0.00003 -0.00020
H23 0.00000 0.00006 -0.00043
H24 -0.00083 0.00052 0.00044
H25 0.00037 -0.00012 -0.00024
H26 0.00019 -0.00093 -0.00013
H27 -0.00032 0.00011 -0.00056
H28 0.00011 0.00071 0.00110
H29 0.00014 0.00014 0.00053
H30 0.00134 0.00007 0.00030
H31 0.00260 -0.00010 0.00228
H32 0.00015 -0.00019 -0.00061
H33 -0.00012 0.00008 -0.00070
H34 -0.00028 -0.00038 0.00072
H35 -0.00076 -0.00026 -0.00007
H36 0.00102 -0.00006 0.00083
Zn1 0.00046 0.00128 -0.00080
Zn2 -0.00025 -0.00037 -0.00030
Zn3 0.00103 -0.00074 0.00051
Zn4 0.18467 0.01196 0.01779
Zn5 0.00241 0.00099 -0.00138
Zn6 -0.01949 -0.02492 0.00095
Zn7 -0.00112 0.00098 -0.00034
Zn8 0.00068 0.00018 -0.00020
Zn9 0.00119 -0.00059 0.00016
Zn10 -0.00105 -0.00121 0.00029
Zn11 -0.00073 0.00092 -0.00086
Zn12 0.00037 0.00017 -0.00048
Rb1 -0.00098 -0.00293 0.00269
Rb2 0.00048 0.00047 0.00117
Rb3 -0.00231 0.00211 0.00290
Rb4 -0.00115 0.00446 -0.00451
Cs1 0.00048 0.00003 -0.00001
Cs2 0.00002 0.00015 -0.00041
Cs3 -0.00038 -0.00010 -0.00042
Cs4 -0.00029 -0.00021 0.00022
Au1 -0.00949 -0.00833 -0.01606
Au2 -0.01095 0.01326 -0.01734
Au3 0.00182 0.00049 0.00047
Au4 -0.00148 -0.00050 -0.00091

Zn4 moved by -0.00080 0.01498 -0.00002
H1 -0.00019 -0.00006 0.00018
H2 -0.00056 -0.00103 0.00037
H3 0.00059 -0.00027 -0.00029
H4 0.00060 0.00125 -0.00043
H5 0.00008 0.00031 0.00027
H6 -0.00021 0.00010 0.00022
H7 -0.00018 -0.00035 -0.00074
H8 0.00000 -0.00043 -0.00004
H9 0.00004 0.00028 0.00043
H10 0.00681 0.01292 -0.01812
H11 0.00138 -0.00068 -0.00024
H12 -0.00365 0.00723 -0.00018
H13 -0.00015 0.00034 0.00075
H14 0.00031 0.00010 -0.00002
H15 -0.00105 -0.00002 -0.00061
H16 -0.00730 0.02471 0.01786
H17 -0.00246 -0.00005 0.00046
H18 0.00071 -0.00140 0.00019
H19 -0.00027 -0.00002 0.00023
H20 -0.00011 0.00013 -0.00004
H21 0.00001 -0.00016 -0.00057
H22 -0.00019 -0.00006 -0.00006
H23 0.00000 -0.00005 -0.00039
H24 -0.00075 0.00045 0.00036
H25 0.00036 0.00112 0.00165
H26 -0.00007 -0.00082 0.00079
H27 -0.00043 0.00113 0.00090
H28 0.00008 0.00079 0.00115
H29 0.00011 0.00012 0.00056
H30 0.00132 0.00017 0.00037
H31 0.00031 0.00401 -0.00355
H32 0.00001 -0.00039 0.00052
H33 -0.00091 -0.00067 -0.00102
H34 -0.00034 -0.00033 0.00067
H35 -0.00068 -0.00027 -0.00006
H36 0.00097 -0.00013 0.00078
Zn1 -0.00035 0.00089 -0.00065
Zn2 -0.00002 -0.00017 0.00001
Zn3 0.00085 -0.00064 0.00057
Zn4 -0.00647 -0.11893 0.02596
Zn5 -0.00205 0.00973 -0.00148
Zn6 0.02396 0.02656 -0.00479
Zn7 0.00084 -0.00541 -0.00119
Zn8 0.00088 0.00125 -0.00208
Zn9 0.00033 0.00372 0.00323
Zn10 -0.00103 -0.00129 0.00020
Zn11 -0.00065 0.00093 -0.00088
Zn12 0.00031 0.00018 -0.00055
Rb1 0.00315 0.00137 -0.00143
Rb2 -0.00088 0.00047 0.00330
Rb3 -0.00151 0.00049 0.00115
Rb4 -0.00377 0.00383 -0.00432
Cs1 0.00048 0.00001 -0.00014
Cs2 0.00008 0.00034 -0.00061
Cs3 -0.00029 -0.00004 -0.00076
Cs4 -0.00035 -0.00021 0.00052
Au1 0.00647 0.00657 0.02236
Au2 -0.01485 0.02244 -0.04021
Au3 0.00194 0.00044 0.00045
Au4 -0.00126 -0.00048 -0.00102

Zn4 moved by 0.00080 -0.01498 0.00002
H1 -0.00008 0.00008 -0.00010
H2 -0.00053 -0.00016 0.00033
H3 -0.00024 -0.00002 0.00009
H4 0.00041 0.00035 -0.00026
H5 -0.00013 -0.00001 0.00066
H6 0.00037 -0.00007 -0.00014
H7 -0.00001 -0.00077 -0.00076
H8 0.00011 -0.00028 -0.00024
H9 -0.00014 -0.00020 -0.00023
H10 -0.00601 -0.01124 0.01882
H11 -0.00073 0.00123 0.00074
H12 0.00486 -0.00693 0.00038
H13 -0.00016 0.00044 0.00008
H14 0.00016 0.00006 -0.00006
H15 -0.00106 0.00018 -0.00063
H16 0.00798 -0.02744 -0.01804
H17 0.00159 0.00006 0.00011
H18 0.00105 0.00091 0.00063
H19 -0.00040 -0.00035 0.00023
H20 -0.00018 0.00008 0.00022
H21 0.00015 -0.00026 -0.00082
H22 -0.00009 -0.00001 -0.00038
H23 0.00007 0.00024 -0.00037
H24 -0.00098 0.00057 0.00056
H25 0.00000 -0.00204 -0.00310
H26 0.00018 0.00005 -0.00157
H27 -0.00083 -0.00109 -0.00044
H28 0.00013 0.00066 0.00068
H29 0.00019 0.00021 0.00017
H30 0.00121 0.00006 -0.00003
H31 -0.00081 -0.00291 0.00489
H32 0.00079 0.00019 -0.00090
H33 -0.00130 0.00076 -0.00035
H34 -0.00030 -0.00026 0.00017
H35 -0.00071 -0.00025 -0.00026
H36 0.00096 -0.00005 0.00061
Zn1 0.00028 0.00105 -0.00028
Zn2 -0.00010 -0.00014 0.00024
Zn3 0.00086 -0.00070 0.00080
Zn4 0.00134 0.11904 -0.02573
Zn5 0.00118 -0.00850 0.00094
Zn6 -0.02258 -0.02558 0.00474
Zn7 0.00042 0.00773 0.00049
Zn8 -0.00173 -0.00227 0.00183
Zn9 0.00119 -0.00538 -0.00106
Zn10 -0.00083 -0.00132 0.00063
Zn11 -0.00065 0.00096 -0.00057
Zn12 0.00021 0.00018 -0.00019
Rb1 -0.00116 -0.00178 0.00111
Rb2 0.00150 -0.00117 -0.00336
Rb3 0.00009 0.00007 -0.00165
Rb4 0.00297 -0.00354 0.00381
Cs1 0.00048 0.00003 0.00033
Cs2 0.00034 -0.00003 0.00039
Cs3 -0.00034 -0.00014 -0.00004
Cs4 -0.00020 -0.00031 0.00051
Au1 -0.00220 -0.00511 -0.02273
Au2 0.01299 -0.02468 0.03959
Au3 0.00189 0.00041 0.00053
Au4 -0.00148 -0.00062 -0.00102

Zn4 moved by -0.00198 -0.00056 0.01486
H1 -0.00019 0.00000 0.00032
H2 -0.00055 -0.00057 0.00036
H3 -0.00063 -0.00008 0.00017
H4 0.00060 0.00078 -0.00033
H5 -0.00021 -0.00013 0.00047
H6 0.00058 0.00008 -0.00013
H7 -0.00029 -0.00081 -0.00130
H8 0.00010 -0.00036 -0.00036
H9 -0.00023 -0.00014 -0.00055
H10 -0.01026 -0.00561 0.04371
H11 -0.00013 0.00145 0.00432
H12 -0.00695 0.00019 0.00772
H13 -0.00024 0.00054 -0.00016
H14 0.00030 -0.00004 -0.00024
H15 -0.00112 0.00009 -0.00082
H16 0.00059 -0.00453 0.00823
H17 0.00091 0.00140 0.00418
H18 0.00153 0.00068 0.00191
H19 -0.00036 -0.00021 0.00021
H20 -0.00013 0.00011 0.00009
H21 0.00004 -0.00016 -0.00070
H22 -0.00019 -0.00009 -0.00020
H23 0.00007 0.00012 -0.00035
H24 -0.00088 0.00049 0.00050
H25 -0.00010 -0.00052 -0.00097
H26 -0.00012 -0.00093 0.00017
H27 -0.00143 0.00001 -0.00139
H28 0.00013 0.00069 0.00036
H29 0.00019 0.00024 -0.00011
H30 0.00116 0.00015 -0.00016
H31 0.00228 0.00048 0.00433
H32 0.00064 -0.00002 -0.00041
H33 -0.00132 -0.00027 -0.00084
H34 -0.00030 -0.00021 -0.00013
H35 -0.00062 -0.00026 -0.00044
H36 0.00091 -0.00012 0.00041
Zn1 0.00045 0.00088 0.00005
Zn2 -0.00018 0.00009 0.00052
Zn3 0.00096 -0.00065 0.00091
Zn4 0.00598 0.02843 -0.11007
Zn5 0.00048 0.00107 -0.00415
Zn6 -0.01096 -0.01698 -0.01857
Zn7 0.00022 0.00033 0.00365
Zn8 0.00028 -0.00128 0.00111
Zn9 0.00204 0.00080 0.00311
Zn10 -0.00079 -0.00145 0.00087
Zn11 -0.00061 0.00101 -0.00039
Zn12 0.00012 0.00018 0.00002
Rb1 -0.00072 -0.00202 -0.00017
Rb2 -0.00085 0.00275 0.00229
Rb3 -0.00170 0.00150 0.00000
Rb4 0.00330 -0.00401 0.00189
Cs1 0.00047 0.00004 0.00051
Cs2 0.00023 0.00006 0.00075
Cs3 -0.00038 -0.00019 0.00015
Cs4 -0.00022 -0.00016 0.00137
Au1 0.01036 0.02290 0.03541
Au2 0.00738 -0.02540 0.01349
Au3 0.00190 0.00036 0.00046
Au4 -0.00153 -0.00069 -0.00108

Zn4 moved by 0.00198 0.00056 -0.01486
H1 -0.00008 0.00002 -0.00024
H2 -0.00054 -0.00062 0.00034
H3 0.00098 -0.00022 -0.00036
H4 0.00041 0.00081 -0.00036
H5 0.00016 0.00043 0.00046
H6 -0.00042 -0.00005 0.00021
H7 0.00011 -0.00032 -0.00019
H8 0.00001 -0.00035 0.00008
H9 0.00013 0.00022 0.00075
H10 0.01256 0.00912 -0.04529
H11 0.00078 -0.00099 -0.00381
H12 0.00806 0.00010 -0.00760
H13 -0.00007 0.00025 0.00099
H14 0.00017 0.00021 0.00015
H15 -0.00099 0.00007 -0.00042
H16 -0.00121 0.00463 -0.00799
H17 -0.00175 -0.00140 -0.00362
H18 0.00024 -0.00117 -0.00106
H19 -0.00030 -0.00016 0.00025
H20 -0.00016 0.00010 0.00009
H21 0.00012 -0.00026 -0.00068
H22 -0.00009 0.00002 -0.00024
H23 0.00001 0.00008 -0.00042
H24 -0.00085 0.00053 0.00042
H25 0.00046 -0.00042 -0.00048
H26 0.00023 0.00016 -0.00098
H27 0.00015 0.00004 0.00182
H28 0.00008 0.00076 0.00146
H29 0.00010 0.00009 0.00083
H30 0.00137 0.00008 0.00051
H31 -0.00277 0.00059 -0.00286
H32 0.00016 -0.00018 0.00003
H33 -0.00089 0.00036 -0.00052
H34 -0.00034 -0.00038 0.00097
H35 -0.00077 -0.00026 0.00012
H36 0.00102 -0.00006 0.00098
Zn1 -0.00051 0.00107 -0.00097
Zn2 0.00005 -0.00040 -0.00026
Zn3 0.00076 -0.00068 0.00046
Zn4 -0.01060 -0.03334 0.11202
Zn5 -0.00132 0.00015 0.00355
Zn6 0.01129 0.01718 0.01895
Zn7 0.00101 0.00201 -0.00428
Zn8 -0.00113 0.00028 -0.00134
Zn9 -0.00048 -0.00243 -0.00095
Zn10 -0.00107 -0.00116 -0.00004
Zn11 -0.00070 0.00088 -0.00106
Zn12 0.00040 0.00018 -0.00076
Rb1 0.00272 0.00158 -0.00021
Rb2 0.00148 -0.00350 -0.00236
Rb3 0.00027 -0.00091 -0.00052
Rb4 -0.00410 0.00433 -0.00233
Cs1 0.00049 0.00000 -0.00032
Cs2 0.00019 0.00025 -0.00096
Cs3 -0.00025 0.00000 -0.00095
Cs4 -0.00032 -0.00035 -0.00033
Au1 -0.00549 -0.02024 -0.03501
Au2 -0.00948 0.02321 -0.01521
Au3 0.00192 0.00050 0.00052
Au4 -0.00121 -0.00041 -0.00095

Zn5 moved by 0.01500 0.00001 0.00002
H1 -0.00033 0.00010 0.00016
H2 -0.00108 -0.00060 0.00021
H3 0.00034 -0.00016 -0.00013
H4 0.00093 0.00105 -0.00038
H5 0.00013 0.00004 0.00037
H6 -0.00003 0.00000 0.00003
H7 0.00000 -0.00053 -0.00090
H8 0.00010 -0.00030 -0.00040
H9 0.00001 0.00003 0.00018
H10 0.00112 0.00309 0.00140
H11 0.01030 0.00121 -0.01175
H12 0.00046 0.00037 -0.00071
H13 -0.00009 0.00039 0.00017
H14 0.00018 0.00007 -0.00012
H15 -0.00099 0.00008 -0.00058
H16 0.00158 0.00146 -0.00014
H17 -0.00075 -0.00140 -0.00154
H18 0.10663 0.00226 0.02215
H19 -0.00049 -0.00029 0.00031
H20 -0.00017 0.00013 0.00014
H21 0.00009 -0.00021 -0.00070
H22 -0.00010 -0.00005 -0.00029
H23 0.00019 0.00021 -0.00038
H24 -0.00089 0.00052 0.00048
H25 -0.00010 -0.00091 -0.00081
H26 0.00061 -0.00115 -0.00288
H27 -0.00199 0.00031 -0.00030
H28 0.00010 0.00073 0.00082
H29 0.00016 0.00018 0.00029
H30 0.00122 0.00013 0.00010
H31 -0.00117 0.00090 0.00063
H32 0.00095 -0.00003 -0.00019
H33 0.00017 0.00016 0.00257
H34 -0.00035 -0.00026 0.00034
H35 -0.00067 -0.00025 -0.00020
H36 0.00094 -0.00010 0.00064
Zn1 -0.00020 0.00094 -0.00037
Zn2 -0.00002 -0.00022 0.00028
Zn3 0.00071 -0.00065 0.00082
Zn4 -0.00303 -0.00307 0.00120
Zn5 -0.16834 0.01138 -0.02433
Zn6 0.01825 -0.02034 -0.01048
Zn7 0.00011 0.00068 0.00086
Zn8 -0.00139 0.00110 0.00096
Zn9 0.01783 0.00286 0.02376
Zn10 -0.00086 -0.00132 0.00047
Zn11 -0.00060 0.00096 -0.00067
Zn12 0.00019 0.00017 -0.00032
Rb1 0.00374 -0.00310 -0.00164
Rb2 0.00007 -0.00014 -0.00010
Rb3 0.00288 0.00430 -0.00355
Rb4 -0.00071 0.00196 0.00344
Cs1 0.00048 0.00003 0.00015
Cs2 0.00041 0.00007 -0.00032
Cs3 -0.00028 -0.00010 -0.00039
Cs4 -0.00019 -0.00027 0.00066
Au1 0.00934 -0.00851 0.00311
Au2 0.00393 0.00628 -0.00162
Au3 0.00195 0.00040 0.00055
Au4 -0.00131 -0.00057 -0.00108

Zn5 moved by -0.01500 -0.00001 -0.00002
H1 0.00006 -0.00008 -0.00008
H2 -0.00001 -0.00059 0.00049
H3 0.00001 -0.00014 -0.00007
H4 0.00009 0.00055 -0.00032
H5 -0.00019 0.00027 0.00056
H6 0.00019 0.00003 0.00005
H7 -0.00019 -0.00060 -0.00060
H8 0.00001 -0.00041 0.00012
H9 -0.00011 0.00006 0.00002
H10 -0.00060 -0.00138 -0.00024
H11 -0.00971 -0.00082 0.01190
H12 -0.00052 -0.00006 0.00077
H13 -0.00022 0.00040 0.00066
H14 0.00030 0.00010 0.00003
H15 -0.00112 0.00008 -0.00066
H16 -0.00213 -0.00160 0.00033
H17 -0.00010 0.00135 0.00208
H18 -0.11351 -0.00294 -0.02344
H19 -0.00018 -0.00008 0.00015
H20 -0.00012 0.00008 0.00004
H21 0.00007 -0.00021 -0.00069
H22 -0.00017 -0.00002 -0.00015
H23 -0.00012 -0.00001 -0.00038
H24 -0.00084 0.00050 0.00045
H25 0.00046 -0.00003 -0.00062
H26 -0.00049 0.00037 0.00204
H27 0.00072 -0.00026 0.00076
H28 0.00011 0.00072 0.00100
H29 0.00014 0.00015 0.00043
H30 0.00131 0.00010 0.00024
H31 0.00065 0.00020 0.00072
H32 -0.00015 -0.00018 -0.00019
H33 -0.00237 -0.00006 -0.00391
H34 -0.00029 -0.00033 0.00050
H35 -0.00073 -0.00027 -0.00012
H36 0.00099 -0.00008 0.00075
Zn1 0.00012 0.00100 -0.00055
Zn2 -0.00010 -0.00009 -0.00002
Zn3 0.00100 -0.00068 0.00055
Zn4 0.00264 0.00046 0.00028
Zn5 0.17613 -0.00911 0.02604
Zn6 -0.01762 0.01992 0.01030
Zn7 0.00113 0.00163 -0.00152
Zn8 0.00053 -0.00207 -0.00122
Zn9 -0.01617 -0.00443 -0.02093
Zn10 -0.00100 -0.00129 0.00036
Zn11 -0.00070 0.00093 -0.00078
Zn12 0.00032 0.00019 -0.00042
Rb1 -0.00176 0.00276 0.00129
Rb2 0.00053 -0.00056 0.00008
Rb3 -0.00437 -0.00382 0.00306
Rb4 -0.00006 -0.00172 -0.00387
Cs1 0.00048 0.00002 0.00004
Cs2 0.00001 0.00025 0.00010
Cs3 -0.00035 -0.00008 -0.00041
Cs4 -0.00035 -0.00026 0.00036
Au1 -0.00536 0.00976 -0.00415
Au2 -0.00673 -0.00752 -0.00068
Au3 0.00188 0.00045 0.00043
Au4 -0.00143 -0.00053 -0.00096

Zn5 moved by -0.00080 0.01498 -0.00002
H1 -0.00001 0.00000 -0.00022
H2 -0.00059 -0.00037 0.00033
H3 0.00012 -0.00001 0.00000
H4 0.00040 0.00058 -0.00036
H5 -0.00011 0.00019 0.00067
H6 0.00012 -0.00011 -0.00006
H7 -0.00006 -0.00060 -0.00073
H8 0.00008 -0.00029 -0.00024
H9 -0.00009 0.00001 0.00003
H10 -0.00038 0.00089 0.00024
H11 -0.00129 0.00532 0.00271
H12 0.00018 -0.00068 0.00027
H13 -0.00016 0.00042 0.00029
H14 0.00022 0.00014 -0.00008
H15 -0.00107 0.00013 -0.00067
H16 -0.00021 0.00036 0.00195
H17 0.00093 0.00061 -0.00055
H18 -0.00435 0.00586 -0.00128
H19 -0.00041 -0.00026 0.00021
H20 -0.00016 0.00013 0.00017
H21 0.00005 -0.00021 -0.00072
H22 -0.00011 -0.00005 -0.00032
H23 0.00006 0.00016 -0.00039
H24 -0.00084 0.00052 0.00047
H25 -0.00010 -0.00165 -0.00047
H26 -0.00024 0.00072 -0.00223
H27 -0.00054 -0.00055 -0.00003
H28 0.00012 0.00071 0.00081
H29 0.00017 0.00020 0.00025
H30 0.00123 0.00012 0.00009
H31 -0.00084 0.00012 0.00366
H32 0.00066 -0.00017 -0.00064
H33 -0.00144 0.00196 -0.00076
H34 -0.00032 -0.00027 0.00030
H35 -0.00071 -0.00025 -0.00021
H36 0.00096 -0.00007 0.00065
Zn1 0.00005 0.00101 -0.00043
Zn2 -0.00012 -0.00023 0.00018
Zn3 0.00088 -0.00066 0.00079
Zn4 -0.00045 0.00793 0.00146
Zn5 0.01773 -0.08121 -0.01871
Zn6 -0.01739 0.01553 0.01647
Zn7 0.00029 0.00569 0.00126
Zn8 -0.00151 0.00059 0.00315
Zn9 0.00355 -0.01106 0.00130
Zn10 -0.00090 -0.00130 0.00050
Zn11 -0.00066 0.00097 -0.00064
Zn12 0.00024 0.00017 -0.00028
Rb1 -0.00115 0.00103 0.00021
Rb2 0.00069 -0.00055 -0.00101
Rb3 0.00155 0.00183 -0.00213
Rb4 0.00071 0.00073 0.00150
Cs1 0.00048 0.00002 0.00021
Cs2 0.00029 0.00020 0.00034
Cs3 -0.00032 -0.00007 -0.00021
Cs4 -0.00023 -0.00039 0.00037
Au1 0.00269 0.01370 -0.01116
Au2 0.00179 0.03266 0.00421
Au3 0.00191 0.00041 0.00049
Au4 -0.00139 -0.00057 -0.00102

Zn5 moved by 0.00080 -0.01498 0.00002
H1 -0.00026 0.00002 0.00030
H2 -0.00050 -0.00082 0.00038
H3 0.00023 -0.00029 -0.00020
H4 0.00062 0.00102 -0.00034
H5 0.00005 0.00011 0.00026
H6 0.00004 0.00014 0.00014
H7 -0.00013 -0.00053 -0.00077
H8 0.00003 -0.00042 -0.00004
H9 -0.00001 0.00007 0.00017
H10 0.00088 0.00072 0.00089
H11 0.00190 -0.00488 -0.00201
H12 -0.00023 0.00097 -0.00021
H13 -0.00015 0.00037 0.00055
H14 0.00025 0.00003 -0.00001
H15 -0.00104 0.00003 -0.00057
H16 -0.00034 -0.00054 -0.00182
H17 -0.00179 -0.00067 0.00110
H18 0.00721 -0.00641 0.00234
H19 -0.00025 -0.00011 0.00024
H20 -0.00012 0.00007 0.00001
H21 0.00011 -0.00021 -0.00066
H22 -0.00017 -0.00002 -0.00013
H23 0.00001 0.00003 -0.00037
H24 -0.00089 0.00050 0.00045
H25 0.00047 0.00070 -0.00097
H26 0.00036 -0.00150 0.00144
H27 -0.00072 0.00059 0.00048
H28 0.00010 0.00075 0.00102
H29 0.00013 0.00013 0.00047
H30 0.00130 0.00011 0.00025
H31 0.00034 0.00096 -0.00237
H32 0.00014 -0.00002 0.00025
H33 -0.00073 -0.00185 -0.00058
H34 -0.00032 -0.00032 0.00054
H35 -0.00068 -0.00027 -0.00011
H36 0.00097 -0.00011 0.00074
Zn1 -0.00013 0.00093 -0.00049
Zn2 0.00000 -0.00008 0.00008
Zn3 0.00083 -0.00068 0.00058
Zn4 0.00005 -0.01045 0.00000
Zn5 -0.02136 0.08171 0.01655
Zn6 0.01847 -0.01570 -0.01677
Zn7 0.00096 -0.00340 -0.00188
Zn8 0.00067 -0.00161 -0.00338
Zn9 -0.00210 0.00935 0.00075
Zn10 -0.00096 -0.00131 0.00033
Zn11 -0.00064 0.00092 -0.00081
Zn12 0.00027 0.00019 -0.00046
Rb1 0.00313 -0.00141 -0.00054
Rb2 -0.00008 -0.00014 0.00096
Rb3 -0.00300 -0.00127 0.00164
Rb4 -0.00145 -0.00046 -0.00192
Cs1 0.00048 0.00002 -0.00002
Cs2 0.00012 0.00011 -0.00056
Cs3 -0.00031 -0.00011 -0.00059
Cs4 -0.00031 -0.00013 0.00065
Au1 0.00185 -0.01349 0.01096
Au2 -0.00383 -0.03125 -0.00539
Au3 0.00192 0.00044 0.00049
Au4 -0.00136 -0.00053 -0.00102

Zn5 moved by -0.00198 -0.00056 0.01486
H1 0.00004 -0.00043 -0.00003
H2 -0.00028 -0.00056 0.00050
H3 0.00024 -0.00015 -0.00010
H4 0.00020 0.00058 -0.00045
H5 -0.00021 0.00056 0.00062
H6 -0.00004 0.00003 0.00007
H7 -0.00009 -0.00049 -0.00101
H8 0.00004 -0.00022 -0.00063
H9 -0.00019 0.00017 -0.00016
H10 -0.00056 -0.00168 0.00367
H11 -0.00542 -0.00722 0.03292
H12 0.00049 -0.00040 0.00152
H13 -0.00021 0.00048 -0.00003
H14 0.00039 0.00021 -0.00031
H15 -0.00120 0.00007 -0.00102
H16 -0.00063 0.00101 0.00074
H17 0.00170 -0.00230 0.00343
H18 0.00760 -0.00033 0.01047
H19 -0.00033 -0.00022 0.00019
H20 -0.00017 0.00011 0.00017
H21 0.00007 -0.00020 -0.00074
H22 -0.00014 -0.00007 -0.00030
H23 0.00000 0.00012 -0.00037
H24 -0.00090 0.00052 0.00052
H25 0.00020 -0.00097 -0.00156
H26 0.00065 0.00018 -0.00020
H27 -0.00041 -0.00066 0.00036
H28 0.00014 0.00070 0.00046
H29 0.00019 0.00024 -0.00006
H30 0.00116 0.00015 -0.00014
H31 0.00076 -0.00220 0.00408
H32 0.00063 -0.00032 -0.00040
H33 -0.00375 0.00030 -0.00125
H34 -0.00034 -0.00019 -0.00008
H35 -0.00064 -0.00025 -0.00041
H36 0.00089 -0.00012 0.00041
Zn1 0.00017 0.00089 -0.00022
Zn2 -0.00031 -0.00033 0.00036
Zn3 0.00101 -0.00056 0.00109
Zn4 0.00132 -0.00254 -0.00311
Zn5 -0.00485 -0.01616 -0.09335
Zn6 -0.01681 0.02626 -0.00566
Zn7 0.00148 0.00319 0.00166
Zn8 -0.00096 -0.00030 0.00187
Zn9 0.02110 0.00068 0.03228
Zn10 -0.00077 -0.00141 0.00077
Zn11 -0.00063 0.00104 -0.00037
Zn12 0.00012 0.00017 -0.00004
Rb1 -0.00004 0.00090 -0.00151
Rb2 0.00029 -0.00222 0.00184
Rb3 -0.00338 -0.00232 -0.00013
Rb4 0.00247 0.00233 0.00277
Cs1 0.00047 0.00001 0.00052
Cs2 0.00031 0.00024 0.00099
Cs3 -0.00035 -0.00003 0.00008
Cs4 -0.00020 -0.00035 0.00135
Au1 0.00169 -0.00952 0.00660
Au2 -0.00257 0.01385 0.00198
Au3 0.00191 0.00034 0.00039
Au4 -0.00138 -0.00062 -0.00105

Zn5 moved by 0.00198 0.00056 -0.01486
H1 -0.00031 0.00045 0.00011
H2 -0.00081 -0.00064 0.00020
H3 0.00012 -0.00015 -0.00010
H4 0.00081 0.00101 -0.00025
H5 0.00015 -0.00026 0.00031
H6 0.00020 0.00000 0.00001
H7 -0.00010 -0.00064 -0.00049
H8 0.00007 -0.00049 0.00034
H9 0.00008 -0.00009 0.00036
H10 0.00106 0.00333 -0.00254
H11 0.00755 0.00724 -0.03551
H12 -0.00055 0.00071 -0.00145
H13 -0.00011 0.00031 0.00086
H14 0.00009 -0.00004 0.00023
H15 -0.00091 0.00009 -0.00022
H16 0.00009 -0.00124 -0.00057
H17 -0.00255 0.00227 -0.00289
H18 -0.00472 -0.00011 -0.00922
H19 -0.00033 -0.00015 0.00027
H20 -0.00012 0.00010 0.00001
H21 0.00009 -0.00022 -0.00064
H22 -0.00014 0.00000 -0.00015
H23 0.00007 0.00007 -0.00039
H24 -0.00083 0.00050 0.00040
H25 0.00016 0.00002 0.00011
H26 -0.00053 -0.00094 -0.00054
H27 -0.00085 0.00070 0.00010
H28 0.00008 0.00075 0.00136
H29 0.00010 0.00009 0.00077
H30 0.00137 0.00008 0.00048
H31 -0.00127 0.00325 -0.00271
H32 0.00017 0.00011 0.00002
H33 0.00152 -0.00021 -0.00010
H34 -0.00031 -0.00040 0.00092
H35 -0.00075 -0.00027 0.00009
H36 0.00104 -0.00006 0.00099
Zn1 -0.00025 0.00105 -0.00070
Zn2 0.00018 0.00003 -0.00010
Zn3 0.00070 -0.00078 0.00028
Zn4 -0.00167 -0.00004 0.00456
Zn5 -0.00007 0.01844 0.09436
Zn6 0.01752 -0.02651 0.00591
Zn7 -0.00024 -0.00086 -0.00232
Zn8 0.00013 -0.00070 -0.00211
Zn9 -0.01847 -0.00215 -0.02891
Zn10 -0.00109 -0.00120 0.00006
Zn11 -0.00067 0.00086 -0.00108
Zn12 0.00039 0.00019 -0.00070
Rb1 0.00207 -0.00128 0.00113
Rb2 0.00032 0.00154 -0.00189
Rb3 0.00193 0.00282 -0.00040
Rb4 -0.00327 -0.00213 -0.00325
Cs1 0.00049 0.00004 -0.00033
Cs2 0.00011 0.00008 -0.00120
Cs3 -0.00029 -0.00015 -0.00088
Cs4 -0.00035 -0.00017 -0.00032
Au1 0.00243 0.01059 -0.00761
Au2 -0.00011 -0.01486 -0.00426
Au3 0.00192 0.00051 0.00059
Au4 -0.00136 -0.00048 -0.00099

Zn6 moved by 0.01500 0.00001 0.00002
H1 0.00059 0.00021 0.00012
H2 -0.00022 -0.00114 0.00035
H3 -0.00055 -0.00086 -0.00097
H4 0.00024 0.00193 -0.00057
H5 -0.00078 0.00021 -0.00035
H6 0.00098 0.00017 0.00009
H7 -0.00042 -0.00070 -0.00063
H8 -0.00013 -0.00046 0.00015
H9 -0.00001 0.00004 -0.00009
H10 0.01195 0.01073 0.01378
H11 0.01754 -0.02251 0.01135
H12 -0.00010 0.00203 0.00044
H13 -0.00024 0.00039 0.00074
H14 0.00021 -0.00002 0.00019
H15 -0.00103 0.00004 -0.00056
H16 -0.00067 -0.00132 0.00083
H17 0.14335 0.00469 -0.01085
H18 0.00064 -0.00220 -0.00028
H19 -0.00027 -0.00013 0.00020
H20 -0.00013 0.00011 0.00006
H21 0.00007 -0.00022 -0.00068
H22 -0.00014 -0.00003 -0.00019
H23 -0.00003 0.00003 -0.00041
H24 -0.00082 0.00051 0.00042
H25 0.00006 -0.00107 -0.00035
H26 0.00009 -0.00063 -0.00034
H27 -0.00013 0.00006 -0.00012
H28 0.00011 0.00073 0.00114
H29 0.00013 0.00013 0.00056
H30 0.00133 0.00008 0.00033
H31 -0.00101 -0.00085 0.00473
H32 0.00026 -0.00016 -0.00029
H33 -0.00048 0.00035 -0.00092
H34 -0.00027 -0.00036 0.00064
H35 -0.00076 -0.00027 -0.00001
H36 0.00101 -0.00005 0.00088
Zn1 0.00016 0.00103 -0.00053
Zn2 0.00018 0.00001 -0.00002
Zn3 0.00091 -0.00072 0.00042
Zn4 0.01949 0.02265 -0.00691
Zn5 0.01738 -0.01606 -0.01563
Zn6 -0.22369 -0.00226 0.01580
Zn7 -0.00051 0.00219 0.00016
Zn8 0.00035 -0.00041 -0.00012
Zn9 -0.00020 -0.00193 0.00036
Zn10 -0.00104 -0.00126 0.00026
Zn11 -0.00071 0.00091 -0.00088
Zn12 0.00036 0.00019 -0.00052
Rb1 0.00144 0.00019 0.00111
Rb2 -0.00044 0.00004 0.00099
Rb3 0.00129 -0.00035 0.00407
Rb4 0.00619 0.00008 -0.00022
Cs1 0.00047 0.00003 -0.00009
Cs2 0.00009 0.00016 -0.00035
Cs3 -0.00040 -0.00011 -0.00081
Cs4 -0.00032 -0.00030 -0.00003
Au1 0.00962 0.00551 -0.01512
Au2 -0.00135 0.00102 -0.00079
Au3 0.00184 0.00049 0.00047
Au4 -0.00152 -0.00054 -0.00098

Zn6 moved by -0.01500 -0.00001 -0.00002
H1 -0.00086 -0.00018 -0.00005
H2 -0.00087 -0.00004 0.00035
H3 0.00090 0.00057 0.00078
H4 0.00078 -0.00035 -0.00012
H5 0.00073 0.00008 0.00129
H6 -0.00082 -0.00015 -0.00002
H7 0.00023 -0.00043 -0.00086
H8 0.00024 -0.00025 -0.00043
H9 -0.00009 0.00005 0.00030
H10 -0.01139 -0.00943 -0.01297
H11 -0.01687 0.02379 -0.01114
H12 0.00001 -0.00174 -0.00036
H13 -0.00007 0.00040 0.00009
H14 0.00027 0.00019 -0.00028
H15 -0.00108 0.00012 -0.00068
H16 0.00012 0.00117 -0.00065
H17 -0.13349 -0.00424 0.01051
H18 0.00111 0.00174 0.00113
H19 -0.00039 -0.00025 0.00026
H20 -0.00016 0.00010 0.00012
H21 0.00009 -0.00020 -0.00071
H22 -0.00013 -0.00005 -0.00026
H23 0.00010 0.00016 -0.00035
H24 -0.00091 0.00051 0.00050
H25 0.00031 0.00014 -0.00109
H26 0.00003 -0.00014 -0.00046
H27 -0.00113 -0.00001 0.00059
H28 0.00011 0.00072 0.00069
H29 0.00016 0.00020 0.00016
H30 0.00120 0.00015 0.00001
H31 0.00052 0.00197 -0.00344
H32 0.00054 -0.00004 -0.00009
H33 -0.00173 -0.00026 -0.00043
H34 -0.00037 -0.00023 0.00020
H35 -0.00063 -0.00025 -0.00031
H36 0.00091 -0.00013 0.00052
Zn1 -0.00024 0.00091 -0.00039
Zn2 -0.00031 -0.00031 0.00027
Zn3 0.00080 -0.00061 0.00095
Zn4 -0.02015 -0.02609 0.00852
Zn5 -0.01850 0.01790 0.01549
Zn6 0.21373 0.00174 -0.01448
Zn7 0.00176 0.00011 -0.00084
Zn8 -0.00120 -0.00058 -0.00013
Zn9 0.00175 0.00029 0.00178
Zn10 -0.00082 -0.00134 0.00057
Zn11 -0.00059 0.00098 -0.00056
Zn12 0.00015 0.00017 -0.00022
Rb1 0.00059 -0.00059 -0.00147
Rb2 0.00104 -0.00074 -0.00101
Rb3 -0.00263 0.00090 -0.00455
Rb4 -0.00702 0.00018 -0.00025
Cs1 0.00049 0.00001 0.00028
Cs2 0.00033 0.00015 0.00014
Cs3 -0.00023 -0.00007 0.00001
Cs4 -0.00022 -0.00022 0.00106
Au1 -0.00548 -0.00419 0.01406
Au2 -0.00135 -0.00211 -0.00144
Au3 0.00199 0.00036 0.00051
Au4 -0.00122 -0.00057 -0.00105

Zn6 moved by -0.00080 0.01498 -0.00002
H1 -0.00006 0.00052 -0.00036
H2 -0.00048 -0.00004 0.00013
H3 -0.00059 -0.00011 0.00042
H4 0.00094 0.00066 -0.00036
H5 0.00014 -0.00031 0.00007
H6 0.00011 0.00053 0.00051
H7 -0.00027 -0.00092 -0.00103
H8 0.00013 -0.00048 0.00011
H9 -0.00007 -0.00026 -0.00028
H10 0.00727 0.01989 0.02111
H11 -0.01960 0.04410 -0.02210
H12 -0.00326 0.00036 0.00106
H13 -0.00019 0.00044 0.00036
H14 0.00013 -0.00010 0.00003
H15 -0.00098 0.00008 -0.00041
H16 0.00074 -0.00035 0.00120
H17 -0.00444 0.00570 0.00055
H18 0.00381 0.00009 -0.00150
H19 -0.00034 -0.00019 0.00028
H20 -0.00014 0.00011 0.00008
H21 0.00008 -0.00021 -0.00070
H22 -0.00016 -0.00005 -0.00019
H23 0.00003 0.00011 -0.00041
H24 -0.00089 0.00051 0.00047
H25 -0.00005 -0.00068 -0.00112
H26 -0.00002 -0.00083 -0.00051
H27 -0.00073 0.00001 -0.00005
H28 0.00011 0.00071 0.00090
H29 0.00016 0.00017 0.00034
H30 0.00126 0.00009 0.00015
H31 0.00123 0.00035 0.00225
H32 0.00042 -0.00027 -0.00021
H33 -0.00118 -0.00003 -0.00097
H34 -0.00028 -0.00030 0.00034
H35 -0.00071 -0.00026 -0.00015
H36 0.00100 -0.00006 0.00075
Zn1 0.00021 0.00096 -0.00017
Zn2 0.00009 0.00027 0.00026
Zn3 0.00079 -0.00075 0.00049
Zn4 0.02364 0.02439 -0.01158
Zn5 -0.02187 0.01629 0.02524
Zn6 0.01319 -0.11564 0.00325
Zn7 0.00000 0.00277 -0.00126
Zn8 -0.00037 -0.00026 -0.00043
Zn9 0.00233 0.00033 0.00158
Zn10 -0.00093 -0.00132 0.00047
Zn11 -0.00065 0.00092 -0.00073
Zn12 0.00027 0.00017 -0.00035
Rb1 0.00117 0.00079 -0.00013
Rb2 0.00012 0.00260 -0.00100
Rb3 -0.00100 -0.00072 -0.00050
Rb4 -0.00095 -0.00227 -0.00089
Cs1 0.00048 0.00006 0.00009
Cs2 0.00023 0.00019 -0.00004
Cs3 -0.00033 -0.00021 -0.00042
Cs4 -0.00028 -0.00019 0.00062
Au1 0.00306 0.00395 -0.01152
Au2 -0.00269 -0.00111 -0.00325
Au3 0.00189 0.00046 0.00054
Au4 -0.00152 -0.00064 -0.00105

Zn6 moved by 0.00080 -0.01498 0.00002
H1 -0.00021 -0.00050 0.00043
H2 -0.00060 -0.00114 0.00057
H3 0.00094 -0.00018 -0.00062
H4 0.00007 0.00094 -0.00034
H5 -0.00019 0.00061 0.00087
H6 0.00007 -0.00051 -0.00044
H7 0.00008 -0.00021 -0.00047
H8 -0.00002 -0.00023 -0.00039
H9 -0.00003 0.00035 0.00048
H10 -0.00771 -0.01919 -0.02112
H11 0.01792 -0.04045 0.02130
H12 0.00320 -0.00007 -0.00096
H13 -0.00013 0.00035 0.00047
H14 0.00034 0.00027 -0.00012
H15 -0.00113 0.00007 -0.00083
H16 -0.00130 0.00013 -0.00099
H17 0.00203 -0.00576 0.00015
H18 -0.00206 -0.00056 0.00237
H19 -0.00032 -0.00018 0.00017
H20 -0.00015 0.00009 0.00010
H21 0.00007 -0.00021 -0.00069
H22 -0.00012 -0.00002 -0.00025
H23 0.00004 0.00008 -0.00035
H24 -0.00084 0.00051 0.00045
H25 0.00041 -0.00025 -0.00032
H26 0.00012 0.00006 -0.00031
H27 -0.00052 0.00003 0.00051
H28 0.00010 0.00075 0.00092
H29 0.00014 0.00016 0.00038
H30 0.00126 0.00014 0.00019
H31 -0.00173 0.00074 -0.00091
H32 0.00039 0.00007 -0.00018
H33 -0.00103 0.00012 -0.00039
H34 -0.00036 -0.00029 0.00050
H35 -0.00068 -0.00026 -0.00017
H36 0.00093 -0.00012 0.00065
Zn1 -0.00028 0.00098 -0.00075
Zn2 -0.00021 -0.00057 0.00000
Zn3 0.00093 -0.00058 0.00088
Zn4 -0.02503 -0.02785 0.01316
Zn5 0.02033 -0.01463 -0.02535
Zn6 -0.00636 0.11392 -0.00121
Zn7 0.00125 -0.00046 0.00060
Zn8 -0.00047 -0.00073 0.00018
Zn9 -0.00079 -0.00199 0.00056
Zn10 -0.00093 -0.00129 0.00036
Zn11 -0.00065 0.00097 -0.00072
Zn12 0.00025 0.00019 -0.00039
Rb1 0.00087 -0.00119 -0.00022
Rb2 0.00047 -0.00329 0.00098
Rb3 -0.00039 0.00128 -0.00001
Rb4 0.00023 0.00252 0.00047
Cs1 0.00048 -0.00001 0.00010
Cs2 0.00019 0.00012 -0.00017
Cs3 -0.00030 0.00003 -0.00038
Cs4 -0.00027 -0.00033 0.00041
Au1 0.00101 -0.00243 0.01038
Au2 0.00000 0.00005 0.00103
Au3 0.00194 0.00039 0.00043
Au4 -0.00122 -0.00047 -0.00099

Zn6 moved by -0.00198 -0.00056 0.01486
H1 -0.00110 -0.00118 0.00158
H2 -0.00056 -0.00055 0.00053
H3 -0.00028 0.00007 0.00035
H4 0.00053 0.00058 -0.00035
H5 0.00004 0.00044 0.00089
H6 -0.00034 0.00052 0.00066
H7 -0.00018 -0.00072 -0.00120
H8 0.00012 -0.00027 -0.00052
H9 -0.00024 -0.00003 -0.00041
H10 0.00193 0.00619 0.02301
H11 0.00286 -0.00738 0.01504
H12 -0.00022 -0.00037 0.00404
H13 -0.00022 0.00052 -0.00017
H14 0.00036 0.00010 -0.00030
H15 -0.00120 0.00009 -0.00096
H16 -0.00046 -0.00016 0.00260
H17 -0.02610 -0.00084 0.01036
H18 0.00166 -0.00034 0.00418
H19 -0.00037 -0.00020 0.00020
H20 -0.00014 0.00011 0.00012
H21 0.00005 -0.00017 -0.00071
H22 -0.00018 -0.00008 -0.00024
H23 0.00006 0.00011 -0.00034
H24 -0.00089 0.00050 0.00050
H25 0.00028 -0.00046 -0.00085
H26 0.00013 -0.00087 -0.00033
H27 -0.00158 0.00069 0.00003
H28 0.00013 0.00071 0.00036
H29 0.00019 0.00024 -0.00014
H30 0.00115 0.00017 -0.00019
H31 -0.00268 0.00058 0.00205
H32 0.00058 -0.00002 -0.00027
H33 -0.00158 -0.00037 -0.00073
H34 -0.00033 -0.00017 -0.00015
H35 -0.00059 -0.00025 -0.00048
H36 0.00087 -0.00015 0.00034
Zn1 0.00036 0.00086 0.00002
Zn2 -0.00026 -0.00006 0.00049
Zn3 0.00098 -0.00058 0.00102
Zn4 -0.00460 -0.01035 -0.01691
Zn5 -0.01253 0.01846 -0.00569
Zn6 0.04559 0.00823 -0.08854
Zn7 0.00093 -0.00098 0.00082
Zn8 -0.00052 -0.00085 -0.00010
Zn9 0.00188 0.00259 0.00349
Zn10 -0.00075 -0.00145 0.00088
Zn11 -0.00059 0.00104 -0.00033
Zn12 0.00008 0.00017 0.00003
Rb1 0.00095 -0.00033 -0.00122
Rb2 0.00030 0.00005 0.00062
Rb3 0.00074 0.00023 -0.00011
Rb4 0.00074 -0.00041 0.00026
Cs1 0.00047 0.00003 0.00056
Cs2 0.00031 0.00014 0.00080
Cs3 -0.00035 -0.00011 0.00021
Cs4 -0.00022 -0.00030 0.00161
Au1 -0.00291 -0.01256 0.04507
Au2 -0.00277 -0.00050 -0.00080
Au3 0.00191 0.00034 0.00041
Au4 -0.00145 -0.00069 -0.00109

Zn6 moved by 0.00198 0.00056 -0.01486
H1 0.00087 0.00125 -0.00155
H2 -0.00053 -0.00065 0.00018
H3 0.00063 -0.00036 -0.00055
H4 0.00048 0.00101 -0.00035
H5 -0.00012 -0.00016 0.00006
H6 0.00053 -0.00051 -0.00060
H7 -0.00001 -0.00041 -0.00030
H8 -0.00001 -0.00044 0.00024
H9 0.00014 0.00012 0.00061
H10 -0.00192 -0.00513 -0.02210
H11 -0.00219 0.00768 -0.01430
H12 0.00013 0.00067 -0.00398
H13 -0.00009 0.00027 0.00100
H14 0.00011 0.00007 0.00022
H15 -0.00091 0.00007 -0.00028
H16 -0.00008 -0.00002 -0.00241
H17 0.02440 0.00080 -0.00929
H18 0.00009 -0.00012 -0.00333
H19 -0.00030 -0.00017 0.00026
H20 -0.00014 0.00010 0.00006
H21 0.00011 -0.00025 -0.00067
H22 -0.00010 0.00001 -0.00020
H23 0.00001 0.00008 -0.00043
H24 -0.00084 0.00052 0.00042
H25 0.00008 -0.00049 -0.00060
H26 -0.00002 0.00008 -0.00049
H27 0.00033 -0.00066 0.00042
H28 0.00008 0.00075 0.00147
H29 0.00010 0.00009 0.00086
H30 0.00138 0.00006 0.00054
H31 0.00224 0.00044 -0.00051
H32 0.00022 -0.00018 -0.00011
H33 -0.00063 0.00047 -0.00063
H34 -0.00032 -0.00042 0.00099
H35 -0.00081 -0.00027 0.00016
H36 0.00105 -0.00003 0.00106
Zn1 -0.00044 0.00108 -0.00094
Zn2 0.00013 -0.00024 -0.00023
Zn3 0.00073 -0.00076 0.00035
Zn4 0.00423 0.00771 0.01822
Zn5 0.01132 -0.01681 0.00513
Zn6 -0.04253 -0.00663 0.08510
Zn7 0.00030 0.00333 -0.00144
Zn8 -0.00032 -0.00014 -0.00015
Zn9 -0.00032 -0.00421 -0.00134
Zn10 -0.00111 -0.00115 -0.00005
Zn11 -0.00071 0.00085 -0.00112
Zn12 0.00044 0.00019 -0.00077
Rb1 0.00108 -0.00007 0.00086
Rb2 0.00029 -0.00073 -0.00063
Rb3 -0.00208 0.00032 -0.00039
Rb4 -0.00146 0.00065 -0.00066
Cs1 0.00049 0.00001 -0.00037
Cs2 0.00010 0.00018 -0.00101
Cs3 -0.00029 -0.00007 -0.00101
Cs4 -0.00032 -0.00022 -0.00059
Au1 0.00578 0.01292 -0.04297
Au2 0.00007 -0.00056 -0.00144
Au3 0.00191 0.00051 0.00056
Au4 -0.00129 -0.00041 -0.00095

Zn7 moved by 0.01500 0.00001 0.00002
H1 -0.00011 0.00001 0.00001
H2 -0.00051 -0.00055 0.00041
H3 0.00013 -0.00015 -0.00008
H4 0.00046 0.00075 -0.00034
H5 -0.00006 0.00014 0.00050
H6 0.00010 0.00003 0.00003
H7 -0.00011 -0.00056 -0.00096
H8 0.00007 -0.00033 -0.00031
H9 -0.00011 0.00007 -0.00003
H10 0.00007 0.00049 0.00002
H11 0.00020 0.00088 -0.00012
H12 -0.00030 0.00008 0.00089
H13 -0.00020 0.00047 0.00014
H14 0.00029 0.00009 -0.00013
H15 -0.00110 0.00005 -0.00072
H16 -0.00328 0.00047 -0.00100
H17 -0.00021 0.00009 0.00060
H18 -0.00008 -0.00032 0.00045
H19 -0.00032 -0.00042 -0.00009
H20 -0.00003 0.00022 -0.00003
H21 -0.00022 -0.00016 -0.00044
H22 -0.00021 -0.00007 -0.00019
H23 0.00005 0.00034 -0.00003
H24 -0.00039 0.00042 0.00013
H25 0.01328 0.00586 -0.01871
H26 0.00066 -0.00167 -0.00047
H27 0.12006 0.00597 0.01990
H28 0.00011 0.00068 0.00021
H29 0.00013 0.00027 0.00002
H30 0.00142 0.00019 0.00027
H31 0.00901 -0.01038 -0.00586
H32 0.00043 0.00191 -0.00148
H33 -0.00003 0.00005 -0.00052
H34 -0.00027 -0.00026 0.00010
H35 -0.00077 -0.00026 -0.00027
H36 0.00101 -0.00008 0.00068
Zn1 0.00008 0.00089 -0.00032
Zn2 -0.00015 -0.00015 0.00026
Zn3 0.00092 -0.00064 0.00083
Zn4 0.00155 -0.00100 0.00058
Zn5 -0.00093 0.00025 0.00052
Zn6 -0.00095 -0.00059 0.00029
Zn7 -0.18242 -0.01759 -0.02433
Zn8 0.01871 0.02439 -0.00077
Zn9 -0.00190 -0.00123 0.00220
Zn10 -0.00128 -0.00150 0.00072
Zn11 -0.00080 0.00100 -0.00055
Zn12 0.00044 0.00029 -0.00002
Rb1 0.00281 -0.00214 -0.00346
Rb2 0.00024 -0.00034 0.00030
Rb3 0.00136 0.00294 -0.00310
Rb4 -0.00016 0.00015 0.00008
Cs1 0.00051 0.00004 0.00011
Cs2 0.00105 -0.00352 0.00391
Cs3 -0.00032 -0.00009 -0.00029
Cs4 -0.00126 -0.00094 -0.00037
Au1 0.01158 -0.01350 0.01666
Au2 0.01111 0.00918 0.01479
Au3 0.00199 0.00038 0.00039
Au4 -0.00133 -0.00060 -0.00099

Zn7 moved by -0.01500 -0.00001 -0.00002
H1 -0.00016 0.00001 0.00007
H2 -0.00058 -0.00065 0.00030
H3 0.00022 -0.00014 -0.00012
H4 0.00056 0.00085 -0.00036
H5 0.00001 0.00016 0.00043
H6 0.00006 0.00000 0.00005
H7 -0.00008 -0.00057 -0.00053
H8 0.00004 -0.00038 0.00004
H9 0.00001 0.00002 0.00024
H10 0.00044 0.00121 0.00114
H11 0.00044 -0.00043 0.00061
H12 0.00024 0.00023 -0.00083
H13 -0.00012 0.00032 0.00070
H14 0.00018 0.00008 0.00005
H15 -0.00101 0.00010 -0.00051
H16 0.00277 -0.00062 0.00120
H17 -0.00067 -0.00011 -0.00007
H18 0.00185 -0.00016 0.00038
H19 -0.00034 0.00005 0.00055
H20 -0.00026 -0.00001 0.00021
H21 0.00037 -0.00026 -0.00095
H22 -0.00007 0.00000 -0.00026
H23 0.00002 -0.00016 -0.00073
H24 -0.00134 0.00060 0.00080
H25 -0.01284 -0.00706 0.01774
H26 -0.00056 0.00091 -0.00034
H27 -0.11211 -0.00533 -0.01785
H28 0.00010 0.00077 0.00162
H29 0.00016 0.00006 0.00071
H30 0.00111 0.00004 0.00008
H31 -0.00946 0.01176 0.00720
H32 0.00035 -0.00214 0.00110
H33 -0.00218 0.00004 -0.00084
H34 -0.00037 -0.00033 0.00075
H35 -0.00063 -0.00026 -0.00004
H36 0.00091 -0.00010 0.00071
Zn1 -0.00015 0.00106 -0.00060
Zn2 0.00003 -0.00015 -0.00001
Zn3 0.00080 -0.00070 0.00053
Zn4 -0.00193 -0.00160 0.00088
Zn5 0.00009 0.00097 -0.00107
Zn6 0.00131 0.00078 0.00001
Zn7 0.17412 0.02005 0.02159
Zn8 -0.01983 -0.02620 0.00071
Zn9 0.00347 -0.00040 -0.00007
Zn10 -0.00058 -0.00111 0.00010
Zn11 -0.00050 0.00089 -0.00090
Zn12 0.00008 0.00006 -0.00072
Rb1 -0.00072 0.00172 0.00307
Rb2 0.00036 -0.00035 -0.00033
Rb3 -0.00270 -0.00233 0.00256
Rb4 -0.00059 0.00010 -0.00050
Cs1 0.00045 0.00000 0.00008
Cs2 -0.00062 0.00381 -0.00410
Cs3 -0.00031 -0.00009 -0.00051
Cs4 0.00072 0.00042 0.00139
Au1 -0.00738 0.01495 -0.01780
Au2 -0.01365 -0.01034 -0.01710
Au3 0.00184 0.00047 0.00059
Au4 -0.00141 -0.00051 -0.00105

Zn7 moved by -0.00080 0.01498 -0.00002
H1 -0.00023 -0.00002 0.00024
H2 -0.00057 -0.00074 0.00035
H3 0.00027 -0.00022 -0.00016
H4 0.00056 0.00096 -0.00035
H5 0.00002 0.00018 0.00034
H6 0.00000 0.00008 0.00013
H7 -0.00010 -0.00048 -0.00053
H8 0.00002 -0.00040 0.00004
H9 -0.00001 0.00011 0.00029
H10 0.00051 0.00246 0.00295
H11 0.00024 -0.00020 0.00146
H12 0.00019 0.00125 0.00070
H13 -0.00016 0.00035 0.00066
H14 0.00025 0.00006 0.00005
H15 -0.00105 0.00004 -0.00054
H16 0.00002 0.00341 -0.00440
H17 -0.00082 -0.00032 0.00108
H18 0.00104 -0.00089 0.00009
H19 -0.00025 0.00023 0.00017
H20 -0.00006 0.00025 -0.00010
H21 -0.00018 -0.00014 -0.00039
H22 -0.00016 -0.00011 -0.00011
H23 0.00001 -0.00031 -0.00038
H24 -0.00045 0.00045 0.00013
H25 0.00640 0.01111 -0.01818
H26 0.00109 -0.00140 -0.00096
H27 -0.00087 0.00711 0.00085
H28 0.00002 0.00089 0.00107
H29 0.00009 0.00011 0.00049
H30 0.00136 0.00032 0.00045
H31 -0.00911 0.02525 0.01809
H32 -0.00157 -0.00008 -0.00013
H33 -0.00125 -0.00116 -0.00091
H34 -0.00035 -0.00033 0.00077
H35 -0.00060 -0.00022 -0.00014
H36 0.00096 -0.00019 0.00070
Zn1 -0.00015 0.00098 -0.00065
Zn2 -0.00001 -0.00016 -0.00004
Zn3 0.00085 -0.00067 0.00055
Zn4 -0.00011 -0.00788 -0.00030
Zn5 -0.00086 0.00515 0.00182
Zn6 0.00128 0.00181 -0.00183
Zn7 -0.00615 -0.11665 0.02384
Zn8 0.02234 0.02516 -0.00477
Zn9 -0.00081 0.00826 -0.00006
Zn10 -0.00114 -0.00131 0.00020
Zn11 -0.00063 0.00095 -0.00086
Zn12 0.00026 0.00012 -0.00054
Rb1 0.00014 -0.00003 0.00120
Rb2 0.00020 -0.00029 0.00010
Rb3 0.00139 0.00192 -0.00151
Rb4 -0.00051 0.00031 -0.00061
Cs1 0.00049 0.00006 -0.00023
Cs2 -0.00256 0.00323 -0.00379
Cs3 -0.00031 -0.00010 -0.00064
Cs4 -0.00123 0.00086 0.00474
Au1 -0.01158 0.02549 -0.04149
Au2 0.00317 0.00540 0.02162
Au3 0.00198 0.00047 0.00050
Au4 -0.00133 -0.00051 -0.00105

Zn7 moved by 0.00080 -0.01498 0.00002
H1 -0.00004 0.00004 -0.00017
H2 -0.00052 -0.00045 0.00036
H3 0.00008 -0.00007 -0.00004
H4 0.00046 0.00063 -0.00035
H5 -0.00008 0.00013 0.00060
H6 0.00016 -0.00005 -0.00005
H7 -0.00009 -0.00065 -0.00097
H8 0.00009 -0.00031 -0.00031
H9 -0.00009 -0.00002 -0.00008
H10 0.00000 -0.00078 -0.00179
H11 0.00040 0.00064 -0.00099
H12 -0.00025 -0.00094 -0.00064
H13 -0.00015 0.00044 0.00018
H14 0.00022 0.00010 -0.00013
H15 -0.00107 0.00012 -0.00070
H16 -0.00057 -0.00358 0.00457
H17 -0.00005 0.00030 -0.00054
H18 0.00073 0.00041 0.00074
H19 -0.00041 -0.00060 0.00029
H20 -0.00023 -0.00004 0.00028
H21 0.00034 -0.00028 -0.00099
H22 -0.00012 0.00004 -0.00034
H23 0.00006 0.00050 -0.00038
H24 -0.00127 0.00057 0.00079
H25 -0.00633 -0.01203 0.01719
H26 -0.00098 0.00052 0.00014
H27 -0.00167 -0.00720 -0.00059
H28 0.00019 0.00056 0.00076
H29 0.00021 0.00021 0.00024
H30 0.00117 -0.00009 -0.00010
H31 0.00737 -0.02184 -0.01642
H32 0.00236 -0.00015 -0.00028
H33 -0.00095 0.00126 -0.00044
H34 -0.00029 -0.00026 0.00007
H35 -0.00080 -0.00030 -0.00018
H36 0.00097 0.00001 0.00069
Zn1 0.00008 0.00096 -0.00027
Zn2 -0.00011 -0.00014 0.00029
Zn3 0.00087 -0.00067 0.00082
Zn4 -0.00028 0.00526 0.00182
Zn5 0.00005 -0.00392 -0.00239
Zn6 -0.00092 -0.00161 0.00213
Zn7 0.01216 0.11664 -0.02311
Zn8 -0.02421 -0.02696 0.00488
Zn9 0.00239 -0.00992 0.00220
Zn10 -0.00073 -0.00130 0.00062
Zn11 -0.00067 0.00094 -0.00059
Zn12 0.00025 0.00023 -0.00021
Rb1 0.00192 -0.00037 -0.00158
Rb2 0.00040 -0.00040 -0.00013
Rb3 -0.00274 -0.00135 0.00096
Rb4 -0.00024 -0.00007 0.00019
Cs1 0.00047 -0.00002 0.00041
Cs2 0.00301 -0.00294 0.00365
Cs3 -0.00032 -0.00008 -0.00016
Cs4 0.00067 -0.00138 -0.00368
Au1 0.01478 -0.02295 0.03878
Au2 -0.00611 -0.00660 -0.02458
Au3 0.00185 0.00039 0.00048
Au4 -0.00142 -0.00059 -0.00098

Zn7 moved by -0.00198 -0.00056 0.01486
H1 -0.00018 -0.00003 0.00004
H2 -0.00052 -0.00057 0.00041
H3 0.00016 -0.00016 -0.00007
H4 0.00049 0.00077 -0.00039
H5 -0.00002 0.00014 0.00050
H6 0.00005 0.00006 0.00004
H7 -0.00008 -0.00060 -0.00130
H8 0.00011 -0.00030 -0.00058
H9 -0.00013 0.00008 -0.00021
H10 -0.00005 0.00075 0.00035
H11 0.00016 -0.00032 0.00084
H12 -0.00090 0.00014 -0.00151
H13 -0.00017 0.00049 -0.00009
H14 0.00030 0.00008 -0.00032
H15 -0.00111 0.00005 -0.00088
H16 0.00230 -0.00012 0.00353
H17 -0.00022 0.00008 0.00010
H18 0.00065 -0.00048 0.00030
H19 -0.00020 -0.00018 0.00021
H20 -0.00023 -0.00013 0.00009
H21 0.00050 -0.00014 -0.00107
H22 -0.00022 -0.00006 -0.00002
H23 -0.00001 0.00009 -0.00033
H24 -0.00155 0.00051 0.00094
H25 -0.01171 -0.00806 0.04372
H26 -0.00045 0.00083 0.00368
H27 -0.00335 0.00049 0.00842
H28 0.00007 0.00056 0.00042
H29 0.00021 0.00018 0.00008
H30 0.00102 -0.00001 -0.00041
H31 0.00069 -0.00396 0.00833
H32 0.00168 0.00136 0.00375
H33 -0.00042 0.00100 0.00085
H34 -0.00034 -0.00018 -0.00012
H35 -0.00059 -0.00036 -0.00041
H36 0.00088 -0.00010 0.00044
Zn1 0.00007 0.00080 -0.00002
Zn2 -0.00019 -0.00012 0.00053
Zn3 0.00088 -0.00060 0.00102
Zn4 -0.00041 -0.00194 0.00471
Zn5 0.00083 0.00211 0.00175
Zn6 0.00078 -0.00077 0.00136
Zn7 0.00439 0.03107 -0.11324
Zn8 -0.01117 -0.01738 -0.01888
Zn9 0.00159 -0.00047 -0.00279
Zn10 -0.00050 -0.00144 0.00082
Zn11 -0.00054 0.00100 -0.00044
Zn12 0.00004 0.00030 -0.00006
Rb1 0.00000 0.00099 -0.00009
Rb2 0.00038 -0.00023 0.00074
Rb3 -0.00238 -0.00147 -0.00040
Rb4 -0.00040 -0.00001 0.00057
Cs1 0.00045 -0.00005 0.00063
Cs2 0.00349 -0.00376 0.00240
Cs3 -0.00032 -0.00008 0.00002
Cs4 -0.00116 0.00361 0.00448
Au1 0.01077 -0.02387 0.01414
Au2 0.00614 0.02073 0.03409
Au3 0.00184 0.00032 0.00043
Au4 -0.00141 -0.00064 -0.00109

Zn7 moved by 0.00198 0.00056 -0.01486
H1 -0.00009 0.00005 0.00004
H2 -0.00057 -0.00062 0.00030
H3 0.00019 -0.00014 -0.00013
H4 0.00052 0.00082 -0.00031
H5 -0.00003 0.00016 0.00044
H6 0.00011 -0.00004 0.00005
H7 -0.00011 -0.00052 -0.00019
H8 0.00000 -0.00041 0.00031
H9 0.00003 0.00001 0.00042
H10 0.00056 0.00095 0.00081
H11 0.00049 0.00076 -0.00034
H12 0.00085 0.00017 0.00160
H13 -0.00014 0.00030 0.00093
H14 0.00017 0.00009 0.00024
H15 -0.00100 0.00011 -0.00035
H16 -0.00287 -0.00002 -0.00349
H17 -0.00066 -0.00010 0.00044
H18 0.00112 0.00000 0.00054
H19 -0.00046 -0.00019 0.00025
H20 -0.00005 0.00034 0.00009
H21 -0.00034 -0.00028 -0.00031
H22 -0.00006 -0.00001 -0.00043
H23 0.00008 0.00010 -0.00043
H24 -0.00018 0.00050 -0.00002
H25 0.01033 0.00536 -0.04247
H26 0.00056 -0.00163 -0.00451
H27 0.00092 -0.00046 -0.00818
H28 0.00014 0.00089 0.00141
H29 0.00009 0.00015 0.00065
H30 0.00151 0.00024 0.00075
H31 -0.00113 0.00482 -0.00707
H32 -0.00091 -0.00157 -0.00415
H33 -0.00179 -0.00090 -0.00222
H34 -0.00030 -0.00041 0.00097
H35 -0.00080 -0.00015 0.00009
H36 0.00104 -0.00008 0.00095
Zn1 -0.00015 0.00115 -0.00091
Zn2 0.00006 -0.00019 -0.00028
Zn3 0.00083 -0.00074 0.00034
Zn4 0.00004 -0.00069 -0.00328
Zn5 -0.00169 -0.00090 -0.00231
Zn6 -0.00042 0.00096 -0.00108
Zn7 0.00108 -0.02650 0.11232
Zn8 0.01035 0.01637 0.01855
Zn9 -0.00005 -0.00117 0.00498
Zn10 -0.00136 -0.00117 0.00000
Zn11 -0.00076 0.00089 -0.00101
Zn12 0.00047 0.00006 -0.00068
Rb1 0.00208 -0.00142 -0.00028
Rb2 0.00022 -0.00046 -0.00078
Rb3 0.00101 0.00206 -0.00010
Rb4 -0.00034 0.00026 -0.00099
Cs1 0.00051 0.00009 -0.00044
Cs2 -0.00303 0.00401 -0.00258
Cs3 -0.00032 -0.00010 -0.00083
Cs4 0.00059 -0.00406 -0.00339
Au1 -0.00734 0.02636 -0.01573
Au2 -0.00968 -0.02315 -0.03781
Au3 0.00199 0.00053 0.00054
Au4 -0.00133 -0.00047 -0.00095

Zn8 moved by 0.01500 0.00001 0.00002
H1 -0.00015 0.00001 0.00008
H2 -0.00062 -0.00068 0.00031
H3 0.00022 -0.00015 -0.00013
H4 0.00057 0.00086 -0.00039
H5 0.00000 0.00016 0.00043
H6 0.00007 0.00000 0.00005
H7 -0.00008 -0.00056 -0.00051
H8 0.00004 -0.00039 0.00005
H9 0.00001 0.00002 0.00026
H10 0.00011 0.00020 0.00088
H11 0.00034 -0.00001 0.00027
H12 0.00051 0.00014 -0.00037
H13 -0.00011 0.00033 0.00066
H14 0.00017 0.00007 0.00009
H15 -0.00101 0.00011 -0.00047
H16 -0.00060 -0.00150 0.00441
H17 -0.00056 -0.00008 0.00019
H18 0.00153 0.00006 0.00015
H19 -0.00073 0.00076 0.00000
H20 -0.00070 0.00008 -0.00018
H21 0.00094 -0.00023 -0.00093
H22 0.00036 0.00012 -0.00032
H23 0.00039 -0.00028 -0.00038
H24 -0.00169 0.00017 0.00009
H25 0.01192 0.01031 0.01281
H26 0.01758 -0.02549 0.01104
H27 -0.00076 0.00179 0.00063
H28 -0.00006 0.00074 0.00115
H29 0.00006 0.00004 0.00066
H30 0.00121 0.00020 0.00007
H31 -0.00060 -0.00068 0.00125
H32 0.13502 0.00173 -0.00889
H33 -0.00121 -0.00190 -0.00137
H34 -0.00039 -0.00032 0.00080
H35 -0.00064 -0.00031 -0.00005
H36 0.00093 -0.00015 0.00071
Zn1 -0.00016 0.00102 -0.00063
Zn2 0.00005 -0.00014 -0.00004
Zn3 0.00080 -0.00069 0.00053
Zn4 -0.00130 -0.00005 0.00136
Zn5 -0.00138 -0.00053 -0.00099
Zn6 0.00095 0.00018 0.00016
Zn7 0.02004 0.02591 -0.00782
Zn8 -0.21562 0.00188 0.01136
Zn9 0.01883 -0.01844 -0.01436
Zn10 -0.00076 -0.00129 0.00024
Zn11 -0.00054 0.00093 -0.00097
Zn12 0.00026 0.00027 -0.00057
Rb1 0.00308 -0.00084 0.00419
Rb2 0.00034 -0.00040 -0.00054
Rb3 -0.00028 0.00067 0.00101
Rb4 -0.00050 0.00014 -0.00041
Cs1 0.00044 0.00002 -0.00019
Cs2 0.00664 -0.00002 -0.00035
Cs3 -0.00032 -0.00009 -0.00056
Cs4 -0.00040 0.00009 0.00147
Au1 0.00207 0.00213 -0.00021
Au2 0.00523 0.00414 -0.01517
Au3 0.00184 0.00046 0.00055
Au4 -0.00141 -0.00050 -0.00107

Zn8 moved by -0.01500 -0.00001 -0.00002
H1 -0.00012 0.00001 0.00000
H2 -0.00047 -0.00052 0.00040
H3 0.00013 -0.00014 -0.00007
H4 0.00045 0.00073 -0.00031
H5 -0.00005 0.00014 0.00050
H6 0.00009 0.00003 0.00003
H7 -0.00011 -0.00057 -0.00098
H8 0.00007 -0.00032 -0.00033
H9 -0.00011 0.00007 -0.00005
H10 0.00039 0.00149 0.00027
H11 0.00031 0.00046 0.00022
H12 -0.00057 0.00017 0.00044
H13 -0.00020 0.00045 0.00018
H14 0.00030 0.00009 -0.00017
H15 -0.00110 0.00005 -0.00076
H16 0.00003 0.00131 -0.00418
H17 -0.00031 0.00006 0.00036
H18 0.00024 -0.00054 0.00068
H19 0.00007 -0.00112 0.00045
H20 0.00041 0.00013 0.00036
H21 -0.00078 -0.00019 -0.00045
H22 -0.00064 -0.00019 -0.00012
H23 -0.00032 0.00046 -0.00037
H24 -0.00004 0.00084 0.00082
H25 -0.01162 -0.01085 -0.01391
H26 -0.01756 0.02390 -0.01156
H27 -0.00048 -0.00172 -0.00018
H28 0.00027 0.00072 0.00068
H29 0.00023 0.00028 0.00007
H30 0.00132 0.00003 0.00028
H31 0.00009 0.00177 0.00008
H32 -0.14509 -0.00216 0.00925
H33 -0.00098 0.00198 0.00000
H34 -0.00026 -0.00027 0.00004
H35 -0.00076 -0.00021 -0.00026
H36 0.00099 -0.00003 0.00068
Zn1 0.00008 0.00093 -0.00030
Zn2 -0.00017 -0.00017 0.00029
Zn3 0.00092 -0.00064 0.00084
Zn4 0.00092 -0.00255 0.00014
Zn5 0.00053 0.00174 0.00045
Zn6 -0.00060 0.00000 0.00015
Zn7 -0.01852 -0.02278 0.00702
Zn8 0.22532 -0.00240 -0.01247
Zn9 -0.01701 0.01618 0.01609
Zn10 -0.00110 -0.00132 0.00058
Zn11 -0.00076 0.00096 -0.00048
Zn12 0.00025 0.00009 -0.00017
Rb1 -0.00110 0.00045 -0.00459
Rb2 0.00026 -0.00029 0.00051
Rb3 -0.00112 -0.00011 -0.00153
Rb4 -0.00025 0.00011 -0.00001
Cs1 0.00052 0.00003 0.00038
Cs2 -0.00616 0.00033 0.00020
Cs3 -0.00031 -0.00009 -0.00025
Cs4 -0.00014 -0.00061 -0.00045
Au1 0.00197 -0.00078 -0.00085
Au2 -0.00803 -0.00518 0.01294
Au3 0.00198 0.00039 0.00043
Au4 -0.00134 -0.00060 -0.00097

Zn8 moved by -0.00080 0.01498 -0.00002
H1 -0.00016 -0.00001 0.00007
H2 -0.00056 -0.00059 0.00032
H3 0.00016 -0.00014 -0.00009
H4 0.00050 0.00080 -0.00029
H5 -0.00002 0.00016 0.00046
H6 0.00008 0.00001 0.00004
H7 -0.00009 -0.00057 -0.00073
H8 0.00006 -0.00035 -0.00016
H9 -0.00005 0.00002 0.00010
H10 0.00002 0.00062 0.00021
H11 0.00025 -0.00024 0.00013
H12 -0.00016 0.00014 -0.00025
H13 -0.00014 0.00039 0.00037
H14 0.00023 0.00008 -0.00004
H15 -0.00104 0.00009 -0.00060
H16 0.00131 -0.00015 0.00168
H17 -0.00043 -0.00018 0.00027
H18 0.00082 -0.00030 0.00016
H19 0.00023 -0.00024 0.00015
H20 -0.00007 -0.00034 -0.00019
H21 0.00021 0.00007 -0.00051
H22 -0.00007 0.00035 -0.00036
H23 0.00004 0.00057 -0.00055
H24 -0.00150 0.00049 0.00106
H25 0.00863 0.02007 0.02110
H26 -0.01885 0.04321 -0.02213
H27 -0.00389 0.00010 0.00094
H28 0.00009 0.00056 0.00075
H29 0.00016 0.00011 0.00046
H30 0.00124 -0.00014 -0.00003
H31 0.00070 0.00045 0.00179
H32 -0.00485 0.00555 -0.00001
H33 0.00184 0.00041 -0.00241
H34 -0.00033 -0.00029 0.00043
H35 -0.00077 -0.00039 -0.00011
H36 0.00100 -0.00009 0.00078
Zn1 -0.00003 0.00097 -0.00044
Zn2 -0.00006 -0.00017 0.00013
Zn3 0.00085 -0.00068 0.00068
Zn4 -0.00081 0.00035 -0.00011
Zn5 0.00122 0.00186 0.00022
Zn6 0.00022 0.00033 -0.00019
Zn7 0.02536 0.02769 -0.01259
Zn8 0.01027 -0.11722 0.00112
Zn9 -0.02039 0.01466 0.02610
Zn10 -0.00079 -0.00136 0.00055
Zn11 -0.00068 0.00091 -0.00082
Zn12 0.00034 0.00037 -0.00031
Rb1 0.00066 -0.00122 -0.00051
Rb2 0.00033 -0.00033 0.00004
Rb3 -0.00051 0.00126 -0.00022
Rb4 -0.00036 0.00015 -0.00017
Cs1 0.00047 -0.00006 0.00008
Cs2 -0.00031 -0.00195 -0.00085
Cs3 -0.00032 -0.00007 -0.00040
Cs4 -0.00060 0.00229 -0.00024
Au1 0.00061 0.00008 -0.00265
Au2 -0.00054 0.00204 -0.01175
Au3 0.00183 0.00040 0.00048
Au4 -0.00138 -0.00054 -0.00100

Zn8 moved by 0.00080 -0.01498 0.00002
H1 -0.00011 0.00003 0.00001
H2 -0.00053 -0.00061 0.00039
H3 0.00019 -0.00015 -0.00011
H4 0.00052 0.00080 -0.00040
H5 -0.00003 0.00014 0.00048
H6 0.00008 0.00002 0.00005
H7 -0.00010 -0.00055 -0.00076
H8 0.00005 -0.00036 -0.00012
H9 -0.00005 0.00006 0.00011
H10 0.00049 0.00108 0.00095
H11 0.00040 0.00068 0.00037
H12 0.00009 0.00017 0.00032
H13 -0.00018 0.00040 0.00047
H14 0.00025 0.00008 -0.00004
H15 -0.00107 0.00006 -0.00064
H16 -0.00187 0.00000 -0.00152
H17 -0.00045 0.00016 0.00028
H18 0.00095 -0.00018 0.00068
H19 -0.00089 -0.00013 0.00031
H20 -0.00022 0.00055 0.00036
H21 -0.00006 -0.00049 -0.00087
H22 -0.00021 -0.00042 -0.00008
H23 0.00002 -0.00039 -0.00021
H24 -0.00022 0.00053 -0.00014
H25 -0.00730 -0.01998 -0.02135
H26 0.02138 -0.04739 0.02267
H27 0.00263 -0.00003 -0.00053
H28 0.00013 0.00089 0.00107
H29 0.00014 0.00021 0.00027
H30 0.00130 0.00037 0.00038
H31 -0.00120 0.00069 -0.00048
H32 0.00721 -0.00581 -0.00051
H33 -0.00403 -0.00033 0.00102
H34 -0.00031 -0.00030 0.00042
H35 -0.00063 -0.00013 -0.00021
H36 0.00093 -0.00009 0.00062
Zn1 -0.00005 0.00097 -0.00049
Zn2 -0.00006 -0.00014 0.00012
Zn3 0.00086 -0.00066 0.00068
Zn4 0.00043 -0.00297 0.00158
Zn5 -0.00205 -0.00062 -0.00076
Zn6 0.00013 -0.00015 0.00049
Zn7 -0.02310 -0.02452 0.01181
Zn8 -0.01774 0.11839 -0.00320
Zn9 0.02264 -0.01675 -0.02440
Zn10 -0.00107 -0.00125 0.00027
Zn11 -0.00062 0.00098 -0.00063
Zn12 0.00018 -0.00001 -0.00044
Rb1 0.00138 0.00082 0.00015
Rb2 0.00027 -0.00036 -0.00007
Rb3 -0.00089 -0.00071 -0.00031
Rb4 -0.00039 0.00009 -0.00025
Cs1 0.00049 0.00010 0.00010
Cs2 0.00070 0.00226 0.00064
Cs3 -0.00032 -0.00011 -0.00041
Cs4 0.00005 -0.00281 0.00125
Au1 0.00341 0.00125 0.00158
Au2 -0.00218 -0.00329 0.00959
Au3 0.00200 0.00045 0.00050
Au4 -0.00137 -0.00056 -0.00104

Zn8 moved by -0.00198 -0.00056 0.01486
H1 -0.00016 -0.00003 0.00000
H2 -0.00052 -0.00059 0.00042
H3 0.00016 -0.00015 -0.00007
H4 0.00049 0.00080 -0.00039
H5 -0.00004 0.00014 0.00052
H6 0.00005 0.00006 0.00003
H7 -0.00008 -0.00057 -0.00130
H8 0.00011 -0.00029 -0.00062
H9 -0.00014 0.00010 -0.00023
H10 0.00036 0.00082 0.00052
H11 0.00041 -0.00027 0.00036
H12 -0.00097 0.00085 -0.00011
H13 -0.00019 0.00051 -0.00012
H14 0.00034 0.00009 -0.00036
H15 -0.00113 0.00003 -0.00093
H16 -0.00273 -0.00001 0.00123
H17 -0.00028 0.00006 0.00019
H18 0.00042 -0.00061 0.00040
H19 -0.00031 -0.00034 0.00022
H20 0.00016 0.00045 0.00015
H21 -0.00041 0.00020 -0.00006
H22 -0.00097 -0.00089 0.00088
H23 -0.00002 0.00006 -0.00019
H24 -0.00113 0.00055 0.00089
H25 0.00264 0.00594 0.02193
H26 0.00277 -0.00842 0.01418
H27 -0.00095 -0.00041 0.00425
H28 0.00012 0.00066 0.00047
H29 0.00022 0.00025 -0.00005
H30 0.00104 0.00006 -0.00031
H31 -0.00050 0.00046 0.00295
H32 -0.02320 -0.00050 0.00919
H33 -0.00040 -0.00016 0.00307
H34 -0.00034 -0.00018 -0.00014
H35 -0.00060 -0.00026 -0.00041
H36 0.00084 -0.00010 0.00036
Zn1 0.00011 0.00079 -0.00001
Zn2 -0.00023 -0.00014 0.00054
Zn3 0.00090 -0.00057 0.00107
Zn4 0.00006 -0.00348 0.00183
Zn5 0.00071 0.00400 0.00205
Zn6 0.00007 -0.00023 0.00018
Zn7 -0.00357 -0.00790 -0.01780
Zn8 0.03915 0.00556 -0.08292
Zn9 -0.01074 0.01661 -0.00439
Zn10 -0.00058 -0.00145 0.00083
Zn11 -0.00055 0.00105 -0.00036
Zn12 0.00006 0.00021 -0.00006
Rb1 0.00265 -0.00029 0.00010
Rb2 0.00031 -0.00035 0.00104
Rb3 -0.00075 0.00015 -0.00131
Rb4 -0.00031 0.00010 0.00061
Cs1 0.00046 0.00001 0.00066
Cs2 0.00097 -0.00038 0.00102
Cs3 -0.00032 -0.00009 0.00006
Cs4 -0.00019 0.00009 0.00133
Au1 0.00067 0.00066 -0.00017
Au2 -0.00448 -0.01230 0.03946
Au3 0.00189 0.00032 0.00043
Au4 -0.00140 -0.00064 -0.00111

Zn8 moved by 0.00198 0.00056 -0.01486
H1 -0.00012 0.00005 0.00008
H2 -0.00057 -0.00061 0.00029
H3 0.00020 -0.00014 -0.00013
H4 0.00053 0.00080 -0.00031
H5 -0.00001 0.00016 0.00041
H6 0.00011 -0.00003 0.00006
H7 -0.00011 -0.00056 -0.00020
H8 0.00000 -0.00042 0.00034
H9 0.00004 -0.00001 0.00044
H10 0.00015 0.00089 0.00064
H11 0.00023 0.00073 0.00015
H12 0.00091 -0.00053 0.00019
H13 -0.00013 0.00028 0.00096
H14 0.00014 0.00007 0.00027
H15 -0.00098 0.00013 -0.00030
H16 0.00211 -0.00009 -0.00125
H17 -0.00060 -0.00008 0.00036
H18 0.00135 0.00013 0.00043
H19 -0.00036 -0.00003 0.00024
H20 -0.00043 -0.00023 0.00002
H21 0.00055 -0.00061 -0.00130
H22 0.00066 0.00079 -0.00129
H23 0.00010 0.00013 -0.00057
H24 -0.00059 0.00047 0.00003
H25 -0.00177 -0.00622 -0.02312
H26 -0.00269 0.00781 -0.01525
H27 -0.00028 0.00047 -0.00378
H28 0.00010 0.00080 0.00136
H29 0.00008 0.00008 0.00077
H30 0.00149 0.00017 0.00065
H31 -0.00001 0.00065 -0.00163
H32 0.02489 0.00030 -0.01006
H33 -0.00180 0.00024 -0.00445
H34 -0.00031 -0.00041 0.00099
H35 -0.00080 -0.00026 0.00010
H36 0.00108 -0.00008 0.00103
Zn1 -0.00018 0.00115 -0.00092
Zn2 0.00011 -0.00016 -0.00029
Zn3 0.00081 -0.00076 0.00029
Zn4 -0.00044 0.00084 -0.00040
Zn5 -0.00157 -0.00281 -0.00262
Zn6 0.00027 0.00041 0.00012
Zn7 0.00480 0.01025 0.01730
Zn8 -0.04273 -0.00795 0.08625
Zn9 0.01266 -0.01869 0.00655
Zn10 -0.00128 -0.00116 -0.00001
Zn11 -0.00075 0.00085 -0.00109
Zn12 0.00046 0.00015 -0.00068
Rb1 -0.00067 -0.00010 -0.00048
Rb2 0.00028 -0.00034 -0.00106
Rb3 -0.00064 0.00040 0.00079
Rb4 -0.00044 0.00015 -0.00102
Cs1 0.00050 0.00004 -0.00047
Cs2 -0.00058 0.00070 -0.00124
Cs3 -0.00031 -0.00009 -0.00086
Cs4 -0.00035 -0.00062 -0.00033
Au1 0.00337 0.00067 -0.00089
Au2 0.00291 0.01217 -0.04475
Au3 0.00194 0.00053 0.00055
Au4 -0.00134 -0.00046 -0.00093

Zn9 moved by 0.01500 0.00001 0.00002
H1 -0.00008 -0.00001 -0.00003
H2 -0.00037 -0.00049 0.00036
H3 0.00015 -0.00014 -0.00010
H4 0.00036 0.00070 -0.00027
H5 -0.00006 0.00018 0.00050
H6 0.00009 0.00002 0.00004
H7 -0.00011 -0.00058 -0.00086
H8 0.00006 -0.00034 -0.00020
H9 -0.00009 0.00005 0.00003
H10 -0.00004 0.00037 0.00045
H11 0.00084 -0.00058 -0.00215
H12 -0.00142 0.00053 -0.00043
H13 -0.00019 0.00043 0.00031
H14 0.00027 0.00009 -0.00008
H15 -0.00109 0.00007 -0.00067
H16 -0.00121 0.00018 0.00019
H17 0.00012 0.00007 0.00026
H18 0.00218 -0.00010 0.00362
H19 0.00010 0.00007 0.00018
H20 -0.00003 0.00000 -0.00007
H21 -0.00002 -0.00020 -0.00067
H22 -0.00026 0.00003 -0.00007
H23 -0.00041 0.00002 -0.00049
H24 -0.00071 0.00048 0.00040
H25 0.00107 0.00176 0.00013
H26 0.00995 0.00090 -0.01221
H27 -0.00014 0.00034 -0.00053
H28 0.00014 0.00068 0.00074
H29 0.00014 0.00022 0.00016
H30 0.00135 0.00006 0.00024
H31 0.00155 0.00202 0.00048
H32 0.00012 -0.00136 -0.00209
H33 0.11253 0.00183 0.02411
H34 -0.00027 -0.00028 0.00012
H35 -0.00074 -0.00027 -0.00020
H36 0.00102 -0.00007 0.00072
Zn1 0.00005 0.00097 -0.00039
Zn2 -0.00013 -0.00016 0.00020
Zn3 0.00091 -0.00067 0.00074
Zn4 -0.00060 -0.00175 0.00195
Zn5 0.01653 0.00433 0.02180
Zn6 -0.00079 0.00159 0.00120
Zn7 -0.00205 -0.00058 0.00007
Zn8 0.01736 -0.02075 -0.01007
Zn9 -0.17504 0.01046 -0.02623
Zn10 -0.00107 -0.00131 0.00051
Zn11 -0.00077 0.00093 -0.00062
Zn12 0.00034 0.00015 -0.00024
Rb1 0.00471 0.00391 -0.00342
Rb2 0.00034 -0.00038 0.00018
Rb3 0.00215 -0.00259 -0.00163
Rb4 -0.00015 -0.00001 -0.00044
Cs1 0.00050 0.00001 0.00009
Cs2 -0.00001 0.00176 0.00318
Cs3 -0.00032 -0.00009 -0.00035
Cs4 -0.00081 -0.00024 0.00074
Au1 0.00725 0.00756 -0.00083
Au2 0.00625 -0.00966 0.00217
Au3 0.00194 0.00040 0.00044
Au4 -0.00136 -0.00057 -0.00094

Zn9 moved by -0.01500 -0.00001 -0.00002
H1 -0.00019 0.00003 0.00011
H2 -0.00072 -0.00070 0.00035
H3 0.00020 -0.00015 -0.00010
H4 0.00066 0.00090 -0.00043
H5 0.00001 0.00012 0.00043
H6 0.00007 0.00001 0.00005
H7 -0.00008 -0.00054 -0.00063
H8 0.00005 -0.00037 -0.00007
H9 -0.00001 0.00004 0.00017
H10 0.00055 0.00133 0.00069
H11 -0.00020 0.00103 0.00268
H12 0.00137 -0.00022 0.00050
H13 -0.00013 0.00036 0.00053
H14 0.00020 0.00007 0.00000
H15 -0.00102 0.00009 -0.00056
H16 0.00067 -0.00035 -0.00003
H17 -0.00099 -0.00009 0.00028
H18 -0.00043 -0.00038 -0.00281
H19 -0.00076 -0.00045 0.00028
H20 -0.00026 0.00020 0.00024
H21 0.00018 -0.00022 -0.00071
H22 -0.00002 -0.00010 -0.00038
H23 0.00048 0.00017 -0.00027
H24 -0.00102 0.00054 0.00052
H25 -0.00072 -0.00271 -0.00159
H26 -0.00979 -0.00162 0.01177
H27 -0.00112 -0.00029 0.00099
H28 0.00007 0.00077 0.00108
H29 0.00016 0.00010 0.00056
H30 0.00118 0.00017 0.00011
H31 -0.00206 -0.00095 0.00085
H32 0.00065 0.00119 0.00171
H33 -0.10618 -0.00163 -0.02322
H34 -0.00037 -0.00031 0.00073
H35 -0.00065 -0.00025 -0.00012
H36 0.00091 -0.00011 0.00067
Zn1 -0.00012 0.00098 -0.00053
Zn2 0.00000 -0.00014 0.00006
Zn3 0.00080 -0.00067 0.00063
Zn4 0.00023 -0.00085 -0.00047
Zn5 -0.01748 -0.00319 -0.02304
Zn6 0.00116 -0.00143 -0.00089
Zn7 0.00331 0.00290 -0.00073
Zn8 -0.01848 0.02036 0.01030
Zn9 0.16806 -0.01306 0.02597
Zn10 -0.00079 -0.00130 0.00031
Zn11 -0.00053 0.00096 -0.00083
Zn12 0.00017 0.00021 -0.00051
Rb1 -0.00257 -0.00424 0.00303
Rb2 0.00026 -0.00031 -0.00021
Rb3 -0.00349 0.00309 0.00110
Rb4 -0.00060 0.00025 0.00003
Cs1 0.00046 0.00003 0.00009
Cs2 0.00044 -0.00145 -0.00339
Cs3 -0.00031 -0.00009 -0.00046
Cs4 0.00027 -0.00028 0.00027
Au1 -0.00311 -0.00605 -0.00016
Au2 -0.00889 0.00868 -0.00442
Au3 0.00189 0.00045 0.00054
Au4 -0.00138 -0.00053 -0.00110

Zn9 moved by -0.00080 0.01498 -0.00002
H1 -0.00008 -0.00001 -0.00007
H2 -0.00055 -0.00055 0.00035
H3 0.00020 -0.00012 -0.00008
H4 0.00044 0.00073 -0.00037
H5 -0.00005 0.00018 0.00054
H6 0.00008 -0.00001 0.00000
H7 -0.00008 -0.00058 -0.00085
H8 0.00007 -0.00032 -0.00026
H9 -0.00008 0.00005 0.00004
H10 -0.00006 -0.00036 0.00074
H11 -0.00003 0.00136 -0.00157
H12 0.00008 -0.00047 -0.00022
H13 -0.00016 0.00042 0.00029
H14 0.00023 0.00011 -0.00009
H15 -0.00106 0.00010 -0.00067
H16 -0.00074 -0.00048 0.00324
H17 -0.00018 -0.00007 -0.00019
H18 0.00051 0.00159 0.00034
H19 -0.00047 -0.00045 0.00022
H20 -0.00022 0.00014 0.00030
H21 0.00011 -0.00030 -0.00080
H22 -0.00006 -0.00004 -0.00046
H23 0.00005 0.00034 -0.00039
H24 -0.00092 0.00062 0.00057
H25 -0.00042 -0.00031 -0.00099
H26 -0.00146 0.00452 0.00162
H27 -0.00042 -0.00085 0.00050
H28 0.00013 0.00069 0.00086
H29 0.00019 0.00022 0.00025
H30 0.00122 0.00008 0.00007
H31 -0.00025 0.00095 0.00258
H32 0.00173 0.00051 -0.00090
H33 -0.00825 0.00625 -0.00308
H34 -0.00032 -0.00027 0.00029
H35 -0.00074 -0.00023 -0.00019
H36 0.00096 -0.00004 0.00068
Zn1 -0.00001 0.00096 -0.00039
Zn2 -0.00008 -0.00018 0.00021
Zn3 0.00086 -0.00065 0.00078
Zn4 -0.00041 0.00327 0.00241
Zn5 0.00234 -0.00956 0.00007
Zn6 -0.00088 0.00112 0.00340
Zn7 0.00035 0.01028 0.00029
Zn8 -0.01905 0.01555 0.01677
Zn9 0.02318 -0.08153 -0.01517
Zn10 -0.00085 -0.00129 0.00048
Zn11 -0.00066 0.00096 -0.00062
Zn12 0.00023 0.00015 -0.00030
Rb1 0.00332 0.00135 -0.00202
Rb2 0.00036 -0.00050 -0.00019
Rb3 -0.00281 0.00150 0.00005
Rb4 -0.00027 0.00021 0.00021
Cs1 0.00048 0.00003 0.00027
Cs2 0.00106 0.00062 0.00140
Cs3 -0.00031 -0.00008 -0.00028
Cs4 -0.00003 -0.00029 -0.00035
Au1 0.00440 0.03169 0.00377
Au2 -0.00113 0.01315 -0.01257
Au3 0.00191 0.00041 0.00048
Au4 -0.00138 -0.00057 -0.00102

Zn9 moved by 0.00080 -0.01498 0.00002
H1 -0.00019 0.00003 0.00015
H2 -0.00054 -0.00065 0.00035
H3 0.00016 -0.00017 -0.00012
H4 0.00057 0.00086 -0.00032
H5 0.00000 0.00012 0.00039
H6 0.00009 0.00004 0.00008
H7 -0.00011 -0.00055 -0.00065
H8 0.00004 -0.00039 -0.00002
H9 -0.00002 0.00004 0.00017
H10 0.00056 0.00206 0.00042
H11 0.00067 -0.00090 0.00204
H12 -0.00014 0.00079 0.00029
H13 -0.00016 0.00037 0.00055
H14 0.00025 0.00006 0.00001
H15 -0.00105 0.00006 -0.00056
H16 0.00019 0.00033 -0.00301
H17 -0.00070 0.00004 0.00074
H18 0.00121 -0.00209 0.00048
H19 -0.00019 0.00008 0.00024
H20 -0.00007 0.00006 -0.00012
H21 0.00005 -0.00012 -0.00058
H22 -0.00022 -0.00003 0.00001
H23 0.00003 -0.00015 -0.00037
H24 -0.00080 0.00040 0.00035
H25 0.00079 -0.00053 -0.00043
H26 0.00162 -0.00528 -0.00263
H27 -0.00085 0.00091 -0.00003
H28 0.00009 0.00076 0.00097
H29 0.00011 0.00011 0.00047
H30 0.00132 0.00015 0.00028
H31 -0.00027 0.00016 -0.00121
H32 -0.00095 -0.00068 0.00051
H33 0.00496 -0.00606 0.00149
H34 -0.00032 -0.00032 0.00056
H35 -0.00066 -0.00029 -0.00013
H36 0.00096 -0.00015 0.00071
Zn1 -0.00007 0.00099 -0.00053
Zn2 -0.00004 -0.00012 0.00004
Zn3 0.00085 -0.00069 0.00058
Zn4 0.00002 -0.00586 -0.00098
Zn5 -0.00308 0.01086 -0.00053
Zn6 0.00124 -0.00092 -0.00313
Zn7 0.00092 -0.00805 -0.00094
Zn8 0.01747 -0.01619 -0.01641
Zn9 -0.01886 0.08061 0.01894
Zn10 -0.00101 -0.00132 0.00034
Zn11 -0.00064 0.00093 -0.00083
Zn12 0.00028 0.00021 -0.00045
Rb1 -0.00123 -0.00175 0.00164
Rb2 0.00024 -0.00019 0.00016
Rb3 0.00148 -0.00096 -0.00059
Rb4 -0.00048 0.00005 -0.00063
Cs1 0.00048 0.00002 -0.00009
Cs2 -0.00064 -0.00032 -0.00161
Cs3 -0.00032 -0.00010 -0.00052
Cs4 -0.00052 -0.00023 0.00139
Au1 -0.00101 -0.03285 -0.00589
Au2 -0.00206 -0.01310 0.00947
Au3 0.00192 0.00044 0.00050
Au4 -0.00136 -0.00054 -0.00102

Zn9 moved by -0.00198 -0.00056 0.01486
H1 -0.00011 -0.00002 -0.00006
H2 -0.00061 -0.00057 0.00038
H3 0.00015 -0.00011 -0.00005
H4 0.00054 0.00077 -0.00041
H5 -0.00006 0.00014 0.00056
H6 0.00007 0.00001 0.00000
H7 -0.00007 -0.00058 -0.00118
H8 0.00010 -0.00029 -0.00056
H9 -0.00013 0.00007 -0.00019
H10 0.00023 0.00034 -0.00023
H11 0.00091 0.00080 0.00030
H12 0.00018 -0.00062 0.00014
H13 -0.00019 0.00049 -0.00006
H14 0.00029 0.00010 -0.00029
H15 -0.00112 0.00006 -0.00088
H16 0.00088 -0.00274 0.00351
H17 -0.00023 -0.00022 0.00003
H18 -0.00178 -0.00002 -0.00011
H19 -0.00074 -0.00044 0.00015
H20 -0.00024 0.00051 0.00025
H21 -0.00009 -0.00017 -0.00059
H22 -0.00010 -0.00038 -0.00036
H23 0.00031 0.00020 -0.00027
H24 -0.00079 0.00050 0.00041
H25 -0.00069 -0.00288 0.00243
H26 -0.00754 -0.00764 0.03494
H27 -0.00014 -0.00051 0.00173
H28 0.00011 0.00077 0.00058
H29 0.00019 0.00026 -0.00007
H30 0.00111 0.00023 -0.00015
H31 -0.00052 0.00160 0.00123
H32 0.00248 -0.00258 0.00311
H33 0.00594 -0.00034 0.00919
H34 -0.00034 -0.00021 -0.00003
H35 -0.00057 -0.00017 -0.00043
H36 0.00084 -0.00011 0.00035
Zn1 0.00010 0.00084 -0.00012
Zn2 -0.00020 -0.00017 0.00047
Zn3 0.00088 -0.00059 0.00104
Zn4 0.00077 0.00076 0.00275
Zn5 0.01876 0.00190 0.02970
Zn6 -0.00036 0.00033 0.00222
Zn7 0.00211 -0.00003 -0.00417
Zn8 -0.01742 0.02613 -0.00592
Zn9 -0.00063 -0.01834 -0.09344
Zn10 -0.00070 -0.00140 0.00071
Zn11 -0.00053 0.00106 -0.00035
Zn12 0.00002 0.00009 -0.00012
Rb1 -0.00149 -0.00268 -0.00020
Rb2 0.00037 -0.00043 0.00069
Rb3 -0.00176 0.00134 -0.00167
Rb4 -0.00029 0.00024 0.00079
Cs1 0.00046 0.00007 0.00056
Cs2 0.00262 0.00209 0.00306
Cs3 -0.00032 -0.00010 0.00003
Cs4 0.00003 -0.00199 0.00255
Au1 0.00093 0.01508 0.00265
Au2 -0.00210 -0.01018 0.00607
Au3 0.00193 0.00036 0.00045
Au4 -0.00141 -0.00063 -0.00112

Zn9 moved by 0.00198 0.00056 -0.01486
H1 -0.00016 0.00004 0.00014
H2 -0.00048 -0.00063 0.00033
H3 0.00020 -0.00018 -0.00015
H4 0.00048 0.00082 -0.00029
H5 0.00001 0.00016 0.00037
H6 0.00009 0.00001 0.00008
H7 -0.00012 -0.00054 -0.00031
H8 0.00000 -0.00042 0.00028
H9 0.00003 0.00002 0.00039
H10 0.00029 0.00137 0.00139
H11 -0.00027 -0.00036 0.00012
H12 -0.00024 0.00094 -0.00007
H13 -0.00013 0.00029 0.00090
H14 0.00018 0.00006 0.00021
H15 -0.00099 0.00010 -0.00035
H16 -0.00143 0.00261 -0.00336
H17 -0.00064 0.00021 0.00051
H18 0.00356 -0.00046 0.00095
H19 0.00008 0.00007 0.00031
H20 -0.00005 -0.00030 -0.00007
H21 0.00025 -0.00025 -0.00079
H22 -0.00018 0.00031 -0.00008
H23 -0.00024 -0.00001 -0.00049
H24 -0.00093 0.00052 0.00051
H25 0.00106 0.00200 -0.00385
H26 0.00615 0.00728 -0.03272
H27 -0.00113 0.00056 -0.00129
H28 0.00011 0.00068 0.00125
H29 0.00010 0.00007 0.00079
H30 0.00142 0.00000 0.00050
H31 0.00000 -0.00043 0.00011
H32 -0.00171 0.00238 -0.00350
H33 -0.00923 0.00039 -0.01100
H34 -0.00030 -0.00038 0.00088
H35 -0.00082 -0.00035 0.00012
H36 0.00109 -0.00007 0.00105
Zn1 -0.00017 0.00110 -0.00081
Zn2 0.00008 -0.00014 -0.00021
Zn3 0.00083 -0.00075 0.00033
Zn4 -0.00115 -0.00338 -0.00127
Zn5 -0.02067 -0.00085 -0.03147
Zn6 0.00071 -0.00014 -0.00193
Zn7 -0.00089 0.00231 0.00353
Zn8 0.01622 -0.02668 0.00573
Zn9 0.00626 0.01565 0.09413
Zn10 -0.00116 -0.00121 0.00011
Zn11 -0.00077 0.00084 -0.00110
Zn12 0.00050 0.00027 -0.00063
Rb1 0.00358 0.00233 -0.00014
Rb2 0.00023 -0.00026 -0.00073
Rb3 0.00037 -0.00080 0.00117
Rb4 -0.00045 0.00001 -0.00121
Cs1 0.00050 -0.00003 -0.00038
Cs2 -0.00216 -0.00173 -0.00322
Cs3 -0.00031 -0.00008 -0.00083
Cs4 -0.00058 0.00145 -0.00151
Au1 0.00309 -0.01380 -0.00366
Au2 -0.00068 0.00939 -0.00836
Au3 0.00190 0.00049 0.00053
Au4 -0.00133 -0.00047 -0.00092

Zn10 moved by 0.01500 0.00001 0.00002
H1 -0.00019 -0.00004 0.00006
H2 -0.00057 -0.00060 0.00039
H3 0.00022 -0.00015 -0.00010
H4 0.00053 0.00080 -0.00040
H5 0.00002 0.00021 0.00050
H6 0.00003 0.00002 0.00006
H7 -0.00015 -0.00087 -0.00141
H8 -0.00001 0.00038 -0.00072
H9 -0.00008 0.00001 0.00101
H10 0.00023 0.00086 0.00034
H11 0.00033 0.00025 0.00003
H12 -0.00011 0.00019 -0.00011
H13 -0.00273 0.00109 -0.00152
H14 0.00046 0.00019 0.00018
H15 -0.00177 0.00002 -0.00056
H16 -0.00037 0.00000 -0.00022
H17 -0.00037 0.00000 0.00016
H18 0.00083 -0.00027 0.00030
H19 -0.00039 -0.00023 0.00037
H20 -0.00021 0.00021 0.00027
H21 0.00081 -0.00062 -0.00138
H22 -0.00001 -0.00004 -0.00040
H23 0.00013 0.00019 -0.00059
H24 -0.00136 0.00083 0.00056
H25 0.00019 -0.00053 -0.00145
H26 0.00006 -0.00029 -0.00078
H27 -0.00047 0.00011 0.00030
H28 0.01474 0.00801 -0.01886
H29 0.00080 -0.00129 0.00014
H30 0.11535 0.00896 0.02850
H31 -0.00025 0.00060 0.00030
H32 0.00035 -0.00014 -0.00036
H33 -0.00105 0.00003 -0.00071
H34 0.01000 -0.01067 -0.00652
H35 -0.00040 0.00158 -0.00140
H36 0.00188 -0.00004 0.00089
Zn1 0.00173 0.00130 -0.00083
Zn2 -0.00130 -0.00066 0.00022
Zn3 0.00047 -0.00121 0.00104
Zn4 -0.00006 -0.00140 0.00090
Zn5 -0.00035 0.00065 -0.00010
Zn6 0.00006 0.00009 0.00032
Zn7 0.00026 0.00093 0.00004
Zn8 -0.00025 -0.00035 0.00026
Zn9 0.00063 -0.00074 0.00128
Zn10 -0.17285 -0.02648 -0.02826
Zn11 -0.00341 0.00036 0.00036
Zn12 0.01922 0.02632 0.00167
Rb1 0.00103 -0.00020 -0.00005
Rb2 0.00049 -0.00031 0.00032
Rb3 -0.00070 0.00028 -0.00024
Rb4 -0.00040 0.00012 0.00015
Cs1 0.00315 0.00195 -0.00214
Cs2 -0.00104 -0.00028 -0.00078
Cs3 0.00044 -0.00137 -0.00298
Cs4 0.00101 -0.00405 0.00452
Au1 0.00210 0.00062 -0.00052
Au2 -0.00122 -0.00059 -0.00124
Au3 0.01126 0.00763 0.01383
Au4 0.00326 -0.01134 0.01534

Zn10 moved by -0.01500 -0.00001 -0.00002
H1 -0.00008 0.00006 0.00002
H2 -0.00052 -0.00059 0.00031
H3 0.00013 -0.00015 -0.00010
H4 0.00048 0.00080 -0.00030
H5 -0.00008 0.00009 0.00043
H6 0.00013 0.00001 0.00003
H7 -0.00004 -0.00026 -0.00009
H8 0.00012 -0.00109 0.00043
H9 -0.00002 0.00007 -0.00081
H10 0.00027 0.00084 0.00080
H11 0.00032 0.00020 0.00045
H12 0.00004 0.00012 0.00017
H13 0.00239 -0.00032 0.00233
H14 0.00002 -0.00002 -0.00026
H15 -0.00035 0.00014 -0.00067
H16 -0.00017 -0.00017 0.00040
H17 -0.00050 -0.00002 0.00038
H18 0.00094 -0.00021 0.00053
H19 -0.00028 -0.00014 0.00009
H20 -0.00008 0.00000 -0.00009
H21 -0.00065 0.00020 -0.00002
H22 -0.00027 -0.00003 -0.00004
H23 -0.00006 0.00000 -0.00017
H24 -0.00036 0.00019 0.00036
H25 0.00018 -0.00041 0.00001
H26 0.00006 -0.00048 -0.00003
H27 -0.00079 -0.00007 0.00015
H28 -0.01449 -0.00616 0.02004
H29 -0.00050 0.00160 0.00059
H30 -0.12174 -0.00969 -0.03080
H31 -0.00026 0.00051 0.00102
H32 0.00045 -0.00007 -0.00003
H33 -0.00116 0.00006 -0.00065
H34 -0.01065 0.00974 0.00736
H35 -0.00097 -0.00207 0.00109
H36 0.00005 -0.00013 0.00051
Zn1 -0.00180 0.00064 -0.00007
Zn2 0.00116 0.00035 0.00004
Zn3 0.00126 -0.00013 0.00033
Zn4 -0.00030 -0.00120 0.00059
Zn5 -0.00049 0.00057 -0.00044
Zn6 0.00028 0.00010 -0.00001
Zn7 0.00097 0.00138 -0.00071
Zn8 -0.00059 -0.00064 -0.00051
Zn9 0.00091 -0.00090 0.00085
Zn10 0.18008 0.02393 0.03273
Zn11 0.00210 0.00152 -0.00182
Zn12 -0.01843 -0.02515 -0.00257
Rb1 0.00101 -0.00020 -0.00030
Rb2 0.00011 -0.00038 -0.00034
Rb3 -0.00070 0.00028 -0.00028
Rb4 -0.00035 0.00013 -0.00055
Cs1 -0.00223 -0.00196 0.00234
Cs2 0.00145 0.00061 0.00057
Cs3 -0.00110 0.00121 0.00219
Cs4 -0.00157 0.00355 -0.00355
Au1 0.00193 0.00071 -0.00055
Au2 -0.00146 -0.00048 -0.00099
Au3 -0.00759 -0.00681 -0.01294
Au4 -0.00621 0.01034 -0.01749

Zn10 moved by -0.00080 0.01498 -0.00002
H1 -0.00004 0.00021 -0.00001
H2 -0.00051 -0.00060 0.00025
H3 0.00011 0.00000 -0.00011
H4 0.00043 0.00079 -0.00018
H5 -0.00012 -0.00003 0.00051
H6 0.00015 -0.00012 0.00006
H7 0.00005 0.00099 0.00159
H8 -0.00005 -0.00074 0.00093
H9 0.00012 0.00103 0.00070
H10 0.00026 0.00092 0.00077
H11 0.00029 0.00019 0.00040
H12 0.00002 0.00021 0.00019
H13 0.00095 0.00373 -0.00398
H14 -0.00019 -0.00027 0.00088
H15 -0.00094 -0.00064 -0.00089
H16 -0.00025 -0.00012 0.00032
H17 -0.00042 -0.00002 0.00036
H18 0.00089 -0.00027 0.00047
H19 -0.00036 -0.00023 0.00041
H20 -0.00024 -0.00028 0.00019
H21 0.00050 -0.00065 -0.00056
H22 -0.00006 0.00036 -0.00035
H23 0.00010 0.00017 -0.00059
H24 -0.00127 0.00098 0.00042
H25 0.00013 -0.00035 -0.00055
H26 0.00000 -0.00042 -0.00031
H27 -0.00052 0.00018 0.00046
H28 0.00845 0.01356 -0.01767
H29 0.00122 -0.00088 -0.00014
H30 0.00640 0.00716 0.00267
H31 -0.00023 0.00051 0.00098
H32 0.00049 -0.00007 -0.00017
H33 -0.00110 -0.00004 -0.00068
H34 -0.01084 0.02045 0.01584
H35 -0.00269 -0.00020 -0.00006
H36 0.00089 -0.00122 0.00043
Zn1 0.00008 -0.00534 -0.00140
Zn2 0.00085 0.00157 -0.00178
Zn3 0.00012 0.00385 0.00263
Zn4 -0.00028 -0.00129 0.00058
Zn5 -0.00043 0.00061 -0.00039
Zn6 0.00022 0.00008 0.00000
Zn7 0.00044 0.00115 -0.00052
Zn8 -0.00041 -0.00056 -0.00029
Zn9 0.00077 -0.00081 0.00096
Zn10 -0.01889 -0.11807 0.02349
Zn11 -0.00206 0.00964 -0.00174
Zn12 0.02430 0.02770 -0.00358
Rb1 0.00101 -0.00022 -0.00036
Rb2 0.00020 -0.00021 -0.00039
Rb3 -0.00071 0.00029 -0.00052
Rb4 -0.00045 0.00019 -0.00009
Cs1 0.00210 0.00154 -0.00059
Cs2 -0.00069 0.00154 0.00413
Cs3 -0.00084 -0.00004 0.00068
Cs4 -0.00347 0.00303 -0.00373
Au1 0.00201 0.00071 -0.00056
Au2 -0.00130 -0.00049 -0.00111
Au3 0.00423 0.00662 0.02413
Au4 -0.00841 0.02423 -0.04210

Zn10 moved by 0.00080 -0.01498 0.00002
H1 -0.00023 -0.00019 0.00009
H2 -0.00058 -0.00060 0.00046
H3 0.00025 -0.00029 -0.00010
H4 0.00058 0.00081 -0.00051
H5 0.00006 0.00034 0.00042
H6 0.00001 0.00015 0.00003
H7 -0.00025 -0.00211 -0.00310
H8 0.00016 0.00003 -0.00120
H9 -0.00022 -0.00094 -0.00049
H10 0.00024 0.00077 0.00037
H11 0.00035 0.00026 0.00009
H12 -0.00008 0.00010 -0.00012
H13 -0.00125 -0.00294 0.00483
H14 0.00067 0.00044 -0.00097
H15 -0.00117 0.00079 -0.00035
H16 -0.00030 -0.00004 -0.00014
H17 -0.00045 0.00000 0.00019
H18 0.00087 -0.00021 0.00036
H19 -0.00031 -0.00015 0.00005
H20 -0.00004 0.00049 -0.00001
H21 -0.00035 0.00023 -0.00082
H22 -0.00022 -0.00043 -0.00009
H23 -0.00003 0.00002 -0.00017
H24 -0.00045 0.00004 0.00050
H25 0.00024 -0.00059 -0.00088
H26 0.00011 -0.00036 -0.00049
H27 -0.00074 -0.00014 -0.00001
H28 -0.00787 -0.01209 0.01899
H29 -0.00092 0.00131 0.00088
H30 -0.00257 -0.00666 -0.00199
H31 -0.00028 0.00059 0.00035
H32 0.00031 -0.00013 -0.00021
H33 -0.00111 0.00013 -0.00068
H34 0.01148 -0.02320 -0.01518
H35 0.00130 -0.00028 -0.00023
H36 0.00103 0.00102 0.00096
Zn1 -0.00014 0.00730 0.00044
Zn2 -0.00098 -0.00189 0.00204
Zn3 0.00158 -0.00521 -0.00123
Zn4 -0.00008 -0.00131 0.00091
Zn5 -0.00040 0.00061 -0.00015
Zn6 0.00013 0.00010 0.00031
Zn7 0.00079 0.00116 -0.00016
Zn8 -0.00043 -0.00044 0.00004
Zn9 0.00077 -0.00083 0.00118
Zn10 0.01234 0.11740 -0.02452
Zn11 0.00073 -0.00773 0.00029
Zn12 -0.02271 -0.02645 0.00255
Rb1 0.00103 -0.00018 0.00000
Rb2 0.00040 -0.00048 0.00037
Rb3 -0.00069 0.00027 0.00000
Rb4 -0.00030 0.00006 -0.00031
Cs1 -0.00118 -0.00151 0.00080
Cs2 0.00113 -0.00123 -0.00440
Cs3 0.00020 -0.00015 -0.00147
Cs4 0.00288 -0.00353 0.00467
Au1 0.00202 0.00063 -0.00051
Au2 -0.00139 -0.00057 -0.00112
Au3 -0.00021 -0.00563 -0.02239
Au4 0.00627 -0.02657 0.04183

Zn10 moved by -0.00198 -0.00056 0.01486
H1 -0.00011 -0.00002 0.00000
H2 -0.00056 -0.00062 0.00038
H3 0.00013 -0.00010 -0.00006
H4 0.00048 0.00078 -0.00036
H5 -0.00005 0.00016 0.00055
H6 0.00005 0.00000 0.00001
H7 -0.00043 -0.00070 -0.00110
H8 -0.00014 -0.00078 0.00047
H9 -0.00086 0.00002 -0.00144
H10 0.00026 0.00081 0.00000
H11 0.00037 0.00027 -0.00022
H12 -0.00011 0.00019 -0.00027
H13 0.00141 0.00031 0.00417
H14 0.00046 0.00018 -0.00005
H15 -0.00137 -0.00027 -0.00076
H16 -0.00036 0.00002 -0.00044
H17 -0.00036 -0.00002 -0.00003
H18 0.00083 -0.00027 0.00017
H19 -0.00036 -0.00016 0.00011
H20 -0.00023 0.00015 0.00019
H21 -0.00080 0.00023 -0.00069
H22 -0.00004 -0.00009 -0.00025
H23 -0.00006 -0.00006 -0.00014
H24 -0.00036 0.00012 0.00060
H25 0.00013 -0.00058 -0.00129
H26 0.00008 -0.00036 -0.00072
H27 -0.00087 -0.00006 -0.00029
H28 -0.01229 -0.00569 0.04142
H29 -0.00049 0.00128 0.00442
H30 0.00999 0.00203 0.01043
H31 -0.00037 0.00067 0.00011
H32 0.00050 -0.00015 -0.00044
H33 -0.00120 0.00004 -0.00092
H34 0.00047 -0.00600 0.00799
H35 0.00041 0.00138 0.00377
H36 0.00159 0.00089 0.00231
Zn1 -0.00041 0.00053 0.00342
Zn2 0.00030 -0.00118 0.00119
Zn3 0.00160 0.00072 0.00297
Zn4 -0.00007 -0.00149 0.00119
Zn5 -0.00037 0.00069 0.00008
Zn6 0.00003 0.00014 0.00058
Zn7 0.00098 0.00099 0.00007
Zn8 -0.00062 -0.00038 0.00023
Zn9 0.00088 -0.00076 0.00136
Zn10 -0.00872 0.02749 -0.11756
Zn11 0.00010 0.00127 -0.00443
Zn12 -0.00777 -0.01456 -0.01993
Rb1 0.00102 -0.00018 0.00022
Rb2 0.00030 -0.00050 0.00080
Rb3 -0.00069 0.00026 0.00024
Rb4 -0.00032 0.00024 0.00053
Cs1 -0.00082 -0.00137 -0.00081
Cs2 -0.00050 0.00388 0.00369
Cs3 -0.00096 0.00076 -0.00034
Cs4 0.00312 -0.00449 0.00341
Au1 0.00206 0.00058 -0.00062
Au2 -0.00136 -0.00064 -0.00118
Au3 0.00888 0.02388 0.03877
Au4 0.00758 -0.02949 0.01847

Zn10 moved by 0.00198 0.00056 -0.01486
H1 -0.00016 0.00003 0.00008
H2 -0.00053 -0.00058 0.00032
H3 0.00022 -0.00020 -0.00014
H4 0.00053 0.00081 -0.00034
H5 0.00000 0.00014 0.00038
H6 0.00011 0.00002 0.00007
H7 0.00023 -0.00042 -0.00042
H8 0.00025 0.00007 -0.00075
H9 0.00075 0.00007 0.00162
H10 0.00024 0.00088 0.00115
H11 0.00028 0.00018 0.00071
H12 0.00005 0.00012 0.00034
H13 -0.00173 0.00046 -0.00319
H14 0.00001 -0.00001 -0.00003
H15 -0.00075 0.00042 -0.00048
H16 -0.00019 -0.00018 0.00062
H17 -0.00051 0.00000 0.00057
H18 0.00093 -0.00021 0.00066
H19 -0.00030 -0.00021 0.00035
H20 -0.00005 0.00006 -0.00001
H21 0.00095 -0.00065 -0.00069
H22 -0.00024 0.00002 -0.00019
H23 0.00013 0.00025 -0.00062
H24 -0.00136 0.00089 0.00032
H25 0.00024 -0.00035 -0.00014
H26 0.00003 -0.00041 -0.00008
H27 -0.00039 0.00011 0.00074
H28 0.01432 0.00887 -0.04194
H29 0.00078 -0.00093 -0.00368
H30 -0.00638 -0.00176 -0.00959
H31 -0.00014 0.00043 0.00121
H32 0.00030 -0.00006 0.00005
H33 -0.00101 0.00005 -0.00044
H34 -0.00120 0.00565 -0.00711
H35 -0.00178 -0.00189 -0.00407
H36 0.00034 -0.00108 -0.00090
Zn1 0.00033 0.00144 -0.00430
Zn2 -0.00043 0.00086 -0.00092
Zn3 0.00013 -0.00204 -0.00157
Zn4 -0.00029 -0.00111 0.00030
Zn5 -0.00046 0.00053 -0.00062
Zn6 0.00031 0.00004 -0.00027
Zn7 0.00026 0.00132 -0.00074
Zn8 -0.00022 -0.00061 -0.00048
Zn9 0.00066 -0.00088 0.00078
Zn10 0.00285 -0.03211 0.11753
Zn11 -0.00139 0.00062 0.00292
Zn12 0.00823 0.01488 0.01924
Rb1 0.00102 -0.00022 -0.00057
Rb2 0.00030 -0.00019 -0.00081
Rb3 -0.00070 0.00030 -0.00076
Rb4 -0.00043 0.00001 -0.00093
Cs1 0.00176 0.00139 0.00097
Cs2 0.00094 -0.00364 -0.00398
Cs3 0.00030 -0.00092 -0.00045
Cs4 -0.00372 0.00404 -0.00243
Au1 0.00198 0.00076 -0.00045
Au2 -0.00133 -0.00043 -0.00105
Au3 -0.00429 -0.02155 -0.03606
Au4 -0.00974 0.02694 -0.01971

Zn11 moved by 0.01500 0.00001 0.00002
H1 -0.00023 -0.00005 0.00008
H2 -0.00056 -0.00058 0.00038
H3 0.00019 -0.00015 -0.00011
H4 0.00053 0.00078 -0.00039
H5 0.00011 0.00023 0.00046
H6 0.00003 0.00002 0.00003
H7 -0.00037 -0.00083 -0.00099
H8 0.00073 -0.00121 -0.00233
H9 -0.00120 0.00042 -0.00041
H10 0.00022 0.00083 0.00047
H11 0.00032 0.00023 0.00020
H12 -0.00007 0.00015 -0.00003
H13 -0.00088 0.00086 -0.00007
H14 0.00072 0.00015 -0.00001
H15 0.00053 0.00004 0.00237
H16 -0.00032 -0.00005 0.00000
H17 -0.00040 -0.00001 0.00025
H18 0.00085 -0.00025 0.00038
H19 -0.00038 -0.00014 0.00034
H20 -0.00070 -0.00013 0.00017
H21 0.00028 -0.00024 -0.00075
H22 0.00043 0.00023 -0.00038
H23 0.00007 0.00004 -0.00049
H24 -0.00101 0.00051 0.00049
H25 0.00023 -0.00056 -0.00087
H26 0.00006 -0.00032 -0.00059
H27 -0.00053 -0.00002 0.00031
H28 0.00085 0.00323 0.00161
H29 0.01161 0.00221 -0.01368
H30 0.00171 0.00030 -0.00064
H31 -0.00023 0.00056 0.00035
H32 0.00035 -0.00011 -0.00023
H33 -0.00104 0.00006 -0.00064
H34 0.00131 0.00077 0.00029
H35 -0.00105 -0.00131 -0.00202
H36 0.10703 0.00530 0.03067
Zn1 -0.00031 0.00022 0.00021
Zn2 -0.00081 0.00105 0.00070
Zn3 0.01253 0.00348 0.02057
Zn4 -0.00010 -0.00130 0.00080
Zn5 -0.00036 0.00060 -0.00024
Zn6 0.00012 0.00009 0.00021
Zn7 0.00046 0.00117 -0.00025
Zn8 -0.00031 -0.00052 -0.00001
Zn9 0.00065 -0.00084 0.00117
Zn10 -0.00370 -0.00285 0.00073
Zn11 -0.16838 0.01075 -0.02864
Zn12 0.02087 -0.02232 -0.00943
Rb1 0.00103 -0.00020 -0.00016
Rb2 0.00048 -0.00046 -0.00024
Rb3 -0.00070 0.00027 -0.00028
Rb4 -0.00034 0.00013 -0.00005
Cs1 0.00482 -0.00195 -0.00060
Cs2 -0.00052 0.00015 0.00009
Cs3 0.00326 0.00371 -0.00417
Cs4 -0.00058 0.00121 0.00346
Au1 0.00206 0.00065 -0.00045
Au2 -0.00130 -0.00056 -0.00116
Au3 0.00830 -0.00788 0.00419
Au4 0.00366 0.00444 -0.00069

Zn11 moved by -0.01500 -0.00001 -0.00002
H1 -0.00004 0.00007 0.00000
H2 -0.00053 -0.00061 0.00033
H3 0.00016 -0.00015 -0.00009
H4 0.00048 0.00081 -0.00031
H5 -0.00016 0.00007 0.00047
H6 0.00013 0.00001 0.00005
H7 0.00017 -0.00030 -0.00050
H8 -0.00061 0.00050 0.00202
H9 0.00109 -0.00033 0.00061
H10 0.00028 0.00087 0.00067
H11 0.00033 0.00021 0.00029
H12 0.00001 0.00015 0.00009
H13 0.00056 -0.00007 0.00092
H14 -0.00024 0.00001 -0.00007
H15 -0.00264 0.00012 -0.00359
H16 -0.00023 -0.00012 0.00018
H17 -0.00047 -0.00001 0.00029
H18 0.00091 -0.00023 0.00045
H19 -0.00028 -0.00024 0.00012
H20 0.00041 0.00033 0.00000
H21 -0.00011 -0.00018 -0.00063
H22 -0.00071 -0.00030 -0.00007
H23 0.00001 0.00015 -0.00027
H24 -0.00072 0.00050 0.00043
H25 0.00014 -0.00037 -0.00057
H26 0.00005 -0.00045 -0.00022
H27 -0.00073 0.00007 0.00014
H28 -0.00062 -0.00175 0.00023
H29 -0.01122 -0.00197 0.01377
H30 0.00082 -0.00007 0.00098
H31 -0.00029 0.00054 0.00097
H32 0.00045 -0.00009 -0.00016
H33 -0.00117 0.00003 -0.00072
H34 -0.00195 -0.00133 0.00057
H35 -0.00031 0.00076 0.00169
H36 -0.11336 -0.00595 -0.03223
Zn1 0.00024 0.00172 -0.00113
Zn2 0.00068 -0.00134 -0.00045
Zn3 -0.01086 -0.00477 -0.01877
Zn4 -0.00026 -0.00131 0.00069
Zn5 -0.00047 0.00062 -0.00030
Zn6 0.00023 0.00009 0.00010
Zn7 0.00077 0.00114 -0.00042
Zn8 -0.00053 -0.00047 -0.00024
Zn9 0.00089 -0.00080 0.00097
Zn10 0.00181 0.00023 0.00008
Zn11 0.17512 -0.00738 0.03088
Zn12 -0.01994 0.02199 0.00818
Rb1 0.00101 -0.00020 -0.00020
Rb2 0.00012 -0.00023 0.00022
Rb3 -0.00070 0.00029 -0.00024
Rb4 -0.00041 0.00012 -0.00036
Cs1 -0.00389 0.00207 0.00079
Cs2 0.00094 0.00016 -0.00030
Cs3 -0.00398 -0.00396 0.00342
Cs4 0.00003 -0.00173 -0.00244
Au1 0.00197 0.00069 -0.00062
Au2 -0.00138 -0.00051 -0.00106
Au3 -0.00452 0.00869 -0.00320
Au4 -0.00651 -0.00579 -0.00144

Zn11 moved by -0.00080 0.01498 -0.00002
H1 -0.00022 -0.00008 0.00005
H2 -0.00054 -0.00056 0.00038
H3 0.00020 -0.00024 -0.00011
H4 0.00053 0.00077 -0.00041
H5 0.00004 0.00024 0.00044
H6 0.00010 0.00009 0.00004
H7 -0.00039 -0.00182 -0.00060
H8 -0.00020 0.00078 -0.00202
H9 0.00000 -0.00057 -0.00013
H10 0.00026 0.00084 0.00047
H11 0.00033 0.00025 0.00013
H12 -0.00006 0.00016 -0.00002
H13 -0.00116 0.00009 0.00326
H14 0.00054 0.00004 -0.00059
H15 -0.00124 0.00186 -0.00047
H16 -0.00029 -0.00006 -0.00003
H17 -0.00044 0.00001 0.00022
H18 0.00087 -0.00023 0.00037
H19 -0.00030 -0.00020 0.00009
H20 0.00000 0.00035 -0.00001
H21 0.00004 0.00002 -0.00065
H22 -0.00037 -0.00031 -0.00015
H23 0.00002 0.00015 -0.00028
H24 -0.00081 0.00031 0.00043
H25 0.00019 -0.00049 -0.00078
H26 0.00009 -0.00035 -0.00052
H27 -0.00068 0.00000 0.00014
H28 -0.00047 0.00085 0.00061
H29 -0.00151 0.00514 0.00242
H30 0.00144 -0.00079 0.00044
H31 -0.00028 0.00057 0.00053
H32 0.00036 -0.00008 -0.00022
H33 -0.00111 0.00009 -0.00069
H34 -0.00068 0.00023 0.00244
H35 0.00075 0.00033 -0.00091
H36 -0.00118 0.00554 -0.00109
Zn1 -0.00040 0.00560 0.00123
Zn2 -0.00131 0.00092 0.00335
Zn3 0.00416 -0.01059 0.00131
Zn4 -0.00016 -0.00132 0.00081
Zn5 -0.00040 0.00063 -0.00018
Zn6 0.00014 0.00006 0.00024
Zn7 0.00068 0.00116 -0.00028
Zn8 -0.00044 -0.00053 -0.00004
Zn9 0.00076 -0.00080 0.00117
Zn10 -0.00139 0.00747 0.00095
Zn11 0.01635 -0.08097 -0.01768
Zn12 -0.01852 0.01507 0.01461
Rb1 0.00103 -0.00019 -0.00008
Rb2 0.00041 -0.00024 0.00037
Rb3 -0.00069 0.00028 -0.00012
Rb4 -0.00033 -0.00003 -0.00038
Cs1 -0.00145 0.00103 0.00013
Cs2 0.00047 0.00017 -0.00102
Cs3 0.00193 0.00120 -0.00261
Cs4 0.00064 0.00042 0.00226
Au1 0.00202 0.00065 -0.00054
Au2 -0.00134 -0.00055 -0.00112
Au3 0.00284 0.01379 -0.01000
Au4 0.00113 0.03385 0.00484

Zn11 moved by 0.00080 -0.01498 0.00002
H1 -0.00005 0.00010 0.00003
H2 -0.00055 -0.00064 0.00032
H3 0.00016 -0.00006 -0.00009
H4 0.00048 0.00083 -0.00028
H5 -0.00010 0.00007 0.00049
H6 0.00006 -0.00006 0.00004
H7 0.00020 0.00068 -0.00090
H8 0.00031 -0.00150 0.00176
H9 -0.00011 0.00065 0.00033
H10 0.00025 0.00086 0.00067
H11 0.00031 0.00020 0.00036
H12 0.00000 0.00015 0.00009
H13 0.00086 0.00067 -0.00247
H14 -0.00006 0.00014 0.00050
H15 -0.00083 -0.00169 -0.00075
H16 -0.00025 -0.00011 0.00021
H17 -0.00043 -0.00003 0.00033
H18 0.00089 -0.00025 0.00046
H19 -0.00036 -0.00017 0.00037
H20 -0.00029 -0.00014 0.00019
H21 0.00012 -0.00044 -0.00074
H22 0.00009 0.00024 -0.00029
H23 0.00005 0.00005 -0.00048
H24 -0.00091 0.00071 0.00049
H25 0.00018 -0.00045 -0.00066
H26 0.00002 -0.00043 -0.00029
H27 -0.00058 0.00004 0.00031
H28 0.00068 0.00052 0.00119
H29 0.00174 -0.00483 -0.00149
H30 0.00110 0.00101 -0.00010
H31 -0.00024 0.00053 0.00079
H32 0.00044 -0.00013 -0.00016
H33 -0.00110 0.00001 -0.00067
H34 0.00004 -0.00083 -0.00164
H35 -0.00213 -0.00087 0.00060
H36 0.00423 -0.00571 0.00281
Zn1 0.00034 -0.00367 -0.00210
Zn2 0.00118 -0.00125 -0.00307
Zn3 -0.00252 0.00917 -0.00002
Zn4 -0.00020 -0.00129 0.00068
Zn5 -0.00043 0.00058 -0.00036
Zn6 0.00020 0.00012 0.00007
Zn7 0.00055 0.00115 -0.00039
Zn8 -0.00040 -0.00046 -0.00022
Zn9 0.00078 -0.00084 0.00096
Zn10 -0.00051 -0.01001 -0.00017
Zn11 -0.02034 0.08196 0.01428
Zn12 0.01981 -0.01503 -0.01591
Rb1 0.00101 -0.00021 -0.00027
Rb2 0.00020 -0.00046 -0.00039
Rb3 -0.00071 0.00027 -0.00040
Rb4 -0.00042 0.00028 -0.00002
Cs1 0.00237 -0.00098 0.00007
Cs2 -0.00005 0.00014 0.00078
Cs3 -0.00261 -0.00137 0.00184
Cs4 -0.00119 -0.00093 -0.00126
Au1 0.00201 0.00069 -0.00053
Au2 -0.00135 -0.00052 -0.00110
Au3 0.00145 -0.01406 0.01189
Au4 -0.00339 -0.03240 -0.00571

Zn11 moved by -0.00198 -0.00056 0.01486
H1 -0.00016 -0.00007 0.00002
H2 -0.00057 -0.00059 0.00042
H3 0.00017 -0.00019 -0.00007
H4 0.00053 0.00078 -0.00044
H5 -0.00004 0.00020 0.00050
H6 0.00006 0.00008 0.00004
H7 -0.00008 -0.00117 -0.00153
H8 0.00076 0.00013 -0.00035
H9 -0.00006 -0.00060 0.00009
H10 0.00026 0.00083 0.00013
H11 0.00036 0.00028 -0.00020
H12 -0.00012 0.00019 -0.00024
H13 0.00025 -0.00221 0.00405
H14 0.00054 -0.00014 -0.00030
H15 -0.00337 0.00021 -0.00084
H16 -0.00037 0.00002 -0.00039
H17 -0.00037 0.00001 0.00001
H18 0.00082 -0.00026 0.00017
H19 -0.00038 -0.00044 0.00019
H20 0.00033 0.00029 0.00011
H21 0.00014 -0.00012 -0.00067
H22 -0.00082 -0.00028 -0.00015
H23 0.00006 0.00035 -0.00037
H24 -0.00092 0.00046 0.00048
H25 0.00017 -0.00040 -0.00108
H26 0.00008 -0.00032 -0.00088
H27 -0.00077 0.00012 -0.00007
H28 -0.00083 -0.00161 0.00412
H29 -0.00781 -0.00765 0.03180
H30 0.00158 -0.00039 0.00157
H31 -0.00036 0.00064 0.00021
H32 0.00054 -0.00003 -0.00048
H33 -0.00122 0.00002 -0.00099
H34 -0.00046 0.00070 0.00105
H35 0.00131 -0.00288 0.00310
H36 0.01622 0.00010 0.01330
Zn1 0.00055 0.00292 0.00183
Zn2 -0.00087 0.00031 0.00233
Zn3 0.01905 0.00102 0.03459
Zn4 -0.00005 -0.00144 0.00109
Zn5 -0.00037 0.00070 0.00009
Zn6 0.00002 0.00008 0.00052
Zn7 0.00081 0.00103 -0.00005
Zn8 -0.00067 -0.00060 0.00018
Zn9 0.00089 -0.00071 0.00144
Zn10 0.00055 -0.00236 -0.00323
Zn11 -0.00959 -0.01438 -0.09839
Zn12 -0.01545 0.02505 -0.00761
Rb1 0.00102 -0.00020 0.00023
Rb2 0.00039 -0.00025 0.00096
Rb3 -0.00069 0.00031 0.00017
Rb4 -0.00031 0.00002 0.00050
Cs1 -0.00064 0.00066 -0.00201
Cs2 0.00054 -0.00160 0.00224
Cs3 -0.00341 -0.00276 0.00051
Cs4 0.00200 0.00192 0.00397
Au1 0.00204 0.00059 -0.00064
Au2 -0.00126 -0.00060 -0.00117
Au3 0.00210 -0.01098 0.00788
Au4 -0.00208 0.01521 0.00228

Zn11 moved by 0.00198 0.00056 -0.01486
H1 -0.00011 0.00008 0.00006
H2 -0.00052 -0.00061 0.00029
H3 0.00019 -0.00010 -0.00013
H4 0.00049 0.00082 -0.00026
H5 -0.00001 0.00010 0.00043
H6 0.00010 -0.00006 0.00005
H7 -0.00012 0.00003 0.00002
H8 -0.00064 -0.00083 0.00014
H9 -0.00003 0.00068 0.00012
H10 0.00024 0.00086 0.00101
H11 0.00028 0.00016 0.00068
H12 0.00006 0.00012 0.00031
H13 -0.00056 0.00295 -0.00318
H14 -0.00006 0.00031 0.00022
H15 0.00124 -0.00006 -0.00039
H16 -0.00018 -0.00018 0.00057
H17 -0.00050 -0.00003 0.00053
H18 0.00094 -0.00022 0.00066
H19 -0.00028 0.00007 0.00027
H20 -0.00061 -0.00008 0.00007
H21 0.00001 -0.00030 -0.00071
H22 0.00054 0.00020 -0.00030
H23 0.00001 -0.00016 -0.00039
H24 -0.00080 0.00056 0.00044
H25 0.00020 -0.00054 -0.00036
H26 0.00003 -0.00045 0.00007
H27 -0.00050 -0.00008 0.00052
H28 0.00104 0.00302 -0.00231
H29 0.00980 0.00764 -0.03382
H30 0.00096 0.00062 -0.00122
H31 -0.00016 0.00046 0.00112
H32 0.00026 -0.00018 0.00010
H33 -0.00099 0.00007 -0.00037
H34 -0.00017 -0.00135 -0.00023
H35 -0.00268 0.00236 -0.00342
H36 -0.01337 -0.00021 -0.01127
Zn1 -0.00061 -0.00096 -0.00274
Zn2 0.00074 -0.00063 -0.00206
Zn3 -0.01629 -0.00218 -0.03168
Zn4 -0.00031 -0.00116 0.00040
Zn5 -0.00046 0.00052 -0.00063
Zn6 0.00032 0.00011 -0.00021
Zn7 0.00042 0.00128 -0.00063
Zn8 -0.00016 -0.00040 -0.00043
Zn9 0.00066 -0.00093 0.00069
Zn10 -0.00240 -0.00022 0.00403
Zn11 0.00427 0.01712 0.09753
Zn12 0.01627 -0.02505 0.00687
Rb1 0.00102 -0.00020 -0.00058
Rb2 0.00021 -0.00044 -0.00097
Rb3 -0.00070 0.00025 -0.00069
Rb4 -0.00044 0.00023 -0.00090
Cs1 0.00160 -0.00061 0.00218
Cs2 -0.00012 0.00194 -0.00249
Cs3 0.00271 0.00252 -0.00131
Cs4 -0.00259 -0.00249 -0.00303
Au1 0.00199 0.00075 -0.00044
Au2 -0.00142 -0.00047 -0.00105
Au3 0.00185 0.01151 -0.00683
Au4 -0.00066 -0.01618 -0.00437

Zn12 moved by 0.01500 0.00001 0.00002
H1 -0.00007 0.00007 -0.00002
H2 -0.00052 -0.00059 0.00031
H3 0.00015 -0.00016 -0.00009
H4 0.00049 0.00079 -0.00030
H5 -0.00009 0.00005 0.00042
H6 0.00015 0.00002 0.00003
H7 -0.00026 -0.00117 -0.00045
H8 0.00001 -0.00051 -0.00008
H9 0.00044 0.00001 -0.00021
H10 0.00027 0.00085 0.00080
H11 0.00032 0.00019 0.00043
H12 0.00003 0.00013 0.00017
H13 -0.00140 -0.00087 0.00414
H14 0.00006 0.00001 -0.00016
H15 -0.00044 0.00051 -0.00072
H16 -0.00019 -0.00015 0.00032
H17 -0.00050 -0.00002 0.00038
H18 0.00093 -0.00021 0.00054
H19 -0.00006 0.00000 0.00014
H20 0.00039 -0.00024 0.00007
H21 -0.00053 -0.00128 -0.00144
H22 -0.00064 0.00128 -0.00082
H23 -0.00023 -0.00010 -0.00036
H24 0.00008 0.00060 0.00045
H25 0.00001 -0.00045 -0.00047
H26 -0.00002 -0.00048 -0.00011
H27 -0.00071 0.00008 0.00013
H28 0.01049 0.00988 0.01298
H29 0.01682 -0.02320 0.01179
H30 0.00135 0.00187 0.00064
H31 -0.00026 0.00052 0.00106
H32 0.00048 -0.00013 -0.00007
H33 -0.00113 0.00001 -0.00066
H34 -0.00060 -0.00140 0.00085
H35 0.14376 0.00421 -0.00340
H36 0.00083 -0.00202 -0.00004
Zn1 -0.00125 0.00213 -0.00005
Zn2 0.00073 -0.00003 0.00016
Zn3 0.00009 -0.00201 -0.00030
Zn4 -0.00029 -0.00126 0.00059
Zn5 -0.00048 0.00059 -0.00041
Zn6 0.00028 0.00011 -0.00001
Zn7 0.00079 0.00117 -0.00053
Zn8 -0.00041 -0.00041 -0.00032
Zn9 0.00086 -0.00084 0.00084
Zn10 0.01777 0.02284 -0.00423
Zn11 0.01956 -0.01678 -0.01446
Zn12 -0.22548 -0.00074 0.00692
Rb1 0.00100 -0.00020 -0.00030
Rb2 0.00017 -0.00033 -0.00021
Rb3 -0.00072 0.00026 -0.00046
Rb4 -0.00035 0.00007 -0.00070
Cs1 0.00064 0.00059 0.00146
Cs2 0.00027 0.00052 0.00077
Cs3 0.00167 -0.00062 0.00355
Cs4 0.00510 -0.00038 -0.00061
Au1 0.00193 0.00072 -0.00058
Au2 -0.00145 -0.00049 -0.00104
Au3 0.01155 0.00608 -0.01569
Au4 -0.00139 0.00092 -0.00062

Zn12 moved by -0.01500 -0.00001 -0.00002
H1 -0.00020 -0.00005 0.00010
H2 -0.00057 -0.00061 0.00040
H3 0.00020 -0.00013 -0.00011
H4 0.00053 0.00080 -0.00040
H5 0.00004 0.00026 0.00051
H6 0.00001 0.00001 0.00006
H7 0.00007 0.00005 -0.00105
H8 0.00010 -0.00019 -0.00020
H9 -0.00054 0.00007 0.00042
H10 0.00023 0.00084 0.00035
H11 0.00033 0.00025 0.00005
H12 -0.00009 0.00018 -0.00011
H13 0.00112 0.00167 -0.00333
H14 0.00042 0.00016 0.00008
H15 -0.00167 -0.00036 -0.00051
H16 -0.00035 -0.00002 -0.00014
H17 -0.00037 0.00000 0.00016
H18 0.00083 -0.00027 0.00029
H19 -0.00061 -0.00038 0.00032
H20 -0.00067 0.00047 0.00010
H21 0.00069 0.00087 0.00007
H22 0.00036 -0.00137 0.00039
H23 0.00030 0.00029 -0.00039
H24 -0.00180 0.00041 0.00046
H25 0.00036 -0.00048 -0.00096
H26 0.00013 -0.00029 -0.00069
H27 -0.00055 -0.00003 0.00033
H28 -0.01013 -0.00865 -0.01137
H29 -0.01641 0.02427 -0.01134
H30 0.00116 -0.00166 -0.00029
H31 -0.00025 0.00058 0.00026
H32 0.00031 -0.00008 -0.00032
H33 -0.00108 0.00009 -0.00070
H34 -0.00005 0.00083 -0.00001
H35 -0.13431 -0.00427 0.00294
H36 0.00108 0.00186 0.00145
Zn1 0.00120 -0.00019 -0.00088
Zn2 -0.00087 -0.00028 0.00010
Zn3 0.00163 0.00068 0.00167
Zn4 -0.00007 -0.00134 0.00090
Zn5 -0.00035 0.00063 -0.00013
Zn6 0.00007 0.00008 0.00032
Zn7 0.00044 0.00114 -0.00014
Zn8 -0.00043 -0.00058 0.00007
Zn9 0.00069 -0.00080 0.00130
Zn10 -0.01990 -0.02627 0.00513
Zn11 -0.02126 0.01939 0.01345
Zn12 0.21551 0.00029 -0.00771
Rb1 0.00104 -0.00020 -0.00006
Rb2 0.00043 -0.00037 0.00019
Rb3 -0.00068 0.00029 -0.00006
Rb4 -0.00040 0.00018 0.00030
Cs1 0.00032 -0.00055 -0.00128
Cs2 0.00014 -0.00021 -0.00099
Cs3 -0.00225 0.00044 -0.00431
Cs4 -0.00568 -0.00013 0.00158
Au1 0.00210 0.00062 -0.00049
Au2 -0.00124 -0.00057 -0.00118
Au3 -0.00767 -0.00530 0.01686
Au4 -0.00136 -0.00204 -0.00143

Zn12 moved by -0.00080 0.01498 -0.00002
H1 -0.00013 0.00003 0.00005
H2 -0.00055 -0.00060 0.00035
H3 0.00018 -0.00016 -0.00011
H4 0.00050 0.00079 -0.00033
H5 -0.00005 0.00013 0.00046
H6 0.00007 0.00003 0.00005
H7 -0.00028 -0.00074 -0.00117
H8 -0.00003 -0.00070 -0.00020
H9 -0.00003 0.00003 -0.00015
H10 0.00026 0.00084 0.00060
H11 0.00033 0.00023 0.00024
H12 -0.00003 0.00013 0.00003
H13 0.00112 0.00028 0.00235
H14 0.00024 -0.00004 -0.00003
H15 -0.00120 -0.00006 -0.00093
H16 -0.00026 -0.00009 0.00003
H17 -0.00045 -0.00001 0.00027
H18 0.00090 -0.00022 0.00044
H19 -0.00025 0.00006 0.00018
H20 -0.00002 0.00091 -0.00044
H21 -0.00100 0.00021 -0.00038
H22 0.00064 -0.00003 -0.00031
H23 -0.00006 -0.00025 -0.00030
H24 -0.00088 0.00099 0.00096
H25 0.00018 -0.00061 -0.00089
H26 0.00008 -0.00042 -0.00029
H27 -0.00067 -0.00018 0.00007
H28 0.00610 0.01986 0.02181
H29 -0.01969 0.04660 -0.02354
H30 -0.00193 -0.00001 0.00071
H31 -0.00027 0.00056 0.00068
H32 0.00031 -0.00021 -0.00014
H33 -0.00107 0.00006 -0.00060
H34 0.00046 -0.00048 0.00156
H35 -0.00515 0.00559 -0.00013
H36 0.00412 0.00033 -0.00104
Zn1 -0.00050 0.00272 -0.00139
Zn2 0.00001 -0.00010 -0.00025
Zn3 0.00219 0.00063 0.00139
Zn4 -0.00017 -0.00130 0.00076
Zn5 -0.00043 0.00059 -0.00027
Zn6 0.00018 0.00008 0.00015
Zn7 0.00072 0.00110 -0.00020
Zn8 -0.00033 -0.00031 -0.00006
Zn9 0.00074 -0.00085 0.00098
Zn10 0.02323 0.02536 -0.00965
Zn11 -0.02426 0.01600 0.02303
Zn12 0.01484 -0.12003 0.00286
Rb1 0.00102 -0.00018 -0.00019
Rb2 0.00030 -0.00031 0.00004
Rb3 -0.00070 0.00023 -0.00027
Rb4 -0.00034 0.00014 -0.00015
Cs1 0.00102 0.00129 0.00037
Cs2 -0.00007 0.00256 -0.00097
Cs3 -0.00057 -0.00083 -0.00062
Cs4 -0.00059 -0.00241 -0.00013
Au1 0.00202 0.00067 -0.00052
Au2 -0.00141 -0.00056 -0.00111
Au3 0.00385 0.00367 -0.01036
Au4 -0.00225 -0.00099 -0.00333

Zn12 moved by 0.00080 -0.01498 0.00002
H1 -0.00014 -0.00001 0.00003
H2 -0.00054 -0.00059 0.00036
H3 0.00017 -0.00013 -0.00009
H4 0.00052 0.00080 -0.00037
H5 0.00000 0.00017 0.00047
H6 0.00009 0.00000 0.00004
H7 0.00008 -0.00039 -0.00033
H8 0.00014 -0.00001 -0.00010
H9 -0.00007 0.00005 0.00035
H10 0.00024 0.00086 0.00054
H11 0.00032 0.00022 0.00025
H12 -0.00003 0.00018 0.00003
H13 -0.00142 0.00049 -0.00149
H14 0.00024 0.00020 -0.00006
H15 -0.00091 0.00022 -0.00031
H16 -0.00029 -0.00008 0.00015
H17 -0.00042 -0.00001 0.00027
H18 0.00087 -0.00026 0.00039
H19 -0.00041 -0.00044 0.00028
H20 -0.00024 -0.00067 0.00060
H21 0.00115 -0.00063 -0.00101
H22 -0.00093 -0.00004 -0.00013
H23 0.00014 0.00044 -0.00046
H24 -0.00083 0.00001 -0.00005
H25 0.00018 -0.00032 -0.00055
H26 0.00003 -0.00035 -0.00052
H27 -0.00059 0.00023 0.00038
H28 -0.00673 -0.01942 -0.02124
H29 0.01767 -0.04293 0.02280
H30 0.00445 0.00022 -0.00032
H31 -0.00025 0.00054 0.00064
H32 0.00049 0.00001 -0.00024
H33 -0.00114 0.00004 -0.00076
H34 -0.00112 -0.00015 -0.00070
H35 0.00220 -0.00613 -0.00012
H36 -0.00221 -0.00050 0.00246
Zn1 0.00043 -0.00077 0.00049
Zn2 -0.00013 -0.00020 0.00051
Zn3 -0.00047 -0.00199 -0.00002
Zn4 -0.00019 -0.00130 0.00073
Zn5 -0.00041 0.00062 -0.00027
Zn6 0.00017 0.00011 0.00015
Zn7 0.00051 0.00120 -0.00048
Zn8 -0.00051 -0.00069 -0.00019
Zn9 0.00081 -0.00079 0.00116
Zn10 -0.02614 -0.02890 0.01050
Zn11 0.02224 -0.01368 -0.02411
Zn12 -0.00789 0.11844 -0.00140
Rb1 0.00102 -0.00022 -0.00017
Rb2 0.00030 -0.00038 -0.00005
Rb3 -0.00069 0.00033 -0.00025
Rb4 -0.00041 0.00011 -0.00026
Cs1 -0.00006 -0.00124 -0.00018
Cs2 0.00049 -0.00224 0.00076
Cs3 -0.00007 0.00066 -0.00018
Cs4 0.00006 0.00190 0.00114
Au1 0.00201 0.00066 -0.00055
Au2 -0.00128 -0.00051 -0.00112
Au3 0.00002 -0.00263 0.01128
Au4 -0.00050 -0.00010 0.00130

Zn12 moved by -0.00198 -0.00056 0.01486
H1 -0.00014 -0.00002 -0.00001
H2 -0.00056 -0.00061 0.00040
H3 0.00015 -0.00010 -0.00008
H4 0.00050 0.00079 -0.00039
H5 -0.00004 0.00016 0.00055
H6 0.00005 0.00000 0.00001
H7 -0.00002 -0.00055 -0.00076
H8 0.00016 -0.00083 -0.00001
H9 -0.00092 0.00073 -0.00014
H10 0.00026 0.00084 0.00006
H11 0.00036 0.00027 -0.00022
H12 -0.00012 0.00021 -0.00026
H13 -0.00255 0.00031 0.00140
H14 0.00042 0.00013 -0.00005
H15 -0.00142 -0.00039 -0.00073
H16 -0.00036 0.00002 -0.00041
H17 -0.00034 -0.00001 -0.00002
H18 0.00081 -0.00029 0.00014
H19 -0.00078 -0.00069 0.00061
H20 -0.00040 -0.00023 0.00052
H21 -0.00061 0.00029 -0.00047
H22 -0.00024 -0.00020 -0.00019
H23 0.00018 0.00036 -0.00027
H24 -0.00098 0.00082 0.00082
H25 0.00016 -0.00052 -0.00115
H26 0.00008 -0.00033 -0.00077
H27 -0.00084 -0.00002 -0.00020
H28 0.00140 0.00683 0.02488
H29 0.00307 -0.00947 0.01609
H30 0.00032 -0.00040 0.00419
H31 -0.00036 0.00066 0.00017
H32 0.00051 -0.00010 -0.00042
H33 -0.00122 0.00004 -0.00096
H34 -0.00084 -0.00044 0.00277
H35 -0.01945 -0.00087 0.00852
H36 0.00138 -0.00032 0.00443
Zn1 0.00008 -0.00107 0.00055
Zn2 -0.00013 -0.00048 0.00008
Zn3 0.00155 0.00271 0.00310
Zn4 -0.00006 -0.00148 0.00117
Zn5 -0.00036 0.00070 0.00010
Zn6 0.00001 0.00011 0.00056
Zn7 0.00093 0.00101 0.00004
Zn8 -0.00062 -0.00046 0.00018
Zn9 0.00089 -0.00073 0.00138
Zn10 -0.00222 -0.00854 -0.01808
Zn11 -0.01141 0.01766 -0.00762
Zn12 0.03833 0.00781 -0.08373
Rb1 0.00102 -0.00019 0.00022
Rb2 0.00035 -0.00039 0.00075
Rb3 -0.00069 0.00028 0.00025
Rb4 -0.00037 0.00014 0.00070
Cs1 0.00050 -0.00006 -0.00114
Cs2 0.00040 0.00051 0.00084
Cs3 0.00155 -0.00015 0.00065
Cs4 0.00000 -0.00081 0.00156
Au1 0.00206 0.00059 -0.00063
Au2 -0.00133 -0.00063 -0.00118
Au3 -0.00551 -0.01222 0.04311
Au4 -0.00263 -0.00041 -0.00086

Zn12 moved by 0.00198 0.00056 -0.01486
H1 -0.00013 0.00003 0.00009
H2 -0.00053 -0.00059 0.00031
H3 0.00020 -0.00020 -0.00012
H4 0.00052 0.00081 -0.00031
H5 -0.00001 0.00014 0.00038
H6 0.00011 0.00003 0.00007
H7 -0.00018 -0.00060 -0.00075
H8 -0.00006 0.00011 -0.00029
H9 0.00082 -0.00065 0.00033
H10 0.00024 0.00085 0.00109
H11 0.00029 0.00017 0.00071
H12 0.00005 0.00010 0.00033
H13 0.00227 0.00041 -0.00035
H14 0.00006 0.00004 -0.00003
H15 -0.00070 0.00055 -0.00050
H16 -0.00018 -0.00019 0.00059
H17 -0.00053 -0.00002 0.00057
H18 0.00095 -0.00019 0.00069
H19 0.00014 0.00034 -0.00016
H20 0.00012 0.00045 -0.00035
H21 0.00076 -0.00071 -0.00091
H22 -0.00004 0.00013 -0.00025
H23 -0.00012 -0.00019 -0.00049
H24 -0.00074 0.00019 0.00009
H25 0.00021 -0.00042 -0.00029
H26 0.00003 -0.00044 -0.00003
H27 -0.00042 0.00007 0.00065
H28 -0.00174 -0.00618 -0.02347
H29 -0.00281 0.00972 -0.01510
H30 0.00219 0.00062 -0.00385
H31 -0.00016 0.00044 0.00116
H32 0.00029 -0.00010 0.00004
H33 -0.00098 0.00005 -0.00039
H34 0.00019 -0.00016 -0.00192
H35 0.01696 0.00033 -0.00850
H36 0.00053 0.00015 -0.00301
Zn1 -0.00015 0.00305 -0.00142
Zn2 0.00001 0.00018 0.00018
Zn3 0.00018 -0.00403 -0.00171
Zn4 -0.00030 -0.00112 0.00032
Zn5 -0.00048 0.00051 -0.00063
Zn6 0.00033 0.00008 -0.00025
Zn7 0.00030 0.00130 -0.00071
Zn8 -0.00022 -0.00053 -0.00043
Zn9 0.00065 -0.00091 0.00076
Zn10 0.00040 0.00595 0.01875
Zn11 0.00979 -0.01541 0.00608
Zn12 -0.03466 -0.00596 0.07996
Rb1 0.00102 -0.00021 -0.00058
Rb2 0.00025 -0.00030 -0.00076
Rb3 -0.00071 0.00028 -0.00077
Rb4 -0.00037 0.00011 -0.00112
Cs1 0.00045 0.00010 0.00131
Cs2 0.00001 -0.00018 -0.00105
Cs3 -0.00213 -0.00003 -0.00142
Cs4 -0.00051 0.00029 -0.00055
Au1 0.00197 0.00075 -0.00044
Au2 -0.00136 -0.00043 -0.00105
Au3 0.00804 0.01214 -0.03930
Au4 -0.00012 -0.00068 -0.00118

Rb1 moved by 0.01500 0.00001 0.00002
H1 -0.00015 0.00000 0.00005
H2 -0.00050 -0.00056 0.00020
H3 0.00023 -0.00016 -0.00011
H4 0.00055 0.00105 0.00085
H5 -0.00001 0.00015 0.00046
H6 0.00004 0.00005 0.00004
H7 -0.00007 -0.00055 -0.00071
H8 0.00007 -0.00037 -0.00012
H9 -0.00006 0.00005 0.00010
H10 0.00014 0.00066 0.00074
H11 0.00005 0.00017 0.00046
H12 0.00082 0.00156 -0.00136
H13 -0.00016 0.00039 0.00043
H14 0.00025 0.00008 -0.00007
H15 -0.00106 0.00007 -0.00062
H16 -0.00135 0.00000 -0.00024
H17 -0.00059 -0.00012 0.00018
H18 0.00257 -0.00312 -0.00113
H19 -0.00031 -0.00022 0.00026
H20 -0.00013 0.00010 0.00011
H21 0.00007 -0.00021 -0.00071
H22 -0.00015 -0.00004 -0.00024
H23 0.00003 0.00010 -0.00040
H24 -0.00085 0.00052 0.00048
H25 0.00007 -0.00072 -0.00076
H26 0.00008 -0.00012 -0.00041
H27 -0.00071 0.00008 -0.00001
H28 0.00012 0.00074 0.00092
H29 0.00016 0.00015 0.00037
H30 0.00126 0.00012 0.00016
H31 -0.00029 0.00055 0.00047
H32 0.00156 -0.00035 0.00182
H33 0.00004 0.00181 -0.00245
H34 -0.00033 -0.00029 0.00044
H35 -0.00069 -0.00026 -0.00017
H36 0.00096 -0.00009 0.00069
Zn1 -0.00002 0.00096 -0.00047
Zn2 -0.00012 -0.00016 0.00012
Zn3 0.00087 -0.00066 0.00069
Zn4 0.00180 0.00100 -0.00068
Zn5 0.00235 -0.00144 -0.00106
Zn6 0.00061 0.00027 0.00014
Zn7 0.00237 0.00038 -0.00115
Zn8 0.00168 -0.00075 0.00186
Zn9 0.00437 0.00160 -0.00088
Zn10 -0.00092 -0.00131 0.00042
Zn11 -0.00064 0.00095 -0.00072
Zn12 0.00024 0.00018 -0.00037
Rb1 -0.01991 -0.00176 0.00491
Rb2 0.00070 -0.00032 0.00010
Rb3 -0.00208 -0.00018 -0.00049
Rb4 -0.00051 0.00001 -0.00036
Cs1 0.00048 0.00002 0.00012
Cs2 0.00008 0.00021 -0.00059
Cs3 -0.00031 -0.00009 -0.00038
Cs4 -0.00019 -0.00027 0.00047
Au1 0.00096 0.00064 -0.00035
Au2 0.00603 -0.00041 -0.00051
Au3 0.00192 0.00043 0.00048
Au4 -0.00136 -0.00055 -0.00103

Rb1 moved by -0.01500 -0.00001 -0.00002
H1 -0.00012 0.00002 0.00003
H2 -0.00059 -0.00064 0.00051
H3 0.00013 -0.00013 -0.00009
H4 0.00048 0.00054 -0.00155
H5 -0.00004 0.00016 0.00048
H6 0.00012 -0.00003 0.00004
H7 -0.00012 -0.00058 -0.00079
H8 0.00004 -0.00034 -0.00016
H9 -0.00004 0.00004 0.00010
H10 0.00038 0.00103 0.00042
H11 0.00061 0.00027 0.00003
H12 -0.00086 -0.00124 0.00141
H13 -0.00015 0.00039 0.00040
H14 0.00023 0.00008 -0.00001
H15 -0.00105 0.00008 -0.00061
H16 0.00081 -0.00017 0.00043
H17 -0.00028 0.00009 0.00036
H18 -0.00075 0.00255 0.00194
H19 -0.00035 -0.00015 0.00020
H20 -0.00016 0.00011 0.00007
H21 0.00009 -0.00021 -0.00068
H22 -0.00013 -0.00004 -0.00021
H23 0.00004 0.00009 -0.00036
H24 -0.00088 0.00050 0.00044
H25 0.00029 -0.00021 -0.00068
H26 0.00003 -0.00065 -0.00039
H27 -0.00058 -0.00003 0.00047
H28 0.00010 0.00072 0.00091
H29 0.00014 0.00017 0.00035
H30 0.00127 0.00011 0.00018
H31 -0.00023 0.00055 0.00086
H32 -0.00072 0.00014 -0.00216
H33 -0.00228 -0.00174 0.00111
H34 -0.00031 -0.00030 0.00040
H35 -0.00070 -0.00026 -0.00015
H36 0.00097 -0.00009 0.00071
Zn1 -0.00005 0.00098 -0.00045
Zn2 -0.00001 -0.00014 0.00013
Zn3 0.00085 -0.00068 0.00068
Zn4 -0.00215 -0.00351 0.00210
Zn5 -0.00316 0.00256 0.00048
Zn6 -0.00024 -0.00008 0.00015
Zn7 -0.00115 0.00197 0.00054
Zn8 -0.00250 -0.00026 -0.00203
Zn9 -0.00291 -0.00334 0.00310
Zn10 -0.00094 -0.00129 0.00041
Zn11 -0.00066 0.00094 -0.00073
Zn12 0.00027 0.00018 -0.00037
Rb1 0.02191 0.00153 -0.00544
Rb2 -0.00010 -0.00038 -0.00013
Rb3 0.00069 0.00071 -0.00005
Rb4 -0.00024 0.00024 -0.00005
Cs1 0.00048 0.00002 0.00007
Cs2 0.00034 0.00010 0.00037
Cs3 -0.00032 -0.00009 -0.00042
Cs4 -0.00035 -0.00025 0.00055
Au1 0.00308 0.00069 -0.00072
Au2 -0.00874 -0.00062 -0.00169
Au3 0.00191 0.00042 0.00050
Au4 -0.00139 -0.00055 -0.00101

Rb1 moved by -0.00080 0.01498 -0.00002
H1 -0.00014 -0.00002 0.00005
H2 -0.00061 -0.00049 0.00000
H3 0.00015 -0.00009 -0.00008
H4 0.00075 0.00104 0.00126
H5 -0.00002 0.00017 0.00046
H6 0.00011 -0.00007 0.00003
H7 -0.00009 -0.00051 -0.00067
H8 0.00006 -0.00035 -0.00020
H9 -0.00004 0.00005 0.00013
H10 -0.00025 0.00036 0.00072
H11 0.00068 -0.00002 0.00009
H12 0.00134 0.00312 -0.00223
H13 -0.00015 0.00039 0.00041
H14 0.00023 0.00012 -0.00006
H15 -0.00106 0.00008 -0.00063
H16 -0.00052 -0.00013 -0.00013
H17 -0.00068 -0.00149 0.00013
H18 -0.00236 0.00439 0.00235
H19 -0.00036 -0.00017 0.00012
H20 -0.00015 0.00009 0.00008
H21 0.00009 -0.00019 -0.00068
H22 -0.00013 -0.00002 -0.00021
H23 0.00008 0.00009 -0.00033
H24 -0.00088 0.00050 0.00045
H25 0.00071 0.00004 -0.00085
H26 -0.00018 -0.00006 -0.00044
H27 -0.00024 0.00068 0.00024
H28 0.00011 0.00073 0.00086
H29 0.00015 0.00016 0.00037
H30 0.00126 0.00012 0.00016
H31 -0.00013 0.00060 0.00078
H32 0.00020 0.00096 -0.00060
H33 0.00127 0.00335 -0.00342
H34 -0.00033 -0.00029 0.00045
H35 -0.00069 -0.00027 -0.00017
H36 0.00096 -0.00010 0.00070
Zn1 -0.00004 0.00098 -0.00050
Zn2 -0.00009 -0.00023 0.00011
Zn3 0.00085 -0.00065 0.00073
Zn4 0.00243 0.00030 -0.00058
Zn5 -0.00348 0.00177 0.00051
Zn6 0.00053 0.00109 0.00011
Zn7 -0.00140 0.00126 0.00068
Zn8 -0.00119 -0.00154 -0.00046
Zn9 0.00464 0.00081 -0.00072
Zn10 -0.00093 -0.00133 0.00043
Zn11 -0.00065 0.00096 -0.00073
Zn12 0.00026 0.00020 -0.00036
Rb1 0.00042 -0.02614 0.00399
Rb2 0.00032 -0.00063 -0.00006
Rb3 -0.00106 0.01016 -0.00006
Rb4 -0.00048 0.00086 0.00001
Cs1 0.00048 0.00002 0.00009
Cs2 0.00033 -0.00028 -0.00043
Cs3 -0.00032 -0.00007 -0.00040
Cs4 -0.00029 -0.00011 0.00055
Au1 0.00164 0.00080 -0.00060
Au2 -0.00167 -0.00089 -0.00092
Au3 0.00191 0.00042 0.00048
Au4 -0.00135 -0.00054 -0.00102

Rb1 moved by 0.00080 -0.01498 0.00002
H1 -0.00013 0.00004 0.00003
H2 -0.00048 -0.00071 0.00071
H3 0.00020 -0.00021 -0.00012
H4 0.00026 0.00057 -0.00197
H5 -0.00004 0.00013 0.00047
H6 0.00005 0.00010 0.00006
H7 -0.00010 -0.00062 -0.00083
H8 0.00004 -0.00036 -0.00008
H9 -0.00006 0.00003 0.00007
H10 0.00076 0.00134 0.00043
H11 -0.00002 0.00046 0.00040
H12 -0.00131 -0.00270 0.00219
H13 -0.00016 0.00040 0.00043
H14 0.00024 0.00005 -0.00002
H15 -0.00106 0.00008 -0.00060
H16 -0.00003 -0.00003 0.00031
H17 -0.00017 0.00147 0.00043
H18 0.00434 -0.00509 -0.00163
H19 -0.00030 -0.00020 0.00034
H20 -0.00013 0.00012 0.00009
H21 0.00007 -0.00023 -0.00070
H22 -0.00015 -0.00005 -0.00023
H23 -0.00001 0.00009 -0.00044
H24 -0.00085 0.00052 0.00047
H25 -0.00034 -0.00097 -0.00058
H26 0.00029 -0.00072 -0.00036
H27 -0.00104 -0.00060 0.00025
H28 0.00011 0.00073 0.00096
H29 0.00015 0.00017 0.00036
H30 0.00127 0.00011 0.00018
H31 -0.00039 0.00050 0.00054
H32 0.00059 -0.00115 0.00021
H33 -0.00361 -0.00338 0.00220
H34 -0.00031 -0.00030 0.00040
H35 -0.00070 -0.00025 -0.00015
H36 0.00097 -0.00008 0.00070
Zn1 -0.00003 0.00096 -0.00042
Zn2 -0.00003 -0.00007 0.00014
Zn3 0.00087 -0.00068 0.00064
Zn4 -0.00277 -0.00290 0.00204
Zn5 0.00267 -0.00058 -0.00108
Zn6 -0.00021 -0.00091 0.00019
Zn7 0.00263 0.00104 -0.00133
Zn8 0.00034 0.00055 0.00020
Zn9 -0.00312 -0.00246 0.00290
Zn10 -0.00093 -0.00128 0.00039
Zn11 -0.00065 0.00093 -0.00072
Zn12 0.00026 0.00016 -0.00038
Rb1 0.00145 0.02585 -0.00432
Rb2 0.00028 -0.00007 0.00004
Rb3 -0.00033 -0.00952 -0.00042
Rb4 -0.00026 -0.00061 -0.00044
Cs1 0.00048 0.00003 0.00010
Cs2 0.00008 0.00060 0.00020
Cs3 -0.00032 -0.00011 -0.00040
Cs4 -0.00026 -0.00041 0.00046
Au1 0.00240 0.00053 -0.00047
Au2 -0.00103 -0.00019 -0.00131
Au3 0.00191 0.00043 0.00050
Au4 -0.00139 -0.00056 -0.00101

Rb1 moved by -0.00198 -0.00056 0.01486
H1 -0.00025 -0.00008 0.00017
H2 -0.00031 -0.00007 0.00211
H3 0.00035 -0.00022 -0.00024
H4 0.00096 0.00149 0.00190
H5 0.00004 0.00016 0.00031
H6 -0.00008 0.00015 0.00015
H7 0.00008 -0.00037 -0.00146
H8 0.00019 -0.00037 -0.00073
H9 -0.00011 0.00014 -0.00014
H10 0.00024 0.00080 0.00122
H11 0.00003 0.00002 0.00113
H12 -0.00086 -0.00200 0.00298
H13 -0.00018 0.00050 -0.00010
H14 0.00028 0.00010 -0.00047
H15 -0.00111 0.00003 -0.00087
H16 0.00067 -0.00034 0.00184
H17 -0.00086 -0.00026 0.00055
H18 0.00016 0.00173 0.00298
H19 -0.00025 -0.00033 0.00020
H20 -0.00008 0.00013 0.00011
H21 -0.00005 -0.00017 -0.00070
H22 -0.00024 -0.00010 -0.00022
H23 -0.00003 0.00017 -0.00031
H24 -0.00078 0.00050 0.00050
H25 -0.00007 -0.00069 0.00003
H26 -0.00046 -0.00041 0.00050
H27 -0.00011 -0.00025 0.00137
H28 0.00015 0.00069 0.00036
H29 0.00019 0.00029 -0.00015
H30 0.00117 0.00014 -0.00012
H31 0.00033 0.00026 0.00189
H32 0.00188 -0.00061 0.00345
H33 -0.00286 -0.00291 0.00321
H34 -0.00034 -0.00016 -0.00033
H35 -0.00065 -0.00026 -0.00042
H36 0.00091 -0.00011 0.00043
Zn1 -0.00003 0.00069 0.00005
Zn2 -0.00035 -0.00019 0.00066
Zn3 0.00084 -0.00052 0.00113
Zn4 -0.00336 -0.00305 0.00057
Zn5 -0.00213 0.00112 -0.00169
Zn6 0.00138 0.00014 -0.00071
Zn7 -0.00280 0.00248 -0.00054
Zn8 0.00369 -0.00052 0.00050
Zn9 -0.00307 -0.00322 0.00087
Zn10 -0.00081 -0.00148 0.00081
Zn11 -0.00063 0.00104 -0.00032
Zn12 0.00014 0.00016 0.00001
Rb1 0.00899 0.00544 -0.02349
Rb2 0.00080 -0.00038 0.00098
Rb3 -0.00071 0.00016 -0.00278
Rb4 -0.00097 0.00056 0.00045
Cs1 0.00048 0.00001 0.00052
Cs2 -0.00047 -0.00018 0.00299
Cs3 -0.00030 -0.00009 -0.00003
Cs4 -0.00029 -0.00025 0.00127
Au1 0.00278 0.00106 -0.00012
Au2 -0.00184 -0.00022 -0.00156
Au3 0.00196 0.00030 0.00037
Au4 -0.00127 -0.00063 -0.00107

Rb1 moved by 0.00198 0.00056 -0.01486
H1 -0.00002 0.00010 -0.00009
H2 -0.00084 -0.00120 -0.00151
H3 0.00000 -0.00007 0.00004
H4 0.00005 0.00011 -0.00274
H5 -0.00010 0.00014 0.00063
H6 0.00024 -0.00012 -0.00006
H7 -0.00027 -0.00075 -0.00004
H8 -0.00008 -0.00034 0.00045
H9 0.00001 -0.00005 0.00034
H10 0.00027 0.00090 -0.00008
H11 0.00062 0.00043 -0.00064
H12 0.00089 0.00243 -0.00299
H13 -0.00014 0.00028 0.00093
H14 0.00020 0.00007 0.00039
H15 -0.00101 0.00013 -0.00036
H16 -0.00122 0.00017 -0.00167
H17 0.00000 0.00023 -0.00002
H18 0.00164 -0.00225 -0.00216
H19 -0.00042 -0.00004 0.00026
H20 -0.00020 0.00008 0.00007
H21 0.00021 -0.00025 -0.00068
H22 -0.00004 0.00003 -0.00022
H23 0.00011 0.00003 -0.00045
H24 -0.00095 0.00052 0.00042
H25 0.00044 -0.00025 -0.00146
H26 0.00056 -0.00037 -0.00130
H27 -0.00120 0.00035 -0.00083
H28 0.00006 0.00076 0.00147
H29 0.00011 0.00004 0.00087
H30 0.00136 0.00008 0.00046
H31 -0.00085 0.00085 -0.00056
H32 -0.00094 0.00038 -0.00363
H33 0.00054 0.00285 -0.00447
H34 -0.00030 -0.00043 0.00117
H35 -0.00075 -0.00026 0.00010
H36 0.00102 -0.00007 0.00097
Zn1 -0.00005 0.00126 -0.00097
Zn2 0.00023 -0.00011 -0.00040
Zn3 0.00087 -0.00082 0.00024
Zn4 0.00301 0.00049 0.00092
Zn5 0.00128 0.00009 0.00116
Zn6 -0.00104 0.00004 0.00102
Zn7 0.00400 -0.00013 -0.00011
Zn8 -0.00450 -0.00048 -0.00073
Zn9 0.00458 0.00154 0.00126
Zn10 -0.00105 -0.00113 0.00001
Zn11 -0.00067 0.00085 -0.00113
Zn12 0.00037 0.00020 -0.00075
Rb1 -0.00696 -0.00567 0.02300
Rb2 -0.00020 -0.00032 -0.00101
Rb3 -0.00069 0.00038 0.00224
Rb4 0.00023 -0.00031 -0.00085
Cs1 0.00048 0.00003 -0.00033
Cs2 0.00088 0.00049 -0.00318
Cs3 -0.00033 -0.00010 -0.00077
Cs4 -0.00026 -0.00027 -0.00026
Au1 0.00125 0.00027 -0.00096
Au2 -0.00085 -0.00086 -0.00065
Au3 0.00187 0.00055 0.00061
Au4 -0.00147 -0.00047 -0.00097

Rb2 moved by 0.01500 0.00001 0.00002
H1 0.00137 -0.00138 -0.00067
H2 0.00123 -0.00101 0.00083
H3 0.00012 0.00035 0.00007
H4 0.00146 0.00051 0.00039
H5 -0.00021 0.00026 0.00079
H6 0.00162 0.00112 -0.00028
H7 0.00021 -0.00127 -0.00085
H8 -0.00073 -0.00037 -0.00117
H9 0.00127 -0.00053 0.00035
H10 0.00108 0.00140 0.00056
H11 0.00093 0.00021 -0.00022
H12 -0.00038 0.00045 0.00046
H13 -0.00003 0.00052 0.00034
H14 0.00469 0.00007 -0.00349
H15 0.00015 0.00039 -0.00017
H16 -0.00015 -0.00070 -0.00119
H17 -0.00030 0.00008 -0.00004
H18 0.00080 -0.00038 0.00067
H19 -0.00033 -0.00019 0.00022
H20 -0.00014 0.00012 0.00009
H21 0.00006 -0.00021 -0.00069
H22 -0.00015 -0.00005 -0.00022
H23 0.00003 0.00009 -0.00037
H24 -0.00086 0.00051 0.00046
H25 0.00018 -0.00046 -0.00072
H26 0.00005 -0.00041 -0.00043
H27 -0.00065 0.00006 0.00016
H28 0.00010 0.00075 0.00082
H29 0.00016 0.00018 0.00026
H30 0.00120 0.00011 0.00017
H31 -0.00038 0.00056 0.00056
H32 0.00039 -0.00010 -0.00024
H33 -0.00108 0.00005 -0.00073
H34 -0.00013 -0.00008 0.00003
H35 -0.00064 -0.00026 -0.00013
H36 0.00089 -0.00014 0.00074
Zn1 0.00120 -0.00264 0.00347
Zn2 0.00534 -0.00024 0.00139
Zn3 0.00042 0.00036 0.00325
Zn4 -0.00035 -0.00250 -0.00050
Zn5 -0.00064 0.00098 -0.00030
Zn6 -0.00058 -0.00012 0.00005
Zn7 0.00056 0.00105 -0.00027
Zn8 -0.00037 -0.00046 -0.00010
Zn9 0.00081 -0.00075 0.00114
Zn10 -0.00074 -0.00140 0.00043
Zn11 -0.00047 0.00106 -0.00061
Zn12 0.00013 0.00018 -0.00034
Rb1 0.00142 -0.00016 0.00039
Rb2 -0.02078 0.00321 0.00033
Rb3 -0.00062 0.00028 -0.00016
Rb4 0.00140 0.00121 -0.00061
Cs1 0.00034 0.00011 -0.00050
Cs2 0.00021 0.00016 0.00004
Cs3 -0.00034 -0.00018 -0.00122
Cs4 -0.00025 -0.00026 0.00061
Au1 0.00248 0.00083 -0.00050
Au2 -0.00108 -0.00052 -0.00154
Au3 0.00221 0.00032 0.00043
Au4 -0.00213 -0.00079 -0.00127

Rb2 moved by -0.01500 -0.00001 -0.00002
H1 -0.00161 0.00133 0.00074
H2 -0.00225 -0.00023 -0.00006
H3 0.00027 -0.00063 -0.00028
H4 -0.00035 0.00109 -0.00106
H5 0.00018 0.00005 0.00013
H6 -0.00142 -0.00101 0.00037
H7 -0.00054 0.00019 -0.00070
H8 0.00078 -0.00034 0.00087
H9 -0.00135 0.00058 -0.00010
H10 -0.00058 0.00030 0.00059
H11 -0.00028 0.00024 0.00070
H12 0.00032 -0.00015 -0.00040
H13 -0.00029 0.00026 0.00049
H14 -0.00397 0.00010 0.00319
H15 -0.00226 -0.00022 -0.00103
H16 -0.00038 0.00052 0.00136
H17 -0.00057 -0.00010 0.00058
H18 0.00095 -0.00010 0.00015
H19 -0.00033 -0.00019 0.00024
H20 -0.00015 0.00009 0.00008
H21 0.00010 -0.00021 -0.00069
H22 -0.00012 -0.00002 -0.00023
H23 0.00004 0.00010 -0.00039
H24 -0.00087 0.00051 0.00046
H25 0.00019 -0.00047 -0.00071
H26 0.00006 -0.00036 -0.00037
H27 -0.00061 -0.00001 0.00029
H28 0.00011 0.00071 0.00100
H29 0.00013 0.00015 0.00047
H30 0.00133 0.00012 0.00018
H31 -0.00013 0.00054 0.00077
H32 0.00041 -0.00010 -0.00014
H33 -0.00113 0.00004 -0.00063
H34 -0.00051 -0.00051 0.00082
H35 -0.00075 -0.00026 -0.00019
H36 0.00104 -0.00004 0.00065
Zn1 -0.00128 0.00464 -0.00446
Zn2 -0.00554 -0.00006 -0.00123
Zn3 0.00131 -0.00171 -0.00192
Zn4 0.00002 -0.00011 0.00198
Zn5 -0.00018 0.00024 -0.00024
Zn6 0.00091 0.00031 0.00025
Zn7 0.00067 0.00125 -0.00041
Zn8 -0.00046 -0.00053 -0.00015
Zn9 0.00073 -0.00088 0.00099
Zn10 -0.00113 -0.00121 0.00039
Zn11 -0.00083 0.00083 -0.00084
Zn12 0.00039 0.00018 -0.00041
Rb1 0.00062 -0.00024 -0.00073
Rb2 0.02108 -0.00397 0.00002
Rb3 -0.00078 0.00028 -0.00036
Rb4 -0.00213 -0.00097 0.00020
Cs1 0.00062 -0.00006 0.00069
Cs2 0.00020 0.00015 -0.00026
Cs3 -0.00030 0.00000 0.00041
Cs4 -0.00030 -0.00026 0.00040
Au1 0.00155 0.00050 -0.00057
Au2 -0.00161 -0.00055 -0.00069
Au3 0.00162 0.00053 0.00054
Au4 -0.00061 -0.00032 -0.00076

Rb2 moved by -0.00080 0.01498 -0.00002
H1 -0.00127 0.00053 0.00071
H2 -0.00032 -0.00073 0.00065
H3 0.00117 0.00147 0.00002
H4 -0.00040 0.00116 -0.00096
H5 -0.00036 0.00137 0.00010
H6 0.00067 0.00031 -0.00017
H7 0.00040 0.00110 -0.00030
H8 -0.00076 0.00076 -0.00072
H9 -0.00114 0.00461 -0.00319
H10 -0.00005 -0.00069 -0.00066
H11 0.00042 0.00175 -0.00071
H12 0.00025 -0.00010 -0.00053
H13 0.00000 0.00020 0.00051
H14 0.00032 0.00153 0.00006
H15 -0.00108 0.00181 0.00094
H16 -0.00082 0.00019 0.00137
H17 -0.00043 -0.00090 0.00033
H18 0.00079 -0.00028 0.00101
H19 -0.00034 -0.00019 0.00023
H20 -0.00015 0.00010 0.00010
H21 0.00008 -0.00021 -0.00069
H22 -0.00013 -0.00003 -0.00023
H23 0.00004 0.00010 -0.00038
H24 -0.00087 0.00051 0.00046
H25 0.00022 -0.00043 -0.00073
H26 0.00007 -0.00036 -0.00049
H27 -0.00064 -0.00001 0.00022
H28 0.00009 0.00073 0.00091
H29 0.00013 0.00020 0.00039
H30 0.00131 0.00012 0.00023
H31 -0.00015 0.00054 0.00069
H32 0.00041 -0.00008 -0.00019
H33 -0.00107 0.00011 -0.00062
H34 -0.00044 -0.00034 0.00065
H35 -0.00073 -0.00028 -0.00017
H36 0.00083 -0.00013 0.00057
Zn1 -0.00441 0.00460 -0.00562
Zn2 -0.00039 -0.00249 -0.00058
Zn3 0.00248 0.00016 0.00314
Zn4 -0.00101 -0.00046 0.00391
Zn5 -0.00019 0.00039 -0.00214
Zn6 0.00059 0.00307 0.00072
Zn7 0.00062 0.00121 -0.00022
Zn8 -0.00048 -0.00049 -0.00014
Zn9 0.00073 -0.00098 0.00097
Zn10 -0.00090 -0.00116 0.00027
Zn11 -0.00078 0.00104 -0.00065
Zn12 0.00029 0.00021 -0.00041
Rb1 0.00103 -0.00048 -0.00025
Rb2 0.00505 -0.02335 0.00406
Rb3 -0.00070 0.00042 -0.00026
Rb4 0.00062 0.00316 -0.00072
Cs1 0.00050 -0.00033 -0.00012
Cs2 0.00020 0.00016 -0.00012
Cs3 -0.00054 0.00093 -0.00001
Cs4 -0.00027 -0.00025 0.00052
Au1 0.00171 0.00016 -0.00058
Au2 -0.00122 -0.00024 -0.00046
Au3 0.00191 0.00040 0.00024
Au4 -0.00092 -0.00012 -0.00093

Rb2 moved by 0.00080 -0.01498 0.00002
H1 0.00104 -0.00058 -0.00063
H2 -0.00078 -0.00047 0.00005
H3 -0.00074 -0.00170 -0.00023
H4 0.00143 0.00045 0.00027
H5 0.00038 -0.00111 0.00080
H6 -0.00049 -0.00024 0.00027
H7 -0.00060 -0.00220 -0.00121
H8 0.00086 -0.00149 0.00043
H9 0.00097 -0.00433 0.00319
H10 0.00055 0.00244 0.00182
H11 0.00024 -0.00143 0.00131
H12 -0.00031 0.00041 0.00059
H13 -0.00031 0.00059 0.00033
H14 0.00012 -0.00136 -0.00011
H15 -0.00105 -0.00167 -0.00226
H16 0.00027 -0.00039 -0.00121
H17 -0.00045 0.00087 0.00021
H18 0.00097 -0.00020 -0.00018
H19 -0.00033 -0.00018 0.00023
H20 -0.00014 0.00010 0.00008
H21 0.00008 -0.00021 -0.00069
H22 -0.00015 -0.00004 -0.00022
H23 0.00003 0.00009 -0.00038
H24 -0.00086 0.00051 0.00046
H25 0.00014 -0.00050 -0.00070
H26 0.00004 -0.00041 -0.00032
H27 -0.00062 0.00006 0.00023
H28 0.00013 0.00072 0.00092
H29 0.00016 0.00013 0.00033
H30 0.00122 0.00011 0.00011
H31 -0.00037 0.00056 0.00063
H32 0.00039 -0.00012 -0.00019
H33 -0.00114 -0.00002 -0.00074
H34 -0.00021 -0.00024 0.00019
H35 -0.00067 -0.00024 -0.00015
H36 0.00109 -0.00005 0.00082
Zn1 0.00427 -0.00261 0.00459
Zn2 0.00026 0.00218 0.00084
Zn3 -0.00076 -0.00148 -0.00179
Zn4 0.00062 -0.00214 -0.00236
Zn5 -0.00064 0.00082 0.00161
Zn6 -0.00026 -0.00288 -0.00040
Zn7 0.00061 0.00109 -0.00045
Zn8 -0.00036 -0.00050 -0.00012
Zn9 0.00081 -0.00066 0.00117
Zn10 -0.00096 -0.00145 0.00056
Zn11 -0.00052 0.00085 -0.00080
Zn12 0.00023 0.00015 -0.00033
Rb1 0.00101 0.00008 -0.00011
Rb2 -0.00439 0.02251 -0.00380
Rb3 -0.00070 0.00013 -0.00025
Rb4 -0.00140 -0.00291 0.00032
Cs1 0.00045 0.00037 0.00032
Cs2 0.00021 0.00016 -0.00010
Cs3 -0.00009 -0.00111 -0.00081
Cs4 -0.00027 -0.00027 0.00050
Au1 0.00232 0.00118 -0.00049
Au2 -0.00146 -0.00083 -0.00178
Au3 0.00192 0.00045 0.00073
Au4 -0.00183 -0.00098 -0.00110

Rb2 moved by -0.00198 -0.00056 0.01486
H1 -0.00091 0.00122 0.00026
H2 -0.00062 -0.00049 0.00005
H3 0.00062 0.00034 -0.00018
H4 0.00168 0.00040 0.00055
H5 0.00027 -0.00041 0.00040
H6 -0.00042 -0.00074 0.00017
H7 -0.00040 -0.00039 0.00038
H8 -0.00041 -0.00061 0.00073
H9 0.00084 -0.00331 0.00429
H10 0.00000 0.00009 0.00115
H11 -0.00010 -0.00090 0.00215
H12 0.00050 -0.00054 0.00005
H13 -0.00064 0.00078 0.00027
H14 -0.00463 0.00004 0.00460
H15 -0.00093 0.00154 0.00312
H16 -0.00200 0.00234 0.00643
H17 -0.00088 0.00023 0.00068
H18 0.00113 0.00015 -0.00008
H19 -0.00039 -0.00027 0.00014
H20 -0.00018 0.00009 0.00020
H21 0.00005 -0.00016 -0.00077
H22 -0.00016 -0.00011 -0.00035
H23 0.00004 0.00013 -0.00031
H24 -0.00095 0.00052 0.00058
H25 0.00023 -0.00062 -0.00200
H26 0.00013 -0.00006 -0.00153
H27 -0.00085 0.00002 -0.00040
H28 0.00019 0.00070 -0.00003
H29 0.00028 0.00032 -0.00050
H30 0.00114 0.00028 -0.00052
H31 -0.00024 0.00066 0.00003
H32 0.00065 -0.00007 -0.00085
H33 -0.00132 -0.00004 -0.00126
H34 -0.00023 -0.00006 -0.00040
H35 -0.00052 -0.00028 -0.00075
H36 0.00082 -0.00032 -0.00008
Zn1 0.00428 -0.00274 0.00217
Zn2 -0.00155 -0.00069 0.00037
Zn3 0.00396 0.00110 0.00385
Zn4 -0.00133 0.00211 0.00312
Zn5 -0.00048 -0.00043 0.00163
Zn6 0.00125 -0.00092 0.00087
Zn7 0.00093 0.00129 0.00046
Zn8 -0.00094 -0.00047 0.00085
Zn9 0.00096 -0.00099 0.00179
Zn10 -0.00063 -0.00166 0.00125
Zn11 -0.00089 0.00129 0.00020
Zn12 0.00007 0.00021 0.00036
Rb1 0.00108 -0.00023 0.00076
Rb2 0.00314 0.00383 -0.03600
Rb3 -0.00073 0.00030 0.00034
Rb4 -0.00112 -0.00075 -0.00330
Cs1 0.00009 -0.00021 0.00292
Cs2 0.00044 0.00015 0.00198
Cs3 -0.00058 0.00014 0.00018
Cs4 -0.00013 -0.00026 0.00256
Au1 0.00157 0.00046 -0.00058
Au2 -0.00080 -0.00123 -0.00111
Au3 0.00177 0.00013 -0.00012
Au4 -0.00214 -0.00088 -0.00076

Rb2 moved by 0.00198 0.00056 -0.01486
H1 0.00064 -0.00120 -0.00017
H2 -0.00047 -0.00070 0.00065
H3 -0.00028 -0.00064 -0.00003
H4 -0.00065 0.00120 -0.00125
H5 -0.00032 0.00072 0.00053
H6 0.00058 0.00076 -0.00008
H7 0.00022 -0.00073 -0.00188
H8 0.00053 -0.00010 -0.00102
H9 -0.00100 0.00358 -0.00422
H10 0.00050 0.00160 0.00001
H11 0.00074 0.00126 -0.00157
H12 -0.00055 0.00083 0.00002
H13 0.00032 0.00001 0.00056
H14 0.00537 0.00013 -0.00484
H15 -0.00124 -0.00153 -0.00460
H16 0.00137 -0.00239 -0.00582
H17 0.00001 -0.00025 -0.00013
H18 0.00063 -0.00063 0.00091
H19 -0.00027 -0.00011 0.00032
H20 -0.00011 0.00011 -0.00002
H21 0.00011 -0.00025 -0.00061
H22 -0.00012 0.00004 -0.00009
H23 0.00003 0.00006 -0.00045
H24 -0.00078 0.00050 0.00034
H25 0.00014 -0.00032 0.00056
H26 -0.00002 -0.00071 0.00072
H27 -0.00041 0.00003 0.00085
H28 0.00003 0.00075 0.00186
H29 0.00002 0.00001 0.00122
H30 0.00139 -0.00005 0.00086
H31 -0.00027 0.00043 0.00130
H32 0.00015 -0.00013 0.00046
H33 -0.00089 0.00014 -0.00010
H34 -0.00042 -0.00053 0.00125
H35 -0.00087 -0.00024 0.00043
H36 0.00111 0.00014 0.00148
Zn1 -0.00440 0.00476 -0.00311
Zn2 0.00142 0.00038 -0.00011
Zn3 -0.00227 -0.00249 -0.00255
Zn4 0.00094 -0.00463 -0.00157
Zn5 -0.00035 0.00162 -0.00214
Zn6 -0.00090 0.00109 -0.00056
Zn7 0.00030 0.00101 -0.00113
Zn8 0.00011 -0.00052 -0.00110
Zn9 0.00059 -0.00065 0.00035
Zn10 -0.00123 -0.00095 -0.00043
Zn11 -0.00040 0.00060 -0.00165
Zn12 0.00044 0.00015 -0.00110
Rb1 0.00096 -0.00016 -0.00111
Rb2 -0.00253 -0.00462 0.03603
Rb3 -0.00067 0.00026 -0.00086
Rb4 0.00038 0.00100 0.00287
Cs1 0.00088 0.00026 -0.00276
Cs2 -0.00003 0.00017 -0.00219
Cs3 -0.00005 -0.00032 -0.00099
Cs4 -0.00041 -0.00026 -0.00154
Au1 0.00245 0.00088 -0.00049
Au2 -0.00189 0.00016 -0.00114
Au3 0.00204 0.00072 0.00110
Au4 -0.00057 -0.00022 -0.00128

Rb3 moved by 0.01500 0.00001 0.00002
H1 -0.00014 0.00001 0.00001
H2 -0.00055 -0.00060 0.00034
H3 0.00019 -0.00013 -0.00007
H4 0.00053 0.00076 -0.00032
H5 -0.00001 0.00015 0.00050
H6 0.00007 0.00001 0.00002
H7 -0.00009 -0.00055 -0.00073
H8 0.00006 -0.00037 -0.00013
H9 -0.00006 0.00005 0.00009
H10 0.00012 0.00058 0.00056
H11 0.00032 0.00049 0.00024
H12 -0.00002 0.00009 -0.00043
H13 -0.00016 0.00040 0.00043
H14 0.00025 0.00009 -0.00005
H15 -0.00106 0.00008 -0.00063
H16 -0.00031 -0.00009 -0.00013
H17 0.00034 -0.00018 0.00173
H18 0.00209 0.00161 -0.00152
H19 -0.00024 0.00002 0.00123
H20 -0.00013 0.00010 0.00008
H21 0.00005 -0.00019 -0.00069
H22 -0.00015 -0.00004 -0.00021
H23 0.00010 0.00012 -0.00057
H24 -0.00083 0.00050 0.00045
H25 0.00006 -0.00066 -0.00058
H26 -0.00025 -0.00045 -0.00020
H27 0.00028 0.00153 -0.00128
H28 0.00013 0.00075 0.00092
H29 0.00016 0.00015 0.00036
H30 0.00126 0.00012 0.00017
H31 -0.00135 0.00068 0.00046
H32 0.00026 -0.00020 -0.00029
H33 0.00078 -0.00308 -0.00234
H34 -0.00032 -0.00030 0.00044
H35 -0.00071 -0.00026 -0.00017
H36 0.00096 -0.00009 0.00070
Zn1 -0.00002 0.00096 -0.00046
Zn2 -0.00009 -0.00015 0.00012
Zn3 0.00087 -0.00066 0.00069
Zn4 0.00141 -0.00203 -0.00010
Zn5 0.00325 0.00313 -0.00242
Zn6 0.00213 -0.00010 0.00179
Zn7 0.00264 0.00328 -0.00167
Zn8 -0.00001 -0.00029 -0.00011
Zn9 0.00358 -0.00277 0.00032
Zn10 -0.00093 -0.00132 0.00042
Zn11 -0.00065 0.00095 -0.00072
Zn12 0.00023 0.00017 -0.00036
Rb1 -0.00037 -0.00062 -0.00038
Rb2 0.00038 -0.00034 -0.00003
Rb3 -0.02132 -0.00131 0.00699
Rb4 -0.00052 0.00019 -0.00080
Cs1 0.00048 0.00002 0.00011
Cs2 0.00007 0.00005 -0.00027
Cs3 -0.00032 -0.00009 -0.00038
Cs4 0.00011 -0.00025 0.00046
Au1 0.00934 0.00074 -0.00012
Au2 -0.00244 -0.00055 -0.00092
Au3 0.00192 0.00043 0.00048
Au4 -0.00137 -0.00055 -0.00102

Rb3 moved by -0.01500 -0.00001 -0.00002
H1 -0.00013 0.00001 0.00007
H2 -0.00054 -0.00060 0.00037
H3 0.00016 -0.00017 -0.00013
H4 0.00049 0.00084 -0.00038
H5 -0.00004 0.00016 0.00044
H6 0.00009 0.00002 0.00006
H7 -0.00010 -0.00057 -0.00076
H8 0.00005 -0.00034 -0.00015
H9 -0.00004 0.00004 0.00011
H10 0.00038 0.00111 0.00059
H11 0.00033 -0.00005 0.00024
H12 -0.00001 0.00022 0.00049
H13 -0.00015 0.00039 0.00040
H14 0.00023 0.00008 -0.00003
H15 -0.00105 0.00008 -0.00061
H16 -0.00023 -0.00008 0.00031
H17 -0.00125 0.00016 -0.00123
H18 -0.00030 -0.00207 0.00234
H19 -0.00044 -0.00039 -0.00076
H20 -0.00016 0.00010 0.00010
H21 0.00011 -0.00023 -0.00070
H22 -0.00013 -0.00003 -0.00023
H23 -0.00002 0.00008 -0.00020
H24 -0.00090 0.00052 0.00047
H25 0.00030 -0.00028 -0.00087
H26 0.00035 -0.00033 -0.00062
H27 -0.00156 -0.00150 0.00175
H28 0.00008 0.00071 0.00091
H29 0.00013 0.00018 0.00036
H30 0.00127 0.00011 0.00017
H31 0.00084 0.00044 0.00086
H32 0.00055 0.00000 -0.00009
H33 -0.00305 0.00327 0.00102
H34 -0.00032 -0.00029 0.00041
H35 -0.00069 -0.00026 -0.00015
H36 0.00096 -0.00009 0.00070
Zn1 -0.00006 0.00098 -0.00046
Zn2 -0.00004 -0.00015 0.00013
Zn3 0.00084 -0.00068 0.00068
Zn4 -0.00176 -0.00061 0.00152
Zn5 -0.00401 -0.00181 0.00179
Zn6 -0.00180 0.00030 -0.00157
Zn7 -0.00142 -0.00107 0.00106
Zn8 -0.00085 -0.00071 -0.00013
Zn9 -0.00206 0.00122 0.00187
Zn10 -0.00093 -0.00129 0.00041
Zn11 -0.00065 0.00094 -0.00073
Zn12 0.00028 0.00019 -0.00038
Rb1 0.00240 0.00024 0.00004
Rb2 0.00022 -0.00035 0.00001
Rb3 0.01994 0.00169 -0.00736
Rb4 -0.00023 0.00006 0.00039
Cs1 0.00048 0.00002 0.00008
Cs2 0.00035 0.00026 0.00004
Cs3 -0.00032 -0.00009 -0.00042
Cs4 -0.00065 -0.00027 0.00057
Au1 -0.00526 0.00055 -0.00098
Au2 -0.00025 -0.00051 -0.00131
Au3 0.00191 0.00042 0.00050
Au4 -0.00138 -0.00055 -0.00102

Rb3 moved by -0.00080 0.01498 -0.00002
H1 -0.00013 0.00002 0.00006
H2 -0.00049 -0.00059 0.00041
H3 0.00017 -0.00018 -0.00012
H4 0.00047 0.00081 -0.00047
H5 -0.00004 0.00014 0.00045
H6 0.00008 0.00006 0.00007
H7 -0.00010 -0.00058 -0.00082
H8 0.00005 -0.00037 -0.00012
H9 -0.00005 0.00004 0.00008
H10 0.00078 0.00133 0.00044
H11 0.00009 0.00054 0.00020
H12 0.00023 0.00101 0.00035
H13 -0.00017 0.00040 0.00043
H14 0.00024 0.00007 -0.00004
H15 -0.00106 0.00007 -0.00061
H16 -0.00012 -0.00005 0.00018
H17 -0.00047 0.00109 0.00003
H18 0.00350 0.00334 -0.00276
H19 -0.00010 0.00000 0.00143
H20 -0.00014 0.00013 0.00008
H21 0.00008 -0.00025 -0.00069
H22 -0.00015 -0.00006 -0.00022
H23 -0.00004 0.00017 -0.00079
H24 -0.00087 0.00054 0.00047
H25 -0.00032 -0.00098 -0.00057
H26 0.00038 -0.00064 -0.00057
H27 0.00080 0.00292 -0.00202
H28 0.00011 0.00076 0.00097
H29 0.00016 0.00017 0.00032
H30 0.00127 0.00012 0.00019
H31 -0.00046 0.00049 0.00042
H32 0.00016 -0.00164 -0.00035
H33 -0.00504 0.00529 0.00146
H34 -0.00032 -0.00030 0.00039
H35 -0.00070 -0.00024 -0.00016
H36 0.00097 -0.00009 0.00069
Zn1 -0.00004 0.00095 -0.00043
Zn2 -0.00005 -0.00011 0.00015
Zn3 0.00086 -0.00067 0.00067
Zn4 -0.00208 -0.00115 0.00175
Zn5 0.00346 0.00225 -0.00216
Zn6 -0.00055 -0.00093 -0.00010
Zn7 0.00313 0.00281 -0.00161
Zn8 -0.00004 0.00050 -0.00016
Zn9 -0.00222 0.00038 0.00186
Zn10 -0.00093 -0.00129 0.00039
Zn11 -0.00066 0.00095 -0.00069
Zn12 0.00024 0.00013 -0.00038
Rb1 0.00064 0.00959 0.00001
Rb2 0.00029 -0.00020 0.00002
Rb3 -0.00099 -0.02645 0.00417
Rb4 -0.00023 -0.00036 -0.00054
Cs1 0.00048 0.00003 0.00010
Cs2 0.00009 0.00085 0.00013
Cs3 -0.00032 -0.00010 -0.00040
Cs4 -0.00026 -0.00053 0.00044
Au1 0.00162 0.00033 -0.00031
Au2 -0.00178 -0.00039 -0.00117
Au3 0.00192 0.00043 0.00049
Au4 -0.00138 -0.00056 -0.00102

Rb3 moved by 0.00080 -0.01498 0.00002
H1 -0.00015 0.00000 0.00002
H2 -0.00060 -0.00060 0.00030
H3 0.00018 -0.00012 -0.00008
H4 0.00054 0.00078 -0.00023
H5 -0.00001 0.00016 0.00048
H6 0.00008 -0.00003 0.00001
H7 -0.00009 -0.00054 -0.00068
H8 0.00005 -0.00034 -0.00016
H9 -0.00005 0.00004 0.00012
H10 -0.00027 0.00036 0.00071
H11 0.00056 -0.00010 0.00028
H12 -0.00026 -0.00074 -0.00032
H13 -0.00015 0.00039 0.00041
H14 0.00024 0.00010 -0.00004
H15 -0.00105 0.00008 -0.00062
H16 -0.00042 -0.00012 0.00001
H17 -0.00040 -0.00112 0.00052
H18 -0.00161 -0.00370 0.00345
H19 -0.00056 -0.00039 -0.00097
H20 -0.00015 0.00008 0.00010
H21 0.00007 -0.00017 -0.00070
H22 -0.00013 -0.00001 -0.00023
H23 0.00011 0.00003 0.00002
H24 -0.00086 0.00048 0.00046
H25 0.00068 0.00004 -0.00087
H26 -0.00028 -0.00013 -0.00024
H27 -0.00216 -0.00298 0.00258
H28 0.00010 0.00070 0.00086
H29 0.00014 0.00016 0.00040
H30 0.00126 0.00011 0.00016
H31 -0.00005 0.00061 0.00091
H32 0.00061 0.00144 -0.00005
H33 0.00260 -0.00498 -0.00270
H34 -0.00032 -0.00029 0.00045
H35 -0.00069 -0.00028 -0.00016
H36 0.00096 -0.00010 0.00070
Zn1 -0.00004 0.00099 -0.00049
Zn2 -0.00007 -0.00020 0.00011
Zn3 0.00085 -0.00067 0.00070
Zn4 0.00172 -0.00145 -0.00028
Zn5 -0.00427 -0.00103 0.00158
Zn6 0.00091 0.00111 0.00041
Zn7 -0.00192 -0.00051 0.00097
Zn8 -0.00077 -0.00149 -0.00009
Zn9 0.00375 -0.00200 0.00029
Zn10 -0.00093 -0.00132 0.00043
Zn11 -0.00064 0.00094 -0.00075
Zn12 0.00027 0.00023 -0.00037
Rb1 0.00140 -0.01008 -0.00041
Rb2 0.00031 -0.00049 -0.00004
Rb3 -0.00022 0.02688 -0.00470
Rb4 -0.00051 0.00061 0.00014
Cs1 0.00048 0.00001 0.00009
Cs2 0.00032 -0.00054 -0.00034
Cs3 -0.00031 -0.00008 -0.00040
Cs4 -0.00028 0.00001 0.00058
Au1 0.00242 0.00102 -0.00075
Au2 -0.00092 -0.00068 -0.00106
Au3 0.00190 0.00042 0.00049
Au4 -0.00137 -0.00054 -0.00102

Rb3 moved by -0.00198 -0.00056 0.01486
H1 -0.00024 -0.00003 -0.00003
H2 -0.00063 -0.00052 0.00044
H3 0.00026 -0.00011 -0.00001
H4 0.00060 0.00063 -0.00037
H5 0.00004 0.00015 0.00056
H6 -0.00004 0.00003 0.00000
H7 -0.00003 -0.00057 -0.00128
H8 0.00012 -0.00024 -0.00065
H9 -0.00014 0.00008 -0.00016
H10 0.00000 0.00059 0.00128
H11 -0.00017 0.00021 0.00110
H12 0.00033 0.00005 0.00160
H13 -0.00018 0.00051 -0.00026
H14 0.00030 0.00010 -0.00032
H15 -0.00111 0.00006 -0.00087
H16 0.00036 -0.00038 0.00135
H17 0.00012 -0.00038 0.00279
H18 -0.00094 -0.00322 0.00455
H19 0.00018 0.00041 0.00172
H20 -0.00008 0.00013 -0.00007
H21 -0.00006 -0.00013 -0.00060
H22 -0.00024 -0.00012 -0.00009
H23 0.00011 0.00027 0.00088
H24 -0.00073 0.00045 0.00035
H25 0.00019 -0.00048 -0.00001
H26 -0.00026 -0.00060 0.00052
H27 -0.00169 -0.00236 0.00347
H28 0.00022 0.00086 0.00019
H29 0.00024 0.00017 -0.00021
H30 0.00120 0.00020 -0.00008
H31 0.00059 0.00030 0.00236
H32 0.00000 -0.00030 0.00012
H33 -0.00209 0.00225 0.00189
H34 -0.00033 -0.00018 -0.00011
H35 -0.00065 -0.00025 -0.00051
H36 0.00092 -0.00014 0.00044
Zn1 0.00006 0.00079 -0.00007
Zn2 -0.00021 -0.00018 0.00052
Zn3 0.00088 -0.00058 0.00109
Zn4 -0.00343 -0.00001 0.00069
Zn5 -0.00430 -0.00180 -0.00030
Zn6 0.00419 0.00015 0.00063
Zn7 -0.00256 -0.00059 -0.00068
Zn8 0.00077 -0.00045 -0.00101
Zn9 -0.00084 -0.00035 -0.00046
Zn10 -0.00091 -0.00156 0.00091
Zn11 -0.00067 0.00109 -0.00030
Zn12 0.00006 0.00016 0.00011
Rb1 0.00101 -0.00034 -0.00268
Rb2 0.00039 -0.00035 0.00060
Rb3 0.00921 0.00616 -0.02248
Rb4 -0.00125 -0.00026 0.00301
Cs1 0.00049 0.00003 0.00045
Cs2 -0.00035 0.00057 0.00070
Cs3 -0.00030 -0.00010 0.00004
Cs4 -0.00013 -0.00031 0.00165
Au1 0.00162 0.00099 -0.00099
Au2 -0.00057 -0.00016 -0.00070
Au3 0.00203 0.00035 0.00042
Au4 -0.00135 -0.00067 -0.00113

Rb3 moved by 0.00198 0.00056 -0.01486
H1 -0.00003 0.00005 0.00011
H2 -0.00046 -0.00068 0.00027
H3 0.00009 -0.00018 -0.00019
H4 0.00041 0.00097 -0.00033
H5 -0.00010 0.00015 0.00038
H6 0.00020 0.00000 0.00008
H7 -0.00016 -0.00055 -0.00022
H8 -0.00001 -0.00047 0.00037
H9 0.00004 0.00000 0.00036
H10 0.00051 0.00111 -0.00014
H11 0.00082 0.00024 -0.00062
H12 -0.00033 0.00020 -0.00162
H13 -0.00013 0.00028 0.00110
H14 0.00018 0.00007 0.00024
H15 -0.00100 0.00010 -0.00037
H16 -0.00090 0.00021 -0.00117
H17 -0.00111 0.00038 -0.00243
H18 0.00283 0.00291 -0.00383
H19 -0.00084 -0.00079 -0.00116
H20 -0.00020 0.00007 0.00024
H21 0.00021 -0.00029 -0.00079
H22 -0.00004 0.00005 -0.00035
H23 0.00000 -0.00002 -0.00157
H24 -0.00100 0.00057 0.00057
H25 0.00017 -0.00045 -0.00142
H26 0.00037 -0.00017 -0.00132
H27 0.00034 0.00229 -0.00293
H28 -0.00001 0.00060 0.00163
H29 0.00005 0.00015 0.00093
H30 0.00133 0.00003 0.00043
H31 -0.00109 0.00080 -0.00103
H32 0.00080 0.00009 -0.00049
H33 -0.00016 -0.00211 -0.00325
H34 -0.00032 -0.00041 0.00095
H35 -0.00074 -0.00027 0.00019
H36 0.00101 -0.00005 0.00096
Zn1 -0.00014 0.00115 -0.00085
Zn2 0.00008 -0.00012 -0.00026
Zn3 0.00084 -0.00076 0.00028
Zn4 0.00310 -0.00263 0.00077
Zn5 0.00350 0.00306 -0.00024
Zn6 -0.00387 0.00004 -0.00035
Zn7 0.00378 0.00286 0.00001
Zn8 -0.00161 -0.00054 0.00075
Zn9 0.00240 -0.00129 0.00258
Zn10 -0.00095 -0.00105 -0.00008
Zn11 -0.00063 0.00081 -0.00115
Zn12 0.00045 0.00020 -0.00085
Rb1 0.00103 -0.00005 0.00235
Rb2 0.00021 -0.00034 -0.00062
Rb3 -0.01062 -0.00572 0.02218
Rb4 0.00051 0.00051 -0.00346
Cs1 0.00047 0.00001 -0.00026
Cs2 0.00076 -0.00025 -0.00092
Cs3 -0.00033 -0.00008 -0.00084
Cs4 -0.00042 -0.00021 -0.00063
Au1 0.00241 0.00035 -0.00009
Au2 -0.00212 -0.00091 -0.00152
Au3 0.00180 0.00051 0.00055
Au4 -0.00140 -0.00043 -0.00091

Rb4 moved by 0.01500 0.00001 0.00002
H1 0.00033 -0.00047 0.00061
H2 -0.00103 -0.00027 0.00073
H3 0.00244 0.00124 0.00017
H4 0.00124 0.00045 -0.00079
H5 0.00227 -0.00025 0.00076
H6 0.00041 0.00070 0.00039
H7 0.00071 -0.00013 -0.00084
H8 0.00063 -0.00048 -0.00050
H9 -0.00035 0.00048 0.00061
H10 0.00184 -0.00018 0.00089
H11 0.00074 0.00054 -0.00014
H12 0.00131 0.00012 -0.00028
H13 -0.00005 -0.00007 -0.00038
H14 0.00038 0.00014 -0.00033
H15 -0.00111 -0.00014 -0.00022
H16 -0.00011 0.00005 -0.00005
H17 0.00450 0.00032 -0.00291
H18 0.00219 -0.00009 0.00041
H19 -0.00035 -0.00020 0.00023
H20 -0.00015 0.00010 0.00010
H21 0.00008 -0.00020 -0.00070
H22 -0.00014 -0.00004 -0.00023
H23 0.00005 0.00011 -0.00037
H24 -0.00088 0.00051 0.00047
H25 0.00016 -0.00045 -0.00084
H26 0.00006 -0.00037 -0.00053
H27 -0.00072 0.00001 0.00023
H28 0.00010 0.00073 0.00086
H29 0.00014 0.00016 0.00030
H30 0.00124 0.00014 0.00010
H31 -0.00020 0.00080 0.00014
H32 0.00044 -0.00010 -0.00020
H33 -0.00119 0.00002 -0.00062
H34 -0.00042 -0.00026 0.00025
H35 -0.00073 -0.00026 -0.00024
H36 0.00100 -0.00007 0.00063
Zn1 -0.00047 -0.00015 -0.00149
Zn2 -0.00058 -0.00031 0.00015
Zn3 0.00042 -0.00027 0.00068
Zn4 0.00058 -0.00466 0.00448
Zn5 -0.00074 0.00169 0.00265
Zn6 0.00683 -0.00016 0.00219
Zn7 0.00083 0.00103 -0.00034
Zn8 -0.00055 -0.00049 -0.00008
Zn9 0.00099 -0.00070 0.00118
Zn10 -0.00095 -0.00138 0.00046
Zn11 -0.00061 0.00099 -0.00065
Zn12 0.00028 0.00021 -0.00037
Rb1 0.00088 -0.00032 -0.00081
Rb2 0.00206 0.00076 -0.00050
Rb3 -0.00084 0.00041 -0.00116
Rb4 -0.02542 0.00106 -0.00278
Cs1 0.00056 0.00003 0.00018
Cs2 0.00024 0.00016 0.00005
Cs3 0.00034 -0.00010 0.00038
Cs4 -0.00027 -0.00026 0.00072
Au1 0.00135 0.00047 -0.00074
Au2 -0.00106 -0.00063 -0.00121
Au3 0.00221 0.00041 0.00025
Au4 -0.00091 -0.00041 -0.00097

Rb4 moved by -0.01500 -0.00001 -0.00002
H1 -0.00068 0.00050 -0.00054
H2 -0.00007 -0.00093 -0.00003
H3 -0.00215 -0.00164 -0.00041
H4 -0.00023 0.00116 0.00010
H5 -0.00242 0.00062 0.00011
H6 -0.00030 -0.00070 -0.00029
H7 -0.00090 -0.00100 -0.00066
H8 -0.00052 -0.00024 0.00023
H9 0.00025 -0.00039 -0.00040
H10 -0.00117 0.00181 0.00033
H11 0.00002 -0.00008 0.00069
H12 -0.00137 0.00021 0.00031
H13 -0.00028 0.00086 0.00123
H14 0.00009 0.00002 0.00025
H15 -0.00099 0.00030 -0.00100
H16 -0.00043 -0.00022 0.00024
H17 -0.00566 -0.00037 0.00368
H18 -0.00042 -0.00040 0.00040
H19 -0.00032 -0.00017 0.00023
H20 -0.00014 0.00010 0.00008
H21 0.00008 -0.00021 -0.00069
H22 -0.00014 -0.00003 -0.00021
H23 0.00003 0.00008 -0.00039
H24 -0.00085 0.00051 0.00045
H25 0.00021 -0.00049 -0.00060
H26 0.00005 -0.00041 -0.00028
H27 -0.00054 0.00003 0.00023
H28 0.00012 0.00072 0.00096
H29 0.00015 0.00017 0.00042
H30 0.00129 0.00009 0.00025
H31 -0.00032 0.00030 0.00118
H32 0.00036 -0.00011 -0.00019
H33 -0.00102 0.00007 -0.00074
H34 -0.00022 -0.00033 0.00059
H35 -0.00067 -0.00026 -0.00008
H36 0.00093 -0.00012 0.00076
Zn1 0.00036 0.00210 0.00056
Zn2 0.00047 -0.00001 0.00011
Zn3 0.00128 -0.00107 0.00069
Zn4 -0.00094 0.00201 -0.00294
Zn5 -0.00010 -0.00046 -0.00315
Zn6 -0.00637 0.00033 -0.00178
Zn7 0.00040 0.00128 -0.00033
Zn8 -0.00029 -0.00050 -0.00018
Zn9 0.00055 -0.00094 0.00095
Zn10 -0.00090 -0.00122 0.00036
Zn11 -0.00068 0.00090 -0.00079
Zn12 0.00023 0.00014 -0.00037
Rb1 0.00116 -0.00008 0.00045
Rb2 -0.00147 -0.00145 0.00047
Rb3 -0.00055 0.00015 0.00064
Rb4 0.02493 -0.00065 0.00194
Cs1 0.00040 0.00001 0.00001
Cs2 0.00018 0.00016 -0.00026
Cs3 -0.00096 -0.00008 -0.00120
Cs4 -0.00028 -0.00026 0.00030
Au1 0.00268 0.00087 -0.00033
Au2 -0.00162 -0.00044 -0.00101
Au3 0.00162 0.00043 0.00073
Au4 -0.00184 -0.00069 -0.00108

Rb4 moved by -0.00080 0.01498 -0.00002
H1 -0.00113 0.00066 -0.00060
H2 -0.00012 -0.00008 -0.00008
H3 0.00107 0.00043 0.00014
H4 -0.00002 0.00048 0.00009
H5 -0.00015 -0.00004 0.00065
H6 0.00145 0.00145 0.00051
H7 -0.00037 -0.00257 -0.00200
H8 -0.00003 0.00166 -0.00189
H9 0.00023 -0.00037 -0.00054
H10 -0.00004 0.00275 0.00063
H11 0.00008 0.00167 0.00013
H12 -0.00042 0.00266 -0.00136
H13 -0.00051 0.00088 0.00156
H14 0.00027 -0.00072 0.00006
H15 -0.00119 0.00002 0.00013
H16 -0.00010 -0.00030 0.00008
H17 -0.00019 0.00128 0.00021
H18 0.00063 0.00098 0.00110
H19 -0.00033 -0.00019 0.00023
H20 -0.00014 0.00011 0.00009
H21 0.00008 -0.00021 -0.00069
H22 -0.00015 -0.00004 -0.00022
H23 0.00003 0.00010 -0.00038
H24 -0.00086 0.00051 0.00046
H25 0.00015 -0.00049 -0.00074
H26 0.00005 -0.00035 -0.00038
H27 -0.00061 0.00000 0.00027
H28 0.00014 0.00074 0.00089
H29 0.00017 0.00020 0.00027
H30 0.00125 0.00008 0.00016
H31 -0.00031 0.00046 0.00097
H32 0.00038 -0.00014 -0.00020
H33 -0.00122 0.00003 -0.00081
H34 -0.00022 -0.00029 0.00046
H35 -0.00069 -0.00025 -0.00017
H36 0.00101 -0.00002 0.00077
Zn1 -0.00057 0.00196 0.00240
Zn2 0.00035 0.00264 0.00059
Zn3 0.00109 -0.00086 -0.00122
Zn4 -0.00450 0.00230 -0.00405
Zn5 0.00143 0.00124 0.00210
Zn6 -0.00023 -0.00229 -0.00059
Zn7 0.00063 0.00135 -0.00046
Zn8 -0.00040 -0.00047 -0.00015
Zn9 0.00063 -0.00076 0.00116
Zn10 -0.00093 -0.00123 0.00053
Zn11 -0.00065 0.00079 -0.00084
Zn12 0.00020 0.00019 -0.00037
Rb1 0.00091 0.00054 0.00031
Rb2 0.00131 0.00269 -0.00061
Rb3 -0.00062 -0.00021 -0.00062
Rb4 0.00178 -0.01865 0.00359
Cs1 0.00048 0.00013 0.00008
Cs2 0.00021 0.00017 -0.00009
Cs3 -0.00031 -0.00052 -0.00040
Cs4 -0.00027 -0.00026 0.00050
Au1 0.00241 0.00110 -0.00051
Au2 -0.00132 -0.00055 -0.00130
Au3 0.00192 0.00069 0.00121
Au4 -0.00172 -0.00108 -0.00108

Rb4 moved by 0.00080 -0.01498 0.00002
H1 0.00083 -0.00065 0.00067
H2 -0.00098 -0.00110 0.00079
H3 -0.00074 -0.00076 -0.00037
H4 0.00102 0.00113 -0.00079
H5 0.00011 0.00035 0.00028
H6 -0.00137 -0.00146 -0.00044
H7 0.00018 0.00141 0.00052
H8 0.00013 -0.00225 0.00148
H9 -0.00033 0.00045 0.00075
H10 0.00059 -0.00108 0.00054
H11 0.00059 -0.00121 0.00038
H12 0.00040 -0.00249 0.00157
H13 0.00020 -0.00008 -0.00072
H14 0.00021 0.00089 -0.00014
H15 -0.00092 0.00014 -0.00137
H16 -0.00044 0.00013 0.00009
H17 -0.00064 -0.00130 0.00030
H18 0.00115 -0.00144 -0.00020
H19 -0.00033 -0.00019 0.00023
H20 -0.00015 0.00009 0.00009
H21 0.00008 -0.00021 -0.00069
H22 -0.00013 -0.00003 -0.00023
H23 0.00004 0.00009 -0.00038
H24 -0.00087 0.00051 0.00046
H25 0.00022 -0.00045 -0.00070
H26 0.00006 -0.00042 -0.00042
H27 -0.00065 0.00004 0.00018
H28 0.00007 0.00071 0.00093
H29 0.00012 0.00013 0.00045
H30 0.00128 0.00015 0.00018
H31 -0.00020 0.00064 0.00036
H32 0.00042 -0.00007 -0.00018
H33 -0.00099 0.00007 -0.00054
H34 -0.00042 -0.00030 0.00038
H35 -0.00071 -0.00027 -0.00015
H36 0.00091 -0.00016 0.00063
Zn1 0.00051 -0.00002 -0.00339
Zn2 -0.00047 -0.00296 -0.00036
Zn3 0.00062 -0.00047 0.00259
Zn4 0.00421 -0.00495 0.00564
Zn5 -0.00226 -0.00004 -0.00262
Zn6 0.00057 0.00248 0.00088
Zn7 0.00060 0.00096 -0.00021
Zn8 -0.00044 -0.00053 -0.00010
Zn9 0.00091 -0.00089 0.00097
Zn10 -0.00093 -0.00137 0.00029
Zn11 -0.00065 0.00110 -0.00061
Zn12 0.00032 0.00017 -0.00038
Rb1 0.00112 -0.00094 -0.00065
Rb2 -0.00068 -0.00338 0.00058
Rb3 -0.00077 0.00077 0.00009
Rb4 -0.00264 0.01905 -0.00411
Cs1 0.00048 -0.00009 0.00011
Cs2 0.00021 0.00015 -0.00013
Cs3 -0.00032 0.00034 -0.00040
Cs4 -0.00027 -0.00026 0.00051
Au1 0.00162 0.00024 -0.00057
Au2 -0.00136 -0.00052 -0.00092
Au3 0.00191 0.00017 -0.00023
Au4 -0.00103 -0.00002 -0.00096

Rb4 moved by -0.00198 -0.00056 0.01486
H1 0.00085 -0.00043 0.00094
H2 -0.00021 -0.00096 0.00017
H3 -0.00008 -0.00056 -0.00048
H4 0.00012 0.00131 -0.00002
H5 -0.00017 0.00028 -0.00008
H6 0.00073 0.00066 0.00056
H7 -0.00029 -0.00127 -0.00032
H8 -0.00024 -0.00184 0.00223
H9 0.00057 -0.00070 0.00014
H10 0.00006 0.00100 0.00178
H11 0.00018 0.00017 0.00148
H12 0.00010 -0.00160 0.00278
H13 -0.00094 0.00257 0.00489
H14 -0.00020 0.00034 0.00018
H15 -0.00072 0.00053 -0.00125
H16 -0.00087 0.00027 -0.00001
H17 -0.00576 -0.00032 0.00507
H18 0.00059 0.00043 0.00285
H19 -0.00035 -0.00022 0.00010
H20 -0.00014 0.00014 0.00018
H21 0.00001 -0.00014 -0.00075
H22 -0.00020 -0.00015 -0.00030
H23 0.00000 0.00009 -0.00030
H24 -0.00091 0.00049 0.00057
H25 0.00026 -0.00046 -0.00172
H26 0.00017 -0.00027 -0.00131
H27 -0.00068 0.00020 -0.00042
H28 0.00018 0.00056 -0.00032
H29 0.00025 0.00051 -0.00069
H30 0.00103 0.00013 -0.00049
H31 -0.00018 0.00079 -0.00019
H32 0.00058 -0.00010 -0.00084
H33 -0.00120 -0.00018 -0.00143
H34 -0.00027 -0.00015 -0.00024
H35 -0.00048 -0.00025 -0.00079
H36 0.00076 -0.00020 0.00006
Zn1 -0.00091 0.00417 0.00162
Zn2 0.00090 -0.00130 0.00092
Zn3 0.00078 -0.00171 0.00283
Zn4 0.00414 -0.00482 0.00297
Zn5 0.00319 0.00236 0.00286
Zn6 -0.00068 -0.00046 0.00035
Zn7 0.00087 0.00078 0.00047
Zn8 -0.00060 -0.00047 0.00065
Zn9 0.00051 -0.00043 0.00203
Zn10 -0.00058 -0.00116 0.00118
Zn11 -0.00050 0.00078 -0.00002
Zn12 -0.00024 0.00020 0.00047
Rb1 0.00089 0.00001 0.00053
Rb2 -0.00037 -0.00115 -0.00307
Rb3 -0.00128 -0.00009 0.00304
Rb4 0.00065 0.00439 -0.03242
Cs1 0.00041 0.00000 0.00082
Cs2 0.00040 0.00017 0.00194
Cs3 -0.00006 -0.00008 0.00054
Cs4 -0.00009 -0.00028 0.00258
Au1 0.00112 0.00031 -0.00014
Au2 -0.00157 -0.00080 -0.00167
Au3 0.00223 -0.00035 0.00064
Au4 -0.00179 -0.00073 -0.00113

Rb4 moved by 0.00198 0.00056 -0.01486
H1 -0.00113 0.00046 -0.00086
H2 -0.00088 -0.00024 0.00054
H3 0.00044 0.00028 0.00029
H4 0.00090 0.00029 -0.00069
H5 0.00013 0.00002 0.00102
H6 -0.00057 -0.00063 -0.00047
H7 0.00010 0.00015 -0.00119
H8 0.00035 0.00124 -0.00262
H9 -0.00068 0.00079 0.00006
H10 0.00043 0.00070 -0.00063
H11 0.00046 0.00028 -0.00098
H12 -0.00013 0.00177 -0.00260
H13 0.00068 -0.00188 -0.00441
H14 0.00068 -0.00017 -0.00027
H15 -0.00140 -0.00038 0.00002
H16 0.00033 -0.00044 0.00020
H17 0.00464 0.00028 -0.00440
H18 0.00121 -0.00081 -0.00182
H19 -0.00031 -0.00015 0.00036
H20 -0.00015 0.00006 0.00000
H21 0.00014 -0.00028 -0.00063
H22 -0.00007 0.00008 -0.00014
H23 0.00007 0.00011 -0.00046
H24 -0.00082 0.00053 0.00036
H25 0.00011 -0.00047 0.00028
H26 -0.00006 -0.00051 0.00051
H27 -0.00058 -0.00015 0.00088
H28 0.00003 0.00090 0.00214
H29 0.00004 -0.00018 0.00141
H30 0.00150 0.00010 0.00084
H31 -0.00033 0.00032 0.00151
H32 0.00022 -0.00010 0.00045
H33 -0.00101 0.00027 0.00008
H34 -0.00037 -0.00043 0.00107
H35 -0.00091 -0.00027 0.00047
H36 0.00117 0.00002 0.00134
Zn1 0.00086 -0.00230 -0.00260
Zn2 -0.00102 0.00100 -0.00066
Zn3 0.00093 0.00040 -0.00150
Zn4 -0.00446 0.00215 -0.00146
Zn5 -0.00399 -0.00110 -0.00333
Zn6 0.00103 0.00065 -0.00005
Zn7 0.00036 0.00153 -0.00115
Zn8 -0.00023 -0.00053 -0.00091
Zn9 0.00103 -0.00121 0.00010
Zn10 -0.00128 -0.00144 -0.00036
Zn11 -0.00080 0.00112 -0.00144
Zn12 0.00075 0.00015 -0.00122
Rb1 0.00115 -0.00040 -0.00088
Rb2 0.00097 0.00046 0.00307
Rb3 -0.00013 0.00064 -0.00352
Rb4 -0.00135 -0.00409 0.03197
Cs1 0.00055 0.00005 -0.00064
Cs2 0.00001 0.00014 -0.00217
Cs3 -0.00058 -0.00010 -0.00135
Cs4 -0.00045 -0.00024 -0.00157
Au1 0.00288 0.00103 -0.00093
Au2 -0.00111 -0.00026 -0.00055
Au3 0.00160 0.00122 0.00037
Au4 -0.00095 -0.00037 -0.00091

Cs1 moved by 0.01500 0.00001 0.00002
H1 -0.00013 -0.00004 0.00008
H2 -0.00053 -0.00059 0.00036
H3 0.00015 -0.00015 -0.00011
H4 0.00050 0.00079 -0.00036
H5 -0.00002 0.00017 0.00044
H6 0.00012 0.00003 0.00007
H7 -0.00015 -0.00075 -0.00054
H8 0.00020 -0.00024 -0.00013
H9 -0.00038 0.00028 -0.00004
H10 0.00026 0.00085 0.00060
H11 0.00033 0.00021 0.00027
H12 -0.00003 0.00016 0.00004
H13 -0.00008 0.00034 0.00027
H14 0.00087 0.00000 0.00131
H15 -0.00051 0.00063 -0.00169
H16 -0.00027 -0.00009 0.00013
H17 -0.00044 -0.00001 0.00027
H18 0.00088 -0.00024 0.00042
H19 -0.00034 -0.00019 0.00023
H20 -0.00003 0.00009 -0.00009
H21 0.00022 -0.00034 -0.00059
H22 -0.00030 0.00023 0.00068
H23 0.00005 0.00009 -0.00038
H24 -0.00095 0.00068 0.00039
H25 0.00021 -0.00047 -0.00065
H26 0.00007 -0.00040 -0.00037
H27 -0.00065 0.00002 0.00023
H28 -0.00004 0.00042 0.00098
H29 -0.00044 -0.00031 0.00045
H30 0.00285 0.00239 -0.00205
H31 -0.00026 0.00055 0.00070
H32 0.00039 -0.00011 -0.00020
H33 -0.00111 0.00004 -0.00068
H34 -0.00049 -0.00011 0.00130
H35 -0.00055 -0.00030 -0.00022
H36 0.00334 -0.00328 -0.00094
Zn1 0.00069 0.00048 -0.00104
Zn2 0.00193 -0.00026 0.00208
Zn3 0.00435 0.00172 -0.00178
Zn4 -0.00018 -0.00130 0.00073
Zn5 -0.00042 0.00061 -0.00028
Zn6 0.00016 0.00009 0.00014
Zn7 0.00064 0.00116 -0.00036
Zn8 -0.00046 -0.00051 -0.00015
Zn9 0.00079 -0.00082 0.00105
Zn10 0.00175 0.00053 -0.00050
Zn11 0.00370 -0.00080 -0.00136
Zn12 0.00044 0.00073 -0.00031
Rb1 0.00102 -0.00020 -0.00017
Rb2 0.00017 -0.00033 -0.00042
Rb3 -0.00070 0.00028 -0.00025
Rb4 -0.00029 0.00013 -0.00026
Cs1 -0.02782 -0.00074 0.00620
Cs2 0.00086 0.00017 -0.00008
Cs3 -0.00162 -0.00012 -0.00012
Cs4 -0.00030 -0.00047 0.00021
Au1 0.00201 0.00067 -0.00054
Au2 -0.00135 -0.00053 -0.00111
Au3 0.00054 0.00032 0.00057
Au4 0.01134 -0.00119 -0.00238

Cs1 moved by -0.01500 -0.00001 -0.00002
H1 -0.00014 0.00006 0.00000
H2 -0.00056 -0.00060 0.00035
H3 0.00020 -0.00015 -0.00009
H4 0.00052 0.00080 -0.00034
H5 -0.00004 0.00013 0.00049
H6 0.00004 0.00000 0.00001
H7 -0.00004 -0.00037 -0.00097
H8 -0.00009 -0.00047 -0.00014
H9 0.00026 -0.00019 0.00025
H10 0.00024 0.00084 0.00055
H11 0.00032 0.00023 0.00022
H12 -0.00003 0.00015 0.00003
H13 -0.00024 0.00045 0.00056
H14 -0.00036 0.00017 -0.00136
H15 -0.00164 -0.00047 0.00045
H16 -0.00027 -0.00008 0.00005
H17 -0.00044 -0.00001 0.00028
H18 0.00088 -0.00024 0.00041
H19 -0.00033 -0.00018 0.00023
H20 -0.00027 0.00011 0.00028
H21 -0.00005 -0.00008 -0.00080
H22 0.00004 -0.00030 -0.00112
H23 0.00003 0.00010 -0.00038
H24 -0.00079 0.00034 0.00054
H25 0.00016 -0.00047 -0.00079
H26 0.00004 -0.00037 -0.00044
H27 -0.00061 0.00002 0.00023
H28 0.00026 0.00104 0.00085
H29 0.00074 0.00065 0.00029
H30 -0.00028 -0.00209 0.00234
H31 -0.00025 0.00055 0.00062
H32 0.00041 -0.00010 -0.00019
H33 -0.00109 0.00005 -0.00068
H34 -0.00024 -0.00048 -0.00049
H35 -0.00086 -0.00023 -0.00011
H36 -0.00133 0.00297 0.00229
Zn1 -0.00076 0.00150 0.00017
Zn2 -0.00206 -0.00007 -0.00174
Zn3 -0.00271 -0.00315 0.00324
Zn4 -0.00018 -0.00130 0.00076
Zn5 -0.00042 0.00061 -0.00026
Zn6 0.00019 0.00009 0.00017
Zn7 0.00059 0.00114 -0.00031
Zn8 -0.00038 -0.00048 -0.00010
Zn9 0.00075 -0.00082 0.00108
Zn10 -0.00362 -0.00305 0.00125
Zn11 -0.00501 0.00257 -0.00013
Zn12 0.00011 -0.00037 -0.00044
Rb1 0.00102 -0.00020 -0.00018
Rb2 0.00044 -0.00036 0.00040
Rb3 -0.00070 0.00028 -0.00027
Rb4 -0.00045 0.00012 -0.00014
Cs1 0.02915 0.00090 -0.00614
Cs2 -0.00044 0.00015 -0.00015
Cs3 0.00098 -0.00008 -0.00071
Cs4 -0.00025 -0.00005 0.00082
Au1 0.00202 0.00066 -0.00053
Au2 -0.00134 -0.00054 -0.00111
Au3 0.00330 0.00053 0.00041
Au4 -0.01442 0.00016 0.00047

Cs1 moved by -0.00080 0.01498 -0.00002
H1 -0.00014 0.00004 -0.00003
H2 -0.00055 -0.00061 0.00036
H3 0.00016 -0.00009 -0.00007
H4 0.00052 0.00081 -0.00035
H5 -0.00002 0.00016 0.00046
H6 0.00009 -0.00003 0.00003
H7 0.00028 -0.00022 -0.00084
H8 0.00001 -0.00011 -0.00029
H9 0.00042 0.00020 -0.00025
H10 0.00025 0.00083 0.00052
H11 0.00032 0.00021 0.00027
H12 -0.00003 0.00015 0.00002
H13 -0.00008 0.00047 0.00050
H14 0.00023 0.00088 -0.00031
H15 0.00032 0.00169 -0.00247
H16 -0.00028 -0.00008 0.00011
H17 -0.00044 -0.00003 0.00027
H18 0.00088 -0.00024 0.00042
H19 -0.00033 -0.00021 0.00024
H20 -0.00015 0.00022 0.00003
H21 -0.00017 0.00010 -0.00069
H22 0.00005 0.00035 0.00138
H23 0.00003 0.00012 -0.00040
H24 -0.00058 0.00023 0.00052
H25 0.00014 -0.00045 -0.00060
H26 0.00007 -0.00037 -0.00047
H27 -0.00063 0.00002 0.00025
H28 -0.00033 0.00011 0.00090
H29 0.00026 -0.00029 0.00025
H30 0.00369 0.00310 -0.00235
H31 -0.00025 0.00054 0.00064
H32 0.00039 -0.00005 -0.00018
H33 -0.00110 0.00006 -0.00069
H34 -0.00052 -0.00030 0.00002
H35 -0.00098 -0.00234 -0.00034
H36 -0.00325 0.00459 0.00235
Zn1 -0.00136 0.00102 0.00030
Zn2 -0.00069 -0.00096 -0.00012
Zn3 0.00440 0.00073 -0.00126
Zn4 -0.00019 -0.00131 0.00076
Zn5 -0.00041 0.00061 -0.00028
Zn6 0.00018 0.00013 0.00016
Zn7 0.00063 0.00119 -0.00041
Zn8 -0.00042 -0.00058 -0.00015
Zn9 0.00076 -0.00082 0.00111
Zn10 0.00089 0.00022 -0.00062
Zn11 -0.00288 0.00193 -0.00029
Zn12 0.00080 0.00144 -0.00033
Rb1 0.00102 -0.00020 -0.00019
Rb2 0.00039 -0.00069 -0.00023
Rb3 -0.00070 0.00029 -0.00025
Rb4 -0.00037 0.00024 -0.00022
Cs1 0.00103 -0.02164 0.00354
Cs2 0.00015 -0.00021 -0.00014
Cs3 -0.00031 0.00922 0.00040
Cs4 -0.00037 0.00070 0.00077
Au1 0.00201 0.00066 -0.00054
Au2 -0.00134 -0.00052 -0.00111
Au3 0.00114 0.00047 0.00043
Au4 -0.00268 -0.00136 -0.00051

Cs1 moved by 0.00080 -0.01498 0.00002
H1 -0.00013 -0.00002 0.00011
H2 -0.00054 -0.00059 0.00035
H3 0.00020 -0.00021 -0.00013
H4 0.00050 0.00079 -0.00035
H5 -0.00004 0.00014 0.00048
H6 0.00007 0.00006 0.00005
H7 -0.00047 -0.00090 -0.00065
H8 0.00009 -0.00060 0.00001
H9 -0.00053 -0.00010 0.00046
H10 0.00026 0.00086 0.00063
H11 0.00032 0.00023 0.00022
H12 -0.00003 0.00016 0.00005
H13 -0.00024 0.00032 0.00033
H14 0.00024 -0.00071 0.00022
H15 -0.00249 -0.00159 0.00131
H16 -0.00027 -0.00009 0.00008
H17 -0.00044 0.00000 0.00027
H18 0.00088 -0.00024 0.00041
H19 -0.00033 -0.00016 0.00022
H20 -0.00014 -0.00002 0.00015
H21 0.00033 -0.00052 -0.00070
H22 -0.00033 -0.00041 -0.00185
H23 0.00004 0.00007 -0.00036
H24 -0.00115 0.00079 0.00040
H25 0.00023 -0.00048 -0.00083
H26 0.00004 -0.00040 -0.00033
H27 -0.00063 0.00003 0.00021
H28 0.00056 0.00135 0.00093
H29 0.00006 0.00061 0.00048
H30 -0.00106 -0.00280 0.00261
H31 -0.00026 0.00056 0.00069
H32 0.00041 -0.00015 -0.00020
H33 -0.00110 0.00004 -0.00067
H34 -0.00012 -0.00028 0.00082
H35 -0.00039 0.00182 0.00004
H36 0.00538 -0.00493 -0.00103
Zn1 0.00128 0.00092 -0.00121
Zn2 0.00055 0.00065 0.00037
Zn3 -0.00271 -0.00206 0.00266
Zn4 -0.00018 -0.00129 0.00072
Zn5 -0.00042 0.00061 -0.00025
Zn6 0.00016 0.00006 0.00014
Zn7 0.00060 0.00111 -0.00027
Zn8 -0.00042 -0.00041 -0.00011
Zn9 0.00078 -0.00083 0.00102
Zn10 -0.00273 -0.00284 0.00142
Zn11 0.00160 -0.00005 -0.00118
Zn12 -0.00032 -0.00109 -0.00042
Rb1 0.00102 -0.00019 -0.00017
Rb2 0.00021 0.00000 0.00020
Rb3 -0.00070 0.00027 -0.00027
Rb4 -0.00038 0.00001 -0.00019
Cs1 -0.00038 0.02172 -0.00334
Cs2 0.00026 0.00053 -0.00008
Cs3 -0.00029 -0.00927 -0.00109
Cs4 -0.00017 -0.00122 0.00023
Au1 0.00202 0.00068 -0.00054
Au2 -0.00135 -0.00055 -0.00111
Au3 0.00270 0.00039 0.00055
Au4 -0.00005 0.00023 -0.00154

Cs1 moved by -0.00198 -0.00056 0.01486
H1 -0.00009 -0.00021 0.00009
H2 -0.00052 -0.00058 0.00039
H3 0.00007 -0.00017 -0.00007
H4 0.00045 0.00076 -0.00040
H5 -0.00006 0.00023 0.00055
H6 0.00018 0.00011 0.00009
H7 -0.00027 -0.00082 -0.00018
H8 -0.00040 -0.00042 0.00062
H9 0.00088 -0.00074 0.00039
H10 0.00031 0.00085 -0.00001
H11 0.00038 0.00031 -0.00031
H12 -0.00013 0.00021 -0.00024
H13 0.00024 0.00007 0.00176
H14 0.00114 -0.00041 0.00270
H15 -0.00215 -0.00158 0.00295
H16 -0.00041 0.00005 -0.00061
H17 -0.00037 -0.00001 -0.00005
H18 0.00082 -0.00027 0.00016
H19 -0.00041 -0.00024 0.00034
H20 -0.00010 0.00047 0.00139
H21 0.00065 -0.00052 -0.00119
H22 0.00039 0.00114 0.00188
H23 0.00008 0.00010 -0.00051
H24 -0.00145 0.00100 0.00077
H25 0.00035 -0.00031 -0.00149
H26 0.00018 -0.00040 -0.00106
H27 -0.00069 0.00012 -0.00001
H28 -0.00005 0.00070 0.00193
H29 -0.00042 -0.00023 0.00145
H30 -0.00047 -0.00244 0.00329
H31 -0.00035 0.00067 0.00012
H32 0.00046 -0.00010 -0.00062
H33 -0.00114 -0.00001 -0.00093
H34 0.00039 -0.00066 0.00236
H35 -0.00122 -0.00051 0.00047
H36 -0.00002 0.00176 0.00305
Zn1 -0.00280 0.00206 -0.00043
Zn2 0.00365 -0.00007 0.00130
Zn3 -0.00357 -0.00345 0.00146
Zn4 -0.00008 -0.00153 0.00116
Zn5 -0.00036 0.00073 0.00017
Zn6 -0.00001 0.00008 0.00059
Zn7 0.00063 0.00084 0.00019
Zn8 -0.00069 -0.00052 0.00040
Zn9 0.00077 -0.00064 0.00155
Zn10 -0.00357 -0.00240 -0.00065
Zn11 -0.00185 0.00113 -0.00284
Zn12 0.00158 0.00040 -0.00141
Rb1 0.00104 -0.00020 0.00025
Rb2 -0.00028 -0.00059 0.00282
Rb3 -0.00068 0.00028 0.00010
Rb4 -0.00030 0.00011 0.00054
Cs1 0.01040 0.00475 -0.02188
Cs2 0.00050 0.00017 0.00100
Cs3 0.00007 0.00023 -0.00195
Cs4 -0.00100 0.00007 0.00120
Au1 0.00212 0.00054 -0.00068
Au2 -0.00112 -0.00061 -0.00122
Au3 0.00261 0.00073 0.00110
Au4 -0.00328 0.00002 -0.00184

Cs1 moved by 0.00198 0.00056 -0.01486
H1 -0.00018 0.00023 -0.00001
H2 -0.00057 -0.00062 0.00031
H3 0.00029 -0.00012 -0.00013
H4 0.00057 0.00084 -0.00030
H5 0.00001 0.00007 0.00039
H6 -0.00002 -0.00008 -0.00001
H7 0.00008 -0.00030 -0.00130
H8 0.00050 -0.00030 -0.00089
H9 -0.00100 0.00085 -0.00013
H10 0.00019 0.00085 0.00116
H11 0.00026 0.00013 0.00080
H12 0.00007 0.00010 0.00031
H13 -0.00055 0.00072 -0.00092
H14 -0.00056 0.00055 -0.00261
H15 -0.00006 0.00161 -0.00405
H16 -0.00013 -0.00022 0.00080
H17 -0.00051 -0.00002 0.00060
H18 0.00094 -0.00021 0.00067
H19 -0.00025 -0.00014 0.00012
H20 -0.00022 -0.00033 -0.00128
H21 -0.00050 0.00010 -0.00019
H22 -0.00068 -0.00124 -0.00244
H23 -0.00001 0.00010 -0.00025
H24 -0.00027 0.00001 0.00015
H25 0.00002 -0.00062 0.00006
H26 -0.00007 -0.00037 0.00026
H27 -0.00057 -0.00007 0.00047
H28 0.00027 0.00075 -0.00011
H29 0.00072 0.00056 -0.00073
H30 0.00310 0.00278 -0.00300
H31 -0.00016 0.00043 0.00121
H32 0.00034 -0.00011 0.00024
H33 -0.00106 0.00011 -0.00043
H34 -0.00104 0.00007 -0.00152
H35 -0.00017 -0.00001 -0.00080
H36 0.00198 -0.00197 -0.00164
Zn1 0.00269 -0.00009 -0.00048
Zn2 -0.00374 -0.00024 -0.00100
Zn3 0.00523 0.00206 -0.00007
Zn4 -0.00028 -0.00107 0.00032
Zn5 -0.00047 0.00049 -0.00071
Zn6 0.00036 0.00011 -0.00029
Zn7 0.00060 0.00147 -0.00087
Zn8 -0.00014 -0.00048 -0.00066
Zn9 0.00077 -0.00100 0.00059
Zn10 0.00172 -0.00019 0.00147
Zn11 0.00054 0.00077 0.00140
Zn12 -0.00105 -0.00004 0.00067
Rb1 0.00100 -0.00020 -0.00061
Rb2 0.00087 -0.00011 -0.00281
Rb3 -0.00071 0.00027 -0.00062
Rb4 -0.00045 0.00014 -0.00096
Cs1 -0.00946 -0.00451 0.02186
Cs2 -0.00008 0.00014 -0.00122
Cs3 -0.00071 -0.00042 0.00112
Cs4 0.00046 -0.00059 -0.00018
Au1 0.00191 0.00080 -0.00040
Au2 -0.00157 -0.00045 -0.00100
Au3 0.00123 0.00012 -0.00013
Au4 0.00054 -0.00113 -0.00021

Cs2 moved by 0.01500 0.00001 0.00002
H1 -0.00013 0.00000 0.00003
H2 -0.00054 -0.00059 0.00037
H3 0.00017 -0.00015 -0.00009
H4 0.00050 0.00079 -0.00035
H5 -0.00003 0.00015 0.00048
H6 0.00008 0.00002 0.00004
H7 -0.00011 -0.00057 -0.00089
H8 0.00006 -0.00033 -0.00023
H9 -0.00009 0.00006 0.00002
H10 0.00022 0.00084 0.00045
H11 0.00033 0.00024 0.00009
H12 -0.00012 0.00015 0.00000
H13 -0.00026 0.00047 0.00016
H14 0.00024 0.00009 -0.00010
H15 -0.00105 0.00009 -0.00066
H16 -0.00024 0.00014 -0.00033
H17 -0.00039 -0.00001 0.00024
H18 0.00081 -0.00026 0.00045
H19 0.00049 -0.00073 -0.00022
H20 0.00193 -0.00036 0.00059
H21 0.00097 0.00085 -0.00016
H22 0.00061 -0.00047 0.00034
H23 -0.00026 0.00031 -0.00012
H24 0.00151 0.00178 0.00095
H25 0.00200 -0.00179 0.00005
H26 0.00049 -0.00012 -0.00048
H27 0.00055 0.00010 -0.00021
H28 0.00091 0.00089 0.00062
H29 0.00065 -0.00007 0.00019
H30 0.00123 0.00072 0.00112
H31 -0.00014 0.00066 0.00054
H32 0.00586 0.00034 -0.00430
H33 0.00008 0.00016 -0.00072
H34 -0.00028 -0.00034 0.00039
H35 -0.00073 -0.00020 -0.00030
H36 0.00109 -0.00035 0.00120
Zn1 0.00001 0.00092 -0.00042
Zn2 -0.00014 -0.00017 0.00017
Zn3 0.00093 -0.00065 0.00078
Zn4 0.00001 -0.00142 0.00078
Zn5 -0.00022 0.00070 -0.00014
Zn6 0.00005 0.00011 0.00024
Zn7 0.00145 -0.00157 0.00294
Zn8 0.00593 -0.00065 0.00144
Zn9 0.00055 0.00002 0.00347
Zn10 -0.00216 -0.00229 -0.00051
Zn11 -0.00138 0.00117 -0.00048
Zn12 0.00032 -0.00010 -0.00018
Rb1 0.00089 -0.00008 -0.00087
Rb2 0.00031 -0.00035 0.00023
Rb3 -0.00084 0.00015 -0.00084
Rb4 -0.00034 0.00013 -0.00001
Cs1 0.00113 0.00000 0.00048
Cs2 -0.02575 0.00081 -0.00316
Cs3 -0.00025 -0.00009 -0.00039
Cs4 0.00142 0.00114 -0.00011
Au1 0.00224 0.00060 -0.00062
Au2 -0.00186 -0.00076 -0.00130
Au3 0.00231 0.00049 0.00044
Au4 -0.00102 -0.00065 -0.00107

Cs2 moved by -0.01500 -0.00001 -0.00002
H1 -0.00014 0.00002 0.00005
H2 -0.00055 -0.00061 0.00034
H3 0.00019 -0.00015 -0.00011
H4 0.00052 0.00081 -0.00034
H5 -0.00002 0.00015 0.00045
H6 0.00009 0.00001 0.00005
H7 -0.00008 -0.00055 -0.00060
H8 0.00005 -0.00038 -0.00004
H9 -0.00001 0.00003 0.00018
H10 0.00028 0.00086 0.00070
H11 0.00031 0.00021 0.00040
H12 0.00006 0.00016 0.00007
H13 -0.00006 0.00032 0.00068
H14 0.00023 0.00008 0.00002
H15 -0.00106 0.00007 -0.00058
H16 -0.00031 -0.00031 0.00052
H17 -0.00048 -0.00002 0.00031
H18 0.00096 -0.00022 0.00038
H19 -0.00114 0.00033 0.00068
H20 -0.00213 0.00052 -0.00035
H21 -0.00074 -0.00123 -0.00123
H22 -0.00080 0.00039 -0.00077
H23 0.00034 -0.00011 -0.00064
H24 -0.00317 -0.00067 0.00003
H25 -0.00181 0.00093 -0.00157
H26 -0.00049 -0.00067 -0.00038
H27 -0.00181 -0.00008 0.00070
H28 -0.00069 0.00057 0.00121
H29 -0.00035 0.00041 0.00053
H30 0.00129 -0.00049 -0.00078
H31 -0.00037 0.00044 0.00078
H32 -0.00482 -0.00052 0.00369
H33 -0.00229 -0.00006 -0.00061
H34 -0.00036 -0.00026 0.00043
H35 -0.00066 -0.00031 -0.00002
H36 0.00083 0.00017 0.00019
Zn1 -0.00009 0.00102 -0.00050
Zn2 0.00002 -0.00014 0.00008
Zn3 0.00078 -0.00069 0.00059
Zn4 -0.00037 -0.00118 0.00070
Zn5 -0.00062 0.00051 -0.00041
Zn6 0.00030 0.00008 0.00006
Zn7 -0.00022 0.00392 -0.00366
Zn8 -0.00686 -0.00032 -0.00182
Zn9 0.00099 -0.00167 -0.00137
Zn10 0.00033 -0.00034 0.00132
Zn11 0.00008 0.00073 -0.00098
Zn12 0.00018 0.00046 -0.00057
Rb1 0.00115 -0.00032 0.00052
Rb2 0.00029 -0.00034 -0.00025
Rb3 -0.00056 0.00040 0.00032
Rb4 -0.00041 0.00012 -0.00041
Cs1 -0.00017 0.00004 -0.00028
Cs2 0.02594 -0.00063 0.00339
Cs3 -0.00038 -0.00009 -0.00041
Cs4 -0.00196 -0.00167 0.00114
Au1 0.00178 0.00074 -0.00045
Au2 -0.00082 -0.00031 -0.00093
Au3 0.00152 0.00036 0.00054
Au4 -0.00173 -0.00045 -0.00098

Cs2 moved by -0.00080 0.01498 -0.00002
H1 -0.00014 0.00000 0.00004
H2 -0.00055 -0.00059 0.00035
H3 0.00018 -0.00015 -0.00010
H4 0.00051 0.00080 -0.00035
H5 -0.00002 0.00016 0.00046
H6 0.00008 0.00002 0.00004
H7 -0.00005 -0.00050 -0.00076
H8 0.00007 -0.00032 -0.00024
H9 -0.00007 0.00003 0.00011
H10 0.00023 0.00083 0.00057
H11 0.00032 0.00026 0.00026
H12 0.00000 0.00013 0.00007
H13 -0.00006 0.00039 0.00054
H14 0.00025 0.00008 -0.00006
H15 -0.00101 0.00013 -0.00057
H16 -0.00030 -0.00018 0.00039
H17 -0.00046 -0.00004 0.00026
H18 0.00080 -0.00025 0.00032
H19 -0.00095 -0.00019 0.00064
H20 -0.00026 -0.00006 0.00022
H21 0.00167 0.00108 -0.00014
H22 -0.00105 0.00056 -0.00078
H23 0.00015 0.00075 -0.00062
H24 -0.00015 0.00105 0.00084
H25 -0.00057 0.00145 -0.00101
H26 -0.00002 0.00090 -0.00032
H27 -0.00116 0.00233 -0.00124
H28 -0.00011 -0.00013 0.00016
H29 -0.00025 0.00152 -0.00105
H30 0.00174 -0.00041 -0.00082
H31 -0.00013 0.00038 0.00060
H32 0.00088 0.00101 -0.00044
H33 -0.00135 0.00096 -0.00018
H34 -0.00039 -0.00008 0.00157
H35 -0.00079 -0.00095 -0.00006
H36 0.00081 -0.00023 0.00150
Zn1 -0.00009 0.00102 -0.00037
Zn2 -0.00010 -0.00007 0.00011
Zn3 0.00089 -0.00079 0.00057
Zn4 -0.00019 -0.00111 0.00065
Zn5 -0.00052 0.00065 -0.00021
Zn6 0.00019 0.00013 0.00013
Zn7 -0.00312 0.00421 -0.00486
Zn8 -0.00093 -0.00260 -0.00085
Zn9 0.00238 -0.00030 0.00309
Zn10 -0.00132 0.00011 0.00428
Zn11 -0.00061 0.00095 -0.00252
Zn12 0.00061 0.00262 0.00011
Rb1 0.00108 -0.00065 -0.00048
Rb2 0.00030 -0.00035 -0.00004
Rb3 -0.00080 0.00097 0.00019
Rb4 -0.00037 0.00014 -0.00020
Cs1 0.00046 -0.00034 0.00007
Cs2 0.00238 -0.01982 0.00246
Cs3 -0.00032 0.00002 -0.00039
Cs4 0.00093 0.00418 -0.00023
Au1 0.00198 0.00065 -0.00070
Au2 -0.00097 -0.00015 -0.00108
Au3 0.00165 0.00013 0.00046
Au4 -0.00136 -0.00031 -0.00045

Cs2 moved by 0.00080 -0.01498 0.00002
H1 -0.00013 0.00002 0.00004
H2 -0.00054 -0.00060 0.00035
H3 0.00018 -0.00014 -0.00010
H4 0.00050 0.00080 -0.00035
H5 -0.00003 0.00015 0.00047
H6 0.00008 0.00001 0.00004
H7 -0.00014 -0.00063 -0.00074
H8 0.00004 -0.00039 -0.00004
H9 -0.00003 0.00006 0.00009
H10 0.00028 0.00087 0.00058
H11 0.00033 0.00018 0.00023
H12 -0.00006 0.00018 0.00000
H13 -0.00025 0.00039 0.00029
H14 0.00023 0.00008 -0.00003
H15 -0.00110 0.00002 -0.00067
H16 -0.00024 0.00001 -0.00021
H17 -0.00041 0.00002 0.00028
H18 0.00096 -0.00023 0.00051
H19 0.00031 -0.00022 -0.00018
H20 -0.00004 0.00027 -0.00004
H21 -0.00144 -0.00148 -0.00124
H22 0.00079 -0.00063 0.00034
H23 -0.00005 -0.00058 -0.00016
H24 -0.00157 -0.00001 0.00010
H25 0.00090 -0.00236 -0.00046
H26 0.00012 -0.00168 -0.00049
H27 -0.00015 -0.00217 0.00157
H28 0.00033 0.00167 0.00169
H29 0.00057 -0.00128 0.00188
H30 0.00079 0.00066 0.00115
H31 -0.00039 0.00073 0.00073
H32 -0.00012 -0.00121 0.00009
H33 -0.00087 -0.00088 -0.00121
H34 -0.00026 -0.00052 -0.00075
H35 -0.00061 0.00043 -0.00027
H36 0.00112 0.00004 -0.00011
Zn1 0.00001 0.00092 -0.00056
Zn2 -0.00003 -0.00023 0.00014
Zn3 0.00083 -0.00055 0.00080
Zn4 -0.00018 -0.00149 0.00083
Zn5 -0.00032 0.00057 -0.00033
Zn6 0.00016 0.00006 0.00017
Zn7 0.00430 -0.00187 0.00409
Zn8 0.00010 0.00160 0.00061
Zn9 -0.00084 -0.00132 -0.00097
Zn10 -0.00055 -0.00271 -0.00338
Zn11 -0.00068 0.00095 0.00108
Zn12 -0.00011 -0.00226 -0.00084
Rb1 0.00096 0.00024 0.00014
Rb2 0.00030 -0.00035 0.00002
Rb3 -0.00060 -0.00042 -0.00073
Rb4 -0.00037 0.00011 -0.00021
Cs1 0.00050 0.00039 0.00011
Cs2 -0.00186 0.02002 -0.00263
Cs3 -0.00031 -0.00020 -0.00041
Cs4 -0.00153 -0.00474 0.00127
Au1 0.00204 0.00069 -0.00038
Au2 -0.00171 -0.00091 -0.00114
Au3 0.00218 0.00073 0.00052
Au4 -0.00138 -0.00080 -0.00160

Cs2 moved by -0.00198 -0.00056 0.01486
H1 -0.00015 -0.00010 -0.00010
H2 -0.00062 -0.00063 0.00048
H3 0.00013 -0.00013 -0.00001
H4 0.00054 0.00078 -0.00053
H5 -0.00006 0.00016 0.00060
H6 0.00003 0.00008 -0.00001
H7 0.00000 -0.00068 -0.00204
H8 0.00019 0.00000 -0.00123
H9 -0.00024 0.00008 -0.00057
H10 0.00032 0.00086 -0.00046
H11 0.00047 0.00034 -0.00075
H12 -0.00008 0.00031 -0.00066
H13 -0.00010 0.00058 -0.00019
H14 0.00045 0.00010 -0.00075
H15 -0.00124 -0.00004 -0.00128
H16 -0.00024 0.00020 -0.00090
H17 -0.00026 -0.00001 -0.00044
H18 0.00079 -0.00045 -0.00033
H19 -0.00072 0.00051 0.00057
H20 -0.00036 0.00022 -0.00040
H21 0.00076 0.00041 -0.00008
H22 0.00087 -0.00040 0.00053
H23 0.00024 -0.00029 -0.00045
H24 -0.00107 0.00020 -0.00003
H25 0.00035 -0.00039 0.00058
H26 0.00013 -0.00048 0.00065
H27 -0.00049 -0.00137 0.00261
H28 -0.00017 0.00007 0.00137
H29 0.00015 -0.00088 0.00237
H30 0.00216 -0.00120 -0.00031
H31 -0.00080 0.00089 0.00056
H32 -0.00515 -0.00055 0.00521
H33 -0.00144 0.00046 0.00125
H34 -0.00008 0.00172 0.00585
H35 -0.00117 -0.00009 -0.00003
H36 0.00129 0.00056 -0.00021
Zn1 0.00025 0.00098 0.00041
Zn2 -0.00055 -0.00006 0.00106
Zn3 0.00096 -0.00081 0.00152
Zn4 0.00009 -0.00177 0.00162
Zn5 -0.00065 0.00103 0.00079
Zn6 -0.00005 0.00014 0.00102
Zn7 0.00459 -0.00204 0.00226
Zn8 -0.00153 -0.00114 0.00075
Zn9 0.00397 0.00070 0.00427
Zn10 -0.00144 0.00303 0.00434
Zn11 -0.00035 0.00002 0.00169
Zn12 0.00111 -0.00069 0.00062
Rb1 0.00056 -0.00053 0.00292
Rb2 0.00044 -0.00035 0.00207
Rb3 -0.00083 0.00050 0.00060
Rb4 -0.00023 0.00015 0.00184
Cs1 0.00043 0.00001 0.00116
Cs2 0.00032 0.00304 -0.03432
Cs3 -0.00039 -0.00011 0.00051
Cs4 -0.00105 -0.00126 -0.00339
Au1 0.00183 0.00041 -0.00117
Au2 -0.00216 -0.00091 -0.00079
Au3 0.00150 0.00027 0.00041
Au4 -0.00127 -0.00142 -0.00105

Cs2 moved by 0.00198 0.00056 -0.01486
H1 -0.00012 0.00012 0.00018
H2 -0.00047 -0.00056 0.00023
H3 0.00023 -0.00016 -0.00019
H4 0.00047 0.00081 -0.00016
H5 0.00000 0.00014 0.00033
H6 0.00014 -0.00005 0.00009
H7 -0.00019 -0.00045 0.00055
H8 -0.00008 -0.00070 0.00095
H9 0.00014 0.00001 0.00077
H10 0.00018 0.00084 0.00160
H11 0.00017 0.00011 0.00123
H12 0.00001 0.00000 0.00072
H13 -0.00021 0.00020 0.00104
H14 0.00002 0.00007 0.00066
H15 -0.00087 0.00020 0.00004
H16 -0.00031 -0.00037 0.00109
H17 -0.00061 -0.00001 0.00098
H18 0.00096 -0.00003 0.00116
H19 0.00006 -0.00089 -0.00011
H20 0.00006 -0.00001 0.00057
H21 -0.00061 -0.00083 -0.00131
H22 -0.00114 0.00033 -0.00098
H23 -0.00016 0.00049 -0.00032
H24 -0.00067 0.00081 0.00095
H25 0.00003 -0.00054 -0.00201
H26 -0.00002 -0.00030 -0.00147
H27 -0.00080 0.00154 -0.00225
H28 0.00038 0.00138 0.00048
H29 0.00016 0.00114 -0.00156
H30 0.00039 0.00141 0.00066
H31 0.00028 0.00021 0.00076
H32 0.00622 0.00037 -0.00576
H33 -0.00081 -0.00046 -0.00279
H34 -0.00055 -0.00222 -0.00464
H35 -0.00023 -0.00043 -0.00028
H36 0.00064 -0.00073 0.00159
Zn1 -0.00034 0.00096 -0.00133
Zn2 0.00043 -0.00024 -0.00080
Zn3 0.00075 -0.00053 -0.00015
Zn4 -0.00045 -0.00083 -0.00013
Zn5 -0.00018 0.00018 -0.00133
Zn6 0.00040 0.00005 -0.00071
Zn7 -0.00340 0.00441 -0.00296
Zn8 0.00069 0.00016 -0.00100
Zn9 -0.00247 -0.00238 -0.00221
Zn10 -0.00044 -0.00552 -0.00343
Zn11 -0.00093 0.00184 -0.00309
Zn12 -0.00059 0.00104 -0.00136
Rb1 0.00149 0.00013 -0.00331
Rb2 0.00016 -0.00034 -0.00208
Rb3 -0.00057 0.00006 -0.00112
Rb4 -0.00052 0.00010 -0.00225
Cs1 0.00053 0.00003 -0.00097
Cs2 -0.00007 -0.00286 0.03413
Cs3 -0.00024 -0.00007 -0.00130
Cs4 0.00051 0.00075 0.00438
Au1 0.00219 0.00092 0.00010
Au2 -0.00050 -0.00016 -0.00144
Au3 0.00232 0.00059 0.00058
Au4 -0.00148 0.00031 -0.00102

Cs3 moved by 0.01500 0.00001 0.00002
H1 -0.00041 0.00030 0.00097
H2 -0.00053 -0.00060 0.00036
H3 0.00010 0.00003 -0.00016
H4 0.00050 0.00080 -0.00035
H5 0.00006 0.00012 0.00027
H6 0.00022 -0.00010 0.00013
H7 -0.00026 -0.00087 -0.00066
H8 -0.00053 -0.00086 -0.00004
H9 0.00145 0.00243 -0.00195
H10 0.00025 0.00082 0.00070
H11 0.00033 0.00021 0.00030
H12 -0.00006 0.00016 0.00002
H13 -0.00067 0.00061 0.00087
H14 0.00038 0.00006 -0.00008
H15 0.00111 -0.00285 -0.00217
H16 -0.00028 -0.00009 0.00012
H17 -0.00041 -0.00002 0.00024
H18 0.00086 -0.00025 0.00040
H19 -0.00034 -0.00019 0.00023
H20 -0.00014 0.00013 0.00006
H21 0.00012 -0.00019 -0.00067
H22 -0.00013 -0.00008 -0.00019
H23 0.00005 0.00010 -0.00038
H24 -0.00089 0.00051 0.00045
H25 0.00019 -0.00046 -0.00071
H26 0.00006 -0.00040 -0.00039
H27 -0.00063 0.00002 0.00023
H28 0.00007 0.00056 0.00110
H29 0.00035 0.00028 0.00031
H30 0.00092 0.00041 0.00022
H31 -0.00025 0.00054 0.00071
H32 0.00039 -0.00010 -0.00019
H33 -0.00110 0.00005 -0.00068
H34 -0.00025 -0.00033 0.00033
H35 0.00022 -0.00040 0.00157
H36 0.00150 0.00040 -0.00025
Zn1 0.00266 0.00294 -0.00142
Zn2 0.00012 0.00035 0.00018
Zn3 0.00527 -0.00236 0.00006
Zn4 -0.00012 -0.00127 0.00068
Zn5 -0.00038 0.00060 -0.00029
Zn6 0.00009 0.00007 0.00011
Zn7 0.00061 0.00116 -0.00034
Zn8 -0.00042 -0.00050 -0.00013
Zn9 0.00077 -0.00082 0.00106
Zn10 -0.00016 -0.00180 -0.00017
Zn11 0.00300 0.00345 -0.00329
Zn12 0.00222 0.00005 0.00170
Rb1 0.00102 -0.00020 -0.00016
Rb2 0.00028 -0.00057 -0.00030
Rb3 -0.00070 0.00028 -0.00025
Rb4 0.00028 0.00017 0.00015
Cs1 -0.00082 -0.00004 0.00033
Cs2 0.00027 0.00016 -0.00018
Cs3 -0.02843 -0.00122 0.00462
Cs4 -0.00038 -0.00024 0.00016
Au1 0.00201 0.00067 -0.00053
Au2 -0.00135 -0.00053 -0.00112
Au3 0.01456 -0.00039 -0.00067
Au4 -0.00265 -0.00068 -0.00095

Cs3 moved by -0.01500 -0.00001 -0.00002
H1 0.00012 -0.00029 -0.00090
H2 -0.00056 -0.00059 0.00035
H3 0.00026 -0.00032 -0.00004
H4 0.00052 0.00080 -0.00035
H5 -0.00011 0.00018 0.00065
H6 -0.00006 0.00013 -0.00003
H7 0.00005 -0.00026 -0.00085
H8 0.00063 0.00014 -0.00025
H9 -0.00158 -0.00240 0.00220
H10 0.00025 0.00088 0.00045
H11 0.00031 0.00023 0.00019
H12 0.00000 0.00015 0.00005
H13 0.00042 0.00018 -0.00002
H14 0.00011 0.00012 0.00001
H15 -0.00330 0.00313 0.00098
H16 -0.00026 -0.00008 0.00006
H17 -0.00047 0.00000 0.00030
H18 0.00090 -0.00023 0.00043
H19 -0.00033 -0.00018 0.00023
H20 -0.00015 0.00008 0.00012
H21 0.00004 -0.00023 -0.00072
H22 -0.00015 0.00001 -0.00026
H23 0.00003 0.00009 -0.00038
H24 -0.00084 0.00051 0.00047
H25 0.00017 -0.00047 -0.00073
H26 0.00005 -0.00038 -0.00041
H27 -0.00063 0.00002 0.00022
H28 0.00014 0.00089 0.00073
H29 -0.00005 0.00005 0.00041
H30 0.00163 -0.00017 0.00013
H31 -0.00026 0.00056 0.00062
H32 0.00041 -0.00010 -0.00019
H33 -0.00111 0.00005 -0.00068
H34 -0.00039 -0.00026 0.00050
H35 -0.00163 -0.00012 -0.00193
H36 0.00046 -0.00058 0.00165
Zn1 -0.00272 -0.00110 0.00056
Zn2 -0.00027 -0.00065 0.00009
Zn3 -0.00355 0.00114 0.00136
Zn4 -0.00025 -0.00133 0.00080
Zn5 -0.00046 0.00061 -0.00025
Zn6 0.00026 0.00011 0.00019
Zn7 0.00062 0.00115 -0.00034
Zn8 -0.00042 -0.00050 -0.00012
Zn9 0.00078 -0.00082 0.00107
Zn10 -0.00169 -0.00084 0.00094
Zn11 -0.00423 -0.00147 0.00174
Zn12 -0.00170 0.00033 -0.00253
Rb1 0.00102 -0.00020 -0.00020
Rb2 0.00033 -0.00012 0.00026
Rb3 -0.00070 0.00028 -0.00028
Rb4 -0.00103 0.00008 -0.00055
Cs1 0.00179 0.00010 -0.00011
Cs2 0.00014 0.00016 -0.00004
Cs3 0.02746 0.00093 -0.00526
Cs4 -0.00017 -0.00029 0.00086
Au1 0.00202 0.00067 -0.00054
Au2 -0.00133 -0.00054 -0.00111
Au3 -0.01040 0.00117 0.00152
Au4 -0.00010 -0.00042 -0.00109

Cs3 moved by -0.00080 0.01498 -0.00002
H1 0.00000 0.00060 0.00230
H2 -0.00055 -0.00057 0.00033
H3 0.00046 -0.00048 -0.00008
H4 0.00051 0.00077 -0.00033
H5 -0.00004 0.00042 0.00059
H6 -0.00016 0.00034 0.00009
H7 -0.00058 -0.00120 -0.00075
H8 0.00016 -0.00081 -0.00024
H9 0.00242 0.00346 -0.00248
H10 0.00021 0.00089 0.00072
H11 0.00034 0.00025 0.00015
H12 -0.00001 0.00015 0.00007
H13 -0.00038 0.00037 0.00008
H14 -0.00011 -0.00199 -0.00028
H15 -0.00521 0.00478 0.00118
H16 -0.00027 -0.00009 0.00009
H17 -0.00045 0.00009 0.00026
H18 0.00088 -0.00023 0.00040
H19 -0.00032 -0.00018 0.00023
H20 -0.00014 0.00011 0.00009
H21 0.00010 -0.00025 -0.00071
H22 -0.00014 -0.00001 -0.00028
H23 0.00003 0.00009 -0.00038
H24 -0.00088 0.00055 0.00048
H25 0.00018 -0.00047 -0.00075
H26 0.00005 -0.00039 -0.00039
H27 -0.00063 0.00003 0.00022
H28 0.00047 0.00107 0.00082
H29 0.00011 0.00040 0.00020
H30 0.00182 0.00002 -0.00048
H31 -0.00026 0.00055 0.00069
H32 0.00040 -0.00011 -0.00019
H33 -0.00111 0.00004 -0.00068
H34 -0.00026 -0.00022 0.00055
H35 -0.00083 0.00048 -0.00057
H36 0.00229 0.00145 -0.00099
Zn1 0.00193 0.00265 -0.00147
Zn2 0.00051 0.00115 0.00018
Zn3 -0.00152 0.00032 0.00112
Zn4 -0.00017 -0.00126 0.00065
Zn5 -0.00043 0.00063 -0.00021
Zn6 0.00015 -0.00003 0.00012
Zn7 0.00061 0.00114 -0.00033
Zn8 -0.00042 -0.00048 -0.00012
Zn9 0.00078 -0.00081 0.00106
Zn10 -0.00225 -0.00128 0.00111
Zn11 0.00300 0.00230 -0.00271
Zn12 -0.00038 -0.00059 -0.00064
Rb1 0.00102 -0.00018 -0.00017
Rb2 0.00021 0.00068 0.00027
Rb3 -0.00070 0.00027 -0.00027
Rb4 -0.00042 -0.00031 -0.00023
Cs1 0.00051 0.00920 0.00071
Cs2 0.00020 0.00027 -0.00012
Cs3 0.00027 -0.02228 0.00253
Cs4 -0.00017 -0.00058 0.00031
Au1 0.00203 0.00069 -0.00054
Au2 -0.00135 -0.00054 -0.00112
Au3 0.00063 -0.00030 0.00098
Au4 -0.00214 -0.00053 -0.00109

Cs3 moved by 0.00080 -0.01498 0.00002
H1 -0.00027 -0.00059 -0.00219
H2 -0.00054 -0.00062 0.00038
H3 -0.00011 0.00019 -0.00013
H4 0.00051 0.00083 -0.00036
H5 -0.00001 -0.00011 0.00034
H6 0.00032 -0.00031 0.00000
H7 0.00038 0.00007 -0.00074
H8 -0.00007 0.00011 -0.00004
H9 -0.00264 -0.00347 0.00278
H10 0.00029 0.00081 0.00043
H11 0.00031 0.00020 0.00034
H12 -0.00005 0.00015 -0.00001
H13 0.00007 0.00041 0.00075
H14 0.00056 0.00217 0.00018
H15 0.00290 -0.00445 -0.00233
H16 -0.00028 -0.00007 0.00010
H17 -0.00042 -0.00011 0.00028
H18 0.00088 -0.00025 0.00043
H19 -0.00034 -0.00020 0.00023
H20 -0.00015 0.00010 0.00009
H21 0.00006 -0.00017 -0.00068
H22 -0.00014 -0.00006 -0.00017
H23 0.00004 0.00011 -0.00038
H24 -0.00085 0.00046 0.00044
H25 0.00019 -0.00047 -0.00069
H26 0.00006 -0.00038 -0.00042
H27 -0.00063 0.00002 0.00023
H28 -0.00026 0.00038 0.00100
H29 0.00019 -0.00007 0.00052
H30 0.00071 0.00019 0.00082
H31 -0.00025 0.00055 0.00064
H32 0.00040 -0.00009 -0.00019
H33 -0.00110 0.00005 -0.00068
H34 -0.00037 -0.00037 0.00029
H35 -0.00056 -0.00100 0.00026
H36 -0.00030 -0.00157 0.00231
Zn1 -0.00202 -0.00070 0.00056
Zn2 -0.00060 -0.00144 0.00008
Zn3 0.00321 -0.00164 0.00026
Zn4 -0.00019 -0.00135 0.00083
Zn5 -0.00040 0.00059 -0.00033
Zn6 0.00019 0.00021 0.00018
Zn7 0.00062 0.00117 -0.00034
Zn8 -0.00042 -0.00051 -0.00013
Zn9 0.00077 -0.00083 0.00108
Zn10 0.00040 -0.00131 -0.00030
Zn11 -0.00428 -0.00041 0.00122
Zn12 0.00091 0.00095 -0.00009
Rb1 0.00102 -0.00021 -0.00018
Rb2 0.00038 -0.00137 -0.00028
Rb3 -0.00070 0.00028 -0.00025
Rb4 -0.00033 0.00056 -0.00018
Cs1 0.00042 -0.00929 -0.00062
Cs2 0.00021 0.00004 -0.00009
Cs3 -0.00058 0.02209 -0.00338
Cs4 -0.00037 0.00006 0.00072
Au1 0.00200 0.00065 -0.00053
Au2 -0.00134 -0.00053 -0.00111
Au3 0.00320 0.00118 0.00001
Au4 -0.00062 -0.00058 -0.00095

Cs3 moved by -0.00198 -0.00056 0.01486
H1 0.00027 0.00160 0.00316
H2 -0.00048 -0.00062 0.00021
H3 -0.00036 0.00037 0.00021
H4 0.00041 0.00077 -0.00022
H5 0.00019 0.00117 0.00247
H6 0.00063 -0.00029 -0.00047
H7 -0.00026 -0.00065 0.00020
H8 -0.00053 -0.00075 0.00094
H9 -0.00183 -0.00277 0.00301
H10 0.00050 0.00109 -0.00021
H11 0.00049 0.00018 -0.00042
H12 -0.00011 0.00026 -0.00020
H13 0.00061 0.00008 0.00241
H14 -0.00036 -0.00026 0.00060
H15 -0.00196 0.00189 0.00178
H16 -0.00038 0.00004 -0.00044
H17 -0.00038 0.00000 -0.00026
H18 0.00084 -0.00031 0.00017
H19 -0.00039 -0.00024 0.00022
H20 -0.00019 0.00017 0.00016
H21 0.00018 -0.00011 -0.00067
H22 -0.00009 -0.00021 -0.00020
H23 0.00006 0.00012 -0.00037
H24 -0.00098 0.00047 0.00051
H25 0.00023 -0.00048 -0.00135
H26 0.00009 -0.00029 -0.00096
H27 -0.00074 0.00008 -0.00007
H28 -0.00009 0.00050 0.00147
H29 -0.00032 0.00008 0.00111
H30 0.00228 -0.00084 -0.00017
H31 -0.00042 0.00070 -0.00011
H32 0.00048 -0.00009 -0.00050
H33 -0.00117 0.00001 -0.00095
H34 -0.00003 -0.00065 0.00171
H35 0.00075 -0.00090 0.00325
H36 0.00009 -0.00151 0.00385
Zn1 -0.00272 -0.00028 -0.00136
Zn2 0.00130 0.00008 -0.00091
Zn3 -0.00039 -0.00044 -0.00139
Zn4 -0.00017 -0.00166 0.00130
Zn5 -0.00041 0.00080 0.00022
Zn6 -0.00022 0.00005 0.00071
Zn7 0.00073 0.00092 0.00010
Zn8 -0.00057 -0.00050 0.00031
Zn9 0.00083 -0.00070 0.00151
Zn10 -0.00353 -0.00032 0.00020
Zn11 -0.00500 -0.00181 -0.00001
Zn12 0.00389 0.00023 0.00089
Rb1 0.00104 -0.00020 0.00019
Rb2 -0.00051 0.00000 0.00050
Rb3 -0.00068 0.00028 0.00018
Rb4 0.00032 0.00018 0.00080
Cs1 0.00095 0.00045 -0.00141
Cs2 0.00021 0.00016 0.00081
Cs3 0.00836 0.00391 -0.02312
Cs4 -0.00070 -0.00048 0.00327
Au1 0.00226 0.00060 -0.00064
Au2 -0.00122 -0.00067 -0.00127
Au3 -0.00002 0.00102 -0.00036
Au4 -0.00076 -0.00021 -0.00040

Cs3 moved by 0.00198 0.00056 -0.01486
H1 -0.00055 -0.00154 -0.00292
H2 -0.00061 -0.00057 0.00050
H3 0.00071 -0.00066 -0.00040
H4 0.00061 0.00083 -0.00048
H5 -0.00021 -0.00077 -0.00144
H6 -0.00046 0.00032 0.00055
H7 0.00007 -0.00047 -0.00169
H8 0.00064 0.00004 -0.00121
H9 0.00165 0.00276 -0.00276
H10 0.00001 0.00061 0.00135
H11 0.00015 0.00027 0.00091
H12 0.00005 0.00004 0.00027
H13 -0.00091 0.00071 -0.00158
H14 0.00083 0.00043 -0.00067
H15 -0.00018 -0.00171 -0.00303
H16 -0.00017 -0.00020 0.00062
H17 -0.00049 -0.00002 0.00081
H18 0.00092 -0.00017 0.00066
H19 -0.00027 -0.00013 0.00024
H20 -0.00010 0.00004 0.00002
H21 -0.00003 -0.00031 -0.00071
H22 -0.00019 0.00013 -0.00025
H23 0.00001 0.00007 -0.00039
H24 -0.00074 0.00055 0.00041
H25 0.00014 -0.00045 -0.00009
H26 0.00002 -0.00048 0.00016
H27 -0.00052 -0.00004 0.00053
H28 0.00031 0.00096 0.00034
H29 0.00062 0.00025 -0.00040
H30 0.00026 0.00107 0.00049
H31 -0.00010 0.00040 0.00143
H32 0.00032 -0.00011 0.00011
H33 -0.00104 0.00009 -0.00040
H34 -0.00061 0.00006 -0.00087
H35 -0.00228 0.00041 -0.00378
H36 0.00193 0.00145 -0.00258
Zn1 0.00263 0.00220 0.00043
Zn2 -0.00143 -0.00039 0.00116
Zn3 0.00212 -0.00090 0.00275
Zn4 -0.00019 -0.00094 0.00020
Zn5 -0.00042 0.00042 -0.00076
Zn6 0.00057 0.00013 -0.00041
Zn7 0.00050 0.00139 -0.00077
Zn8 -0.00027 -0.00049 -0.00057
Zn9 0.00072 -0.00094 0.00062
Zn10 0.00170 -0.00231 0.00061
Zn11 0.00376 0.00376 -0.00146
Zn12 -0.00341 0.00015 -0.00168
Rb1 0.00100 -0.00020 -0.00055
Rb2 0.00110 -0.00069 -0.00053
Rb3 -0.00072 0.00028 -0.00070
Rb4 -0.00107 0.00007 -0.00121
Cs1 0.00002 -0.00040 0.00163
Cs2 0.00021 0.00015 -0.00102
Cs3 -0.00895 -0.00435 0.02246
Cs4 0.00016 -0.00004 -0.00227
Au1 0.00178 0.00074 -0.00044
Au2 -0.00146 -0.00039 -0.00095
Au3 0.00385 -0.00016 0.00135
Au4 -0.00199 -0.00089 -0.00163

Cs4 moved by 0.01500 0.00001 0.00002
H1 -0.00015 0.00000 0.00004
H2 -0.00055 -0.00060 0.00037
H3 0.00018 -0.00014 -0.00010
H4 0.00051 0.00079 -0.00036
H5 -0.00002 0.00016 0.00048
H6 0.00007 0.00002 0.00004
H7 -0.00011 -0.00056 -0.00085
H8 0.00008 -0.00035 -0.00026
H9 -0.00012 0.00005 0.00007
H10 0.00023 0.00084 0.00049
H11 0.00032 0.00023 0.00019
H12 -0.00009 0.00018 -0.00003
H13 -0.00003 0.00060 0.00002
H14 0.00029 0.00009 -0.00004
H15 -0.00112 0.00004 -0.00059
H16 -0.00042 -0.00003 -0.00012
H17 -0.00042 -0.00001 0.00023
H18 0.00087 -0.00024 0.00039
H19 0.00036 -0.00039 0.00090
H20 0.00016 -0.00022 0.00011
H21 0.00163 0.00120 -0.00111
H22 0.00144 -0.00176 -0.00086
H23 0.00144 -0.00034 0.00003
H24 -0.00052 0.00153 0.00043
H25 0.00096 -0.00020 -0.00097
H26 0.00053 -0.00054 -0.00070
H27 -0.00074 0.00051 0.00106
H28 0.00077 -0.00031 0.00127
H29 -0.00028 0.00025 -0.00024
H30 0.00246 -0.00033 0.00030
H31 -0.00051 0.00038 0.00042
H32 0.00034 -0.00004 -0.00036
H33 -0.00099 -0.00015 -0.00029
H34 -0.00022 -0.00021 0.00038
H35 0.00332 -0.00020 -0.00363
H36 0.00207 0.00018 0.00106
Zn1 0.00014 0.00085 -0.00042
Zn2 -0.00018 -0.00015 0.00019
Zn3 0.00103 -0.00057 0.00083
Zn4 -0.00016 -0.00138 0.00080
Zn5 -0.00033 0.00065 -0.00018
Zn6 0.00012 0.00008 0.00020
Zn7 -0.00039 0.00016 -0.00137
Zn8 -0.00054 -0.00083 -0.00007
Zn9 0.00023 -0.00060 0.00131
Zn10 0.00036 -0.00443 0.00396
Zn11 -0.00096 0.00186 0.00161
Zn12 0.00568 0.00014 0.00066
Rb1 0.00110 -0.00021 -0.00018
Rb2 0.00032 -0.00035 0.00014
Rb3 -0.00032 0.00030 -0.00007
Rb4 -0.00037 0.00013 -0.00002
Cs1 0.00046 -0.00008 -0.00065
Cs2 0.00189 0.00149 -0.00063
Cs3 -0.00042 0.00000 -0.00085
Cs4 -0.02104 0.00279 -0.00030
Au1 0.00237 0.00061 -0.00079
Au2 -0.00093 -0.00044 -0.00118
Au3 0.00130 0.00019 0.00027
Au4 -0.00110 -0.00062 -0.00106

Cs4 moved by -0.01500 -0.00001 -0.00002
H1 -0.00013 0.00002 0.00004
H2 -0.00054 -0.00060 0.00034
H3 0.00018 -0.00015 -0.00010
H4 0.00051 0.00080 -0.00034
H5 -0.00003 0.00014 0.00046
H6 0.00009 0.00001 0.00004
H7 -0.00008 -0.00057 -0.00065
H8 0.00003 -0.00036 -0.00002
H9 0.00002 0.00004 0.00013
H10 0.00027 0.00086 0.00066
H11 0.00033 0.00022 0.00030
H12 0.00002 0.00013 0.00010
H13 -0.00028 0.00019 0.00080
H14 0.00019 0.00008 -0.00004
H15 -0.00099 0.00012 -0.00065
H16 -0.00013 -0.00014 0.00030
H17 -0.00045 -0.00002 0.00031
H18 0.00089 -0.00024 0.00045
H19 -0.00110 0.00002 -0.00046
H20 -0.00047 0.00044 0.00008
H21 -0.00150 -0.00170 -0.00028
H22 -0.00174 0.00176 0.00042
H23 -0.00142 0.00058 -0.00084
H24 -0.00125 -0.00054 0.00052
H25 -0.00059 -0.00074 -0.00047
H26 -0.00042 -0.00025 -0.00010
H27 -0.00051 -0.00046 -0.00060
H28 -0.00042 0.00173 0.00062
H29 0.00065 0.00008 0.00098
H30 0.00006 0.00059 0.00001
H31 -0.00001 0.00074 0.00094
H32 0.00046 -0.00017 -0.00002
H33 -0.00121 0.00024 -0.00107
H34 -0.00042 -0.00038 0.00046
H35 -0.00490 -0.00032 0.00351
H36 -0.00016 -0.00037 0.00029
Zn1 -0.00022 0.00109 -0.00050
Zn2 0.00006 -0.00015 0.00006
Zn3 0.00069 -0.00077 0.00054
Zn4 -0.00020 -0.00122 0.00069
Zn5 -0.00050 0.00056 -0.00036
Zn6 0.00022 0.00010 0.00010
Zn7 0.00159 0.00216 0.00071
Zn8 -0.00028 -0.00017 -0.00018
Zn9 0.00131 -0.00104 0.00083
Zn10 -0.00222 0.00178 -0.00307
Zn11 -0.00035 0.00004 -0.00303
Zn12 -0.00510 0.00021 -0.00129
Rb1 0.00094 -0.00019 -0.00018
Rb2 0.00028 -0.00035 -0.00016
Rb3 -0.00108 0.00025 -0.00047
Rb4 -0.00038 0.00012 -0.00039
Cs1 0.00050 0.00012 0.00084
Cs2 -0.00149 -0.00116 0.00041
Cs3 -0.00021 -0.00018 0.00004
Cs4 0.02070 -0.00327 0.00087
Au1 0.00167 0.00072 -0.00028
Au2 -0.00176 -0.00063 -0.00105
Au3 0.00252 0.00066 0.00071
Au4 -0.00164 -0.00048 -0.00098

Cs4 moved by -0.00080 0.01498 -0.00002
H1 -0.00013 0.00001 0.00004
H2 -0.00054 -0.00060 0.00035
H3 0.00018 -0.00015 -0.00010
H4 0.00050 0.00080 -0.00035
H5 -0.00003 0.00015 0.00047
H6 0.00008 0.00001 0.00005
H7 -0.00011 -0.00057 -0.00074
H8 0.00004 -0.00031 -0.00011
H9 0.00000 0.00004 0.00015
H10 0.00030 0.00093 0.00057
H11 0.00033 0.00024 0.00015
H12 -0.00004 0.00014 0.00004
H13 -0.00025 0.00034 0.00068
H14 0.00021 0.00006 -0.00004
H15 -0.00115 0.00005 -0.00070
H16 -0.00015 -0.00011 0.00021
H17 -0.00043 0.00000 0.00027
H18 0.00091 -0.00018 0.00047
H19 -0.00101 0.00018 -0.00025
H20 -0.00133 0.00179 0.00017
H21 0.00074 0.00049 -0.00094
H22 -0.00153 0.00120 0.00032
H23 0.00019 -0.00007 -0.00012
H24 0.00055 0.00258 0.00034
H25 -0.00004 -0.00070 -0.00135
H26 -0.00021 0.00079 -0.00134
H27 -0.00020 -0.00034 -0.00062
H28 0.00035 0.00238 0.00126
H29 -0.00044 0.00127 0.00000
H30 0.00018 0.00425 -0.00268
H31 -0.00047 0.00061 0.00191
H32 0.00029 -0.00085 -0.00014
H33 -0.00120 -0.00006 -0.00002
H34 -0.00021 -0.00045 0.00044
H35 -0.00038 0.00116 -0.00023
H36 0.00099 0.00129 0.00222
Zn1 -0.00005 0.00113 -0.00059
Zn2 -0.00005 -0.00012 0.00009
Zn3 0.00077 -0.00060 0.00073
Zn4 -0.00023 -0.00125 0.00083
Zn5 -0.00043 0.00047 -0.00037
Zn6 0.00013 0.00016 0.00011
Zn7 -0.00001 0.00229 0.00349
Zn8 -0.00006 0.00209 0.00037
Zn9 0.00082 -0.00086 -0.00068
Zn10 -0.00477 0.00192 -0.00442
Zn11 0.00083 0.00165 0.00160
Zn12 -0.00015 -0.00198 -0.00108
Rb1 0.00101 -0.00005 -0.00017
Rb2 0.00030 -0.00033 -0.00003
Rb3 -0.00071 0.00001 -0.00033
Rb4 -0.00037 0.00012 -0.00024
Cs1 0.00027 0.00098 0.00048
Cs2 0.00155 0.00464 -0.00075
Cs3 -0.00028 -0.00042 -0.00061
Cs4 0.00390 -0.02658 0.00301
Au1 0.00212 0.00096 0.00000
Au2 -0.00159 -0.00083 -0.00114
Au3 0.00240 0.00082 0.00058
Au4 -0.00143 -0.00059 -0.00125

Cs4 moved by 0.00080 -0.01498 0.00002
H1 -0.00014 0.00001 0.00004
H2 -0.00055 -0.00060 0.00036
H3 0.00018 -0.00015 -0.00010
H4 0.00051 0.00080 -0.00035
H5 -0.00002 0.00015 0.00046
H6 0.00008 0.00002 0.00004
H7 -0.00008 -0.00056 -0.00076
H8 0.00006 -0.00040 -0.00017
H9 -0.00010 0.00005 0.00005
H10 0.00020 0.00076 0.00058
H11 0.00032 0.00020 0.00034
H12 -0.00002 0.00017 0.00003
H13 -0.00007 0.00045 0.00015
H14 0.00027 0.00011 -0.00004
H15 -0.00096 0.00011 -0.00054
H16 -0.00039 -0.00006 -0.00003
H17 -0.00044 -0.00002 0.00027
H18 0.00085 -0.00030 0.00037
H19 0.00034 -0.00056 0.00071
H20 0.00095 -0.00152 0.00004
H21 -0.00061 -0.00097 -0.00045
H22 0.00120 -0.00119 -0.00076
H23 -0.00012 0.00026 -0.00064
H24 -0.00238 -0.00164 0.00061
H25 0.00040 -0.00034 -0.00013
H26 0.00030 -0.00147 0.00044
H27 -0.00106 0.00038 0.00109
H28 -0.00012 -0.00095 0.00058
H29 0.00074 -0.00093 0.00073
H30 0.00241 -0.00419 0.00321
H31 -0.00005 0.00051 -0.00055
H32 0.00050 0.00065 -0.00024
H33 -0.00101 0.00016 -0.00134
H34 -0.00043 -0.00014 0.00040
H35 -0.00098 -0.00168 -0.00012
H36 0.00095 -0.00146 -0.00076
Zn1 -0.00003 0.00082 -0.00033
Zn2 -0.00008 -0.00019 0.00017
Zn3 0.00094 -0.00074 0.00064
Zn4 -0.00013 -0.00135 0.00066
Zn5 -0.00041 0.00074 -0.00017
Zn6 0.00021 0.00002 0.00020
Zn7 0.00126 0.00001 -0.00424
Zn8 -0.00076 -0.00308 -0.00063
Zn9 0.00072 -0.00078 0.00281
Zn10 0.00296 -0.00457 0.00534
Zn11 -0.00213 0.00023 -0.00303
Zn12 0.00067 0.00234 0.00033
Rb1 0.00103 -0.00035 -0.00019
Rb2 0.00030 -0.00036 0.00000
Rb3 -0.00069 0.00055 -0.00019
Rb4 -0.00037 0.00012 -0.00017
Cs1 0.00069 -0.00094 -0.00027
Cs2 -0.00107 -0.00429 0.00051
Cs3 -0.00035 0.00024 -0.00020
Cs4 -0.00442 0.02627 -0.00221
Au1 0.00191 0.00038 -0.00107
Au2 -0.00111 -0.00024 -0.00109
Au3 0.00143 0.00003 0.00040
Au4 -0.00131 -0.00052 -0.00078

Cs4 moved by -0.00198 -0.00056 0.01486
H1 -0.00010 -0.00005 -0.00016
H2 -0.00059 -0.00059 0.00046
H3 0.00009 -0.00010 0.00000
H4 0.00050 0.00074 -0.00049
H5 -0.00010 0.00010 0.00063
H6 0.00006 0.00005 -0.00002
H7 -0.00002 -0.00057 -0.00174
H8 0.00022 -0.00022 -0.00106
H9 -0.00013 0.00018 -0.00061
H10 0.00032 0.00075 -0.00076
H11 0.00043 0.00055 -0.00091
H12 -0.00022 0.00017 -0.00061
H13 -0.00005 0.00069 -0.00060
H14 0.00041 0.00008 -0.00068
H15 -0.00118 -0.00013 -0.00138
H16 -0.00023 0.00007 -0.00051
H17 -0.00021 0.00001 -0.00046
H18 0.00070 -0.00035 -0.00019
H19 0.00065 -0.00054 0.00097
H20 -0.00013 -0.00038 0.00019
H21 -0.00048 -0.00119 -0.00046
H22 -0.00092 0.00140 -0.00007
H23 -0.00014 0.00024 -0.00067
H24 -0.00058 0.00092 0.00033
H25 -0.00019 -0.00104 -0.00002
H26 -0.00006 -0.00108 0.00116
H27 0.00006 -0.00110 -0.00028
H28 0.00003 0.00090 0.00202
H29 -0.00018 -0.00009 0.00112
H30 0.00233 -0.00307 0.00408
H31 -0.00066 0.00260 0.00706
H32 -0.00007 0.00002 0.00006
H33 -0.00089 0.00061 -0.00142
H34 -0.00067 0.00008 0.00032
H35 -0.00582 -0.00037 0.00508
H36 0.00117 0.00133 0.00458
Zn1 0.00025 0.00050 0.00043
Zn2 -0.00028 -0.00010 0.00091
Zn3 0.00061 -0.00028 0.00172
Zn4 0.00011 -0.00127 0.00162
Zn5 -0.00028 0.00047 0.00057
Zn6 -0.00036 0.00016 0.00118
Zn7 -0.00010 0.00533 0.00358
Zn8 0.00054 -0.00123 0.00078
Zn9 0.00106 -0.00168 0.00311
Zn10 0.00306 -0.00499 0.00344
Zn11 0.00226 0.00273 0.00288
Zn12 -0.00154 -0.00043 0.00041
Rb1 0.00097 -0.00016 0.00058
Rb2 0.00040 -0.00033 0.00203
Rb3 -0.00080 0.00021 0.00084
Rb4 -0.00017 0.00013 0.00187
Cs1 0.00019 0.00025 0.00084
Cs2 -0.00069 -0.00097 -0.00400
Cs3 -0.00065 -0.00031 0.00240
Cs4 0.00189 0.00290 -0.03740
Au1 0.00236 -0.00011 -0.00060
Au2 -0.00180 -0.00071 -0.00117
Au3 0.00103 0.00009 0.00070
Au4 -0.00142 -0.00082 -0.00167

Cs4 moved by 0.00198 0.00056 -0.01486
H1 -0.00017 0.00007 0.00024
H2 -0.00050 -0.00060 0.00024
H3 0.00026 -0.00020 -0.00020
H4 0.00052 0.00085 -0.00021
H5 0.00005 0.00020 0.00031
H6 0.00010 -0.00002 0.00011
H7 -0.00017 -0.00056 0.00025
H8 -0.00011 -0.00049 0.00079
H9 0.00004 -0.00010 0.00081
H10 0.00018 0.00095 0.00191
H11 0.00022 -0.00010 0.00140
H12 0.00016 0.00014 0.00068
H13 -0.00026 0.00010 0.00143
H14 0.00007 0.00009 0.00060
H15 -0.00093 0.00028 0.00015
H16 -0.00032 -0.00024 0.00069
H17 -0.00066 -0.00003 0.00101
H18 0.00106 -0.00013 0.00102
H19 -0.00132 0.00016 -0.00051
H20 -0.00016 0.00058 -0.00001
H21 0.00064 0.00076 -0.00094
H22 0.00064 -0.00147 -0.00039
H23 0.00022 -0.00005 -0.00009
H24 -0.00114 0.00011 0.00060
H25 0.00055 0.00010 -0.00143
H26 0.00016 0.00037 -0.00205
H27 -0.00134 0.00117 0.00074
H28 0.00018 0.00055 -0.00018
H29 0.00047 0.00042 -0.00038
H30 0.00026 0.00313 -0.00362
H31 0.00016 -0.00159 -0.00616
H32 0.00087 -0.00022 -0.00045
H33 -0.00132 -0.00052 0.00007
H34 0.00003 -0.00067 0.00052
H35 0.00416 -0.00015 -0.00521
H36 0.00081 -0.00138 -0.00294
Zn1 -0.00033 0.00144 -0.00136
Zn2 0.00016 -0.00021 -0.00066
Zn3 0.00110 -0.00105 -0.00035
Zn4 -0.00046 -0.00133 -0.00014
Zn5 -0.00055 0.00074 -0.00111
Zn6 0.00070 0.00001 -0.00088
Zn7 0.00136 -0.00313 -0.00436
Zn8 -0.00138 0.00025 -0.00103
Zn9 0.00047 0.00007 -0.00101
Zn10 -0.00488 0.00231 -0.00259
Zn11 -0.00354 -0.00079 -0.00425
Zn12 0.00205 0.00078 -0.00115
Rb1 0.00107 -0.00024 -0.00094
Rb2 0.00020 -0.00036 -0.00206
Rb3 -0.00059 0.00034 -0.00138
Rb4 -0.00057 0.00012 -0.00229
Cs1 0.00077 -0.00021 -0.00065
Cs2 0.00109 0.00128 0.00381
Cs3 0.00001 0.00013 -0.00317
Cs4 -0.00233 -0.00327 0.03838
Au1 0.00167 0.00145 -0.00044
Au2 -0.00088 -0.00036 -0.00106
Au3 0.00277 0.00076 0.00028
Au4 -0.00131 -0.00028 -0.00036

Au1 moved by 0.01500 0.00001 0.00002
H1 -0.00004 0.00012 -0.00051
H2 -0.00048 -0.00043 0.00027
H3 0.00015 0.00010 0.00011
H4 0.00048 0.00050 -0.00026
H5 0.00004 0.00012 0.00077
H6 0.00015 -0.00021 -0.00020
H7 -0.00002 -0.00050 -0.00047
H8 0.00011 -0.00032 -0.00014
H9 -0.00011 0.00002 0.00005
H10 0.00009 0.00221 -0.00017
H11 0.00055 -0.00020 -0.00085
H12 0.00383 0.00311 0.00545
H13 -0.00016 0.00039 0.00038
H14 0.00029 0.00017 -0.00009
H15 -0.00111 0.00010 -0.00070
H16 -0.00095 -0.00166 -0.00001
H17 0.00282 0.00161 -0.00606
H18 0.00275 -0.00505 0.00249
H19 -0.00046 -0.00005 0.00034
H20 -0.00015 0.00007 0.00009
H21 0.00013 -0.00021 -0.00073
H22 -0.00015 -0.00004 -0.00021
H23 0.00007 -0.00004 -0.00048
H24 -0.00095 0.00052 0.00053
H25 0.00102 0.00101 -0.00263
H26 -0.00052 -0.00108 -0.00016
H27 0.00294 -0.00237 0.00317
H28 0.00011 0.00075 0.00091
H29 0.00016 0.00013 0.00035
H30 0.00122 0.00013 0.00009
H31 0.00777 0.00119 0.00624
H32 0.00076 0.00010 -0.00014
H33 0.00166 0.00471 0.00102
H34 -0.00035 -0.00029 0.00049
H35 -0.00066 -0.00027 -0.00022
H36 0.00093 -0.00012 0.00060
Zn1 0.00011 0.00105 -0.00053
Zn2 -0.00024 -0.00029 0.00006
Zn3 0.00093 -0.00066 0.00075
Zn4 0.01127 0.00358 0.01044
Zn5 0.00689 0.00149 0.00036
Zn6 0.00778 0.00155 -0.00318
Zn7 0.01004 -0.01155 0.00973
Zn8 -0.00037 -0.00188 -0.00153
Zn9 0.00595 0.00219 0.00078
Zn10 -0.00085 -0.00130 0.00046
Zn11 -0.00061 0.00096 -0.00070
Zn12 0.00018 0.00018 -0.00034
Rb1 -0.00004 -0.00063 0.00045
Rb2 0.00077 -0.00063 -0.00041
Rb3 0.00659 0.00030 0.00033
Rb4 -0.00104 0.00048 -0.00117
Cs1 0.00048 0.00002 0.00019
Cs2 0.00044 0.00014 -0.00026
Cs3 -0.00032 -0.00007 -0.00016
Cs4 0.00008 -0.00014 0.00090
Au1 -0.07422 0.00210 -0.02238
Au2 0.00372 -0.00096 -0.00258
Au3 0.00190 0.00041 0.00049
Au4 -0.00136 -0.00054 -0.00102

Au1 moved by -0.01500 -0.00001 -0.00002
H1 -0.00023 -0.00009 0.00058
H2 -0.00061 -0.00076 0.00044
H3 0.00021 -0.00039 -0.00031
H4 0.00053 0.00110 -0.00044
H5 -0.00009 0.00018 0.00016
H6 0.00000 0.00024 0.00028
H7 -0.00016 -0.00062 -0.00102
H8 0.00000 -0.00039 -0.00013
H9 0.00001 0.00007 0.00016
H10 0.00042 -0.00049 0.00148
H11 0.00010 0.00058 0.00142
H12 -0.00392 -0.00283 -0.00542
H13 -0.00015 0.00039 0.00047
H14 0.00019 0.00000 0.00001
H15 -0.00100 0.00006 -0.00053
H16 0.00040 0.00151 0.00021
H17 -0.00365 -0.00161 0.00652
H18 -0.00102 0.00461 -0.00170
H19 -0.00021 -0.00032 0.00012
H20 -0.00014 0.00014 0.00009
H21 0.00003 -0.00021 -0.00066
H22 -0.00012 -0.00003 -0.00024
H23 -0.00001 0.00023 -0.00028
H24 -0.00078 0.00050 0.00039
H25 -0.00064 -0.00197 0.00119
H26 0.00064 0.00029 -0.00067
H27 -0.00414 0.00239 -0.00270
H28 0.00010 0.00071 0.00093
H29 0.00013 0.00019 0.00038
H30 0.00131 0.00010 0.00026
H31 -0.00834 -0.00025 -0.00542
H32 0.00004 -0.00031 -0.00024
H33 -0.00387 -0.00461 -0.00235
H34 -0.00029 -0.00030 0.00036
H35 -0.00073 -0.00025 -0.00009
H36 0.00100 -0.00005 0.00080
Zn1 -0.00020 0.00089 -0.00040
Zn2 0.00012 -0.00002 0.00019
Zn3 0.00078 -0.00068 0.00061
Zn4 -0.01162 -0.00641 -0.00911
Zn5 -0.00780 -0.00015 -0.00092
Zn6 -0.00730 -0.00128 0.00335
Zn7 -0.00894 0.01386 -0.01013
Zn8 -0.00049 0.00092 0.00128
Zn9 -0.00442 -0.00383 0.00132
Zn10 -0.00101 -0.00130 0.00036
Zn11 -0.00070 0.00093 -0.00076
Zn12 0.00034 0.00018 -0.00041
Rb1 0.00207 0.00024 -0.00079
Rb2 -0.00017 -0.00007 0.00037
Rb3 -0.00800 0.00032 -0.00082
Rb4 0.00029 -0.00023 0.00076
Cs1 0.00048 0.00003 -0.00001
Cs2 -0.00002 0.00018 0.00004
Cs3 -0.00031 -0.00011 -0.00065
Cs4 -0.00062 -0.00039 0.00011
Au1 0.07836 -0.00056 0.02177
Au2 -0.00640 -0.00016 0.00032
Au3 0.00193 0.00045 0.00049
Au4 -0.00139 -0.00056 -0.00102

Au1 moved by -0.00080 0.01498 -0.00002
H1 -0.00009 0.00000 -0.00004
H2 -0.00053 -0.00056 0.00038
H3 0.00025 -0.00011 -0.00013
H4 0.00048 0.00072 -0.00035
H5 -0.00006 0.00021 0.00050
H6 -0.00002 -0.00001 0.00014
H7 -0.00005 -0.00051 -0.00052
H8 0.00003 -0.00035 -0.00006
H9 -0.00003 0.00004 0.00021
H10 0.00005 0.00278 0.00283
H11 0.00022 0.00307 -0.00433
H12 -0.00043 0.00079 0.00011
H13 -0.00014 0.00035 0.00055
H14 0.00022 0.00012 0.00003
H15 -0.00104 0.00011 -0.00055
H16 0.00070 0.00123 0.00279
H17 -0.00035 -0.00030 -0.00001
H18 0.00069 0.00171 0.00012
H19 -0.00025 -0.00012 0.00012
H20 -0.00012 0.00007 0.00004
H21 0.00010 -0.00022 -0.00069
H22 -0.00015 0.00000 -0.00016
H23 -0.00001 0.00004 -0.00035
H24 -0.00086 0.00051 0.00046
H25 -0.00054 0.00073 -0.00067
H26 -0.00073 0.00318 0.00098
H27 -0.00121 0.00157 -0.00080
H28 0.00010 0.00073 0.00101
H29 0.00013 0.00014 0.00047
H30 0.00129 0.00011 0.00024
H31 -0.00095 -0.00263 -0.00638
H32 0.00034 0.00000 -0.00026
H33 0.00073 0.00283 -0.00028
H34 -0.00033 -0.00033 0.00059
H35 -0.00073 -0.00027 -0.00009
H36 0.00099 -0.00008 0.00077
Zn1 -0.00009 0.00103 -0.00060
Zn2 -0.00004 -0.00023 -0.00001
Zn3 0.00084 -0.00069 0.00061
Zn4 0.00802 0.00463 0.02294
Zn5 -0.01022 0.01423 -0.01163
Zn6 0.00468 0.00343 -0.01184
Zn7 -0.01372 0.02483 -0.02640
Zn8 0.00103 -0.00092 0.00015
Zn9 0.00758 0.03296 0.01831
Zn10 -0.00098 -0.00127 0.00031
Zn11 -0.00067 0.00093 -0.00081
Zn12 0.00032 0.00019 -0.00045
Rb1 0.00105 -0.00004 0.00019
Rb2 0.00044 -0.00083 -0.00021
Rb3 -0.00100 -0.00007 0.00003
Rb4 -0.00054 0.00053 -0.00053
Cs1 0.00049 0.00001 -0.00004
Cs2 0.00012 0.00014 -0.00036
Cs3 -0.00031 -0.00007 -0.00049
Cs4 -0.00034 0.00001 -0.00030
Au1 0.00716 -0.11175 0.01761
Au2 -0.00209 0.01744 -0.00265
Au3 0.00190 0.00047 0.00049
Au4 -0.00134 -0.00051 -0.00100

Au1 moved by 0.00080 -0.01498 0.00002
H1 -0.00018 0.00002 0.00012
H2 -0.00056 -0.00064 0.00033
H3 0.00010 -0.00018 -0.00007
H4 0.00053 0.00088 -0.00035
H5 0.00001 0.00009 0.00043
H6 0.00018 0.00004 -0.00005
H7 -0.00014 -0.00062 -0.00097
H8 0.00007 -0.00036 -0.00022
H9 -0.00007 0.00004 -0.00001
H10 0.00044 -0.00107 -0.00164
H11 0.00041 -0.00260 0.00474
H12 0.00038 -0.00049 -0.00006
H13 -0.00017 0.00043 0.00028
H14 0.00026 0.00004 -0.00011
H15 -0.00107 0.00005 -0.00068
H16 -0.00126 -0.00144 -0.00272
H17 -0.00053 0.00027 0.00058
H18 0.00104 -0.00216 0.00068
H19 -0.00041 -0.00025 0.00034
H20 -0.00016 0.00014 0.00013
H21 0.00006 -0.00020 -0.00070
H22 -0.00013 -0.00007 -0.00028
H23 0.00008 0.00015 -0.00041
H24 -0.00086 0.00051 0.00046
H25 0.00091 -0.00169 -0.00076
H26 0.00083 -0.00391 -0.00174
H27 -0.00003 -0.00156 0.00123
H28 0.00012 0.00073 0.00082
H29 0.00016 0.00018 0.00025
H30 0.00124 0.00012 0.00010
H31 0.00052 0.00367 0.00711
H32 0.00046 -0.00021 -0.00013
H33 -0.00291 -0.00274 -0.00107
H34 -0.00031 -0.00026 0.00025
H35 -0.00067 -0.00025 -0.00023
H36 0.00094 -0.00010 0.00063
Zn1 0.00001 0.00091 -0.00032
Zn2 -0.00008 -0.00008 0.00026
Zn3 0.00087 -0.00065 0.00076
Zn4 -0.00871 -0.00749 -0.02228
Zn5 0.00883 -0.01190 0.01020
Zn6 -0.00426 -0.00331 0.01202
Zn7 0.01572 -0.02348 0.02738
Zn8 -0.00187 -0.00006 -0.00034
Zn9 -0.00538 -0.03202 -0.01510
Zn10 -0.00088 -0.00134 0.00051
Zn11 -0.00063 0.00096 -0.00064
Zn12 0.00020 0.00017 -0.00029
Rb1 0.00099 -0.00036 -0.00054
Rb2 0.00016 0.00014 0.00017
Rb3 -0.00041 0.00061 -0.00055
Rb4 -0.00021 -0.00027 0.00011
Cs1 0.00048 0.00003 0.00023
Cs2 0.00029 0.00018 0.00015
Cs3 -0.00032 -0.00011 -0.00032
Cs4 -0.00020 -0.00054 0.00131
Au1 -0.00384 0.11175 -0.01879
Au2 -0.00058 -0.01950 0.00035
Au3 0.00192 0.00038 0.00048
Au4 -0.00140 -0.00060 -0.00104

Au1 moved by -0.00198 -0.00056 0.01486
H1 -0.00014 0.00005 0.00013
H2 -0.00059 -0.00065 0.00034
H3 0.00027 -0.00020 -0.00015
H4 0.00053 0.00088 -0.00035
H5 -0.00004 0.00012 0.00042
H6 0.00002 0.00005 0.00008
H7 -0.00007 -0.00054 -0.00073
H8 0.00004 -0.00037 -0.00009
H9 0.00001 0.00007 0.00025
H10 0.00087 0.00211 0.00650
H11 0.00080 -0.00225 0.00371
H12 -0.00008 0.00051 -0.00057
H13 -0.00013 0.00037 0.00053
H14 0.00020 0.00007 0.00001
H15 -0.00102 0.00007 -0.00055
H16 -0.00026 0.00274 0.00061
H17 -0.00239 -0.00076 0.00254
H18 0.00086 0.00000 -0.00039
H19 -0.00018 -0.00012 0.00003
H20 -0.00009 0.00005 0.00000
H21 0.00009 -0.00018 -0.00066
H22 -0.00014 0.00000 -0.00015
H23 -0.00001 0.00002 -0.00025
H24 -0.00083 0.00049 0.00040
H25 0.00106 0.00123 -0.00022
H26 0.00007 0.00242 0.00185
H27 -0.00101 0.00027 0.00141
H28 0.00006 0.00077 0.00100
H29 0.00012 0.00011 0.00049
H30 0.00126 0.00019 0.00024
H31 -0.00221 0.01091 0.09861
H32 0.00030 0.00030 -0.00013
H33 -0.00009 0.00167 -0.00059
H34 -0.00035 -0.00030 0.00059
H35 -0.00061 -0.00027 -0.00014
H36 0.00093 -0.00017 0.00065
Zn1 -0.00020 0.00095 -0.00053
Zn2 0.00002 -0.00014 0.00008
Zn3 0.00079 -0.00067 0.00062
Zn4 0.01288 0.02035 0.03589
Zn5 0.00247 -0.01058 0.00715
Zn6 -0.01496 -0.01131 0.04103
Zn7 0.01727 -0.03745 0.01544
Zn8 -0.00016 -0.00235 0.00042
Zn9 -0.00048 0.00243 0.00382
Zn10 -0.00093 -0.00133 0.00033
Zn11 -0.00057 0.00095 -0.00082
Zn12 0.00022 0.00019 -0.00048
Rb1 0.00134 -0.00020 0.00017
Rb2 0.00026 -0.00033 0.00000
Rb3 -0.00124 0.00053 -0.00072
Rb4 -0.00048 0.00008 0.00029
Cs1 0.00047 0.00002 -0.00006
Cs2 0.00009 0.00000 -0.00072
Cs3 -0.00031 -0.00009 -0.00053
Cs4 -0.00057 0.00023 0.00039
Au1 -0.01032 0.02195 -0.21661
Au2 -0.00345 -0.00277 -0.00007
Au3 0.00193 0.00044 0.00051
Au4 -0.00136 -0.00053 -0.00106

Au1 moved by 0.00198 0.00056 -0.01486
H1 -0.00013 -0.00003 -0.00006
H2 -0.00049 -0.00055 0.00036
H3 0.00008 -0.00009 -0.00005
H4 0.00048 0.00071 -0.00035
H5 -0.00002 0.00018 0.00052
H6 0.00015 -0.00002 0.00000
H7 -0.00013 -0.00059 -0.00077
H8 0.00007 -0.00034 -0.00018
H9 -0.00011 0.00001 -0.00005
H10 -0.00040 -0.00047 -0.00553
H11 -0.00018 0.00280 -0.00332
H12 0.00000 -0.00022 0.00064
H13 -0.00018 0.00042 0.00031
H14 0.00028 0.00010 -0.00009
H15 -0.00109 0.00009 -0.00069
H16 -0.00030 -0.00295 -0.00045
H17 0.00157 0.00075 -0.00202
H18 0.00090 -0.00047 0.00124
H19 -0.00048 -0.00026 0.00043
H20 -0.00020 0.00015 0.00018
H21 0.00007 -0.00024 -0.00073
H22 -0.00014 -0.00007 -0.00030
H23 0.00007 0.00018 -0.00051
H24 -0.00090 0.00053 0.00052
H25 -0.00069 -0.00225 -0.00118
H26 0.00004 -0.00316 -0.00267
H27 -0.00021 -0.00026 -0.00098
H28 0.00015 0.00068 0.00083
H29 0.00018 0.00022 0.00023
H30 0.00127 0.00003 0.00011
H31 0.00252 -0.01010 -0.08907
H32 0.00050 -0.00051 -0.00027
H33 -0.00214 -0.00160 -0.00081
H34 -0.00029 -0.00029 0.00025
H35 -0.00079 -0.00025 -0.00017
H36 0.00100 -0.00001 0.00075
Zn1 0.00012 0.00100 -0.00040
Zn2 -0.00014 -0.00017 0.00017
Zn3 0.00093 -0.00066 0.00074
Zn4 -0.01417 -0.02435 -0.03608
Zn5 -0.00346 0.01213 -0.00784
Zn6 0.01642 0.01252 -0.04405
Zn7 -0.01545 0.03869 -0.01541
Zn8 -0.00068 0.00140 -0.00059
Zn9 0.00206 -0.00389 -0.00158
Zn10 -0.00094 -0.00127 0.00049
Zn11 -0.00073 0.00095 -0.00064
Zn12 0.00030 0.00016 -0.00027
Rb1 0.00070 -0.00020 -0.00052
Rb2 0.00034 -0.00036 -0.00004
Rb3 -0.00015 0.00002 0.00023
Rb4 -0.00026 0.00017 -0.00072
Cs1 0.00049 0.00002 0.00024
Cs2 0.00032 0.00032 0.00052
Cs3 -0.00033 -0.00009 -0.00027
Cs4 0.00002 -0.00075 0.00062
Au1 0.01285 -0.01925 0.21202
Au2 0.00077 0.00164 -0.00226
Au3 0.00190 0.00041 0.00047
Au4 -0.00139 -0.00057 -0.00097

Au2 moved by 0.01500 0.00001 0.00002
H1 -0.00015 0.00001 0.00006
H2 -0.00050 -0.00076 0.00027
H3 0.00008 -0.00014 -0.00002
H4 0.00037 0.00095 -0.00027
H5 -0.00004 0.00012 0.00047
H6 0.00013 0.00001 0.00002
H7 -0.00011 -0.00053 -0.00077
H8 0.00007 -0.00038 -0.00018
H9 -0.00010 0.00006 -0.00003
H10 0.00115 0.00258 -0.00118
H11 -0.00023 -0.00050 0.00057
H12 0.00347 -0.00220 0.00288
H13 -0.00019 0.00042 0.00041
H14 0.00030 0.00008 -0.00013
H15 -0.00110 0.00003 -0.00074
H16 0.00806 0.00116 0.00904
H17 -0.00003 0.00021 0.00032
H18 0.00364 0.00443 0.00210
H19 -0.00037 -0.00048 0.00033
H20 -0.00010 0.00007 0.00037
H21 0.00013 -0.00035 -0.00094
H22 -0.00010 0.00003 -0.00060
H23 0.00011 0.00030 -0.00049
H24 -0.00088 0.00070 0.00066
H25 0.00002 0.00077 -0.00203
H26 0.00036 -0.00070 -0.00192
H27 0.00279 0.00314 0.00582
H28 0.00016 0.00073 0.00103
H29 0.00021 0.00019 0.00032
H30 0.00120 0.00008 0.00009
H31 -0.00099 -0.00117 0.00053
H32 0.00349 0.00142 -0.00625
H33 0.00066 -0.00485 0.00147
H34 -0.00032 -0.00028 0.00034
H35 -0.00069 -0.00022 -0.00020
H36 0.00093 -0.00007 0.00063
Zn1 0.00009 0.00096 -0.00037
Zn2 -0.00018 -0.00017 0.00018
Zn3 0.00092 -0.00065 0.00074
Zn4 0.00941 -0.01475 0.00988
Zn5 0.00492 0.00373 -0.00065
Zn6 0.00019 -0.00128 -0.00133
Zn7 0.01299 0.00662 0.00964
Zn8 0.00613 0.00062 -0.00281
Zn9 0.00837 -0.00001 0.00140
Zn10 -0.00081 -0.00126 0.00042
Zn11 -0.00061 0.00096 -0.00064
Zn12 0.00015 0.00011 -0.00037
Rb1 0.00841 -0.00015 0.00030
Rb2 0.00056 -0.00021 0.00058
Rb3 -0.00179 -0.00021 0.00035
Rb4 -0.00010 0.00016 -0.00040
Cs1 0.00048 0.00003 0.00033
Cs2 -0.00031 0.00050 -0.00101
Cs3 -0.00033 -0.00009 -0.00028
Cs4 0.00015 -0.00048 0.00010
Au1 0.00708 0.00022 -0.00199
Au2 -0.07768 0.00066 -0.02549
Au3 0.00190 0.00041 0.00047
Au4 -0.00140 -0.00058 -0.00102

Au2 moved by -0.01500 -0.00001 -0.00002
H1 -0.00012 0.00001 0.00002
H2 -0.00058 -0.00044 0.00043
H3 0.00027 -0.00016 -0.00018
H4 0.00065 0.00064 -0.00042
H5 -0.00001 0.00018 0.00046
H6 0.00003 0.00002 0.00006
H7 -0.00008 -0.00059 -0.00074
H8 0.00004 -0.00033 -0.00010
H9 0.00000 0.00003 0.00023
H10 -0.00065 -0.00086 0.00234
H11 0.00087 0.00096 -0.00005
H12 -0.00359 0.00255 -0.00282
H13 -0.00012 0.00037 0.00042
H14 0.00018 0.00008 0.00004
H15 -0.00101 0.00012 -0.00051
H16 -0.00851 -0.00116 -0.00846
H17 -0.00085 -0.00022 0.00022
H18 -0.00189 -0.00492 -0.00129
H19 -0.00030 0.00011 0.00013
H20 -0.00019 0.00014 -0.00019
H21 0.00004 -0.00007 -0.00044
H22 -0.00018 -0.00010 0.00016
H23 -0.00004 -0.00011 -0.00027
H24 -0.00085 0.00032 0.00026
H25 0.00035 -0.00173 0.00044
H26 -0.00025 -0.00001 0.00104
H27 -0.00402 -0.00307 -0.00533
H28 0.00005 0.00072 0.00079
H29 0.00009 0.00014 0.00040
H30 0.00132 0.00015 0.00025
H31 0.00047 0.00225 0.00079
H32 -0.00273 -0.00164 0.00595
H33 -0.00283 0.00491 -0.00278
H34 -0.00032 -0.00030 0.00050
H35 -0.00070 -0.00029 -0.00012
H36 0.00099 -0.00012 0.00076
Zn1 -0.00017 0.00097 -0.00054
Zn2 0.00005 -0.00014 0.00008
Zn3 0.00079 -0.00069 0.00063
Zn4 -0.00966 0.01215 -0.00867
Zn5 -0.00575 -0.00252 0.00014
Zn6 0.00018 0.00142 0.00163
Zn7 -0.01178 -0.00409 -0.01016
Zn8 -0.00710 -0.00170 0.00268
Zn9 -0.00676 -0.00176 0.00075
Zn10 -0.00105 -0.00135 0.00041
Zn11 -0.00069 0.00094 -0.00081
Zn12 0.00036 0.00025 -0.00037
Rb1 -0.00637 -0.00030 -0.00068
Rb2 0.00003 -0.00048 -0.00060
Rb3 0.00040 0.00076 -0.00089
Rb4 -0.00066 0.00009 -0.00002
Cs1 0.00048 0.00002 -0.00013
Cs2 0.00073 -0.00019 0.00078
Cs3 -0.00031 -0.00009 -0.00052
Cs4 -0.00069 -0.00004 0.00093
Au1 -0.00304 0.00117 0.00096
Au2 0.07489 -0.00193 0.02292
Au3 0.00192 0.00044 0.00051
Au4 -0.00135 -0.00053 -0.00102

Au2 moved by -0.00080 0.01498 -0.00002
H1 -0.00017 0.00004 0.00010
H2 -0.00059 -0.00066 0.00039
H3 0.00018 -0.00016 -0.00011
H4 0.00057 0.00086 -0.00045
H5 0.00001 0.00012 0.00042
H6 0.00009 0.00001 0.00006
H7 -0.00011 -0.00057 -0.00068
H8 0.00004 -0.00038 -0.00002
H9 -0.00003 0.00004 0.00017
H10 -0.00055 0.00206 0.00064
H11 -0.00047 0.00385 0.00146
H12 -0.00061 0.00178 -0.00101
H13 -0.00015 0.00036 0.00056
H14 0.00020 0.00006 0.00003
H15 -0.00103 0.00009 -0.00054
H16 -0.00153 -0.00332 -0.00575
H17 -0.00049 0.00009 0.00023
H18 0.00264 0.00263 0.00078
H19 -0.00036 -0.00027 0.00021
H20 -0.00017 0.00016 0.00013
H21 0.00002 -0.00024 -0.00058
H22 -0.00013 -0.00004 -0.00029
H23 0.00005 0.00013 -0.00034
H24 -0.00081 0.00056 0.00041
H25 -0.00014 0.00137 0.00123
H26 -0.00002 0.00233 -0.00464
H27 -0.00121 0.00060 0.00026
H28 0.00012 0.00075 0.00105
H29 0.00014 0.00016 0.00045
H30 0.00129 0.00010 0.00025
H31 0.00058 0.00194 0.00325
H32 0.00048 -0.00033 -0.00043
H33 -0.00120 0.00203 -0.00091
H34 -0.00031 -0.00033 0.00054
H35 -0.00073 -0.00024 -0.00009
H36 0.00099 -0.00005 0.00079
Zn1 -0.00010 0.00099 -0.00055
Zn2 0.00001 -0.00012 0.00005
Zn3 0.00083 -0.00069 0.00059
Zn4 -0.01491 0.02271 -0.02608
Zn5 0.00582 0.03150 0.01582
Zn6 0.00173 -0.00033 0.00042
Zn7 0.00981 0.00751 0.02316
Zn8 0.00387 0.00239 -0.01156
Zn9 -0.00853 0.01123 -0.00914
Zn10 -0.00099 -0.00127 0.00030
Zn11 -0.00068 0.00093 -0.00080
Zn12 0.00030 0.00016 -0.00047
Rb1 0.00073 -0.00054 0.00012
Rb2 0.00030 -0.00005 -0.00073
Rb3 -0.00066 0.00045 0.00009
Rb4 -0.00049 0.00010 -0.00049
Cs1 0.00049 0.00004 0.00000
Cs2 0.00001 0.00051 -0.00045
Cs3 -0.00031 -0.00010 -0.00055
Cs4 -0.00020 -0.00054 0.00036
Au1 0.00132 0.01964 -0.00200
Au2 0.00448 -0.10999 0.01481
Au3 0.00192 0.00047 0.00050
Au4 -0.00138 -0.00051 -0.00101

Au2 moved by 0.00080 -0.01498 0.00002
H1 -0.00010 -0.00003 -0.00002
H2 -0.00050 -0.00053 0.00032
H3 0.00017 -0.00014 -0.00010
H4 0.00044 0.00073 -0.00024
H5 -0.00006 0.00018 0.00051
H6 0.00007 0.00002 0.00003
H7 -0.00008 -0.00055 -0.00082
H8 0.00007 -0.00033 -0.00025
H9 -0.00007 0.00005 0.00004
H10 0.00105 -0.00035 0.00050
H11 0.00113 -0.00345 -0.00101
H12 0.00052 -0.00142 0.00110
H13 -0.00016 0.00042 0.00027
H14 0.00028 0.00011 -0.00012
H15 -0.00109 0.00007 -0.00070
H16 0.00092 0.00324 0.00650
H17 -0.00039 -0.00011 0.00032
H18 -0.00091 -0.00311 0.00004
H19 -0.00030 -0.00010 0.00025
H20 -0.00011 0.00005 0.00004
H21 0.00014 -0.00018 -0.00081
H22 -0.00015 -0.00004 -0.00015
H23 0.00002 0.00006 -0.00042
H24 -0.00091 0.00046 0.00051
H25 0.00052 -0.00232 -0.00270
H26 0.00014 -0.00314 0.00391
H27 -0.00006 -0.00054 0.00021
H28 0.00009 0.00070 0.00077
H29 0.00016 0.00017 0.00027
H30 0.00124 0.00012 0.00009
H31 -0.00109 -0.00081 -0.00181
H32 0.00032 0.00014 0.00002
H33 -0.00098 -0.00197 -0.00042
H34 -0.00033 -0.00025 0.00030
H35 -0.00067 -0.00028 -0.00023
H36 0.00094 -0.00013 0.00060
Zn1 0.00002 0.00096 -0.00037
Zn2 -0.00014 -0.00018 0.00020
Zn3 0.00088 -0.00065 0.00078
Zn4 0.01379 -0.02440 0.02595
Zn5 -0.00732 -0.03284 -0.01743
Zn6 -0.00139 0.00051 -0.00018
Zn7 -0.00825 -0.00496 -0.02299
Zn8 -0.00479 -0.00331 0.01143
Zn9 0.01062 -0.01395 0.01216
Zn10 -0.00087 -0.00134 0.00052
Zn11 -0.00062 0.00096 -0.00065
Zn12 0.00021 0.00020 -0.00028
Rb1 0.00132 0.00016 -0.00048
Rb2 0.00029 -0.00063 0.00071
Rb3 -0.00074 0.00011 -0.00061
Rb4 -0.00026 0.00014 0.00006
Cs1 0.00048 0.00001 0.00019
Cs2 0.00040 -0.00019 0.00024
Cs3 -0.00032 -0.00008 -0.00026
Cs4 -0.00034 0.00002 0.00067
Au1 0.00269 -0.01731 0.00101
Au2 -0.00646 0.11024 -0.01695
Au3 0.00191 0.00038 0.00048
Au4 -0.00136 -0.00060 -0.00103

Au2 moved by -0.00198 -0.00056 0.01486
H1 -0.00016 0.00006 0.00011
H2 -0.00056 -0.00064 0.00047
H3 0.00020 -0.00018 -0.00018
H4 0.00064 0.00083 -0.00052
H5 0.00003 0.00011 0.00038
H6 0.00008 0.00006 0.00009
H7 -0.00016 -0.00052 -0.00072
H8 0.00002 -0.00042 -0.00001
H9 -0.00005 0.00011 0.00015
H10 0.00117 0.00263 0.00106
H11 0.00038 0.00293 0.00249
H12 -0.00058 0.00059 0.00123
H13 -0.00018 0.00039 0.00057
H14 0.00031 0.00005 0.00000
H15 -0.00107 0.00001 -0.00062
H16 0.00028 0.01158 0.08503
H17 -0.00053 0.00040 0.00036
H18 0.00182 0.00127 0.00053
H19 -0.00029 -0.00010 0.00023
H20 -0.00017 0.00008 0.00003
H21 0.00004 -0.00020 -0.00064
H22 -0.00012 0.00001 -0.00015
H23 -0.00002 0.00004 -0.00039
H24 -0.00079 0.00049 0.00040
H25 0.00072 0.00078 0.00544
H26 0.00046 -0.00289 0.00331
H27 -0.00084 0.00028 -0.00049
H28 0.00011 0.00074 0.00095
H29 0.00012 0.00015 0.00043
H30 0.00134 0.00013 0.00032
H31 -0.00026 0.00361 0.00129
H32 -0.00165 -0.00084 0.00214
H33 -0.00116 0.00038 -0.00155
H34 -0.00031 -0.00032 0.00052
H35 -0.00073 -0.00026 -0.00010
H36 0.00099 -0.00009 0.00077
Zn1 -0.00005 0.00094 -0.00051
Zn2 -0.00005 -0.00009 0.00004
Zn3 0.00090 -0.00067 0.00058
Zn4 0.01491 -0.03854 0.01517
Zn5 -0.00186 0.00365 0.00235
Zn6 0.00044 -0.00184 0.00059
Zn7 0.01483 0.02474 0.03728
Zn8 -0.01599 -0.01255 0.04209
Zn9 0.00345 -0.01231 0.00874
Zn10 -0.00107 -0.00132 0.00033
Zn11 -0.00070 0.00093 -0.00080
Zn12 0.00034 0.00020 -0.00042
Rb1 0.00062 0.00003 -0.00064
Rb2 -0.00016 0.00026 -0.00008
Rb3 -0.00036 0.00029 0.00008
Rb4 -0.00050 -0.00007 -0.00076
Cs1 0.00048 0.00002 -0.00004
Cs2 0.00009 0.00012 0.00033
Cs3 -0.00032 -0.00010 -0.00057
Cs4 -0.00040 -0.00025 0.00052
Au1 -0.00007 -0.00149 0.00062
Au2 -0.01418 0.01695 -0.20729
Au3 0.00192 0.00044 0.00046
Au4 -0.00136 -0.00055 -0.00100

Au2 moved by 0.00198 0.00056 -0.01486
H1 -0.00011 -0.00004 -0.00003
H2 -0.00053 -0.00055 0.00023
H3 0.00015 -0.00012 -0.00002
H4 0.00038 0.00077 -0.00018
H5 -0.00008 0.00020 0.00055
H6 0.00008 -0.00003 0.00000
H7 -0.00003 -0.00060 -0.00078
H8 0.00009 -0.00029 -0.00027
H9 -0.00006 -0.00002 0.00005
H10 -0.00067 -0.00085 0.00005
H11 0.00026 -0.00252 -0.00198
H12 0.00049 -0.00024 -0.00114
H13 -0.00014 0.00040 0.00026
H14 0.00017 0.00011 -0.00008
H15 -0.00104 0.00015 -0.00062
H16 -0.00196 -0.01156 -0.09259
H17 -0.00034 -0.00041 0.00020
H18 -0.00004 -0.00172 0.00035
H19 -0.00037 -0.00027 0.00023
H20 -0.00012 0.00013 0.00014
H21 0.00011 -0.00021 -0.00074
H22 -0.00017 -0.00008 -0.00029
H23 0.00009 0.00015 -0.00037
H24 -0.00093 0.00053 0.00052
H25 -0.00033 -0.00166 -0.00670
H26 -0.00032 0.00201 -0.00403
H27 -0.00040 -0.00021 0.00095
H28 0.00011 0.00071 0.00087
H29 0.00017 0.00018 0.00029
H30 0.00119 0.00010 0.00003
H31 -0.00025 -0.00247 0.00006
H32 0.00240 0.00063 -0.00250
H33 -0.00105 -0.00030 0.00018
H34 -0.00033 -0.00027 0.00032
H35 -0.00066 -0.00026 -0.00022
H36 0.00093 -0.00009 0.00062
Zn1 -0.00002 0.00100 -0.00041
Zn2 -0.00007 -0.00021 0.00021
Zn3 0.00081 -0.00067 0.00079
Zn4 -0.01584 0.03699 -0.01437
Zn5 0.00099 -0.00259 -0.00299
Zn6 -0.00009 0.00197 -0.00036
Zn7 -0.01265 -0.02100 -0.03624
Zn8 0.01407 0.01057 -0.03915
Zn9 -0.00176 0.01034 -0.00645
Zn10 -0.00079 -0.00129 0.00049
Zn11 -0.00060 0.00096 -0.00065
Zn12 0.00018 0.00016 -0.00032
Rb1 0.00141 -0.00042 0.00025
Rb2 0.00076 -0.00095 0.00007
Rb3 -0.00103 0.00026 -0.00060
Rb4 -0.00024 0.00032 0.00033
Cs1 0.00048 0.00002 0.00024
Cs2 0.00031 0.00020 -0.00053
Cs3 -0.00031 -0.00009 -0.00023
Cs4 -0.00015 -0.00027 0.00052
Au1 0.00410 0.00288 -0.00158
Au2 0.01323 -0.01933 0.20818
Au3 0.00191 0.00041 0.00052
Au4 -0.00139 -0.00056 -0.00104

Au3 moved by 0.01500 0.00001 0.00002
H1 -0.00023 0.00005 0.00007
H2 -0.00057 -0.00063 0.00040
H3 0.00024 -0.00017 -0.00012
H4 0.00052 0.00081 -0.00037
H5 -0.00003 0.00009 0.00048
H6 -0.00001 0.00004 0.00019
H7 0.00098 0.00077 -0.00234
H8 -0.00042 -0.00128 -0.00029
H9 0.00316 -0.00226 0.00283
H10 0.00025 0.00087 0.00064
H11 0.00032 0.00021 0.00026
H12 -0.00007 0.00015 -0.00003
H13 0.00815 -0.00062 -0.00280
H14 0.00068 0.00017 0.00000
H15 0.00117 0.00424 0.00139
H16 -0.00029 -0.00008 0.00015
H17 -0.00041 -0.00001 0.00025
H18 0.00086 -0.00025 0.00038
H19 -0.00032 -0.00019 0.00003
H20 0.00005 0.00046 -0.00014
H21 0.00008 0.00009 -0.00048
H22 -0.00024 -0.00049 -0.00004
H23 0.00008 0.00014 -0.00024
H24 -0.00075 0.00022 0.00035
H25 0.00024 -0.00043 -0.00055
H26 0.00010 -0.00037 -0.00039
H27 -0.00066 -0.00001 0.00021
H28 -0.00008 0.00194 -0.00005
H29 0.00047 -0.00052 -0.00082
H30 0.00357 0.00305 0.00567
H31 -0.00025 0.00054 0.00066
H32 0.00037 -0.00007 -0.00018
H33 -0.00112 0.00007 -0.00069
H34 -0.00093 -0.00231 0.00011
H35 0.00286 0.00138 -0.00630
H36 0.00266 -0.00472 0.00274
Zn1 0.00527 -0.00723 0.00825
Zn2 -0.00012 -0.00091 -0.00126
Zn3 0.00623 0.00183 0.00064
Zn4 -0.00009 -0.00127 0.00074
Zn5 -0.00038 0.00061 -0.00027
Zn6 0.00010 0.00006 0.00014
Zn7 0.00069 0.00123 -0.00041
Zn8 -0.00049 -0.00058 -0.00017
Zn9 0.00080 -0.00083 0.00109
Zn10 0.00851 0.00141 0.00848
Zn11 0.00572 0.00203 0.00028
Zn12 0.00995 0.00266 -0.00592
Rb1 0.00102 -0.00020 -0.00013
Rb2 0.00060 -0.00034 -0.00011
Rb3 -0.00069 0.00029 -0.00015
Rb4 -0.00008 0.00015 0.00015
Cs1 -0.00090 -0.00083 0.00058
Cs2 0.00060 -0.00009 -0.00049
Cs3 0.01206 -0.00067 -0.00067
Cs4 -0.00089 0.00019 -0.00043
Au1 0.00200 0.00066 -0.00052
Au2 -0.00135 -0.00053 -0.00111
Au3 -0.07298 0.00292 -0.00753
Au4 0.00397 -0.00145 -0.00213

Au3 moved by -0.01500 -0.00001 -0.00002
H1 -0.00004 -0.00003 0.00001
H2 -0.00052 -0.00057 0.00031
H3 0.00011 -0.00013 -0.00008
H4 0.00050 0.00078 -0.00032
H5 -0.00003 0.00021 0.00045
H6 0.00018 -0.00001 -0.00010
H7 -0.00116 -0.00194 0.00084
H8 0.00054 0.00056 -0.00001
H9 -0.00323 0.00232 -0.00262
H10 0.00025 0.00083 0.00052
H11 0.00032 0.00024 0.00023
H12 0.00001 0.00016 0.00010
H13 -0.00834 0.00125 0.00315
H14 -0.00020 -0.00001 -0.00008
H15 -0.00328 -0.00409 -0.00260
H16 -0.00025 -0.00009 0.00004
H17 -0.00047 -0.00002 0.00030
H18 0.00091 -0.00023 0.00046
H19 -0.00034 -0.00018 0.00044
H20 -0.00034 -0.00025 0.00031
H21 0.00008 -0.00051 -0.00090
H22 -0.00003 0.00042 -0.00040
H23 -0.00001 0.00005 -0.00052
H24 -0.00098 0.00080 0.00058
H25 0.00013 -0.00050 -0.00088
H26 0.00001 -0.00040 -0.00041
H27 -0.00059 0.00006 0.00025
H28 0.00028 -0.00046 0.00204
H29 -0.00019 0.00078 0.00163
H30 -0.00107 -0.00284 -0.00537
H31 -0.00026 0.00056 0.00068
H32 0.00042 -0.00014 -0.00020
H33 -0.00109 0.00002 -0.00066
H34 0.00029 0.00175 0.00074
H35 -0.00420 -0.00188 0.00590
H36 -0.00077 0.00457 -0.00139
Zn1 -0.00555 0.00935 -0.00906
Zn2 -0.00002 0.00065 0.00152
Zn3 -0.00453 -0.00321 0.00069
Zn4 -0.00027 -0.00133 0.00074
Zn5 -0.00046 0.00061 -0.00027
Zn6 0.00025 0.00012 0.00016
Zn7 0.00054 0.00108 -0.00027
Zn8 -0.00035 -0.00041 -0.00009
Zn9 0.00074 -0.00081 0.00104
Zn10 -0.01036 -0.00414 -0.00766
Zn11 -0.00708 -0.00006 -0.00176
Zn12 -0.00925 -0.00217 0.00490
Rb1 0.00102 -0.00020 -0.00023
Rb2 0.00001 -0.00036 0.00009
Rb3 -0.00071 0.00027 -0.00038
Rb4 -0.00067 0.00009 -0.00057
Cs1 0.00186 0.00088 -0.00038
Cs2 -0.00019 0.00040 0.00026
Cs3 -0.01290 0.00057 -0.00004
Cs4 0.00034 -0.00071 0.00145
Au1 0.00203 0.00068 -0.00055
Au2 -0.00133 -0.00054 -0.00111
Au3 0.07698 -0.00212 0.00906
Au4 -0.00674 0.00030 0.00006

Au3 moved by -0.00080 0.01498 -0.00002
H1 -0.00005 0.00007 -0.00002
H2 -0.00053 -0.00063 0.00032
H3 0.00017 -0.00013 -0.00010
H4 0.00049 0.00083 -0.00030
H5 -0.00004 0.00010 0.00046
H6 0.00008 -0.00001 0.00006
H7 -0.00105 0.00038 -0.00048
H8 -0.00089 0.00332 0.00101
H9 -0.00088 0.00166 -0.00125
H10 0.00024 0.00084 0.00063
H11 0.00032 0.00020 0.00036
H12 0.00000 0.00016 0.00010
H13 -0.00046 -0.00257 -0.00634
H14 0.00017 0.00018 -0.00009
H15 0.00054 0.00322 0.00012
H16 -0.00025 -0.00011 0.00023
H17 -0.00047 -0.00003 0.00034
H18 0.00091 -0.00023 0.00048
H19 -0.00033 -0.00020 0.00022
H20 -0.00006 0.00018 0.00009
H21 0.00020 -0.00023 -0.00069
H22 -0.00024 -0.00011 -0.00019
H23 0.00004 0.00014 -0.00038
H24 -0.00104 0.00061 0.00051
H25 0.00018 -0.00045 -0.00057
H26 0.00005 -0.00040 -0.00031
H27 -0.00061 0.00002 0.00030
H28 -0.00060 0.00238 0.00302
H29 0.00022 0.00302 -0.00409
H30 0.00069 0.00046 0.00007
H31 -0.00023 0.00051 0.00078
H32 0.00038 -0.00009 -0.00013
H33 -0.00108 0.00008 -0.00060
H34 0.00025 0.00114 0.00302
H35 -0.00064 -0.00047 -0.00034
H36 0.00086 0.00211 0.00053
Zn1 -0.01081 0.02499 -0.02766
Zn2 0.00155 -0.00051 0.00062
Zn3 0.00590 0.03247 0.01882
Zn4 -0.00025 -0.00129 0.00066
Zn5 -0.00044 0.00059 -0.00036
Zn6 0.00024 0.00013 0.00008
Zn7 0.00057 0.00119 -0.00044
Zn8 -0.00038 -0.00051 -0.00023
Zn9 0.00074 -0.00084 0.00099
Zn10 0.00560 0.00495 0.02359
Zn11 -0.00952 0.01492 -0.01320
Zn12 0.00550 0.00347 -0.01158
Rb1 0.00102 -0.00021 -0.00031
Rb2 0.00018 -0.00038 -0.00031
Rb3 -0.00069 0.00028 -0.00035
Rb4 -0.00040 0.00038 -0.00102
Cs1 0.00045 0.00010 0.00036
Cs2 0.00025 -0.00013 -0.00026
Cs3 -0.00176 -0.00085 0.00008
Cs4 -0.00047 0.00009 0.00020
Au1 0.00200 0.00071 -0.00053
Au2 -0.00136 -0.00049 -0.00110
Au3 0.00825 -0.11182 0.01767
Au4 -0.00251 0.01681 -0.00251

Au3 moved by 0.00080 -0.01498 0.00002
H1 -0.00022 -0.00005 0.00010
H2 -0.00056 -0.00057 0.00038
H3 0.00018 -0.00017 -0.00010
H4 0.00052 0.00077 -0.00040
H5 -0.00002 0.00020 0.00047
H6 0.00008 0.00004 0.00003
H7 0.00085 -0.00153 -0.00101
H8 0.00098 -0.00397 -0.00125
H9 0.00081 -0.00161 0.00143
H10 0.00026 0.00086 0.00052
H11 0.00033 0.00025 0.00013
H12 -0.00006 0.00015 -0.00003
H13 0.00028 0.00328 0.00667
H14 0.00031 -0.00002 0.00000
H15 -0.00262 -0.00306 -0.00134
H16 -0.00029 -0.00006 -0.00005
H17 -0.00041 0.00001 0.00020
H18 0.00085 -0.00025 0.00035
H19 -0.00033 -0.00017 0.00024
H20 -0.00023 0.00003 0.00008
H21 -0.00004 -0.00019 -0.00070
H22 -0.00005 0.00004 -0.00026
H23 0.00003 0.00005 -0.00038
H24 -0.00069 0.00041 0.00042
H25 0.00018 -0.00049 -0.00086
H26 0.00006 -0.00038 -0.00049
H27 -0.00066 0.00003 0.00015
H28 0.00081 -0.00091 -0.00117
H29 0.00007 -0.00266 0.00472
H30 0.00185 -0.00025 0.00027
H31 -0.00028 0.00059 0.00055
H32 0.00042 -0.00011 -0.00025
H33 -0.00113 0.00002 -0.00076
H34 -0.00088 -0.00176 -0.00227
H35 -0.00075 -0.00006 0.00004
H36 0.00105 -0.00225 0.00083
Zn1 0.01128 -0.02401 0.02847
Zn2 -0.00167 0.00021 -0.00030
Zn3 -0.00369 -0.03126 -0.01627
Zn4 -0.00012 -0.00131 0.00082
Zn5 -0.00039 0.00063 -0.00018
Zn6 0.00010 0.00006 0.00022
Zn7 0.00067 0.00112 -0.00023
Zn8 -0.00046 -0.00048 -0.00003
Zn9 0.00080 -0.00080 0.00114
Zn10 -0.00771 -0.00778 -0.02364
Zn11 0.00772 -0.01194 0.01082
Zn12 -0.00490 -0.00318 0.01069
Rb1 0.00102 -0.00019 -0.00005
Rb2 0.00042 -0.00031 0.00030
Rb3 -0.00070 0.00027 -0.00018
Rb4 -0.00035 -0.00014 0.00059
Cs1 0.00051 -0.00006 -0.00018
Cs2 0.00016 0.00044 0.00003
Cs3 0.00114 0.00065 -0.00087
Cs4 -0.00007 -0.00061 0.00081
Au1 0.00203 0.00063 -0.00055
Au2 -0.00133 -0.00058 -0.00112
Au3 -0.00496 0.11133 -0.01698
Au4 -0.00026 -0.01887 0.00041

Au3 moved by -0.00198 -0.00056 0.01486
H1 -0.00001 0.00007 -0.00006
H2 -0.00052 -0.00064 0.00032
H3 0.00017 -0.00001 -0.00005
H4 0.00050 0.00084 -0.00031
H5 -0.00002 0.00010 0.00049
H6 0.00010 -0.00011 -0.00005
H7 0.00082 0.00154 -0.00056
H8 -0.00020 0.00236 0.00220
H9 0.00020 -0.00009 0.00180
H10 0.00020 0.00090 0.00060
H11 0.00029 0.00016 0.00037
H12 -0.00003 0.00022 0.00005
H13 -0.01002 0.01074 0.09075
H14 0.00018 0.00059 0.00002
H15 0.00006 0.00241 -0.00029
H16 -0.00028 -0.00008 0.00024
H17 -0.00036 -0.00003 0.00031
H18 0.00085 -0.00031 0.00039
H19 -0.00030 -0.00014 0.00026
H20 -0.00021 0.00005 0.00007
H21 0.00019 -0.00031 -0.00069
H22 -0.00009 0.00003 -0.00021
H23 0.00002 0.00007 -0.00041
H24 -0.00097 0.00060 0.00043
H25 0.00020 -0.00047 -0.00068
H26 0.00005 -0.00039 -0.00035
H27 -0.00057 0.00003 0.00034
H28 0.00017 0.00209 0.00679
H29 0.00041 -0.00228 0.00376
H30 0.00134 0.00069 0.00010
H31 -0.00023 0.00053 0.00074
H32 0.00037 -0.00011 -0.00015
H33 -0.00108 0.00005 -0.00062
H34 -0.00045 0.00259 0.00105
H35 -0.00236 -0.00084 0.00143
H36 0.00105 -0.00035 0.00012
Zn1 0.01532 -0.03995 0.01803
Zn2 0.00027 -0.00233 0.00042
Zn3 0.00018 0.00305 0.00359
Zn4 -0.00017 -0.00134 0.00071
Zn5 -0.00037 0.00061 -0.00036
Zn6 0.00017 0.00015 0.00008
Zn7 0.00051 0.00115 -0.00039
Zn8 -0.00035 -0.00049 -0.00018
Zn9 0.00072 -0.00083 0.00102
Zn10 0.01035 0.02116 0.03756
Zn11 0.00240 -0.01015 0.00694
Zn12 -0.01675 -0.01134 0.03789
Rb1 0.00101 -0.00021 -0.00030
Rb2 0.00021 -0.00059 -0.00061
Rb3 -0.00071 0.00027 -0.00034
Rb4 -0.00065 0.00081 -0.00010
Cs1 0.00074 0.00007 0.00064
Cs2 0.00011 0.00017 -0.00015
Cs3 -0.00302 0.00044 -0.00135
Cs4 -0.00040 -0.00026 0.00083
Au1 0.00202 0.00067 -0.00051
Au2 -0.00136 -0.00053 -0.00115
Au3 0.00338 0.02155 -0.21037
Au4 -0.00308 -0.00259 -0.00008

Au3 moved by 0.00198 0.00056 -0.01486
H1 -0.00026 -0.00005 0.00014
H2 -0.00057 -0.00056 0.00039
H3 0.00019 -0.00029 -0.00015
H4 0.00051 0.00075 -0.00038
H5 -0.00004 0.00020 0.00044
H6 0.00006 0.00014 0.00014
H7 -0.00101 -0.00275 -0.00091
H8 0.00031 -0.00303 -0.00250
H9 -0.00026 0.00013 -0.00162
H10 0.00030 0.00080 0.00055
H11 0.00036 0.00029 0.00012
H12 -0.00003 0.00009 0.00002
H13 0.00951 -0.01023 -0.08191
H14 0.00029 -0.00043 -0.00012
H15 -0.00218 -0.00228 -0.00100
H16 -0.00026 -0.00009 -0.00005
H17 -0.00051 0.00001 0.00024
H18 0.00091 -0.00017 0.00045
H19 -0.00036 -0.00023 0.00020
H20 -0.00007 0.00016 0.00011
H21 -0.00004 -0.00011 -0.00069
H22 -0.00019 -0.00010 -0.00023
H23 0.00005 0.00012 -0.00035
H24 -0.00076 0.00042 0.00049
H25 0.00016 -0.00047 -0.00076
H26 0.00006 -0.00038 -0.00045
H27 -0.00070 0.00001 0.00012
H28 0.00004 -0.00069 -0.00515
H29 -0.00013 0.00272 -0.00313
H30 0.00117 -0.00049 0.00023
H31 -0.00029 0.00057 0.00059
H32 0.00043 -0.00010 -0.00023
H33 -0.00113 0.00005 -0.00073
H34 -0.00019 -0.00322 -0.00023
H35 0.00102 0.00034 -0.00177
H36 0.00088 0.00019 0.00129
Zn1 -0.01486 0.04061 -0.01803
Zn2 -0.00040 0.00207 -0.00008
Zn3 0.00156 -0.00417 -0.00209
Zn4 -0.00019 -0.00126 0.00077
Zn5 -0.00047 0.00061 -0.00018
Zn6 0.00018 0.00004 0.00022
Zn7 0.00072 0.00116 -0.00028
Zn8 -0.00048 -0.00051 -0.00008
Zn9 0.00082 -0.00081 0.00111
Zn10 -0.01301 -0.02530 -0.03867
Zn11 -0.00384 0.01242 -0.00857
Zn12 0.01857 0.01269 -0.04163
Rb1 0.00103 -0.00019 -0.00006
Rb2 0.00039 -0.00009 0.00060
Rb3 -0.00069 0.00028 -0.00018
Rb4 -0.00009 -0.00057 -0.00033
Cs1 0.00022 -0.00003 -0.00046
Cs2 0.00031 0.00015 -0.00008
Cs3 0.00238 -0.00063 0.00057
Cs4 -0.00014 -0.00026 0.00018
Au1 0.00201 0.00067 -0.00056
Au2 -0.00133 -0.00054 -0.00108
Au3 -0.00034 -0.01906 0.20779
Au4 0.00033 0.00142 -0.00206

Au4 moved by 0.01500 0.00001 0.00002
H1 -0.00024 -0.00048 0.00021
H2 -0.00047 -0.00053 0.00052
H3 0.00027 -0.00044 -0.00020
H4 0.00054 0.00080 -0.00067
H5 0.00017 0.00055 0.00027
H6 0.00010 0.00032 0.00026
H7 -0.00025 0.00077 -0.00104
H8 0.00026 -0.00102 -0.00100
H9 0.00303 0.00281 0.00550
H10 0.00033 0.00094 0.00093
H11 0.00036 0.00024 0.00029
H12 -0.00007 0.00013 0.00004
H13 -0.00070 -0.00141 0.00018
H14 0.00383 0.00175 -0.00637
H15 0.00081 -0.00446 0.00145
H16 -0.00026 -0.00011 0.00012
H17 -0.00042 0.00006 0.00026
H18 0.00085 -0.00021 0.00040
H19 -0.00033 -0.00017 0.00020
H20 -0.00015 0.00006 0.00008
H21 -0.00002 -0.00018 -0.00053
H22 -0.00023 0.00000 -0.00017
H23 0.00002 0.00007 -0.00034
H24 -0.00081 0.00047 0.00044
H25 0.00019 -0.00045 -0.00065
H26 0.00006 -0.00041 -0.00035
H27 -0.00065 0.00001 0.00020
H28 0.00115 0.00188 -0.00085
H29 -0.00036 -0.00069 0.00018
H30 0.00436 -0.00205 0.00304
H31 -0.00026 0.00053 0.00081
H32 0.00040 -0.00010 -0.00019
H33 -0.00111 0.00005 -0.00068
H34 0.00899 -0.00157 -0.00719
H35 -0.00032 -0.00015 -0.00012
H36 0.00317 0.00402 0.00268
Zn1 0.00804 0.00374 0.00810
Zn2 0.01088 0.00249 -0.00556
Zn3 0.00679 0.00042 0.00199
Zn4 -0.00007 -0.00119 0.00060
Zn5 -0.00035 0.00060 -0.00027
Zn6 0.00002 -0.00007 0.00005
Zn7 0.00066 0.00120 -0.00037
Zn8 -0.00046 -0.00050 -0.00016
Zn9 0.00078 -0.00083 0.00103
Zn10 0.00392 -0.00851 0.00948
Zn11 0.00445 0.00353 -0.00062
Zn12 0.00026 -0.00072 -0.00167
Rb1 0.00103 -0.00018 -0.00007
Rb2 -0.00046 0.00006 -0.00089
Rb3 -0.00069 0.00027 -0.00023
Rb4 0.00009 -0.00020 -0.00057
Cs1 0.01347 -0.00064 -0.00019
Cs2 0.00056 0.00019 0.00005
Cs3 -0.00159 -0.00092 0.00002
Cs4 -0.00001 -0.00030 0.00049
Au1 0.00203 0.00070 -0.00052
Au2 -0.00137 -0.00054 -0.00110
Au3 0.00728 -0.00038 -0.00054
Au4 -0.07752 0.00076 -0.00676

Au4 moved by -0.01500 -0.00001 -0.00002
H1 -0.00004 0.00051 -0.00013
H2 -0.00062 -0.00067 0.00019
H3 0.00009 0.00015 0.00000
H4 0.00048 0.00079 -0.00003
H5 -0.00022 -0.00025 0.00067
H6 0.00006 -0.00029 -0.00018
H7 0.00006 -0.00191 -0.00062
H8 -0.00014 0.00037 0.00064
H9 -0.00310 -0.00270 -0.00525
H10 0.00017 0.00075 0.00021
H11 0.00028 0.00020 0.00019
H12 0.00001 0.00018 0.00001
H13 0.00038 0.00217 0.00064
H14 -0.00341 -0.00160 0.00637
H15 -0.00289 0.00458 -0.00264
H16 -0.00028 -0.00006 0.00005
H17 -0.00045 -0.00008 0.00028
H18 0.00091 -0.00027 0.00043
H19 -0.00033 -0.00020 0.00026
H20 -0.00014 0.00015 0.00010
H21 0.00017 -0.00024 -0.00085
H22 -0.00005 -0.00007 -0.00028
H23 0.00005 0.00012 -0.00042
H24 -0.00092 0.00055 0.00049
H25 0.00017 -0.00048 -0.00079
H26 0.00005 -0.00036 -0.00047
H27 -0.00061 0.00004 0.00025
H28 -0.00095 -0.00039 0.00267
H29 0.00064 0.00103 0.00056
H30 -0.00186 0.00229 -0.00270
H31 -0.00026 0.00057 0.00051
H32 0.00041 -0.00010 -0.00020
H33 -0.00110 0.00004 -0.00068
H34 -0.00984 0.00114 0.00847
H35 -0.00108 -0.00035 -0.00020
H36 -0.00124 -0.00418 -0.00131
Zn1 -0.00812 -0.00167 -0.00900
Zn2 -0.01117 -0.00293 0.00610
Zn3 -0.00501 -0.00184 -0.00059
Zn4 -0.00028 -0.00142 0.00089
Zn5 -0.00048 0.00062 -0.00026
Zn6 0.00032 0.00025 0.00026
Zn7 0.00058 0.00111 -0.00030
Zn8 -0.00039 -0.00049 -0.00009
Zn9 0.00076 -0.00081 0.00111
Zn10 -0.00555 0.00572 -0.00874
Zn11 -0.00573 -0.00159 -0.00078
Zn12 0.00028 0.00104 0.00092
Rb1 0.00101 -0.00022 -0.00028
Rb2 0.00106 -0.00076 0.00086
Rb3 -0.00070 0.00028 -0.00029
Rb4 -0.00084 0.00044 0.00017
Cs1 -0.01228 0.00061 0.00029
Cs2 -0.00015 0.00013 -0.00026
Cs3 0.00096 0.00074 -0.00083
Cs4 -0.00054 -0.00022 0.00053
Au1 0.00200 0.00064 -0.00056
Au2 -0.00132 -0.00053 -0.00113
Au3 -0.00344 0.00128 0.00154
Au4 0.07461 -0.00183 0.00416

Au4 moved by -0.00080 0.01498 -0.00002
H1 -0.00023 -0.00006 0.00007
H2 -0.00053 -0.00053 0.00034
H3 0.00001 -0.00008 -0.00007
H4 0.00052 0.00076 -0.00037
H5 0.00006 0.00021 0.00047
H6 0.00020 0.00001 0.00006
H7 -0.00060 0.00122 0.00171
H8 0.00012 0.00259 -0.00476
H9 -0.00042 0.00047 0.00007
H10 0.00029 0.00090 0.00080
H11 0.00031 0.00023 0.00033
H12 -0.00001 0.00016 0.00014
H13 0.00062 0.00182 0.00342
H14 0.00027 -0.00020 -0.00029
H15 -0.00124 0.00207 -0.00084
H16 -0.00024 -0.00012 0.00022
H17 -0.00045 0.00002 0.00033
H18 0.00089 -0.00021 0.00048
H19 -0.00033 -0.00016 0.00027
H20 -0.00016 0.00006 0.00008
H21 0.00007 -0.00023 -0.00067
H22 -0.00005 0.00003 -0.00029
H23 0.00004 0.00006 -0.00040
H24 -0.00086 0.00053 0.00045
H25 0.00018 -0.00047 -0.00062
H26 0.00005 -0.00040 -0.00029
H27 -0.00060 0.00003 0.00029
H28 -0.00074 0.00165 0.00116
H29 -0.00075 0.00365 0.00167
H30 0.00042 0.00170 -0.00112
H31 -0.00024 0.00052 0.00083
H32 0.00038 -0.00011 -0.00013
H33 -0.00109 0.00005 -0.00062
H34 -0.00005 -0.00273 -0.00622
H35 -0.00077 -0.00017 -0.00023
H36 0.00261 0.00292 0.00144
Zn1 0.00619 0.00741 0.02351
Zn2 0.00515 0.00384 -0.01109
Zn3 -0.00723 0.01242 -0.01092
Zn4 -0.00023 -0.00124 0.00061
Zn5 -0.00044 0.00059 -0.00034
Zn6 0.00019 0.00002 0.00001
Zn7 0.00057 0.00119 -0.00043
Zn8 -0.00037 -0.00049 -0.00021
Zn9 0.00075 -0.00084 0.00099
Zn10 -0.01227 0.02442 -0.02994
Zn11 0.00389 0.03291 0.01643
Zn12 0.00173 -0.00014 -0.00001
Rb1 0.00102 -0.00019 -0.00026
Rb2 0.00010 0.00005 -0.00031
Rb3 -0.00070 0.00027 -0.00038
Rb4 -0.00026 -0.00038 -0.00036
Cs1 -0.00089 -0.00077 0.00056
Cs2 0.00009 0.00040 -0.00099
Cs3 -0.00038 -0.00002 -0.00010
Cs4 -0.00035 -0.00030 0.00022
Au1 0.00203 0.00071 -0.00052
Au2 -0.00137 -0.00049 -0.00111
Au3 0.00075 0.01874 -0.00089
Au4 0.00433 -0.11430 0.01783

Au4 moved by 0.00080 -0.01498 0.00002
H1 -0.00004 0.00008 0.00001
H2 -0.00056 -0.00067 0.00037
H3 0.00035 -0.00022 -0.00013
H4 0.00050 0.00083 -0.00033
H5 -0.00011 0.00009 0.00046
H6 -0.00004 0.00002 0.00003
H7 0.00042 -0.00237 -0.00325
H8 -0.00001 -0.00333 0.00456
H9 0.00031 -0.00038 0.00014
H10 0.00021 0.00079 0.00035
H11 0.00034 0.00021 0.00016
H12 -0.00006 0.00015 -0.00008
H13 -0.00093 -0.00099 -0.00248
H14 0.00020 0.00038 0.00018
H15 -0.00085 -0.00194 -0.00037
H16 -0.00030 -0.00005 -0.00004
H17 -0.00042 -0.00004 0.00021
H18 0.00087 -0.00027 0.00036
H19 -0.00033 -0.00022 0.00019
H20 -0.00013 0.00015 0.00010
H21 0.00008 -0.00019 -0.00072
H22 -0.00023 -0.00010 -0.00016
H23 0.00003 0.00013 -0.00036
H24 -0.00087 0.00049 0.00047
H25 0.00019 -0.00047 -0.00081
H26 0.00006 -0.00037 -0.00051
H27 -0.00066 0.00002 0.00016
H28 0.00096 -0.00017 0.00066
H29 0.00106 -0.00338 -0.00099
H30 0.00208 -0.00143 0.00149
H31 -0.00027 0.00058 0.00050
H32 0.00043 -0.00009 -0.00026
H33 -0.00112 0.00004 -0.00074
H34 -0.00074 0.00218 0.00760
H35 -0.00063 -0.00034 -0.00008
H36 -0.00072 -0.00309 -0.00006
Zn1 -0.00602 -0.00522 -0.02358
Zn2 -0.00535 -0.00409 0.01149
Zn3 0.00943 -0.01486 0.01321
Zn4 -0.00013 -0.00136 0.00088
Zn5 -0.00040 0.00063 -0.00019
Zn6 0.00015 0.00017 0.00029
Zn7 0.00066 0.00112 -0.00025
Zn8 -0.00047 -0.00051 -0.00005
Zn9 0.00079 -0.00080 0.00115
Zn10 0.00989 -0.02602 0.02899
Zn11 -0.00570 -0.03364 -0.01908
Zn12 -0.00122 0.00049 -0.00079
Rb1 0.00102 -0.00021 -0.00009
Rb2 0.00049 -0.00075 0.00029
Rb3 -0.00070 0.00029 -0.00014
Rb4 -0.00049 0.00063 -0.00004
Cs1 0.00183 0.00083 -0.00038
Cs2 0.00032 -0.00008 0.00078
Cs3 -0.00025 -0.00015 -0.00070
Cs4 -0.00019 -0.00023 0.00079
Au1 0.00201 0.00063 -0.00056
Au2 -0.00132 -0.00058 -0.00112
Au3 0.00309 -0.01694 0.00194
Au4 -0.00654 0.11458 -0.01950

Au4 moved by -0.00198 -0.00056 0.01486
H1 -0.00010 0.00007 0.00004
H2 -0.00055 -0.00063 0.00032
H3 0.00008 -0.00007 -0.00012
H4 0.00052 0.00084 -0.00031
H5 -0.00009 0.00010 0.00044
H6 0.00019 -0.00007 0.00004
H7 0.00019 0.00096 0.00528
H8 0.00046 -0.00302 0.00324
H9 0.00041 0.00079 0.00019
H10 0.00030 0.00088 0.00061
H11 0.00033 0.00022 0.00028
H12 0.00003 0.00018 0.00016
H13 -0.00023 0.00310 0.00096
H14 -0.00132 -0.00049 0.00150
H15 -0.00089 -0.00033 -0.00112
H16 -0.00023 -0.00011 0.00018
H17 -0.00047 -0.00002 0.00030
H18 0.00091 -0.00025 0.00046
H19 -0.00033 -0.00015 0.00027
H20 -0.00016 0.00002 0.00013
H21 0.00008 -0.00038 -0.00076
H22 0.00000 0.00007 -0.00034
H23 0.00006 0.00005 -0.00042
H24 -0.00088 0.00068 0.00050
H25 0.00016 -0.00041 -0.00065
H26 0.00002 -0.00044 -0.00029
H27 -0.00064 0.00009 0.00026
H28 0.00096 0.00287 0.00099
H29 -0.00018 0.00294 0.00275
H30 0.00164 -0.00014 0.00196
H31 -0.00027 0.00055 0.00083
H32 0.00048 -0.00011 -0.00018
H33 -0.00115 -0.00003 -0.00075
H34 -0.01505 0.00928 0.08549
H35 -0.00074 0.00025 -0.00008
H36 0.00224 0.00248 0.00110
Zn1 0.01235 0.02471 0.03814
Zn2 -0.01892 -0.01271 0.04318
Zn3 0.00441 -0.01192 0.00850
Zn4 -0.00031 -0.00132 0.00069
Zn5 -0.00048 0.00061 -0.00030
Zn6 0.00023 0.00009 0.00010
Zn7 0.00064 0.00111 -0.00040
Zn8 -0.00047 -0.00048 -0.00021
Zn9 0.00085 -0.00081 0.00099
Zn10 0.01484 -0.04134 0.01954
Zn11 -0.00116 0.00450 0.00211
Zn12 0.00061 -0.00198 -0.00012
Rb1 0.00101 -0.00021 -0.00024
Rb2 0.00015 -0.00035 0.00036
Rb3 -0.00070 0.00028 -0.00037
Rb4 -0.00039 0.00013 -0.00025
Cs1 -0.00260 0.00057 -0.00089
Cs2 0.00012 0.00071 -0.00009
Cs3 -0.00007 -0.00004 0.00015
Cs4 -0.00034 -0.00049 -0.00015
Au1 0.00201 0.00068 -0.00058
Au2 -0.00134 -0.00052 -0.00109
Au3 0.00015 -0.00160 0.00152
Au4 0.00362 0.02063 -0.21382

Au4 moved by 0.00198 0.00056 -0.01486
H1 -0.00017 -0.00004 0.00003
H2 -0.00054 -0.00057 0.00038
H3 0.00027 -0.00022 -0.00008
H4 0.00049 0.00075 -0.00038
H5 0.00003 0.00020 0.00049
H6 -0.00003 0.00010 0.00005
H7 -0.00037 -0.00203 -0.00659
H8 -0.00034 0.00220 -0.00342
H9 -0.00048 -0.00068 0.00001
H10 0.00020 0.00082 0.00053
H11 0.00032 0.00023 0.00021
H12 -0.00009 0.00013 -0.00009
H13 -0.00008 -0.00227 -0.00011
H14 0.00175 0.00064 -0.00156
H15 -0.00122 0.00047 -0.00012
H16 -0.00031 -0.00006 0.00000
H17 -0.00040 -0.00001 0.00025
H18 0.00085 -0.00023 0.00037
H19 -0.00033 -0.00022 0.00019
H20 -0.00013 0.00018 0.00005
H21 0.00007 -0.00004 -0.00062
H22 -0.00028 -0.00014 -0.00010
H23 0.00001 0.00014 -0.00034
H24 -0.00085 0.00035 0.00042
H25 0.00021 -0.00053 -0.00079
H26 0.00009 -0.00033 -0.00052
H27 -0.00062 -0.00005 0.00019
H28 -0.00075 -0.00134 0.00080
H29 0.00047 -0.00265 -0.00202
H30 0.00083 0.00043 -0.00160
H31 -0.00024 0.00055 0.00049
H32 0.00032 -0.00009 -0.00021
H33 -0.00106 0.00012 -0.00062
H34 0.01516 -0.00948 -0.09290
H35 -0.00065 -0.00076 -0.00022
H36 -0.00031 -0.00264 0.00035
Zn1 -0.01161 -0.02126 -0.03718
Zn2 0.01745 0.01139 -0.03982
Zn3 -0.00255 0.01021 -0.00695
Zn4 -0.00006 -0.00128 0.00080
Zn5 -0.00035 0.00061 -0.00023
Zn6 0.00012 0.00009 0.00021
Zn7 0.00059 0.00119 -0.00027
Zn8 -0.00037 -0.00051 -0.00004
Zn9 0.00070 -0.00083 0.00115
Zn10 -0.01725 0.04008 -0.01968
Zn11 -0.00017 -0.00284 -0.00369
Zn12 -0.00009 0.00230 -0.00070
Rb1 0.00103 -0.00019 -0.00011
Rb2 0.00044 -0.00035 -0.00037
Rb3 -0.00069 0.00028 -0.00015
Rb4 -0.00036 0.00012 -0.00015
Cs1 0.00357 -0.00052 0.00106
Cs2 0.00030 -0.00039 -0.00012
Cs3 -0.00056 -0.00013 -0.00095
Cs4 -0.00020 -0.00003 0.00115
Au1 0.00202 0.00065 -0.00049
Au2 -0.00135 -0.00055 -0.00113
Au3 0.00367 0.00252 -0.00044
Au4 -0.00611 -0.02348 0.21558
```

### The modes' shifts

Each relaxed mode's eigenvector was applied to the two cells' dynamical matrices, which gives its frequency in each to first order and keeps the modes paired. The bulk modulus from the two cells is 0.3765/0.02400 = 15.7 GPa. For the highest mode the slope is (4297.09 − 4300.84)/0.3765 = -9.95 cm⁻¹ per GPa, and its Grüneisen parameter, the modulus times the slope over the frequency, is 15.7 × -9.95/4299.2 = -0.04. An error bar is half the difference between the slopes from squeezing and from stretching, so it holds both the noise and the curvature.

| cm⁻¹ | Symmetry | Squeezed | Stretched | Slope (cm⁻¹ per GPa) | Grüneisen parameter | Kinetic energy and motion |
| --- | --- | --- | --- | --- | --- | --- |
| 16.05 | A | 15.98 | 16.13 | -0.40 ± 0.07 | -0.39 | Au 38%, Zn 35%, Cs 16% |
| 20.82 | A | 21.49 | 20.19 | 3.44 ± 0.02 | 2.59 | Au 32%, Zn 29%, Cs 26% |
| 29.16 | A | 28.81 | 29.71 | -2.38 ± 0.62 | -1.28 | Cs 61%, Zn 18% |
| 32.96 | A | 33.35 | 32.65 | 1.86 ± 0.17 | 0.88 | Cs 65%, Zn 17% |
| 34.33 | A | 34.65 | 34.12 | 1.42 ± 0.26 | 0.65 | Rb 39%, Zn 31%, Cs 18% |
| 35.95 | A | 36.41 | 35.52 | 2.38 ± 0.02 | 1.04 | Cs 76% |
| 36.90 | A | 37.50 | 36.35 | 3.07 ± 0.05 | 1.30 | Cs 35%, Zn 25%, Au 25% |
| 39.52 | A | 40.00 | 39.08 | 2.44 ± 0.08 | 0.97 | Rb 34%, Cs 26%, Zn 20% |
| 43.93 | A | 44.23 | 43.73 | 1.33 ± 0.23 | 0.48 | Rb 31%, Au 23%, Zn 22% |
| 44.29 | A | 44.79 | 43.84 | 2.54 ± 0.06 | 0.90 | Rb 52%, Cs 24% |
| 46.84 | A | 46.92 | 46.77 | 0.39 ± 0.02 | 0.13 | Rb 61%, Cs 24% |
| 47.62 | A | 48.17 | 47.11 | 2.82 ± 0.03 | 0.93 | Cs 61% |
| 49.88 | A | 50.73 | 49.09 | 4.37 ± 0.06 | 1.38 | Cs 59%, Zn 17% |
| 51.30 | A | 52.01 | 50.67 | 3.56 ± 0.13 | 1.09 | Cs 58% |
| 52.13 | A | 52.84 | 51.50 | 3.57 ± 0.12 | 1.07 | Cs 52%, Rb 23% |
| 55.51 | A | 56.39 | 54.70 | 4.50 ± 0.06 | 1.27 | Rb 39%, Cs 25%, Zn 20% |
| 56.66 | A | 57.31 | 56.04 | 3.39 ± 0.02 | 0.94 | Cs 54%, Rb 21%, Zn 15% |
| 57.87 | A | 58.75 | 57.06 | 4.48 ± 0.05 | 1.21 | Cs 37%, Rb 37% |
| 60.03 | A | 60.90 | 59.23 | 4.45 ± 0.10 | 1.16 | Rb 40%, Zn 34% |
| 60.26 | A | 61.31 | 59.28 | 5.41 ± 0.04 | 1.41 | Cs 38%, Zn 24%, Rb 20% |
| 61.61 | A | 62.80 | 60.51 | 6.09 ± 0.10 | 1.55 | Zn 34%, Cs 24%, Rb 20% |
| 63.36 | A | 64.48 | 62.29 | 5.82 ± 0.01 | 1.44 | Rb 53%, Au 18% |
| 64.50 | A | 65.74 | 63.34 | 6.36 ± 0.07 | 1.55 | Rb 40%, Au 35% |
| 66.00 | A | 66.64 | 65.41 | 3.26 ± 0.05 | 0.77 | Rb 49%, Zn 30% |
| 67.59 | A | 68.73 | 66.49 | 5.95 ± 0.03 | 1.38 | Zn 38%, Cs 37%, Au 15% |
| 69.94 | A | 71.12 | 68.81 | 6.13 ± 0.01 | 1.37 | Cs 29%, Au 28%, Zn 24% |
| 70.43 | A | 71.39 | 69.51 | 4.98 ± 0.01 | 1.11 | Rb 29%, Zn 28%, Cs 21% |
| 71.15 | A | 72.32 | 70.03 | 6.08 ± 0.02 | 1.34 | Cs 33%, Rb 27%, Zn 20% |
| 73.95 | A | 74.97 | 72.99 | 5.27 ± 0.05 | 1.12 | Au 49%, Zn 25% |
| 74.49 | A | 76.05 | 73.04 | 7.99 ± 0.08 | 1.68 | Au 45%, Zn 30%, Rb 16% |
| 75.02 | A | 76.25 | 73.84 | 6.41 ± 0.01 | 1.34 | Au 31%, Zn 27%, Rb 21% |
| 75.38 | A | 76.77 | 74.07 | 7.19 ± 0.05 | 1.50 | Au 30%, Zn 30%, Rb 21% |
| 76.36 | A | 77.29 | 75.48 | 4.81 ± 0.03 | 0.99 | Zn 44%, Rb 27%, Au 22% |
| 77.99 | A | 79.25 | 76.79 | 6.55 ± 0.02 | 1.32 | Zn 33%, Au 27%, Cs 26% |
| 79.35 | A | 80.58 | 78.16 | 6.43 ± 0.04 | 1.27 | Rb 35%, Zn 27%, Au 22% |
| 80.16 | A | 81.28 | 79.07 | 5.88 ± 0.05 | 1.15 | Rb 48%, Zn 37% |
| 84.61 | A | 85.97 | 83.29 | 7.13 ± 0.05 | 1.32 | Rb 43%, Zn 28%, Au 18% |
| 88.21 | A | 89.65 | 86.81 | 7.54 ± 0.06 | 1.34 | Rb 44%, Zn 27%, Au 17% |
| 91.31 | A | 92.23 | 90.44 | 4.75 ± 0.02 | 0.82 | Zn 60% |
| 91.81 | A | 92.67 | 91.00 | 4.42 ± 0.02 | 0.76 | Zn 44%, Rb 40% |
| 97.17 | A | 98.48 | 95.93 | 6.78 ± 0.02 | 1.09 | Zn 66%, Rb 21% |
| 98.23 | A | 99.98 | 96.67 | 8.78 ± 0.28 | 1.40 | H 44%, Zn 43% |
| 101.06 | A | 102.16 | 100.00 | 5.73 ± 0.05 | 0.89 | Zn 78% |
| 102.02 | A | 103.72 | 100.48 | 8.61 ± 0.23 | 1.32 | H 42%, Zn 36%, Rb 15% |
| 106.55 | A | 109.00 | 104.33 | 12.40 ± 0.34 | 1.83 | H 71%, Zn 15%; shifts H₂ groups |
| 118.07 | A | 118.94 | 117.22 | 4.57 ± 0.07 | 0.61 | Zn 89% |
| 119.97 | A | 121.17 | 118.80 | 6.28 ± 0.09 | 0.82 | Zn 85% |
| 122.58 | A | 122.72 | 122.47 | 0.67 ± 0.08 | 0.09 | Zn 69%, Au 26% |
| 125.70 | A | 126.07 | 125.36 | 1.90 ± 0.02 | 0.24 | Zn 67%, Au 26% |
| 130.33 | A | 131.30 | 129.38 | 5.09 ± 0.05 | 0.61 | Zn 79% |
| 132.24 | A | 133.08 | 131.43 | 4.39 ± 0.06 | 0.52 | Zn 82% |
| 132.90 | A | 133.83 | 132.00 | 4.85 ± 0.07 | 0.57 | Zn 85% |
| 134.65 | A | 135.42 | 133.89 | 4.08 ± 0.06 | 0.47 | Zn 85% |
| 138.18 | A | 139.12 | 137.27 | 4.92 ± 0.03 | 0.56 | Zn 79%, Au 15% |
| 139.55 | A | 140.63 | 138.50 | 5.66 ± 0.06 | 0.64 | Zn 81% |
| 141.92 | A | 146.03 | 138.11 | 21.05 ± 0.32 | 2.33 | H 85%; shifts H₂ groups |
| 146.53 | A | 147.40 | 145.69 | 4.56 ± 0.06 | 0.49 | Zn 59%, Au 32% |
| 147.43 | A | 148.44 | 146.45 | 5.30 ± 0.04 | 0.56 | Zn 59%, Au 30% |
| 150.54 | A | 152.52 | 148.80 | 9.90 ± 0.41 | 1.03 | H 83%; shifts H₂ groups |
| 166.14 | A | 171.53 | 160.94 | 28.15 ± 0.18 | 2.66 | H 98%; shifts H₂ groups |
| 174.74 | A | 181.24 | 168.61 | 33.54 ± 0.21 | 3.01 | H 82%; shifts H₂ groups |
| 176.92 | A | 178.38 | 175.48 | 7.69 ± 0.16 | 0.68 | Zn 83% |
| 177.69 | A | 179.45 | 175.99 | 9.20 ± 0.09 | 0.81 | Zn 80% |
| 182.07 | A | 182.95 | 181.20 | 4.63 ± 0.09 | 0.40 | Zn 93% |
| 182.75 | A | 184.10 | 181.38 | 7.21 ± 0.26 | 0.62 | Zn 75%, Au 22% |
| 183.93 | A | 185.14 | 182.70 | 6.48 ± 0.21 | 0.55 | Zn 82%, Au 15% |
| 184.51 | A | 185.68 | 183.36 | 6.17 ± 0.13 | 0.52 | Zn 88% |
| 188.68 | A | 189.79 | 187.60 | 5.81 ± 0.09 | 0.48 | Zn 89% |
| 190.26 | A | 191.31 | 189.22 | 5.57 ± 0.10 | 0.46 | Zn 92% |
| 192.29 | A | 193.30 | 191.28 | 5.37 ± 0.12 | 0.44 | Zn 89% |
| 194.64 | A | 195.80 | 193.49 | 6.14 ± 0.14 | 0.50 | Zn 91% |
| 202.71 | A | 206.22 | 199.31 | 18.33 ± 0.13 | 1.42 | H 59%, Zn 37%; shifts H₂ groups |
| 205.77 | A | 206.70 | 204.85 | 4.92 ± 0.11 | 0.38 | Zn 86% |
| 207.13 | A | 208.41 | 205.86 | 6.78 ± 0.15 | 0.51 | Zn 87% |
| 208.03 | A | 209.38 | 206.69 | 7.14 ± 0.14 | 0.54 | Zn 86% |
| 208.35 | A | 210.30 | 206.44 | 10.24 ± 0.13 | 0.77 | Zn 64%, H 30% |
| 221.81 | A | 227.71 | 216.11 | 30.81 ± 0.19 | 2.18 | H 95%; shifts H₂ groups |
| 229.07 | A | 233.28 | 224.96 | 22.10 ± 0.28 | 1.51 | H 95%; shifts H₂ groups |
| 256.13 | A | 260.22 | 252.20 | 21.32 ± 0.10 | 1.31 | H 99%; shifts H₂ groups |
| 264.54 | A | 271.68 | 257.95 | 36.46 ± 0.57 | 2.16 | H 99%; shifts H₂ groups |
| 264.63 | A | 271.81 | 257.97 | 36.77 ± 0.50 | 2.18 | H 98%; shifts H₂ groups |
| 278.82 | A | 284.76 | 273.10 | 30.95 ± 0.17 | 1.74 | H 99%; shifts H₂ groups |
| 288.47 | A | 293.92 | 283.34 | 28.11 ± 0.15 | 1.53 | H 98%; shifts H₂ groups |
| 297.66 | A | 297.52 | 299.15 | -4.33 ± 3.66 | -0.23 | H 96% |
| 301.92 | A | 307.71 | 296.81 | 28.93 ± 1.10 | 1.50 | H 99%; shifts H₂ groups |
| 305.91 | A | 304.53 | 307.88 | -8.91 ± 1.76 | -0.46 | H 98% |
| 317.72 | A | 328.94 | 306.97 | 58.38 ± 0.14 | 2.88 | H 99%; shifts H₂ groups |
| 320.55 | A | 328.37 | 313.15 | 40.43 ± 0.15 | 1.98 | H 99%; shifts H₂ groups |
| 337.50 | A | 340.13 | 335.76 | 11.60 ± 2.06 | 0.54 | H 98% |
| 343.17 | A | 345.28 | 341.41 | 10.28 ± 0.67 | 0.47 | H 98% |
| 348.15 | A | 349.47 | 347.48 | 5.27 ± 1.60 | 0.24 | H 98% |
| 363.99 | A | 363.78 | 364.63 | -2.26 ± 1.20 | -0.10 | H 97% |
| 370.97 | A | 370.99 | 371.34 | -0.94 ± 1.06 | -0.04 | H 97% |
| 387.61 | A | 387.04 | 389.05 | -5.34 ± 2.45 | -0.22 | H 97% |
| 392.49 | A | 393.58 | 393.18 | 1.07 ± 4.69 | 0.04 | H 99% |
| 397.63 | A | 398.73 | 398.51 | 0.59 ± 5.26 | 0.02 | H 98% |
| 403.49 | A | 409.10 | 400.00 | 24.16 ± 5.04 | 0.94 | H 100%; turns H₂ groups |
| 410.24 | A | 409.91 | 411.06 | -3.07 ± 1.39 | -0.12 | H 96% |
| 423.80 | A | 432.77 | 418.89 | 36.88 ± 9.94 | 1.36 | H 100%; turns H₂ groups |
| 439.90 | A | 441.55 | 438.82 | 7.25 ± 1.36 | 0.26 | H 99% |
| 446.14 | A | 446.87 | 446.00 | 2.29 ± 1.50 | 0.08 | H 99% |
| 456.56 | A | 458.54 | 455.05 | 9.28 ± 1.01 | 0.32 | H 99%; turns H₂ groups |
| 460.42 | A | 462.00 | 459.07 | 7.77 ± 0.46 | 0.26 | H 99%; turns H₂ groups |
| 467.84 | A | 468.83 | 467.22 | 4.29 ± 0.89 | 0.14 | H 98% |
| 476.08 | A | 477.60 | 474.89 | 7.22 ± 0.72 | 0.24 | H 98% |
| 483.74 | A | 485.81 | 482.76 | 8.11 ± 2.68 | 0.26 | H 100%; turns H₂ groups |
| 496.82 | A | 498.71 | 495.16 | 9.44 ± 0.40 | 0.30 | H 100%; turns H₂ groups |
| 497.36 | A | 500.16 | 494.98 | 13.75 ± 0.83 | 0.43 | H 100%; turns H₂ groups |
| 504.39 | A | 505.41 | 503.54 | 4.95 ± 0.33 | 0.15 | H 99% |
| 512.78 | A | 513.33 | 512.36 | 2.59 ± 0.25 | 0.08 | H 99% |
| 525.15 | A | 526.51 | 524.05 | 6.54 ± 0.53 | 0.20 | H 99% |
| 536.37 | A | 538.60 | 534.34 | 11.31 ± 0.26 | 0.33 | H 99% |
| 543.69 | A | 547.66 | 539.94 | 20.50 ± 0.10 | 0.59 | H 99% |
| 553.71 | A | 556.24 | 551.34 | 13.01 ± 0.12 | 0.37 | H 99% |
| 557.33 | A | 557.95 | 556.75 | 3.18 ± 0.06 | 0.09 | H 99% |
| 569.67 | A | 572.67 | 567.47 | 13.83 ± 1.83 | 0.38 | H 100% |
| 576.61 | A | 579.67 | 573.98 | 15.11 ± 0.74 | 0.41 | H 100% |
| 583.03 | A | 585.74 | 580.54 | 13.83 ± 0.24 | 0.37 | H 99% |
| 587.57 | A | 590.84 | 584.84 | 15.93 ± 1.07 | 0.43 | H 100% |
| 597.44 | A | 600.76 | 594.37 | 16.98 ± 0.29 | 0.45 | H 99% |
| 609.53 | A | 617.23 | 602.31 | 39.64 ± 0.31 | 1.02 | H 100%; turns H₂ groups |
| 615.30 | A | 618.45 | 612.29 | 16.37 ± 0.01 | 0.42 | H 99% |
| 621.23 | A | 625.24 | 617.39 | 20.85 ± 0.05 | 0.53 | H 99% |
| 632.87 | A | 637.07 | 628.82 | 21.90 ± 0.12 | 0.54 | H 99% |
| 637.40 | A | 641.48 | 633.48 | 21.27 ± 0.10 | 0.52 | H 99% |
| 642.92 | A | 647.63 | 638.38 | 24.57 ± 0.13 | 0.60 | H 99% |
| 643.67 | A | 648.03 | 639.55 | 22.52 ± 0.12 | 0.55 | H 99% |
| 652.50 | A | 656.68 | 648.46 | 21.84 ± 0.13 | 0.53 | H 100% |
| 655.10 | A | 657.79 | 652.45 | 14.16 ± 0.26 | 0.34 | H 99% |
| 659.10 | A | 664.52 | 653.83 | 28.39 ± 0.25 | 0.68 | H 100% |
| 672.48 | A | 678.06 | 667.03 | 29.29 ± 0.36 | 0.68 | H 100% |
| 721.31 | A | 723.97 | 718.75 | 13.87 ± 0.07 | 0.30 | H 99% |
| 726.87 | A | 730.07 | 723.78 | 16.71 ± 0.09 | 0.36 | H 99% |
| 733.60 | A | 737.19 | 730.16 | 18.68 ± 0.09 | 0.40 | H 100% |
| 743.04 | A | 747.11 | 739.06 | 21.37 ± 0.29 | 0.45 | H 99% |
| 849.36 | A | 847.11 | 851.32 | -11.18 ± 0.49 | -0.21 | H 99%; stretches Zn–H |
| 859.09 | A | 859.15 | 858.78 | 0.98 ± 0.69 | 0.02 | H 99%; stretches Zn–H |
| 879.32 | A | 879.60 | 878.85 | 1.98 ± 0.57 | 0.04 | H 99%; stretches Zn–H |
| 885.03 | A | 887.02 | 882.86 | 11.06 ± 0.78 | 0.20 | H 99%; stretches Zn–H |
| 1035.47 | A | 1038.76 | 1032.16 | 17.54 ± 0.50 | 0.27 | H 99%; stretches Zn–H |
| 1048.40 | A | 1051.91 | 1044.88 | 18.68 ± 0.51 | 0.28 | H 100%; stretches Zn–H |
| 1050.03 | A | 1052.89 | 1047.11 | 15.37 ± 0.51 | 0.23 | H 100%; stretches Zn–H |
| 1061.88 | A | 1064.86 | 1058.92 | 15.77 ± 0.36 | 0.23 | H 100%; stretches Zn–H |
| 1116.28 | A | 1117.86 | 1114.67 | 8.48 ± 0.30 | 0.12 | H 99%; stretches Zn–H |
| 1130.02 | A | 1132.08 | 1127.97 | 10.93 ± 0.26 | 0.15 | H 99%; stretches Zn–H |
| 1133.79 | A | 1137.59 | 1129.93 | 20.35 ± 0.66 | 0.28 | H 99%; stretches Zn–H |
| 1139.18 | A | 1142.80 | 1135.52 | 19.36 ± 0.59 | 0.27 | H 99%; stretches Zn–H |
| 1203.85 | A | 1208.41 | 1199.25 | 24.34 ± 0.71 | 0.32 | H 99%; stretches Zn–H |
| 1223.79 | A | 1228.28 | 1219.29 | 23.88 ± 0.65 | 0.31 | H 99%; stretches Zn–H |
| 1233.54 | A | 1237.80 | 1229.18 | 22.90 ± 0.85 | 0.29 | H 99%; stretches Zn–H |
| 1243.94 | A | 1248.37 | 1239.46 | 23.67 ± 0.72 | 0.30 | H 99%; stretches Zn–H |
| 1302.91 | A | 1308.05 | 1297.89 | 26.97 ± 0.32 | 0.32 | H 99%; stretches Zn–H |
| 1306.58 | A | 1311.77 | 1301.51 | 27.27 ± 0.32 | 0.33 | H 99%; stretches Zn–H |
| 1326.77 | A | 1333.92 | 1319.73 | 37.68 ± 0.65 | 0.45 | H 99%; stretches Zn–H |
| 1329.32 | A | 1337.12 | 1321.64 | 41.14 ± 0.70 | 0.49 | H 99%; stretches Zn–H |
| 1484.18 | A | 1486.53 | 1481.33 | 13.81 ± 1.69 | 0.15 | H 100% |
| 1505.80 | A | 1509.61 | 1501.52 | 21.48 ± 1.78 | 0.22 | H 100% |
| 1517.82 | A | 1522.34 | 1512.81 | 25.32 ± 1.93 | 0.26 | H 100% |
| 1549.59 | A | 1557.15 | 1541.77 | 40.86 ± 1.73 | 0.41 | H 100% |
| 1572.82 | A | 1578.88 | 1566.72 | 32.30 ± 0.91 | 0.32 | H 99%; stretches Zn–H |
| 1600.18 | A | 1606.16 | 1594.13 | 31.96 ± 0.94 | 0.31 | H 99%; stretches Zn–H |
| 1604.12 | A | 1611.21 | 1596.88 | 38.08 ± 1.34 | 0.37 | H 99%; stretches Zn–H |
| 1604.64 | A | 1611.79 | 1597.39 | 38.25 ± 1.19 | 0.37 | H 99%; stretches Zn–H |
| 1611.41 | A | 1617.84 | 1604.72 | 34.84 ± 1.54 | 0.34 | H 99%; stretches Zn–H |
| 1629.50 | A | 1636.58 | 1622.38 | 37.74 ± 1.01 | 0.36 | H 99%; stretches Zn–H |
| 1656.61 | A | 1664.71 | 1647.82 | 44.87 ± 2.95 | 0.42 | H 99%; stretches Zn–H |
| 1661.12 | A | 1669.02 | 1652.64 | 43.52 ± 2.60 | 0.41 | H 99%; stretches Zn–H |
| 1755.42 | A | 1762.92 | 1747.58 | 40.75 ± 1.90 | 0.36 | H 99%; stretches Zn–H |
| 1760.30 | A | 1768.57 | 1751.93 | 44.18 ± 1.35 | 0.39 | H 99%; stretches Zn–H |
| 1762.91 | A | 1771.70 | 1753.95 | 47.15 ± 1.62 | 0.42 | H 99%; stretches Zn–H |
| 1768.77 | A | 1776.96 | 1760.20 | 44.50 ± 2.09 | 0.39 | H 99%; stretches Zn–H |
| 4261.22 | A | 4259.52 | 4262.81 | -8.76 ± 0.08 | -0.03 | H 100%; stretches H–H |
| 4267.23 | A | 4265.69 | 4268.52 | -7.52 ± 0.49 | -0.03 | H 100%; stretches H–H |
| 4271.09 | A | 4268.80 | 4272.24 | -9.15 ± 2.83 | -0.03 | H 100%; stretches H–H |
| 4277.13 | A | 4275.32 | 4278.87 | -9.43 ± 0.04 | -0.03 | H 100%; stretches H–H |
| 4296.55 | A | 4294.59 | 4297.35 | -7.33 ± 2.91 | -0.03 | H 100%; stretches H–H |
| 4299.22 | A | 4297.09 | 4300.84 | -9.95 ± 1.15 | -0.04 | H 100%; stretches H–H |

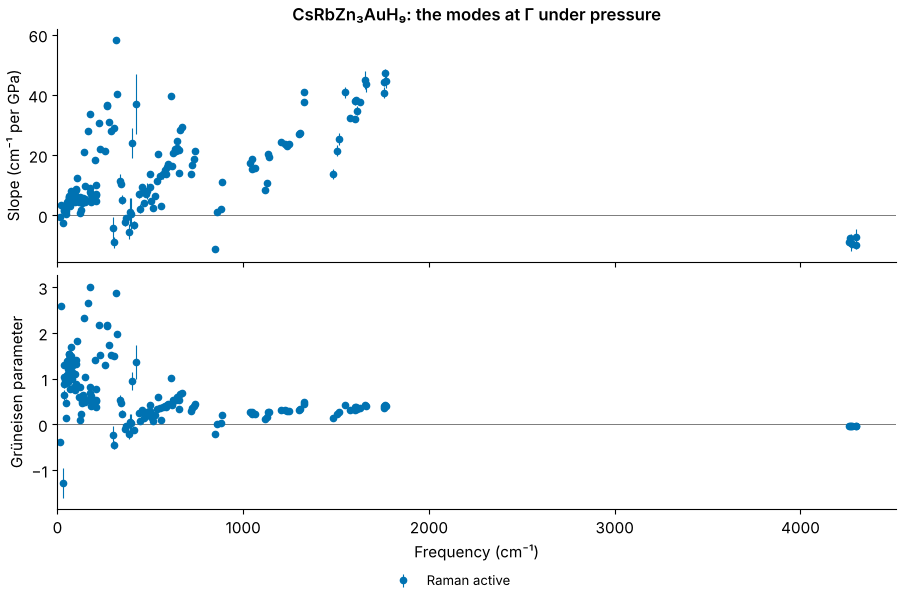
The slope with pressure (top) and the Grüneisen parameter (bottom) of each mode at Γ of polymorph S15 of CsRbZn3AuH9. An error bar is half the difference between the slopes from squeezing and from stretching.

The error bars are numerical, and rounded up. They leave out the functional's own error, which is usually the larger, and all effects of temperature.

```
Our DFT code, r²SCAN+rVV10, the forces in the squeezed cell: 60 atoms (P1 at rest), 4×4×2 k-points, 500 eV, 6 s (median of 361 runs) on one NVIDIA GB200 GPU
Our DFT code, r²SCAN+rVV10, the forces in the stretched cell: 60 atoms (P1 at rest), 4×4×2 k-points, 500 eV, 6 s (median of 361 runs) on one NVIDIA GB200 GPU
```

## Thermal expansion and heat capacity of polymorph S15

The phonons here are calculated in the learned interatomic potential that was used for the structure search.

A harmonic crystal doesn't expand. A real one does because its frequencies change with strain, so that straining it can lower the phonons' free energy at the cost of some elastic energy. Two routes are taken. The first expands to first order about the static structure, which gives every direction. The second finds the least of the free energy over several volumes, which also gives the bulk modulus against temperature, but it keeps the static shape of the cell at each volume. Neither includes the change of frequency that the phonons' own amplitudes bring.

### Polymorph S15

The structure (P1, 60 atoms) was taken from DFT and relaxed again in the learned potential, since phonons need a structure at rest in the forces that are used. Its volume went from 16.260 to 16.299 Å³ per atom, a change of 0.2%, and the furthest that an atom moved within the cell was 0.324 Å. The conventional cell is then a = 7.175, b = 7.751 and c = 17.796 Å, with α = 92.3°, β = 97.9° and γ = 93.0°.

The force constants come from moving each of the 60 atoms of the primitive cell by ±0.02 Å along three axes, in a supercell of 2580 atoms whose shortest repeat is 36.1 Å. On a mesh of 10×8×4 wave vectors, which avoids Γ, the frequencies reach 128.95 THz and average 18.36 THz. The lowest is 0.16 THz, so none is imaginary.

The mesh's modes are spread as follows, per atom of the crystal. Each mode is divided among the elements by their shares of its kinetic energy.

| Frequency (THz) | All | H | Zn | Rb | Cs | Au |
| --- | --- | --- | --- | --- | --- | --- |
| 0.00 to 4.30 | 1.0000 | 0.0784 | 0.3591 | 0.1974 | 0.1985 | 0.1667 |
| 4.30 to 8.60 | 0.4500 | 0.1850 | 0.2292 | 0.0021 | 0.0011 | 0.0325 |
| 8.60 to 12.90 | 0.2529 | 0.2487 | 0.0035 | 0.0002 | 0.0002 | 0.0002 |
| 12.90 to 17.19 | 0.2573 | 0.2546 | 0.0022 | 0.0001 | 0.0001 | 0.0003 |
| 17.19 to 21.49 | 0.2731 | 0.2715 | 0.0014 | 0.0001 | 0.0001 | 0.0001 |
| 21.49 to 25.79 | 0.1333 | 0.1325 | 0.0008 | 0.0000 | 0.0000 | 0.0000 |
| 30.09 to 34.39 | 0.1119 | 0.1113 | 0.0006 | 0.0000 | 0.0000 | 0.0000 |
| 34.39 to 38.69 | 0.0894 | 0.0887 | 0.0007 | 0.0000 | 0.0000 | 0.0000 |
| 38.69 to 42.99 | 0.0654 | 0.0650 | 0.0004 | 0.0000 | 0.0000 | 0.0000 |
| 42.99 to 47.28 | 0.1087 | 0.1081 | 0.0005 | 0.0000 | 0.0000 | 0.0002 |
| 47.28 to 51.58 | 0.0912 | 0.0903 | 0.0009 | 0.0000 | 0.0000 | 0.0000 |
| 51.58 to 55.88 | 0.0667 | 0.0660 | 0.0007 | 0.0000 | 0.0000 | 0.0000 |
| 124.66 to 128.96 | 0.1000 | 0.1000 | 0.0000 | 0.0000 | 0.0000 | 0.0000 |

#### Heat capacity and entropy

With x = hν/kT, a mode adds k·x²eˣ/(eˣ − 1)² to the heat capacity, k[x/(eˣ − 1) − ln(1 − e⁻ˣ)] to the entropy, and hν/2 + kT ln(1 − e⁻ˣ) to the free energy. These are averaged over the mesh, and given per atom. The mean square frequency is 966.65 THz², which corresponds to a Debye temperature of (h/k)·√(5⟨ν²⟩/3) = 1926 K.

| T (K) | Free energy (meV) | Energy (meV) | Entropy (k) | Cv (k) | Cv (J/(g K)) |
| --- | --- | --- | --- | --- | --- |
| 0 | 113.92 | 113.92 | 0.0000 | 0.0000 | 0.0000 |
| 30 | 113.70 | 114.36 | 0.2537 | 0.4377 | 0.0880 |
| 40 | 113.42 | 114.80 | 0.4023 | 0.5984 | 0.1203 |
| 50 | 113.01 | 115.38 | 0.5507 | 0.7330 | 0.1473 |
| 75 | 111.44 | 117.25 | 0.8997 | 0.9900 | 0.1990 |
| 100 | 109.16 | 119.60 | 1.2114 | 1.1780 | 0.2367 |
| 125 | 106.24 | 122.30 | 1.4910 | 1.3298 | 0.2673 |
| 150 | 102.75 | 125.31 | 1.7452 | 1.4598 | 0.2934 |
| 200 | 94.24 | 132.08 | 2.1959 | 1.6744 | 0.3365 |
| 250 | 83.91 | 139.67 | 2.5884 | 1.8442 | 0.3706 |
| 300 | 71.99 | 147.93 | 2.9372 | 1.9818 | 0.3983 |
| 350 | 58.65 | 156.72 | 3.2516 | 2.0961 | 0.4213 |
| 400 | 44.01 | 165.96 | 3.5380 | 2.1929 | 0.4407 |
| 450 | 28.19 | 175.60 | 3.8011 | 2.2755 | 0.4573 |
| 500 | 11.29 | 185.56 | 4.0447 | 2.3466 | 0.4716 |
| 600 | −25.50 | 206.29 | 4.4831 | 2.4610 | 0.4946 |
| 700 | −65.83 | 227.89 | 4.8692 | 2.5472 | 0.5119 |
| 800 | −109.30 | 250.14 | 5.2139 | 2.6133 | 0.5252 |
| 900 | −155.59 | 272.89 | 5.5248 | 2.6652 | 0.5356 |
| 1000 | −204.44 | 296.04 | 5.8078 | 2.7067 | 0.5440 |

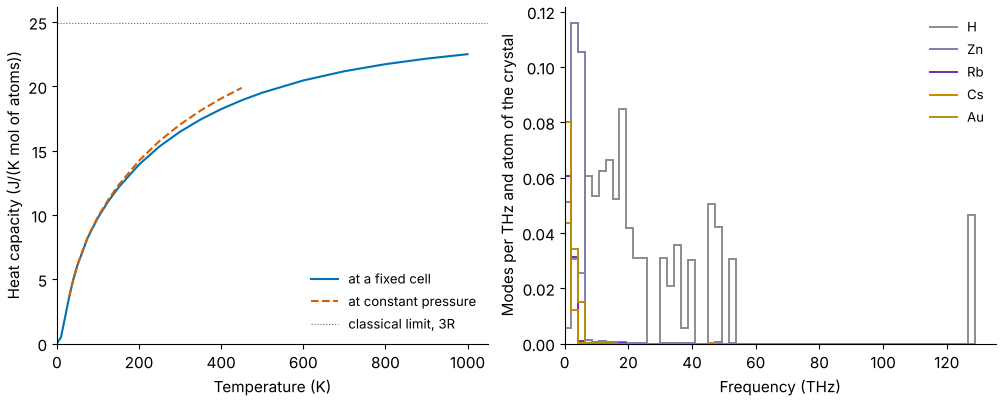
The lattice's heat capacity in S15 (left), and the density of the phonons from which it comes, divided among the elements by their shares of each mode's kinetic energy (right). The curve at constant pressure ends before the strain from warming passes 1.7% in the mean or 3% in one direction.

#### Stiffness

The cell was strained by ±0.6% in each of the six Voigt directions, with shears as engineering strains, and its atoms were relaxed each time. x, y and z are the Cartesian axes in which the conventional cell's unit vectors are a = (1.000, 0.003, −0.003), b = (−0.055, 0.999, −0.002), c = (−0.135, −0.045, 0.990). Stresses are in GPa, and positive in tension.

| Strain | xx | yy | zz | yz | xz | xy | Energy (meV/atom) | Largest shift (Å) |
| --- | --- | --- | --- | --- | --- | --- | --- | --- |
| +xx | 0.141 | 0.031 | 0.064 | 0.006 | −0.010 | −0.003 | 0.043 | 0.029 |
| −xx | −0.150 | −0.033 | −0.068 | −0.006 | 0.010 | 0.004 | 0.045 | 0.029 |
| +yy | 0.030 | 0.230 | 0.065 | −0.018 | −0.007 | −0.014 | 0.071 | 0.021 |
| −yy | −0.033 | −0.248 | −0.073 | 0.017 | 0.007 | 0.015 | 0.075 | 0.020 |
| +zz | 0.063 | 0.066 | 0.168 | −0.003 | −0.002 | −0.007 | 0.051 | 0.035 |
| −zz | −0.069 | −0.071 | −0.175 | 0.004 | 0.002 | 0.007 | 0.054 | 0.033 |
| +yz | 0.006 | −0.020 | −0.006 | 0.059 | −0.006 | 0.002 | 0.018 | 0.027 |
| −yz | −0.007 | 0.016 | 0.002 | −0.059 | 0.005 | −0.002 | 0.018 | 0.023 |
| +xz | −0.011 | −0.007 | −0.003 | −0.006 | 0.039 | −0.002 | 0.012 | 0.041 |
| −xz | 0.010 | 0.006 | 0.001 | 0.005 | −0.040 | 0.002 | 0.012 | 0.045 |
| +xy | −0.004 | −0.015 | −0.009 | 0.001 | −0.002 | 0.055 | 0.017 | 0.017 |
| −xy | 0.003 | 0.014 | 0.006 | −0.003 | 0.002 | −0.055 | 0.017 | 0.017 |

Each column of the stiffness is the difference between two such stresses over 0.012. So C₁₁ = (0.141 − (−0.150))/0.012 = 24.3 GPa. Making the matrix symmetric and giving it the relaxed structure's symmetry changes no entry by more than 0.1 GPa.

| C (GPa) | xx | yy | zz | yz | xz | xy |
| --- | --- | --- | --- | --- | --- | --- |
| xx | 24.3 | 5.3 | 11.0 | 1.0 | −1.7 | −0.5 |
| yy | 5.3 | 39.8 | 11.5 | −3.0 | −1.1 | −2.4 |
| zz | 11.0 | 11.5 | 28.6 | −0.6 | −0.4 | −1.2 |
| yz | 1.0 | −3.0 | −0.6 | 9.8 | −0.9 | 0.3 |
| xz | −1.7 | −1.1 | −0.4 | −0.9 | 6.7 | −0.3 |
| xy | −0.5 | −2.4 | −1.2 | 0.3 | −0.3 | 9.2 |

Its least eigenvalue is 6.2 GPa, so it resists every strain. Its inverse is the compliance S, and one over the sum of S's upper left nine entries is the static bulk modulus under even pressure, 15.4 GPa.

#### Grüneisen parameters

The force constants were calculated again in each of the twelve strained cells. A mode with eigenvector e and angular frequency ω then has γᵢ = −⟨e|∂D/∂εᵢ|e⟩/(2ω²) = −∂ln ω/∂εᵢ, where D is the dynamical matrix, and its volume parameter is the mean of γ along x, y and z. The optical modes at Γ are these. Modes within 0.005 THz share their mean. No separate long-range electric term is added to the phonons, so the splitting of longitudinal from transverse optical modes is missing at Γ and rough near it.

| Mode | THz | Mostly | γ xx | γ yy | γ zz | γ volume |
| --- | --- | --- | --- | --- | --- | --- |
| 4 | 0.50 | Au 39% | −1.52 | 1.00 | 0.01 | −0.17 |
| 5 | 0.63 | Au 33% | −0.11 | 5.68 | 4.49 | 3.35 |
| 6 | 0.92 | Cs 75% | 0.93 | 0.55 | 1.03 | 0.84 |
| 7 | 1.00 | Cs 60% | 1.15 | −0.44 | 3.22 | 1.31 |
| 8 | 1.07 | Rb 67% | 3.26 | −2.22 | 1.60 | 0.88 |
| 9 | 1.08 | Cs 35% | 0.87 | −0.12 | 0.31 | 0.36 |
| 10 | 1.09 | Cs 66% | 1.55 | 0.08 | 1.60 | 1.08 |
| 11 | 1.16 | Cs 38% | 1.17 | 1.51 | 1.47 | 1.39 |
| 12 | 1.32 | Rb 58% | 0.05 | 1.99 | 1.71 | 1.25 |
| 13 | 1.40 | Zn 34% | 0.57 | 0.07 | −1.06 | −0.14 |
| 14 | 1.43 | Cs 72% | 2.08 | 0.37 | 1.50 | 1.32 |
| 15 | 1.45 | Cs 62% | 1.87 | 2.01 | 1.75 | 1.88 |
| 16 | 1.48 | Rb 50% | 1.56 | 0.63 | 1.48 | 1.22 |
| 17 | 1.57 | Rb 46% | 1.55 | 1.57 | 0.35 | 1.16 |
| 18 | 1.59 | Cs 45% | 2.51 | 0.16 | 1.64 | 1.43 |
| 19 | 1.63 | Cs 73% | 2.92 | 0.27 | 0.31 | 1.17 |
| 20 | 1.70 | Rb 33% | 2.01 | 0.37 | 1.32 | 1.23 |
| 21 | 1.76 | Rb 39% | 1.07 | 0.77 | 0.73 | 0.85 |
| 22 | 1.79 | Rb 40% | 1.16 | 1.20 | 0.23 | 0.86 |
| 23 | 1.82 | Rb 39% | 1.92 | 0.36 | 1.32 | 1.20 |
| 24 | 1.83 | Cs 28% | 2.33 | 0.46 | 1.67 | 1.49 |
| 25 | 1.92 | Rb 53% | 1.39 | 1.07 | 2.01 | 1.49 |
| 26 | 1.97 | Cs 29% | 1.14 | 1.63 | 1.40 | 1.39 |
| 27 | 2.01 | Zn 43% | 0.72 | 1.42 | 1.26 | 1.13 |
| 28 | 2.03 | Zn 31% | 1.52 | 0.57 | 0.95 | 1.01 |
| 29 | 2.09 | Cs 34% | 1.25 | 0.72 | 1.38 | 1.12 |
| 30 | 2.16 | Au 33% | 0.80 | 0.96 | 1.75 | 1.17 |
| 31 | 2.17 | Rb 31% | 1.08 | 1.36 | 1.59 | 1.34 |
| 32 | 2.21 | Au 38% | 1.83 | 0.31 | 1.86 | 1.33 |
| 33 | 2.25 | Zn 42% | 1.07 | 0.97 | 1.24 | 1.09 |
| 34 | 2.29 | Zn 45% | 1.15 | 1.32 | 1.50 | 1.32 |
| 35 | 2.30 | Zn 52% | 1.02 | 0.73 | 0.56 | 0.77 |
| 36 | 2.34 | Au 38% | 1.01 | 2.57 | 1.12 | 1.57 |
| 37 | 2.36 | Au 43% | 0.46 | 3.22 | 0.95 | 1.54 |
| 38 | 2.41 | Rb 36% | 1.22 | 1.49 | 1.93 | 1.55 |
| 39 | 2.44 | Rb 43% | 1.03 | 2.77 | 1.63 | 1.81 |
| 40 | 2.54 | Rb 57% | 0.74 | 1.76 | 2.22 | 1.57 |
| 41 | 2.58 | H 63% | 1.13 | 4.71 | 1.76 | 2.53 |
| 42 | 2.65 | Zn 46% | 0.86 | 1.64 | 1.20 | 1.23 |
| 43 | 2.79 | Zn 69% | 0.96 | 0.09 | 0.85 | 0.63 |
| 44 | 2.84 | H 44% | 0.56 | 1.83 | 3.95 | 2.11 |
| 45 | 2.92 | Zn 76% | 0.61 | 1.27 | 1.05 | 0.98 |
| 46 | 2.96 | H 38% | 0.92 | 1.25 | 3.45 | 1.87 |
| 47 | 3.02 | Zn 79% | 0.42 | 1.98 | 0.59 | 1.00 |
| 48 | 3.15 | Zn 63% | 0.50 | 1.18 | 1.42 | 1.03 |
| 49 | 3.55 | Zn 89% | 0.21 | 1.87 | 0.70 | 0.93 |
| 50 | 3.59 | Zn 81% | 0.57 | 2.12 | 0.46 | 1.05 |
| 51 | 3.67 | H 67% | 1.33 | 1.61 | 0.04 | 0.99 |
| 52 | 3.75 | Zn 66% | 0.16 | −0.22 | 0.79 | 0.24 |
| 53 | 3.80 | Zn 62% | 0.55 | 0.56 | 0.34 | 0.48 |
| 54 | 3.88 | Zn 69% | 0.54 | 0.90 | 0.46 | 0.63 |
| 55 | 3.94 | Zn 78% | 0.46 | 0.91 | 0.79 | 0.72 |
| 56 | 3.97 | Zn 82% | 0.60 | 0.73 | 0.71 | 0.68 |
| 57 | 4.00 | Zn 85% | 0.55 | 1.01 | 0.76 | 0.77 |
| 58 | 4.15 | Zn 71% | 0.37 | 1.40 | 0.54 | 0.77 |
| 59 | 4.21 | H 63% | 0.84 | 1.75 | 1.04 | 1.21 |
| 60 | 4.26 | Zn 76% | 0.06 | 0.81 | 0.71 | 0.53 |
| 61 | 4.41 | Zn 60% | 0.32 | 0.78 | 0.50 | 0.53 |
| 62 | 4.44 | Zn 61% | 0.33 | 0.65 | 0.55 | 0.51 |
| 63 | 4.82 | H 98% | 2.27 | 0.16 | 5.27 | 2.57 |
| 64 | 4.87 | H 95% | 5.15 | 2.56 | 5.96 | 4.56 |
| 65 | 5.39 | Zn 90% | 0.20 | 1.12 | 0.50 | 0.61 |
| 66 | 5.40 | Zn 89% | 0.22 | 1.20 | 0.34 | 0.59 |
| 67 | 5.44 | Zn 95% | 0.34 | 0.10 | 0.72 | 0.39 |
| 68 | 5.54 | Zn 94% | 0.36 | 0.62 | 0.38 | 0.45 |
| 69 | 5.59 | Zn 79% | 0.36 | 1.32 | 0.50 | 0.73 |
| 70 | 5.60 | Zn 80% | 0.35 | 1.21 | 0.34 | 0.63 |
| 71 | 5.62 | Zn 83% | 0.32 | 0.63 | 0.64 | 0.53 |
| 72 | 5.64 | Zn 83% | 0.31 | 0.82 | 0.29 | 0.47 |
| 73 | 5.67 | Zn 88% | 0.36 | 0.44 | 0.62 | 0.48 |
| 74 | 5.68 | Zn 89% | 0.36 | 0.44 | 0.62 | 0.48 |
| 75 | 5.94 | H 66% | 0.91 | 2.35 | 2.68 | 1.98 |
| 76 | 6.09 | Zn 86% | 0.34 | 0.78 | 0.43 | 0.51 |
| 77 | 6.13 | Zn 81% | 0.41 | 0.94 | 0.83 | 0.73 |
| 78 | 6.20 | Zn 81% | 0.33 | 1.10 | 0.77 | 0.73 |
| 79 | 6.23 | Zn 90% | 0.28 | 1.03 | 0.50 | 0.60 |
| 80 | 6.66 | H 93% | 1.82 | 2.20 | 3.96 | 2.66 |
| 81 | 6.73 | H 97% | 1.50 | 1.97 | 4.35 | 2.60 |
| 82 | 7.25 | H 99% | 1.53 | 2.95 | 5.49 | 3.32 |
| 83 | 7.41 | H 99% | 0.71 | 0.87 | 5.23 | 2.27 |
| 84 | 7.98 | H 98% | 2.43 | 3.24 | 1.00 | 2.22 |
| 85 | 8.26 | H 98% | 1.53 | 1.97 | 4.25 | 2.58 |
| 86 | 8.50 | H 99% | 1.13 | 2.72 | 3.24 | 2.36 |
| 87 | 8.55 | H 98% | 1.83 | 2.58 | 0.04 | 1.48 |
| 88 | 8.96 | H 99% | 1.49 | 1.37 | 4.43 | 2.43 |
| 89 | 9.26 | H 98% | 0.32 | 1.96 | 0.06 | 0.78 |
| 90 | 9.37 | H 97% | −0.59 | 0.19 | 0.17 | −0.08 |
| 91 | 10.24 | H 98% | −0.54 | 0.46 | 0.04 | −0.01 |
| 92 | 10.33 | H 98% | −0.98 | 0.34 | 0.08 | −0.19 |
| 93 | 10.40 | H 99% | −0.91 | 0.82 | 0.58 | 0.16 |
| 94 | 10.65 | H 99% | 0.58 | 1.94 | 0.10 | 0.87 |
| 95 | 11.07 | H 98% | 0.09 | 0.19 | 0.98 | 0.42 |
| 96 | 11.29 | H 99% | 0.43 | 0.15 | 1.14 | 0.58 |
| 97 | 11.43 | H 99% | 0.65 | 0.41 | 0.88 | 0.65 |
| 98 | 11.62 | H 99% | 0.23 | 0.63 | 1.15 | 0.67 |
| 99 | 11.87 | H 99% | −0.47 | 0.29 | 0.10 | −0.03 |
| 100 | 12.17 | H 99% | −0.26 | 0.47 | 0.66 | 0.29 |
| 101 | 12.50 | H 97% | −0.71 | −0.66 | 0.94 | −0.14 |
| 102 | 12.99 | H 98% | 0.20 | 0.46 | −0.05 | 0.20 |
| 103 | 13.24 | H 99% | −0.09 | 0.43 | 0.62 | 0.32 |
| 104 | 13.44 | H 100% | −0.20 | 0.66 | 1.14 | 0.53 |
| 105 | 13.49 | H 99% | −0.65 | 0.96 | 0.86 | 0.39 |
| 106 | 13.74 | H 99% | −0.49 | 0.38 | 0.70 | 0.20 |
| 107 | 14.06 | H 100% | −0.24 | 0.63 | 1.27 | 0.56 |
| 108 | 14.17 | H 99% | −0.30 | 0.18 | 1.20 | 0.36 |
| 109 | 14.25 | H 98% | −0.20 | −0.24 | 0.48 | 0.01 |
| 110 | 14.58 | H 100% | −0.02 | 0.42 | 1.05 | 0.49 |
| 111 | 14.89 | H 98% | −0.24 | 0.55 | 0.83 | 0.38 |
| 112 | 15.06 | H 100% | 0.43 | 0.94 | 1.75 | 1.04 |
| 113 | 15.44 | H 99% | 0.24 | 0.12 | 0.70 | 0.35 |
| 114 | 15.71 | H 99% | 0.16 | 0.06 | 0.79 | 0.33 |
| 115 | 15.99 | H 99% | −0.07 | 0.10 | 0.43 | 0.15 |
| 116 | 16.31 | H 99% | −0.13 | 0.12 | 0.57 | 0.19 |
| 117 | 16.84 | H 99% | 0.10 | −0.16 | 0.27 | 0.07 |
| 118 | 17.13 | H 99% | 0.14 | −0.24 | 0.23 | 0.04 |
| 119 | 17.31 | H 100% | 0.25 | 0.46 | −0.16 | 0.18 |
| 120 | 17.50 | H 100% | 0.31 | 0.49 | −0.23 | 0.19 |
| 121 | 17.83 | H 100% | 0.38 | 0.37 | −0.14 | 0.21 |
| 122 | 17.96 | H 100% | 0.36 | 0.40 | 0.14 | 0.30 |
| 123 | 18.15 | H 99% | 0.32 | 0.48 | 0.28 | 0.36 |
| 124 | 18.32 | H 99% | 0.48 | 0.39 | 0.42 | 0.43 |
| 125 | 18.76 | H 99% | 0.44 | 0.57 | 0.71 | 0.58 |
| 126 | 19.08 | H 99% | 0.34 | 0.65 | 0.81 | 0.60 |
| 127 | 19.17 | H 99% | 0.59 | 0.46 | 0.59 | 0.55 |
| 128 | 19.22 | H 99% | 0.30 | 0.76 | 0.86 | 0.64 |
| 129 | 19.35 | H 99% | 0.37 | 0.54 | 0.57 | 0.49 |
| 130 | 19.53 | H 100% | 0.32 | 0.62 | 0.75 | 0.57 |
| 131 | 19.69 | H 100% | 0.02 | 0.87 | 0.86 | 0.58 |
| 132 | 19.70 | H 99% | 0.49 | 0.44 | 0.82 | 0.58 |
| 133 | 20.01 | H 99% | 0.53 | 0.55 | 0.90 | 0.66 |
| 134 | 20.71 | H 99% | −0.13 | 0.78 | 0.59 | 0.41 |
| 135 | 21.94 | H 99% | 0.19 | 0.46 | 0.51 | 0.39 |
| 136 | 22.00 | H 99% | 0.26 | 0.45 | 0.49 | 0.40 |
| 137 | 22.15 | H 99% | 0.33 | 0.51 | 0.46 | 0.43 |
| 138 | 22.37 | H 99% | 0.34 | 0.47 | 0.51 | 0.44 |
| 139 | 24.69 | H 99% | 0.11 | −0.58 | 0.32 | −0.05 |
| 140 | 24.84 | H 99% | 0.00 | −0.61 | 0.23 | −0.12 |
| 141 | 25.28 | H 99% | 0.27 | −0.33 | 0.45 | 0.13 |
| 142 | 25.40 | H 99% | 0.19 | −0.43 | 0.38 | 0.05 |
| 143 | 30.96 | H 99% | 0.44 | −0.35 | 0.48 | 0.19 |
| 144 | 31.38 | H 100% | 0.44 | −0.34 | 0.54 | 0.21 |
| 145 | 31.51 | H 100% | 0.41 | −0.33 | 0.40 | 0.16 |
| 146 | 31.85 | H 100% | 0.42 | −0.38 | 0.55 | 0.20 |
| 147 | 33.58 | H 99% | 0.22 | −0.09 | 0.56 | 0.23 |
| 148 | 34.06 | H 99% | 0.32 | 0.00 | 0.43 | 0.25 |
| 149 | 34.17 | H 99% | 0.19 | 0.09 | 0.65 | 0.31 |
| 150 | 34.44 | H 99% | 0.20 | −0.01 | 0.56 | 0.25 |
| 151 | 35.57 | H 99% | 0.36 | 0.44 | 0.16 | 0.32 |
| 152 | 36.22 | H 99% | 0.37 | 0.41 | 0.11 | 0.30 |
| 153 | 36.40 | H 99% | 0.33 | 0.43 | 0.13 | 0.30 |
| 154 | 36.71 | H 99% | 0.32 | 0.43 | 0.18 | 0.31 |
| 155 | 38.66 | H 99% | 0.16 | 0.79 | 0.65 | 0.53 |
| 156 | 38.83 | H 99% | 0.11 | 0.84 | 0.56 | 0.50 |
| 157 | 39.15 | H 99% | 0.24 | 0.95 | 0.69 | 0.63 |
| 158 | 39.29 | H 99% | 0.23 | 0.98 | 0.54 | 0.59 |
| 159 | 45.73 | H 100% | 0.17 | 0.15 | 0.74 | 0.35 |
| 160 | 46.06 | H 100% | 0.26 | 0.18 | 0.67 | 0.37 |
| 161 | 46.32 | H 99% | 0.44 | 0.05 | 0.35 | 0.28 |
| 162 | 46.52 | H 100% | 0.25 | 0.21 | 0.83 | 0.43 |
| 163 | 46.65 | H 99% | 0.46 | 0.21 | 0.62 | 0.43 |
| 164 | 47.02 | H 99% | 0.62 | 0.05 | 0.27 | 0.32 |
| 165 | 47.20 | H 99% | 0.44 | 0.10 | 0.35 | 0.30 |
| 166 | 47.41 | H 99% | 0.41 | 0.32 | 0.35 | 0.36 |
| 167 | 47.55 | H 99% | 0.39 | 0.25 | 0.26 | 0.30 |
| 168 | 47.75 | H 99% | 0.58 | 0.03 | 0.28 | 0.30 |
| 169 | 48.64 | H 99% | 0.47 | 0.41 | 0.41 | 0.43 |
| 170 | 48.80 | H 99% | 0.48 | 0.43 | 0.41 | 0.44 |
| 171 | 51.77 | H 99% | 0.77 | 0.06 | 0.34 | 0.39 |
| 172 | 51.88 | H 99% | 0.78 | 0.08 | 0.33 | 0.40 |
| 173 | 52.09 | H 99% | 0.76 | 0.17 | 0.35 | 0.43 |
| 174 | 52.32 | H 99% | 0.67 | 0.19 | 0.39 | 0.42 |
| 175 | 128.44 | H 100% | 0.02 | 0.00 | 0.02 | 0.01 |
| 176 | 128.58 | H 100% | 0.02 | −0.01 | −0.02 | 0.00 |
| 177 | 128.61 | H 100% | 0.00 | −0.01 | 0.03 | 0.01 |
| 178 | 128.88 | H 100% | 0.02 | 0.00 | −0.01 | 0.01 |
| 179 | 128.93 | H 100% | 0.01 | −0.01 | 0.00 | 0.00 |
| 180 | 128.94 | H 100% | 0.00 | −0.02 | 0.01 | 0.00 |

Over the whole mesh, with the branches numbered by frequency at each wave vector:

| Branch | Range (THz) | Mean γ | Its standard deviation | Heat capacity at 300 K (k) | Mostly |
| --- | --- | --- | --- | --- | --- |
| 1 | 0.16 to 0.69 | −1.12 | 2.02 | 0.999 | Cs 40% |
| 2 | 0.21 to 0.76 | 0.34 | 0.90 | 0.999 | Cs 42% |
| 3 | 0.32 to 0.84 | 0.18 | 0.88 | 0.999 | Cs 30% |
| 4 | 0.50 to 0.90 | 0.50 | 0.83 | 0.999 | Cs 31% |
| 5 | 0.57 to 0.96 | 0.80 | 0.78 | 0.998 | Zn 29% |
| 6 | 0.81 to 1.01 | 0.81 | 0.65 | 0.998 | Cs 32% |
| 7 | 0.88 to 1.08 | 0.85 | 0.50 | 0.998 | Cs 33% |
| 8 | 0.98 to 1.12 | 0.81 | 0.40 | 0.998 | Cs 33% |
| 9 | 1.06 to 1.20 | 0.91 | 0.32 | 0.997 | Cs 32% |
| 10 | 1.11 to 1.24 | 0.97 | 0.33 | 0.997 | Cs 44% |
| 11 | 1.18 to 1.29 | 1.02 | 0.38 | 0.997 | Cs 40% |
| 12 | 1.24 to 1.34 | 1.04 | 0.33 | 0.996 | Cs 35% |
| 13 | 1.29 to 1.41 | 1.01 | 0.32 | 0.996 | Cs 38% |
| 14 | 1.34 to 1.44 | 1.08 | 0.34 | 0.996 | Cs 40% |
| 15 | 1.39 to 1.48 | 1.09 | 0.27 | 0.996 | Cs 36% |
| 16 | 1.43 to 1.51 | 1.10 | 0.29 | 0.995 | Cs 37% |
| 17 | 1.46 to 1.58 | 1.17 | 0.26 | 0.995 | Cs 41% |
| 18 | 1.51 to 1.61 | 1.19 | 0.20 | 0.995 | Cs 40% |
| 19 | 1.56 to 1.65 | 1.19 | 0.21 | 0.995 | Cs 42% |
| 20 | 1.61 to 1.71 | 1.22 | 0.23 | 0.994 | Cs 36% |
| 21 | 1.65 to 1.77 | 1.22 | 0.20 | 0.994 | Cs 37% |
| 22 | 1.69 to 1.80 | 1.25 | 0.20 | 0.994 | Cs 38% |
| 23 | 1.74 to 1.83 | 1.34 | 0.25 | 0.993 | Cs 33% |
| 24 | 1.77 to 1.88 | 1.43 | 0.27 | 0.993 | Rb 34% |
| 25 | 1.81 to 1.94 | 1.42 | 0.19 | 0.992 | Rb 36% |
| 26 | 1.88 to 1.98 | 1.38 | 0.24 | 0.992 | Rb 35% |
| 27 | 1.91 to 2.02 | 1.32 | 0.20 | 0.992 | Rb 35% |
| 28 | 1.95 to 2.04 | 1.29 | 0.20 | 0.992 | Rb 31% |
| 29 | 1.99 to 2.10 | 1.37 | 0.20 | 0.991 | Rb 32% |
| 30 | 2.04 to 2.15 | 1.37 | 0.20 | 0.991 | Rb 31% |
| 31 | 2.07 to 2.17 | 1.39 | 0.21 | 0.990 | Rb 32% |
| 32 | 2.12 to 2.22 | 1.44 | 0.19 | 0.990 | Rb 32% |
| 33 | 2.18 to 2.27 | 1.44 | 0.22 | 0.990 | Rb 32% |
| 34 | 2.22 to 2.30 | 1.29 | 0.24 | 0.989 | Au 30% |
| 35 | 2.26 to 2.35 | 1.51 | 0.21 | 0.989 | Au 38% |
| 36 | 2.29 to 2.43 | 1.46 | 0.33 | 0.988 | Zn 31% |
| 37 | 2.35 to 2.48 | 1.38 | 0.27 | 0.987 | Zn 31% |
| 38 | 2.42 to 2.54 | 1.48 | 0.21 | 0.987 | Rb 34% |
| 39 | 2.45 to 2.57 | 1.32 | 0.27 | 0.987 | Rb 39% |
| 40 | 2.54 to 2.62 | 1.31 | 0.35 | 0.986 | Zn 35% |
| 41 | 2.57 to 2.69 | 1.27 | 0.36 | 0.985 | Zn 40% |
| 42 | 2.63 to 2.77 | 1.03 | 0.34 | 0.985 | Zn 49% |
| 43 | 2.71 to 2.83 | 0.77 | 0.11 | 0.984 | Zn 63% |
| 44 | 2.78 to 2.89 | 1.15 | 0.22 | 0.983 | Zn 44% |
| 45 | 2.84 to 2.94 | 1.30 | 0.28 | 0.982 | Zn 47% |
| 46 | 2.91 to 3.02 | 1.64 | 0.35 | 0.981 | Zn 39% |
| 47 | 3.02 to 3.15 | 0.95 | 0.04 | 0.980 | Zn 76% |
| 48 | 3.07 to 3.21 | 1.01 | 0.08 | 0.979 | Zn 66% |
| 49 | 3.45 to 3.55 | 0.96 | 0.04 | 0.974 | Zn 87% |
| 50 | 3.50 to 3.58 | 1.12 | 0.05 | 0.974 | Zn 86% |
| 51 | 3.65 to 3.76 | 1.14 | 0.26 | 0.971 | H 75% |
| 52 | 3.76 to 3.82 | 0.43 | 0.16 | 0.970 | Zn 76% |
| 53 | 3.81 to 3.87 | 0.54 | 0.08 | 0.969 | Zn 72% |
| 54 | 3.87 to 3.90 | 0.57 | 0.06 | 0.968 | Zn 74% |
| 55 | 3.91 to 3.95 | 0.63 | 0.06 | 0.968 | Zn 73% |
| 56 | 3.96 to 4.06 | 0.65 | 0.06 | 0.966 | Zn 74% |
| 57 | 4.01 to 4.16 | 0.84 | 0.14 | 0.965 | Zn 72% |
| 58 | 4.15 to 4.18 | 0.95 | 0.16 | 0.964 | Zn 58% |
| 59 | 4.18 to 4.22 | 0.97 | 0.13 | 0.963 | Zn 56% |
| 60 | 4.22 to 4.27 | 0.78 | 0.14 | 0.962 | Zn 71% |
| 61 | 4.40 to 4.42 | 0.54 | 0.02 | 0.960 | Zn 58% |
| 62 | 4.43 to 4.46 | 0.45 | 0.02 | 0.959 | Zn 60% |
| 63 | 4.75 to 4.82 | 2.81 | 0.15 | 0.953 | H 98% |
| 64 | 4.85 to 4.90 | 4.59 | 0.18 | 0.951 | H 95% |
| 65 | 5.37 to 5.43 | 0.57 | 0.03 | 0.940 | Zn 89% |
| 66 | 5.39 to 5.45 | 0.57 | 0.02 | 0.940 | Zn 88% |
| 67 | 5.42 to 5.49 | 0.36 | 0.04 | 0.939 | Zn 93% |
| 68 | 5.48 to 5.54 | 0.49 | 0.04 | 0.938 | Zn 88% |
| 69 | 5.51 to 5.59 | 0.55 | 0.08 | 0.937 | Zn 82% |
| 70 | 5.60 to 5.63 | 0.47 | 0.14 | 0.935 | Zn 87% |
| 71 | 5.62 to 5.68 | 0.69 | 0.12 | 0.935 | Zn 80% |
| 72 | 5.64 to 5.70 | 0.51 | 0.04 | 0.934 | Zn 88% |
| 73 | 5.66 to 5.75 | 0.65 | 0.08 | 0.933 | Zn 84% |
| 74 | 5.68 to 5.78 | 0.53 | 0.04 | 0.933 | Zn 91% |
| 75 | 5.89 to 5.94 | 1.77 | 0.12 | 0.929 | H 57% |
| 76 | 6.06 to 6.09 | 0.53 | 0.05 | 0.925 | Zn 87% |
| 77 | 6.08 to 6.14 | 0.77 | 0.03 | 0.924 | Zn 79% |
| 78 | 6.13 to 6.21 | 0.66 | 0.08 | 0.922 | Zn 85% |
| 79 | 6.18 to 6.23 | 0.76 | 0.12 | 0.922 | Zn 81% |
| 80 | 6.62 to 6.67 | 2.70 | 0.10 | 0.911 | H 92% |
| 81 | 6.70 to 6.75 | 2.87 | 0.10 | 0.909 | H 97% |
| 82 | 7.23 to 7.29 | 3.11 | 0.08 | 0.895 | H 99% |
| 83 | 7.39 to 7.45 | 2.33 | 0.13 | 0.890 | H 99% |
| 84 | 7.93 to 7.99 | 2.15 | 0.06 | 0.875 | H 98% |
| 85 | 8.22 to 8.28 | 2.56 | 0.06 | 0.867 | H 98% |
| 86 | 8.47 to 8.51 | 2.29 | 0.10 | 0.859 | H 99% |
| 87 | 8.51 to 8.57 | 1.69 | 0.12 | 0.858 | H 98% |
| 88 | 8.92 to 8.96 | 2.37 | 0.09 | 0.846 | H 99% |
| 89 | 9.21 to 9.28 | 1.05 | 0.14 | 0.836 | H 98% |
| 90 | 9.36 to 9.56 | −0.22 | 0.09 | 0.830 | H 97% |
| 91 | 10.12 to 10.31 | −0.13 | 0.09 | 0.804 | H 98% |
| 92 | 10.30 to 10.41 | 0.26 | 0.14 | 0.800 | H 98% |
| 93 | 10.41 to 10.61 | 0.07 | 0.23 | 0.794 | H 99% |
| 94 | 10.64 to 10.71 | 0.51 | 0.36 | 0.789 | H 99% |
| 95 | 10.81 to 11.08 | 0.19 | 0.13 | 0.779 | H 98% |
| 96 | 11.12 to 11.37 | 0.42 | 0.16 | 0.769 | H 98% |
| 97 | 11.22 to 11.48 | 0.43 | 0.18 | 0.765 | H 99% |
| 98 | 11.41 to 11.66 | 0.60 | 0.19 | 0.759 | H 99% |
| 99 | 11.72 to 11.96 | 0.06 | 0.07 | 0.748 | H 99% |
| 100 | 12.07 to 12.24 | 0.22 | 0.16 | 0.736 | H 98% |
| 101 | 12.17 to 12.63 | 0.00 | 0.14 | 0.728 | H 97% |
| 102 | 12.44 to 13.07 | 0.13 | 0.08 | 0.714 | H 98% |
| 103 | 12.63 to 13.23 | 0.17 | 0.14 | 0.708 | H 98% |
| 104 | 13.32 to 13.45 | 0.46 | 0.06 | 0.692 | H 99% |
| 105 | 13.43 to 13.51 | 0.47 | 0.06 | 0.689 | H 100% |
| 106 | 13.69 to 13.83 | 0.29 | 0.05 | 0.678 | H 99% |
| 107 | 13.89 to 14.07 | 0.63 | 0.07 | 0.669 | H 99% |
| 108 | 14.04 to 14.29 | 0.26 | 0.05 | 0.663 | H 99% |
| 109 | 14.23 to 14.43 | 0.28 | 0.09 | 0.657 | H 98% |
| 110 | 14.56 to 14.63 | 0.53 | 0.06 | 0.647 | H 99% |
| 111 | 14.76 to 15.11 | 0.58 | 0.15 | 0.634 | H 99% |
| 112 | 15.06 to 15.25 | 0.84 | 0.22 | 0.627 | H 99% |
| 113 | 15.45 to 15.88 | 0.41 | 0.05 | 0.607 | H 98% |
| 114 | 15.68 to 16.07 | 0.38 | 0.07 | 0.601 | H 99% |
| 115 | 15.90 to 16.33 | 0.27 | 0.05 | 0.592 | H 99% |
| 116 | 16.18 to 16.80 | 0.18 | 0.03 | 0.578 | H 99% |
| 117 | 16.73 to 17.19 | 0.09 | 0.03 | 0.560 | H 99% |
| 118 | 17.08 to 17.29 | 0.07 | 0.04 | 0.552 | H 99% |
| 119 | 17.21 to 17.43 | 0.20 | 0.05 | 0.547 | H 100% |
| 120 | 17.38 to 17.58 | 0.19 | 0.03 | 0.541 | H 100% |
| 121 | 17.70 to 17.91 | 0.26 | 0.03 | 0.530 | H 100% |
| 122 | 17.85 to 18.02 | 0.31 | 0.03 | 0.525 | H 99% |
| 123 | 18.02 to 18.14 | 0.32 | 0.03 | 0.520 | H 100% |
| 124 | 18.20 to 18.56 | 0.36 | 0.04 | 0.511 | H 99% |
| 125 | 18.52 to 18.82 | 0.48 | 0.03 | 0.501 | H 99% |
| 126 | 18.77 to 19.09 | 0.53 | 0.04 | 0.492 | H 99% |
| 127 | 18.84 to 19.19 | 0.54 | 0.06 | 0.488 | H 99% |
| 128 | 19.02 to 19.37 | 0.56 | 0.04 | 0.481 | H 99% |
| 129 | 19.18 to 19.49 | 0.52 | 0.05 | 0.476 | H 99% |
| 130 | 19.33 to 19.73 | 0.57 | 0.08 | 0.470 | H 99% |
| 131 | 19.70 to 20.12 | 0.64 | 0.04 | 0.459 | H 99% |
| 132 | 19.74 to 20.44 | 0.63 | 0.04 | 0.451 | H 99% |
| 133 | 20.01 to 20.83 | 0.65 | 0.04 | 0.442 | H 99% |
| 134 | 20.44 to 21.43 | 0.49 | 0.05 | 0.423 | H 100% |
| 135 | 21.54 to 21.97 | 0.34 | 0.03 | 0.397 | H 99% |
| 136 | 21.65 to 22.11 | 0.37 | 0.04 | 0.393 | H 99% |
| 137 | 21.89 to 22.16 | 0.36 | 0.03 | 0.389 | H 99% |
| 138 | 22.08 to 22.41 | 0.41 | 0.04 | 0.382 | H 99% |
| 139 | 24.55 to 24.70 | −0.04 | 0.01 | 0.314 | H 99% |
| 140 | 24.63 to 24.83 | −0.12 | 0.02 | 0.311 | H 99% |
| 141 | 25.17 to 25.28 | 0.12 | 0.01 | 0.298 | H 100% |
| 142 | 25.27 to 25.41 | 0.07 | 0.02 | 0.295 | H 99% |
| 143 | 30.78 to 31.10 | 0.19 | 0.01 | 0.177 | H 99% |
| 144 | 31.18 to 31.41 | 0.18 | 0.02 | 0.170 | H 100% |
| 145 | 31.40 to 31.55 | 0.20 | 0.02 | 0.167 | H 100% |
| 146 | 31.80 to 31.98 | 0.19 | 0.01 | 0.160 | H 100% |
| 147 | 33.58 to 33.88 | 0.22 | 0.01 | 0.133 | H 99% |
| 148 | 33.95 to 34.20 | 0.28 | 0.01 | 0.128 | H 99% |
| 149 | 34.19 to 34.50 | 0.26 | 0.02 | 0.125 | H 99% |
| 150 | 34.41 to 34.66 | 0.27 | 0.02 | 0.123 | H 99% |
| 151 | 35.55 to 35.89 | 0.30 | 0.01 | 0.109 | H 99% |
| 152 | 35.66 to 36.21 | 0.32 | 0.01 | 0.106 | H 99% |
| 153 | 36.16 to 36.43 | 0.29 | 0.01 | 0.102 | H 99% |
| 154 | 36.48 to 36.73 | 0.30 | 0.01 | 0.099 | H 99% |
| 155 | 38.66 to 38.76 | 0.53 | 0.01 | 0.079 | H 99% |
| 156 | 38.83 to 38.97 | 0.50 | 0.01 | 0.077 | H 99% |
| 157 | 39.17 to 39.44 | 0.61 | 0.01 | 0.074 | H 99% |
| 158 | 39.29 to 39.61 | 0.57 | 0.01 | 0.072 | H 99% |
| 159 | 45.72 to 45.86 | 0.35 | 0.01 | 0.035 | H 100% |
| 160 | 45.94 to 46.07 | 0.38 | 0.00 | 0.035 | H 100% |
| 161 | 46.33 to 46.47 | 0.38 | 0.07 | 0.033 | H 99% |
| 162 | 46.51 to 46.68 | 0.40 | 0.03 | 0.032 | H 99% |
| 163 | 46.65 to 46.90 | 0.36 | 0.06 | 0.032 | H 99% |
| 164 | 47.02 to 47.22 | 0.29 | 0.02 | 0.030 | H 99% |
| 165 | 47.19 to 47.41 | 0.29 | 0.02 | 0.030 | H 99% |
| 166 | 47.40 to 47.77 | 0.34 | 0.01 | 0.029 | H 99% |
| 167 | 47.46 to 47.87 | 0.32 | 0.01 | 0.028 | H 99% |
| 168 | 47.69 to 47.94 | 0.30 | 0.01 | 0.028 | H 99% |
| 169 | 48.65 to 48.99 | 0.43 | 0.01 | 0.025 | H 99% |
| 170 | 48.80 to 49.14 | 0.43 | 0.01 | 0.024 | H 99% |
| 171 | 51.77 to 51.91 | 0.38 | 0.00 | 0.017 | H 99% |
| 172 | 51.83 to 51.94 | 0.41 | 0.01 | 0.017 | H 99% |
| 173 | 52.08 to 52.25 | 0.44 | 0.00 | 0.017 | H 99% |
| 174 | 52.30 to 52.48 | 0.42 | 0.00 | 0.016 | H 99% |
| 175 | 128.44 to 128.45 | 0.01 | 0.00 | 0.000 | H 100% |
| 176 | 128.57 to 128.58 | 0.00 | 0.00 | 0.000 | H 100% |
| 177 | 128.62 to 128.63 | 0.01 | 0.00 | 0.000 | H 100% |
| 178 | 128.88 to 128.89 | 0.01 | 0.00 | 0.000 | H 100% |
| 179 | 128.93 to 128.94 | 0.00 | 0.00 | 0.000 | H 100% |
| 180 | 128.94 to 128.95 | 0.00 | 0.00 | 0.000 | H 100% |

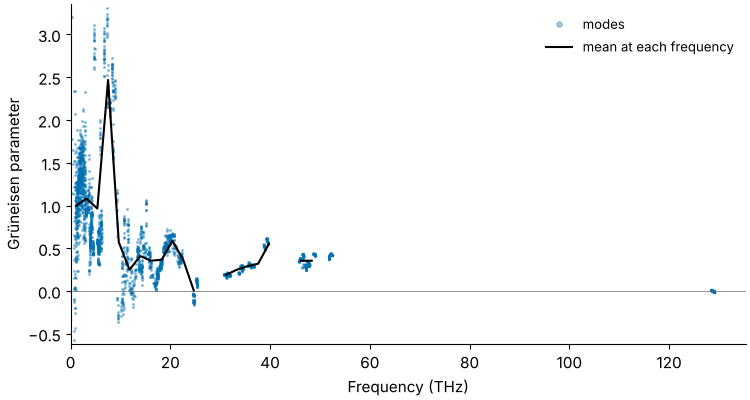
The volume Grüneisen parameters of 2,500 modes of S15 picked at random from the mesh, of which 28 lie outside the plot. A positive one softens as the crystal swells. Modes with a negative one hold 4.6% of the heat capacity at 300 K.

#### Expansion to first order

Warming at a fixed cell builds up a thermal pressure, positive in compression, whose slope with temperature is Σ c·γᵢ/V over the modes, where c is a mode's heat capacity. Letting the cell yield turns that into α = S·Σ c·γ/V. At 300 K, Cv = 1.9818 k per atom and V = 16.299 Å³ per atom, so Cv/V = 1.6787 MPa/K.

| Direction | γ, weighted by heat capacity | Thermal pressure's slope (MPa/K) | α (10⁻⁶/K) |
| --- | --- | --- | --- |
| xx | 0.736 | 1.235 | 27.87 |
| yy | 0.930 | 1.561 | 26.74 |
| zz | 1.097 | 1.842 | 44.09 |
| yz | 0.134 | 0.225 | 37.50 |
| xz | 0.186 | 0.313 | 65.77 |
| xy | −0.152 | −0.255 | −12.41 |

The first three add up to a volume coefficient of 98.7×10⁻⁶/K, and the shears are engineering strains. The tensor's principal values are −6.4, 32.5, 72.7×10⁻⁶/K. Zero-point motion alone swells the static cell by 2.57% in volume. The heat capacity at constant pressure adds T·V·α·C·α, which is 0.0671 k per atom at 300 K.

| T (K) | γ = αBV/Cv | α along a (10⁻⁶/K) | along b | along c | α volume | Volume over the static one (%) | Cp (J/(K mol of atoms)) |
| --- | --- | --- | --- | --- | --- | --- | --- |
| 30 | 1.043 | 14.50 | 5.02 | 2.37 | 25.11 | 2.597 | 3.644 |
| 40 | 1.063 | 18.20 | 7.92 | 5.14 | 35.00 | 2.627 | 4.986 |
| 50 | 1.067 | 20.84 | 10.35 | 7.79 | 43.06 | 2.666 | 6.113 |
| 75 | 1.067 | 24.84 | 14.96 | 13.62 | 58.15 | 2.794 | 8.277 |
| 100 | 1.059 | 26.71 | 18.21 | 18.13 | 68.61 | 2.953 | 9.878 |
| 125 | 1.041 | 27.48 | 20.61 | 21.58 | 76.14 | 3.135 | 11.187 |
| 150 | 1.018 | 27.73 | 22.42 | 24.30 | 81.78 | 3.332 | 12.320 |
| 200 | 0.973 | 27.71 | 24.89 | 28.30 | 89.66 | 3.762 | 14.222 |
| 250 | 0.935 | 27.63 | 26.39 | 31.13 | 94.91 | 4.225 | 15.760 |
| 300 | 0.905 | 27.65 | 27.34 | 33.24 | 98.69 | 4.709 | 17.035 |
| 350 | 0.881 | 27.78 | 27.97 | 34.90 | 101.59 | 5.210 | 18.121 |
| 400 | 0.861 | 27.98 | 28.41 | 36.23 | 103.89 | 5.724 | 19.062 |
| 450 | 0.845 | 28.23 | 28.72 | 37.33 | 105.78 | 6.248 | 19.887 |

Under 30 K the mesh is too coarse for the few modes that count. By 500 K the strain from warming has passed 1.7% in the mean or 3% in one direction, and a theory of first order gives no value.

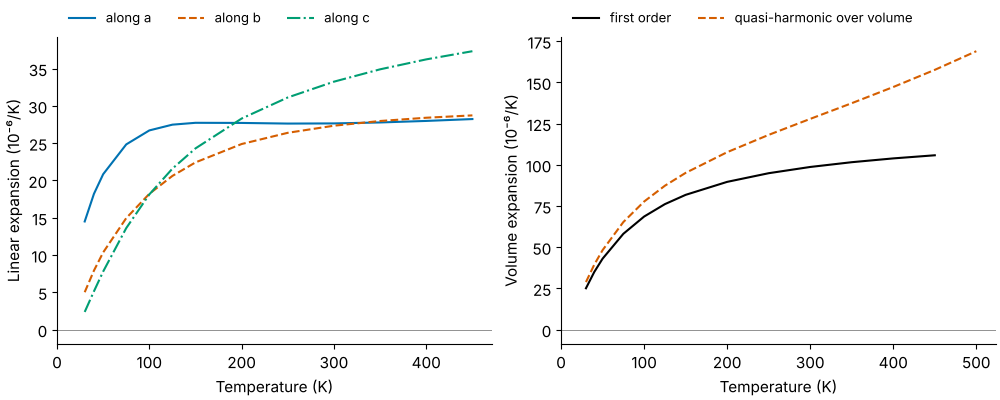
The coefficients of thermal expansion of S15, along the conventional cell's axes to first order (left) and of its volume (right). The first-order curves end before the strain from warming passes 1.7% in the mean or 3% in one direction. The quasi-harmonic curve ends where its least free energy leaves the volumes in the fit, or at 1,000 K.

#### The quasi-harmonic approximation over volume

At each of these volumes the cell's shape and the atoms were relaxed in the static potential, and the phonons were calculated again. Energies are in meV per atom, the static one being measured from the static minimum.

| Change (%) | Volume (Å³/atom) | Static energy | Static pressure (GPa) | Lowest mode (THz) | Mean (THz) | Phonons' free energy at 0 K | 300 K | 600 K | 900 K | In the fit |
| --- | --- | --- | --- | --- | --- | --- | --- | --- | --- | --- |
| −3.5 | 15.728 | 1.04 | 0.604 | 0.17 | 18.602 | 115.40 | 74.60 | −21.19 | −149.45 | yes |
| −2.0 | 15.973 | 0.33 | 0.329 | 0.17 | 18.496 | 114.74 | 73.47 | −23.05 | −152.11 | yes |
| −1.0 | 16.136 | 0.08 | 0.160 | 0.16 | 18.429 | 114.32 | 72.72 | −24.30 | −153.88 | yes |
| 0.0 | 16.299 | 0.00 | 0.000 | 0.16 | 18.363 | 113.91 | 71.99 | −25.51 | −155.61 | yes |
| 1.0 | 16.462 | 0.08 | −0.148 | 0.16 | 18.299 | 113.52 | 71.25 | −26.74 | −157.37 | yes |
| 2.0 | 16.625 | 0.30 | −0.289 | 0.16 | 18.239 | 113.14 | 70.60 | −27.83 | −158.92 | yes |
| 3.5 | 16.869 | 0.89 | −0.486 | 0.15 | 18.152 | 112.60 | 69.59 | −29.52 | −161.33 | yes |
| 5.0 | 17.114 | 1.77 | −0.660 | 0.14 | 18.065 | 112.07 | 68.44 | −31.51 | −164.21 | yes |
| 7.0 | 17.440 | 3.33 | −0.871 | 0.15 | 17.957 | 111.40 | 67.11 | −33.78 | −167.46 | yes |
| 9.5 | 17.847 | 5.84 | −1.093 | 0.13 | 17.827 | 110.59 | 65.34 | −36.85 | −171.91 | yes |

The static energy is fitted by a third-order Birch–Murnaghan curve, which gives the calculated pressures within 0.01 GPa, and the phonons' free energy by a parabola, which misses it at 300 K by at most 0.069 meV per atom. Their sum F is least at the equilibrium volume. There B = V·∂²F/∂V², α = (∂s/∂V)/B with s the entropy, and Cp = Cv + T·V·B·α².

| T (K) | Volume (Å³/atom) | B (GPa) | α volume (10⁻⁶/K) | The same to first order | Cp (J/(K mol of atoms)) |
| --- | --- | --- | --- | --- | --- |
| 0 | 16.7185 | 14.5 | 0.0 | 0.0 | 0.000 |
| 50 | 16.7371 | 14.3 | 48.2 | 43.1 | 6.257 |
| 75 | 16.7614 | 14.2 | 65.3 | 58.1 | 8.434 |
| 100 | 16.7911 | 14.0 | 77.7 | 68.6 | 10.035 |
| 125 | 16.8261 | 13.8 | 87.3 | 76.1 | 11.340 |
| 150 | 16.8647 | 13.5 | 95.1 | 81.8 | 12.471 |
| 200 | 16.9505 | 13.1 | 107.7 | 89.7 | 14.373 |
| 250 | 17.0464 | 12.6 | 118.2 | 94.9 | 15.923 |
| 300 | 17.1518 | 12.1 | 127.9 | 98.7 | 17.229 |
| 350 | 17.2657 | 11.6 | 137.4 | 101.6 | 18.366 |
| 400 | 17.3891 | 11.1 | 147.2 | 103.9 | 19.383 |
| 450 | 17.5221 | 10.5 | 157.6 | 105.8 | 20.313 |
| 500 | 17.6657 | 10.0 | 168.9 | none | 21.181 |

By 600 K the least free energy has left the volumes in the fit, and no value is given.

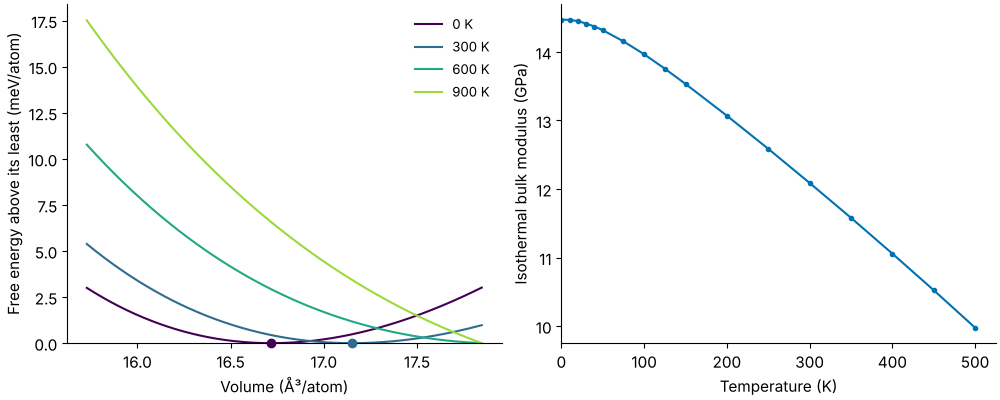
The fitted quasi-harmonic free energy of S15 against volume, each curve measured from its own lowest value, with a dot on each minimum that lies inside the range (left). The bulk modulus is the curvature at the minimum (right).

#### Error bars

The first-order calculation was repeated with a supercell of 1200 atoms, a mesh of 6×6×2 and strains of ±1.0%. Its lowest mode is 0.26 THz. At 300 K the two runs give the following.

| Run | α along a (10⁻⁶/K) | along b | along c | α volume | γ = αBV/Cv | Static B (GPa) | Cp (J/(K mol of atoms)) | Entropy (J/(K mol of atoms)) |
| --- | --- | --- | --- | --- | --- | --- | --- | --- |
| Main | 27.65 | 27.34 | 33.24 | 98.69 | 0.91 | 15.40 | 17.04 | 24.42 |
| Repeated | 28.84 | 26.42 | 31.44 | 96.40 | 0.88 | 15.39 | 17.03 | 24.42 |

The fit over volume was repeated without an outer volume.

| Fit | B (GPa) | α volume (10⁻⁶/K) |
| --- | --- | --- |
| All volumes | 12.09 | 127.86 |
| Without the smallest | 11.89 | 130.27 |
| Without the largest | 12.46 | 122.05 |

The potential was tested against r²SCAN+rVV10 in a cell of 60 atoms of S15, at rest and with every atom moved at random by about 0.06 Å along each axis, one way and then the opposite way. The part of the forces that changes sign is harmonic, and the part that keeps its sign is anharmonic.

| Part | DFT's rms force (eV/Å) | The potential's over DFT's, by least squares | Rms miss |
| --- | --- | --- | --- |
| Harmonic | 0.6886 | 1.01 | 3% |
| Anharmonic | 0.2214 | 1.00 | 2% |

Scaling each set of constants to match DFT gives a further row. The expansion goes as the cubic constants over the square of the harmonic ones, γ as their plain ratio, B as the harmonic ones, and the entropy as −1.5R times their logarithm.

| Value | Source | Arithmetic | Change |
| --- | --- | --- | --- |
| Volume expansion, first order (10⁻⁶/K) | supercell, mesh and strain | 96.40 − 98.69 | −2.29 |
| Volume expansion, first order (10⁻⁶/K) | the two theories | 127.86 − 98.69 | 29.17 |
| Volume expansion, first order (10⁻⁶/K) | the potential against DFT | 98.69 × (1.01²/1.00 − 1) | 1.98 |
| Volume expansion, quasi-harmonic over volume (10⁻⁶/K) | the two theories | 98.69 − 127.86 | −29.17 |
| Volume expansion, quasi-harmonic over volume (10⁻⁶/K) | the fit's range | 122.05 − 127.86 | −5.81 |
| Volume expansion, quasi-harmonic over volume (10⁻⁶/K) | the potential against DFT | 127.86 × (1.01²/1.00 − 1) | 2.57 |
| Grüneisen parameter, αBV/Cv | supercell, mesh and strain | 0.88 − 0.91 | −0.03 |
| Grüneisen parameter, αBV/Cv | the two theories | 29.17 × 0.0092, which is BV/Cv in 10⁶ K | 0.27 |
| Grüneisen parameter, αBV/Cv | the potential against DFT | 0.91 × (1.01/1.00 − 1) | 0.01 |
| Cp (J/(K mol of atoms)) | supercell, mesh and strain | 17.03 − 17.04 | −0.01 |
| Cp (J/(K mol of atoms)) | the expansion's bar | 2 × 29.33/111.59 × 0.56, which is Cp − Cv; 111.59 is the sum of the principal expansions without their signs | 0.29 |
| Vibrational entropy (J/(K mol of atoms)) | supercell, mesh and strain | 24.42 − 24.42 | 0.00 |
| Vibrational entropy (J/(K mol of atoms)) | the potential against DFT | 1.5R × ln 1.01 | 0.12 |
| Static bulk modulus (GPa) | supercell, mesh and strain | 15.39 − 15.40 | −0.01 |
| Static bulk modulus (GPa) | the potential against DFT | 15.40 × (1/1.01 − 1) | −0.15 |
| Bulk modulus, quasi-harmonic over volume (GPa) | the fit's range | 12.46 − 12.09 | 0.37 |
| Bulk modulus, quasi-harmonic over volume (GPa) | the potential against DFT | 12.09 × (1/1.01 − 1) | −0.12 |

A value's bar is the root of the sum of the squares of its changes, and at least one in the last place that is printed.

### The polymorph's values

| At 300 K | Value | Error bar | The bar covers |
| --- | --- | --- | --- |
| Volume expansion, first order (10⁻⁶/K) | 98.7 | ±29.3 | supercell, mesh and strain; the two theories; the potential against DFT |
| Volume expansion, quasi-harmonic over volume (10⁻⁶/K) | 127.9 | ±29.9 | the two theories; the fit's range; the potential against DFT |
| Grüneisen parameter, αBV/Cv | 0.91 | ±0.27 | supercell, mesh and strain; the two theories; the potential against DFT |
| Cp (J/(K mol of atoms)) | 17.04 | ±0.29 | supercell, mesh and strain; the expansion's bar |
| Vibrational entropy (J/(K mol of atoms)) | 24.42 | ±0.12 | supercell, mesh and strain; the potential against DFT |
| Static bulk modulus (GPa) | 15.4 | ±0.2 | supercell, mesh and strain; the potential against DFT |
| Bulk modulus, quasi-harmonic over volume (GPa) | 12.1 | ±0.4 | the fit's range; the potential against DFT |
| Cp (J/(g K)) | 0.412 | ±0.007 | supercell, mesh and strain; the expansion's bar |
| Debye temperature of the hot limit, from the mean square frequency (K) | 1926 | not calculated | nothing |

The linear expansion of S15 at 300 K, to first order and in 10⁻⁶/K, is:

| Run | Along a | Along b | Along c | Least principal value | Middle | Greatest |
| --- | --- | --- | --- | --- | --- | --- |
| Main | 27.6 | 27.3 | 33.2 | −6.4 | 32.5 | 72.7 |
| Repeated with other settings | 28.8 | 26.4 | 31.4 | −9.9 | 36.6 | 69.7 |

As a test, six supercells were drawn from the harmonic phonons' own distribution of displacements, with zero-point motion. This is the rms force that the harmonic constants miss in them, as a share of the whole, at the first of 100, 300 and 600 K where it passes 40%. The test's supercell is smaller than the phonons', and has harmonic constants of its own. A large share need not shift an element's mean frequency much.

| T (K) | All atoms of S15 | H | Zn | Rb | Cs | Au |
| --- | --- | --- | --- | --- | --- | --- |
| 100 | 75% | 78% | 43% | 44% | 43% | 45% |

No bar covers anharmonicity beyond the quasi-harmonic level or the functional's error. The test against DFT enters only as overall ratios of the forces in a fixed cell, and strains nothing, so the potential's error can be far over these bars, most of all in the bulk modulus. For these phonons DFT's structure of S15 was relaxed afresh in the learned potential, which changed it by 0.2% in volume and up to 0.32 Å in an atom's place. The phonons are those of the result, which can differ from the search's structure too. In S15 75% of the rms force at 100 K isn't harmonic, so its values at that temperature and above are rough. No separate long-range electric term is added to the phonons, so the splitting of longitudinal from transverse optical modes is missing at Γ and rough near it. Values above room temperature assume that the phase survives.

